# Simulated properties of NaLi6Cr8CuO28, polymorph S64 (part 2 of 4)

The nominal charges in NaLi6Cr8CuO28 are Na +1, Li +1, Cr +6, Cu +1 and O -2. A structure search gave the polymorphs and their orderings their names. “The learned potential” is the interatomic potential of that search. PET-MAD and PET-OMat are open learned potentials, and are named wherever they're used. Our DFT code, like VASP, is a plane-wave DFT code. These logs supplement a report on the compound, whose other calculations supply the inputs that aren't derived here.

S64, an ordered state, as relaxed in r²SCAN+rVV10 with no U, in fractional coordinates:
P1; a 7.359, b 8.282, c 10.098, α 113.7, β 91.2, γ 90.5
Na 0.476 0.805 0.992
Li 0.315 0.588 0.529
Li 0.052 0.684 0.015
Li 0.194 0.908 0.478
Li 0.946 0.314 0.981
Li 0.568 0.189 0.019
Li 0.693 0.418 0.481
Cr 0.102 0.885 0.793
Cr 0.834 0.666 0.288
Cr 0.662 0.841 0.703
Cr 0.405 0.616 0.213
Cr 0.615 0.368 0.784
Cr 0.347 0.166 0.299
Cr 0.163 0.341 0.709
Cr 0.915 0.120 0.206
Cu 0.820 0.073 0.510
O 0.640 0.575 0.874
O 0.193 0.791 0.889
O 0.214 0.840 0.646
O 0.327 0.033 0.377
O 0.386 0.305 0.754
O 0.942 0.850 0.389
O 0.935 0.561 0.137
O 0.561 0.952 0.852
O 0.561 0.653 0.616
O 0.132 0.216 0.249
O 0.165 0.460 0.618
O 0.302 0.658 0.363
O 0.289 0.688 0.111
O 0.924 0.911 0.115
O 0.092 0.093 0.885
O 0.707 0.268 0.877
O 0.715 0.311 0.629
O 0.813 0.544 0.377
O 0.882 0.796 0.744
O 0.444 0.349 0.407
O 0.464 0.078 0.154
O 0.054 0.438 0.857
O 0.068 0.150 0.612
O 0.617 0.726 0.247
O 0.673 0.952 0.602
O 0.808 0.162 0.357
O 0.812 0.211 0.111
O 0.437 0.409 0.128
Na has 5 O at 2.19–2.31 Å; Li has 5 O at 1.96–2.17 Å; Cr has 4 O at 1.59–1.77 Å; Cu has 5 O at 1.95–2.04 Å.
By those neighbours, no two Na share an anion; the Li polyhedra share edges with one another and form isolated groups; the Cr polyhedra share corners with one another and form isolated groups; no two Cu share an anion. All the bonds between cations and anions together form a three-dimensional network.

A calculation below may use another cell or other axes, or relax the structure again.

## Vibrations at the zone centre, in DFT: polymorph S64 of NaLi6Cr8CuO28

### The relaxed cell

Frequencies are curvatures of the energy at its minimum, and a low one moves a lot with a small error in the structure. So the cell and the atoms were relaxed again with the settings that give the forces: r²SCAN+rVV10 in our DFT code, with projector-augmented waves up to 500 eV and a mesh of 4×4×3 k-points through Γ. All the runs here are without spin polarisation or spin–orbit coupling. Our DFT code's steps follow, between which the energy can also shift slightly as the basis follows the cell. The aim was forces under 0.004 eV/Å and stresses under 0.01 GPa.

| Step | Energy above the lowest (meV/atom) | Largest force component (eV/Å) | Pressure (GPa) |
| --- | --- | --- | --- |
| 1 | 0.044 | 0.0607 | -0.150 |
| 2 | 0.024 | 0.0244 | -0.062 |
| 3 | 0.007 | 0.0094 | 0.014 |
| 4 | 0.004 | 0.0080 | 0.013 |
| 5 | 0.003 | 0.0064 | 0.007 |
| 6 | 0.000 | 0.0033 | -0.003 |
| 7 | 0.016 | 0.0033 | -0.002 |

The volume went from 12.800 to 12.779 Å³ per atom. The total energy at rest is -1189.2476 eV per atom, which compares only with runs of the same build and settings. The space group is P1 and the point group 1. The gap on this mesh is 0.91 eV. The primitive cell that it returned, averaged over that symmetry, has these vectors, as rows in Å. They fix the Cartesian axes x, y and z of every tensor below:

```
 7.3477   0.0017  -0.0024
-0.0649   8.2819   0.0012
-0.2180  -4.0626   9.2392
```

| Atom | Fractional coordinates in the primitive cell |
| --- | --- |
| Li1 | 0.31489 0.58716 0.52835 |
| Li2 | 0.05125 0.68321 0.01449 |
| Li3 | 0.19462 0.90854 0.47831 |
| Li4 | 0.94793 0.31357 0.98065 |
| Li5 | 0.56800 0.18933 0.01923 |
| Li6 | 0.69363 0.41894 0.48221 |
| O1 | 0.63988 0.57402 0.87369 |
| O2 | 0.19245 0.79032 0.88892 |
| O3 | 0.21379 0.84068 0.64605 |
| O4 | 0.32873 0.03402 0.37794 |
| O5 | 0.38603 0.30400 0.75389 |
| O6 | 0.94206 0.85040 0.38883 |
| O7 | 0.93501 0.56114 0.13753 |
| O8 | 0.55935 0.95315 0.85134 |
| O9 | 0.56089 0.65330 0.61655 |
| O10 | 0.13234 0.21459 0.24939 |
| O11 | 0.16483 0.45960 0.61794 |
| O12 | 0.30126 0.65776 0.36318 |
| O13 | 0.28866 0.68830 0.11177 |
| O14 | 0.92296 0.91092 0.11476 |
| O15 | 0.09363 0.09391 0.88576 |
| O16 | 0.70822 0.26806 0.87637 |
| O17 | 0.71501 0.31035 0.62819 |
| O18 | 0.81431 0.54422 0.37714 |
| O19 | 0.88176 0.79804 0.74459 |
| O20 | 0.44434 0.34906 0.40703 |
| O21 | 0.46507 0.07845 0.15503 |
| O22 | 0.05380 0.43842 0.85722 |
| O23 | 0.06714 0.14977 0.61176 |
| O24 | 0.61633 0.72536 0.24765 |
| O25 | 0.67160 0.95257 0.60138 |
| O26 | 0.80773 0.16194 0.35657 |
| O27 | 0.81266 0.21089 0.11111 |
| O28 | 0.43548 0.40877 0.12764 |
| Na1 | 0.47742 0.80495 0.99293 |
| Cr1 | 0.10193 0.88551 0.79319 |
| Cr2 | 0.83384 0.66514 0.28843 |
| Cr3 | 0.66149 0.84236 0.70274 |
| Cr4 | 0.40447 0.61555 0.21277 |
| Cr5 | 0.61546 0.36697 0.78394 |
| Cr6 | 0.34797 0.16649 0.29912 |
| Cr7 | 0.16278 0.34040 0.70908 |
| Cr8 | 0.91433 0.11968 0.20551 |
| Cu1 | 0.81873 0.07258 0.50953 |

### Displaced cells and force constants

Each atom that symmetry doesn't relate to an earlier one was moved by 0.015 Å, in as many directions as its site's symmetry needs, and in both senses unless symmetry turns one into the other. That takes 264 cells, where there would be 264 without symmetry. Our DFT code returned these energies in eV (at zero smearing) and forces along x, y and z in eV/Å, with the shifts in Å:

```
at rest; energy -52326.894065
Li1 -0.00070 0.00072 0.00077
Li2 -0.00037 -0.00052 -0.00034
Li3 0.00174 -0.00080 -0.00022
Li4 -0.00043 -0.00008 0.00010
Li5 0.00067 -0.00028 0.00060
Li6 0.00028 -0.00048 -0.00044
O1 -0.00014 -0.00037 -0.00001
O2 0.00035 -0.00061 -0.00004
O3 0.00009 -0.00003 -0.00082
O4 0.00042 0.00204 0.00059
O5 0.00330 -0.00151 -0.00158
O6 0.00007 -0.00070 -0.00186
O7 0.00031 -0.00019 -0.00101
O8 0.00074 -0.00032 -0.00182
O9 0.00093 -0.00007 0.00040
O10 -0.00157 -0.00090 -0.00052
O11 0.00111 -0.00116 0.00016
O12 -0.00025 0.00074 0.00190
O13 0.00044 -0.00163 0.00111
O14 0.00021 0.00078 0.00027
O15 0.00015 -0.00166 -0.00194
O16 0.00135 -0.00033 0.00095
O17 -0.00138 -0.00028 0.00015
O18 0.00067 0.00122 -0.00044
O19 0.00079 0.00004 0.00248
O20 -0.00067 -0.00096 -0.00088
O21 0.00012 -0.00031 -0.00173
O22 0.00036 0.00049 -0.00009
O23 -0.00159 -0.00132 -0.00053
O24 0.00059 -0.00132 0.00002
O25 0.00021 0.00072 0.00082
O26 -0.00165 0.00025 0.00053
O27 -0.00049 0.00051 0.00012
O28 -0.00019 0.00066 0.00027
Na1 -0.00034 0.00121 0.00066
Cr1 -0.00116 0.00289 0.00011
Cr2 -0.00135 0.00032 0.00175
Cr3 -0.00148 0.00028 -0.00039
Cr4 0.00048 0.00142 -0.00286
Cr5 -0.00184 0.00109 -0.00120
Cr6 -0.00023 -0.00183 0.00179
Cr7 -0.00213 0.00272 0.00195
Cr8 0.00242 -0.00151 0.00024
Cu1 0.00015 0.00105 0.00099

Li1 moved by 0.01500 0.00000 0.00000; energy -52326.893681
Li1 -0.05092 -0.00587 -0.00166
Li2 -0.00019 -0.00094 -0.00128
Li3 0.00021 -0.00296 0.00081
Li4 0.00031 0.00030 -0.00054
Li5 0.00068 0.00079 0.00083
Li6 0.00502 -0.00250 -0.00092
O1 -0.00030 0.00051 0.00001
O2 0.00127 -0.00101 0.00121
O3 0.00118 -0.00127 0.00571
O4 0.00139 0.00468 -0.00120
O5 0.00988 -0.00187 -0.00038
O6 -0.00074 -0.00060 -0.00233
O7 -0.00019 -0.00009 -0.00034
O8 0.00284 -0.00071 -0.00580
O9 0.01711 -0.00944 0.00187
O10 0.00275 -0.00290 -0.00036
O11 0.01028 -0.00113 0.00099
O12 0.00403 0.00054 0.00258
O13 0.00059 -0.00170 0.00179
O14 -0.00002 0.00120 0.00060
O15 -0.00077 -0.00024 -0.00059
O16 0.00119 -0.00105 0.00104
O17 -0.00202 0.00006 -0.00087
O18 -0.00160 0.00189 -0.00100
O19 -0.01196 0.00124 -0.00010
O20 0.00619 0.00151 0.00159
O21 -0.00078 -0.00036 -0.00010
O22 -0.00123 0.00127 0.00286
O23 -0.00303 -0.00423 -0.00306
O24 0.00026 -0.00122 0.00019
O25 -0.00088 -0.00229 0.00358
O26 -0.00203 0.00022 -0.00001
O27 -0.00083 0.00020 0.00023
O28 0.00043 -0.00083 0.00014
Na1 -0.00081 0.00044 0.00082
Cr1 0.00954 0.00262 -0.01005
Cr2 0.00111 -0.00056 0.00219
Cr3 0.01457 0.01475 0.01183
Cr4 -0.00095 0.00348 -0.00429
Cr5 -0.00446 -0.00021 -0.00053
Cr6 -0.00702 -0.00589 -0.00219
Cr7 -0.00318 0.01500 -0.00483
Cr8 0.00195 -0.00161 0.00035
Cu1 0.00114 0.00081 0.00119

Li1 moved by -0.01500 0.00000 0.00000; energy -52326.893712
Li1 0.04748 0.00778 0.00150
Li2 -0.00054 -0.00009 0.00059
Li3 0.00330 0.00135 -0.00126
Li4 -0.00117 -0.00046 0.00073
Li5 0.00066 -0.00133 0.00038
Li6 -0.00441 0.00148 0.00002
O1 0.00003 -0.00125 -0.00004
O2 -0.00057 -0.00021 -0.00128
O3 -0.00110 0.00129 -0.00723
O4 -0.00054 -0.00059 0.00237
O5 -0.00323 -0.00116 -0.00277
O6 0.00088 -0.00080 -0.00138
O7 0.00080 -0.00029 -0.00166
O8 -0.00133 0.00004 0.00212
O9 -0.01312 0.00950 -0.00002
O10 -0.00594 0.00111 -0.00068
O11 -0.00839 -0.00181 -0.00030
O12 -0.00445 0.00083 0.00128
O13 0.00027 -0.00153 0.00041
O14 0.00043 0.00037 -0.00005
O15 0.00106 -0.00307 -0.00327
O16 0.00150 0.00038 0.00086
O17 -0.00074 -0.00061 0.00115
O18 0.00294 0.00048 0.00019
O19 0.01349 -0.00116 0.00505
O20 -0.00744 -0.00362 -0.00349
O21 0.00103 -0.00026 -0.00337
O22 0.00196 -0.00027 -0.00305
O23 -0.00016 0.00159 0.00199
O24 0.00103 -0.00140 -0.00012
O25 0.00132 0.00370 -0.00194
O26 -0.00128 0.00029 0.00108
O27 -0.00014 0.00082 0.00002
O28 -0.00080 0.00211 0.00038
Na1 0.00012 0.00197 0.00050
Cr1 -0.01181 0.00321 0.01026
Cr2 -0.00386 0.00130 0.00123
Cr3 -0.01746 -0.01405 -0.01250
Cr4 0.00179 -0.00065 -0.00131
Cr5 0.00075 0.00239 -0.00186
Cr6 0.00663 0.00226 0.00585
Cr7 -0.00109 -0.00953 0.00873
Cr8 0.00292 -0.00141 0.00012
Cu1 -0.00085 0.00128 0.00080

Li1 moved by -0.00012 0.01500 0.00000; energy -52326.893704
Li1 -0.00659 -0.04897 0.01462
Li2 -0.00157 -0.00137 -0.00089
Li3 -0.00009 0.00596 -0.00130
Li4 -0.00101 0.00091 -0.00006
Li5 0.00119 -0.00119 0.00114
Li6 -0.00185 -0.00163 -0.00031
O1 -0.00010 0.00058 0.00075
O2 -0.00195 0.00412 -0.00288
O3 0.00488 0.00783 -0.00944
O4 0.00008 -0.00275 0.00255
O5 0.00937 -0.00254 0.00064
O6 0.00002 -0.00084 -0.00088
O7 0.00019 0.00021 -0.00025
O8 0.00033 -0.00041 -0.00285
O9 0.00133 0.00230 -0.00019
O10 -0.00912 -0.00053 -0.00355
O11 0.00948 0.00136 0.00054
O12 -0.00540 0.01187 -0.00089
O13 0.00246 -0.00488 0.00339
O14 0.00054 -0.00078 -0.00098
O15 0.00118 -0.00661 -0.00483
O16 0.00166 -0.00162 0.00182
O17 -0.00159 -0.00070 0.00083
O18 0.00054 0.00212 -0.00030
O19 0.00651 0.00077 0.00404
O20 -0.00632 -0.00383 -0.00619
O21 0.00237 -0.00035 -0.00721
O22 -0.00148 0.00142 0.00507
O23 -0.00336 -0.00549 -0.00293
O24 -0.00616 -0.00252 -0.00145
O25 -0.00028 0.00039 0.00075
O26 -0.00140 0.00033 0.00014
O27 -0.00069 0.00142 -0.00085
O28 -0.00130 0.00501 0.00227
Na1 0.00042 0.00164 0.00119
Cr1 -0.01032 -0.00021 0.01525
Cr2 0.00155 -0.00164 0.00116
Cr3 0.00070 0.00286 0.00213
Cr4 0.00875 0.00510 -0.01573
Cr5 -0.00504 0.00176 -0.00426
Cr6 0.00574 0.00985 0.01583
Cr7 -0.00070 0.01953 -0.01009
Cr8 0.00633 0.00027 0.00335
Cu1 0.00070 0.00122 0.00085

Li1 moved by 0.00012 -0.01500 0.00000; energy -52326.893681
Li1 0.00623 0.05054 -0.01276
Li2 0.00083 0.00034 0.00020
Li3 0.00351 -0.00748 0.00082
Li4 0.00015 -0.00108 0.00025
Li5 0.00016 0.00063 0.00005
Li6 0.00241 0.00069 -0.00058
O1 -0.00018 -0.00133 -0.00077
O2 0.00264 -0.00531 0.00280
O3 -0.00500 -0.00722 0.00819
O4 0.00075 0.00684 -0.00137
O5 -0.00277 -0.00048 -0.00382
O6 0.00014 -0.00054 -0.00282
O7 0.00043 -0.00058 -0.00178
O8 0.00113 -0.00024 -0.00076
O9 0.00042 -0.00238 0.00098
O10 0.00601 -0.00127 0.00253
O11 -0.00807 -0.00447 0.00037
O12 0.00489 -0.00984 0.00382
O13 -0.00159 0.00163 -0.00119
O14 -0.00012 0.00234 0.00153
O15 -0.00089 0.00329 0.00097
O16 0.00104 0.00096 0.00008
O17 -0.00118 0.00015 -0.00055
O18 0.00079 0.00034 -0.00059
O19 -0.00485 -0.00068 0.00095
O20 0.00531 0.00145 0.00409
O21 -0.00214 -0.00027 0.00379
O22 0.00221 -0.00043 -0.00527
O23 0.00018 0.00285 0.00186
O24 0.00734 -0.00011 0.00149
O25 0.00070 0.00109 0.00084
O26 -0.00191 0.00017 0.00092
O27 -0.00028 -0.00040 0.00110
O28 0.00091 -0.00371 -0.00173
Na1 -0.00110 0.00078 0.00012
Cr1 0.00795 0.00593 -0.01504
Cr2 -0.00425 0.00225 0.00235
Cr3 -0.00372 -0.00246 -0.00298
Cr4 -0.00779 -0.00223 0.01006
Cr5 0.00138 0.00041 0.00189
Cr6 -0.00618 -0.01360 -0.01237
Cr7 -0.00361 -0.01416 0.01409
Cr8 -0.00149 -0.00329 -0.00287
Cu1 -0.00040 0.00088 0.00114

Li1 moved by -0.00032 -0.00604 0.01373; energy -52326.893648
Li1 0.00200 0.03295 -0.04640
Li2 0.00060 -0.00068 0.00245
Li3 0.00346 -0.00408 -0.00314
Li4 -0.00071 -0.00012 0.00212
Li5 -0.00031 0.00076 0.00302
Li6 0.00004 0.00022 -0.00293
O1 -0.00021 -0.00019 -0.00095
O2 0.00114 -0.00102 -0.00199
O3 0.00128 -0.00156 0.00153
O4 -0.00054 0.00151 0.00200
O5 -0.00288 -0.00060 -0.00350
O6 0.00043 -0.00050 -0.00192
O7 0.00008 -0.00063 -0.00162
O8 0.00164 -0.00035 -0.00434
O9 0.00568 -0.00456 0.00374
O10 -0.00639 -0.00185 -0.00192
O11 -0.00716 -0.00325 0.00247
O12 0.00848 -0.01141 0.00695
O13 -0.00309 0.00345 -0.00404
O14 0.00018 0.00075 -0.00043
O15 0.00022 -0.00312 -0.00370
O16 0.00142 0.00035 -0.00031
O17 -0.00145 -0.00028 0.00084
O18 0.00068 0.00185 -0.00085
O19 0.00145 0.00021 0.00254
O20 -0.00230 -0.00348 0.00092
O21 0.00072 -0.00051 -0.00277
O22 0.00216 -0.00041 -0.00439
O23 -0.00030 0.00244 0.00275
O24 0.01169 -0.00001 0.00235
O25 0.00029 -0.00019 0.00231
O26 -0.00174 0.00069 0.00101
O27 -0.00031 0.00062 -0.00076
O28 0.00134 -0.00456 -0.00337
Na1 -0.00041 0.00053 0.00350
Cr1 -0.00563 0.00709 0.00593
Cr2 -0.00613 0.00155 0.00152
Cr3 0.00091 0.00618 0.00324
Cr4 -0.01306 -0.00643 0.01989
Cr5 0.00165 -0.00005 0.00093
Cr6 0.00326 0.00233 0.00393
Cr7 -0.00292 -0.01377 0.01131
Cr8 0.00560 -0.00034 0.00138
Cu1 -0.00087 0.00046 0.00073

Li1 moved by 0.00032 0.00604 -0.01373; energy -52326.893625
Li1 -0.00270 -0.03253 0.04973
Li2 -0.00135 -0.00034 -0.00315
Li3 0.00001 0.00248 0.00272
Li4 -0.00016 -0.00006 -0.00193
Li5 0.00166 -0.00134 -0.00183
Li6 0.00049 -0.00117 0.00205
O1 -0.00007 -0.00054 0.00094
O2 -0.00037 -0.00029 0.00194
O3 -0.00115 0.00145 -0.00310
O4 0.00139 0.00255 -0.00081
O5 0.00950 -0.00241 0.00034
O6 -0.00029 -0.00088 -0.00178
O7 0.00055 0.00026 -0.00041
O8 -0.00017 -0.00030 0.00073
O9 -0.00361 0.00453 -0.00292
O10 0.00322 0.00007 0.00086
O11 0.00864 0.00006 -0.00178
O12 -0.00912 0.01463 -0.00511
O13 0.00400 -0.00674 0.00627
O14 0.00024 0.00080 0.00098
O15 0.00007 -0.00017 -0.00015
O16 0.00127 -0.00101 0.00221
O17 -0.00133 -0.00028 -0.00054
O18 0.00065 0.00061 -0.00004
O19 0.00013 -0.00012 0.00243
O20 0.00093 0.00153 -0.00270
O21 -0.00046 -0.00011 -0.00072
O22 -0.00144 0.00141 0.00421
O23 -0.00288 -0.00505 -0.00381
O24 -0.01059 -0.00263 -0.00232
O25 0.00015 0.00164 -0.00070
O26 -0.00157 -0.00019 0.00006
O27 -0.00066 0.00040 0.00100
O28 -0.00174 0.00589 0.00394
Na1 -0.00026 0.00191 -0.00217
Cr1 0.00329 -0.00119 -0.00587
Cr2 0.00345 -0.00094 0.00200
Cr3 -0.00392 -0.00568 -0.00409
Cr4 0.01415 0.00947 -0.02583
Cr5 -0.00531 0.00218 -0.00333
Cr6 -0.00368 -0.00595 -0.00025
Cr7 -0.00139 0.01910 -0.00738
Cr8 -0.00073 -0.00268 -0.00089
Cu1 0.00117 0.00164 0.00124

Li2 moved by 0.01500 0.00000 0.00000; energy -52326.893724
Li1 -0.00053 -0.00048 0.00132
Li2 -0.04549 0.00565 -0.00069
Li3 0.00092 0.00037 0.00001
Li4 -0.00242 0.00170 0.00064
Li5 0.00246 -0.00110 0.00015
Li6 0.00095 -0.00087 -0.00065
O1 -0.00391 -0.00410 -0.00310
O2 0.00793 -0.00429 0.00260
O3 -0.00075 -0.00021 0.00079
O4 0.00029 0.00073 0.00066
O5 0.00017 -0.00158 -0.00179
O6 0.00142 -0.00005 -0.00049
O7 0.00127 0.00235 0.00598
O8 0.00025 -0.00020 -0.00191
O9 0.00040 -0.00007 0.00006
O10 0.00396 -0.00039 0.00066
O11 0.00155 0.00022 -0.00002
O12 0.00223 0.00115 -0.00267
O13 0.01430 0.00360 0.00241
O14 0.00728 0.00159 0.00083
O15 0.00098 -0.00414 -0.00392
O16 0.00101 -0.00112 0.00147
O17 -0.00133 -0.00020 -0.00031
O18 -0.00031 -0.00032 0.00077
O19 0.00647 0.00204 0.00298
O20 -0.00082 -0.00035 -0.00098
O21 -0.00015 -0.00043 -0.00279
O22 0.00372 0.00015 0.00097
O23 -0.00144 -0.00118 -0.00003
O24 -0.01263 -0.00358 -0.00232
O25 0.00020 0.00079 0.00082
O26 -0.00301 0.00022 0.00284
O27 -0.00209 0.00276 -0.00200
O28 -0.00221 0.00550 0.00354
Na1 0.00502 0.00273 0.00032
Cr1 -0.00894 0.00825 -0.00417
Cr2 0.00933 -0.00046 -0.00945
Cr3 -0.00246 0.00050 -0.00014
Cr4 0.01661 -0.00907 0.00943
Cr5 0.00214 0.00583 0.00129
Cr6 -0.00265 -0.00030 0.00222
Cr7 -0.00144 -0.00006 -0.00054
Cr8 0.00167 -0.01233 -0.00549
Cu1 0.00002 0.00074 0.00073

Li2 moved by -0.01500 0.00000 0.00000; energy -52326.893744
Li1 -0.00088 0.00191 0.00023
Li2 0.04281 -0.00677 -0.00158
Li3 0.00255 -0.00197 -0.00045
Li4 0.00158 -0.00186 -0.00045
Li5 -0.00111 0.00053 0.00105
Li6 -0.00039 -0.00009 -0.00024
O1 0.00371 0.00348 0.00319
O2 -0.00710 0.00330 -0.00286
O3 0.00092 0.00014 -0.00245
O4 0.00056 0.00335 0.00051
O5 0.00654 -0.00144 -0.00134
O6 -0.00127 -0.00134 -0.00321
O7 -0.00077 -0.00288 -0.00782
O8 0.00123 -0.00045 -0.00171
O9 0.00146 -0.00008 0.00075
O10 -0.00705 -0.00141 -0.00170
O11 0.00067 -0.00252 0.00033
O12 -0.00272 0.00035 0.00644
O13 -0.01162 -0.00721 0.00082
O14 -0.00703 0.00041 0.00000
O15 -0.00069 0.00081 0.00005
O16 0.00168 0.00047 0.00043
O17 -0.00145 -0.00036 0.00064
O18 0.00164 0.00276 -0.00164
O19 -0.00495 -0.00197 0.00198
O20 -0.00052 -0.00157 -0.00079
O21 0.00041 -0.00020 -0.00069
O22 -0.00293 0.00094 -0.00114
O23 -0.00175 -0.00148 -0.00105
O24 0.01376 0.00095 0.00234
O25 0.00023 0.00064 0.00081
O26 -0.00030 0.00029 -0.00176
O27 0.00110 -0.00173 0.00224
O28 0.00183 -0.00414 -0.00298
Na1 -0.00565 -0.00025 0.00100
Cr1 0.00666 -0.00252 0.00446
Cr2 -0.01198 0.00106 0.01295
Cr3 -0.00048 0.00006 -0.00066
Cr4 -0.01555 0.01180 -0.01503
Cr5 -0.00587 -0.00379 -0.00380
Cr6 0.00216 -0.00336 0.00139
Cr7 -0.00295 0.00551 0.00455
Cr8 0.00318 0.00926 0.00595
Cu1 0.00028 0.00136 0.00126

Li2 moved by -0.00012 0.01500 0.00000; energy -52326.893686
Li1 -0.00113 -0.00013 0.00019
Li2 0.00661 -0.05002 -0.00882
Li3 0.00097 -0.00037 -0.00099
Li4 0.00112 0.00657 0.00059
Li5 -0.00005 0.00110 0.00037
Li6 0.00062 0.00016 -0.00015
O1 -0.00021 0.00074 -0.00002
O2 0.00603 -0.00383 0.00451
O3 -0.00196 -0.00062 0.00463
O4 0.00053 0.00333 -0.00045
O5 0.00915 -0.00206 -0.00036
O6 0.00294 0.00228 -0.00037
O7 -0.00349 0.00827 0.00783
O8 0.00045 -0.00040 -0.00104
O9 0.00127 0.00073 0.00086
O10 -0.00685 -0.00188 -0.00255
O11 0.00155 0.00330 -0.00183
O12 -0.00056 0.00074 0.00390
O13 -0.00131 0.00036 0.00130
O14 -0.00633 0.00199 -0.00022
O15 0.00023 -0.00595 -0.00393
O16 0.00122 -0.00129 0.00103
O17 -0.00125 -0.00017 -0.00144
O18 -0.00003 -0.00247 0.00118
O19 0.00846 0.00013 0.00555
O20 -0.00113 -0.00239 -0.00215
O21 0.00034 -0.00080 -0.00269
O22 0.00550 0.01036 -0.00177
O23 -0.00269 -0.00517 -0.00261
O24 -0.00030 -0.00072 -0.00052
O25 -0.00015 -0.00030 0.00170
O26 0.00033 0.00045 -0.00434
O27 0.00145 -0.00296 0.00237
O28 0.00050 -0.00081 -0.00050
Na1 0.00105 -0.00012 0.00056
Cr1 -0.00643 0.01608 -0.01331
Cr2 0.00425 -0.00165 -0.01253
Cr3 -0.00571 0.00175 -0.00315
Cr4 -0.00356 0.00424 -0.00660
Cr5 -0.00425 0.00024 -0.00032
Cr6 0.00235 -0.00141 0.00568
Cr7 -0.01029 0.00533 0.01566
Cr8 0.00048 0.01629 0.01300
Cu1 0.00029 0.00106 0.00180

Li2 moved by 0.00012 -0.01500 0.00000; energy -52326.893702
Li1 -0.00027 0.00157 0.00134
Li2 -0.00651 0.04887 0.00826
Li3 0.00250 -0.00125 0.00053
Li4 -0.00204 -0.00684 -0.00042
Li5 0.00140 -0.00165 0.00083
Li6 -0.00007 -0.00112 -0.00074
O1 -0.00008 -0.00153 -0.00003
O2 -0.00504 0.00301 -0.00491
O3 0.00212 0.00054 -0.00625
O4 0.00031 0.00076 0.00162
O5 -0.00258 -0.00097 -0.00281
O6 -0.00280 -0.00368 -0.00333
O7 0.00378 -0.00924 -0.00942
O8 0.00104 -0.00024 -0.00260
O9 0.00060 -0.00087 -0.00005
O10 0.00371 0.00007 0.00150
O11 0.00065 -0.00562 0.00216
O12 0.00003 0.00074 -0.00004
O13 0.00216 -0.00361 0.00093
O14 0.00605 0.00042 0.00141
O15 0.00005 0.00263 0.00007
O16 0.00149 0.00062 0.00088
O17 -0.00152 -0.00039 0.00173
O18 0.00137 0.00491 -0.00205
O19 -0.00688 -0.00005 -0.00056
O20 -0.00021 0.00045 0.00038
O21 -0.00009 0.00018 -0.00076
O22 -0.00473 -0.01003 0.00077
O23 -0.00048 0.00254 0.00154
O24 0.00157 -0.00191 0.00059
O25 0.00057 0.00173 -0.00007
O26 -0.00363 0.00005 0.00540
O27 -0.00241 0.00398 -0.00213
O28 -0.00088 0.00208 0.00101
Na1 -0.00173 0.00252 0.00076
Cr1 0.00415 -0.01022 0.01340
Cr2 -0.00699 0.00234 0.01599
Cr3 0.00275 -0.00120 0.00236
Cr4 0.00447 -0.00129 0.00081
Cr5 0.00059 0.00200 -0.00206
Cr6 -0.00280 -0.00225 -0.00207
Cr7 0.00606 0.00010 -0.01173
Cr8 0.00434 -0.01921 -0.01241
Cu1 0.00001 0.00104 0.00018

Li2 moved by -0.00032 -0.00604 0.01373; energy -52326.893783
Li1 -0.00138 0.00058 0.00354
Li2 -0.00178 0.01169 -0.03589
Li3 0.00211 -0.00048 0.00335
Li4 -0.00028 -0.00239 -0.00302
Li5 0.00083 -0.00113 -0.00095
Li6 0.00003 -0.00096 0.00132
O1 -0.00165 -0.00250 -0.00067
O2 -0.00608 0.00552 -0.00229
O3 0.00250 0.00043 -0.00675
O4 0.00022 0.00108 0.00005
O5 0.00652 -0.00166 -0.00095
O6 -0.00213 -0.00233 -0.00417
O7 0.00449 -0.00673 -0.00703
O8 0.00088 -0.00026 -0.00186
O9 0.00066 -0.00071 -0.00061
O10 -0.00213 -0.00085 -0.00050
O11 0.00128 -0.00025 -0.00124
O12 0.00125 0.00092 -0.00274
O13 0.00637 -0.00045 0.00411
O14 -0.00079 0.00017 0.00295
O15 -0.00075 0.00236 0.00124
O16 0.00115 -0.00061 0.00187
O17 -0.00160 0.00011 -0.00085
O18 0.00126 0.00512 -0.00275
O19 -0.01057 0.00072 -0.00129
O20 -0.00063 -0.00111 -0.00192
O21 0.00000 -0.00014 -0.00108
O22 0.00439 0.00285 0.00075
O23 -0.00291 -0.00340 -0.00311
O24 -0.00092 -0.00195 -0.00010
O25 0.00025 0.00123 -0.00047
O26 -0.00136 -0.00040 0.00055
O27 -0.00060 0.00001 0.00131
O28 -0.00112 0.00338 0.00222
Na1 -0.00137 0.00165 -0.00153
Cr1 0.00671 -0.01228 0.01328
Cr2 -0.00954 -0.00200 0.02058
Cr3 0.00548 -0.00197 0.00280
Cr4 0.00758 -0.00501 0.00509
Cr5 -0.00246 0.00293 -0.00021
Cr6 0.00030 -0.00098 0.00235
Cr7 -0.00780 0.00678 0.01322
Cr8 0.00263 0.00117 0.00017
Cu1 0.00091 0.00183 0.00123

Li2 moved by 0.00032 0.00604 -0.01373; energy -52326.893787
Li1 -0.00002 0.00085 -0.00201
Li2 0.00047 -0.01222 0.03521
Li3 0.00137 -0.00112 -0.00380
Li4 -0.00059 0.00225 0.00320
Li5 0.00052 0.00058 0.00215
Li6 0.00052 -0.00001 -0.00222
O1 0.00137 0.00175 0.00063
O2 0.00724 -0.00617 0.00177
O3 -0.00234 -0.00050 0.00511
O4 0.00061 0.00299 0.00113
O5 0.00011 -0.00137 -0.00220
O6 0.00231 0.00097 0.00046
O7 -0.00428 0.00561 0.00555
O8 0.00061 -0.00039 -0.00179
O9 0.00122 0.00057 0.00142
O10 -0.00096 -0.00095 -0.00053
O11 0.00092 -0.00202 0.00155
O12 -0.00179 0.00057 0.00658
O13 -0.00500 -0.00289 -0.00176
O14 0.00126 0.00139 -0.00245
O15 0.00106 -0.00572 -0.00513
O16 0.00154 -0.00006 0.00004
O17 -0.00116 -0.00067 0.00113
O18 0.00007 -0.00266 0.00187
O19 0.01223 -0.00068 0.00630
O20 -0.00070 -0.00081 0.00016
O21 0.00025 -0.00047 -0.00237
O22 -0.00361 -0.00207 -0.00112
O23 -0.00028 0.00073 0.00202
O24 0.00216 -0.00068 0.00016
O25 0.00019 0.00022 0.00210
O26 -0.00196 0.00090 0.00055
O27 -0.00038 0.00103 -0.00108
O28 0.00074 -0.00207 -0.00170
Na1 0.00067 0.00076 0.00286
Cr1 -0.00904 0.01825 -0.01317
Cr2 0.00666 0.00255 -0.01698
Cr3 -0.00851 0.00253 -0.00358
Cr4 -0.00661 0.00789 -0.01083
Cr5 -0.00124 -0.00075 -0.00217
Cr6 -0.00078 -0.00267 0.00122
Cr7 0.00351 -0.00139 -0.00925
Cr8 0.00221 -0.00431 0.00023
Cu1 -0.00062 0.00025 0.00077

Li3 moved by 0.01500 0.00000 0.00000; energy -52326.893776
Li1 -0.00226 -0.00109 0.00182
Li2 -0.00118 -0.00128 -0.00030
Li3 -0.03993 -0.00506 0.00194
Li4 -0.00060 0.00085 0.00022
Li5 0.00152 0.00013 -0.00017
Li6 0.00192 0.00026 -0.00039
O1 -0.00031 0.00007 0.00030
O2 0.00045 -0.00077 0.00046
O3 0.00450 -0.00041 -0.00020
O4 0.00801 0.00282 -0.00063
O5 0.00630 -0.00310 -0.00176
O6 0.00891 -0.00789 -0.00361
O7 0.00210 -0.00069 -0.00430
O8 0.00026 -0.00011 -0.00128
O9 -0.00013 -0.00027 -0.00037
O10 0.00574 -0.00133 0.00135
O11 0.00175 0.00093 -0.00146
O12 0.00126 -0.00102 0.00819
O13 0.00183 -0.00218 0.00260
O14 0.00006 0.00150 0.00026
O15 0.00056 -0.00304 -0.00207
O16 0.00116 -0.00085 0.00129
O17 -0.00160 -0.00060 -0.00060
O18 -0.00088 -0.00259 0.00181
O19 0.00029 0.00023 0.00280
O20 -0.00245 -0.00370 -0.00397
O21 -0.00177 0.00019 0.00133
O22 -0.00024 0.00062 0.00127
O23 0.00364 0.00200 0.00179
O24 -0.01055 -0.00101 -0.00206
O25 -0.00247 0.00264 -0.00062
O26 -0.00199 0.00023 -0.00030
O27 -0.00066 0.00017 0.00002
O28 -0.00136 0.00194 0.00147
Na1 -0.00005 0.00081 -0.00006
Cr1 -0.00240 0.00522 -0.00126
Cr2 0.01253 0.01234 0.01368
Cr3 0.00189 -0.00191 0.00122
Cr4 0.01038 0.00193 -0.01403
Cr5 -0.00187 0.00142 -0.00099
Cr6 -0.00096 0.00973 -0.00323
Cr7 -0.00756 -0.00136 -0.00074
Cr8 -0.00070 -0.00329 0.00059
Cu1 0.00684 -0.00251 0.00001

Li3 moved by -0.01500 0.00000 0.00000; energy -52326.893715
Li1 0.00083 0.00253 -0.00029
Li2 0.00045 0.00026 -0.00039
Li3 0.04528 0.00303 -0.00096
Li4 -0.00025 -0.00103 -0.00004
Li5 -0.00018 -0.00069 0.00137
Li6 -0.00138 -0.00123 -0.00050
O1 0.00004 -0.00082 -0.00033
O2 0.00026 -0.00047 -0.00052
O3 -0.00442 0.00044 -0.00149
O4 -0.00697 0.00175 0.00149
O5 0.00036 0.00006 -0.00140
O6 -0.01054 0.00640 -0.00095
O7 -0.00151 0.00033 0.00230
O8 0.00123 -0.00054 -0.00239
O9 0.00200 0.00014 0.00118
O10 -0.00893 -0.00047 -0.00240
O11 0.00046 -0.00327 0.00180
O12 -0.00166 0.00239 -0.00453
O13 -0.00095 -0.00107 -0.00040
O14 0.00035 0.00007 0.00029
O15 -0.00027 -0.00025 -0.00178
O16 0.00153 0.00019 0.00062
O17 -0.00118 0.00005 0.00089
O18 0.00222 0.00507 -0.00269
O19 0.00117 -0.00014 0.00212
O20 0.00113 0.00179 0.00222
O21 0.00202 -0.00081 -0.00480
O22 0.00096 0.00037 -0.00144
O23 -0.00688 -0.00448 -0.00273
O24 0.01178 -0.00161 0.00213
O25 0.00285 -0.00115 0.00220
O26 -0.00132 0.00028 0.00137
O27 -0.00031 0.00085 0.00023
O28 0.00099 -0.00063 -0.00094
Na1 -0.00064 0.00161 0.00138
Cr1 0.00022 0.00057 0.00137
Cr2 -0.01530 -0.01181 -0.01028
Cr3 -0.00479 0.00238 -0.00191
Cr4 -0.00948 0.00087 0.00833
Cr5 -0.00183 0.00076 -0.00139
Cr6 0.00049 -0.01343 0.00683
Cr7 0.00322 0.00675 0.00458
Cr8 0.00558 0.00027 -0.00011
Cu1 -0.00663 0.00470 0.00199

Li3 moved by -0.00012 0.01500 0.00000; energy -52326.893697
Li1 -0.00282 0.00739 0.00009
Li2 0.00080 -0.00006 0.00024
Li3 -0.00251 -0.04828 0.01469
Li4 0.00015 -0.00084 0.00039
Li5 0.00018 0.00088 0.00020
Li6 0.00125 0.00084 -0.00005
O1 -0.00012 -0.00163 -0.00083
O2 0.00164 -0.00427 0.00207
O3 -0.00535 0.00974 -0.00185
O4 0.00757 0.00581 -0.00182
O5 -0.00211 -0.00143 -0.00377
O6 0.00004 0.00172 -0.00349
O7 -0.00019 -0.00054 -0.00157
O8 0.00055 -0.00012 -0.00074
O9 0.00109 -0.00097 0.00054
O10 0.00601 -0.00208 0.00238
O11 0.00129 -0.00487 0.00140
O12 0.00444 0.00868 -0.00728
O13 -0.00240 0.00227 -0.00178
O14 0.00000 0.00202 0.00149
O15 -0.00065 0.00278 0.00028
O16 0.00117 0.00055 0.00019
O17 -0.00111 -0.00028 -0.00022
O18 0.00005 0.00062 -0.00071
O19 -0.00652 -0.00050 0.00069
O20 -0.00293 -0.00539 -0.00430
O21 -0.00249 -0.00008 0.00403
O22 0.00201 -0.00010 -0.00485
O23 -0.00462 -0.00515 -0.00542
O24 0.00632 -0.00005 0.00130
O25 -0.00023 0.00123 0.00096
O26 -0.00172 -0.00016 0.00107
O27 -0.00010 -0.00069 0.00113
O28 0.00127 -0.00418 -0.00236
Na1 -0.00110 0.00046 0.00010
Cr1 0.00781 0.00552 -0.01223
Cr2 0.00012 0.00274 0.00405
Cr3 0.00201 -0.00126 -0.00073
Cr4 -0.00846 -0.00242 0.01280
Cr5 0.00125 0.00215 0.00107
Cr6 0.00151 0.01618 -0.00878
Cr7 0.00194 0.01442 0.01403
Cr8 -0.00123 -0.00152 -0.00359
Cu1 -0.00387 0.00087 0.00118

Li3 moved by 0.00012 -0.01500 0.00000; energy -52326.893722
Li1 0.00148 -0.00604 0.00148
Li2 -0.00155 -0.00097 -0.00092
Li3 0.00487 0.04656 -0.01517
Li4 -0.00101 0.00068 -0.00020
Li5 0.00116 -0.00144 0.00099
Li6 -0.00069 -0.00180 -0.00083
O1 -0.00016 0.00088 0.00081
O2 -0.00094 0.00304 -0.00214
O3 0.00555 -0.01028 0.00100
O4 -0.00598 -0.00088 0.00232
O5 0.00869 -0.00160 0.00059
O6 0.00017 -0.00317 -0.00023
O7 0.00082 0.00015 -0.00049
O8 0.00093 -0.00052 -0.00289
O9 0.00077 0.00082 0.00025
O10 -0.00913 0.00028 -0.00341
O11 0.00094 0.00255 -0.00109
O12 -0.00462 -0.00790 0.01068
O13 0.00330 -0.00555 0.00399
O14 0.00042 -0.00045 -0.00094
O15 0.00096 -0.00609 -0.00414
O16 0.00153 -0.00121 0.00171
O17 -0.00166 -0.00027 0.00050
O18 0.00128 0.00178 -0.00013
O19 0.00811 0.00058 0.00428
O20 0.00159 0.00346 0.00254
O21 0.00273 -0.00054 -0.00746
O22 -0.00127 0.00109 0.00464
O23 0.00123 0.00286 0.00461
O24 -0.00520 -0.00259 -0.00128
O25 0.00066 0.00019 0.00069
O26 -0.00158 0.00066 0.00000
O27 -0.00087 0.00170 -0.00088
O28 -0.00164 0.00549 0.00289
Na1 0.00042 0.00196 0.00122
Cr1 -0.01015 0.00025 0.01240
Cr2 -0.00277 -0.00196 -0.00048
Cr3 -0.00498 0.00186 -0.00007
Cr4 0.00945 0.00534 -0.01850
Cr5 -0.00492 0.00002 -0.00347
Cr6 -0.00194 -0.01975 0.01227
Cr7 -0.00623 -0.00891 -0.01000
Cr8 0.00605 -0.00150 0.00404
Cu1 0.00415 0.00119 0.00081

Li3 moved by -0.00032 -0.00604 0.01373; energy -52326.893645
Li1 0.00115 -0.00290 -0.00232
Li2 -0.00061 -0.00138 0.00269
Li3 0.00522 0.03242 -0.04725
Li4 -0.00154 0.00092 0.00234
Li5 0.00042 -0.00043 0.00291
Li6 -0.00065 -0.00098 -0.00231
O1 -0.00010 -0.00040 -0.00053
O2 -0.00210 0.00534 -0.00490
O3 0.00955 -0.01267 0.00500
O4 -0.00569 0.00013 0.00486
O5 -0.00041 -0.00221 -0.00230
O6 0.00258 -0.00501 0.00055
O7 0.00088 -0.00051 -0.00288
O8 0.00065 -0.00028 -0.00307
O9 0.00111 0.00140 0.00142
O10 -0.01012 -0.00002 -0.00349
O11 0.00034 -0.00137 0.00145
O12 0.00080 -0.00075 0.00398
O13 0.00092 -0.00211 -0.00092
O14 0.00019 0.00077 -0.00127
O15 0.00112 -0.00734 -0.00605
O16 0.00166 -0.00053 0.00039
O17 -0.00136 -0.00075 0.00140
O18 0.00066 0.00010 0.00055
O19 0.01238 0.00088 0.00530
O20 0.00119 0.00320 0.00348
O21 0.00260 -0.00094 -0.00692
O22 0.00089 0.00036 -0.00099
O23 -0.00296 -0.00477 0.00084
O24 0.00219 -0.00155 0.00012
O25 -0.00012 0.00120 0.00109
O26 -0.00169 0.00123 0.00033
O27 -0.00055 0.00152 -0.00158
O28 0.00007 -0.00035 -0.00120
Na1 0.00024 0.00112 0.00310
Cr1 -0.01567 -0.00390 0.02255
Cr2 0.00076 0.00601 0.00550
Cr3 -0.00671 0.00060 -0.00102
Cr4 -0.00467 0.00526 0.00341
Cr5 0.00062 0.00214 -0.00124
Cr6 -0.00065 -0.01899 0.01034
Cr7 0.00084 0.00706 0.00359
Cr8 0.00681 -0.00216 0.00412
Cu1 -0.00025 0.00064 -0.00105

Li3 moved by 0.00032 0.00604 -0.01373; energy -52326.893651
Li1 -0.00255 0.00434 0.00384
Li2 -0.00013 0.00033 -0.00339
Li3 -0.00251 -0.03335 0.04523
Li4 0.00067 -0.00107 -0.00214
Li5 0.00093 -0.00012 -0.00171
Li6 0.00121 0.00002 0.00143
O1 -0.00017 -0.00033 0.00051
O2 0.00278 -0.00651 0.00481
O3 -0.00919 0.01100 -0.00477
O4 0.00730 0.00496 -0.00418
O5 0.00704 -0.00082 -0.00085
O6 -0.00264 0.00356 -0.00431
O7 -0.00025 0.00014 0.00083
O8 0.00083 -0.00037 -0.00056
O9 0.00075 -0.00154 -0.00062
O10 0.00700 -0.00180 0.00246
O11 0.00187 -0.00093 -0.00113
O12 -0.00126 0.00230 -0.00025
O13 -0.00012 -0.00106 0.00310
O14 0.00025 0.00077 0.00181
O15 -0.00080 0.00400 0.00216
O16 0.00104 -0.00014 0.00151
O17 -0.00141 0.00019 -0.00111
O18 0.00066 0.00232 -0.00140
O19 -0.01070 -0.00078 -0.00031
O20 -0.00253 -0.00515 -0.00525
O21 -0.00236 0.00032 0.00347
O22 -0.00018 0.00063 0.00083
O23 -0.00021 0.00218 -0.00186
O24 -0.00100 -0.00108 -0.00007
O25 0.00056 0.00023 0.00055
O26 -0.00161 -0.00073 0.00073
O27 -0.00042 -0.00051 0.00182
O28 -0.00044 0.00164 0.00173
Na1 -0.00092 0.00130 -0.00178
Cr1 0.01319 0.00952 -0.02210
Cr2 -0.00343 -0.00530 -0.00194
Cr3 0.00371 -0.00002 0.00020
Cr4 0.00565 -0.00254 -0.00897
Cr5 -0.00432 0.00003 -0.00117
Cr6 0.00021 0.01545 -0.00680
Cr7 -0.00513 -0.00167 0.00025
Cr8 -0.00199 -0.00082 -0.00363
Cu1 0.00057 0.00142 0.00304

Li4 moved by 0.01500 0.00000 0.00000; energy -52326.893725
Li1 0.00004 0.00015 0.00024
Li2 -0.00238 0.00105 0.00046
Li3 0.00156 -0.00022 -0.00118
Li4 -0.04461 0.00299 0.00080
Li5 0.00566 0.00184 0.00014
Li6 0.00042 -0.00134 -0.00023
O1 -0.00078 0.00323 0.00220
O2 -0.00102 0.00232 -0.00270
O3 -0.00174 -0.00078 0.00270
O4 0.00023 0.00166 0.00080
O5 -0.00928 -0.00217 -0.00360
O6 0.00042 0.00031 -0.00041
O7 0.00426 -0.00119 -0.00044
O8 0.00029 -0.00055 -0.00275
O9 0.00079 0.00040 0.00024
O10 0.00242 0.00136 -0.00075
O11 0.00042 -0.00219 0.00113
O12 -0.00066 0.00057 0.00217
O13 -0.00090 -0.00165 0.00009
O14 0.00100 -0.00136 -0.00166
O15 0.00784 -0.00092 -0.00098
O16 0.01255 0.01040 0.00104
O17 0.00055 0.00035 -0.00395
O18 0.00104 0.00178 -0.00008
O19 0.00888 0.00055 0.00445
O20 -0.00112 -0.00075 -0.00094
O21 -0.00023 -0.00023 -0.00211
O22 0.00138 0.00310 0.00628
O23 -0.00049 -0.00100 0.00070
O24 -0.00225 -0.00170 -0.00033
O25 0.00014 0.00011 0.00087
O26 -0.00232 0.00048 0.00162
O27 0.00716 -0.00266 0.00215
O28 -0.00271 -0.00038 -0.00047
Na1 0.00107 0.00071 0.00065
Cr1 -0.00276 -0.00887 -0.00697
Cr2 -0.00078 -0.00238 -0.00140
Cr3 -0.00490 0.00192 -0.00024
Cr4 0.00503 0.00359 -0.00105
Cr5 0.01318 -0.01344 0.01218
Cr6 -0.00037 -0.00177 0.00212
Cr7 0.00823 0.00281 -0.00866
Cr8 -0.00508 0.00302 -0.00307
Cu1 -0.00018 0.00083 0.00092

Li4 moved by -0.01500 0.00000 0.00000; energy -52326.893729
Li1 -0.00144 0.00129 0.00131
Li2 0.00162 -0.00208 -0.00116
Li3 0.00191 -0.00138 0.00074
Li4 0.04548 -0.00264 0.00098
Li5 -0.00438 -0.00247 0.00106
Li6 0.00014 0.00038 -0.00066
O1 0.00050 -0.00400 -0.00222
O2 0.00173 -0.00355 0.00263
O3 0.00192 0.00071 -0.00436
O4 0.00061 0.00242 0.00037
O5 0.01592 -0.00086 0.00045
O6 -0.00026 -0.00169 -0.00330
O7 -0.00369 0.00074 -0.00156
O8 0.00119 -0.00009 -0.00087
O9 0.00107 -0.00055 0.00056
O10 -0.00551 -0.00314 -0.00030
O11 0.00179 -0.00013 -0.00081
O12 0.00016 0.00092 0.00160
O13 0.00178 -0.00162 0.00212
O14 -0.00058 0.00293 0.00221
O15 -0.00726 -0.00290 -0.00321
O16 -0.01161 -0.01106 -0.00017
O17 -0.00334 -0.00093 0.00427
O18 0.00028 0.00062 -0.00079
O19 -0.00735 -0.00046 0.00050
O20 -0.00021 -0.00118 -0.00083
O21 0.00048 -0.00038 -0.00136
O22 -0.00058 -0.00199 -0.00663
O23 -0.00270 -0.00165 -0.00178
O24 0.00335 -0.00095 0.00035
O25 0.00028 0.00133 0.00077
O26 -0.00099 0.00003 -0.00054
O27 -0.00824 0.00348 -0.00174
O28 0.00232 0.00163 0.00094
Na1 -0.00175 0.00172 0.00067
Cr1 0.00043 0.01467 0.00719
Cr2 -0.00182 0.00303 0.00480
Cr3 0.00198 -0.00136 -0.00056
Cr4 -0.00404 -0.00064 -0.00458
Cr5 -0.01691 0.01572 -0.01473
Cr6 -0.00011 -0.00189 0.00148
Cr7 -0.01255 0.00269 0.01257
Cr8 0.00987 -0.00599 0.00347
Cu1 0.00048 0.00127 0.00108

Li4 moved by -0.00012 0.01500 0.00000; energy -52326.893711
Li1 -0.00033 0.00172 0.00119
Li2 0.00145 0.00624 0.00012
Li3 0.00268 -0.00156 0.00056
Li4 0.00230 -0.04719 -0.00542
Li5 0.00258 -0.00152 0.00039
Li6 -0.00018 -0.00110 -0.00081
O1 0.00070 -0.00057 0.00050
O2 0.00204 -0.00494 0.00277
O3 0.00217 0.00085 -0.00641
O4 0.00017 0.00042 0.00157
O5 -0.00069 -0.00098 -0.00257
O6 -0.00216 -0.00327 -0.00330
O7 0.00496 0.00892 -0.00469
O8 0.00092 -0.00081 -0.00323
O9 0.00052 -0.00120 -0.00012
O10 0.00322 -0.00087 0.00175
O11 0.00041 -0.00554 0.00240
O12 0.00016 0.00091 0.00046
O13 -0.00012 -0.00229 0.00062
O14 0.00012 -0.00193 -0.00077
O15 -0.00555 -0.00049 -0.00315
O16 0.00166 0.00257 0.00134
O17 -0.00102 -0.00050 0.00138
O18 0.00124 0.00537 -0.00204
O19 -0.00740 -0.00095 -0.00046
O20 -0.00032 0.00014 0.00029
O21 -0.00019 -0.00032 -0.00120
O22 -0.00339 0.01025 0.00693
O23 0.00033 0.00317 0.00185
O24 0.00464 -0.00149 0.00114
O25 0.00050 0.00159 -0.00006
O26 -0.00355 0.00031 0.00538
O27 0.00550 -0.00325 0.00510
O28 -0.00015 0.00182 0.00056
Na1 -0.00088 0.00248 0.00043
Cr1 -0.00157 0.01925 0.01192
Cr2 -0.00846 0.00196 0.01558
Cr3 0.00246 0.00028 0.00350
Cr4 -0.00105 -0.00018 -0.00174
Cr5 -0.00401 0.00178 -0.00412
Cr6 -0.00310 -0.00067 -0.00121
Cr7 0.00549 -0.00045 -0.01277
Cr8 -0.00210 0.01093 -0.01401
Cu1 0.00000 0.00110 0.00035

Li4 moved by 0.00012 -0.01500 0.00000; energy -52326.893714
Li1 -0.00107 -0.00028 0.00035
Li2 -0.00214 -0.00717 -0.00079
Li3 0.00079 -0.00005 -0.00102
Li4 -0.00405 0.04690 0.00544
Li5 -0.00124 0.00099 0.00082
Li6 0.00074 0.00013 -0.00008
O1 -0.00095 -0.00011 -0.00047
O2 -0.00135 0.00373 -0.00286
O3 -0.00200 -0.00092 0.00479
O4 0.00067 0.00366 -0.00040
O5 0.00722 -0.00204 -0.00061
O6 0.00230 0.00189 -0.00039
O7 -0.00443 -0.00866 0.00341
O8 0.00057 0.00016 -0.00040
O9 0.00135 0.00106 0.00092
O10 -0.00635 -0.00093 -0.00280
O11 0.00181 0.00322 -0.00209
O12 -0.00066 0.00058 0.00336
O13 0.00099 -0.00095 0.00158
O14 0.00030 0.00348 0.00130
O15 0.00654 -0.00356 -0.00126
O16 0.00114 -0.00314 0.00058
O17 -0.00173 -0.00006 -0.00112
O18 0.00010 -0.00294 0.00117
O19 0.00899 0.00103 0.00544
O20 -0.00102 -0.00207 -0.00206
O21 0.00044 -0.00030 -0.00226
O22 0.00446 -0.00860 -0.00761
O23 -0.00350 -0.00579 -0.00292
O24 -0.00343 -0.00114 -0.00109
O25 -0.00007 -0.00016 0.00170
O26 0.00025 0.00019 -0.00433
O27 -0.00676 0.00388 -0.00453
O28 -0.00023 -0.00047 0.00000
Na1 0.00019 -0.00006 0.00089
Cr1 -0.00072 -0.01356 -0.01180
Cr2 0.00572 -0.00130 -0.01210
Cr3 -0.00543 0.00028 -0.00431
Cr4 0.00200 0.00298 -0.00398
Cr5 0.00040 0.00021 0.00179
Cr6 0.00264 -0.00299 0.00480
Cr7 -0.00972 0.00585 0.01671
Cr8 0.00691 -0.01403 0.01463
Cu1 0.00030 0.00100 0.00163

Li4 moved by -0.00032 -0.00604 0.01373; energy -52326.893780
Li1 -0.00145 0.00019 0.00257
Li2 -0.00054 -0.00280 -0.00344
Li3 0.00148 -0.00025 0.00184
Li4 -0.00042 0.01361 -0.03571
Li5 -0.00087 -0.00009 -0.00155
Li6 0.00012 -0.00067 0.00198
O1 -0.00094 0.00130 0.00109
O2 0.00020 -0.00111 0.00114
O3 0.00048 0.00007 -0.00119
O4 0.00066 0.00390 -0.00106
O5 0.00560 -0.00183 -0.00109
O6 -0.00149 -0.00125 -0.00300
O7 0.00414 0.00138 -0.00115
O8 0.00055 -0.00039 -0.00118
O9 0.00106 0.00009 -0.00019
O10 -0.00871 0.00005 -0.00330
O11 0.00168 0.00339 -0.00300
O12 -0.00048 0.00058 0.00126
O13 0.00067 -0.00221 0.00230
O14 -0.00061 0.00369 0.00285
O15 -0.00072 -0.00225 0.00064
O16 0.00486 0.00384 0.00363
O17 -0.00099 0.00044 -0.00412
O18 0.00093 0.00189 -0.00140
O19 -0.00138 0.00001 0.00206
O20 -0.00112 -0.00240 -0.00312
O21 0.00030 -0.00010 -0.00130
O22 0.00523 -0.00624 -0.00523
O23 -0.00318 -0.00495 -0.00436
O24 0.00155 -0.00124 0.00026
O25 -0.00007 -0.00034 0.00051
O26 0.00052 -0.00056 -0.00433
O27 -0.00856 0.00622 -0.00191
O28 -0.00056 -0.00060 0.00017
Na1 -0.00046 0.00053 -0.00074
Cr1 -0.00033 0.00553 0.00029
Cr2 -0.00610 0.00327 0.01195
Cr3 0.00009 0.00081 -0.00005
Cr4 0.00060 0.00327 -0.00291
Cr5 0.00488 -0.00725 0.00768
Cr6 0.00469 -0.00372 0.00558
Cr7 -0.01189 0.00202 0.02119
Cr8 0.00915 -0.01721 0.01409
Cu1 0.00140 0.00138 0.00223

Li4 moved by 0.00032 0.00604 -0.01373; energy -52326.893775
Li1 0.00005 0.00127 -0.00102
Li2 -0.00019 0.00174 0.00276
Li3 0.00199 -0.00137 -0.00229
Li4 0.00005 -0.01421 0.03590
Li5 0.00223 -0.00045 0.00273
Li6 0.00044 -0.00028 -0.00286
O1 0.00067 -0.00202 -0.00109
O2 0.00051 -0.00014 -0.00120
O3 -0.00030 -0.00013 -0.00050
O4 0.00018 0.00020 0.00223
O5 0.00092 -0.00119 -0.00209
O6 0.00165 -0.00012 -0.00070
O7 -0.00359 -0.00158 -0.00069
O8 0.00093 -0.00026 -0.00247
O9 0.00080 -0.00023 0.00099
O10 0.00551 -0.00181 0.00222
O11 0.00054 -0.00573 0.00332
O12 -0.00003 0.00090 0.00255
O13 0.00022 -0.00104 -0.00008
O14 0.00101 -0.00209 -0.00228
O15 0.00095 -0.00105 -0.00448
O16 -0.00255 -0.00447 -0.00185
O17 -0.00174 -0.00100 0.00437
O18 0.00040 0.00050 0.00053
O19 0.00287 0.00007 0.00288
O20 -0.00022 0.00046 0.00134
O21 -0.00005 -0.00052 -0.00213
O22 -0.00409 0.00806 0.00445
O23 -0.00003 0.00231 0.00329
O24 -0.00036 -0.00139 -0.00022
O25 0.00049 0.00177 0.00112
O26 -0.00383 0.00105 0.00540
O27 0.00710 -0.00581 0.00266
O28 0.00018 0.00192 0.00038
Na1 -0.00023 0.00189 0.00205
Cr1 -0.00198 0.00036 0.00001
Cr2 0.00342 -0.00257 -0.00853
Cr3 -0.00301 -0.00027 -0.00071
Cr4 0.00036 -0.00041 -0.00283
Cr5 -0.00861 0.00936 -0.01005
Cr6 -0.00510 0.00004 -0.00198
Cr7 0.00780 0.00351 -0.01738
Cr8 -0.00431 0.01398 -0.01350
Cu1 -0.00111 0.00074 -0.00025

Li5 moved by 0.01500 0.00000 0.00000; energy -52326.893723
Li1 -0.00068 0.00123 -0.00008
Li2 0.00142 -0.00123 -0.00045
Li3 0.00259 -0.00129 -0.00070
Li4 0.00462 0.00190 -0.00063
Li5 -0.04662 0.00535 0.00078
Li6 -0.00059 0.00033 -0.00031
O1 0.00017 -0.00231 -0.00148
O2 -0.00065 -0.00088 -0.00024
O3 -0.00029 -0.00009 -0.00069
O4 -0.00057 0.00070 0.00163
O5 0.00739 0.00028 -0.00202
O6 0.00003 -0.00086 -0.00271
O7 -0.00017 -0.00081 -0.00191
O8 0.00492 -0.00091 -0.00179
O9 0.00116 0.00022 0.00101
O10 -0.01483 -0.00214 -0.00343
O11 0.00088 -0.00165 0.00049
O12 -0.00191 0.00010 0.00511
O13 -0.00170 0.00083 -0.00147
O14 -0.00126 0.00469 0.00322
O15 -0.00271 -0.00319 -0.00322
O16 0.00937 -0.00347 0.00297
O17 -0.00197 -0.00060 0.00176
O18 0.00077 0.00049 -0.00068
O19 -0.00157 -0.00018 0.00216
O20 0.00042 -0.00046 0.00036
O21 0.00055 0.00173 0.00461
O22 0.00001 0.00056 -0.00062
O23 -0.00198 -0.00110 -0.00058
O24 0.00801 -0.00039 0.00149
O25 0.00035 0.00156 0.00073
O26 0.00060 0.00009 -0.00326
O27 0.01400 0.00911 0.00104
O28 0.00707 0.00010 -0.00071
Na1 -0.00238 0.00262 0.00112
Cr1 0.00286 0.00540 0.00176
Cr2 -0.00469 0.00275 0.00257
Cr3 -0.00156 -0.00172 -0.00121
Cr4 0.00055 -0.01061 -0.00885
Cr5 -0.00901 0.00658 -0.00526
Cr6 0.01101 -0.00242 -0.00738
Cr7 -0.00222 0.00276 0.00234
Cr8 0.01860 -0.01433 0.01314
Cu1 0.00000 0.00124 0.00140

Li5 moved by -0.01500 0.00000 0.00000; energy -52326.893713
Li1 -0.00071 0.00020 0.00162
Li2 -0.00216 0.00019 -0.00024
Li3 0.00089 -0.00032 0.00025
Li4 -0.00542 -0.00200 0.00081
Li5 0.04587 -0.00628 -0.00116
Li6 0.00113 -0.00128 -0.00057
O1 -0.00044 0.00156 0.00145
O2 0.00135 -0.00032 0.00015
O3 0.00045 0.00002 -0.00092
O4 0.00141 0.00338 -0.00044
O5 -0.00083 -0.00333 -0.00114
O6 0.00012 -0.00052 -0.00100
O7 0.00080 0.00042 -0.00014
O8 -0.00336 0.00035 -0.00184
O9 0.00070 -0.00038 -0.00022
O10 0.01164 0.00034 0.00236
O11 0.00133 -0.00068 -0.00016
O12 0.00140 0.00138 -0.00129
O13 0.00257 -0.00407 0.00367
O14 0.00168 -0.00309 -0.00266
O15 0.00304 -0.00005 -0.00058
O16 -0.00654 0.00301 -0.00126
O17 -0.00080 0.00004 -0.00148
O18 0.00057 0.00195 -0.00020
O19 0.00325 0.00027 0.00284
O20 -0.00175 -0.00146 -0.00211
O21 -0.00037 -0.00244 -0.00792
O22 0.00071 0.00042 0.00045
O23 -0.00120 -0.00154 -0.00048
O24 -0.00678 -0.00224 -0.00144
O25 0.00009 -0.00010 0.00089
O26 -0.00389 0.00042 0.00430
O27 -0.01300 -0.00827 0.00022
O28 -0.00767 0.00170 0.00161
Na1 0.00172 -0.00018 0.00020
Cr1 -0.00523 0.00027 -0.00164
Cr2 0.00195 -0.00211 0.00095
Cr3 -0.00151 0.00231 0.00053
Cr4 0.00042 0.01343 0.00313
Cr5 0.00539 -0.00446 0.00293
Cr6 -0.01141 -0.00129 0.01095
Cr7 -0.00203 0.00269 0.00155
Cr8 -0.01367 0.01118 -0.01253
Cu1 0.00029 0.00086 0.00058

Li5 moved by -0.00012 0.01500 0.00000; energy -52326.893685
Li1 0.00036 -0.00019 0.00155
Li2 -0.00120 0.00086 -0.00069
Li3 0.00214 0.00036 0.00013
Li4 0.00169 -0.00135 -0.00020
Li5 0.00734 -0.05033 -0.00954
Li6 -0.00081 -0.00026 -0.00106
O1 -0.00056 -0.00318 -0.00067
O2 -0.00003 -0.00130 -0.00025
O3 0.00032 0.00017 -0.00217
O4 -0.00063 -0.00302 0.00287
O5 0.00832 -0.00195 0.00083
O6 -0.00062 -0.00180 -0.00242
O7 0.00044 -0.00065 -0.00283
O8 0.00597 0.00774 -0.00465
O9 -0.00066 -0.00313 -0.00096
O10 -0.00640 0.00008 -0.00208
O11 0.00087 -0.00271 0.00126
O12 0.00197 0.00154 -0.00392
O13 0.00302 -0.00568 0.00414
O14 0.00109 0.00010 0.00013
O15 0.00016 -0.00050 -0.00178
O16 0.00668 -0.00371 0.00596
O17 -0.00277 -0.00116 0.00512
O18 0.00066 0.00236 -0.00135
O19 0.00529 -0.00045 0.00348
O20 0.00176 0.00339 0.00237
O21 -0.00441 0.00755 0.00588
O22 0.00000 0.00044 0.00065
O23 -0.00169 -0.00029 0.00022
O24 -0.00649 -0.00304 -0.00217
O25 0.00070 0.00371 -0.00076
O26 -0.00156 0.00032 0.00223
O27 -0.00113 0.00257 0.00055
O28 -0.00634 0.00432 0.00245
Na1 0.00138 0.00861 0.00113
Cr1 -0.00302 0.00157 0.00097
Cr2 0.00206 0.00028 0.00597
Cr3 -0.00885 0.00374 0.01283
Cr4 -0.00258 0.01907 0.00827
Cr5 -0.00575 0.01437 -0.01590
Cr6 0.00808 -0.00444 -0.01179
Cr7 -0.00509 0.00387 -0.00114
Cr8 0.00011 0.00084 -0.00283
Cu1 0.00018 0.00128 0.00017

Li5 moved by 0.00012 -0.01500 0.00000; energy -52326.893694
Li1 -0.00176 0.00163 -0.00001
Li2 0.00046 -0.00189 0.00000
Li3 0.00134 -0.00197 -0.00058
Li4 -0.00254 0.00116 0.00038
Li5 -0.00503 0.04973 0.01073
Li6 0.00136 -0.00071 0.00016
O1 0.00027 0.00246 0.00068
O2 0.00074 0.00007 0.00018
O3 -0.00015 -0.00024 0.00052
O4 0.00147 0.00710 -0.00168
O5 -0.00172 -0.00108 -0.00397
O6 0.00076 0.00040 -0.00129
O7 0.00017 0.00027 0.00078
O8 -0.00447 -0.00887 0.00027
O9 0.00253 0.00298 0.00175
O10 0.00333 -0.00188 0.00106
O11 0.00134 0.00039 -0.00093
O12 -0.00247 -0.00005 0.00770
O13 -0.00213 0.00242 -0.00193
O14 -0.00068 0.00142 0.00037
O15 0.00013 -0.00285 -0.00212
O16 -0.00376 0.00333 -0.00435
O17 -0.00001 0.00059 -0.00482
O18 0.00067 0.00010 0.00046
O19 -0.00374 0.00053 0.00149
O20 -0.00309 -0.00533 -0.00413
O21 0.00439 -0.00870 -0.00888
O22 0.00072 0.00055 -0.00083
O23 -0.00148 -0.00234 -0.00128
O24 0.00766 0.00041 0.00220
O25 -0.00028 -0.00225 0.00238
O26 -0.00177 0.00019 -0.00113
O27 0.00007 -0.00159 -0.00031
O28 0.00523 -0.00226 -0.00120
Na1 -0.00212 -0.00633 0.00017
Cr1 0.00070 0.00425 -0.00074
Cr2 -0.00475 0.00037 -0.00243
Cr3 0.00592 -0.00320 -0.01361
Cr4 0.00350 -0.01613 -0.01388
Cr5 0.00212 -0.01214 0.01336
Cr6 -0.00858 0.00081 0.01535
Cr7 0.00083 0.00157 0.00504
Cr8 0.00468 -0.00372 0.00325
Cu1 0.00011 0.00081 0.00182

Li5 moved by -0.00032 -0.00604 0.01373; energy -52326.893789
Li1 -0.00092 0.00158 0.00313
Li2 -0.00049 -0.00126 -0.00185
Li3 0.00085 -0.00164 0.00177
Li4 -0.00184 0.00016 -0.00200
Li5 -0.00002 0.01072 -0.03617
Li6 0.00134 0.00006 0.00301
O1 -0.00039 0.00259 0.00199
O2 0.00066 -0.00157 0.00148
O3 -0.00009 -0.00006 -0.00162
O4 0.00166 0.00792 -0.00318
O5 -0.00498 -0.00028 -0.00445
O6 0.00018 0.00028 -0.00168
O7 0.00029 0.00005 -0.00068
O8 0.00540 0.00240 0.00002
O9 -0.00073 -0.00263 -0.00210
O10 0.00405 -0.00179 0.00122
O11 0.00132 0.00046 -0.00152
O12 0.00024 0.00099 0.00112
O13 0.00071 -0.00204 0.00236
O14 -0.00057 0.00237 0.00182
O15 -0.00047 -0.00242 -0.00164
O16 -0.00631 0.00630 -0.00223
O17 0.00036 0.00104 -0.00588
O18 0.00017 -0.00053 -0.00025
O19 0.00330 -0.00021 0.00305
O20 -0.00322 -0.00533 -0.00612
O21 0.00535 -0.00728 -0.00670
O22 0.00056 0.00076 0.00021
O23 -0.00162 -0.00246 -0.00220
O24 -0.00272 -0.00121 -0.00061
O25 0.00003 0.00154 -0.00092
O26 -0.00076 -0.00065 -0.00313
O27 0.00427 0.00323 0.00247
O28 -0.00185 0.00093 0.00341
Na1 -0.00060 -0.00136 -0.00228
Cr1 -0.00208 0.00425 -0.00063
Cr2 0.00043 0.00067 0.00172
Cr3 -0.00628 0.00441 0.01112
Cr4 0.00134 0.00495 -0.00192
Cr5 0.00518 -0.01618 0.01445
Cr6 -0.01205 -0.00187 0.02095
Cr7 0.00317 0.00079 0.00565
Cr8 0.00652 -0.00899 0.00685
Cu1 0.00058 0.00126 0.00198

Li5 moved by 0.00032 0.00604 -0.01373; energy -52326.893770
Li1 -0.00048 -0.00012 -0.00159
Li2 -0.00025 0.00023 0.00117
Li3 0.00263 0.00001 -0.00223
Li4 0.00096 -0.00035 0.00221
Li5 0.00086 -0.01076 0.03764
Li6 -0.00078 -0.00101 -0.00388
O1 0.00013 -0.00337 -0.00202
O2 0.00004 0.00035 -0.00156
O3 0.00027 -0.00001 -0.00003
O4 -0.00082 -0.00381 0.00435
O5 0.01165 -0.00279 0.00132
O6 -0.00003 -0.00167 -0.00203
O7 0.00032 -0.00043 -0.00133
O8 -0.00388 -0.00334 -0.00396
O9 0.00259 0.00247 0.00289
O10 -0.00710 -0.00003 -0.00224
O11 0.00090 -0.00280 0.00185
O12 -0.00076 0.00049 0.00272
O13 0.00015 -0.00118 -0.00017
O14 0.00099 -0.00083 -0.00129
O15 0.00076 -0.00090 -0.00224
O16 0.00956 -0.00641 0.00355
O17 -0.00313 -0.00161 0.00617
O18 0.00116 0.00295 -0.00063
O19 -0.00171 0.00030 0.00192
O20 0.00189 0.00339 0.00434
O21 -0.00549 0.00586 0.00390
O22 0.00017 0.00022 -0.00041
O23 -0.00155 -0.00017 0.00114
O24 0.00399 -0.00141 0.00067
O25 0.00039 -0.00006 0.00255
O26 -0.00259 0.00115 0.00425
O27 -0.00489 -0.00226 -0.00214
O28 0.00151 0.00040 -0.00292
Na1 -0.00008 0.00381 0.00359
Cr1 -0.00025 0.00152 0.00087
Cr2 -0.00317 0.00000 0.00175
Cr3 0.00331 -0.00389 -0.01185
Cr4 -0.00039 -0.00223 -0.00386
Cr5 -0.00886 0.01858 -0.01699
Cr6 0.01142 -0.00184 -0.01724
Cr7 -0.00750 0.00466 -0.00175
Cr8 -0.00166 0.00602 -0.00644
Cu1 -0.00030 0.00084 -0.00001

Li6 moved by 0.01500 0.00000 0.00000; energy -52326.893711
Li1 0.00399 -0.00134 -0.00027
Li2 0.00029 -0.00017 -0.00044
Li3 0.00338 0.00017 -0.00077
Li4 -0.00030 -0.00054 -0.00028
Li5 -0.00018 -0.00136 0.00126
Li6 -0.04708 -0.01028 -0.00285
O1 0.00024 -0.00172 -0.00031
O2 -0.00013 -0.00059 -0.00033
O3 -0.00040 -0.00014 -0.00089
O4 -0.00132 -0.00337 0.00382
O5 0.00215 -0.00144 -0.00143
O6 -0.00191 -0.00265 -0.00366
O7 -0.00101 0.00063 0.00127
O8 0.00027 -0.00022 -0.00087
O9 0.00804 0.00509 0.00359
O10 -0.01593 0.00052 -0.00373
O11 -0.00179 0.00051 -0.00120
O12 -0.00069 0.00109 0.00078
O13 0.00022 -0.00198 0.00074
O14 -0.00059 0.00172 0.00125
O15 -0.00002 -0.00155 -0.00198
O16 0.00133 -0.00009 0.00100
O17 0.00301 -0.00078 0.00097
O18 0.00790 0.00216 -0.00083
O19 0.00370 -0.00203 0.00211
O20 0.01688 -0.00682 -0.00133
O21 0.00297 -0.00037 -0.00673
O22 0.00001 0.00055 -0.00010
O23 -0.00222 -0.00069 -0.00020
O24 0.00530 -0.00144 0.00098
O25 0.00058 0.00172 -0.00048
O26 -0.00127 0.00083 0.00729
O27 0.00059 0.00036 0.00099
O28 -0.00032 0.00196 0.00032
Na1 -0.00061 0.00212 0.00117
Cr1 -0.00066 0.00305 0.00072
Cr2 -0.00107 0.01038 -0.00407
Cr3 -0.00822 -0.00465 -0.00360
Cr4 -0.00146 -0.00058 -0.00183
Cr5 -0.00304 0.00331 -0.00188
Cr6 0.01580 0.01056 0.01639
Cr7 0.00109 -0.00011 0.00295
Cr8 0.01302 -0.00042 -0.00895
Cu1 -0.00058 -0.00144 0.00143

Li6 moved by -0.01500 0.00000 0.00000; energy -52326.893690
Li1 -0.00544 0.00284 0.00183
Li2 -0.00104 -0.00087 -0.00025
Li3 0.00008 -0.00180 0.00032
Li4 -0.00058 0.00037 0.00047
Li5 0.00154 0.00081 -0.00007
Li6 0.05021 0.00923 0.00346
O1 -0.00051 0.00101 0.00031
O2 0.00083 -0.00062 0.00025
O3 0.00057 0.00007 -0.00077
O4 0.00217 0.00752 -0.00267
O5 0.00435 -0.00158 -0.00177
O6 0.00207 0.00128 -0.00004
O7 0.00164 -0.00102 -0.00331
O8 0.00121 -0.00042 -0.00276
O9 -0.00629 -0.00506 -0.00266
O10 0.01287 -0.00232 0.00271
O11 0.00397 -0.00275 0.00145
O12 0.00018 0.00038 0.00305
O13 0.00066 -0.00127 0.00147
O14 0.00101 -0.00016 -0.00071
O15 0.00032 -0.00177 -0.00190
O16 0.00138 -0.00060 0.00093
O17 -0.00586 0.00031 -0.00069
O18 -0.00646 0.00070 -0.00033
O19 -0.00208 0.00209 0.00285
O20 -0.02064 0.00453 -0.00145
O21 -0.00274 -0.00024 0.00331
O22 0.00072 0.00044 -0.00011
O23 -0.00095 -0.00193 -0.00086
O24 -0.00415 -0.00119 -0.00095
O25 -0.00016 -0.00030 0.00212
O26 -0.00194 -0.00041 -0.00633
O27 -0.00156 0.00066 -0.00074
O28 -0.00007 -0.00064 0.00023
Na1 -0.00007 0.00030 0.00014
Cr1 -0.00168 0.00273 -0.00049
Cr2 -0.00165 -0.00979 0.00760
Cr3 0.00520 0.00516 0.00275
Cr4 0.00245 0.00343 -0.00390
Cr5 -0.00053 -0.00112 -0.00063
Cr6 -0.01635 -0.01436 -0.01291
Cr7 -0.00531 0.00545 0.00105
Cr8 -0.00823 -0.00265 0.00943
Cu1 0.00083 0.00355 0.00056

Li6 moved by -0.00012 0.01500 0.00000; energy -52326.893707
Li1 -0.00273 -0.00045 0.00097
Li2 -0.00077 0.00012 -0.00059
Li3 0.00247 0.00052 -0.00017
Li4 -0.00129 -0.00070 -0.00041
Li5 0.00148 -0.00004 0.00131
Li6 -0.00957 -0.04745 0.01532
O1 -0.00016 0.00316 0.00158
O2 0.00013 0.00031 -0.00088
O3 0.00035 -0.00025 -0.00111
O4 -0.00039 0.00047 0.00127
O5 -0.00245 -0.00174 -0.00246
O6 -0.00283 -0.00246 -0.00252
O7 -0.00149 0.00104 0.00345
O8 0.00235 -0.00111 -0.00658
O9 -0.00379 -0.00497 -0.00483
O10 -0.00050 -0.00017 -0.00043
O11 0.00108 -0.00018 0.00022
O12 -0.00018 0.00026 0.00303
O13 0.00085 -0.00257 0.00171
O14 0.00113 -0.00224 -0.00178
O15 0.00035 -0.00319 -0.00301
O16 0.00215 -0.00330 0.00271
O17 -0.00630 0.01009 0.00004
O18 0.00777 0.00508 -0.00217
O19 -0.00369 -0.00009 0.00030
O20 0.00081 0.00123 -0.00124
O21 -0.00009 -0.00016 -0.00310
O22 0.00029 0.00068 0.00085
O23 -0.00195 -0.00229 -0.00075
O24 0.00446 -0.00188 0.00166
O25 0.00095 -0.00129 0.00174
O26 0.00341 0.00377 -0.00719
O27 -0.00235 0.00356 -0.00190
O28 -0.00025 0.00174 0.00124
Na1 0.00003 0.00090 0.00112
Cr1 0.00161 0.00417 0.00257
Cr2 0.00168 0.01627 -0.01046
Cr3 0.00266 0.01369 0.01184
Cr4 -0.00147 0.00185 -0.00598
Cr5 0.00605 0.00274 -0.01448
Cr6 0.00432 0.00063 0.00505
Cr7 0.00055 0.00185 0.00163
Cr8 -0.00303 -0.00460 0.01279
Cu1 -0.00167 0.00696 -0.00034

Li6 moved by 0.00012 -0.01500 0.00000; energy -52326.893722
Li1 0.00132 0.00187 0.00057
Li2 0.00003 -0.00115 -0.00010
Li3 0.00101 -0.00212 -0.00029
Li4 0.00043 0.00053 0.00060
Li5 -0.00014 -0.00052 -0.00009
Li6 0.00914 0.04628 -0.01646
O1 -0.00010 -0.00390 -0.00160
O2 0.00057 -0.00151 0.00079
O3 -0.00018 0.00018 -0.00054
O4 0.00123 0.00356 -0.00006
O5 0.00909 -0.00130 -0.00070
O6 0.00297 0.00107 -0.00118
O7 0.00210 -0.00142 -0.00545
O8 -0.00085 0.00046 0.00291
O9 0.00542 0.00519 0.00590
O10 -0.00272 -0.00164 -0.00064
O11 0.00114 -0.00218 0.00014
O12 -0.00032 0.00122 0.00079
O13 0.00003 -0.00069 0.00050
O14 -0.00071 0.00380 0.00231
O15 -0.00006 -0.00014 -0.00087
O16 0.00055 0.00263 -0.00079
O17 0.00360 -0.01149 0.00118
O18 -0.00568 -0.00170 0.00051
O19 0.00525 0.00017 0.00465
O20 -0.00204 -0.00317 -0.00053
O21 0.00037 -0.00046 -0.00040
O22 0.00044 0.00031 -0.00104
O23 -0.00122 -0.00035 -0.00031
O24 -0.00326 -0.00075 -0.00160
O25 -0.00052 0.00272 -0.00012
O26 -0.00653 -0.00368 0.00800
O27 0.00138 -0.00256 0.00215
O28 -0.00013 -0.00041 -0.00069
Na1 -0.00072 0.00153 0.00021
Cr1 -0.00392 0.00160 -0.00234
Cr2 -0.00436 -0.01553 0.01387
Cr3 -0.00565 -0.01304 -0.01250
Cr4 0.00241 0.00100 0.00024
Cr5 -0.00976 -0.00056 0.01206
Cr6 -0.00473 -0.00417 -0.00137
Cr7 -0.00483 0.00364 0.00224
Cr8 0.00792 0.00163 -0.01228
Cu1 0.00201 -0.00496 0.00233

Li6 moved by -0.00032 -0.00604 0.01373; energy -52326.893672
Li1 -0.00042 0.00135 -0.00173
Li2 -0.00041 -0.00051 0.00164
Li3 0.00146 -0.00100 -0.00195
Li4 0.00011 -0.00016 0.00259
Li5 0.00049 -0.00092 0.00350
Li6 0.00190 0.03336 -0.04248
O1 0.00001 -0.00328 -0.00255
O2 0.00028 -0.00025 -0.00102
O3 -0.00003 -0.00020 0.00011
O4 0.00031 0.00031 0.00186
O5 0.01112 -0.00119 -0.00041
O6 0.00256 0.00062 -0.00042
O7 0.00214 -0.00153 -0.00494
O8 0.00146 -0.00007 -0.00302
O9 -0.00125 -0.00493 0.00163
O10 -0.00263 -0.00078 -0.00104
O11 0.00041 -0.00101 0.00029
O12 -0.00056 0.00107 0.00198
O13 0.00006 -0.00084 -0.00015
O14 0.00035 -0.00020 -0.00124
O15 0.00011 -0.00204 -0.00276
O16 -0.00009 0.00350 -0.00253
O17 0.00527 -0.01138 0.00329
O18 -0.00536 -0.00069 0.00270
O19 -0.00203 -0.00076 0.00172
O20 0.00397 -0.00331 0.00200
O21 0.00078 -0.00042 -0.00399
O22 0.00013 0.00039 -0.00132
O23 -0.00131 0.00025 0.00105
O24 -0.00264 -0.00109 -0.00128
O25 -0.00032 0.00089 0.00231
O26 0.00025 -0.00096 0.00059
O27 0.00006 0.00028 -0.00160
O28 -0.00060 0.00124 -0.00078
Na1 -0.00080 0.00181 0.00257
Cr1 0.00123 0.00374 0.00116
Cr2 -0.00443 -0.01541 0.01249
Cr3 0.00114 0.00572 0.00196
Cr4 0.00266 -0.00023 -0.00043
Cr5 -0.01279 -0.00494 0.01847
Cr6 0.00277 0.00244 0.00534
Cr7 -0.00536 0.00205 0.00129
Cr8 -0.00105 0.00157 0.00648
Cu1 0.00105 -0.00253 -0.00138

Li6 moved by 0.00032 0.00604 -0.01373; energy -52326.893683
Li1 -0.00096 0.00008 0.00327
Li2 -0.00033 -0.00052 -0.00233
Li3 0.00203 -0.00061 0.00150
Li4 -0.00097 -0.00001 -0.00239
Li5 0.00085 0.00034 -0.00231
Li6 -0.00227 -0.03393 0.04076
O1 -0.00027 0.00255 0.00252
O2 0.00041 -0.00096 0.00094
O3 0.00020 0.00014 -0.00175
O4 0.00052 0.00374 -0.00066
O5 -0.00445 -0.00183 -0.00275
O6 -0.00243 -0.00203 -0.00329
O7 -0.00153 0.00115 0.00291
O8 0.00002 -0.00057 -0.00059
O9 0.00312 0.00488 -0.00076
O10 -0.00055 -0.00102 -0.00002
O11 0.00180 -0.00135 0.00007
O12 0.00007 0.00041 0.00181
O13 0.00082 -0.00243 0.00237
O14 0.00007 0.00174 0.00177
O15 0.00019 -0.00128 -0.00111
O16 0.00278 -0.00414 0.00443
O17 -0.00789 0.00931 -0.00174
O18 0.00749 0.00431 -0.00419
O19 0.00362 0.00083 0.00326
O20 -0.00537 0.00129 -0.00372
O21 -0.00050 -0.00019 0.00049
O22 0.00059 0.00060 0.00114
O23 -0.00187 -0.00288 -0.00211
O24 0.00383 -0.00155 0.00132
O25 0.00075 0.00057 -0.00069
O26 -0.00351 0.00149 0.00037
O27 -0.00109 0.00081 0.00182
O28 0.00024 0.00006 0.00132
Na1 0.00012 0.00063 -0.00124
Cr1 -0.00356 0.00202 -0.00094
Cr2 0.00177 0.01619 -0.00905
Cr3 -0.00413 -0.00523 -0.00283
Cr4 -0.00173 0.00312 -0.00527
Cr5 0.00900 0.00693 -0.02070
Cr6 -0.00317 -0.00606 -0.00165
Cr7 0.00108 0.00341 0.00259
Cr8 0.00594 -0.00469 -0.00587
Cu1 -0.00076 0.00464 0.00334

O1 moved by 0.01500 0.00000 0.00000; energy -52326.893543
Li1 -0.00087 0.00076 0.00071
Li2 -0.00421 -0.00061 -0.00216
Li3 0.00156 -0.00078 -0.00017
Li4 -0.00105 0.00074 -0.00044
Li5 0.00097 -0.00070 0.00015
Li6 0.00065 -0.00049 -0.00030
O1 -0.06961 -0.02878 -0.01486
O2 0.00199 -0.00182 0.00074
O3 0.00028 0.00006 -0.00104
O4 0.00042 0.00200 0.00054
O5 0.00330 0.01616 0.01038
O6 0.00034 -0.00060 -0.00175
O7 0.00005 -0.00065 0.00104
O8 0.00020 -0.00098 -0.00179
O9 -0.00068 -0.00236 0.00055
O10 -0.00053 -0.00084 -0.00026
O11 0.00174 -0.00026 0.00008
O12 0.00013 0.00086 0.00105
O13 0.00115 -0.00065 -0.00107
O14 0.00064 0.00287 0.00206
O15 0.00030 -0.00170 -0.00197
O16 -0.00660 -0.01309 -0.01076
O17 -0.00933 -0.01875 -0.00599
O18 0.00051 0.00110 -0.00044
O19 0.00223 0.00246 0.00167
O20 -0.00069 -0.00085 -0.00090
O21 0.00030 -0.00062 -0.00237
O22 0.00686 -0.00132 -0.00400
O23 -0.00120 -0.00157 -0.00039
O24 -0.00121 -0.00157 -0.00068
O25 -0.00004 0.00029 0.00095
O26 -0.00176 0.00030 0.00078
O27 -0.00081 0.00094 -0.00025
O28 0.00007 0.00070 -0.00048
Na1 0.01542 -0.01754 -0.01419
Cr1 -0.00363 0.00309 -0.00078
Cr2 0.00009 0.00010 0.00032
Cr3 0.00105 0.00008 0.00133
Cr4 0.00153 0.00091 0.00031
Cr5 0.07166 0.06230 0.03635
Cr6 -0.00095 -0.00176 0.00210
Cr7 -0.01232 0.00415 0.00467
Cr8 0.00223 -0.00314 -0.00076
Cu1 -0.00018 0.00158 0.00204

O1 moved by -0.01500 0.00000 0.00000; energy -52326.893552
Li1 -0.00053 0.00068 0.00084
Li2 0.00341 -0.00042 0.00141
Li3 0.00192 -0.00082 -0.00027
Li4 0.00023 -0.00090 0.00063
Li5 0.00036 0.00013 0.00106
Li6 -0.00011 -0.00045 -0.00060
O1 0.06839 0.02357 0.01202
O2 -0.00133 0.00065 -0.00084
O3 -0.00010 -0.00013 -0.00061
O4 0.00042 0.00209 0.00063
O5 0.00307 -0.01962 -0.01385
O6 -0.00019 -0.00081 -0.00198
O7 0.00056 0.00025 -0.00300
O8 0.00130 0.00036 -0.00186
O9 0.00257 0.00226 0.00026
O10 -0.00262 -0.00097 -0.00078
O11 0.00048 -0.00205 0.00025
O12 -0.00063 0.00062 0.00276
O13 -0.00028 -0.00264 0.00336
O14 -0.00022 -0.00124 -0.00146
O15 -0.00001 -0.00160 -0.00189
O16 0.00901 0.01245 0.01254
O17 0.00635 0.01803 0.00632
O18 0.00083 0.00134 -0.00045
O19 -0.00069 -0.00232 0.00326
O20 -0.00064 -0.00108 -0.00087
O21 -0.00006 0.00001 -0.00107
O22 -0.00603 0.00225 0.00378
O23 -0.00202 -0.00111 -0.00070
O24 0.00245 -0.00106 0.00074
O25 0.00048 0.00118 0.00068
O26 -0.00156 0.00020 0.00032
O27 -0.00017 0.00009 0.00048
O28 -0.00045 0.00061 0.00102
Na1 -0.01638 0.02076 0.01613
Cr1 0.00132 0.00265 0.00102
Cr2 -0.00280 0.00056 0.00316
Cr3 -0.00397 0.00040 -0.00210
Cr4 -0.00061 0.00197 -0.00609
Cr5 -0.07348 -0.05590 -0.03617
Cr6 0.00050 -0.00191 0.00147
Cr7 0.00815 0.00129 -0.00068
Cr8 0.00264 0.00007 0.00122
Cu1 0.00044 0.00054 -0.00004

O1 moved by -0.00012 0.01500 0.00000; energy -52326.890134
Li1 0.00018 0.00168 0.00142
Li2 -0.00411 0.00061 -0.00226
Li3 0.00219 -0.00205 -0.00079
Li4 0.00317 -0.00032 0.00189
Li5 -0.00124 -0.00311 0.00254
Li6 -0.00108 0.00301 -0.00208
O1 -0.02321 -0.51910 -0.27375
O2 -0.00300 0.00229 -0.00216
O3 0.00078 0.00054 -0.00251
O4 0.00033 0.00130 0.00155
O5 0.04133 -0.00249 0.00622
O6 0.00083 -0.00256 -0.00401
O7 -0.00014 -0.00157 0.00169
O8 0.00164 0.00734 -0.00642
O9 0.00226 0.01030 -0.00475
O10 -0.00270 -0.00084 -0.00063
O11 0.00031 -0.00435 0.00126
O12 -0.00076 0.00067 0.00244
O13 -0.00026 -0.00483 0.00543
O14 0.00161 0.00795 0.00591
O15 -0.00042 0.00159 -0.00039
O16 -0.00891 0.03912 -0.00516
O17 -0.01745 -0.02154 0.03179
O18 0.00099 0.00109 -0.00114
O19 0.00394 0.00470 0.00025
O20 0.00025 -0.00066 0.00036
O21 -0.00174 0.00135 0.00197
O22 0.00330 -0.00231 -0.00434
O23 -0.00160 -0.00045 0.00016
O24 0.00447 -0.00289 0.00307
O25 0.00136 0.00607 -0.00102
O26 -0.00291 0.00037 0.00441
O27 -0.00123 0.00258 -0.00169
O28 0.00016 -0.00105 -0.00070
Na1 -0.01435 0.01559 0.01329
Cr1 -0.00289 -0.00305 0.00174
Cr2 -0.00388 0.00280 -0.00033
Cr3 -0.00529 -0.01933 0.00765
Cr4 -0.00025 0.00582 -0.00761
Cr5 0.03699 0.47493 0.23211
Cr6 0.00149 -0.00224 -0.00225
Cr7 -0.01310 0.00952 0.00079
Cr8 0.00422 -0.00759 -0.00478
Cu1 -0.00130 0.00111 0.00087

O1 moved by 0.00012 -0.01500 0.00000; energy -52326.889999
Li1 -0.00158 -0.00025 0.00014
Li2 0.00342 -0.00161 0.00157
Li3 0.00129 0.00045 0.00037
Li4 -0.00407 0.00010 -0.00174
Li5 0.00263 0.00255 -0.00140
Li6 0.00166 -0.00404 0.00126
O1 0.02812 0.54771 0.29567
O2 0.00372 -0.00356 0.00211
O3 -0.00061 -0.00061 0.00085
O4 0.00051 0.00278 -0.00039
O5 -0.03566 -0.00028 -0.00943
O6 -0.00069 0.00117 0.00030
O7 0.00075 0.00120 -0.00379
O8 -0.00020 -0.00790 0.00272
O9 -0.00046 -0.01046 0.00543
O10 -0.00043 -0.00096 -0.00041
O11 0.00192 0.00204 -0.00093
O12 0.00028 0.00082 0.00131
O13 0.00117 0.00159 -0.00329
O14 -0.00118 -0.00642 -0.00537
O15 0.00072 -0.00492 -0.00349
O16 0.01208 -0.04126 0.00736
O17 0.01547 0.02195 -0.03234
O18 0.00035 0.00140 0.00023
O19 -0.00226 -0.00457 0.00469
O20 -0.00160 -0.00127 -0.00216
O21 0.00199 -0.00197 -0.00543
O22 -0.00272 0.00336 0.00429
O23 -0.00158 -0.00222 -0.00125
O24 -0.00329 0.00026 -0.00308
O25 -0.00091 -0.00462 0.00261
O26 -0.00039 0.00013 -0.00337
O27 0.00027 -0.00159 0.00198
O28 -0.00052 0.00239 0.00121
Na1 0.01251 -0.01216 -0.01092
Cr1 0.00052 0.00887 -0.00155
Cr2 0.00118 -0.00218 0.00395
Cr3 0.00232 0.01983 -0.00824
Cr4 0.00113 -0.00300 0.00208
Cr5 -0.04503 -0.50289 -0.25699
Cr6 -0.00194 -0.00142 0.00587
Cr7 0.00904 -0.00415 0.00308
Cr8 0.00061 0.00459 0.00526
Cu1 0.00145 0.00108 0.00124

O1 moved by -0.00032 -0.00604 0.01373; energy -52326.893486
Li1 -0.00102 0.00103 -0.00013
Li2 -0.00165 -0.00098 -0.00026
Li3 0.00185 -0.00106 -0.00084
Li4 0.00016 0.00044 0.00073
Li5 0.00010 0.00024 0.00152
Li6 0.00053 -0.00043 -0.00169
O1 -0.00079 -0.04671 -0.10525
O2 -0.00026 0.00045 -0.00102
O3 0.00008 -0.00007 -0.00053
O4 0.00044 0.00214 0.00079
O5 0.00790 0.00065 -0.00414
O6 0.00060 -0.00129 -0.00244
O7 -0.00005 -0.00089 0.00111
O8 0.00165 -0.00078 -0.00277
O9 0.00056 -0.00657 0.00441
O10 -0.00202 -0.00096 -0.00061
O11 0.00131 -0.00084 0.00021
O12 -0.00097 0.00052 0.00362
O13 -0.00083 -0.00253 0.00343
O14 0.00076 0.00320 0.00176
O15 0.00005 -0.00178 -0.00213
O16 -0.00750 -0.01765 -0.03012
O17 0.00224 0.02772 0.01105
O18 0.00064 0.00063 -0.00024
O19 -0.00216 -0.00086 0.00228
O20 -0.00043 -0.00076 -0.00028
O21 -0.00036 0.00010 -0.00092
O22 0.00109 0.00007 -0.00150
O23 -0.00213 -0.00157 -0.00056
O24 0.00356 -0.00232 0.00329
O25 0.00064 0.00052 0.00073
O26 -0.00183 0.00034 0.00098
O27 -0.00062 0.00101 -0.00061
O28 -0.00097 0.00037 0.00166
Na1 -0.00522 0.00677 0.00402
Cr1 0.00040 0.00249 0.00120
Cr2 -0.00386 0.00215 -0.00121
Cr3 0.00051 0.00465 0.00139
Cr4 0.00207 0.00232 -0.00893
Cr5 0.00550 0.03261 0.11762
Cr6 0.00029 -0.00209 0.00068
Cr7 -0.00326 0.00255 0.00316
Cr8 0.00279 -0.00336 -0.00079
Cu1 0.00020 0.00050 0.00131

O1 moved by 0.00032 0.00604 -0.01373; energy -52326.893488
Li1 -0.00038 0.00042 0.00166
Li2 0.00088 -0.00006 -0.00043
Li3 0.00163 -0.00057 0.00038
Li4 -0.00101 -0.00061 -0.00052
Li5 0.00123 -0.00080 -0.00031
Li6 0.00001 -0.00051 0.00078
O1 -0.00018 0.04363 0.10293
O2 0.00095 -0.00166 0.00092
O3 0.00009 0.00000 -0.00112
O4 0.00040 0.00194 0.00039
O5 -0.00100 -0.00368 0.00104
O6 -0.00044 -0.00009 -0.00127
O7 0.00067 0.00049 -0.00308
O8 -0.00017 0.00019 -0.00088
O9 0.00128 0.00660 -0.00378
O10 -0.00112 -0.00084 -0.00043
O11 0.00090 -0.00150 0.00012
O12 0.00045 0.00097 0.00021
O13 0.00167 -0.00073 -0.00118
O14 -0.00034 -0.00159 -0.00118
O15 0.00024 -0.00153 -0.00174
O16 0.01036 0.01672 0.03180
O17 -0.00486 -0.02894 -0.01108
O18 0.00070 0.00179 -0.00064
O19 0.00376 0.00099 0.00267
O20 -0.00090 -0.00117 -0.00148
O21 0.00060 -0.00071 -0.00252
O22 -0.00035 0.00091 0.00128
O23 -0.00104 -0.00107 -0.00050
O24 -0.00230 -0.00033 -0.00315
O25 -0.00021 0.00092 0.00091
O26 -0.00149 0.00017 0.00011
O27 -0.00035 0.00001 0.00085
O28 0.00058 0.00094 -0.00109
Na1 0.00467 -0.00443 -0.00293
Cr1 -0.00273 0.00326 -0.00098
Cr2 0.00110 -0.00148 0.00467
Cr3 -0.00346 -0.00414 -0.00218
Cr4 -0.00107 0.00055 0.00310
Cr5 -0.00908 -0.02735 -0.11687
Cr6 -0.00074 -0.00158 0.00289
Cr7 -0.00108 0.00294 0.00073
Cr8 0.00207 0.00030 0.00124
Cu1 0.00004 0.00162 0.00072

O2 moved by 0.01500 0.00000 0.00000; energy -52326.892728
Li1 0.00023 -0.00157 0.00062
Li2 0.00712 0.00493 -0.00486
Li3 0.00184 0.00050 -0.00233
Li4 -0.00182 0.00161 0.00064
Li5 -0.00033 -0.00068 0.00074
Li6 -0.00021 -0.00070 -0.00062
O1 0.00153 -0.00374 -0.00212
O2 -0.17914 0.16825 -0.13068
O3 -0.02741 0.01729 0.00863
O4 0.00029 0.00119 0.00124
O5 0.00256 -0.00226 -0.00198
O6 0.00029 -0.00037 -0.00135
O7 0.00032 -0.00031 -0.00096
O8 0.01056 0.00142 -0.01043
O9 0.00087 0.00076 0.00062
O10 -0.00508 -0.00064 -0.00158
O11 -0.00055 -0.00306 -0.00057
O12 -0.00146 0.00057 0.00488
O13 0.00178 -0.00789 0.00725
O14 0.00307 -0.00093 -0.00535
O15 -0.00236 -0.01536 -0.01510
O16 0.00177 -0.00107 0.00137
O17 -0.00096 -0.00021 -0.00085
O18 0.00084 0.00117 -0.00033
O19 0.03128 -0.01230 0.01971
O20 -0.00033 -0.00018 -0.00014
O21 -0.00045 0.00136 0.00335
O22 -0.00064 0.00037 0.00018
O23 -0.00182 -0.00340 -0.00078
O24 0.00349 -0.00126 0.00071
O25 0.00135 0.00157 0.00022
O26 -0.00116 0.00057 -0.00058
O27 0.00009 0.00074 -0.00037
O28 -0.00011 -0.00004 -0.00031
Na1 0.01668 -0.00096 0.00857
Cr1 0.15579 -0.16444 0.11621
Cr2 -0.00326 0.00086 0.00103
Cr3 -0.01767 0.00255 0.00573
Cr4 -0.00199 0.00439 -0.00682
Cr5 -0.00253 0.00455 0.00108
Cr6 0.00328 -0.00315 -0.00227
Cr7 0.00080 0.00898 0.00293
Cr8 0.00370 0.00035 0.00337
Cu1 -0.00028 0.00057 0.00128

O2 moved by -0.01500 0.00000 0.00000; energy -52326.892732
Li1 -0.00161 0.00301 0.00093
Li2 -0.00790 -0.00626 0.00441
Li3 0.00165 -0.00208 0.00185
Li4 0.00092 -0.00175 -0.00042
Li5 0.00167 0.00011 0.00045
Li6 0.00075 -0.00025 -0.00026
O1 -0.00178 0.00295 0.00207
O2 0.17698 -0.17345 0.13279
O3 0.02774 -0.01767 -0.01040
O4 0.00055 0.00288 -0.00006
O5 0.00400 -0.00078 -0.00119
O6 -0.00013 -0.00102 -0.00235
O7 0.00030 -0.00008 -0.00107
O8 -0.00897 -0.00200 0.00675
O9 0.00100 -0.00093 0.00016
O10 0.00192 -0.00116 0.00052
O11 0.00274 0.00076 0.00092
O12 0.00095 0.00091 -0.00107
O13 -0.00095 0.00469 -0.00510
O14 -0.00269 0.00248 0.00595
O15 0.00269 0.01186 0.01118
O16 0.00094 0.00038 0.00055
O17 -0.00180 -0.00035 0.00113
O18 0.00050 0.00128 -0.00055
O19 -0.03026 0.01267 -0.01520
O20 -0.00101 -0.00174 -0.00163
O21 0.00069 -0.00196 -0.00676
O22 0.00135 0.00060 -0.00036
O23 -0.00135 0.00075 -0.00028
O24 -0.00230 -0.00138 -0.00066
O25 -0.00093 -0.00008 0.00137
O26 -0.00215 -0.00006 0.00164
O27 -0.00106 0.00028 0.00061
O28 -0.00027 0.00136 0.00085
Na1 -0.01569 0.00311 -0.00635
Cr1 -0.15664 0.17482 -0.11874
Cr2 0.00053 -0.00023 0.00248
Cr3 0.01478 -0.00200 -0.00647
Cr4 0.00296 -0.00154 0.00111
Cr5 -0.00115 -0.00231 -0.00347
Cr6 -0.00370 -0.00052 0.00585
Cr7 -0.00501 -0.00352 0.00099
Cr8 0.00114 -0.00334 -0.00285
Cu1 0.00056 0.00152 0.00070

O2 moved by -0.00012 0.01500 0.00000; energy -52326.891180
Li1 -0.00111 0.00548 0.00244
Li2 -0.00442 -0.00427 0.00471
Li3 0.00159 -0.00450 0.00469
Li4 0.00254 -0.00442 -0.00229
Li5 0.00040 -0.00095 -0.00076
Li6 0.00030 0.00044 0.00036
O1 -0.00139 0.00257 0.00241
O2 0.17926 -0.38535 0.24228
O3 0.02033 -0.00289 -0.03442
O4 0.00033 0.00271 -0.00007
O5 0.00056 0.00026 -0.00182
O6 -0.00102 -0.00131 -0.00375
O7 0.00165 0.00085 -0.00367
O8 0.00074 -0.00120 0.00086
O9 0.00021 -0.00246 0.00011
O10 -0.00130 -0.00134 -0.00006
O11 0.00280 0.00520 0.00341
O12 0.00244 0.00100 -0.00461
O13 -0.00661 0.01137 -0.01342
O14 0.00302 -0.00571 -0.00456
O15 -0.01471 0.03781 0.00147
O16 0.00001 0.00189 0.00009
O17 -0.00122 -0.00029 0.00101
O18 0.00065 0.00154 -0.00101
O19 -0.03406 -0.01827 -0.00137
O20 -0.00104 -0.00157 -0.00147
O21 0.00043 -0.00136 -0.00332
O22 0.00089 0.01246 0.00719
O23 0.00030 0.00551 0.00184
O24 -0.00372 -0.00159 -0.00099
O25 -0.00081 -0.00009 0.00095
O26 -0.00133 -0.00030 -0.00002
O27 -0.00031 -0.00118 0.00263
O28 -0.00039 0.00311 0.00221
Na1 0.00354 0.00239 0.00161
Cr1 -0.16641 0.36281 -0.21065
Cr2 0.00075 -0.00007 0.00550
Cr3 0.01281 -0.00252 0.00053
Cr4 0.00487 -0.00544 0.00484
Cr5 0.00035 -0.00347 -0.00302
Cr6 -0.00107 -0.00098 0.00385
Cr7 -0.00217 -0.01306 -0.00580
Cr8 0.00132 0.00509 0.00124
Cu1 0.00100 0.00210 0.00087

O2 moved by 0.00012 -0.01500 0.00000; energy -52326.891275
Li1 -0.00030 -0.00399 -0.00089
Li2 0.00327 0.00272 -0.00493
Li3 0.00188 0.00283 -0.00507
Li4 -0.00336 0.00422 0.00243
Li5 0.00095 0.00042 0.00195
Li6 0.00026 -0.00139 -0.00122
O1 0.00111 -0.00331 -0.00243
O2 -0.16574 0.36876 -0.22657
O3 -0.01956 0.00255 0.03221
O4 0.00052 0.00142 0.00121
O5 0.00611 -0.00330 -0.00134
O6 0.00115 -0.00007 0.00002
O7 -0.00104 -0.00123 0.00168
O8 0.00061 0.00054 -0.00436
O9 0.00168 0.00230 0.00066
O10 -0.00183 -0.00047 -0.00099
O11 -0.00063 -0.00748 -0.00316
O12 -0.00293 0.00049 0.00838
O13 0.00748 -0.01462 0.01571
O14 -0.00249 0.00718 0.00493
O15 0.01434 -0.03983 -0.00538
O16 0.00265 -0.00254 0.00181
O17 -0.00154 -0.00027 -0.00076
O18 0.00068 0.00090 0.00011
O19 0.03508 0.01795 0.00643
O20 -0.00031 -0.00039 -0.00033
O21 -0.00017 0.00071 -0.00023
O22 -0.00027 -0.01163 -0.00744
O23 -0.00347 -0.00814 -0.00293
O24 0.00495 -0.00104 0.00104
O25 0.00127 0.00160 0.00064
O26 -0.00197 0.00081 0.00105
O27 -0.00065 0.00216 -0.00235
O28 0.00002 -0.00181 -0.00168
Na1 -0.00415 0.00000 -0.00027
Cr1 0.15204 -0.34130 0.19509
Cr2 -0.00347 0.00072 -0.00200
Cr3 -0.01553 0.00288 -0.00131
Cr4 -0.00392 0.00826 -0.01050
Cr5 -0.00407 0.00561 0.00066
Cr6 0.00060 -0.00266 -0.00013
Cr7 -0.00208 0.01844 0.00980
Cr8 0.00347 -0.00796 -0.00066
Cu1 -0.00073 -0.00004 0.00115

O2 moved by -0.00032 -0.00604 0.01373; energy -52326.890869
Li1 0.00058 -0.00369 -0.00301
Li2 0.00320 0.00470 -0.00193
Li3 0.00224 0.00254 -0.00610
Li4 -0.00399 0.00413 0.00326
Li5 0.00063 -0.00019 0.00258
Li6 0.00001 -0.00161 -0.00208
O1 0.00104 -0.00340 -0.00274
O2 -0.17820 0.34954 -0.31271
O3 -0.00602 -0.01559 0.03738
O4 0.00035 0.00057 0.00210
O5 0.00346 -0.00290 -0.00176
O6 0.00116 -0.00019 0.00015
O7 -0.00105 -0.00140 0.00162
O8 0.00325 0.00042 -0.00730
O9 0.00193 0.00179 0.00097
O10 -0.00206 -0.00033 -0.00091
O11 -0.00002 0.00166 0.00056
O12 -0.00333 0.00041 0.00902
O13 0.00913 -0.01940 0.01817
O14 -0.00786 0.01098 0.01186
O15 -0.00114 -0.02725 -0.04116
O16 0.00275 -0.00227 0.00145
O17 -0.00142 -0.00037 -0.00025
O18 0.00076 0.00107 0.00021
O19 0.04514 0.01099 0.00953
O20 0.00011 0.00086 0.00110
O21 0.00000 0.00183 0.00352
O22 0.00133 -0.00842 -0.00702
O23 -0.00244 -0.00645 -0.00189
O24 0.00642 -0.00100 0.00136
O25 0.00177 0.00188 0.00099
O26 -0.00264 0.00102 0.00299
O27 -0.00090 0.00315 -0.00354
O28 0.00015 -0.00209 -0.00215
Na1 0.00130 0.00011 0.00344
Cr1 0.15262 -0.31446 0.29296
Cr2 -0.00411 0.00112 -0.00234
Cr3 -0.01977 0.00353 0.00018
Cr4 -0.00511 0.00920 -0.01159
Cr5 -0.00255 0.00537 0.00079
Cr6 0.00158 -0.00391 -0.00517
Cr7 -0.00231 0.01138 0.01119
Cr8 0.00514 -0.01306 -0.00452
Cu1 -0.00116 -0.00025 0.00082

O2 moved by 0.00032 0.00604 -0.01373; energy -52326.890761
Li1 -0.00198 0.00519 0.00448
Li2 -0.00451 -0.00648 0.00185
Li3 0.00124 -0.00420 0.00572
Li4 0.00319 -0.00438 -0.00309
Li5 0.00071 -0.00036 -0.00137
Li6 0.00053 0.00065 0.00119
O1 -0.00133 0.00269 0.00272
O2 0.19340 -0.37286 0.32559
O3 0.00633 0.01615 -0.04029
O4 0.00050 0.00352 -0.00093
O5 0.00314 -0.00011 -0.00141
O6 -0.00103 -0.00118 -0.00387
O7 0.00165 0.00102 -0.00361
O8 -0.00192 -0.00110 0.00379
O9 -0.00010 -0.00197 -0.00018
O10 -0.00106 -0.00149 -0.00012
O11 0.00226 -0.00381 -0.00023
O12 0.00282 0.00108 -0.00522
O13 -0.00820 0.01595 -0.01578
O14 0.00824 -0.00942 -0.01134
O15 0.00171 0.02443 0.03865
O16 -0.00010 0.00165 0.00042
O17 -0.00134 -0.00020 0.00052
O18 0.00058 0.00139 -0.00110
O19 -0.04409 -0.01118 -0.00455
O20 -0.00144 -0.00277 -0.00284
O21 0.00026 -0.00245 -0.00699
O22 -0.00059 0.00947 0.00680
O23 -0.00070 0.00390 0.00087
O24 -0.00513 -0.00163 -0.00130
O25 -0.00130 -0.00036 0.00060
O26 -0.00068 -0.00051 -0.00186
O27 -0.00009 -0.00215 0.00380
O28 -0.00052 0.00341 0.00268
Na1 -0.00152 0.00229 -0.00196
Cr1 -0.16936 0.34266 -0.30690
Cr2 0.00136 -0.00045 0.00582
Cr3 0.01704 -0.00311 -0.00096
Cr4 0.00604 -0.00639 0.00590
Cr5 -0.00112 -0.00327 -0.00316
Cr6 -0.00207 0.00022 0.00872
Cr7 -0.00199 -0.00623 -0.00722
Cr8 -0.00029 0.01011 0.00497
Cu1 0.00142 0.00230 0.00118

O3 moved by 0.01500 0.00000 0.00000; energy -52326.892466
Li1 0.00049 0.00558 0.00424
Li2 -0.00120 -0.00256 0.00138
Li3 0.00625 -0.00624 0.00775
Li4 -0.00227 0.00200 0.00139
Li5 0.00030 -0.00005 0.00049
Li6 -0.00021 -0.00022 -0.00046
O1 0.00006 0.00032 0.00029
O2 -0.02700 0.01894 0.00112
O3 -0.21277 -0.03002 0.23421
O4 0.00058 0.00435 -0.00088
O5 0.00306 -0.00062 -0.00105
O6 -0.00005 -0.00095 -0.00155
O7 0.00055 -0.00041 -0.00156
O8 0.00922 -0.00278 0.00028
O9 0.01557 -0.00076 0.00406
O10 -0.00379 -0.00079 -0.00166
O11 -0.00014 -0.00304 0.00187
O12 0.00204 0.00030 -0.00981
O13 -0.00113 0.00079 -0.00121
O14 0.00088 -0.00010 -0.00109
O15 -0.00246 -0.02313 -0.01040
O16 0.00206 -0.00044 0.00114
O17 -0.00118 -0.00032 0.00024
O18 0.00071 0.00130 -0.00072
O19 0.04307 0.00495 -0.00435
O20 -0.00061 -0.00205 -0.00154
O21 0.00052 -0.00061 -0.00299
O22 -0.00037 0.00031 0.00225
O23 -0.00250 -0.00331 0.00051
O24 0.00354 -0.00110 0.00059
O25 0.00409 0.00006 0.00116
O26 -0.00126 0.00040 -0.00020
O27 0.00011 0.00089 -0.00083
O28 0.00018 -0.00080 -0.00060
Na1 0.00109 0.00126 0.00119
Cr1 0.20190 0.03409 -0.22426
Cr2 -0.00300 0.00087 0.00228
Cr3 -0.03365 0.00426 -0.00935
Cr4 -0.00269 -0.00051 0.00335
Cr5 -0.00309 0.00000 -0.00215
Cr6 0.00092 -0.00296 0.00440
Cr7 0.00032 0.00332 -0.00201
Cr8 0.00266 -0.00092 0.00322
Cu1 -0.00079 0.00069 0.00129

O3 moved by -0.01500 0.00000 0.00000; energy -52326.892452
Li1 -0.00178 -0.00433 -0.00283
Li2 0.00046 0.00153 -0.00207
Li3 -0.00268 0.00458 -0.00816
Li4 0.00140 -0.00215 -0.00120
Li5 0.00104 -0.00051 0.00070
Li6 0.00076 -0.00074 -0.00042
O1 -0.00033 -0.00108 -0.00032
O2 0.02816 -0.02054 -0.00141
O3 0.21522 0.03214 -0.24676
O4 0.00026 -0.00028 0.00206
O5 0.00349 -0.00240 -0.00212
O6 0.00022 -0.00043 -0.00214
O7 0.00007 0.00003 -0.00047
O8 -0.00765 0.00213 -0.00376
O9 -0.01343 0.00045 -0.00326
O10 0.00065 -0.00101 0.00062
O11 0.00234 0.00079 -0.00157
O12 -0.00263 0.00118 0.01373
O13 0.00201 -0.00404 0.00343
O14 -0.00045 0.00166 0.00163
O15 0.00286 0.02002 0.00646
O16 0.00064 -0.00022 0.00077
O17 -0.00158 -0.00024 0.00006
O18 0.00063 0.00114 -0.00015
O19 -0.04216 -0.00508 0.00971
O20 -0.00072 0.00013 -0.00022
O21 -0.00027 0.00000 -0.00045
O22 0.00110 0.00067 -0.00246
O23 -0.00066 0.00060 -0.00160
O24 -0.00234 -0.00153 -0.00054
O25 -0.00357 0.00145 0.00043
O26 -0.00204 0.00010 0.00127
O27 -0.00108 0.00014 0.00107
O28 -0.00056 0.00213 0.00115
Na1 -0.00177 0.00117 0.00011
Cr1 -0.20688 -0.02969 0.23520
Cr2 0.00026 -0.00023 0.00119
Cr3 0.03057 -0.00378 0.00856
Cr4 0.00368 0.00337 -0.00910
Cr5 -0.00057 0.00218 -0.00024
Cr6 -0.00138 -0.00071 -0.00082
Cr7 -0.00454 0.00213 0.00600
Cr8 0.00219 -0.00211 -0.00273
Cu1 0.00106 0.00142 0.00069

O3 moved by -0.00012 0.01500 0.00000; energy -52326.893294
Li1 -0.00183 0.00791 0.00212
Li2 -0.00055 -0.00110 -0.00010
Li3 0.00126 0.00942 -0.00920
Li4 -0.00117 0.00080 0.00057
Li5 0.00062 -0.00007 0.00066
Li6 0.00018 -0.00070 -0.00073
O1 -0.00004 0.00021 0.00021
O2 0.01790 -0.00322 -0.01791
O3 -0.03011 -0.10335 0.07469
O4 0.00101 0.00455 -0.00108
O5 0.00416 -0.00123 -0.00135
O6 -0.00200 -0.00160 -0.00407
O7 0.00053 -0.00032 -0.00143
O8 0.00342 -0.00126 -0.00242
O9 -0.00264 -0.00069 -0.00010
O10 -0.00220 -0.00078 -0.00081
O11 0.00222 0.01100 -0.00323
O12 -0.00070 -0.00092 0.00305
O13 0.00025 -0.00139 0.00085
O14 0.00055 0.00037 -0.00042
O15 -0.01735 -0.02665 0.01552
O16 0.00173 -0.00065 0.00122
O17 -0.00135 -0.00004 0.00009
O18 0.00069 0.00035 0.00020
O19 0.01302 -0.00247 0.00136
O20 -0.00052 0.00006 0.00002
O21 0.00034 -0.00038 -0.00237
O22 0.00038 -0.00037 0.00033
O23 -0.00276 0.01140 0.00347
O24 0.00031 -0.00141 -0.00009
O25 0.00098 -0.00102 0.00210
O26 -0.00156 0.00029 0.00022
O27 -0.00041 0.00067 -0.00020
O28 -0.00016 0.00051 0.00008
Na1 -0.00002 0.00103 0.00099
Cr1 0.02940 0.10246 -0.06566
Cr2 -0.00062 0.00247 0.00262
Cr3 -0.00794 0.00672 -0.00198
Cr4 0.00046 0.00153 -0.00208
Cr5 -0.00332 0.00013 -0.00180
Cr6 -0.00051 -0.00413 0.00272
Cr7 -0.00527 -0.00721 0.00114
Cr8 0.00249 -0.00126 0.00131
Cu1 0.00109 0.00036 0.00152

O3 moved by 0.00012 -0.01500 0.00000; energy -52326.893302
Li1 0.00076 -0.00704 -0.00108
Li2 -0.00021 0.00002 -0.00056
Li3 0.00219 -0.01068 0.00797
Li4 0.00029 -0.00093 -0.00037
Li5 0.00072 -0.00047 0.00054
Li6 0.00038 -0.00027 -0.00017
O1 -0.00023 -0.00093 -0.00022
O2 -0.01747 0.00226 0.01822
O3 0.02848 0.10181 -0.07295
O4 -0.00016 -0.00043 0.00222
O5 0.00253 -0.00180 -0.00180
O6 0.00211 0.00020 0.00034
O7 0.00009 -0.00006 -0.00060
O8 -0.00196 0.00060 -0.00120
O9 0.00460 0.00058 0.00093
O10 -0.00097 -0.00103 -0.00024
O11 -0.00001 -0.01352 0.00356
O12 0.00021 0.00243 0.00074
O13 0.00061 -0.00183 0.00133
O14 -0.00013 0.00118 0.00095
O15 0.01758 0.02338 -0.01904
O16 0.00097 -0.00003 0.00069
O17 -0.00142 -0.00052 0.00020
O18 0.00063 0.00208 -0.00107
O19 -0.01101 0.00265 0.00379
O20 -0.00081 -0.00200 -0.00180
O21 -0.00008 -0.00024 -0.00111
O22 0.00031 0.00138 -0.00044
O23 -0.00050 -0.01379 -0.00450
O24 0.00090 -0.00122 0.00014
O25 -0.00051 0.00244 -0.00045
O26 -0.00174 0.00022 0.00084
O27 -0.00056 0.00036 0.00043
O28 -0.00021 0.00080 0.00046
Na1 -0.00064 0.00138 0.00035
Cr1 -0.03007 -0.09554 0.06286
Cr2 -0.00209 -0.00179 0.00089
Cr3 0.00476 -0.00608 0.00109
Cr4 0.00047 0.00130 -0.00358
Cr5 -0.00042 0.00201 -0.00063
Cr6 0.00006 0.00044 0.00092
Cr7 0.00097 0.01268 0.00267
Cr8 0.00236 -0.00175 -0.00078
Cu1 -0.00080 0.00172 0.00048

O3 moved by -0.00032 -0.00604 0.01373; energy -52326.890503
Li1 0.00580 -0.01053 -0.00119
Li2 0.00122 0.00480 -0.00419
Li3 0.00232 -0.00511 0.00626
Li4 0.00317 -0.00562 -0.00265
Li5 0.00080 -0.00159 -0.00075
Li6 0.00027 -0.00066 0.00048
O1 -0.00037 -0.00216 -0.00050
O2 0.00264 -0.03094 0.03342
O3 0.24730 0.11202 -0.46725
O4 -0.00089 -0.00382 0.00403
O5 -0.00038 -0.00143 -0.00302
O6 0.00659 0.00077 0.00546
O7 -0.00057 0.00077 0.00091
O8 0.00083 0.00032 -0.00425
O9 -0.00784 -0.00275 -0.00440
O10 0.00261 -0.00084 0.00176
O11 0.00113 -0.00026 -0.00191
O12 -0.01098 0.00229 0.02979
O13 0.00397 -0.00704 0.00597
O14 -0.00142 0.00274 0.00384
O15 -0.00190 0.04068 0.01433
O16 -0.00012 0.00110 0.00027
O17 -0.00128 -0.00022 0.00008
O18 0.00126 0.00197 -0.00043
O19 -0.04591 -0.00281 -0.02067
O20 -0.00102 0.00026 -0.00048
O21 -0.00091 0.00029 0.00158
O22 0.00248 0.00090 -0.00561
O23 -0.00048 -0.01293 -0.00641
O24 -0.00427 -0.00176 -0.00089
O25 -0.00302 0.00308 -0.00142
O26 -0.00238 -0.00013 0.00273
O27 -0.00154 -0.00059 0.00308
O28 -0.00109 0.00480 0.00283
Na1 -0.00329 0.00259 -0.00205
Cr1 -0.22372 -0.09266 0.41500
Cr2 -0.00174 -0.00556 -0.00345
Cr3 0.02545 -0.00579 0.01295
Cr4 0.00664 0.00494 -0.01644
Cr5 0.00128 0.00252 0.00074
Cr6 -0.00150 0.00123 -0.00383
Cr7 -0.00011 0.00626 0.01361
Cr8 0.00165 -0.00260 -0.00730
Cu1 -0.00070 0.00348 -0.00001

O3 moved by 0.00032 0.00604 -0.01373; energy -52326.890636
Li1 -0.00703 0.01178 0.00243
Li2 -0.00192 -0.00574 0.00348
Li3 0.00097 0.00535 -0.00890
Li4 -0.00398 0.00538 0.00282
Li5 0.00054 0.00104 0.00196
Li6 0.00028 -0.00031 -0.00138
O1 0.00010 0.00141 0.00046
O2 -0.00193 0.02870 -0.03238
O3 -0.22715 -0.11084 0.44235
O4 0.00174 0.00793 -0.00286
O5 0.00697 -0.00160 -0.00016
O6 -0.00647 -0.00215 -0.00918
O7 0.00118 -0.00115 -0.00291
O8 0.00052 -0.00093 0.00066
O9 0.00949 0.00258 0.00516
O10 -0.00574 -0.00097 -0.00279
O11 0.00112 -0.00179 0.00214
O12 0.01050 -0.00091 -0.02612
O13 -0.00309 0.00377 -0.00374
O14 0.00182 -0.00113 -0.00325
O15 0.00232 -0.04274 -0.01801
O16 0.00279 -0.00174 0.00162
O17 -0.00148 -0.00034 0.00020
O18 0.00008 0.00046 -0.00043
O19 0.04689 0.00287 0.02494
O20 -0.00031 -0.00215 -0.00125
O21 0.00116 -0.00091 -0.00502
O22 -0.00172 0.00009 0.00533
O23 -0.00268 0.01024 0.00535
O24 0.00554 -0.00087 0.00096
O25 0.00344 -0.00161 0.00302
O26 -0.00094 0.00065 -0.00163
O27 0.00056 0.00159 -0.00281
O28 0.00072 -0.00349 -0.00229
Na1 0.00257 -0.00018 0.00338
Cr1 0.20173 0.09528 -0.38943
Cr2 -0.00100 0.00625 0.00690
Cr3 -0.02798 0.00630 -0.01372
Cr4 -0.00569 -0.00208 0.01064
Cr5 -0.00494 -0.00035 -0.00309
Cr6 0.00102 -0.00493 0.00737
Cr7 -0.00419 -0.00091 -0.00948
Cr8 0.00323 -0.00044 0.00768
Cu1 0.00096 -0.00140 0.00199

O4 moved by 0.01500 0.00000 0.00000; energy -52326.893583
Li1 0.00025 0.00041 -0.00040
Li2 -0.00051 -0.00041 -0.00051
Li3 0.00917 0.00584 -0.00403
Li4 -0.00062 -0.00034 0.00024
Li5 -0.00030 -0.00133 0.00145
Li6 -0.00144 -0.00130 -0.00095
O1 -0.00014 -0.00046 -0.00003
O2 0.00022 -0.00070 -0.00017
O3 0.00024 0.00055 -0.00200
O4 -0.06438 -0.05521 0.03549
O5 0.00071 -0.00117 -0.00197
O6 0.00437 0.00277 -0.00022
O7 0.00024 -0.00018 -0.00084
O8 0.00092 -0.00037 -0.00228
O9 0.00101 0.00020 0.00074
O10 -0.01317 -0.01883 0.00769
O11 0.00112 -0.00186 -0.00003
O12 -0.00165 0.00208 0.00237
O13 -0.00140 0.00008 0.00072
O14 0.00127 -0.00075 0.00013
O15 0.00007 -0.00165 -0.00213
O16 0.00151 -0.00026 0.00094
O17 -0.00130 -0.00038 0.00136
O18 0.00102 0.00206 -0.00085
O19 0.00207 -0.00004 0.00279
O20 -0.00146 0.01587 -0.00591
O21 -0.00124 0.01950 -0.01321
O22 0.00087 0.00014 -0.00144
O23 0.00110 -0.00421 -0.00812
O24 0.00303 -0.00345 -0.00054
O25 0.00066 -0.00026 0.00168
O26 0.00089 0.00073 -0.00086
O27 0.00057 0.00035 0.00062
O28 -0.00053 0.00273 0.00092
Na1 -0.00002 0.00200 0.00161
Cr1 -0.00200 0.00272 0.00085
Cr2 -0.00435 -0.00183 -0.00030
Cr3 -0.00239 0.00093 -0.00081
Cr4 0.00298 0.00031 -0.00227
Cr5 -0.00049 0.00137 -0.00229
Cr6 0.06941 0.02699 -0.01498
Cr7 0.00056 0.00588 0.00634
Cr8 -0.00383 0.00039 0.00059
Cu1 -0.00307 0.00110 0.00062

O4 moved by -0.01500 0.00000 0.00000; energy -52326.893563
Li1 -0.00168 0.00106 0.00196
Li2 -0.00023 -0.00063 -0.00017
Li3 -0.00581 -0.00783 0.00381
Li4 -0.00024 0.00018 -0.00005
Li5 0.00167 0.00080 -0.00028
Li6 0.00205 0.00034 0.00008
O1 -0.00014 -0.00027 0.00001
O2 0.00048 -0.00051 0.00009
O3 -0.00007 -0.00063 0.00036
O4 0.06681 0.06342 -0.03648
O5 0.00592 -0.00186 -0.00119
O6 -0.00434 -0.00424 -0.00351
O7 0.00039 -0.00020 -0.00120
O8 0.00055 -0.00027 -0.00133
O9 0.00085 -0.00038 0.00004
O10 0.00994 0.01739 -0.00895
O11 0.00110 -0.00044 0.00033
O12 0.00115 -0.00059 0.00146
O13 0.00229 -0.00334 0.00151
O14 -0.00085 0.00232 0.00040
O15 0.00022 -0.00167 -0.00174
O16 0.00118 -0.00041 0.00097
O17 -0.00147 -0.00016 -0.00108
O18 0.00030 0.00035 -0.00002
O19 -0.00051 0.00012 0.00218
O20 -0.00017 -0.01771 0.00384
O21 0.00119 -0.01971 0.00971
O22 -0.00015 0.00086 0.00127
O23 -0.00434 0.00163 0.00723
O24 -0.00183 0.00078 0.00055
O25 -0.00022 0.00166 -0.00001
O26 -0.00419 -0.00020 0.00192
O27 -0.00158 0.00070 -0.00039
O28 0.00015 -0.00145 -0.00038
Na1 -0.00066 0.00040 -0.00032
Cr1 -0.00032 0.00306 -0.00065
Cr2 0.00166 0.00253 0.00384
Cr3 -0.00055 -0.00034 0.00001
Cr4 -0.00201 0.00261 -0.00345
Cr5 -0.00321 0.00080 -0.00011
Cr6 -0.07059 -0.03524 0.02097
Cr7 -0.00486 -0.00051 -0.00246
Cr8 0.00873 -0.00345 -0.00007
Cu1 0.00335 0.00100 0.00134

O4 moved by -0.00012 0.01500 0.00000; energy -52326.889899
Li1 0.00195 -0.00406 -0.00185
Li2 -0.00168 0.00076 -0.00086
Li3 0.00176 0.00193 -0.00092
Li4 -0.00081 -0.00171 0.00140
Li5 -0.00067 -0.00537 0.00476
Li6 -0.00519 -0.00205 -0.00316
O1 -0.00018 -0.00113 -0.00024
O2 -0.00050 0.00003 -0.00140
O3 0.00240 0.00247 -0.00607
O4 -0.06004 -0.56378 0.25665
O5 0.00017 -0.00236 -0.00332
O6 0.00627 0.00342 0.00138
O7 -0.00039 0.00064 0.00027
O8 0.00201 -0.00069 -0.00611
O9 0.00223 0.00340 0.00302
O10 -0.04680 0.00418 -0.01627
O11 0.00029 -0.00487 0.00332
O12 -0.00252 0.01366 0.00743
O13 -0.00115 0.00528 0.00580
O14 0.00218 -0.00334 -0.00117
O15 0.00032 -0.00307 -0.00374
O16 0.00115 0.00020 0.00048
O17 -0.00159 -0.00145 0.00235
O18 0.00158 0.00564 -0.00201
O19 0.00219 0.00011 0.00254
O20 0.01721 0.03659 0.01923
O21 0.02468 -0.02449 -0.03864
O22 0.00086 0.00027 -0.00102
O23 0.00054 -0.00667 -0.00711
O24 -0.00763 0.00194 0.00103
O25 -0.00100 0.00501 -0.00302
O26 -0.00222 -0.00015 0.00377
O27 -0.00039 0.00216 -0.00118
O28 -0.00266 0.00971 0.00355
Na1 0.00068 0.00505 0.00208
Cr1 -0.00336 0.00254 0.00552
Cr2 0.00105 -0.00793 -0.00025
Cr3 -0.00371 -0.00447 0.00369
Cr4 0.01085 -0.01736 -0.01393
Cr5 0.00164 0.00287 -0.00158
Cr6 0.04551 0.52587 -0.22478
Cr7 -0.00070 0.01141 0.00601
Cr8 0.01512 0.00831 0.00335
Cu1 0.00053 0.00150 0.00101

O4 moved by 0.00012 -0.01500 0.00000; energy -52326.890004
Li1 -0.00330 0.00549 0.00334
Li2 0.00094 -0.00179 0.00018
Li3 0.00079 -0.00466 0.00134
Li4 -0.00005 0.00153 -0.00119
Li5 0.00198 0.00476 -0.00351
Li6 0.00568 0.00111 0.00224
O1 -0.00009 0.00035 0.00020
O2 0.00119 -0.00125 0.00130
O3 -0.00223 -0.00254 0.00443
O4 0.05728 0.53451 -0.23494
O5 0.00637 -0.00068 0.00009
O6 -0.00608 -0.00475 -0.00507
O7 0.00101 -0.00102 -0.00229
O8 -0.00051 0.00004 0.00241
O9 -0.00034 -0.00351 -0.00219
O10 0.04288 -0.00609 0.01507
O11 0.00194 0.00251 -0.00303
O12 0.00198 -0.01239 -0.00364
O13 0.00196 -0.00851 -0.00371
O14 -0.00172 0.00484 0.00171
O15 -0.00003 -0.00024 -0.00014
O16 0.00154 -0.00084 0.00140
O17 -0.00118 0.00088 -0.00207
O18 -0.00024 -0.00317 0.00112
O19 -0.00062 -0.00003 0.00242
O20 -0.01801 -0.03738 -0.02039
O21 -0.02368 0.02267 0.03430
O22 -0.00011 0.00071 0.00079
O23 -0.00361 0.00400 0.00587
O24 0.00897 -0.00460 -0.00098
O25 0.00143 -0.00354 0.00463
O26 -0.00114 0.00060 -0.00259
O27 -0.00056 -0.00112 0.00143
O28 0.00229 -0.00837 -0.00301
Na1 -0.00134 -0.00259 -0.00074
Cr1 0.00105 0.00323 -0.00528
Cr2 -0.00382 0.00852 0.00372
Cr3 0.00072 0.00500 -0.00444
Cr4 -0.00996 0.02022 0.00835
Cr5 -0.00526 -0.00066 -0.00075
Cr6 -0.04203 -0.49482 0.20747
Cr7 -0.00362 -0.00587 -0.00184
Cr8 -0.01022 -0.01114 -0.00295
Cu1 -0.00027 0.00060 0.00098

O4 moved by -0.00032 -0.00604 0.01373; energy -52326.890833
Li1 -0.00340 0.00441 0.00399
Li2 0.00022 -0.00198 -0.00110
Li3 -0.00004 -0.00481 0.00429
Li4 -0.00008 0.00148 -0.00167
Li5 0.00217 0.00385 -0.00389
Li6 0.00544 0.00080 0.00227
O1 -0.00016 0.00082 0.00068
O2 0.00129 -0.00145 0.00179
O3 -0.00221 -0.00258 0.00408
O4 0.05731 0.43604 -0.27397
O5 0.00803 -0.00038 0.00193
O6 -0.00488 -0.00389 -0.00476
O7 0.00092 -0.00069 -0.00192
O8 -0.00034 -0.00001 0.00187
O9 -0.00044 -0.00365 -0.00249
O10 0.03762 -0.00882 0.01006
O11 0.00148 0.00271 -0.00169
O12 0.00214 -0.00737 -0.00335
O13 0.00063 -0.00118 0.00069
O14 -0.00070 0.00318 0.00143
O15 0.00000 -0.00058 -0.00025
O16 0.00161 -0.00114 0.00184
O17 -0.00136 0.00098 -0.00197
O18 -0.00015 -0.00227 0.00080
O19 -0.00058 0.00001 0.00246
O20 -0.01837 -0.01295 -0.04580
O21 -0.01759 -0.01177 0.03179
O22 -0.00068 0.00116 0.00254
O23 -0.00790 0.00455 0.01077
O24 0.00296 -0.00304 -0.00098
O25 0.00165 -0.00381 0.00449
O26 -0.00113 0.00071 -0.00280
O27 -0.00079 -0.00083 0.00147
O28 0.00136 -0.00603 -0.00201
Na1 -0.00050 -0.00194 -0.00204
Cr1 0.00092 0.00359 -0.00543
Cr2 -0.00172 0.00622 0.00396
Cr3 0.00057 0.00531 -0.00409
Cr4 -0.00408 0.01166 0.00702
Cr5 -0.00699 -0.00122 -0.00235
Cr6 -0.04035 -0.39004 0.26973
Cr7 -0.00263 -0.00737 -0.00755
Cr8 -0.00956 -0.00859 -0.00109
Cu1 0.00025 0.00093 0.00128

O4 moved by 0.00032 0.00604 -0.01373; energy -52326.890743
Li1 0.00203 -0.00301 -0.00246
Li2 -0.00098 0.00095 0.00038
Li3 0.00266 0.00199 -0.00414
Li4 -0.00079 -0.00165 0.00185
Li5 -0.00084 -0.00445 0.00512
Li6 -0.00496 -0.00178 -0.00315
O1 -0.00012 -0.00156 -0.00069
O2 -0.00059 0.00022 -0.00185
O3 0.00236 0.00250 -0.00570
O4 -0.05882 -0.45916 0.28469
O5 -0.00141 -0.00264 -0.00504
O6 0.00506 0.00255 0.00105
O7 -0.00031 0.00032 -0.00009
O8 0.00183 -0.00064 -0.00553
O9 0.00232 0.00355 0.00332
O10 -0.04125 0.00704 -0.01110
O11 0.00071 -0.00503 0.00203
O12 -0.00263 0.00889 0.00711
O13 0.00019 -0.00192 0.00153
O14 0.00115 -0.00169 -0.00090
O15 0.00029 -0.00273 -0.00362
O16 0.00109 0.00047 0.00007
O17 -0.00140 -0.00155 0.00227
O18 0.00148 0.00475 -0.00170
O19 0.00215 0.00008 0.00251
O20 0.01752 0.01103 0.04541
O21 0.01839 0.01165 -0.03622
O22 0.00140 -0.00016 -0.00270
O23 0.00462 -0.00719 -0.01184
O24 -0.00185 0.00047 0.00103
O25 -0.00121 0.00524 -0.00286
O26 -0.00220 -0.00026 0.00393
O27 -0.00017 0.00186 -0.00123
O28 -0.00177 0.00743 0.00259
Na1 -0.00017 0.00439 0.00331
Cr1 -0.00323 0.00219 0.00562
Cr2 -0.00095 -0.00565 -0.00045
Cr3 -0.00355 -0.00476 0.00331
Cr4 0.00513 -0.00909 -0.01268
Cr5 0.00329 0.00339 -0.00007
Cr6 0.04264 0.41423 -0.27676
Cr7 -0.00157 0.01282 0.01144
Cr8 0.01441 0.00572 0.00151
Cu1 0.00001 0.00119 0.00071

O5 moved by 0.01500 0.00000 0.00000; energy -52326.890216
Li1 0.00578 0.00678 -0.00311
Li2 -0.00360 0.00527 0.00556
Li3 0.00464 -0.00615 -0.00656
Li4 -0.01310 -0.00407 0.00045
Li5 0.00489 0.00479 -0.00619
Li6 -0.00078 -0.00633 0.00556
O1 -0.00037 0.03890 0.02228
O2 -0.00036 -0.00336 -0.00110
O3 -0.00009 0.00081 -0.00448
O4 -0.00216 -0.00113 0.00438
O5 -0.51736 -0.00146 -0.09396
O6 0.00192 0.00486 0.00347
O7 0.00285 0.00007 -0.00242
O8 0.00051 -0.00223 -0.00648
O9 -0.00102 0.00205 -0.00099
O10 0.00227 -0.00023 0.00131
O11 -0.00244 -0.03861 0.02002
O12 -0.00192 0.00026 0.00481
O13 -0.00304 -0.00121 -0.00089
O14 0.00145 -0.00014 -0.00021
O15 0.00247 0.00349 -0.00253
O16 0.02698 -0.02716 0.02781
O17 0.03363 0.01236 -0.04666
O18 0.00163 0.00184 -0.00065
O19 0.01473 0.00026 0.00481
O20 -0.00469 0.00004 -0.00060
O21 -0.00167 0.00004 0.00147
O22 0.03759 -0.01082 -0.03526
O23 0.02370 0.02891 0.02747
O24 0.00123 -0.00191 0.00151
O25 -0.00042 -0.00434 0.00060
O26 0.00008 0.00070 -0.00254
O27 0.00189 -0.00249 0.00340
O28 -0.00279 0.00316 0.00372
Na1 0.00440 -0.00231 -0.00227
Cr1 -0.01069 -0.00002 0.00186
Cr2 -0.00432 -0.00268 -0.00157
Cr3 -0.00938 0.00230 0.00328
Cr4 0.00533 -0.00149 -0.00654
Cr5 0.23240 0.03766 0.04456
Cr6 0.00233 0.00125 -0.00439
Cr7 0.17279 -0.04019 0.03956
Cr8 -0.00146 0.00002 -0.00171
Cu1 -0.00385 0.00254 0.00327

O5 moved by -0.01500 0.00000 0.00000; energy -52326.890133
Li1 -0.00732 -0.00545 0.00473
Li2 0.00277 -0.00641 -0.00643
Li3 -0.00130 0.00460 0.00617
Li4 0.01209 0.00404 -0.00050
Li5 -0.00333 -0.00531 0.00734
Li6 0.00142 0.00523 -0.00632
O1 -0.00058 -0.03809 -0.02131
O2 0.00107 0.00219 0.00102
O3 0.00035 -0.00083 0.00284
O4 0.00304 0.00510 -0.00308
O5 0.52076 -0.01394 0.09199
O6 -0.00177 -0.00625 -0.00723
O7 -0.00233 -0.00044 0.00075
O8 0.00090 0.00159 0.00274
O9 0.00289 -0.00212 0.00179
O10 -0.00534 -0.00158 -0.00236
O11 0.00561 0.03774 -0.02065
O12 0.00145 0.00126 -0.00109
O13 0.00397 -0.00210 0.00316
O14 -0.00102 0.00175 0.00081
O15 -0.00206 -0.00680 -0.00130
O16 -0.02343 0.02510 -0.02471
O17 -0.03522 -0.01310 0.04493
O18 -0.00029 0.00072 -0.00034
O19 -0.01327 -0.00012 0.00011
O20 0.00337 -0.00200 -0.00120
O21 0.00190 -0.00065 -0.00491
O22 -0.03783 0.01201 0.03641
O23 -0.02801 -0.03325 -0.03009
O24 0.00008 -0.00075 -0.00142
O25 0.00069 0.00576 0.00096
O26 -0.00342 -0.00014 0.00339
O27 -0.00283 0.00343 -0.00305
O28 0.00238 -0.00188 -0.00327
Na1 -0.00498 0.00473 0.00356
Cr1 0.00831 0.00568 -0.00169
Cr2 0.00159 0.00327 0.00489
Cr3 0.00658 -0.00192 -0.00389
Cr4 -0.00447 0.00441 0.00086
Cr5 -0.21213 -0.02999 -0.04266
Cr6 -0.00284 -0.00476 0.00795
Cr7 -0.19824 0.05207 -0.04062
Cr8 0.00627 -0.00305 0.00214
Cu1 0.00452 0.00022 -0.00046

O5 moved by -0.00012 0.01500 0.00000; energy -52326.893296
Li1 -0.00111 -0.00036 0.00133
Li2 -0.00041 -0.00111 -0.00080
Li3 0.00014 -0.00069 -0.00093
Li4 -0.00098 0.00047 -0.00004
Li5 0.00243 -0.00074 0.00188
Li6 0.00035 -0.00065 -0.00024
O1 0.01793 -0.00165 0.00222
O2 -0.00038 0.00119 -0.00079
O3 0.00096 0.00024 -0.00055
O4 0.00079 0.00124 0.00143
O5 0.01405 -0.10050 0.00825
O6 -0.00013 -0.00063 -0.00172
O7 0.00029 -0.00020 -0.00093
O8 -0.00050 -0.00001 -0.00143
O9 0.00171 0.00140 0.00085
O10 -0.00092 -0.00092 -0.00048
O11 -0.01696 0.00208 -0.00583
O12 -0.00015 0.00084 0.00200
O13 0.00080 -0.00195 0.00160
O14 0.00027 0.00068 0.00013
O15 0.00173 0.00118 -0.00114
O16 -0.01308 -0.01323 0.00379
O17 0.00058 -0.00286 -0.00078
O18 0.00052 0.00111 -0.00026
O19 0.00127 0.00026 0.00273
O20 -0.00085 -0.00134 -0.00121
O21 0.00013 -0.00024 -0.00204
O22 -0.00451 -0.00146 0.00339
O23 0.00991 -0.01553 -0.00303
O24 -0.00040 -0.00138 -0.00015
O25 -0.00131 0.00324 0.00028
O26 -0.00162 0.00012 0.00037
O27 -0.00054 0.00059 0.00000
O28 -0.00022 -0.00060 -0.00115
Na1 -0.00038 0.00042 0.00013
Cr1 -0.00197 -0.00127 -0.00066
Cr2 -0.00078 0.00024 0.00165
Cr3 -0.00081 -0.00351 -0.00047
Cr4 0.00048 0.00314 -0.00262
Cr5 0.06758 0.06520 0.00768
Cr6 -0.00052 -0.00060 0.00211
Cr7 -0.07578 0.06899 -0.01490
Cr8 0.00201 -0.00164 0.00078
Cu1 0.00032 0.00044 -0.00041

O5 moved by 0.00012 -0.01500 0.00000; energy -52326.893331
Li1 -0.00030 0.00180 0.00022
Li2 -0.00032 0.00008 0.00010
Li3 0.00335 -0.00091 0.00050
Li4 0.00014 -0.00064 0.00023
Li5 -0.00111 0.00018 -0.00069
Li6 0.00020 -0.00030 -0.00065
O1 -0.01786 0.00088 -0.00217
O2 0.00108 -0.00241 0.00072
O3 -0.00081 -0.00032 -0.00109
O4 0.00006 0.00286 -0.00027
O5 -0.00658 0.09969 -0.01122
O6 0.00027 -0.00077 -0.00201
O7 0.00032 -0.00018 -0.00110
O8 0.00200 -0.00065 -0.00221
O9 0.00016 -0.00153 -0.00005
O10 -0.00223 -0.00088 -0.00056
O11 0.01878 -0.00431 0.00596
O12 -0.00036 0.00064 0.00179
O13 0.00008 -0.00131 0.00062
O14 0.00014 0.00089 0.00042
O15 -0.00146 -0.00452 -0.00273
O16 0.01574 0.01260 -0.00190
O17 -0.00340 0.00224 0.00111
O18 0.00082 0.00134 -0.00063
O19 0.00028 -0.00017 0.00223
O20 -0.00048 -0.00059 -0.00056
O21 0.00012 -0.00038 -0.00141
O22 0.00524 0.00239 -0.00356
O23 -0.01304 0.01285 0.00193
O24 0.00161 -0.00125 0.00020
O25 0.00176 -0.00183 0.00136
O26 -0.00170 0.00039 0.00071
O27 -0.00043 0.00043 0.00025
O28 -0.00015 0.00193 0.00170
Na1 -0.00031 0.00200 0.00118
Cr1 -0.00032 0.00706 0.00088
Cr2 -0.00193 0.00040 0.00186
Cr3 -0.00215 0.00408 -0.00032
Cr4 0.00046 -0.00031 -0.00308
Cr5 -0.07171 -0.06416 -0.01005
Cr6 0.00005 -0.00308 0.00148
Cr7 0.07115 -0.06454 0.01872
Cr8 0.00285 -0.00138 -0.00030
Cu1 -0.00002 0.00166 0.00242

O5 moved by -0.00032 -0.00604 0.01373; energy -52326.893415
Li1 0.00039 0.00304 -0.00035
Li2 -0.00047 0.00070 0.00080
Li3 0.00214 -0.00270 -0.00138
Li4 -0.00173 -0.00112 0.00020
Li5 -0.00056 0.00198 -0.00168
Li6 0.00043 -0.00107 0.00014
O1 0.00375 0.00641 -0.00061
O2 0.00030 -0.00149 0.00000
O3 0.00022 0.00004 -0.00217
O4 -0.00001 0.00089 0.00294
O5 -0.07166 0.04725 -0.07482
O6 0.00054 0.00023 -0.00104
O7 0.00069 -0.00016 -0.00140
O8 0.00178 -0.00071 -0.00309
O9 0.00014 -0.00085 -0.00014
O10 -0.00008 -0.00094 0.00023
O11 0.01812 -0.01141 0.00463
O12 -0.00109 0.00048 0.00351
O13 -0.00047 -0.00134 0.00094
O14 0.00033 0.00093 0.00045
O15 -0.00098 -0.00376 -0.00288
O16 0.01986 0.00513 0.00052
O17 -0.01278 0.00002 -0.01551
O18 0.00087 0.00107 -0.00034
O19 0.00158 -0.00003 0.00232
O20 -0.00117 -0.00068 -0.00028
O21 -0.00071 -0.00027 0.00000
O22 -0.00648 0.00313 -0.02013
O23 0.00625 0.00648 0.00364
O24 0.00232 -0.00113 0.00074
O25 0.00016 0.00031 0.00064
O26 -0.00151 0.00029 0.00021
O27 0.00001 -0.00020 0.00082
O28 -0.00069 0.00289 0.00421
Na1 0.00010 -0.00009 0.00005
Cr1 -0.00186 0.00538 0.00245
Cr2 -0.00265 0.00022 0.00087
Cr3 -0.00253 0.00129 0.00164
Cr4 0.00134 -0.00188 -0.00657
Cr5 -0.01547 -0.02458 0.04215
Cr6 0.00013 -0.00023 -0.00221
Cr7 0.06018 -0.03303 0.06065
Cr8 0.00151 -0.00140 -0.00088
Cu1 -0.00026 0.00089 0.00076

O5 moved by 0.00032 0.00604 -0.01373; energy -52326.893446
Li1 -0.00180 -0.00162 0.00189
Li2 -0.00026 -0.00173 -0.00149
Li3 0.00133 0.00110 0.00094
Li4 0.00090 0.00095 0.00000
Li5 0.00187 -0.00252 0.00287
Li6 0.00012 0.00012 -0.00104
O1 -0.00402 -0.00719 0.00051
O2 0.00039 0.00028 -0.00008
O3 -0.00006 -0.00011 0.00053
O4 0.00086 0.00321 -0.00178
O5 0.08092 -0.04952 0.07111
O6 -0.00040 -0.00164 -0.00269
O7 -0.00009 -0.00023 -0.00061
O8 -0.00029 0.00006 -0.00055
O9 0.00174 0.00072 0.00095
O10 -0.00308 -0.00087 -0.00128
O11 -0.01641 0.00933 -0.00438
O12 0.00059 0.00101 0.00030
O13 0.00135 -0.00191 0.00128
O14 0.00008 0.00064 0.00010
O15 0.00125 0.00041 -0.00100
O16 -0.01689 -0.00568 0.00128
O17 0.01014 -0.00062 0.01585
O18 0.00046 0.00138 -0.00055
O19 -0.00005 0.00012 0.00264
O20 -0.00016 -0.00126 -0.00149
O21 0.00097 -0.00035 -0.00345
O22 0.00725 -0.00214 0.02009
O23 -0.00955 -0.00918 -0.00473
O24 -0.00108 -0.00150 -0.00069
O25 0.00027 0.00113 0.00100
O26 -0.00181 0.00021 0.00086
O27 -0.00098 0.00122 -0.00058
O28 0.00031 -0.00154 -0.00361
Na1 -0.00079 0.00251 0.00128
Cr1 -0.00044 0.00041 -0.00222
Cr2 -0.00007 0.00043 0.00264
Cr3 -0.00041 -0.00074 -0.00243
Cr4 -0.00040 0.00469 0.00083
Cr5 0.00963 0.02597 -0.04463
Cr6 -0.00059 -0.00344 0.00582
Cr7 -0.06477 0.03825 -0.05610
Cr8 0.00336 -0.00163 0.00136
Cu1 0.00057 0.00124 0.00127

O6 moved by 0.01500 0.00000 0.00000; energy -52326.892479
Li1 -0.00151 0.00065 0.00113
Li2 0.00098 0.00238 -0.00149
Li3 0.01240 -0.00072 0.00337
Li4 -0.00009 -0.00234 -0.00262
Li5 0.00063 -0.00098 0.00039
Li6 -0.00174 -0.00344 0.00098
O1 0.00013 0.00041 0.00092
O2 0.00056 -0.00170 0.00069
O3 -0.00005 -0.00210 0.00541
O4 0.00481 0.00829 -0.00202
O5 0.00516 -0.00170 -0.00110
O6 -0.21173 -0.13608 -0.11668
O7 -0.02736 -0.01288 0.01402
O8 0.00091 -0.00037 -0.00278
O9 0.00124 -0.00066 -0.00086
O10 -0.00393 -0.00022 -0.00117
O11 0.00088 -0.00051 -0.00027
O12 0.01152 -0.00179 -0.00814
O13 -0.00022 -0.00244 0.00110
O14 -0.00124 0.00142 -0.00073
O15 -0.00003 -0.00067 -0.00121
O16 0.00206 -0.00120 0.00197
O17 -0.00361 0.00054 0.00076
O18 0.00099 0.02030 -0.01490
O19 -0.00305 -0.00026 0.00123
O20 0.00057 0.00100 0.00051
O21 0.00108 -0.00054 -0.00326
O22 -0.00116 0.00088 0.00341
O23 -0.00235 0.00630 0.00638
O24 0.03107 0.00809 0.01374
O25 0.00688 0.00295 -0.00870
O26 -0.00244 -0.00246 0.00249
O27 -0.00157 0.00388 -0.00046
O28 0.00080 0.00094 0.00011
Na1 -0.00080 0.00188 0.00021
Cr1 0.00290 0.00446 -0.00422
Cr2 0.16243 0.15008 0.11811
Cr3 0.00085 -0.00105 0.00372
Cr4 -0.01566 -0.00289 0.00575
Cr5 -0.00357 0.00115 -0.00321
Cr6 -0.00105 -0.00810 0.00444
Cr7 -0.00343 -0.00086 -0.00204
Cr8 0.00637 -0.00755 0.00144
Cu1 0.03136 -0.02211 -0.01642

O6 moved by -0.01500 0.00000 0.00000; energy -52326.892484
Li1 0.00011 0.00079 0.00044
Li2 -0.00170 -0.00338 0.00076
Li3 -0.00705 -0.00075 -0.00284
Li4 -0.00076 0.00212 0.00275
Li5 0.00072 0.00041 0.00078
Li6 0.00224 0.00240 -0.00181
O1 -0.00040 -0.00112 -0.00091
O2 0.00015 0.00046 -0.00076
O3 0.00022 0.00202 -0.00704
O4 -0.00390 -0.00413 0.00317
O5 0.00146 -0.00133 -0.00206
O6 0.21047 0.13902 0.11546
O7 0.02822 0.01278 -0.01611
O8 0.00058 -0.00027 -0.00084
O9 0.00063 0.00048 0.00160
O10 0.00078 -0.00157 0.00013
O11 0.00133 -0.00179 0.00058
O12 -0.01190 0.00321 0.01188
O13 0.00111 -0.00083 0.00115
O14 0.00162 0.00001 0.00129
O15 0.00032 -0.00263 -0.00266
O16 0.00066 0.00051 -0.00001
O17 0.00085 -0.00106 -0.00045
O18 0.00044 -0.01767 0.01393
O19 0.00466 0.00034 0.00373
O20 -0.00187 -0.00288 -0.00225
O21 -0.00082 -0.00008 -0.00021
O22 0.00186 0.00011 -0.00354
O23 -0.00077 -0.00892 -0.00739
O24 -0.03014 -0.01098 -0.01403
O25 -0.00660 -0.00154 0.01050
O26 -0.00086 0.00306 -0.00153
O27 0.00058 -0.00280 0.00068
O28 -0.00120 0.00040 0.00045
Na1 0.00011 0.00056 0.00109
Cr1 -0.00522 0.00132 0.00443
Cr2 -0.16546 -0.15499 -0.11858
Cr3 -0.00386 0.00162 -0.00443
Cr4 0.01652 0.00566 -0.01152
Cr5 -0.00015 0.00103 0.00075
Cr6 0.00057 0.00436 -0.00084
Cr7 -0.00083 0.00628 0.00592
Cr8 -0.00148 0.00457 -0.00086
Cu1 -0.03130 0.02519 0.01923

O6 moved by -0.00012 0.01500 0.00000; energy -52326.891904
Li1 -0.00059 0.00057 0.00090
Li2 0.00026 0.00242 -0.00080
Li3 -0.00545 0.00164 -0.00403
Li4 0.00057 -0.00261 -0.00158
Li5 0.00050 -0.00137 0.00120
Li6 -0.00166 -0.00221 0.00013
O1 -0.00004 -0.00226 -0.00152
O2 0.00067 -0.00120 0.00022
O3 -0.00017 -0.00091 0.00027
O4 0.00388 0.00609 -0.00100
O5 0.00887 -0.00140 -0.00039
O6 -0.13013 -0.28723 -0.17121
O7 -0.01274 0.00086 0.01908
O8 0.00127 -0.00037 -0.00178
O9 0.00145 -0.00130 -0.00019
O10 -0.00253 -0.00023 -0.00099
O11 0.00085 -0.00025 -0.00080
O12 -0.00237 0.00029 0.00260
O13 -0.00035 -0.00197 -0.00006
O14 -0.00139 0.00705 -0.00286
O15 0.00009 -0.00095 -0.00153
O16 0.00010 0.00213 -0.00010
O17 0.00409 -0.00676 -0.00796
O18 0.01598 0.02976 0.00560
O19 0.00007 -0.00014 0.00214
O20 0.00069 0.00093 0.00069
O21 0.00041 -0.00040 -0.00261
O22 -0.00130 0.00056 0.00253
O23 0.01040 0.01265 0.01811
O24 0.01259 -0.01399 -0.00108
O25 -0.00454 -0.00258 0.00478
O26 -0.00597 0.01639 -0.00431
O27 -0.00234 0.00447 -0.00195
O28 0.00064 0.00002 -0.00048
Na1 -0.00072 0.00202 0.00094
Cr1 -0.00058 0.00361 -0.00117
Cr2 0.13175 0.24255 0.14295
Cr3 -0.00233 0.00103 0.00087
Cr4 -0.00431 0.00015 -0.00318
Cr5 -0.00538 -0.00136 0.00456
Cr6 -0.00138 -0.00680 0.00280
Cr7 -0.00535 -0.00204 -0.00236
Cr8 0.00519 -0.01192 0.00398
Cu1 -0.00873 0.01503 -0.00038

O6 moved by 0.00012 -0.01500 0.00000; energy -52326.891885
Li1 -0.00080 0.00087 0.00061
Li2 -0.00101 -0.00351 0.00014
Li3 0.00899 -0.00314 0.00361
Li4 -0.00143 0.00251 0.00184
Li5 0.00084 0.00083 0.00004
Li6 0.00224 0.00131 -0.00109
O1 -0.00024 0.00147 0.00144
O2 0.00002 0.00002 -0.00033
O3 0.00034 0.00087 -0.00201
O4 -0.00305 -0.00204 0.00220
O5 -0.00221 -0.00163 -0.00277
O6 0.14178 0.29375 0.17748
O7 0.01375 -0.00109 -0.02168
O8 0.00023 -0.00027 -0.00191
O9 0.00044 0.00120 0.00102
O10 -0.00064 -0.00158 -0.00007
O11 0.00137 -0.00207 0.00113
O12 0.00172 0.00121 0.00140
O13 0.00122 -0.00124 0.00224
O14 0.00176 -0.00549 0.00335
O15 0.00021 -0.00240 -0.00236
O16 0.00255 -0.00274 0.00194
O17 -0.00684 0.00615 0.00823
O18 -0.01532 -0.02845 -0.00664
O19 0.00150 0.00023 0.00280
O20 -0.00205 -0.00287 -0.00245
O21 -0.00016 -0.00023 -0.00086
O22 0.00205 0.00042 -0.00279
O23 -0.01347 -0.01531 -0.01901
O24 -0.01196 0.01181 0.00122
O25 0.00512 0.00413 -0.00342
O26 0.00240 -0.01565 0.00545
O27 0.00141 -0.00349 0.00222
O28 -0.00102 0.00126 0.00099
Na1 0.00004 0.00038 0.00042
Cr1 -0.00175 0.00215 0.00150
Cr2 -0.14390 -0.25208 -0.15040
Cr3 -0.00069 -0.00069 -0.00149
Cr4 0.00558 0.00284 -0.00262
Cr5 0.00168 0.00351 -0.00681
Cr6 0.00094 0.00317 0.00079
Cr7 0.00107 0.00755 0.00634
Cr8 -0.00024 0.00894 -0.00355
Cu1 0.00752 -0.01061 0.00387

O6 moved by -0.00032 -0.00604 0.01373; energy -52326.893287
Li1 -0.00116 0.00167 0.00103
Li2 0.00059 -0.00039 -0.00184
Li3 0.00321 -0.00324 0.00299
Li4 0.00048 -0.00034 -0.00087
Li5 -0.00003 -0.00035 0.00029
Li6 -0.00056 -0.00034 0.00042
O1 -0.00008 -0.00160 -0.00087
O2 0.00068 -0.00207 0.00111
O3 0.00048 -0.00165 0.00504
O4 0.00042 0.00321 -0.00027
O5 0.00593 -0.00138 -0.00105
O6 -0.04648 -0.04070 -0.13107
O7 0.00996 0.01534 0.00762
O8 0.00057 -0.00031 -0.00035
O9 0.00066 -0.00119 -0.00012
O10 -0.00437 -0.00115 -0.00121
O11 0.00098 -0.00109 -0.00018
O12 0.00224 0.00022 -0.00019
O13 0.00014 -0.00061 0.00035
O14 0.00051 -0.00693 0.00374
O15 -0.00019 -0.00039 -0.00085
O16 0.00071 0.00095 0.00034
O17 0.00031 -0.00132 -0.00432
O18 -0.01429 -0.00176 -0.03159
O19 -0.00092 -0.00009 0.00217
O20 -0.00044 -0.00133 -0.00110
O21 0.00019 -0.00040 -0.00138
O22 -0.00019 0.00057 0.00031
O23 0.00380 0.00859 0.00786
O24 0.00824 0.00221 0.00232
O25 -0.00978 -0.00320 0.01088
O26 0.00005 -0.00225 0.00066
O27 0.00024 -0.00063 0.00068
O28 0.00064 -0.00096 -0.00046
Na1 -0.00086 0.00137 0.00021
Cr1 0.00117 0.00439 -0.00567
Cr2 0.04214 0.02942 0.12451
Cr3 0.00055 0.00468 -0.00398
Cr4 -0.00188 0.00225 -0.00043
Cr5 -0.00325 0.00000 0.00129
Cr6 0.00101 -0.00262 0.00243
Cr7 -0.00370 0.00056 0.00027
Cr8 0.00290 0.00371 0.00231
Cu1 -0.00068 -0.00083 0.00900

O6 moved by 0.00032 0.00604 -0.01373; energy -52326.893336
Li1 -0.00024 -0.00022 0.00054
Li2 -0.00132 -0.00059 0.00110
Li3 0.00034 0.00168 -0.00342
Li4 -0.00134 0.00013 0.00102
Li5 0.00139 -0.00022 0.00089
Li6 0.00110 -0.00065 -0.00127
O1 -0.00019 0.00088 0.00088
O2 0.00003 0.00082 -0.00117
O3 -0.00028 0.00156 -0.00661
O4 0.00042 0.00086 0.00144
O5 0.00068 -0.00165 -0.00211
O6 0.04617 0.03923 0.12593
O7 -0.00964 -0.01616 -0.00963
O8 0.00090 -0.00033 -0.00326
O9 0.00120 0.00103 0.00089
O10 0.00128 -0.00064 0.00018
O11 0.00123 -0.00124 0.00050
O12 -0.00277 0.00128 0.00396
O13 0.00072 -0.00266 0.00187
O14 -0.00011 0.00859 -0.00336
O15 0.00048 -0.00291 -0.00301
O16 0.00200 -0.00162 0.00159
O17 -0.00311 0.00081 0.00461
O18 0.01567 0.00404 0.03071
O19 0.00248 0.00018 0.00279
O20 -0.00089 -0.00058 -0.00066
O21 0.00006 -0.00022 -0.00207
O22 0.00090 0.00042 -0.00044
O23 -0.00696 -0.01113 -0.00892
O24 -0.00693 -0.00496 -0.00223
O25 0.01003 0.00468 -0.00916
O26 -0.00338 0.00278 0.00035
O27 -0.00124 0.00169 -0.00044
O28 -0.00102 0.00231 0.00102
Na1 0.00018 0.00107 0.00109
Cr1 -0.00349 0.00141 0.00583
Cr2 -0.04420 -0.02822 -0.11956
Cr3 -0.00346 -0.00409 0.00319
Cr4 0.00275 0.00054 -0.00529
Cr5 -0.00045 0.00218 -0.00375
Cr6 -0.00149 -0.00104 0.00114
Cr7 -0.00056 0.00488 0.00361
Cr8 0.00198 -0.00668 -0.00186
Cu1 0.00108 0.00273 -0.00689

O7 moved by 0.01500 0.00000 0.00000; energy -52326.892642
Li1 -0.00120 0.00061 0.00043
Li2 0.00071 -0.00404 0.00281
Li3 0.00354 -0.00130 0.00020
Li4 0.00357 0.00467 0.00652
Li5 0.00017 -0.00014 0.00064
Li6 -0.00105 -0.00229 0.00073
O1 -0.00039 -0.00082 -0.00060
O2 0.00036 0.00074 -0.00093
O3 0.00033 0.00019 -0.00166
O4 0.00035 0.00136 0.00095
O5 0.00590 -0.00151 -0.00109
O6 -0.02752 -0.01394 0.00224
O7 -0.18981 0.03073 0.22776
O8 0.00117 -0.00060 -0.00288
O9 0.00162 -0.00006 -0.00012
O10 -0.00182 -0.00197 -0.00019
O11 0.00121 -0.00005 -0.00023
O12 0.00431 0.00317 0.00312
O13 0.01739 -0.00103 0.00582
O14 -0.00106 0.00446 0.00239
O15 0.00041 -0.00386 -0.00346
O16 0.00051 0.00045 0.00073
O17 -0.00135 0.00022 -0.00050
O18 -0.00052 0.02114 -0.00893
O19 -0.00193 -0.00012 0.00137
O20 0.00000 -0.00086 -0.00066
O21 0.00019 -0.00043 -0.00151
O22 0.00411 0.00049 -0.01323
O23 -0.00276 -0.00345 -0.00231
O24 0.03290 -0.00394 -0.00873
O25 0.00055 0.00085 0.00009
O26 -0.00255 0.00048 0.00259
O27 -0.00138 0.00031 0.00164
O28 0.00207 0.00073 0.00009
Na1 -0.00082 0.00111 0.00059
Cr1 0.00044 0.00378 0.00258
Cr2 0.18074 -0.03606 -0.21243
Cr3 -0.00097 0.00017 0.00190
Cr4 -0.02344 -0.00211 -0.01136
Cr5 -0.00268 0.00069 0.00061
Cr6 -0.00131 -0.00084 0.00071
Cr7 -0.00538 0.00431 0.00805
Cr8 0.00458 -0.00187 -0.00441
Cu1 0.00082 0.00064 0.00071

O7 moved by -0.01500 0.00000 0.00000; energy -52326.892629
Li1 -0.00021 0.00085 0.00108
Li2 -0.00133 0.00321 -0.00365
Li3 -0.00007 -0.00032 -0.00068
Li4 -0.00439 -0.00479 -0.00627
Li5 0.00115 -0.00040 0.00058
Li6 0.00160 0.00133 -0.00162
O1 0.00012 0.00008 0.00059
O2 0.00033 -0.00195 0.00084
O3 -0.00016 -0.00026 0.00004
O4 0.00050 0.00276 0.00022
O5 0.00073 -0.00151 -0.00207
O6 0.02806 0.01300 -0.00602
O7 0.19114 -0.03318 -0.23856
O8 0.00032 -0.00005 -0.00078
O9 0.00027 -0.00007 0.00094
O10 -0.00138 0.00015 -0.00086
O11 0.00101 -0.00229 0.00057
O12 -0.00480 -0.00167 0.00081
O13 -0.01620 -0.00204 -0.00361
O14 0.00144 -0.00296 -0.00185
O15 -0.00012 0.00053 -0.00042
O16 0.00219 -0.00110 0.00117
O17 -0.00141 -0.00078 0.00079
O18 0.00193 -0.01884 0.00804
O19 0.00346 0.00021 0.00359
O20 -0.00133 -0.00107 -0.00110
O21 0.00006 -0.00019 -0.00194
O22 -0.00344 0.00050 0.01308
O23 -0.00042 0.00082 0.00125
O24 -0.03224 0.00157 0.00921
O25 -0.00010 0.00059 0.00154
O26 -0.00076 0.00003 -0.00154
O27 0.00042 0.00077 -0.00141
O28 -0.00236 0.00052 0.00039
Na1 0.00012 0.00131 0.00075
Cr1 -0.00273 0.00201 -0.00237
Cr2 -0.18455 0.03784 0.22446
Cr3 -0.00197 0.00038 -0.00269
Cr4 0.02435 0.00502 0.00563
Cr5 -0.00104 0.00146 -0.00303
Cr6 0.00087 -0.00284 0.00288
Cr7 0.00111 0.00113 -0.00416
Cr8 0.00034 -0.00115 0.00494
Cu1 -0.00051 0.00137 0.00125

O7 moved by -0.00012 0.01500 0.00000; energy -52326.893296
Li1 -0.00060 0.00112 0.00046
Li2 0.00242 0.00852 -0.00344
Li3 0.00122 -0.00115 -0.00074
Li4 -0.00138 0.00841 0.00514
Li5 0.00007 -0.00074 0.00064
Li6 0.00111 0.00076 -0.00136
O1 -0.00059 -0.00176 -0.00139
O2 0.00024 0.00043 -0.00091
O3 -0.00013 -0.00016 0.00016
O4 0.00043 0.00287 0.00040
O5 0.00354 -0.00152 -0.00155
O6 -0.01266 0.00023 0.01560
O7 0.03292 -0.10183 -0.08007
O8 0.00065 -0.00028 -0.00163
O9 0.00084 0.00021 0.00110
O10 -0.00282 -0.00074 -0.00094
O11 0.00105 -0.00169 0.00059
O12 -0.00304 -0.00033 0.00320
O13 0.00331 -0.00213 0.00107
O14 0.00027 0.01521 0.00353
O15 -0.00046 0.00062 -0.00037
O16 0.00354 -0.00130 0.00378
O17 -0.00148 -0.00066 0.00055
O18 0.01582 -0.02609 -0.01776
O19 0.00102 0.00011 0.00271
O20 -0.00110 -0.00146 -0.00112
O21 -0.00001 -0.00013 -0.00151
O22 0.00018 -0.00108 0.00070
O23 -0.00149 -0.00082 -0.00017
O24 -0.01358 -0.00286 0.00337
O25 -0.00010 0.00033 0.00153
O26 -0.00159 -0.00091 0.00164
O27 -0.00096 0.01233 -0.00455
O28 0.00007 -0.00215 -0.00140
Na1 -0.00017 0.00085 0.00122
Cr1 -0.00073 0.00092 -0.00108
Cr2 -0.03623 0.09581 0.07565
Cr3 -0.00149 0.00020 -0.00151
Cr4 0.00783 0.00835 -0.00139
Cr5 -0.00265 0.00406 -0.00192
Cr6 0.00137 -0.00277 0.00239
Cr7 -0.00186 0.00279 0.00075
Cr8 0.00604 -0.01194 0.00004
Cu1 0.00115 0.00037 -0.00141

O7 moved by 0.00012 -0.01500 0.00000; energy -52326.893292
Li1 -0.00081 0.00032 0.00108
Li2 -0.00279 -0.00909 0.00225
Li3 0.00228 -0.00046 0.00031
Li4 0.00062 -0.00908 -0.00568
Li5 0.00128 0.00019 0.00057
Li6 -0.00056 -0.00175 0.00046
O1 0.00030 0.00101 0.00135
O2 0.00047 -0.00162 0.00081
O3 0.00031 0.00010 -0.00182
O4 0.00041 0.00119 0.00078
O5 0.00307 -0.00150 -0.00162
O6 0.01254 -0.00173 -0.01892
O7 -0.03400 0.10338 0.08125
O8 0.00084 -0.00037 -0.00204
O9 0.00104 -0.00034 -0.00029
O10 -0.00025 -0.00106 -0.00010
O11 0.00116 -0.00064 -0.00025
O12 0.00251 0.00183 0.00063
O13 -0.00238 -0.00114 0.00116
O14 0.00018 -0.01338 -0.00299
O15 0.00077 -0.00398 -0.00354
O16 -0.00089 0.00068 -0.00193
O17 -0.00129 0.00011 -0.00026
O18 -0.01458 0.02837 0.01727
O19 0.00050 -0.00003 0.00224
O20 -0.00023 -0.00046 -0.00063
O21 0.00026 -0.00049 -0.00195
O22 0.00056 0.00207 -0.00091
O23 -0.00171 -0.00184 -0.00092
O24 0.01493 0.00016 -0.00318
O25 0.00054 0.00111 0.00010
O26 -0.00175 0.00140 -0.00049
O27 -0.00008 -0.01160 0.00485
O28 -0.00044 0.00350 0.00196
Na1 -0.00051 0.00158 0.00010
Cr1 -0.00157 0.00487 0.00134
Cr2 0.03504 -0.09657 -0.07498
Cr3 -0.00145 0.00036 0.00074
Cr4 -0.00698 -0.00557 -0.00438
Cr5 -0.00101 -0.00191 -0.00043
Cr6 -0.00187 -0.00086 0.00117
Cr7 -0.00243 0.00268 0.00321
Cr8 -0.00125 0.00890 0.00033
Cu1 -0.00082 0.00167 0.00335

O7 moved by -0.00032 -0.00604 0.01373; energy -52326.891293
Li1 -0.00013 0.00127 0.00063
Li2 0.00514 0.00444 -0.00227
Li3 -0.00113 -0.00117 -0.00217
Li4 0.00040 -0.00758 -0.00427
Li5 0.00012 -0.00176 0.00014
Li6 0.00208 0.00317 -0.00218
O1 0.00189 0.00271 0.00381
O2 0.00045 -0.00349 0.00187
O3 -0.00033 -0.00037 0.00053
O4 0.00058 0.00291 0.00025
O5 0.00172 -0.00145 -0.00200
O6 0.01985 0.01832 0.00841
O7 0.21168 -0.03548 -0.41607
O8 0.00000 0.00041 0.00117
O9 -0.00020 -0.00051 0.00113
O10 -0.00320 -0.00084 -0.00118
O11 0.00102 -0.00402 0.00114
O12 0.00202 0.00074 -0.00187
O13 -0.01145 0.00040 -0.00439
O14 0.00031 -0.01420 -0.00535
O15 -0.00066 0.00179 0.00025
O16 0.00682 -0.00316 0.00816
O17 -0.00200 -0.00192 0.00274
O18 -0.01496 -0.01787 0.02612
O19 0.00636 0.00000 0.00465
O20 -0.00141 -0.00134 -0.00110
O21 0.00043 -0.00027 -0.00218
O22 -0.01212 0.00157 0.02778
O23 0.00138 0.00327 0.00301
O24 -0.02017 0.00103 -0.01960
O25 -0.00170 0.00041 0.00251
O26 0.00066 0.00064 -0.00478
O27 -0.00102 0.00450 -0.00320
O28 -0.00143 -0.00015 -0.00070
Na1 -0.00077 0.00205 0.00063
Cr1 -0.00418 0.00216 -0.00444
Cr2 -0.19464 0.03476 0.38297
Cr3 -0.00321 0.00060 -0.00473
Cr4 0.01279 0.00210 0.00750
Cr5 -0.00445 0.00300 -0.01075
Cr6 0.00073 -0.00269 0.00310
Cr7 0.00238 0.00022 -0.01056
Cr8 0.00189 0.00355 0.01255
Cu1 -0.00154 0.00224 0.00278

O7 moved by 0.00032 0.00604 -0.01373; energy -52326.891390
Li1 -0.00127 0.00017 0.00093
Li2 -0.00533 -0.00453 0.00089
Li3 0.00458 -0.00043 0.00173
Li4 -0.00124 0.00711 0.00409
Li5 0.00122 0.00118 0.00103
Li6 -0.00150 -0.00409 0.00130
O1 -0.00218 -0.00347 -0.00383
O2 0.00026 0.00229 -0.00195
O3 0.00050 0.00030 -0.00218
O4 0.00026 0.00120 0.00091
O5 0.00494 -0.00159 -0.00115
O6 -0.01925 -0.01908 -0.01190
O7 -0.19758 0.02792 0.39575
O8 0.00148 -0.00106 -0.00479
O9 0.00205 0.00040 -0.00030
O10 0.00002 -0.00094 0.00013
O11 0.00121 0.00174 -0.00084
O12 -0.00261 0.00073 0.00569
O13 0.01217 -0.00369 0.00661
O14 0.00009 0.01571 0.00591
O15 0.00095 -0.00508 -0.00409
O16 -0.00411 0.00246 -0.00619
O17 -0.00071 0.00132 -0.00255
O18 0.01566 0.01988 -0.02602
O19 -0.00478 0.00009 0.00033
O20 0.00007 -0.00060 -0.00069
O21 -0.00018 -0.00034 -0.00127
O22 0.01297 -0.00059 -0.02822
O23 -0.00456 -0.00594 -0.00409
O24 0.02097 -0.00362 0.01913
O25 0.00210 0.00104 -0.00087
O26 -0.00395 -0.00014 0.00580
O27 0.00002 -0.00320 0.00335
O28 0.00103 0.00144 0.00123
Na1 0.00009 0.00037 0.00068
Cr1 0.00185 0.00358 0.00464
Cr2 0.17827 -0.02787 -0.36051
Cr3 0.00026 -0.00008 0.00390
Cr4 -0.01155 0.00084 -0.01323
Cr5 0.00070 -0.00081 0.00834
Cr6 -0.00115 -0.00100 0.00054
Cr7 -0.00664 0.00523 0.01447
Cr8 0.00303 -0.00669 -0.01191
Cu1 0.00183 -0.00019 -0.00078

O8 moved by 0.01500 0.00000 0.00000; energy -52326.892627
Li1 0.00138 0.00035 0.00165
Li2 -0.00085 -0.00081 -0.00035
Li3 0.00126 -0.00100 -0.00040
Li4 -0.00087 0.00008 -0.00006
Li5 0.00478 0.00494 0.00804
Li6 -0.00020 0.00111 0.00104
O1 -0.00068 0.00056 0.00138
O2 0.01003 -0.00053 0.00309
O3 0.00849 0.00272 0.00067
O4 0.00061 0.00330 -0.00004
O5 0.00312 -0.00276 -0.00101
O6 0.00023 -0.00017 -0.00181
O7 0.00073 -0.00028 -0.00184
O8 -0.19263 0.04208 0.23805
O9 -0.02696 -0.01771 0.00564
O10 0.00108 -0.00097 0.00014
O11 0.00110 -0.00177 0.00034
O12 -0.00001 0.00103 0.00067
O13 0.00048 -0.00078 0.00054
O14 0.00008 0.00045 -0.00005
O15 0.00341 -0.00020 -0.00075
O16 0.00059 0.00272 0.00280
O17 -0.00144 -0.00033 0.00142
O18 0.00112 0.00174 -0.00142
O19 0.03670 -0.00553 -0.00659
O20 -0.00191 -0.00325 -0.00316
O21 0.00271 -0.00018 -0.01076
O22 0.00033 0.00038 0.00041
O23 -0.00109 -0.00138 -0.00053
O24 -0.00137 -0.00139 -0.00085
O25 -0.00377 0.01834 -0.00575
O26 -0.00126 -0.00013 0.00025
O27 -0.00098 0.00110 0.00041
O28 0.00015 -0.00157 -0.00135
Na1 0.00130 0.00173 -0.00056
Cr1 -0.02944 -0.00225 -0.00783
Cr2 -0.00122 -0.00054 0.00390
Cr3 0.19027 -0.04646 -0.23044
Cr4 0.00132 0.00267 -0.00040
Cr5 -0.00045 0.00218 -0.00460
Cr6 -0.00344 -0.00043 0.00721
Cr7 -0.00340 0.00386 0.00079
Cr8 0.00114 -0.00180 0.00116
Cu1 -0.00045 0.00088 0.00096

O8 moved by -0.01500 0.00000 0.00000; energy -52326.892610
Li1 -0.00279 0.00111 -0.00009
Li2 0.00013 -0.00021 -0.00036
Li3 0.00222 -0.00062 -0.00002
Li4 0.00003 -0.00026 0.00023
Li5 -0.00351 -0.00557 -0.00692
Li6 0.00075 -0.00208 -0.00192
O1 0.00042 -0.00128 -0.00139
O2 -0.00951 -0.00082 -0.00315
O3 -0.00838 -0.00279 -0.00249
O4 0.00024 0.00078 0.00121
O5 0.00352 -0.00026 -0.00216
O6 -0.00010 -0.00121 -0.00190
O7 -0.00012 -0.00010 -0.00017
O8 0.19306 -0.04039 -0.23239
O9 0.02846 0.01726 -0.00458
O10 -0.00425 -0.00084 -0.00118
O11 0.00111 -0.00058 -0.00001
O12 -0.00048 0.00046 0.00311
O13 0.00040 -0.00248 0.00168
O14 0.00032 0.00112 0.00059
O15 -0.00323 -0.00304 -0.00307
O16 0.00209 -0.00345 -0.00086
O17 -0.00132 -0.00023 -0.00111
O18 0.00020 0.00070 0.00053
O19 -0.03453 0.00537 0.01113
O20 0.00058 0.00132 0.00138
O21 -0.00242 -0.00044 0.00727
O22 0.00039 0.00061 -0.00059
O23 -0.00208 -0.00125 -0.00053
O24 0.00260 -0.00124 0.00090
O25 0.00417 -0.01670 0.00739
O26 -0.00204 0.00064 0.00081
O27 -0.00001 -0.00007 -0.00016
O28 -0.00052 0.00290 0.00189
Na1 -0.00198 0.00062 0.00192
Cr1 0.02723 0.00796 0.00806
Cr2 -0.00150 0.00118 -0.00039
Cr3 -0.19204 0.04534 0.22062
Cr4 -0.00040 0.00017 -0.00531
Cr5 -0.00330 0.00005 0.00214
Cr6 0.00298 -0.00324 -0.00361
Cr7 -0.00088 0.00159 0.00311
Cr8 0.00375 -0.00122 -0.00065
Cu1 0.00072 0.00117 0.00104

O8 moved by -0.00012 0.01500 0.00000; energy -52326.893142
Li1 -0.00111 0.00063 0.00067
Li2 -0.00024 -0.00059 -0.00030
Li3 0.00196 -0.00060 -0.00008
Li4 -0.00066 -0.00057 -0.00019
Li5 0.00000 0.00816 0.00768
Li6 0.00039 -0.00129 -0.00053
O1 -0.00081 0.00721 0.00278
O2 0.00196 -0.00145 0.00041
O3 -0.00242 -0.00101 -0.00063
O4 0.00037 0.00167 0.00077
O5 0.00134 -0.00120 -0.00193
O6 0.00002 -0.00074 -0.00186
O7 0.00003 -0.00014 -0.00018
O8 0.04406 -0.12278 -0.10126
O9 -0.01388 -0.00033 0.01946
O10 -0.00206 -0.00090 -0.00068
O11 0.00102 -0.00077 0.00004
O12 -0.00034 0.00066 0.00238
O13 0.00031 -0.00104 0.00057
O14 0.00006 0.00013 -0.00028
O15 -0.00063 -0.00369 -0.00331
O16 0.00329 0.01986 -0.00448
O17 -0.00099 -0.00028 -0.00138
O18 0.00044 0.00106 -0.00016
O19 -0.01100 -0.00179 0.00458
O20 -0.00036 -0.00050 -0.00055
O21 -0.00038 -0.00136 -0.00029
O22 0.00039 0.00073 -0.00007
O23 -0.00190 -0.00170 -0.00085
O24 0.00174 -0.00121 0.00033
O25 0.01588 -0.02224 -0.01581
O26 -0.00195 0.00065 0.00044
O27 0.00183 -0.00088 0.00283
O28 -0.00091 0.00307 0.00208
Na1 0.00429 0.01753 -0.00964
Cr1 0.00510 0.00875 0.00199
Cr2 -0.00165 0.00078 0.00083
Cr3 -0.04815 0.10620 0.09320
Cr4 0.00048 -0.00082 -0.00396
Cr5 0.00256 -0.00954 0.00258
Cr6 0.00053 -0.00195 0.00055
Cr7 -0.00023 0.00173 0.00285
Cr8 0.00186 0.00100 -0.00088
Cu1 -0.00028 -0.00040 0.00232

O8 moved by 0.00012 -0.01500 0.00000; energy -52326.893161
Li1 -0.00032 0.00080 0.00083
Li2 -0.00050 -0.00044 -0.00038
Li3 0.00152 -0.00100 -0.00037
Li4 -0.00021 0.00041 0.00038
Li5 0.00132 -0.00836 -0.00575
Li6 0.00018 0.00030 -0.00037
O1 0.00052 -0.00800 -0.00279
O2 -0.00131 0.00026 -0.00052
O3 0.00262 0.00093 -0.00103
O4 0.00047 0.00241 0.00040
O5 0.00516 -0.00183 -0.00125
O6 0.00013 -0.00064 -0.00184
O7 0.00059 -0.00024 -0.00183
O8 -0.04143 0.12024 0.09496
O9 0.01606 0.00040 -0.01918
O10 -0.00109 -0.00090 -0.00036
O11 0.00120 -0.00153 0.00028
O12 -0.00017 0.00082 0.00145
O13 0.00056 -0.00222 0.00165
O14 0.00036 0.00144 0.00082
O15 0.00090 0.00033 -0.00060
O16 -0.00043 -0.02010 0.00634
O17 -0.00176 -0.00025 0.00161
O18 0.00089 0.00137 -0.00071
O19 0.01232 0.00197 0.00025
O20 -0.00096 -0.00140 -0.00119
O21 0.00061 0.00074 -0.00315
O22 0.00033 0.00026 -0.00011
O23 -0.00127 -0.00095 -0.00021
O24 -0.00052 -0.00142 -0.00027
O25 -0.01539 0.02389 0.01708
O26 -0.00136 -0.00013 0.00062
O27 -0.00278 0.00189 -0.00256
O28 0.00052 -0.00171 -0.00151
Na1 -0.00536 -0.01597 0.01181
Cr1 -0.00730 -0.00291 -0.00170
Cr2 -0.00107 -0.00012 0.00265
Cr3 0.04405 -0.10412 -0.09189
Cr4 0.00047 0.00364 -0.00179
Cr5 -0.00614 0.01174 -0.00492
Cr6 -0.00097 -0.00173 0.00300
Cr7 -0.00397 0.00368 0.00109
Cr8 0.00298 -0.00400 0.00135
Cu1 0.00054 0.00244 -0.00030

O8 moved by -0.00032 -0.00604 0.01373; energy -52326.891401
Li1 -0.00419 -0.00022 -0.00227
Li2 -0.00050 0.00024 -0.00008
Li3 0.00217 0.00011 -0.00110
Li4 -0.00118 -0.00119 0.00028
Li5 0.00087 -0.00579 -0.00107
Li6 0.00110 -0.00452 -0.00354
O1 0.00018 -0.00765 -0.00397
O2 -0.00838 0.00207 -0.00501
O3 0.00279 -0.00025 -0.00362
O4 0.00000 -0.00176 0.00251
O5 -0.00010 -0.00130 -0.00268
O6 -0.00079 -0.00064 -0.00042
O7 -0.00055 -0.00003 0.00171
O8 0.19721 -0.03649 -0.39562
O9 0.02037 0.03002 0.01336
O10 -0.00504 -0.00038 -0.00171
O11 0.00116 -0.00011 0.00011
O12 -0.00086 0.00034 0.00430
O13 0.00038 -0.00357 0.00239
O14 0.00136 0.00185 0.00111
O15 -0.00175 -0.00437 -0.00432
O16 0.00008 0.00224 -0.00374
O17 -0.00024 0.00009 -0.00359
O18 -0.00023 0.00093 0.00106
O19 -0.02706 0.00382 -0.01789
O20 0.00195 0.00391 0.00365
O21 -0.00880 0.00008 0.01905
O22 0.00074 0.00054 -0.00074
O23 -0.00183 -0.00181 -0.00024
O24 0.00482 -0.00187 0.00185
O25 -0.01224 -0.01265 0.02711
O26 -0.00276 0.00140 0.00201
O27 0.00581 -0.00154 0.00684
O28 -0.00129 0.00464 0.00287
Na1 -0.00238 -0.00763 0.00932
Cr1 0.01461 0.00492 0.01171
Cr2 -0.00266 0.00163 -0.00326
Cr3 -0.17920 0.03250 0.35343
Cr4 -0.00118 -0.00024 -0.00765
Cr5 0.00041 0.00271 0.00918
Cr6 0.00575 -0.00382 -0.00976
Cr7 -0.00008 0.00163 0.00342
Cr8 0.00094 0.00181 -0.00586
Cu1 0.00058 0.00037 0.00089

O8 moved by 0.00032 0.00604 -0.01373; energy -52326.891389
Li1 0.00284 0.00166 0.00382
Li2 -0.00024 -0.00126 -0.00060
Li3 0.00131 -0.00172 0.00063
Li4 0.00033 0.00103 -0.00007
Li5 0.00049 0.00563 0.00270
Li6 -0.00057 0.00359 0.00267
O1 -0.00044 0.00688 0.00391
O2 0.00915 -0.00327 0.00493
O3 -0.00251 0.00020 0.00192
O4 0.00083 0.00580 -0.00132
O5 0.00679 -0.00176 -0.00047
O6 0.00095 -0.00076 -0.00333
O7 0.00117 -0.00036 -0.00374
O8 -0.20843 0.04406 0.40813
O9 -0.01902 -0.03078 -0.01260
O10 0.00186 -0.00142 0.00065
O11 0.00105 -0.00225 0.00024
O12 0.00036 0.00115 -0.00051
O13 0.00050 0.00031 -0.00017
O14 -0.00094 -0.00027 -0.00056
O15 0.00206 0.00109 0.00047
O16 0.00261 -0.00321 0.00575
O17 -0.00254 -0.00067 0.00391
O18 0.00157 0.00153 -0.00197
O19 0.02915 -0.00375 0.02342
O20 -0.00328 -0.00582 -0.00540
O21 0.00899 -0.00070 -0.02231
O22 -0.00002 0.00044 0.00055
O23 -0.00134 -0.00081 -0.00080
O24 -0.00360 -0.00077 -0.00181
O25 0.01334 0.01454 -0.02655
O26 -0.00056 -0.00091 -0.00090
O27 -0.00678 0.00259 -0.00660
O28 0.00092 -0.00333 -0.00235
Na1 0.00117 0.00865 -0.00708
Cr1 -0.01723 0.00075 -0.01144
Cr2 -0.00008 -0.00097 0.00682
Cr3 0.18905 -0.03869 -0.37142
Cr4 0.00212 0.00311 0.00196
Cr5 -0.00418 -0.00035 -0.01171
Cr6 -0.00619 0.00016 0.01333
Cr7 -0.00424 0.00386 0.00044
Cr8 0.00394 -0.00484 0.00634
Cu1 -0.00040 0.00163 0.00112

O9 moved by 0.01500 0.00000 0.00000; energy -52326.892630
Li1 0.01333 0.00118 0.00591
Li2 -0.00089 -0.00018 -0.00053
Li3 0.00068 -0.00066 0.00002
Li4 -0.00056 -0.00051 0.00004
Li5 0.00089 -0.00186 -0.00190
Li6 0.00744 -0.00516 -0.00477
O1 -0.00176 0.00100 0.00014
O2 0.00029 -0.00138 0.00076
O3 0.01449 -0.00348 -0.01148
O4 0.00050 0.00333 -0.00035
O5 0.00137 -0.00076 -0.00216
O6 0.00037 -0.00019 -0.00193
O7 0.00098 -0.00029 -0.00226
O8 -0.02707 -0.01568 0.01247
O9 -0.19180 -0.18481 -0.12669
O10 0.00242 -0.00105 0.00062
O11 0.00467 0.00491 -0.00278
O12 -0.00015 -0.00168 0.00926
O13 0.00095 -0.00255 0.00192
O14 0.00035 0.00079 0.00061
O15 0.00112 -0.00151 -0.00198
O16 0.00102 0.00210 0.00056
O17 -0.00196 -0.00007 0.00007
O18 0.00265 0.00268 -0.00606
O19 0.03462 0.01276 0.01962
O20 0.00127 0.00796 0.00787
O21 -0.00137 -0.00019 0.00139
O22 0.00096 0.00019 -0.00104
O23 -0.00114 -0.00002 0.00005
O24 -0.00321 -0.00181 -0.00098
O25 -0.00208 0.01375 -0.01413
O26 -0.00149 0.00020 0.00048
O27 -0.00026 0.00032 0.00069
O28 -0.00046 0.00155 0.00101
Na1 0.00042 0.00284 0.00120
Cr1 -0.01945 -0.00019 0.00668
Cr2 -0.00009 -0.00188 0.00464
Cr3 0.16312 0.18220 0.10853
Cr4 0.00464 0.00352 -0.00802
Cr5 0.00154 -0.00513 -0.00021
Cr6 -0.00292 -0.00561 -0.00275
Cr7 -0.00307 -0.00304 0.00500
Cr8 0.00016 -0.00191 -0.00060
Cu1 -0.00056 0.00029 0.00109

O9 moved by -0.01500 0.00000 0.00000; energy -52326.892589
Li1 -0.01690 0.00003 -0.00549
Li2 0.00017 -0.00084 -0.00018
Li3 0.00280 -0.00097 -0.00045
Li4 -0.00028 0.00032 0.00013
Li5 0.00043 0.00132 0.00311
Li6 -0.00688 0.00394 0.00367
O1 0.00150 -0.00170 -0.00019
O2 0.00042 0.00009 -0.00080
O3 -0.01450 0.00353 0.00984
O4 0.00034 0.00076 0.00153
O5 0.00528 -0.00227 -0.00099
O6 -0.00024 -0.00121 -0.00180
O7 -0.00037 -0.00009 0.00026
O8 0.02834 0.01470 -0.01591
O9 0.19633 0.17920 0.12510
O10 -0.00559 -0.00076 -0.00167
O11 -0.00251 -0.00735 0.00316
O12 -0.00034 0.00319 -0.00553
O13 -0.00007 -0.00070 0.00030
O14 0.00006 0.00080 -0.00004
O15 -0.00082 -0.00173 -0.00184
O16 0.00166 -0.00276 0.00134
O17 -0.00081 -0.00051 0.00020
O18 -0.00132 -0.00027 0.00514
O19 -0.03234 -0.01241 -0.01421
O20 -0.00253 -0.00982 -0.00956
O21 0.00162 -0.00043 -0.00483
O22 -0.00024 0.00081 0.00085
O23 -0.00206 -0.00263 -0.00114
O24 0.00447 -0.00082 0.00104
O25 0.00253 -0.01233 0.01571
O26 -0.00182 0.00032 0.00059
O27 -0.00071 0.00068 -0.00043
O28 0.00009 -0.00024 -0.00047
Na1 -0.00113 -0.00042 0.00011
Cr1 0.01703 0.00598 -0.00653
Cr2 -0.00261 0.00259 -0.00117
Cr3 -0.16680 -0.17569 -0.10617
Cr4 -0.00376 -0.00069 0.00233
Cr5 -0.00527 0.00728 -0.00219
Cr6 0.00246 0.00193 0.00633
Cr7 -0.00120 0.00858 -0.00111
Cr8 0.00472 -0.00112 0.00105
Cu1 0.00083 0.00173 0.00094

O9 moved by -0.00012 0.01500 0.00000; energy -52326.891242
Li1 -0.01035 0.00293 -0.00347
Li2 -0.00036 0.00029 -0.00070
Li3 0.00154 -0.00169 0.00099
Li4 0.00004 -0.00121 -0.00023
Li5 0.00097 -0.00334 -0.00353
Li6 0.00546 -0.00573 -0.00806
O1 -0.00241 0.01000 -0.00266
O2 0.00119 -0.00297 0.00099
O3 -0.00054 -0.00067 -0.00404
O4 0.00071 0.00548 -0.00180
O5 0.00537 -0.00004 -0.00174
O6 -0.00051 -0.00195 -0.00363
O7 0.00030 0.00009 -0.00135
O8 -0.01679 -0.00081 0.03094
O9 -0.18661 -0.38052 -0.21280
O10 0.00533 -0.00119 0.00159
O11 0.00424 0.00419 -0.00307
O12 -0.00043 -0.00067 0.00451
O13 0.00075 -0.00204 0.00155
O14 0.00023 0.00063 0.00080
O15 0.00046 -0.00017 -0.00126
O16 0.00005 0.00584 -0.00125
O17 -0.00303 0.00954 -0.00266
O18 -0.00253 -0.00645 0.00598
O19 0.02678 -0.01755 0.00371
O20 0.00853 0.01543 0.01789
O21 -0.00260 -0.00028 0.00388
O22 0.00029 0.00024 -0.00074
O23 -0.00055 0.00097 0.00033
O24 -0.00139 -0.00125 -0.00048
O25 0.01174 0.02918 -0.00364
O26 -0.00274 -0.00013 0.00327
O27 0.00006 0.00057 0.00142
O28 -0.00010 0.00085 0.00069
Na1 -0.00031 0.00414 0.00104
Cr1 -0.01217 0.00008 -0.00056
Cr2 0.00119 0.00629 0.00033
Cr3 0.17825 0.35950 0.18630
Cr4 0.00226 0.00306 -0.00537
Cr5 -0.00161 -0.01670 0.00265
Cr6 -0.00547 -0.00974 -0.00647
Cr7 -0.00505 -0.00365 0.00432
Cr8 -0.00052 -0.00217 -0.00308
Cu1 0.00032 0.00165 -0.00056

O9 moved by 0.00012 -0.01500 0.00000; energy -52326.891324
Li1 0.00884 -0.00160 0.00499
Li2 -0.00038 -0.00131 -0.00001
Li3 0.00193 0.00011 -0.00142
Li4 -0.00091 0.00103 0.00039
Li5 0.00038 0.00273 0.00467
Li6 -0.00458 0.00427 0.00677
O1 0.00219 -0.01070 0.00273
O2 -0.00050 0.00176 -0.00106
O3 0.00089 0.00056 0.00222
O4 0.00013 -0.00143 0.00299
O5 0.00117 -0.00299 -0.00142
O6 0.00064 0.00058 -0.00007
O7 0.00030 -0.00046 -0.00062
O8 0.01773 -0.00005 -0.03401
O9 0.17458 0.36419 0.19932
O10 -0.00849 -0.00061 -0.00264
O11 -0.00202 -0.00648 0.00338
O12 -0.00007 0.00212 -0.00056
O13 0.00015 -0.00125 0.00070
O14 0.00019 0.00093 -0.00025
O15 -0.00017 -0.00315 -0.00260
O16 0.00263 -0.00650 0.00316
O17 0.00037 -0.01024 0.00293
O18 0.00374 0.00879 -0.00665
O19 -0.02473 0.01713 0.00113
O20 -0.00988 -0.01733 -0.01976
O21 0.00285 -0.00034 -0.00732
O22 0.00043 0.00075 0.00057
O23 -0.00260 -0.00361 -0.00140
O24 0.00257 -0.00140 0.00053
O25 -0.01071 -0.02653 0.00505
O26 -0.00057 0.00062 -0.00216
O27 -0.00101 0.00044 -0.00114
O28 -0.00029 0.00051 -0.00012
Na1 -0.00037 -0.00168 0.00029
Cr1 0.00961 0.00556 0.00085
Cr2 -0.00385 -0.00552 0.00304
Cr3 -0.16788 -0.34226 -0.17262
Cr4 -0.00127 -0.00018 -0.00049
Cr5 -0.00209 0.01888 -0.00513
Cr6 0.00499 0.00604 0.01001
Cr7 0.00082 0.00906 -0.00040
Cr8 0.00538 -0.00084 0.00353
Cu1 -0.00013 0.00036 0.00262

O9 moved by -0.00032 -0.00604 0.01373; energy -52326.893451
Li1 0.00363 -0.00076 0.00550
Li2 -0.00067 -0.00043 -0.00103
Li3 0.00114 -0.00032 0.00034
Li4 -0.00077 -0.00009 -0.00058
Li5 0.00111 -0.00024 -0.00070
Li6 0.00093 -0.00325 0.00179
O1 0.00100 -0.00933 0.00319
O2 0.00023 0.00011 0.00000
O3 0.00337 -0.00015 -0.00418
O4 0.00062 0.00301 -0.00027
O5 0.00122 -0.00173 -0.00190
O6 -0.00082 -0.00077 -0.00192
O7 -0.00019 0.00033 0.00014
O8 0.01318 0.01818 0.00563
O9 -0.03619 -0.03423 -0.10561
O10 0.00114 -0.00098 0.00021
O11 0.00101 -0.00033 -0.00080
O12 0.00078 -0.00112 0.00806
O13 0.00097 -0.00264 0.00219
O14 0.00039 0.00065 0.00049
O15 0.00057 -0.00184 -0.00174
O16 0.00198 -0.00087 0.00119
O17 0.00024 -0.00077 -0.00177
O18 -0.00579 -0.00429 0.00878
O19 0.01104 0.00433 0.00439
O20 0.00289 0.00760 0.00516
O21 -0.00067 -0.00025 -0.00043
O22 0.00035 0.00044 0.00022
O23 -0.00135 -0.00155 -0.00084
O24 -0.00134 -0.00134 -0.00013
O25 -0.01379 -0.01103 -0.02867
O26 -0.00166 -0.00002 0.00094
O27 -0.00052 0.00051 0.00047
O28 -0.00040 0.00121 0.00099
Na1 0.00039 0.00128 -0.00193
Cr1 -0.00516 0.00184 0.00198
Cr2 0.00161 0.00520 -0.00268
Cr3 0.01953 0.02416 0.10732
Cr4 0.00287 0.00352 -0.00828
Cr5 -0.00141 0.00625 0.00255
Cr6 -0.00210 -0.00400 -0.00046
Cr7 -0.00105 0.00233 0.00278
Cr8 0.00108 -0.00211 -0.00045
Cu1 0.00062 0.00345 0.00009

O9 moved by 0.00032 0.00604 -0.01373; energy -52326.893433
Li1 -0.00505 0.00215 -0.00386
Li2 -0.00006 -0.00061 0.00035
Li3 0.00235 -0.00129 -0.00080
Li4 -0.00010 -0.00006 0.00078
Li5 0.00023 -0.00029 0.00192
Li6 -0.00040 0.00228 -0.00263
O1 -0.00121 0.00839 -0.00307
O2 0.00048 -0.00132 -0.00008
O3 -0.00318 0.00007 0.00257
O4 0.00022 0.00107 0.00145
O5 0.00536 -0.00131 -0.00126
O6 0.00099 -0.00063 -0.00179
O7 0.00081 -0.00072 -0.00218
O8 -0.01144 -0.01832 -0.00929
O9 0.03939 0.03579 0.10856
O10 -0.00432 -0.00083 -0.00126
O11 0.00119 -0.00202 0.00114
O12 -0.00134 0.00265 -0.00439
O13 -0.00010 -0.00058 0.00000
O14 0.00003 0.00092 0.00006
O15 -0.00029 -0.00149 -0.00213
O16 0.00072 0.00018 0.00073
O17 -0.00298 0.00019 0.00205
O18 0.00727 0.00678 -0.00979
O19 -0.00958 -0.00414 0.00052
O20 -0.00426 -0.00964 -0.00696
O21 0.00094 -0.00037 -0.00305
O22 0.00038 0.00055 -0.00041
O23 -0.00183 -0.00109 -0.00022
O24 0.00257 -0.00130 0.00020
O25 0.01434 0.01291 0.03036
O26 -0.00164 0.00053 0.00012
O27 -0.00045 0.00051 -0.00022
O28 0.00002 0.00009 -0.00046
Na1 -0.00107 0.00112 0.00325
Cr1 0.00290 0.00397 -0.00177
Cr2 -0.00435 -0.00459 0.00621
Cr3 -0.02418 -0.02597 -0.11044
Cr4 -0.00196 -0.00072 0.00265
Cr5 -0.00228 -0.00404 -0.00492
Cr6 0.00166 0.00036 0.00409
Cr7 -0.00320 0.00314 0.00112
Cr8 0.00379 -0.00091 0.00095
Cu1 -0.00038 -0.00142 0.00194

O10 moved by 0.01500 0.00000 0.00000; energy -52326.890211
Li1 0.00371 -0.00682 -0.00768
Li2 0.00509 -0.00570 -0.00312
Li3 0.00911 0.00686 -0.00608
Li4 0.00345 0.00473 -0.00548
Li5 -0.01250 -0.00531 0.00425
Li6 -0.01418 0.00045 -0.00153
O1 0.00091 -0.00151 -0.00099
O2 -0.00314 -0.00035 -0.00059
O3 -0.00215 -0.00067 0.00342
O4 -0.01162 -0.04358 0.02398
O5 0.00706 -0.00082 0.00044
O6 -0.00227 -0.00166 -0.00541
O7 0.00011 -0.00150 -0.00331
O8 0.00342 -0.00080 -0.00581
O9 0.00495 0.00690 0.00656
O10 -0.51247 0.00823 -0.11947
O11 -0.00210 -0.00562 0.00603
O12 -0.00011 0.00147 -0.00228
O13 -0.00171 -0.00330 -0.00112
O14 -0.00892 0.03270 0.01995
O15 -0.00228 -0.00014 0.00077
O16 0.00283 -0.00211 0.00291
O17 0.00060 -0.00096 -0.00006
O18 0.00346 -0.00074 -0.00221
O19 0.00009 -0.00066 0.00308
O20 0.03068 0.03226 0.03739
O21 0.04480 -0.00829 -0.04409
O22 -0.00104 0.00109 0.00251
O23 -0.00507 -0.00031 0.00150
O24 0.01669 -0.00203 0.00226
O25 -0.00031 -0.00177 0.00190
O26 0.03351 0.00418 -0.03092
O27 0.03063 -0.02233 0.02792
O28 0.00193 0.00856 0.00019
Na1 -0.00372 0.00621 0.00661
Cr1 0.00390 0.00130 -0.00415
Cr2 -0.01105 0.00516 0.00536
Cr3 -0.00447 -0.00232 -0.00261
Cr4 -0.00854 -0.00409 0.00021
Cr5 -0.00539 0.00215 -0.00340
Cr6 0.20578 -0.06970 0.05231
Cr7 0.00072 0.00588 -0.00660
Cr8 0.19983 0.05985 0.04473
Cu1 -0.00023 0.00510 0.00265

O10 moved by -0.01500 0.00000 0.00000; energy -52326.890254
Li1 -0.00497 0.00824 0.00924
Li2 -0.00591 0.00477 0.00250
Li3 -0.00556 -0.00839 0.00557
Li4 -0.00448 -0.00490 0.00564
Li5 0.01395 0.00463 -0.00293
Li6 0.01462 -0.00153 0.00055
O1 -0.00119 0.00074 0.00094
O2 0.00384 -0.00082 0.00046
O3 0.00229 0.00059 -0.00505
O4 0.01148 0.04628 -0.02212
O5 -0.00055 -0.00220 -0.00361
O6 0.00244 0.00027 0.00172
O7 0.00056 0.00106 0.00134
O8 -0.00191 0.00013 0.00202
O9 -0.00307 -0.00698 -0.00571
O10 0.50997 0.00595 0.11791
O11 0.00431 0.00340 -0.00588
O12 -0.00049 -0.00006 0.00610
O13 0.00259 0.00001 0.00334
O14 0.01026 -0.03247 -0.02019
O15 0.00260 -0.00307 -0.00448
O16 -0.00016 0.00150 -0.00106
O17 -0.00336 0.00039 0.00042
O18 -0.00206 0.00317 0.00135
O19 0.00153 0.00076 0.00188
O20 -0.03128 -0.03330 -0.03812
O21 -0.04345 0.00741 0.03954
O22 0.00178 -0.00011 -0.00271
O23 0.00191 -0.00232 -0.00252
O24 -0.01545 -0.00069 -0.00220
O25 0.00079 0.00325 -0.00030
O26 -0.03781 -0.00432 0.03351
O27 -0.03243 0.02422 -0.02853
O28 -0.00239 -0.00731 0.00031
Na1 0.00311 -0.00372 -0.00522
Cr1 -0.00624 0.00431 0.00433
Cr2 0.00821 -0.00440 -0.00196
Cr3 0.00146 0.00283 0.00193
Cr4 0.00959 0.00712 -0.00589
Cr5 0.00176 0.00002 0.00102
Cr6 -0.18688 0.05893 -0.04289
Cr7 -0.00493 -0.00057 0.01058
Cr8 -0.21490 -0.07012 -0.04989
Cu1 0.00039 -0.00269 -0.00093

O10 moved by -0.00012 0.01500 0.00000; energy -52326.892989
Li1 -0.00275 0.00114 -0.00011
Li2 0.00010 -0.00145 -0.00068
Li3 0.00125 -0.00205 0.00026
Li4 0.00180 -0.00007 0.00124
Li5 -0.00047 0.00074 0.00000
Li6 0.00182 0.00027 0.00006
O1 -0.00008 -0.00031 -0.00004
O2 0.00064 -0.00104 0.00041
O3 0.00021 0.00010 -0.00072
O4 -0.01741 0.00730 -0.00638
O5 0.00394 -0.00153 -0.00163
O6 0.00077 -0.00001 -0.00179
O7 -0.00076 -0.00002 -0.00089
O8 0.00066 -0.00032 -0.00122
O9 0.00076 -0.00041 0.00015
O10 0.00349 -0.14292 0.00531
O11 0.00166 -0.00221 0.00126
O12 0.00118 0.00150 0.00208
O13 -0.00018 -0.00018 0.00042
O14 0.01608 0.00413 0.00540
O15 -0.00019 -0.00293 -0.00339
O16 0.00144 -0.00054 0.00112
O17 -0.00143 -0.00017 -0.00034
O18 -0.00077 0.00353 -0.00127
O19 -0.00012 0.00003 0.00240
O20 0.00917 -0.01876 -0.00623
O21 -0.00461 -0.00280 0.00364
O22 0.00031 0.00059 -0.00039
O23 -0.00164 -0.00161 -0.00088
O24 0.00167 -0.00070 0.00026
O25 -0.00005 0.00054 0.00102
O26 0.00243 -0.00171 -0.00343
O27 -0.01203 -0.01742 0.00424
O28 0.00174 0.00355 0.00084
Na1 -0.00050 0.00052 0.00013
Cr1 -0.00095 0.00452 0.00011
Cr2 -0.00085 -0.00288 0.00219
Cr3 -0.00078 0.00030 -0.00076
Cr4 -0.00110 -0.00341 -0.00344
Cr5 -0.00226 0.00106 -0.00079
Cr6 -0.09706 0.08604 -0.02361
Cr7 -0.00249 0.00404 0.00220
Cr8 0.09711 0.08466 0.02182
Cu1 0.00025 0.00089 0.00149

O10 moved by 0.00012 -0.01500 0.00000; energy -52326.893024
Li1 0.00133 0.00031 0.00163
Li2 -0.00084 0.00041 0.00000
Li3 0.00222 0.00043 -0.00072
Li4 -0.00264 -0.00010 -0.00102
Li5 0.00181 -0.00128 0.00119
Li6 -0.00125 -0.00121 -0.00094
O1 -0.00019 -0.00044 0.00002
O2 0.00006 -0.00017 -0.00049
O3 -0.00005 -0.00016 -0.00092
O4 0.01864 -0.00339 0.00777
O5 0.00266 -0.00149 -0.00154
O6 -0.00062 -0.00138 -0.00192
O7 0.00136 -0.00035 -0.00112
O8 0.00082 -0.00032 -0.00241
O9 0.00111 0.00027 0.00066
O10 -0.00685 0.13931 -0.00651
O11 0.00055 -0.00014 -0.00093
O12 -0.00165 0.00001 0.00172
O13 0.00106 -0.00306 0.00179
O14 -0.01600 -0.00269 -0.00502
O15 0.00048 -0.00041 -0.00048
O16 0.00125 -0.00012 0.00078
O17 -0.00133 -0.00038 0.00062
O18 0.00208 -0.00107 0.00039
O19 0.00168 0.00006 0.00257
O20 -0.01066 0.01691 0.00448
O21 0.00480 0.00224 -0.00709
O22 0.00042 0.00040 0.00019
O23 -0.00154 -0.00102 -0.00019
O24 -0.00046 -0.00193 -0.00021
O25 0.00048 0.00089 0.00062
O26 -0.00570 0.00225 0.00450
O27 0.01121 0.01855 -0.00401
O28 -0.00209 -0.00221 -0.00029
Na1 -0.00018 0.00189 0.00119
Cr1 -0.00138 0.00126 0.00009
Cr2 -0.00185 0.00351 0.00131
Cr3 -0.00216 0.00026 -0.00003
Cr4 0.00202 0.00624 -0.00227
Cr5 -0.00142 0.00111 -0.00160
Cr6 0.09859 -0.08879 0.02772
Cr7 -0.00177 0.00141 0.00173
Cr8 -0.09407 -0.08684 -0.02174
Cu1 0.00003 0.00121 0.00050

O10 moved by -0.00032 -0.00604 0.01373; energy -52326.893324
Li1 0.00016 -0.00204 -0.00128
Li2 0.00039 -0.00186 -0.00091
Li3 0.00348 0.00218 -0.00205
Li4 -0.00161 0.00187 -0.00207
Li5 -0.00121 -0.00202 0.00177
Li6 -0.00295 -0.00073 -0.00117
O1 0.00005 -0.00047 -0.00011
O2 -0.00064 -0.00002 -0.00044
O3 -0.00095 -0.00034 0.00116
O4 0.01581 -0.01347 0.00740
O5 0.00463 -0.00147 -0.00079
O6 -0.00075 -0.00138 -0.00269
O7 0.00104 -0.00060 -0.00182
O8 0.00132 -0.00046 -0.00320
O9 0.00195 0.00185 0.00198
O10 -0.10126 0.06011 -0.08374
O11 0.00047 -0.00323 0.00417
O12 -0.00023 0.00071 0.00030
O13 0.00018 -0.00250 0.00088
O14 0.00282 0.00854 0.00068
O15 -0.00010 0.00064 0.00259
O16 0.00166 -0.00074 0.00131
O17 -0.00105 -0.00055 0.00028
O18 0.00127 0.00161 -0.00115
O19 0.00217 0.00006 0.00305
O20 0.01130 0.00801 0.00756
O21 -0.00369 0.00436 -0.02729
O22 -0.00032 0.00072 0.00152
O23 -0.00256 -0.00113 -0.00002
O24 0.00295 -0.00194 0.00010
O25 0.00022 0.00005 0.00114
O26 -0.01213 -0.00398 -0.01497
O27 0.01840 0.00822 0.00161
O28 -0.00137 -0.00049 -0.00039
Na1 -0.00066 0.00252 0.00216
Cr1 -0.00017 -0.00055 -0.00351
Cr2 -0.00349 0.00157 0.00358
Cr3 -0.00294 -0.00014 -0.00107
Cr4 -0.00073 0.00362 -0.00043
Cr5 -0.00268 0.00121 -0.00222
Cr6 0.07617 -0.04959 0.06806
Cr7 -0.00132 0.00510 -0.00271
Cr8 -0.00425 -0.02626 0.04252
Cu1 0.00059 0.00301 0.00026

O10 moved by 0.00032 0.00604 -0.01373; energy -52326.893323
Li1 -0.00156 0.00348 0.00281
Li2 -0.00112 0.00082 0.00022
Li3 0.00002 -0.00377 0.00159
Li4 0.00078 -0.00204 0.00227
Li5 0.00252 0.00146 -0.00058
Li6 0.00347 -0.00022 0.00028
O1 -0.00033 -0.00027 0.00008
O2 0.00134 -0.00120 0.00036
O3 0.00113 0.00027 -0.00281
O4 -0.01451 0.01717 -0.00612
O5 0.00198 -0.00155 -0.00237
O6 0.00088 -0.00002 -0.00103
O7 -0.00043 0.00022 -0.00021
O8 0.00017 -0.00019 -0.00045
O9 -0.00008 -0.00197 -0.00116
O10 0.09462 -0.06257 0.08304
O11 0.00174 0.00089 -0.00380
O12 -0.00027 0.00077 0.00350
O13 0.00070 -0.00076 0.00133
O14 -0.00241 -0.00695 -0.00003
O15 0.00039 -0.00398 -0.00654
O16 0.00104 0.00007 0.00060
O17 -0.00172 0.00000 0.00002
O18 0.00007 0.00082 0.00026
O19 -0.00064 0.00002 0.00191
O20 -0.01246 -0.00988 -0.00929
O21 0.00387 -0.00495 0.02360
O22 0.00105 0.00027 -0.00171
O23 -0.00063 -0.00151 -0.00106
O24 -0.00171 -0.00069 -0.00005
O25 0.00021 0.00137 0.00051
O26 0.00874 0.00442 0.01602
O27 -0.01962 -0.00735 -0.00126
O28 0.00101 0.00184 0.00094
Na1 -0.00003 -0.00009 -0.00084
Cr1 -0.00213 0.00637 0.00375
Cr2 0.00077 -0.00090 -0.00007
Cr3 -0.00001 0.00070 0.00028
Cr4 0.00166 -0.00078 -0.00528
Cr5 -0.00101 0.00097 -0.00018
Cr6 -0.07524 0.04597 -0.06498
Cr7 -0.00294 0.00036 0.00659
Cr8 0.01096 0.02424 -0.04183
Cu1 -0.00029 -0.00086 0.00170

O11 moved by 0.01500 0.00000 0.00000; energy -52326.893618
Li1 0.00874 0.00983 -0.00389
Li2 0.00007 -0.00005 0.00008
Li3 0.00240 -0.00063 -0.00098
Li4 -0.00113 -0.00081 0.00040
Li5 0.00044 -0.00052 0.00072
Li6 -0.00259 -0.00053 -0.00128
O1 0.00049 -0.00116 -0.00012
O2 -0.00130 0.00110 -0.00058
O3 -0.00116 0.00108 -0.00036
O4 0.00043 0.00120 0.00066
O5 -0.00060 -0.01961 0.00946
O6 -0.00015 -0.00095 -0.00211
O7 0.00041 -0.00024 -0.00115
O8 0.00073 -0.00042 -0.00180
O9 0.00457 0.00313 0.00179
O10 -0.00480 -0.00037 -0.00107
O11 -0.06087 -0.02322 0.01822
O12 -0.00008 0.00128 0.00070
O13 0.00029 -0.00179 0.00100
O14 0.00012 0.00078 0.00027
O15 0.00000 -0.00032 -0.00149
O16 0.00218 -0.00044 0.00134
O17 0.00184 0.00084 -0.00170
O18 0.00106 0.00026 0.00040
O19 0.00243 -0.00174 0.00195
O20 0.00307 -0.00389 -0.00922
O21 0.00079 -0.00055 -0.00338
O22 -0.00421 0.01905 -0.00894
O23 -0.00478 0.01171 -0.00890
O24 0.00200 -0.00134 0.00035
O25 0.00025 0.00086 0.00068
O26 -0.00168 0.00067 0.00156
O27 -0.00032 0.00054 0.00015
O28 -0.00021 0.00084 0.00026
Na1 -0.00064 0.00128 0.00039
Cr1 0.00097 0.00264 0.00116
Cr2 -0.00198 0.00136 0.00130
Cr3 -0.00433 -0.00159 -0.00196
Cr4 -0.00044 0.00107 -0.00217
Cr5 -0.01031 0.00105 0.00001
Cr6 0.00312 0.00081 0.00642
Cr7 0.06156 -0.00032 0.00216
Cr8 0.00413 -0.00112 -0.00068
Cu1 -0.00055 0.00022 0.00034

O11 moved by -0.01500 0.00000 0.00000; energy -52326.893588
Li1 -0.00993 -0.00786 0.00515
Li2 -0.00081 -0.00096 -0.00074
Li3 0.00110 -0.00099 0.00051
Li4 0.00024 0.00061 -0.00019
Li5 0.00090 -0.00004 0.00047
Li6 0.00317 -0.00043 0.00042
O1 -0.00076 0.00043 0.00011
O2 0.00199 -0.00231 0.00049
O3 0.00132 -0.00114 -0.00129
O4 0.00041 0.00285 0.00054
O5 0.00745 0.01618 -0.01233
O6 0.00030 -0.00042 -0.00159
O7 0.00021 -0.00014 -0.00089
O8 0.00074 -0.00024 -0.00184
O9 -0.00262 -0.00319 -0.00096
O10 0.00162 -0.00143 0.00001
O11 0.06235 0.01627 -0.01501
O12 -0.00042 0.00021 0.00308
O13 0.00059 -0.00147 0.00121
O14 0.00030 0.00078 0.00027
O15 0.00029 -0.00297 -0.00238
O16 0.00055 -0.00025 0.00060
O17 -0.00463 -0.00143 0.00200
O18 0.00027 0.00223 -0.00131
O19 -0.00087 0.00187 0.00304
O20 -0.00430 0.00190 0.00724
O21 -0.00054 -0.00007 -0.00010
O22 0.00526 -0.01838 0.00877
O23 0.00185 -0.01439 0.00806
O24 -0.00079 -0.00129 -0.00030
O25 0.00018 0.00057 0.00095
O26 -0.00163 -0.00017 -0.00049
O27 -0.00065 0.00048 0.00010
O28 -0.00017 0.00048 0.00029
Na1 -0.00004 0.00114 0.00092
Cr1 -0.00331 0.00305 -0.00096
Cr2 -0.00075 -0.00075 0.00222
Cr3 0.00137 0.00209 0.00115
Cr4 0.00138 0.00176 -0.00353
Cr5 0.00652 0.00113 -0.00248
Cr6 -0.00354 -0.00441 -0.00278
Cr7 -0.06623 0.01063 -0.00124
Cr8 0.00074 -0.00189 0.00118
Cu1 0.00086 0.00191 0.00166

O11 moved by -0.00012 0.01500 0.00000; energy -52326.890273
Li1 0.00006 0.00409 -0.00008
Li2 0.00099 0.00392 0.00259
Li3 0.00381 -0.00450 -0.00201
Li4 -0.00144 -0.00444 0.00309
Li5 0.00019 -0.00182 0.00167
Li6 0.00192 0.00054 0.00023
O1 0.00074 -0.00355 -0.00103
O2 -0.00151 0.00569 0.00574
O3 -0.00180 0.01230 0.00536
O4 -0.00029 -0.00163 0.00318
O5 -0.03449 0.00160 -0.01259
O6 0.00071 0.00022 -0.00137
O7 0.00141 -0.00070 -0.00432
O8 0.00015 0.00005 -0.00050
O9 0.00702 0.00526 0.00381
O10 -0.00602 -0.00197 -0.00330
O11 -0.01803 -0.49993 0.25980
O12 0.00246 0.00351 -0.00406
O13 -0.00071 -0.00136 -0.00022
O14 0.00006 0.00061 0.00038
O15 -0.00149 0.00652 0.00105
O16 0.00163 0.00139 -0.00006
O17 -0.00208 -0.00279 0.00446
O18 0.00009 0.00669 -0.00489
O19 -0.00754 0.00322 0.00242
O20 0.00110 -0.00678 -0.00787
O21 0.00090 -0.00049 -0.00325
O22 0.02061 -0.02371 -0.03161
O23 0.00943 0.03573 0.00951
O24 0.00361 -0.00121 0.00056
O25 0.00007 0.00252 -0.00016
O26 -0.00188 -0.00029 0.00117
O27 -0.00061 0.00079 -0.00002
O28 0.00013 0.00003 -0.00074
Na1 -0.00145 0.00222 0.00001
Cr1 0.00765 -0.01502 -0.01050
Cr2 -0.00342 -0.00349 0.00604
Cr3 0.00135 -0.00747 -0.00244
Cr4 -0.00267 0.00004 0.00234
Cr5 0.00865 0.00688 -0.00124
Cr6 0.00157 0.00635 0.00763
Cr7 0.00399 0.46844 -0.22921
Cr8 0.00662 0.00018 0.00101
Cu1 -0.00150 0.00234 -0.00057

O11 moved by 0.00012 -0.01500 0.00000; energy -52326.890164
Li1 -0.00048 -0.00160 0.00088
Li2 -0.00174 -0.00501 -0.00334
Li3 -0.00037 0.00288 0.00160
Li4 0.00061 0.00432 -0.00296
Li5 0.00116 0.00128 -0.00050
Li6 -0.00139 -0.00148 -0.00112
O1 -0.00104 0.00281 0.00101
O2 0.00228 -0.00694 -0.00571
O3 0.00202 -0.01216 -0.00697
O4 0.00112 0.00575 -0.00198
O5 0.04180 -0.00447 0.00949
O6 -0.00057 -0.00162 -0.00237
O7 -0.00082 0.00033 0.00237
O8 0.00133 -0.00070 -0.00314
O9 -0.00518 -0.00545 -0.00303
O10 0.00295 0.00017 0.00234
O11 0.02011 0.52645 -0.28152
O12 -0.00296 -0.00202 0.00786
O13 0.00161 -0.00189 0.00246
O14 0.00035 0.00100 0.00019
O15 0.00177 -0.00985 -0.00490
O16 0.00105 -0.00207 0.00198
O17 -0.00061 0.00227 -0.00428
O18 0.00124 -0.00429 0.00403
O19 0.00895 -0.00311 0.00254
O20 -0.00254 0.00488 0.00630
O21 -0.00068 -0.00012 -0.00015
O22 -0.02060 0.02584 0.03215
O23 -0.01318 -0.03969 -0.01091
O24 -0.00241 -0.00141 -0.00051
O25 0.00035 -0.00107 0.00178
O26 -0.00144 0.00080 -0.00007
O27 -0.00035 0.00021 0.00029
O28 -0.00051 0.00128 0.00128
Na1 0.00077 0.00020 0.00130
Cr1 -0.00992 0.02080 0.01058
Cr2 0.00074 0.00416 -0.00258
Cr3 -0.00423 0.00805 0.00169
Cr4 0.00361 0.00281 -0.00806
Cr5 -0.01242 -0.00477 -0.00105
Cr6 -0.00197 -0.01010 -0.00431
Cr7 -0.00851 -0.49294 0.25540
Cr8 -0.00182 -0.00323 -0.00064
Cu1 0.00192 -0.00027 0.00262

O11 moved by -0.00032 -0.00604 0.01373; energy -52326.890411
Li1 -0.00001 -0.00001 0.00300
Li2 -0.00110 -0.00418 -0.00374
Li3 -0.00063 0.00182 0.00228
Li4 0.00090 0.00378 -0.00337
Li5 0.00117 0.00136 -0.00108
Li6 -0.00153 -0.00086 -0.00062
O1 -0.00059 0.00195 0.00089
O2 0.00050 -0.00029 -0.00064
O3 0.00245 -0.00810 -0.00664
O4 0.00056 0.00645 -0.00104
O5 0.03767 -0.00752 0.00521
O6 -0.00057 -0.00196 -0.00280
O7 -0.00052 0.00040 0.00150
O8 0.00114 -0.00059 -0.00247
O9 -0.00436 -0.00530 -0.00336
O10 0.00577 0.00055 0.00517
O11 0.02524 0.46893 -0.33090
O12 -0.00308 -0.00219 0.00781
O13 0.00156 -0.00193 0.00268
O14 0.00014 0.00156 0.00081
O15 0.00137 -0.00742 -0.00398
O16 0.00111 -0.00178 0.00203
O17 -0.00065 0.00240 -0.00417
O18 0.00134 -0.00514 0.00446
O19 0.00498 -0.00211 0.00217
O20 -0.00766 0.00561 0.01183
O21 -0.00142 0.00019 0.00181
O22 -0.01439 -0.00752 0.03509
O23 -0.01614 -0.01688 -0.03943
O24 -0.00308 -0.00127 -0.00065
O25 0.00043 -0.00064 0.00144
O26 -0.00177 0.00050 0.00011
O27 -0.00019 -0.00009 0.00080
O28 -0.00045 0.00085 0.00120
Na1 0.00027 -0.00003 0.00020
Cr1 -0.00624 0.01326 0.00987
Cr2 0.00089 0.00469 -0.00222
Cr3 -0.00257 0.00704 0.00185
Cr4 0.00398 0.00314 -0.00822
Cr5 -0.01161 -0.00311 -0.00011
Cr6 -0.00115 -0.01186 -0.01086
Cr7 -0.00828 -0.42836 0.32508
Cr8 -0.00424 -0.00418 -0.00277
Cu1 0.00073 -0.00117 0.00181

O11 moved by 0.00032 0.00604 -0.01373; energy -52326.890521
Li1 -0.00052 0.00255 -0.00196
Li2 0.00034 0.00310 0.00307
Li3 0.00407 -0.00340 -0.00272
Li4 -0.00174 -0.00390 0.00353
Li5 0.00018 -0.00191 0.00228
Li6 0.00208 -0.00010 -0.00030
O1 0.00031 -0.00265 -0.00090
O2 0.00026 -0.00113 0.00054
O3 -0.00229 0.00798 0.00504
O4 0.00031 -0.00238 0.00221
O5 -0.03044 0.00454 -0.00841
O6 0.00071 0.00054 -0.00093
O7 0.00112 -0.00078 -0.00350
O8 0.00034 -0.00007 -0.00119
O9 0.00617 0.00510 0.00415
O10 -0.00891 -0.00237 -0.00628
O11 -0.02331 -0.44079 0.31669
O12 0.00259 0.00368 -0.00401
O13 -0.00069 -0.00131 -0.00048
O14 0.00028 -0.00001 -0.00028
O15 -0.00105 0.00399 0.00005
O16 0.00159 0.00110 -0.00011
O17 -0.00209 -0.00291 0.00442
O18 -0.00002 0.00757 -0.00532
O19 -0.00332 0.00215 0.00280
O20 0.00642 -0.00751 -0.01354
O21 0.00167 -0.00082 -0.00528
O22 0.01461 0.00814 -0.03414
O23 0.01228 0.01404 0.03699
O24 0.00426 -0.00137 0.00070
O25 -0.00001 0.00207 0.00020
O26 -0.00157 0.00003 0.00094
O27 -0.00079 0.00111 -0.00056
O28 0.00008 0.00046 -0.00066
Na1 -0.00093 0.00246 0.00115
Cr1 0.00383 -0.00713 -0.00970
Cr2 -0.00358 -0.00403 0.00570
Cr3 -0.00043 -0.00640 -0.00263
Cr4 -0.00304 -0.00030 0.00253
Cr5 0.00786 0.00521 -0.00223
Cr6 0.00061 0.00817 0.01443
Cr7 0.00388 0.40282 -0.30579
Cr8 0.00912 0.00117 0.00326
Cu1 -0.00027 0.00326 0.00022

O12 moved by 0.01500 0.00000 0.00000; energy -52326.892644
Li1 0.00350 -0.00434 0.00819
Li2 0.00211 -0.00080 0.00127
Li3 0.00314 0.00384 0.00299
Li4 -0.00084 0.00033 0.00003
Li5 -0.00098 0.00192 0.00208
Li6 -0.00015 -0.00042 -0.00077
O1 0.00024 -0.00089 -0.00101
O2 -0.00085 0.00207 -0.00226
O3 0.00246 -0.00046 -0.01274
O4 -0.00097 -0.00025 0.00218
O5 0.00162 -0.00142 -0.00250
O6 0.01169 -0.00257 0.00032
O7 0.00484 -0.00293 0.00037
O8 0.00098 -0.00040 -0.00252
O9 0.00101 -0.00026 0.00148
O10 -0.00134 0.00051 0.00014
O11 0.00129 0.00155 -0.00174
O12 -0.18936 -0.03360 0.23695
O13 -0.03136 0.01454 0.00384
O14 0.00009 0.00195 0.00074
O15 0.00041 -0.00328 -0.00287
O16 0.00180 -0.00004 0.00007
O17 -0.00116 -0.00006 -0.00042
O18 0.00369 -0.00013 0.00039
O19 0.00397 0.00015 0.00315
O20 -0.00156 -0.00206 -0.00001
O21 -0.00104 -0.00102 0.00077
O22 0.00075 0.00008 -0.00170
O23 -0.00138 -0.00235 -0.00108
O24 0.03339 0.00503 -0.00884
O25 0.00017 0.00066 0.00075
O26 -0.00149 0.00042 0.00048
O27 0.00030 0.00029 0.00031
O28 0.00100 -0.01803 -0.00976
Na1 -0.00102 -0.00049 0.00203
Cr1 -0.00486 0.00115 0.00622
Cr2 -0.02681 0.00557 -0.00624
Cr3 -0.00328 0.00048 -0.00013
Cr4 0.19039 0.03484 -0.22493
Cr5 -0.00166 0.00125 0.00117
Cr6 0.00274 -0.00116 -0.00208
Cr7 -0.00135 0.00157 0.00486
Cr8 0.00066 -0.00298 -0.00097
Cu1 -0.00079 0.00171 0.00185

O12 moved by -0.01500 0.00000 0.00000; energy -52326.892656
Li1 -0.00499 0.00588 -0.00673
Li2 -0.00285 -0.00024 -0.00193
Li3 0.00023 -0.00526 -0.00332
Li4 -0.00002 -0.00048 0.00018
Li5 0.00234 -0.00249 -0.00088
Li6 0.00072 -0.00054 -0.00012
O1 -0.00052 0.00014 0.00098
O2 0.00156 -0.00328 0.00217
O3 -0.00221 0.00040 0.01101
O4 0.00183 0.00427 -0.00099
O5 0.00499 -0.00161 -0.00067
O6 -0.01174 0.00133 -0.00400
O7 -0.00427 0.00255 -0.00249
O8 0.00051 -0.00024 -0.00112
O9 0.00083 0.00010 -0.00068
O10 -0.00173 -0.00233 -0.00117
O11 0.00094 -0.00387 0.00207
O12 0.18789 0.03303 -0.22403
O13 0.03175 -0.01745 -0.00146
O14 0.00033 -0.00037 -0.00019
O15 -0.00011 -0.00005 -0.00100
O16 0.00089 -0.00063 0.00185
O17 -0.00161 -0.00050 0.00071
O18 -0.00245 0.00253 -0.00124
O19 -0.00241 -0.00006 0.00181
O20 0.00022 0.00020 -0.00173
O21 0.00128 0.00041 -0.00420
O22 -0.00002 0.00090 0.00150
O23 -0.00179 -0.00029 0.00002
O24 -0.03177 -0.00746 0.00849
O25 0.00024 0.00077 0.00087
O26 -0.00183 0.00008 0.00058
O27 -0.00127 0.00072 -0.00007
O28 -0.00143 0.01923 0.01027
Na1 0.00033 0.00291 -0.00070
Cr1 0.00251 0.00462 -0.00597
Cr2 0.02423 -0.00487 0.00975
Cr3 0.00037 0.00008 -0.00061
Cr4 -0.18802 -0.03075 0.21041
Cr5 -0.00203 0.00093 -0.00357
Cr6 -0.00326 -0.00252 0.00561
Cr7 -0.00293 0.00388 -0.00095
Cr8 0.00416 -0.00005 0.00145
Cu1 0.00109 0.00038 0.00012

O12 moved by -0.00012 0.01500 0.00000; energy -52326.893285
Li1 -0.00088 0.01141 -0.00829
Li2 -0.00001 -0.00050 -0.00018
Li3 -0.00017 0.00773 0.00194
Li4 -0.00060 0.00007 -0.00002
Li5 0.00005 0.00047 0.00119
Li6 0.00063 -0.00096 -0.00028
O1 -0.00002 -0.00043 -0.00027
O2 0.00020 -0.00040 -0.00027
O3 -0.00038 -0.00172 0.00028
O4 0.00176 0.01519 -0.00254
O5 0.00282 -0.00142 -0.00182
O6 -0.00256 -0.00116 -0.00272
O7 0.00270 -0.00122 -0.00144
O8 0.00102 -0.00040 -0.00229
O9 -0.00149 -0.00147 -0.00233
O10 -0.00086 -0.00016 -0.00023
O11 0.00163 0.00156 -0.00178
O12 -0.03119 -0.10477 0.08912
O13 0.01405 -0.00352 -0.01535
O14 0.00022 0.00128 0.00046
O15 0.00019 -0.00180 -0.00210
O16 0.00143 -0.00033 0.00079
O17 -0.00127 -0.00019 -0.00008
O18 0.00085 -0.00116 0.00102
O19 0.00046 0.00003 0.00235
O20 -0.00062 0.01033 0.00363
O21 0.00014 -0.00142 -0.00146
O22 0.00048 0.00034 -0.00067
O23 -0.00143 -0.00036 0.00029
O24 0.01200 -0.00199 -0.00416
O25 0.00034 0.00002 0.00143
O26 -0.00158 0.00047 0.00035
O27 -0.00018 0.00031 0.00032
O28 -0.01456 -0.02596 0.01968
Na1 -0.00047 0.00068 0.00104
Cr1 -0.00122 0.00295 0.00092
Cr2 -0.00668 0.00680 0.00000
Cr3 -0.00048 0.00284 0.00058
Cr4 0.03273 0.10106 -0.08078
Cr5 -0.00185 0.00110 -0.00066
Cr6 -0.00361 -0.01179 0.00044
Cr7 -0.00234 0.00036 0.00311
Cr8 0.00087 -0.00263 -0.00030
Cu1 -0.00015 0.00077 0.00110

O12 moved by 0.00012 -0.01500 0.00000; energy -52326.893253
Li1 -0.00050 -0.01038 0.01069
Li2 -0.00077 -0.00051 -0.00055
Li3 0.00328 -0.00875 -0.00188
Li4 -0.00026 -0.00025 0.00020
Li5 0.00130 -0.00107 0.00001
Li6 -0.00009 -0.00001 -0.00061
O1 -0.00025 -0.00030 0.00026
O2 0.00052 -0.00085 0.00021
O3 0.00054 0.00163 -0.00192
O4 -0.00093 -0.01092 0.00372
O5 0.00380 -0.00161 -0.00133
O6 0.00263 -0.00023 -0.00098
O7 -0.00206 0.00086 -0.00061
O8 0.00046 -0.00024 -0.00135
O9 0.00338 0.00135 0.00316
O10 -0.00239 -0.00165 -0.00085
O11 0.00057 -0.00394 0.00215
O12 0.03226 0.10807 -0.08862
O13 -0.01289 -0.00003 0.01728
O14 0.00020 0.00025 0.00007
O15 0.00011 -0.00151 -0.00177
O16 0.00125 -0.00034 0.00112
O17 -0.00150 -0.00037 0.00039
O18 0.00046 0.00364 -0.00192
O19 0.00109 0.00005 0.00262
O20 -0.00064 -0.01247 -0.00542
O21 0.00015 0.00080 -0.00206
O22 0.00023 0.00065 0.00051
O23 -0.00176 -0.00226 -0.00134
O24 -0.01110 -0.00076 0.00401
O25 0.00010 0.00142 0.00020
O26 -0.00173 0.00004 0.00072
O27 -0.00080 0.00072 -0.00008
O28 0.01429 0.02714 -0.01948
Na1 -0.00020 0.00178 0.00027
Cr1 -0.00108 0.00284 -0.00074
Cr2 0.00413 -0.00627 0.00357
Cr3 -0.00248 -0.00231 -0.00138
Cr4 -0.03327 -0.09949 0.07785
Cr5 -0.00184 0.00107 -0.00177
Cr6 0.00320 0.00810 0.00324
Cr7 -0.00193 0.00510 0.00073
Cr8 0.00404 -0.00035 0.00082
Cu1 0.00046 0.00132 0.00087

O12 moved by -0.00032 -0.00604 0.01373; energy -52326.890407
Li1 -0.00006 -0.00670 0.01066
Li2 -0.00471 0.00126 -0.00443
Li3 0.00813 -0.01231 -0.00226
Li4 -0.00009 -0.00148 -0.00109
Li5 0.00387 -0.00589 -0.00271
Li6 -0.00089 0.00072 0.00002
O1 -0.00097 0.00016 0.00201
O2 0.00316 -0.00668 0.00468
O3 -0.01055 0.00167 0.02721
O4 0.00031 0.00177 -0.00113
O5 0.00624 -0.00143 0.00025
O6 -0.00822 0.00005 -0.00358
O7 0.00035 0.00148 -0.00412
O8 -0.00049 0.00012 0.00093
O9 0.00870 0.00287 0.00891
O10 -0.00571 -0.00109 -0.00228
O11 -0.00020 -0.00781 0.00449
O12 0.21824 0.12635 -0.46933
O13 0.00815 -0.02708 0.03558
O14 0.00040 -0.00117 -0.00012
O15 -0.00044 0.00299 0.00085
O16 0.00042 -0.00062 0.00313
O17 -0.00177 -0.00067 0.00157
O18 -0.00107 0.00608 -0.00368
O19 -0.00358 -0.00053 0.00134
O20 -0.00048 -0.01228 -0.00697
O21 0.00278 0.00131 -0.00713
O22 -0.00045 0.00128 0.00321
O23 -0.00243 -0.00002 -0.00030
O24 -0.04306 -0.00837 -0.01822
O25 0.00126 0.00120 0.00045
O26 -0.00158 -0.00029 0.00096
O27 -0.00179 0.00140 -0.00007
O28 -0.00604 0.04248 0.01339
Na1 0.00092 0.00519 -0.00216
Cr1 0.00545 0.00568 -0.01322
Cr2 0.02063 -0.01071 0.01412
Cr3 -0.00310 -0.00606 -0.00624
Cr4 -0.19530 -0.10210 0.41095
Cr5 -0.00234 0.00082 -0.00628
Cr6 0.00159 0.00160 0.01342
Cr7 -0.00285 0.00585 -0.00408
Cr8 0.00588 0.00059 0.00173
Cu1 0.00166 0.00032 -0.00044

O12 moved by 0.00032 0.00604 -0.01373; energy -52326.890237
Li1 -0.00120 0.00614 -0.00681
Li2 0.00406 -0.00229 0.00376
Li3 -0.00483 0.01090 0.00212
Li4 -0.00077 0.00131 0.00127
Li5 -0.00258 0.00542 0.00395
Li6 0.00145 -0.00169 -0.00089
O1 0.00071 -0.00094 -0.00208
O2 -0.00248 0.00548 -0.00478
O3 0.01072 -0.00164 -0.02875
O4 0.00049 0.00202 0.00240
O5 0.00036 -0.00159 -0.00343
O6 0.00859 -0.00138 -0.00002
O7 0.00039 -0.00186 0.00209
O8 0.00198 -0.00077 -0.00459
O9 -0.00680 -0.00302 -0.00810
O10 0.00259 -0.00069 0.00127
O11 0.00241 0.00546 -0.00415
O12 -0.23864 -0.12714 0.49936
O13 -0.00749 0.02475 -0.03458
O14 0.00001 0.00276 0.00069
O15 0.00072 -0.00629 -0.00472
O16 0.00227 -0.00002 -0.00126
O17 -0.00098 0.00011 -0.00133
O18 0.00243 -0.00365 0.00281
O19 0.00510 0.00061 0.00360
O20 -0.00087 0.01040 0.00520
O21 -0.00259 -0.00195 0.00380
O22 0.00118 -0.00029 -0.00343
O23 -0.00075 -0.00266 -0.00080
O24 0.04507 0.00588 0.01891
O25 -0.00084 0.00028 0.00115
O26 -0.00174 0.00079 0.00012
O27 0.00085 -0.00041 0.00034
O28 0.00567 -0.04261 -0.01296
Na1 -0.00164 -0.00283 0.00349
Cr1 -0.00779 0.00007 0.01354
Cr2 -0.02389 0.01138 -0.01075
Cr3 0.00016 0.00657 0.00553
Cr4 0.21581 0.10941 -0.44504
Cr5 -0.00136 0.00135 0.00400
Cr6 -0.00198 -0.00515 -0.01006
Cr7 -0.00141 -0.00036 0.00804
Cr8 -0.00107 -0.00362 -0.00130
Cu1 -0.00136 0.00177 0.00242

O13 moved by 0.01500 0.00000 0.00000; energy -52326.892179
Li1 -0.00055 0.00274 -0.00220
Li2 0.01165 -0.00195 0.00490
Li3 0.00312 -0.00365 -0.00088
Li4 -0.00177 -0.00064 0.00007
Li5 -0.00145 0.00227 0.00197
Li6 0.00007 -0.00007 -0.00069
O1 0.00057 -0.00107 -0.00166
O2 0.00174 -0.00767 0.00639
O3 -0.00148 -0.00022 0.00292
O4 -0.00142 0.00044 0.00007
O5 -0.00019 -0.00119 -0.00250
O6 -0.00058 -0.00145 -0.00252
O7 0.01697 0.00273 -0.01220
O8 0.00078 -0.00045 -0.00194
O9 0.00144 0.00023 0.00113
O10 -0.00369 -0.00154 -0.00113
O11 0.00096 -0.00232 0.00088
O12 -0.03202 0.01416 0.01562
O13 -0.25211 0.18582 -0.17887
O14 0.00395 -0.00554 -0.00268
O15 0.00001 -0.00242 -0.00269
O16 0.00187 0.00018 0.00003
O17 -0.00112 -0.00023 -0.00020
O18 0.00161 0.00182 -0.00113
O19 0.00361 0.00013 0.00326
O20 -0.00140 -0.00370 -0.00141
O21 -0.00081 -0.00178 -0.00139
O22 -0.00002 0.00295 0.00854
O23 -0.00113 -0.00001 0.00039
O24 0.03965 -0.00830 0.01836
O25 0.00034 0.00054 0.00131
O26 -0.00102 0.00044 -0.00055
O27 0.00061 -0.00081 0.00092
O28 0.00181 -0.02108 -0.01290
Na1 0.01323 0.01290 -0.00823
Cr1 -0.00293 0.00683 -0.00413
Cr2 -0.01955 0.00546 0.01066
Cr3 -0.00327 0.00055 -0.00142
Cr4 0.21600 -0.18631 0.15898
Cr5 -0.00022 0.00159 0.00112
Cr6 0.00340 0.00386 0.00261
Cr7 0.00217 0.00108 -0.00357
Cr8 0.00177 0.00439 0.00342
Cu1 -0.00062 0.00127 0.00137

O13 moved by -0.01500 0.00000 0.00000; energy -52326.892167
Li1 -0.00086 -0.00131 0.00375
Li2 -0.01427 0.00134 -0.00672
Li3 0.00034 0.00203 0.00041
Li4 0.00091 0.00049 0.00013
Li5 0.00282 -0.00284 -0.00079
Li6 0.00050 -0.00088 -0.00020
O1 -0.00086 0.00035 0.00167
O2 -0.00099 0.00639 -0.00641
O3 0.00165 0.00015 -0.00455
O4 0.00227 0.00359 0.00107
O5 0.00682 -0.00184 -0.00064
O6 0.00076 0.00012 -0.00116
O7 -0.01661 -0.00323 0.01020
O8 0.00070 -0.00020 -0.00169
O9 0.00042 -0.00037 -0.00033
O10 0.00061 -0.00027 0.00010
O11 0.00126 0.00000 -0.00055
O12 0.03108 -0.01229 -0.01157
O13 0.25276 -0.18174 0.17522
O14 -0.00358 0.00718 0.00325
O15 0.00029 -0.00090 -0.00118
O16 0.00081 -0.00085 0.00188
O17 -0.00164 -0.00034 0.00050
O18 -0.00028 0.00056 0.00028
O19 -0.00204 -0.00004 0.00171
O20 0.00005 0.00177 -0.00036
O21 0.00107 0.00115 -0.00209
O22 0.00076 -0.00197 -0.00876
O23 -0.00204 -0.00263 -0.00146
O24 -0.03777 0.00550 -0.01785
O25 0.00008 0.00089 0.00033
O26 -0.00229 0.00006 0.00162
O27 -0.00160 0.00185 -0.00069
O28 -0.00225 0.02238 0.01338
Na1 -0.01361 -0.00985 0.00908
Cr1 0.00059 -0.00104 0.00432
Cr2 0.01672 -0.00480 -0.00716
Cr3 0.00033 0.00002 0.00062
Cr4 -0.21308 0.18076 -0.15786
Cr5 -0.00346 0.00055 -0.00356
Cr6 -0.00391 -0.00747 0.00099
Cr7 -0.00649 0.00437 0.00746
Cr8 0.00306 -0.00748 -0.00295
Cu1 0.00091 0.00082 0.00060

O13 moved by -0.00012 0.01500 0.00000; energy -52326.891756
Li1 -0.00078 -0.00253 0.00490
Li2 0.00491 0.00153 0.00196
Li3 0.00118 0.00311 0.00091
Li4 -0.00045 -0.00077 -0.00084
Li5 0.00313 -0.00432 -0.00157
Li6 -0.00008 -0.00142 0.00000
O1 0.00084 -0.00355 -0.00234
O2 -0.00597 0.01240 -0.01391
O3 0.00251 0.00021 -0.00659
O4 0.00215 0.00895 0.00411
O5 0.00376 -0.00183 -0.00138
O6 -0.00072 -0.00105 -0.00090
O7 0.00074 -0.00070 0.00105
O8 0.00159 0.00027 -0.00367
O9 0.00002 -0.00047 -0.00091
O10 -0.00324 0.00053 -0.00089
O11 0.00094 -0.00091 -0.00005
O12 0.01579 -0.00092 -0.02663
O13 0.18039 -0.30362 0.21629
O14 -0.00322 0.00608 0.00312
O15 0.00017 0.00079 0.00010
O16 0.00100 -0.00102 0.00219
O17 -0.00124 -0.00022 -0.00029
O18 0.00025 0.00155 -0.00017
O19 -0.00359 -0.00020 0.00121
O20 0.00152 0.00453 0.00162
O21 0.00084 0.00487 0.00122
O22 0.00101 -0.00065 -0.00199
O23 -0.00216 -0.00180 -0.00104
O24 -0.02289 -0.02285 0.00270
O25 0.00025 0.00103 0.00012
O26 -0.00196 0.00014 0.00172
O27 -0.00193 0.00255 -0.00078
O28 -0.02122 0.03381 -0.00254
Na1 0.00527 0.00876 -0.00456
Cr1 0.00227 -0.00469 0.00678
Cr2 0.01013 -0.00337 0.00206
Cr3 0.00044 0.00010 0.00273
Cr4 -0.17090 0.27914 -0.18347
Cr5 -0.00216 0.00459 -0.00036
Cr6 -0.00179 -0.01536 -0.00198
Cr7 -0.00263 0.00377 0.00429
Cr8 0.00472 -0.00737 -0.00241
Cu1 0.00111 0.00089 0.00019

O13 moved by 0.00012 -0.01500 0.00000; energy -52326.891766
Li1 -0.00061 0.00401 -0.00340
Li2 -0.00571 -0.00255 -0.00266
Li3 0.00231 -0.00474 -0.00136
Li4 -0.00044 0.00057 0.00103
Li5 -0.00180 0.00378 0.00282
Li6 0.00062 0.00047 -0.00090
O1 -0.00114 0.00283 0.00237
O2 0.00665 -0.01360 0.01372
O3 -0.00234 -0.00027 0.00495
O4 -0.00129 -0.00488 -0.00286
O5 0.00282 -0.00119 -0.00176
O6 0.00087 -0.00032 -0.00278
O7 0.00000 0.00033 -0.00318
O8 -0.00011 -0.00092 0.00001
O9 0.00187 0.00033 0.00174
O10 0.00004 -0.00233 -0.00017
O11 0.00126 -0.00145 0.00041
O12 -0.01668 0.00253 0.03086
O13 -0.19142 0.30803 -0.22556
O14 0.00362 -0.00451 -0.00258
O15 0.00012 -0.00408 -0.00396
O16 0.00169 0.00037 -0.00030
O17 -0.00152 -0.00035 0.00060
O18 0.00108 0.00091 -0.00071
O19 0.00514 0.00029 0.00374
O20 -0.00285 -0.00643 -0.00336
O21 -0.00055 -0.00543 -0.00462
O22 -0.00030 0.00167 0.00190
O23 -0.00101 -0.00081 -0.00001
O24 0.02434 0.02055 -0.00284
O25 0.00018 0.00042 0.00151
O26 -0.00136 0.00037 -0.00064
O27 0.00098 -0.00154 0.00103
O28 0.02168 -0.03355 0.00334
Na1 -0.00529 -0.00579 0.00536
Cr1 -0.00458 0.01047 -0.00659
Cr2 -0.01302 0.00413 0.00149
Cr3 -0.00340 0.00044 -0.00351
Cr4 0.18253 -0.28415 0.18936
Cr5 -0.00148 -0.00247 -0.00209
Cr6 0.00135 0.01168 0.00547
Cr7 -0.00162 0.00166 -0.00051
Cr8 0.00016 0.00436 0.00289
Cu1 -0.00083 0.00119 0.00177

O13 moved by -0.00032 -0.00604 0.01373; energy -52326.890841
Li1 -0.00004 0.00412 -0.00507
Li2 -0.00245 -0.00108 0.00149
Li3 0.00331 -0.00497 -0.00377
Li4 -0.00133 -0.00025 0.00144
Li5 -0.00265 0.00409 0.00389
Li6 0.00009 0.00045 -0.00165
O1 -0.00257 0.00490 0.00498
O2 0.00848 -0.01887 0.01654
O3 -0.00298 -0.00036 0.00611
O4 -0.00061 0.00356 0.00068
O5 0.00135 -0.00096 -0.00166
O6 0.00042 -0.00156 -0.00342
O7 0.00417 -0.00005 -0.00705
O8 -0.00012 -0.00106 -0.00004
O9 0.00205 0.00049 0.00222
O10 -0.00290 -0.00211 -0.00092
O11 0.00108 -0.00248 0.00128
O12 -0.00353 -0.01413 0.04237
O13 -0.23923 0.32668 -0.33701
O14 0.00302 -0.00448 -0.00318
O15 0.00016 -0.00447 -0.00460
O16 0.00174 0.00104 -0.00105
O17 -0.00179 -0.00062 0.00223
O18 0.00154 0.00135 -0.00086
O19 0.00690 0.00033 0.00416
O20 -0.00179 -0.00533 -0.00211
O21 0.00046 -0.00536 -0.00541
O22 0.00071 0.00379 0.01003
O23 -0.00060 0.00082 0.00135
O24 0.03819 0.01589 0.00111
O25 0.00031 0.00052 0.00168
O26 -0.00130 0.00067 -0.00051
O27 0.00113 -0.00116 0.00059
O28 0.00285 -0.02665 -0.03631
Na1 -0.00538 -0.00450 0.00680
Cr1 -0.00572 0.01213 -0.00810
Cr2 -0.01721 0.00498 0.00408
Cr3 -0.00436 0.00069 -0.00405
Cr4 0.21588 -0.29179 0.31312
Cr5 0.00049 -0.00534 -0.00513
Cr6 0.00118 0.00572 0.00744
Cr7 0.00056 -0.00011 -0.00697
Cr8 0.00170 0.00425 0.00350
Cu1 -0.00125 0.00121 0.00180

O13 moved by 0.00032 0.00604 -0.01373; energy -52326.890885
Li1 -0.00135 -0.00262 0.00655
Li2 0.00103 0.00014 -0.00242
Li3 0.00018 0.00331 0.00338
Li4 0.00046 0.00007 -0.00126
Li5 0.00394 -0.00456 -0.00266
Li6 0.00046 -0.00139 0.00076
O1 0.00231 -0.00565 -0.00501
O2 -0.00784 0.01783 -0.01679
O3 0.00315 0.00030 -0.00776
O4 0.00142 0.00035 0.00049
O5 0.00526 -0.00207 -0.00152
O6 -0.00020 0.00021 -0.00025
O7 -0.00334 -0.00030 0.00491
O8 0.00161 0.00041 -0.00362
O9 -0.00016 -0.00061 -0.00139
O10 -0.00024 0.00029 -0.00012
O11 0.00113 0.00014 -0.00094
O12 0.00310 0.01498 -0.03725
O13 0.22245 -0.31248 0.32599
O14 -0.00256 0.00600 0.00372
O15 0.00013 0.00116 0.00074
O16 0.00095 -0.00168 0.00293
O17 -0.00095 0.00006 -0.00198
O18 -0.00021 0.00111 -0.00002
O19 -0.00539 -0.00024 0.00079
O20 0.00043 0.00331 0.00029
O21 -0.00022 0.00471 0.00199
O22 -0.00001 -0.00281 -0.01020
O23 -0.00258 -0.00347 -0.00243
O24 -0.03659 -0.01815 -0.00120
O25 0.00012 0.00093 -0.00005
O26 -0.00201 -0.00017 0.00158
O27 -0.00207 0.00214 -0.00032
O28 -0.00340 0.02739 0.03557
Na1 0.00558 0.00778 -0.00601
Cr1 0.00341 -0.00632 0.00829
Cr2 0.01417 -0.00423 -0.00054
Cr3 0.00141 -0.00017 0.00327
Cr4 -0.19765 0.27673 -0.30443
Cr5 -0.00421 0.00748 0.00280
Cr6 -0.00158 -0.00914 -0.00390
Cr7 -0.00480 0.00559 0.01088
Cr8 0.00313 -0.00720 -0.00303
Cu1 0.00154 0.00088 0.00018

O14 moved by 0.01500 0.00000 0.00000; energy -52326.893615
Li1 -0.00092 0.00105 0.00087
Li2 0.00683 -0.00680 -0.00409
Li3 0.00160 -0.00102 -0.00036
Li4 0.00037 -0.00016 -0.00082
Li5 -0.00082 0.00059 0.00010
Li6 -0.00053 0.00044 0.00010
O1 0.00029 0.00100 0.00119
O2 0.00327 0.00220 -0.00765
O3 0.00075 0.00032 -0.00244
O4 0.00148 0.00400 0.00047
O5 0.00454 -0.00144 -0.00138
O6 -0.00136 -0.00229 -0.00226
O7 -0.00094 -0.00015 -0.00090
O8 0.00062 -0.00047 -0.00064
O9 0.00109 -0.00005 0.00062
O10 -0.01107 0.01523 0.00926
O11 0.00102 -0.00132 0.00003
O12 -0.00038 0.00075 0.00212
O13 0.00425 -0.00506 0.00277
O14 -0.06046 0.04509 0.03063
O15 0.00032 -0.00089 -0.00236
O16 0.00116 -0.00015 0.00089
O17 -0.00131 -0.00013 -0.00007
O18 0.00052 -0.00024 0.00035
O19 -0.00270 -0.00038 0.00173
O20 0.00019 -0.00093 -0.00038
O21 0.00358 -0.00089 -0.00392
O22 0.00064 0.00003 -0.00130
O23 -0.00148 -0.00101 -0.00043
O24 0.00305 0.00111 -0.00064
O25 0.00029 0.00075 0.00080
O26 -0.00374 -0.01760 -0.01021
O27 -0.00226 -0.01586 -0.00902
O28 0.00022 -0.00015 -0.00014
Na1 -0.00426 0.00080 -0.00052
Cr1 0.00188 0.00012 0.00493
Cr2 0.00036 -0.00029 0.00287
Cr3 0.00030 -0.00029 -0.00136
Cr4 -0.00280 0.00304 -0.00487
Cr5 -0.00268 0.00006 -0.00160
Cr6 -0.00709 -0.00359 0.00272
Cr7 -0.00293 0.00265 0.00274
Cr8 0.06896 -0.01931 -0.00946
Cu1 0.00015 0.00122 0.00166

O14 moved by -0.01500 0.00000 0.00000; energy -52326.893615
Li1 -0.00048 0.00039 0.00066
Li2 -0.00748 0.00546 0.00321
Li3 0.00188 -0.00059 -0.00010
Li4 -0.00121 0.00001 0.00100
Li5 0.00212 -0.00116 0.00110
Li6 0.00106 -0.00139 -0.00097
O1 -0.00057 -0.00180 -0.00126
O2 -0.00249 -0.00335 0.00737
O3 -0.00058 -0.00037 0.00077
O4 -0.00064 0.00008 0.00072
O5 0.00207 -0.00159 -0.00178
O6 0.00150 0.00087 -0.00147
O7 0.00156 -0.00022 -0.00111
O8 0.00087 -0.00017 -0.00302
O9 0.00079 -0.00009 0.00020
O10 0.00811 -0.01668 -0.01004
O11 0.00119 -0.00102 0.00031
O12 -0.00014 0.00073 0.00170
O13 -0.00328 0.00172 -0.00053
O14 0.05965 -0.03943 -0.02745
O15 -0.00002 -0.00241 -0.00149
O16 0.00154 -0.00053 0.00103
O17 -0.00145 -0.00043 0.00034
O18 0.00082 0.00267 -0.00124
O19 0.00421 0.00046 0.00321
O20 -0.00148 -0.00096 -0.00134
O21 -0.00335 0.00030 0.00047
O22 0.00009 0.00095 0.00110
O23 -0.00169 -0.00162 -0.00063
O24 -0.00183 -0.00379 0.00072
O25 0.00013 0.00068 0.00083
O26 0.00070 0.01836 0.01133
O27 0.00160 0.01699 0.00952
O28 -0.00058 0.00145 0.00068
Na1 0.00362 0.00163 0.00187
Cr1 -0.00416 0.00558 -0.00464
Cr2 -0.00313 0.00103 0.00062
Cr3 -0.00323 0.00083 0.00059
Cr4 0.00372 -0.00015 -0.00088
Cr5 -0.00102 0.00216 -0.00077
Cr6 0.00655 -0.00009 0.00079
Cr7 -0.00134 0.00281 0.00118
Cr8 -0.06381 0.01174 0.00712
Cu1 0.00014 0.00092 0.00031

O14 moved by -0.00012 0.01500 0.00000; energy -52326.890221
Li1 -0.00029 -0.00085 0.00005
Li2 0.00058 -0.00022 -0.00101
Li3 0.00245 0.00044 0.00033
Li4 -0.00260 -0.00281 0.00203
Li5 0.00460 -0.00090 0.00219
Li6 0.00123 -0.00352 -0.00284
O1 0.00191 0.00683 0.00581
O2 -0.00141 -0.00709 0.00836
O3 -0.00081 -0.00045 0.00113
O4 -0.00113 -0.00211 0.00142
O5 0.00235 -0.00163 -0.00150
O6 0.00083 0.00563 -0.00747
O7 0.00402 0.01400 -0.01093
O8 0.00041 -0.00099 -0.00095
O9 0.00093 -0.00021 0.00020
O10 0.03149 0.00259 0.01033
O11 0.00111 -0.00136 0.00094
O12 0.00090 0.00126 0.00003
O13 -0.00595 0.00367 -0.00249
O14 0.04396 -0.51779 -0.27538
O15 0.00059 -0.00489 -0.00437
O16 0.00085 0.00124 -0.00055
O17 -0.00285 -0.00051 0.00519
O18 0.00177 0.00707 -0.00168
O19 0.00658 -0.00078 0.00561
O20 -0.00060 0.00045 0.00006
O21 0.00160 -0.00205 -0.00525
O22 -0.00189 0.00273 0.00492
O23 -0.00169 -0.00131 -0.00002
O24 0.00227 0.00287 -0.00158
O25 0.00209 0.00138 0.00060
O26 -0.01983 -0.02057 0.02632
O27 -0.01607 0.03500 -0.00897
O28 -0.00123 0.00427 0.00194
Na1 -0.00357 0.00194 -0.00083
Cr1 -0.00326 0.01199 -0.00757
Cr2 -0.00733 -0.01932 0.01548
Cr3 -0.00604 0.00250 -0.00236
Cr4 0.00171 -0.00460 0.00066
Cr5 -0.00091 -0.00437 -0.00713
Cr6 -0.00888 0.00589 0.00007
Cr7 -0.00028 0.00206 -0.00267
Cr8 -0.02584 0.48447 0.24933
Cu1 -0.00179 -0.00001 0.00258

O14 moved by 0.00012 -0.01500 0.00000; energy -52326.890339
Li1 -0.00111 0.00227 0.00146
Li2 -0.00048 -0.00190 -0.00048
Li3 0.00103 -0.00204 -0.00080
Li4 0.00170 0.00264 -0.00180
Li5 -0.00321 0.00037 -0.00095
Li6 -0.00066 0.00252 0.00190
O1 -0.00219 -0.00755 -0.00583
O2 0.00203 0.00587 -0.00829
O3 0.00096 0.00038 -0.00272
O4 0.00195 0.00613 -0.00023
O5 0.00426 -0.00140 -0.00166
O6 -0.00059 -0.00695 0.00392
O7 -0.00340 -0.01465 0.00899
O8 0.00108 0.00033 -0.00266
O9 0.00095 0.00010 0.00063
O10 -0.03384 -0.00447 -0.01121
O11 0.00111 -0.00097 -0.00060
O12 -0.00142 0.00022 0.00380
O13 0.00683 -0.00688 0.00468
O14 -0.04167 0.49110 0.25435
O15 -0.00032 0.00155 0.00053
O16 0.00183 -0.00188 0.00242
O17 0.00009 -0.00006 -0.00489
O18 -0.00046 -0.00460 0.00082
O19 -0.00495 0.00086 -0.00057
O20 -0.00073 -0.00235 -0.00180
O21 -0.00127 0.00139 0.00169
O22 0.00262 -0.00175 -0.00513
O23 -0.00146 -0.00134 -0.00102
O24 -0.00114 -0.00553 0.00163
O25 -0.00166 0.00003 0.00106
O26 0.01598 0.01995 -0.02434
O27 0.01458 -0.03284 0.00891
O28 0.00084 -0.00294 -0.00140
Na1 0.00284 0.00044 0.00214
Cr1 0.00100 -0.00617 0.00754
Cr2 0.00465 0.01996 -0.01219
Cr3 0.00304 -0.00194 0.00150
Cr4 -0.00073 0.00740 -0.00636
Cr5 -0.00277 0.00651 0.00475
Cr6 0.00829 -0.00940 0.00353
Cr7 -0.00400 0.00339 0.00658
Cr8 0.02840 -0.45802 -0.22712
Cu1 0.00199 0.00220 -0.00077

O14 moved by -0.00032 -0.00604 0.01373; energy -52326.893465
Li1 -0.00056 0.00020 -0.00014
Li2 -0.00045 -0.00136 0.00231
Li3 0.00144 -0.00019 -0.00149
Li4 -0.00135 0.00005 0.00144
Li5 0.00182 -0.00013 0.00156
Li6 0.00081 -0.00115 -0.00180
O1 0.00063 0.00185 0.00138
O2 -0.00412 -0.00245 0.00629
O3 -0.00081 -0.00051 0.00165
O4 0.00090 0.00233 0.00084
O5 0.00319 -0.00160 -0.00151
O6 -0.00110 -0.00610 0.00282
O7 0.00079 -0.00301 -0.00126
O8 0.00059 -0.00056 -0.00160
O9 0.00123 0.00047 0.00092
O10 0.00381 0.00219 -0.00217
O11 0.00111 -0.00100 0.00044
O12 -0.00029 0.00071 0.00234
O13 0.00021 -0.00109 0.00013
O14 0.01112 -0.03826 -0.10376
O15 -0.00063 -0.00305 -0.00078
O16 0.00108 0.00043 -0.00007
O17 -0.00160 -0.00065 0.00082
O18 0.00055 0.00088 -0.00044
O19 0.00451 -0.00049 0.00570
O20 -0.00074 -0.00058 -0.00027
O21 0.00035 -0.00073 -0.00305
O22 -0.00010 0.00099 0.00081
O23 -0.00141 -0.00120 0.00014
O24 -0.00145 -0.00219 -0.00012
O25 0.00055 0.00069 0.00111
O26 -0.00241 0.02707 0.01192
O27 -0.00762 -0.01151 -0.03186
O28 -0.00032 0.00082 0.00018
Na1 -0.00134 0.00075 0.00123
Cr1 -0.00042 0.00598 -0.00773
Cr2 0.00074 0.00525 0.00220
Cr3 -0.00484 0.00133 -0.00269
Cr4 0.00136 0.00124 -0.00234
Cr5 -0.00167 -0.00072 -0.00242
Cr6 -0.00203 -0.00218 0.00255
Cr7 -0.00182 0.00250 0.00058
Cr8 -0.00009 0.02402 0.11677
Cu1 0.00036 0.00095 -0.00063

O14 moved by 0.00032 0.00604 -0.01373; energy -52326.893460
Li1 -0.00084 0.00125 0.00169
Li2 -0.00042 0.00050 -0.00285
Li3 0.00204 -0.00143 0.00105
Li4 0.00050 -0.00022 -0.00126
Li5 -0.00049 -0.00043 -0.00037
Li6 -0.00027 0.00020 0.00092
O1 -0.00092 -0.00264 -0.00144
O2 0.00497 0.00124 -0.00649
O3 0.00099 0.00045 -0.00334
O4 -0.00005 0.00176 0.00033
O5 0.00342 -0.00142 -0.00165
O6 0.00124 0.00458 -0.00634
O7 -0.00017 0.00252 -0.00074
O8 0.00090 -0.00008 -0.00206
O9 0.00064 -0.00062 -0.00011
O10 -0.00711 -0.00400 0.00108
O11 0.00110 -0.00134 -0.00011
O12 -0.00022 0.00077 0.00146
O13 0.00069 -0.00218 0.00209
O14 -0.01057 0.04185 0.10655
O15 0.00097 -0.00023 -0.00314
O16 0.00161 -0.00110 0.00198
O17 -0.00116 0.00010 -0.00056
O18 0.00078 0.00156 -0.00046
O19 -0.00303 0.00059 -0.00084
O20 -0.00060 -0.00135 -0.00149
O21 -0.00010 0.00012 -0.00039
O22 0.00084 -0.00001 -0.00102
O23 -0.00176 -0.00143 -0.00120
O24 0.00262 -0.00048 0.00018
O25 -0.00012 0.00075 0.00052
O26 -0.00101 -0.02599 -0.01056
O27 0.00649 0.01275 0.03229
O28 -0.00006 0.00050 0.00036
Na1 0.00068 0.00168 0.00009
Cr1 -0.00195 -0.00023 0.00810
Cr2 -0.00346 -0.00452 0.00128
Cr3 0.00195 -0.00080 0.00195
Cr4 -0.00042 0.00162 -0.00338
Cr5 -0.00201 0.00292 0.00005
Cr6 0.00159 -0.00151 0.00104
Cr7 -0.00245 0.00294 0.00334
Cr8 0.00523 -0.02985 -0.11913
Cu1 -0.00007 0.00120 0.00258

O15 moved by 0.01500 0.00000 0.00000; energy -52326.893610
Li1 -0.00160 0.00173 0.00126
Li2 0.00045 -0.00043 -0.00126
Li3 0.00215 -0.00160 0.00046
Li4 0.00702 -0.00586 -0.00315
Li5 -0.00222 -0.00029 -0.00016
Li6 0.00011 -0.00028 -0.00040
O1 0.00002 -0.00093 -0.00036
O2 -0.00233 -0.01516 -0.00819
O3 -0.00274 -0.01770 -0.01087
O4 0.00034 0.00221 0.00051
O5 0.00556 0.00012 -0.00205
O6 -0.00010 -0.00075 -0.00224
O7 0.00057 -0.00080 -0.00215
O8 0.00407 -0.00107 -0.00415
O9 0.00188 0.00023 0.00102
O10 -0.00400 -0.00125 -0.00100
O11 0.00096 -0.00278 0.00076
O12 0.00000 0.00078 0.00131
O13 0.00030 -0.00159 0.00112
O14 0.00038 0.00122 -0.00041
O15 -0.06066 0.03444 0.02287
O16 0.00578 -0.00389 0.00263
O17 -0.00155 -0.00014 0.00068
O18 0.00066 0.00114 -0.00053
O19 -0.00807 0.01728 0.01301
O20 -0.00054 -0.00103 -0.00085
O21 -0.00004 -0.00038 -0.00044
O22 -0.00114 -0.00075 0.00048
O23 -0.00298 -0.00279 -0.00072
O24 0.00197 -0.00111 0.00030
O25 0.00053 0.00113 0.00085
O26 -0.00110 0.00030 -0.00080
O27 0.00197 0.00341 -0.00689
O28 0.00016 0.00171 0.00121
Na1 -0.00157 0.00185 0.00023
Cr1 0.06552 -0.00908 -0.00814
Cr2 -0.00214 0.00073 0.00258
Cr3 -0.00849 0.00002 0.00054
Cr4 -0.00029 0.00022 -0.00317
Cr5 -0.00501 0.00325 -0.00335
Cr6 0.00123 -0.00223 0.00090
Cr7 -0.00018 0.00277 0.00267
Cr8 0.00505 -0.00420 0.00553
Cu1 0.00005 0.00155 0.00038

O15 moved by -0.01500 0.00000 0.00000; energy -52326.893599
Li1 0.00023 -0.00032 0.00025
Li2 -0.00122 -0.00063 0.00059
Li3 0.00132 0.00001 -0.00096
Li4 -0.00808 0.00611 0.00358
Li5 0.00354 -0.00027 0.00134
Li6 0.00045 -0.00069 -0.00049
O1 -0.00029 0.00021 0.00035
O2 0.00272 0.01391 0.00780
O3 0.00259 0.01729 0.00924
O4 0.00050 0.00186 0.00067
O5 0.00103 -0.00311 -0.00114
O6 0.00025 -0.00063 -0.00145
O7 0.00004 0.00043 0.00014
O8 -0.00257 0.00040 0.00050
O9 -0.00006 -0.00041 -0.00025
O10 0.00089 -0.00054 -0.00004
O11 0.00126 0.00049 -0.00044
O12 -0.00052 0.00070 0.00252
O13 0.00057 -0.00164 0.00107
O14 0.00004 0.00031 0.00093
O15 0.06222 -0.04205 -0.02946
O16 -0.00320 0.00331 -0.00075
O17 -0.00120 -0.00042 -0.00041
O18 0.00068 0.00130 -0.00035
O19 0.00951 -0.01756 -0.00831
O20 -0.00080 -0.00089 -0.00092
O21 0.00029 -0.00025 -0.00302
O22 0.00187 0.00173 -0.00065
O23 -0.00019 0.00016 -0.00034
O24 -0.00079 -0.00152 -0.00026
O25 -0.00010 0.00032 0.00078
O26 -0.00222 0.00021 0.00188
O27 -0.00301 -0.00244 0.00731
O28 -0.00054 -0.00034 -0.00064
Na1 0.00093 0.00057 0.00110
Cr1 -0.06804 0.01948 0.01129
Cr2 -0.00057 -0.00009 0.00091
Cr3 0.00560 0.00057 -0.00127
Cr4 0.00127 0.00260 -0.00256
Cr5 0.00135 -0.00113 0.00099
Cr6 -0.00170 -0.00142 0.00268
Cr7 -0.00404 0.00260 0.00125
Cr8 -0.00024 0.00125 -0.00509
Cu1 0.00024 0.00054 0.00162

O15 moved by -0.00012 0.01500 0.00000; energy -52326.890327
Li1 0.00070 -0.00420 -0.00296
Li2 -0.00283 -0.00483 0.00210
Li3 0.00035 0.00360 -0.00448
Li4 0.00006 0.00199 0.00053
Li5 -0.00086 0.00090 0.00025
Li6 0.00039 -0.00200 -0.00151
O1 -0.00019 0.00288 0.00129
O2 -0.01304 0.03759 -0.01138
O3 -0.02111 -0.02452 0.03286
O4 0.00044 0.00065 0.00113
O5 0.00848 0.00137 -0.00246
O6 0.00105 0.00004 -0.00014
O7 -0.00189 0.00210 0.00371
O8 0.00210 -0.00230 -0.00557
O9 0.00104 0.00141 0.00086
O10 -0.00010 -0.00214 0.00146
O11 0.00243 0.00704 -0.00244
O12 -0.00186 0.00058 0.00684
O13 -0.00032 0.00080 -0.00091
O14 0.00098 -0.00243 -0.00269
O15 0.03813 -0.49186 -0.26069
O16 -0.00524 0.00433 -0.00235
O17 -0.00082 0.00011 -0.00214
O18 0.00050 0.00036 0.00079
O19 0.04553 0.00358 0.01750
O20 -0.00027 -0.00015 -0.00038
O21 0.00024 -0.00112 -0.00238
O22 0.00261 0.01447 -0.00780
O23 -0.00114 0.00295 -0.00731
O24 0.00018 -0.00141 0.00009
O25 -0.00015 -0.00085 0.00137
O26 -0.00229 0.00059 0.00119
O27 -0.00190 -0.00504 0.00681
O28 0.00029 0.00555 0.00403
Na1 0.00275 0.00042 0.00275
Cr1 -0.02936 0.45736 0.22839
Cr2 -0.00019 -0.00020 -0.00326
Cr3 -0.01563 0.00836 -0.00245
Cr4 0.00246 -0.00324 -0.00721
Cr5 -0.00304 -0.00589 0.00252
Cr6 -0.00277 -0.00006 0.00095
Cr7 -0.00903 -0.01448 0.01526
Cr8 0.00223 0.00752 -0.00478
Cu1 0.00104 0.00018 0.00261

O15 moved by 0.00012 -0.01500 0.00000; energy -52326.890237
Li1 -0.00214 0.00569 0.00455
Li2 0.00213 0.00380 -0.00283
Li3 0.00315 -0.00527 0.00410
Li4 -0.00179 -0.00119 0.00037
Li5 0.00224 -0.00143 0.00095
Li6 0.00016 0.00105 0.00065
O1 -0.00008 -0.00364 -0.00131
O2 0.01419 -0.04007 0.01157
O3 0.02197 0.02559 -0.03527
O4 0.00041 0.00348 0.00002
O5 -0.00177 -0.00438 -0.00070
O6 -0.00091 -0.00142 -0.00359
O7 0.00250 -0.00248 -0.00572
O8 -0.00068 0.00169 0.00205
O9 0.00084 -0.00157 -0.00006
O10 -0.00308 0.00035 -0.00257
O11 -0.00021 -0.00939 0.00276
O12 0.00137 0.00091 -0.00309
O13 0.00120 -0.00406 0.00314
O14 -0.00054 0.00401 0.00317
O15 -0.03948 0.51642 0.27870
O16 0.00796 -0.00505 0.00428
O17 -0.00194 -0.00067 0.00240
O18 0.00083 0.00208 -0.00168
O19 -0.04468 -0.00335 -0.01265
O20 -0.00108 -0.00181 -0.00141
O21 0.00001 0.00051 -0.00112
O22 -0.00193 -0.01323 0.00756
O23 -0.00211 -0.00563 0.00614
O24 0.00104 -0.00121 -0.00004
O25 0.00061 0.00234 0.00024
O26 -0.00100 -0.00009 -0.00017
O27 0.00100 0.00609 -0.00670
O28 -0.00066 -0.00428 -0.00352
Na1 -0.00346 0.00197 -0.00146
Cr1 0.02906 -0.48054 -0.25015
Cr2 -0.00253 0.00085 0.00677
Cr3 0.01275 -0.00795 0.00160
Cr4 -0.00155 0.00611 0.00153
Cr5 -0.00070 0.00812 -0.00493
Cr6 0.00235 -0.00363 0.00274
Cr7 0.00474 0.01994 -0.01121
Cr8 0.00254 -0.01058 0.00553
Cu1 -0.00076 0.00191 -0.00061

O15 moved by -0.00032 -0.00604 0.01373; energy -52326.893423
Li1 -0.00002 0.00003 -0.00066
Li2 -0.00121 -0.00063 0.00103
Li3 0.00216 -0.00053 -0.00175
Li4 0.00010 -0.00151 0.00229
Li5 0.00015 -0.00060 0.00110
Li6 0.00020 -0.00086 -0.00127
O1 -0.00015 -0.00025 -0.00009
O2 -0.00608 -0.01292 -0.03416
O3 0.00113 0.02592 0.00856
O4 0.00024 0.00095 0.00133
O5 0.00063 -0.00198 -0.00186
O6 0.00035 -0.00060 -0.00127
O7 -0.00020 0.00035 -0.00011
O8 0.00116 -0.00074 -0.00315
O9 0.00081 -0.00006 0.00066
O10 0.00032 -0.00171 0.00278
O11 0.00098 -0.00169 0.00039
O12 -0.00047 0.00065 0.00263
O13 0.00006 -0.00075 0.00005
O14 -0.00051 -0.00020 0.00167
O15 0.00990 -0.04705 -0.11303
O16 0.00123 0.00021 0.00001
O17 -0.00130 -0.00039 0.00059
O18 0.00069 0.00143 -0.00030
O19 0.00840 0.00443 0.00177
O20 -0.00027 -0.00011 0.00009
O21 -0.00002 -0.00055 -0.00160
O22 0.00111 -0.00185 -0.00064
O23 -0.00248 -0.00706 0.00408
O24 0.00089 -0.00142 0.00015
O25 0.00068 0.00134 0.00099
O26 -0.00239 0.00045 0.00236
O27 -0.00448 -0.00151 0.00609
O28 0.00008 0.00239 0.00128
Na1 0.00040 0.00150 0.00142
Cr1 -0.00725 0.03547 0.12803
Cr2 -0.00125 0.00008 0.00052
Cr3 -0.00461 0.00054 0.00035
Cr4 0.00073 -0.00037 -0.00355
Cr5 -0.00071 0.00078 -0.00077
Cr6 -0.00275 -0.00075 -0.00066
Cr7 0.00011 0.00707 0.00289
Cr8 0.00451 0.00159 -0.00816
Cu1 -0.00086 0.00089 -0.00009

O15 moved by 0.00032 0.00604 -0.01373; energy -52326.893463
Li1 -0.00137 0.00138 0.00217
Li2 0.00046 -0.00041 -0.00170
Li3 0.00131 -0.00105 0.00126
Li4 -0.00082 0.00119 -0.00222
Li5 0.00118 0.00004 0.00011
Li6 0.00035 -0.00012 0.00037
O1 -0.00012 -0.00049 0.00007
O2 0.00693 0.01151 0.03390
O3 -0.00091 -0.02662 -0.01035
O4 0.00060 0.00311 -0.00014
O5 0.00600 -0.00103 -0.00131
O6 -0.00020 -0.00079 -0.00243
O7 0.00081 -0.00072 -0.00190
O8 0.00032 0.00008 -0.00051
O9 0.00106 -0.00007 0.00014
O10 -0.00341 -0.00011 -0.00371
O11 0.00123 -0.00062 -0.00006
O12 -0.00005 0.00083 0.00121
O13 0.00082 -0.00250 0.00215
O14 0.00090 0.00172 -0.00109
O15 -0.00981 0.04198 0.10690
O16 0.00145 -0.00087 0.00189
O17 -0.00146 -0.00017 -0.00030
O18 0.00064 0.00101 -0.00057
O19 -0.00655 -0.00434 0.00330
O20 -0.00106 -0.00180 -0.00184
O21 0.00027 -0.00007 -0.00185
O22 -0.00040 0.00293 0.00045
O23 -0.00070 0.00455 -0.00535
O24 0.00031 -0.00122 -0.00010
O25 -0.00024 0.00011 0.00064
O26 -0.00092 0.00006 -0.00127
O27 0.00338 0.00253 -0.00575
O28 -0.00045 -0.00104 -0.00071
Na1 -0.00107 0.00092 -0.00008
Cr1 0.00466 -0.02718 -0.12508
Cr2 -0.00145 0.00056 0.00296
Cr3 0.00158 0.00006 -0.00115
Cr4 0.00023 0.00319 -0.00219
Cr5 -0.00298 0.00138 -0.00163
Cr6 0.00224 -0.00289 0.00421
Cr7 -0.00438 -0.00167 0.00103
Cr8 0.00043 -0.00458 0.00849
Cu1 0.00114 0.00120 0.00207

O16 moved by 0.01500 0.00000 0.00000; energy -52326.892748
Li1 -0.00086 0.00102 0.00099
Li2 -0.00070 -0.00066 -0.00064
Li3 0.00156 -0.00098 0.00004
Li4 0.01254 0.00025 0.00516
Li5 0.00860 0.00486 -0.00541
Li6 0.00025 0.00033 -0.00166
O1 -0.00791 -0.01102 -0.01453
O2 0.00077 -0.00194 0.00096
O3 0.00080 0.00035 -0.00224
O4 0.00059 0.00185 0.00078
O5 0.02819 -0.01556 0.01262
O6 0.00077 -0.00191 -0.00308
O7 -0.00054 0.00203 0.00595
O8 -0.00001 0.00152 -0.00241
O9 0.00062 -0.00137 0.00052
O10 -0.00008 -0.00080 -0.00010
O11 0.00191 -0.00083 0.00004
O12 0.00020 0.00084 0.00094
O13 0.00097 -0.00197 0.00141
O14 0.00002 0.00029 -0.00024
O15 0.00467 -0.00828 -0.00485
O16 -0.17756 0.16055 -0.12678
O17 -0.02329 0.01327 0.00887
O18 0.00071 0.00100 -0.00052
O19 -0.00299 -0.00065 0.00126
O20 -0.00042 -0.00073 -0.00046
O21 0.00010 -0.00027 -0.00178
O22 0.01524 0.00499 -0.00973
O23 -0.00354 -0.00164 -0.00064
O24 -0.00044 -0.00128 -0.00050
O25 -0.00071 0.00001 -0.00048
O26 -0.00271 0.00004 0.00388
O27 0.00145 -0.00787 0.00901
O28 0.00125 -0.00023 -0.00259
Na1 -0.00134 0.00239 0.00110
Cr1 -0.00080 0.00899 0.00384
Cr2 0.00143 0.00000 -0.00192
Cr3 0.00275 0.00635 0.00229
Cr4 -0.00004 0.00267 -0.00147
Cr5 0.15683 -0.16277 0.11184
Cr6 -0.00121 -0.00171 0.00110
Cr7 -0.01722 0.00477 0.00991
Cr8 0.00055 0.00266 -0.00416
Cu1 -0.00043 0.00143 0.00371

O16 moved by -0.01500 0.00000 0.00000; energy -52326.892721
Li1 -0.00055 0.00041 0.00056
Li2 -0.00003 -0.00038 -0.00007
Li3 0.00192 -0.00062 -0.00047
Li4 -0.01162 -0.00046 -0.00385
Li5 -0.00729 -0.00570 0.00689
Li6 0.00030 -0.00127 0.00077
O1 0.00770 0.01005 0.01460
O2 -0.00006 0.00070 -0.00102
O3 -0.00062 -0.00041 0.00057
O4 0.00026 0.00224 0.00038
O5 -0.02222 0.01288 -0.01623
O6 -0.00063 0.00053 -0.00063
O7 0.00114 -0.00239 -0.00789
O8 0.00149 -0.00220 -0.00125
O9 0.00126 0.00121 0.00028
O10 -0.00307 -0.00101 -0.00094
O11 0.00028 -0.00144 0.00026
O12 -0.00070 0.00065 0.00285
O13 -0.00008 -0.00129 0.00082
O14 0.00039 0.00127 0.00079
O15 -0.00430 0.00485 0.00095
O16 0.17740 -0.16562 0.13074
O17 0.02066 -0.01418 -0.00880
O18 0.00062 0.00144 -0.00037
O19 0.00449 0.00073 0.00369
O20 -0.00090 -0.00120 -0.00131
O21 0.00015 -0.00035 -0.00168
O22 -0.01432 -0.00388 0.00951
O23 0.00034 -0.00105 -0.00046
O24 0.00164 -0.00136 0.00054
O25 0.00108 0.00147 0.00215
O26 -0.00061 0.00046 -0.00280
O27 -0.00249 0.00895 -0.00883
O28 -0.00163 0.00154 0.00316
Na1 0.00064 0.00005 0.00023
Cr1 -0.00150 -0.00313 -0.00359
Cr2 -0.00413 0.00065 0.00540
Cr3 -0.00562 -0.00581 -0.00304
Cr4 0.00097 0.00019 -0.00423
Cr5 -0.15928 0.16967 -0.11722
Cr6 0.00074 -0.00196 0.00250
Cr7 0.01307 0.00071 -0.00593
Cr8 0.00432 -0.00568 0.00462
Cu1 0.00075 0.00073 -0.00165

O16 moved by -0.00012 0.01500 0.00000; energy -52326.891096
Li1 -0.00141 -0.00058 0.00094
Li2 -0.00116 -0.00146 -0.00109
Li3 0.00123 0.00008 -0.00005
Li4 0.01026 0.00277 0.00615
Li5 -0.00280 -0.00408 0.00620
Li6 0.00053 -0.00348 0.00248
O1 -0.01313 0.04059 -0.00135
O2 -0.00038 0.00161 -0.00123
O3 -0.00002 -0.00035 0.00059
O4 0.00049 0.00256 -0.00007
O5 -0.02338 -0.01475 -0.00212
O6 -0.00080 0.00175 0.00061
O7 0.00109 -0.00121 -0.00461
O8 0.00370 0.01950 0.01000
O9 0.00338 0.00614 0.00259
O10 -0.00340 -0.00112 -0.00111
O11 0.00101 0.00057 -0.00066
O12 0.00005 0.00075 0.00157
O13 0.00096 -0.00233 0.00232
O14 0.00040 0.00234 0.00180
O15 -0.00349 0.00307 0.00065
O16 0.17267 -0.39693 0.22746
O17 0.01422 -0.00025 -0.02837
O18 0.00015 0.00067 0.00038
O19 0.00064 0.00174 0.00290
O20 -0.00181 -0.00153 -0.00285
O21 0.00150 0.00049 -0.00417
O22 0.00085 -0.00038 0.00337
O23 -0.00050 -0.00338 -0.00003
O24 -0.00274 -0.00174 -0.00034
O25 0.00135 0.00569 0.00637
O26 0.00033 0.00034 -0.00528
O27 -0.00886 0.01499 -0.01771
O28 0.00259 -0.00435 -0.00405
Na1 0.00137 -0.00138 -0.00079
Cr1 0.00021 -0.00268 -0.00273
Cr2 -0.00114 -0.00014 0.00319
Cr3 -0.00157 -0.01544 -0.01337
Cr4 0.00080 0.00719 -0.00118
Cr5 -0.16941 0.35535 -0.19933
Cr6 0.00027 -0.00152 0.00546
Cr7 0.00817 0.00053 0.00221
Cr8 0.00574 -0.00970 0.00797
Cu1 0.00206 0.00006 -0.00269

O16 moved by 0.00012 -0.01500 0.00000; energy -52326.891187
Li1 0.00001 0.00201 0.00063
Li2 0.00043 0.00046 0.00038
Li3 0.00226 -0.00167 -0.00037
Li4 -0.01102 -0.00309 -0.00594
Li5 0.00380 0.00310 -0.00452
Li6 0.00001 0.00246 -0.00330
O1 0.01232 -0.03976 0.00135
O2 0.00108 -0.00283 0.00116
O3 0.00020 0.00029 -0.00226
O4 0.00035 0.00152 0.00124
O5 0.02927 0.01127 -0.00093
O6 0.00092 -0.00313 -0.00432
O7 -0.00047 0.00079 0.00247
O8 -0.00248 -0.02048 -0.01370
O9 -0.00149 -0.00625 -0.00182
O10 0.00024 -0.00068 0.00006
O11 0.00121 -0.00288 0.00097
O12 -0.00054 0.00074 0.00219
O13 -0.00006 -0.00095 -0.00007
O14 0.00002 -0.00079 -0.00126
O15 0.00378 -0.00636 -0.00450
O16 -0.15680 0.38024 -0.21017
O17 -0.01637 -0.00072 0.02788
O18 0.00119 0.00182 -0.00129
O19 0.00095 -0.00167 0.00206
O20 0.00045 -0.00041 0.00105
O21 -0.00125 -0.00111 0.00071
O22 -0.00032 0.00133 -0.00337
O23 -0.00266 0.00072 -0.00106
O24 0.00396 -0.00091 0.00038
O25 -0.00099 -0.00421 -0.00487
O26 -0.00364 0.00015 0.00634
O27 0.00787 -0.01390 0.01802
O28 -0.00288 0.00560 0.00447
Na1 -0.00202 0.00377 0.00206
Cr1 -0.00254 0.00842 0.00293
Cr2 -0.00163 0.00080 0.00043
Cr3 -0.00131 0.01590 0.01268
Cr4 0.00009 -0.00423 -0.00446
Cr5 0.15348 -0.33684 0.18164
Cr6 -0.00071 -0.00214 -0.00184
Cr7 -0.01208 0.00478 0.00164
Cr8 -0.00084 0.00664 -0.00745
Cu1 -0.00181 0.00220 0.00478

O16 moved by -0.00032 -0.00604 0.01373; energy -52326.891058
Li1 -0.00033 0.00202 -0.00021
Li2 0.00042 -0.00005 0.00092
Li3 0.00226 -0.00184 -0.00116
Li4 -0.00418 -0.00091 0.00058
Li5 0.00340 0.00539 -0.00179
Li6 0.00020 0.00226 -0.00433
O1 -0.00526 -0.02189 -0.03227
O2 0.00100 -0.00224 0.00058
O3 0.00028 0.00033 -0.00192
O4 0.00038 0.00141 0.00155
O5 0.03699 0.00668 -0.00026
O6 0.00131 -0.00254 -0.00380
O7 -0.00018 0.00277 0.00860
O8 0.00121 -0.01330 -0.01350
O9 -0.00038 -0.00451 -0.00114
O10 0.00094 -0.00065 0.00018
O11 0.00147 -0.00280 0.00116
O12 -0.00120 0.00058 0.00418
O13 -0.00064 -0.00021 -0.00089
O14 0.00007 -0.00119 -0.00196
O15 0.00303 -0.00639 -0.00513
O16 -0.17167 0.34104 -0.29004
O17 -0.00301 -0.01781 0.03330
O18 0.00118 0.00153 -0.00096
O19 -0.00084 -0.00122 0.00170
O20 0.00064 -0.00020 0.00157
O21 -0.00149 -0.00137 0.00094
O22 0.00304 0.00166 -0.00626
O23 -0.00194 0.00024 -0.00041
O24 0.00576 -0.00074 0.00106
O25 -0.00093 0.00401 0.00094
O26 -0.00427 0.00033 0.00734
O27 0.01150 -0.02212 0.02438
O28 -0.00702 0.00891 0.00982
Na1 -0.00220 0.00349 0.00270
Cr1 -0.00138 0.00811 0.00357
Cr2 -0.00130 0.00006 -0.00485
Cr3 -0.00240 0.00883 0.01383
Cr4 0.00106 -0.00897 -0.00813
Cr5 0.15380 -0.30449 0.26605
Cr6 -0.00094 -0.00191 -0.00259
Cr7 -0.01552 0.00586 0.00281
Cr8 -0.00190 0.00894 -0.00934
Cu1 -0.00100 0.00290 0.00318

O16 moved by 0.00032 0.00604 -0.01373; energy -52326.890938
Li1 -0.00107 -0.00060 0.00174
Li2 -0.00118 -0.00097 -0.00161
Li3 0.00123 0.00024 0.00070
Li4 0.00389 0.00076 -0.00015
Li5 -0.00271 -0.00669 0.00375
Li6 0.00034 -0.00329 0.00350
O1 0.00548 0.02153 0.03347
O2 -0.00032 0.00106 -0.00069
O3 -0.00011 -0.00039 0.00028
O4 0.00046 0.00266 -0.00036
O5 -0.03102 -0.01008 -0.00285
O6 -0.00116 0.00122 0.00014
O7 0.00080 -0.00315 -0.01054
O8 0.00030 0.01275 0.00977
O9 0.00228 0.00445 0.00197
O10 -0.00408 -0.00115 -0.00122
O11 0.00075 0.00047 -0.00084
O12 0.00069 0.00090 -0.00034
O13 0.00150 -0.00305 0.00311
O14 0.00035 0.00276 0.00249
O15 -0.00277 0.00312 0.00126
O16 0.18821 -0.36245 0.30289
O17 0.00043 0.01773 -0.03448
O18 0.00016 0.00094 0.00005
O19 0.00237 0.00133 0.00325
O20 -0.00200 -0.00173 -0.00335
O21 0.00173 0.00075 -0.00438
O22 -0.00253 -0.00074 0.00620
O23 -0.00126 -0.00290 -0.00068
O24 -0.00445 -0.00191 -0.00098
O25 0.00134 -0.00242 0.00071
O26 0.00093 0.00015 -0.00621
O27 -0.01234 0.02286 -0.02379
O28 0.00660 -0.00756 -0.00927
Na1 0.00156 -0.00111 -0.00141
Cr1 -0.00091 -0.00240 -0.00334
Cr2 -0.00150 0.00055 0.00826
Cr3 -0.00058 -0.00863 -0.01453
Cr4 -0.00015 0.01180 0.00237
Cr5 -0.17141 0.32795 -0.28074
Cr6 0.00051 -0.00174 0.00617
Cr7 0.01158 -0.00049 0.00107
Cr8 0.00680 -0.01197 0.00980
Cu1 0.00126 -0.00057 -0.00120

O17 moved by 0.01500 0.00000 0.00000; energy -52326.892773
Li1 -0.00135 0.00051 0.00061
Li2 -0.00031 -0.00039 -0.00054
Li3 0.00152 -0.00052 -0.00007
Li4 0.00152 0.00029 0.00070
Li5 0.00008 -0.00167 0.00188
Li6 0.00476 -0.00543 0.00470
O1 -0.00792 -0.01676 -0.00365
O2 0.00077 -0.00044 0.00000
O3 0.00029 0.00000 -0.00069
O4 0.00052 0.00184 0.00052
O5 0.03744 0.00070 -0.01207
O6 -0.00217 0.00473 0.00233
O7 0.00033 -0.00029 -0.00172
O8 0.00068 0.00007 -0.00041
O9 0.00037 -0.00179 0.00138
O10 0.00041 -0.00094 -0.00013
O11 0.00440 -0.00183 0.00070
O12 -0.00002 0.00086 0.00152
O13 0.00071 -0.00149 0.00073
O14 0.00028 -0.00068 -0.00060
O15 -0.00003 -0.00111 -0.00160
O16 -0.02048 0.01466 0.00508
O17 -0.17084 -0.00880 0.20000
O18 0.00062 0.00318 -0.00148
O19 -0.00054 0.00051 0.00270
O20 0.00061 -0.00116 0.00125
O21 0.00036 -0.00033 -0.00229
O22 0.00623 -0.00133 0.00262
O23 0.01751 -0.00363 0.00459
O24 0.00045 -0.00143 -0.00035
O25 -0.00213 -0.00017 0.00149
O26 -0.00059 0.00058 -0.01396
O27 -0.00154 0.00248 -0.00164
O28 0.00031 0.00011 -0.00063
Na1 -0.00142 0.00249 0.00168
Cr1 -0.00135 0.00217 -0.00044
Cr2 -0.00284 -0.00316 0.00101
Cr3 0.00018 -0.00112 -0.00224
Cr4 -0.00008 0.00183 -0.00137
Cr5 0.15564 0.01686 -0.18815
Cr6 -0.00194 -0.00200 0.00165
Cr7 -0.02763 0.00597 -0.00703
Cr8 0.00098 -0.00249 0.00420
Cu1 0.00621 -0.00090 -0.00027

O17 moved by -0.01500 0.00000 0.00000; energy -52326.892813
Li1 -0.00008 0.00092 0.00095
Li2 -0.00043 -0.00066 -0.00018
Li3 0.00195 -0.00107 -0.00035
Li4 -0.00237 -0.00044 -0.00054
Li5 0.00126 0.00111 -0.00069
Li6 -0.00412 0.00439 -0.00555
O1 0.00776 0.01629 0.00349
O2 -0.00007 -0.00076 -0.00007
O3 -0.00011 -0.00007 -0.00096
O4 0.00034 0.00225 0.00065
O5 -0.03145 -0.00383 0.00935
O6 0.00229 -0.00617 -0.00610
O7 0.00027 -0.00009 -0.00024
O8 0.00080 -0.00071 -0.00326
O9 0.00151 0.00161 -0.00061
O10 -0.00355 -0.00087 -0.00092
O11 -0.00208 -0.00041 -0.00041
O12 -0.00048 0.00063 0.00227
O13 0.00019 -0.00177 0.00151
O14 0.00014 0.00226 0.00116
O15 0.00032 -0.00224 -0.00227
O16 0.02347 -0.01560 -0.00340
O17 0.16833 0.00974 -0.20685
O18 0.00071 -0.00073 0.00059
O19 0.00206 -0.00042 0.00225
O20 -0.00193 -0.00075 -0.00303
O21 -0.00011 -0.00029 -0.00116
O22 -0.00551 0.00232 -0.00260
O23 -0.02030 0.00070 -0.00568
O24 0.00079 -0.00121 0.00040
O25 0.00252 0.00173 0.00012
O26 -0.00284 -0.00012 0.01515
O27 0.00057 -0.00147 0.00190
O28 -0.00069 0.00122 0.00118
Na1 0.00074 -0.00007 -0.00037
Cr1 -0.00095 0.00361 0.00067
Cr2 0.00012 0.00380 0.00246
Cr3 -0.00308 0.00164 0.00152
Cr4 0.00100 0.00100 -0.00436
Cr5 -0.16009 -0.01545 0.19305
Cr6 0.00145 -0.00167 0.00192
Cr7 0.02334 -0.00054 0.01088
Cr8 0.00390 -0.00053 -0.00376
Cu1 -0.00561 0.00270 0.00190

O17 moved by -0.00012 0.01500 0.00000; energy -52326.893174
Li1 -0.00035 0.00030 0.00060
Li2 -0.00029 -0.00040 0.00014
Li3 0.00142 -0.00082 -0.00075
Li4 0.00021 -0.00031 0.00080
Li5 0.00035 -0.00116 0.00166
Li6 -0.00035 0.01072 -0.00750
O1 -0.01849 -0.02211 0.02110
O2 0.00042 -0.00063 -0.00013
O3 0.00005 0.00021 -0.00066
O4 0.00031 0.00087 0.00146
O5 0.01592 -0.00395 -0.00187
O6 0.00090 -0.00715 -0.00587
O7 0.00081 -0.00057 -0.00293
O8 0.00068 -0.00033 -0.00139
O9 0.00114 0.00991 0.00424
O10 -0.00226 -0.00080 -0.00080
O11 0.00223 -0.00370 0.00199
O12 -0.00003 0.00084 0.00152
O13 0.00050 -0.00156 0.00077
O14 0.00036 0.00057 -0.00022
O15 0.00028 -0.00126 -0.00188
O16 0.01515 -0.00003 -0.01786
O17 -0.01055 -0.11864 0.04941
O18 0.00129 0.00343 -0.00205
O19 0.00096 0.00007 0.00277
O20 -0.00405 -0.00200 -0.00429
O21 0.00053 -0.00035 -0.00263
O22 0.00229 -0.00009 -0.00068
O23 -0.00951 -0.00125 -0.00186
O24 -0.00104 -0.00097 -0.00045
O25 0.00409 0.02008 -0.00251
O26 -0.00098 -0.00421 0.00306
O27 -0.00106 0.00133 -0.00078
O28 0.00009 0.00036 -0.00043
Na1 -0.00087 0.00191 0.00137
Cr1 -0.00168 0.00221 -0.00015
Cr2 0.00055 0.00083 0.00584
Cr3 -0.00405 -0.00844 -0.00153
Cr4 0.00095 0.00193 -0.00172
Cr5 0.02301 0.08547 -0.05791
Cr6 0.00124 0.00072 0.00343
Cr7 -0.01012 0.00902 -0.00031
Cr8 0.00159 -0.00241 0.00295
Cu1 -0.01168 0.03234 0.01607

O17 moved by 0.00012 -0.01500 0.00000; energy -52326.893182
Li1 -0.00104 0.00114 0.00095
Li2 -0.00045 -0.00062 -0.00083
Li3 0.00206 -0.00080 0.00031
Li4 -0.00104 0.00013 -0.00059
Li5 0.00098 0.00057 -0.00044
Li6 0.00082 -0.01093 0.00571
O1 0.01815 0.02140 -0.02074
O2 0.00029 -0.00060 0.00006
O3 0.00013 -0.00027 -0.00100
O4 0.00053 0.00320 -0.00028
O5 -0.00899 0.00099 -0.00118
O6 -0.00074 0.00584 0.00217
O7 -0.00019 0.00019 0.00091
O8 0.00078 -0.00029 -0.00219
O9 0.00069 -0.00990 -0.00340
O10 -0.00089 -0.00100 -0.00025
O11 0.00001 0.00133 -0.00164
O12 -0.00047 0.00065 0.00227
O13 0.00039 -0.00169 0.00144
O14 0.00006 0.00099 0.00077
O15 0.00001 -0.00203 -0.00198
O16 -0.01263 -0.00047 0.02008
O17 0.00514 0.11817 -0.04417
O18 0.00005 -0.00092 0.00112
O19 0.00069 0.00001 0.00222
O20 0.00268 0.00006 0.00249
O21 -0.00028 -0.00027 -0.00084
O22 -0.00162 0.00106 0.00054
O23 0.00649 -0.00137 0.00082
O24 0.00226 -0.00166 0.00050
O25 -0.00380 -0.01916 0.00416
O26 -0.00237 0.00477 -0.00197
O27 0.00008 -0.00028 0.00100
O28 -0.00046 0.00096 0.00097
Na1 0.00018 0.00054 -0.00006
Cr1 -0.00070 0.00353 0.00034
Cr2 -0.00330 -0.00024 -0.00233
Cr3 0.00107 0.00895 0.00065
Cr4 -0.00002 0.00091 -0.00397
Cr5 -0.02507 -0.08227 0.05225
Cr6 -0.00169 -0.00436 0.00018
Cr7 0.00571 -0.00349 0.00411
Cr8 0.00328 -0.00061 -0.00246
Cu1 0.01322 -0.03213 -0.01569

O17 moved by -0.00032 -0.00604 0.01373; energy -52326.890661
Li1 -0.00175 0.00152 0.00178
Li2 -0.00085 -0.00201 -0.00217
Li3 0.00119 -0.00115 0.00107
Li4 -0.00454 0.00110 -0.00405
Li5 0.00232 0.00471 -0.00386
Li6 0.00107 -0.00434 0.00361
O1 0.00194 0.03874 0.01558
O2 -0.00060 0.00020 -0.00007
O3 0.00019 -0.00018 -0.00099
O4 0.00158 0.00453 -0.00094
O5 -0.04484 -0.00179 -0.01869
O6 0.00037 -0.00570 -0.00808
O7 -0.00049 0.00033 0.00261
O8 0.00194 -0.00169 -0.00639
O9 0.00080 -0.00663 -0.00422
O10 -0.00154 -0.00138 -0.00048
O11 -0.00112 0.00386 -0.00318
O12 -0.00087 0.00048 0.00342
O13 0.00009 -0.00207 0.00318
O14 -0.00004 0.00551 0.00321
O15 0.00060 -0.00391 -0.00243
O16 0.00444 -0.02698 0.03188
O17 0.20061 0.09179 -0.45537
O18 -0.00036 -0.00411 0.00261
O19 -0.00172 0.00043 0.00104
O20 0.00741 -0.00045 0.00667
O21 -0.00143 -0.00009 0.00160
O22 0.00208 0.00137 -0.00245
O23 -0.00925 -0.00290 -0.00503
O24 0.00205 -0.00081 0.00147
O25 0.00122 0.00023 -0.00124
O26 -0.01353 -0.00021 0.03546
O27 0.00256 -0.00499 0.00497
O28 -0.00164 0.00174 0.00313
Na1 0.00207 -0.00291 -0.00225
Cr1 0.00077 0.00475 0.00146
Cr2 0.00085 0.00496 -0.00091
Cr3 0.00036 0.00536 0.00738
Cr4 0.00113 0.00052 -0.00808
Cr5 -0.18319 -0.07066 0.39972
Cr6 -0.00325 -0.00702 -0.00349
Cr7 0.02142 -0.00547 0.01536
Cr8 0.00432 -0.00007 -0.01120
Cu1 0.00760 -0.01464 -0.00162

O17 moved by 0.00032 0.00604 -0.01373; energy -52326.890764
Li1 0.00034 -0.00007 -0.00025
Li2 0.00009 0.00099 0.00149
Li3 0.00229 -0.00047 -0.00153
Li4 0.00359 -0.00129 0.00422
Li5 -0.00093 -0.00518 0.00502
Li6 -0.00070 0.00517 -0.00606
O1 -0.00193 -0.03819 -0.01538
O2 0.00128 -0.00140 -0.00003
O3 0.00000 0.00012 -0.00068
O4 -0.00074 -0.00048 0.00215
O5 0.05073 -0.00128 0.01489
O6 -0.00018 0.00415 0.00431
O7 0.00109 -0.00071 -0.00456
O8 -0.00042 0.00103 0.00264
O9 0.00108 0.00638 0.00498
O10 -0.00156 -0.00042 -0.00055
O11 0.00331 -0.00617 0.00348
O12 0.00036 0.00100 0.00042
O13 0.00078 -0.00120 -0.00094
O14 0.00047 -0.00396 -0.00266
O15 -0.00029 0.00057 -0.00146
O16 -0.00167 0.02533 -0.02875
O17 -0.18656 -0.09267 0.43149
O18 0.00171 0.00657 -0.00351
O19 0.00323 -0.00034 0.00389
O20 -0.00877 -0.00144 -0.00842
O21 0.00167 -0.00053 -0.00504
O22 -0.00146 -0.00038 0.00227
O23 0.00579 0.00019 0.00387
O24 -0.00078 -0.00182 -0.00139
O25 -0.00077 0.00156 0.00280
O26 0.01036 0.00063 -0.03489
O27 -0.00352 0.00599 -0.00469
O28 0.00123 -0.00037 -0.00253
Na1 -0.00271 0.00527 0.00354
Cr1 -0.00307 0.00104 -0.00119
Cr2 -0.00358 -0.00428 0.00437
Cr3 -0.00329 -0.00488 -0.00791
Cr4 -0.00018 0.00228 0.00228
Cr5 0.16269 0.07110 -0.37599
Cr6 0.00276 0.00337 0.00700
Cr7 -0.02525 0.01095 -0.01134
Cr8 0.00055 -0.00294 0.01160
Cu1 -0.00705 0.01675 0.00308

O18 moved by 0.01500 0.00000 0.00000; energy -52326.893613
Li1 -0.00297 0.00058 0.00065
Li2 -0.00133 -0.00121 -0.00003
Li3 0.00021 -0.00143 -0.00054
Li4 -0.00005 0.00048 0.00063
Li5 0.00077 -0.00028 0.00007
Li6 0.00743 0.00615 -0.00423
O1 -0.00030 -0.00006 0.00008
O2 0.00052 -0.00062 0.00005
O3 0.00012 0.00000 -0.00016
O4 0.00078 0.00295 0.00011
O5 0.00427 -0.00166 -0.00140
O6 0.00020 0.01507 -0.01142
O7 -0.00106 0.01519 -0.01109
O8 0.00120 -0.00054 -0.00289
O9 0.00290 -0.00315 -0.00796
O10 0.00118 -0.00232 -0.00043
O11 0.00150 -0.00175 0.00068
O12 0.00282 0.00097 0.00016
O13 0.00136 -0.00201 0.00189
O14 0.00006 0.00190 0.00064
O15 0.00013 -0.00182 -0.00198
O16 0.00139 -0.00084 0.00128
O17 -0.00143 0.00033 -0.00071
O18 -0.06061 -0.05611 0.03806
O19 -0.00100 0.00041 0.00213
O20 0.00340 0.00270 0.00059
O21 -0.00003 -0.00035 -0.00142
O22 0.00050 0.00046 -0.00025
O23 -0.00159 -0.00149 -0.00059
O24 -0.00857 -0.01806 0.00989
O25 0.00035 0.00056 -0.00054
O26 -0.00264 0.00110 -0.00018
O27 -0.00227 0.00218 -0.00068
O28 0.00178 -0.00128 0.00065
Na1 -0.00038 0.00112 0.00047
Cr1 -0.00033 0.00319 -0.00052
Cr2 0.06298 0.03296 -0.01740
Cr3 0.00139 0.00338 0.00487
Cr4 -0.00709 0.00434 -0.00241
Cr5 -0.00248 0.00127 -0.00119
Cr6 -0.00364 -0.00396 -0.00051
Cr7 -0.00289 0.00337 0.00168
Cr8 0.00352 -0.00166 0.00163
Cu1 -0.00011 -0.00003 0.00233

O18 moved by -0.01500 0.00000 0.00000; energy -52326.893585
Li1 0.00157 0.00087 0.00086
Li2 0.00062 0.00020 -0.00067
Li3 0.00331 -0.00018 0.00009
Li4 -0.00081 -0.00067 -0.00047
Li5 0.00057 -0.00027 0.00115
Li6 -0.00692 -0.00739 0.00351
O1 0.00003 -0.00070 -0.00012
O2 0.00017 -0.00059 -0.00014
O3 0.00004 -0.00006 -0.00148
O4 0.00006 0.00111 0.00107
O5 0.00234 -0.00137 -0.00177
O6 -0.00035 -0.01624 0.00751
O7 0.00138 -0.01519 0.00909
O8 0.00028 -0.00009 -0.00074
O9 -0.00107 0.00308 0.00896
O10 -0.00435 0.00049 -0.00064
O11 0.00071 -0.00062 -0.00032
O12 -0.00332 0.00054 0.00364
O13 -0.00053 -0.00120 0.00029
O14 0.00036 -0.00034 -0.00009
O15 0.00016 -0.00149 -0.00189
O16 0.00130 0.00019 0.00062
O17 -0.00134 -0.00090 0.00101
O18 0.06355 0.06250 -0.04139
O19 0.00258 -0.00033 0.00285
O20 -0.00484 -0.00472 -0.00237
O21 0.00029 -0.00027 -0.00204
O22 0.00022 0.00053 0.00008
O23 -0.00159 -0.00116 -0.00048
O24 0.00957 0.01581 -0.01008
O25 0.00008 0.00090 0.00216
O26 -0.00067 -0.00058 0.00126
O27 0.00131 -0.00117 0.00094
O28 -0.00217 0.00260 -0.00014
Na1 -0.00031 0.00130 0.00086
Cr1 -0.00200 0.00258 0.00074
Cr2 -0.06645 -0.03688 0.02349
Cr3 -0.00437 -0.00291 -0.00572
Cr4 0.00815 -0.00154 -0.00323
Cr5 -0.00120 0.00090 -0.00119
Cr6 0.00321 0.00035 0.00415
Cr7 -0.00137 0.00211 0.00221
Cr8 0.00136 -0.00129 -0.00114
Cu1 0.00041 0.00209 -0.00038

O18 moved by -0.00012 0.01500 0.00000; energy -52326.890136
Li1 0.00003 0.00161 0.00186
Li2 -0.00192 -0.00424 0.00227
Li3 -0.00209 -0.00139 -0.00181
Li4 0.00015 0.00411 0.00274
Li5 -0.00006 0.00085 -0.00081
Li6 0.00051 0.00227 -0.00116
O1 -0.00026 -0.00054 -0.00073
O2 0.00029 -0.00027 -0.00009
O3 0.00017 -0.00090 -0.00039
O4 0.00127 0.00645 -0.00128
O5 0.00387 -0.00163 -0.00178
O6 0.01927 0.02902 0.00858
O7 0.02061 -0.02802 -0.03340
O8 0.00127 -0.00048 -0.00223
O9 0.00243 -0.00766 -0.00896
O10 -0.00351 0.00138 0.00086
O11 0.00011 0.00434 -0.00440
O12 -0.00164 -0.00169 0.00620
O13 0.00106 -0.00129 0.00139
O14 -0.00124 0.00661 0.00242
O15 0.00007 -0.00254 -0.00210
O16 0.00111 -0.00089 0.00100
O17 0.00058 0.00189 -0.00469
O18 -0.05976 -0.53060 0.27704
O19 0.00034 -0.00106 0.00059
O20 0.00611 0.00402 0.00187
O21 -0.00083 -0.00010 0.00020
O22 0.00157 0.00015 -0.00331
O23 -0.00022 0.00057 0.00123
O24 -0.03091 0.00138 -0.01002
O25 -0.00048 -0.00117 0.00275
O26 -0.00386 0.01105 0.00477
O27 -0.00329 0.00751 0.00528
O28 0.00230 -0.00417 -0.00017
Na1 -0.00022 -0.00024 0.00122
Cr1 0.00075 0.00444 0.00062
Cr2 0.04027 0.50560 -0.24790
Cr3 -0.00162 0.01053 0.00645
Cr4 0.00703 0.01355 -0.00454
Cr5 -0.00357 0.00114 0.00225
Cr6 -0.00086 -0.00891 -0.00127
Cr7 -0.00352 -0.00209 0.00611
Cr8 0.00885 -0.01764 -0.00888
Cu1 -0.00019 -0.00096 0.00226

O18 moved by 0.00012 -0.01500 0.00000; energy -52326.890244
Li1 -0.00142 -0.00019 -0.00032
Li2 0.00114 0.00316 -0.00290
Li3 0.00554 -0.00018 0.00132
Li4 -0.00100 -0.00420 -0.00246
Li5 0.00141 -0.00140 0.00203
Li6 -0.00085 -0.00442 0.00122
O1 -0.00002 -0.00022 0.00068
O2 0.00040 -0.00091 -0.00002
O3 0.00001 0.00083 -0.00127
O4 -0.00042 -0.00236 0.00246
O5 0.00277 -0.00140 -0.00137
O6 -0.01869 -0.02924 -0.01185
O7 -0.01939 0.02637 0.03056
O8 0.00024 -0.00017 -0.00147
O9 -0.00048 0.00751 0.00961
O10 0.00044 -0.00320 -0.00191
O11 0.00210 -0.00664 0.00472
O12 0.00107 0.00314 -0.00228
O13 -0.00018 -0.00195 0.00082
O14 0.00167 -0.00502 -0.00189
O15 0.00023 -0.00082 -0.00180
O16 0.00155 0.00025 0.00087
O17 -0.00333 -0.00247 0.00495
O18 0.05760 0.50395 -0.25644
O19 0.00118 0.00113 0.00431
O20 -0.00744 -0.00590 -0.00361
O21 0.00109 -0.00052 -0.00367
O22 -0.00082 0.00084 0.00306
O23 -0.00294 -0.00319 -0.00226
O24 0.03136 -0.00404 0.00991
O25 0.00092 0.00261 -0.00118
O26 0.00052 -0.01076 -0.00369
O27 0.00227 -0.00650 -0.00513
O28 -0.00263 0.00543 0.00071
Na1 -0.00046 0.00265 0.00013
Cr1 -0.00302 0.00136 -0.00032
Cr2 -0.03904 -0.47445 0.22954
Cr3 -0.00140 -0.00994 -0.00694
Cr4 -0.00600 -0.01050 -0.00126
Cr5 -0.00011 0.00102 -0.00459
Cr6 0.00036 0.00521 0.00484
Cr7 -0.00078 0.00753 -0.00217
Cr8 -0.00402 0.01463 0.00945
Cu1 0.00056 0.00299 -0.00037

O18 moved by -0.00032 -0.00604 0.01373; energy -52326.890565
Li1 -0.00149 0.00049 -0.00002
Li2 0.00136 0.00246 -0.00301
Li3 0.00534 -0.00080 0.00133
Li4 -0.00034 -0.00322 -0.00257
Li5 0.00074 -0.00157 0.00098
Li6 -0.00085 -0.00392 0.00342
O1 -0.00008 -0.00095 0.00019
O2 0.00047 -0.00125 0.00041
O3 -0.00020 0.00089 -0.00077
O4 -0.00031 -0.00117 0.00195
O5 0.00293 -0.00130 -0.00133
O6 -0.02055 -0.00725 -0.03414
O7 -0.01524 -0.00556 0.03041
O8 -0.00038 -0.00001 -0.00002
O9 -0.00489 0.00880 0.01605
O10 -0.00249 -0.00254 -0.00216
O11 0.00229 -0.00743 0.00510
O12 0.00095 0.00304 -0.00238
O13 -0.00047 -0.00152 0.00065
O14 0.00151 -0.00268 -0.00106
O15 0.00010 -0.00017 -0.00123
O16 0.00136 0.00067 0.00075
O17 -0.00310 -0.00265 0.00448
O18 0.06069 0.44055 -0.30954
O19 0.00206 0.00166 0.00653
O20 -0.00661 -0.00583 -0.00406
O21 0.00102 -0.00044 -0.00316
O22 -0.00045 0.00088 0.00210
O23 -0.00331 -0.00343 -0.00280
O24 0.02575 -0.00484 0.00497
O25 -0.00004 0.00268 0.00157
O26 0.00053 -0.00748 -0.00261
O27 0.00007 -0.00050 -0.00002
O28 -0.00093 0.00285 0.00036
Na1 -0.00056 0.00246 -0.00010
Cr1 -0.00431 0.00070 -0.00222
Cr2 -0.03813 -0.40574 0.29971
Cr3 0.00043 -0.01166 -0.01442
Cr4 -0.00406 -0.00647 0.00074
Cr5 -0.00004 0.00103 -0.00382
Cr6 0.00146 0.00386 0.00525
Cr7 -0.00097 0.00828 -0.00175
Cr8 -0.00068 0.00736 0.00825
Cu1 0.00141 0.00169 -0.00199

O18 moved by 0.00032 0.00604 -0.01373; energy -52326.890472
Li1 0.00008 0.00095 0.00159
Li2 -0.00213 -0.00353 0.00234
Li3 -0.00193 -0.00082 -0.00177
Li4 -0.00051 0.00308 0.00275
Li5 0.00059 0.00100 0.00017
Li6 0.00052 0.00156 -0.00354
O1 -0.00020 0.00020 -0.00022
O2 0.00024 0.00002 -0.00048
O3 0.00038 -0.00097 -0.00088
O4 0.00116 0.00529 -0.00080
O5 0.00371 -0.00173 -0.00183
O6 0.02115 0.00597 0.03172
O7 0.01631 0.00551 -0.03344
O8 0.00185 -0.00062 -0.00358
O9 0.00663 -0.00894 -0.01522
O10 -0.00069 0.00077 0.00112
O11 -0.00006 0.00510 -0.00478
O12 -0.00148 -0.00159 0.00622
O13 0.00136 -0.00175 0.00158
O14 -0.00112 0.00433 0.00164
O15 0.00019 -0.00313 -0.00262
O16 0.00133 -0.00134 0.00116
O17 0.00036 0.00204 -0.00424
O18 -0.06214 -0.46754 0.32181
O19 -0.00047 -0.00155 -0.00150
O20 0.00531 0.00393 0.00229
O21 -0.00076 -0.00017 -0.00029
O22 0.00118 0.00010 -0.00229
O23 0.00017 0.00082 0.00177
O24 -0.02513 0.00223 -0.00492
O25 0.00044 -0.00119 0.00004
O26 -0.00384 0.00803 0.00364
O27 -0.00112 0.00172 0.00028
O28 0.00061 -0.00161 0.00018
Na1 -0.00012 -0.00004 0.00142
Cr1 0.00195 0.00506 0.00241
Cr2 0.03887 0.43670 -0.31052
Cr3 -0.00332 0.01213 0.01362
Cr4 0.00498 0.00950 -0.00650
Cr5 -0.00366 0.00114 0.00144
Cr6 -0.00191 -0.00759 -0.00165
Cr7 -0.00333 -0.00283 0.00565
Cr8 0.00564 -0.01069 -0.00772
Cu1 -0.00109 0.00040 0.00398

O19 moved by 0.01500 0.00000 0.00000; energy -52326.890123
Li1 -0.01336 0.00637 0.00371
Li2 0.00543 0.00721 -0.00927
Li3 0.00136 -0.00817 0.00921
Li4 0.00774 -0.00826 -0.00564
Li5 -0.00178 0.00416 0.00519
Li6 0.00307 -0.00492 -0.00542
O1 0.00138 0.00278 -0.00182
O2 0.03150 -0.03552 0.03488
O3 0.04319 0.01249 -0.04573
O4 0.00170 0.00346 -0.00026
O5 0.01734 -0.00088 -0.00009
O6 -0.00378 -0.00142 -0.00413
O7 -0.00241 0.00005 0.00516
O8 0.03596 -0.01148 -0.03606
O9 0.03401 0.02544 0.02342
O10 -0.00239 -0.00181 0.00058
O11 0.00270 -0.00936 0.00109
O12 0.00294 0.00046 -0.00296
O13 0.00326 -0.00598 0.00599
O14 -0.00325 0.00648 0.00676
O15 -0.00916 0.04409 0.02627
O16 -0.00240 -0.00048 -0.00099
O17 -0.00264 -0.00016 -0.00257
O18 -0.00110 0.00076 0.00076
O19 -0.52659 -0.00586 -0.11842
O20 0.00175 0.00161 0.00204
O21 0.00111 0.00020 -0.00066
O22 0.00108 0.00009 -0.00573
O23 -0.00333 0.00210 -0.00196
O24 0.00866 -0.00095 0.00225
O25 -0.00143 -0.02287 0.01738
O26 -0.00340 0.00246 0.00129
O27 -0.00312 -0.00229 0.00281
O28 0.00127 0.00059 0.00045
Na1 -0.01017 -0.00053 0.00058
Cr1 0.21118 0.05855 0.05188
Cr2 -0.00114 0.00493 -0.00277
Cr3 0.19510 -0.05636 0.04671
Cr4 -0.00782 0.00072 -0.00510
Cr5 -0.00917 -0.00197 0.00283
Cr6 -0.00204 -0.00390 -0.00176
Cr7 -0.01097 0.00615 0.00527
Cr8 0.00727 -0.00372 -0.00935
Cu1 0.00243 -0.00424 0.00420

O19 moved by -0.01500 0.00000 0.00000; energy -52326.890099
Li1 0.01209 -0.00479 -0.00204
Li2 -0.00598 -0.00822 0.00859
Li3 0.00223 0.00647 -0.00955
Li4 -0.00849 0.00800 0.00578
Li5 0.00303 -0.00483 -0.00411
Li6 -0.00271 0.00397 0.00452
O1 -0.00154 -0.00345 0.00184
O2 -0.03005 0.03316 -0.03387
O3 -0.04201 -0.01222 0.04278
O4 -0.00088 0.00063 0.00143
O5 -0.01066 -0.00209 -0.00306
O6 0.00393 0.00006 0.00042
O7 0.00298 -0.00043 -0.00710
O8 -0.03524 0.01128 0.03367
O9 -0.03294 -0.02658 -0.02357
O10 -0.00096 0.00000 -0.00166
O11 -0.00060 0.00709 -0.00080
O12 -0.00343 0.00104 0.00663
O13 -0.00238 0.00270 -0.00375
O14 0.00366 -0.00499 -0.00636
O15 0.00845 -0.04597 -0.02925
O16 0.00508 -0.00010 0.00285
O17 -0.00005 -0.00040 0.00281
O18 0.00248 0.00163 -0.00154
O19 0.52830 -0.00867 0.12263
O20 -0.00309 -0.00357 -0.00384
O21 -0.00088 -0.00081 -0.00267
O22 -0.00041 0.00094 0.00551
O23 0.00014 -0.00474 0.00087
O24 -0.00720 -0.00168 -0.00216
O25 0.00280 0.02614 -0.01695
O26 0.00010 -0.00197 -0.00006
O27 0.00219 0.00325 -0.00249
O28 -0.00163 0.00075 0.00011
Na1 0.00936 0.00306 0.00065
Cr1 -0.19247 -0.04617 -0.04567
Cr2 -0.00173 -0.00417 0.00616
Cr3 -0.21929 0.06335 -0.05261
Cr4 0.00860 0.00206 -0.00056
Cr5 0.00533 0.00396 -0.00523
Cr6 0.00172 0.00021 0.00530
Cr7 0.00681 -0.00079 -0.00124
Cr8 -0.00226 0.00090 0.00975
Cu1 -0.00244 0.00600 -0.00210

O19 moved by -0.00012 0.01500 0.00000; energy -52326.893157
Li1 0.00059 0.00141 0.00128
Li2 0.00158 -0.00047 0.00057
Li3 0.00193 -0.00128 0.00037
Li4 0.00001 -0.00100 -0.00032
Li5 0.00047 -0.00080 0.00006
Li6 -0.00180 -0.00059 -0.00137
O1 0.00222 0.00423 0.00110
O2 -0.01244 -0.01855 0.00349
O3 0.00474 -0.00269 -0.00456
O4 0.00033 0.00210 0.00058
O5 0.00338 -0.00131 -0.00158
O6 -0.00019 -0.00087 -0.00207
O7 0.00016 -0.00013 -0.00107
O8 -0.00498 -0.00219 0.00162
O9 0.01333 -0.01755 -0.00244
O10 -0.00227 -0.00091 -0.00054
O11 -0.00069 0.00204 -0.00082
O12 -0.00017 0.00074 0.00133
O13 0.00051 -0.00184 0.00128
O14 -0.00018 -0.00008 -0.00073
O15 0.01782 0.00164 0.00473
O16 0.00069 0.00137 0.00031
O17 -0.00091 -0.00025 0.00061
O18 0.00105 0.00014 0.00083
O19 0.00651 -0.12066 -0.00052
O20 -0.00075 -0.00116 -0.00102
O21 0.00006 -0.00032 -0.00127
O22 -0.00024 0.00049 -0.00045
O23 -0.00113 0.00039 -0.00004
O24 0.00142 -0.00128 0.00005
O25 -0.01654 0.00510 -0.00594
O26 -0.00152 0.00022 0.00109
O27 -0.00024 0.00008 0.00058
O28 -0.00010 0.00075 0.00029
Na1 -0.00161 0.00167 0.00054
Cr1 0.08268 0.08010 0.02049
Cr2 -0.00158 0.00171 0.00166
Cr3 -0.09079 0.07599 -0.01889
Cr4 -0.00010 0.00122 -0.00255
Cr5 -0.00244 -0.00349 -0.00278
Cr6 0.00026 -0.00198 0.00149
Cr7 -0.00169 -0.00140 0.00294
Cr8 0.00265 -0.00019 -0.00012
Cu1 -0.00003 -0.00040 0.00184

O19 moved by 0.00012 -0.01500 0.00000; energy -52326.893146
Li1 -0.00200 0.00002 0.00026
Li2 -0.00234 -0.00056 -0.00128
Li3 0.00155 -0.00031 -0.00083
Li4 -0.00088 0.00084 0.00050
Li5 0.00088 0.00025 0.00113
Li6 0.00237 -0.00037 0.00052
O1 -0.00253 -0.00503 -0.00112
O2 0.01300 0.01733 -0.00360
O3 -0.00462 0.00255 0.00294
O4 0.00051 0.00199 0.00059
O5 0.00322 -0.00173 -0.00158
O6 0.00034 -0.00051 -0.00163
O7 0.00045 -0.00025 -0.00094
O8 0.00647 0.00148 -0.00525
O9 -0.01131 0.01733 0.00324
O10 -0.00086 -0.00089 -0.00051
O11 0.00294 -0.00439 0.00115
O12 -0.00034 0.00075 0.00249
O13 0.00038 -0.00142 0.00094
O14 0.00060 0.00166 0.00129
O15 -0.01717 -0.00487 -0.00840
O16 0.00201 -0.00203 0.00160
O17 -0.00186 -0.00031 -0.00033
O18 0.00028 0.00232 -0.00172
O19 -0.00457 0.12285 0.00552
O20 -0.00059 -0.00078 -0.00075
O21 0.00019 -0.00030 -0.00219
O22 0.00098 0.00049 0.00026
O23 -0.00204 -0.00302 -0.00102
O24 -0.00022 -0.00135 -0.00001
O25 0.01662 -0.00352 0.00736
O26 -0.00179 0.00028 -0.00003
O27 -0.00074 0.00093 -0.00033
O28 -0.00029 0.00058 0.00026
Na1 0.00095 0.00075 0.00078
Cr1 -0.08413 -0.07543 -0.02006
Cr2 -0.00115 -0.00108 0.00183
Cr3 0.08666 -0.07637 0.01782
Cr4 0.00106 0.00163 -0.00317
Cr5 -0.00122 0.00569 0.00040
Cr6 -0.00072 -0.00168 0.00212
Cr7 -0.00260 0.00687 0.00096
Cr8 0.00220 -0.00284 0.00062
Cu1 0.00030 0.00245 0.00017

O19 moved by -0.00032 -0.00604 0.01373; energy -52326.893435
Li1 -0.00325 0.00169 0.00110
Li2 -0.00086 0.00207 -0.00304
Li3 0.00199 -0.00206 0.00138
Li4 0.00099 -0.00219 -0.00114
Li5 0.00051 0.00073 0.00166
Li6 0.00070 -0.00232 -0.00159
O1 -0.00187 -0.00437 -0.00152
O2 0.02084 0.00412 0.00353
O3 -0.00928 -0.00045 -0.02166
O4 0.00070 0.00204 0.00061
O5 0.00506 -0.00137 -0.00162
O6 -0.00087 -0.00092 -0.00218
O7 -0.00058 -0.00002 0.00109
O8 -0.00592 0.00263 -0.02226
O9 0.01059 0.00758 0.00384
O10 -0.00071 -0.00095 0.00001
O11 0.00129 -0.00230 0.00018
O12 0.00025 0.00063 0.00110
O13 0.00105 -0.00258 0.00211
O14 -0.00022 0.00382 0.00504
O15 0.00308 0.00978 0.00025
O16 0.00060 -0.00064 0.00063
O17 -0.00133 -0.00004 -0.00130
O18 0.00023 -0.00003 0.00226
O19 -0.09738 0.04575 -0.07647
O20 -0.00008 -0.00019 -0.00011
O21 0.00019 -0.00016 -0.00155
O22 0.00126 0.00042 -0.00173
O23 -0.00230 -0.00170 -0.00101
O24 0.00251 -0.00130 0.00074
O25 0.01875 -0.00963 0.00628
O26 -0.00248 0.00086 0.00117
O27 -0.00122 0.00017 0.00062
O28 0.00007 0.00083 0.00047
Na1 -0.00107 0.00083 0.00041
Cr1 0.00148 -0.01981 0.04671
Cr2 -0.00080 0.00279 -0.00187
Cr3 0.06252 -0.03736 0.05839
Cr4 -0.00124 0.00121 -0.00381
Cr5 -0.00261 0.00366 0.00234
Cr6 -0.00104 -0.00203 0.00064
Cr7 -0.00366 0.00381 0.00394
Cr8 0.00343 -0.00470 -0.00434
Cu1 0.00067 0.00170 0.00072

O19 moved by 0.00032 0.00604 -0.01373; energy -52326.893371
Li1 0.00187 -0.00027 0.00043
Li2 0.00008 -0.00311 0.00236
Li3 0.00149 0.00047 -0.00185
Li4 -0.00187 0.00203 0.00134
Li5 0.00084 -0.00129 -0.00046
Li6 -0.00015 0.00136 0.00071
O1 0.00156 0.00359 0.00150
O2 -0.01983 -0.00512 -0.00372
O3 0.00947 0.00036 0.02006
O4 0.00014 0.00204 0.00056
O5 0.00152 -0.00166 -0.00155
O6 0.00102 -0.00047 -0.00152
O7 0.00120 -0.00036 -0.00312
O8 0.00746 -0.00325 0.01877
O9 -0.00879 -0.00777 -0.00303
O10 -0.00241 -0.00085 -0.00105
O11 0.00092 0.00000 0.00015
O12 -0.00076 0.00085 0.00272
O13 -0.00017 -0.00066 0.00010
O14 0.00065 -0.00224 -0.00444
O15 -0.00278 -0.01312 -0.00422
O16 0.00210 -0.00003 0.00128
O17 -0.00143 -0.00052 0.00157
O18 0.00110 0.00248 -0.00317
O19 0.10133 -0.04496 0.08123
O20 -0.00126 -0.00174 -0.00166
O21 0.00005 -0.00046 -0.00191
O22 -0.00054 0.00057 0.00156
O23 -0.00086 -0.00094 -0.00004
O24 -0.00133 -0.00133 -0.00070
O25 -0.01886 0.01144 -0.00479
O26 -0.00083 -0.00035 -0.00009
O27 0.00025 0.00086 -0.00038
O28 -0.00045 0.00050 0.00008
Na1 0.00042 0.00159 0.00092
Cr1 -0.00561 0.02471 -0.04688
Cr2 -0.00191 -0.00217 0.00539
Cr3 -0.06580 0.03767 -0.05852
Cr4 0.00221 0.00163 -0.00190
Cr5 -0.00105 -0.00148 -0.00473
Cr6 0.00058 -0.00163 0.00296
Cr7 -0.00059 0.00162 -0.00004
Cr8 0.00141 0.00165 0.00481
Cu1 -0.00043 0.00035 0.00129

O20 moved by 0.01500 0.00000 0.00000; energy -52326.892627
Li1 0.00612 -0.00490 -0.00327
Li2 -0.00053 -0.00098 -0.00051
Li3 -0.00007 -0.00310 0.00078
Li4 -0.00089 0.00026 -0.00025
Li5 0.00177 0.00216 -0.00109
Li6 0.02027 0.00130 0.00635
O1 -0.00016 0.00056 0.00065
O2 0.00069 -0.00097 0.00065
O3 0.00014 0.00011 -0.00115
O4 -0.00019 0.01973 -0.01130
O5 -0.00075 -0.00173 -0.00234
O6 0.00131 0.00070 -0.00096
O7 0.00097 -0.00062 -0.00200
O8 -0.00050 -0.00003 0.00114
O9 0.00279 0.00911 0.00836
O10 0.02919 0.00915 0.01743
O11 0.00476 0.00071 -0.00660
O12 -0.00115 0.00076 0.00211
O13 -0.00029 0.00056 0.00084
O14 0.00105 0.00083 0.00023
O15 0.00028 -0.00126 -0.00133
O16 0.00159 -0.00147 0.00191
O17 -0.00011 -0.00365 0.00758
O18 0.00481 0.00808 -0.00388
O19 0.00321 -0.00002 0.00316
O20 -0.19163 -0.15867 -0.15035
O21 -0.03010 -0.01711 0.00735
O22 0.00096 0.00034 -0.00117
O23 -0.00090 -0.00179 -0.00133
O24 -0.00159 -0.00074 -0.00051
O25 -0.00015 0.00120 0.00004
O26 0.00927 -0.00321 -0.00766
O27 -0.00144 0.00050 0.00034
O28 -0.00154 0.00134 -0.00069
Na1 0.00002 -0.00030 -0.00124
Cr1 -0.00281 0.00252 -0.00087
Cr2 -0.00207 -0.00541 0.00489
Cr3 -0.00339 -0.00421 -0.00410
Cr4 0.00383 -0.00335 -0.00181
Cr5 0.00228 0.00251 -0.00669
Cr6 0.16044 0.15261 0.13477
Cr7 -0.00012 0.00077 0.00566
Cr8 -0.01408 -0.00554 0.00618
Cu1 -0.00130 0.00324 0.00071

O20 moved by -0.01500 0.00000 0.00000; energy -52326.892665
Li1 -0.00751 0.00661 0.00501
Li2 -0.00023 -0.00005 -0.00017
Li3 0.00351 0.00145 -0.00120
Li4 0.00002 -0.00043 0.00045
Li5 -0.00040 -0.00271 0.00230
Li6 -0.01725 -0.00186 -0.00616
O1 -0.00011 -0.00129 -0.00067
O2 0.00002 -0.00024 -0.00073
O3 0.00003 -0.00017 -0.00051
O4 0.00110 -0.01548 0.01242
O5 0.00730 -0.00130 -0.00085
O6 -0.00113 -0.00206 -0.00273
O7 -0.00035 0.00023 -0.00003
O8 0.00198 -0.00062 -0.00477
O9 -0.00101 -0.00933 -0.00764
O10 -0.03277 -0.01116 -0.01891
O11 -0.00260 -0.00299 0.00699
O12 0.00063 0.00074 0.00171
O13 0.00117 -0.00380 0.00138
O14 -0.00063 0.00068 0.00028
O15 0.00002 -0.00207 -0.00255
O16 0.00111 0.00079 0.00001
O17 -0.00265 0.00306 -0.00720
O18 -0.00342 -0.00553 0.00296
O19 -0.00162 0.00011 0.00181
O20 0.18680 0.16065 0.15132
O21 0.03058 0.01681 -0.01095
O22 -0.00023 0.00065 0.00098
O23 -0.00227 -0.00085 0.00026
O24 0.00273 -0.00190 0.00055
O25 0.00057 0.00024 0.00160
O26 -0.01242 0.00362 0.00870
O27 0.00046 0.00056 -0.00011
O28 0.00113 -0.00005 0.00126
Na1 -0.00069 0.00271 0.00255
Cr1 0.00047 0.00326 0.00110
Cr2 -0.00063 0.00597 -0.00136
Cr3 0.00045 0.00479 0.00332
Cr4 -0.00281 0.00621 -0.00390
Cr5 -0.00589 -0.00032 0.00427
Cr6 -0.15983 -0.16097 -0.13463
Cr7 -0.00416 0.00463 -0.00170
Cr8 0.01895 0.00252 -0.00566
Cu1 0.00158 -0.00112 0.00126

O20 moved by -0.00012 0.01500 0.00000; energy -52326.891648
Li1 0.00160 -0.00158 -0.00279
Li2 0.00025 -0.00192 -0.00110
Li3 -0.00097 -0.00523 0.00229
Li4 -0.00021 0.00101 -0.00097
Li5 0.00116 0.00405 -0.00222
Li6 -0.00553 0.00168 -0.00219
O1 -0.00002 -0.00008 0.00034
O2 0.00113 -0.00119 0.00168
O3 -0.00101 0.00099 0.00092
O4 0.01686 0.03844 0.00412
O5 0.00436 -0.00188 -0.00141
O6 0.00200 0.00120 -0.00139
O7 0.00040 -0.00069 -0.00162
O8 -0.00153 0.00010 0.00359
O9 0.00983 0.01631 0.01727
O10 0.03079 -0.01839 0.00222
O11 -0.00176 -0.00701 0.00467
O12 -0.00143 0.01222 -0.00554
O13 -0.00229 0.00381 -0.00129
O14 0.00022 0.00217 0.00130
O15 0.00007 -0.00083 -0.00066
O16 0.00157 -0.00086 0.00153
O17 -0.00160 -0.00127 0.00013
O18 0.00435 0.00615 -0.00346
O19 0.00335 -0.00013 0.00331
O20 -0.15363 -0.32088 -0.23422
O21 -0.01809 -0.00469 0.02745
O22 0.00000 0.00061 0.00091
O23 -0.00149 -0.00334 -0.00298
O24 0.00270 0.00045 0.00037
O25 -0.00038 0.00231 -0.00123
O26 -0.00213 -0.00174 -0.00171
O27 -0.00086 -0.00137 0.00131
O28 -0.00144 0.00348 -0.00310
Na1 -0.00010 -0.00191 -0.00260
Cr1 -0.00219 0.00264 -0.00346
Cr2 -0.00373 -0.00457 0.00401
Cr3 -0.00430 -0.00852 -0.00644
Cr4 0.00052 -0.01020 0.00498
Cr5 -0.00230 0.00192 -0.00260
Cr6 0.13819 0.29332 0.19952
Cr7 -0.00159 0.00913 0.00096
Cr8 -0.01081 -0.00605 -0.00176
Cu1 0.00004 0.00231 0.00187

O20 moved by 0.00012 -0.01500 0.00000; energy -52326.891629
Li1 -0.00341 0.00357 0.00479
Li2 -0.00098 0.00091 0.00044
Li3 0.00448 0.00364 -0.00278
Li4 -0.00065 -0.00119 0.00117
Li5 0.00017 -0.00464 0.00344
Li6 0.00612 -0.00261 0.00131
O1 -0.00025 -0.00069 -0.00038
O2 -0.00043 -0.00002 -0.00179
O3 0.00117 -0.00105 -0.00256
O4 -0.01673 -0.03553 -0.00329
O5 0.00225 -0.00115 -0.00178
O6 -0.00187 -0.00261 -0.00233
O7 0.00021 0.00030 -0.00040
O8 0.00302 -0.00075 -0.00726
O9 -0.00793 -0.01645 -0.01633
O10 -0.03431 0.01694 -0.00313
O11 0.00408 0.00473 -0.00449
O12 0.00082 -0.01056 0.00927
O13 0.00317 -0.00707 0.00348
O14 0.00020 -0.00063 -0.00077
O15 0.00022 -0.00248 -0.00322
O16 0.00111 0.00023 0.00035
O17 -0.00117 0.00074 0.00007
O18 -0.00300 -0.00373 0.00259
O19 -0.00179 0.00021 0.00166
O20 0.16289 0.32860 0.24621
O21 0.01887 0.00437 -0.03128
O22 0.00073 0.00038 -0.00113
O23 -0.00167 0.00074 0.00193
O24 -0.00144 -0.00308 -0.00031
O25 0.00081 -0.00084 0.00285
O26 -0.00132 0.00225 0.00292
O27 -0.00009 0.00240 -0.00108
O28 0.00103 -0.00220 0.00358
Na1 -0.00059 0.00436 0.00395
Cr1 -0.00011 0.00313 0.00370
Cr2 0.00100 0.00526 -0.00052
Cr3 0.00138 0.00909 0.00572
Cr4 0.00041 0.01312 -0.01063
Cr5 -0.00139 0.00024 0.00033
Cr6 -0.14838 -0.30708 -0.20962
Cr7 -0.00275 -0.00379 0.00305
Cr8 0.01583 0.00316 0.00220
Cu1 0.00025 -0.00023 0.00010

O20 moved by -0.00032 -0.00604 0.01373; energy -52326.893162
Li1 0.00046 -0.00279 0.00219
Li2 -0.00070 -0.00109 -0.00159
Li3 0.00005 -0.00212 0.00165
Li4 -0.00056 0.00054 -0.00123
Li5 0.00158 0.00091 -0.00214
Li6 0.00216 -0.00169 0.00278
O1 -0.00020 0.00065 0.00094
O2 0.00071 -0.00088 0.00100
O3 -0.00008 0.00038 -0.00078
O4 -0.01077 0.00470 -0.03830
O5 0.00325 -0.00165 -0.00115
O6 0.00053 -0.00005 -0.00162
O7 0.00045 -0.00020 -0.00103
O8 -0.00039 -0.00023 0.00053
O9 0.00530 0.01044 0.00729
O10 0.01918 0.00127 0.00517
O11 -0.00539 -0.00539 0.00816
O12 0.00099 0.00031 0.00064
O13 0.00108 -0.00159 0.00187
O14 0.00063 0.00107 0.00085
O15 0.00021 -0.00153 -0.00129
O16 0.00164 -0.00188 0.00239
O17 0.00067 -0.00290 0.00624
O18 0.00044 0.00158 -0.00117
O19 0.00239 0.00001 0.00293
O20 -0.07018 -0.08625 -0.17102
O21 0.00718 0.01626 0.01667
O22 -0.00031 0.00074 0.00240
O23 -0.00189 -0.00338 -0.00279
O24 -0.00236 -0.00112 -0.00057
O25 -0.00002 0.00123 -0.00031
O26 0.00098 -0.00037 -0.00311
O27 -0.00043 0.00007 0.00089
O28 -0.00003 -0.00582 0.00266
Na1 0.00011 0.00037 -0.00131
Cr1 -0.00208 0.00265 -0.00127
Cr2 -0.00013 -0.00080 0.00239
Cr3 -0.00281 -0.00341 -0.00305
Cr4 0.00044 0.00448 -0.00014
Cr5 -0.00073 0.00261 -0.00722
Cr6 0.05485 0.06650 0.17085
Cr7 0.00012 0.00946 -0.00201
Cr8 -0.00616 -0.00355 0.00123
Cu1 -0.00019 0.00246 0.00141

O20 moved by 0.00032 0.00604 -0.01373; energy -52326.893183
Li1 -0.00184 0.00422 -0.00068
Li2 -0.00004 0.00005 0.00089
Li3 0.00342 0.00051 -0.00208
Li4 -0.00031 -0.00070 0.00141
Li5 -0.00022 -0.00144 0.00329
Li6 -0.00168 0.00076 -0.00375
O1 -0.00008 -0.00137 -0.00095
O2 -0.00001 -0.00033 -0.00108
O3 0.00025 -0.00045 -0.00087
O4 0.01166 -0.00086 0.03959
O5 0.00335 -0.00137 -0.00200
O6 -0.00039 -0.00133 -0.00209
O7 0.00016 -0.00018 -0.00098
O8 0.00186 -0.00042 -0.00414
O9 -0.00341 -0.01050 -0.00649
O10 -0.02220 -0.00318 -0.00618
O11 0.00749 0.00307 -0.00775
O12 -0.00152 0.00119 0.00317
O13 -0.00020 -0.00165 0.00036
O14 -0.00020 0.00050 -0.00030
O15 0.00009 -0.00179 -0.00258
O16 0.00106 0.00119 -0.00046
O17 -0.00337 0.00230 -0.00584
O18 0.00090 0.00085 0.00030
O19 -0.00081 0.00008 0.00204
O20 0.06926 0.08607 0.16810
O21 -0.00719 -0.01740 -0.02036
O22 0.00103 0.00026 -0.00255
O23 -0.00129 0.00072 0.00170
O24 0.00354 -0.00152 0.00062
O25 0.00045 0.00020 0.00194
O26 -0.00432 0.00088 0.00418
O27 -0.00057 0.00095 -0.00064
O28 -0.00035 0.00723 -0.00224
Na1 -0.00079 0.00202 0.00261
Cr1 -0.00025 0.00313 0.00147
Cr2 -0.00257 0.00145 0.00111
Cr3 -0.00014 0.00396 0.00225
Cr4 0.00055 -0.00159 -0.00563
Cr5 -0.00294 -0.00041 0.00476
Cr6 -0.05547 -0.07123 -0.16584
Cr7 -0.00436 -0.00399 0.00589
Cr8 0.01095 0.00048 -0.00075
Cu1 0.00048 -0.00035 0.00059

O21 moved by 0.01500 0.00000 0.00000; energy -52326.892292
Li1 -0.00161 0.00297 0.00238
Li2 -0.00066 -0.00030 -0.00039
Li3 -0.00016 -0.00343 0.00129
Li4 -0.00079 -0.00040 0.00014
Li5 0.00118 -0.00458 0.00453
Li6 0.00313 -0.00069 0.00022
O1 0.00004 -0.00223 -0.00135
O2 -0.00021 -0.00031 -0.00006
O3 0.00048 0.00018 -0.00185
O4 -0.00074 0.02608 -0.00851
O5 0.00151 -0.00152 -0.00255
O6 0.00102 -0.00040 -0.00163
O7 0.00037 -0.00033 -0.00074
O8 0.00328 -0.00079 -0.01167
O9 -0.00056 -0.00280 -0.00171
O10 0.04225 -0.00517 -0.00533
O11 0.00178 -0.00036 -0.00116
O12 -0.00141 0.00073 0.00479
O13 -0.00050 -0.00092 0.00175
O14 0.00373 0.00221 0.00123
O15 -0.00001 -0.00155 -0.00205
O16 0.00132 0.00104 -0.00020
O17 -0.00115 0.00013 -0.00135
O18 0.00051 0.00027 0.00011
O19 0.00180 -0.00001 0.00256
O20 -0.03074 -0.01948 -0.00206
O21 -0.23586 0.02065 0.26008
O22 0.00077 0.00030 -0.00108
O23 -0.00083 -0.00180 -0.00162
O24 0.00076 -0.00283 0.00098
O25 0.00021 0.00165 0.00024
O26 0.00598 0.00165 0.00373
O27 0.01634 0.00134 0.00412
O28 -0.00242 0.00378 0.00236
Na1 -0.00040 0.00321 0.00243
Cr1 -0.00171 0.00254 0.00121
Cr2 -0.00297 0.00139 0.00034
Cr3 -0.00340 0.00213 0.00557
Cr4 0.00396 -0.00031 -0.00743
Cr5 -0.00052 0.00141 0.00184
Cr6 0.22765 -0.02212 -0.24374
Cr7 -0.00212 0.00251 0.00516
Cr8 -0.02894 -0.00599 -0.01054
Cu1 -0.00034 0.00215 -0.00003

O21 moved by -0.01500 0.00000 0.00000; energy -52326.892270
Li1 0.00021 -0.00153 -0.00084
Li2 -0.00010 -0.00073 -0.00029
Li3 0.00363 0.00182 -0.00174
Li4 -0.00009 0.00023 0.00005
Li5 0.00026 0.00422 -0.00348
Li6 -0.00258 -0.00028 -0.00113
O1 -0.00032 0.00150 0.00134
O2 0.00093 -0.00091 -0.00001
O3 -0.00031 -0.00025 0.00021
O4 0.00169 -0.02226 0.00963
O5 0.00508 -0.00151 -0.00061
O6 -0.00087 -0.00099 -0.00207
O7 0.00025 -0.00005 -0.00129
O8 -0.00185 0.00015 0.00808
O9 0.00243 0.00267 0.00253
O10 -0.04603 0.00356 0.00467
O11 0.00045 -0.00196 0.00149
O12 0.00091 0.00076 -0.00101
O13 0.00138 -0.00229 0.00045
O14 -0.00321 -0.00071 -0.00072
O15 0.00032 -0.00177 -0.00181
O16 0.00137 -0.00171 0.00211
O17 -0.00162 -0.00069 0.00166
O18 0.00083 0.00219 -0.00099
O19 -0.00019 0.00010 0.00241
O20 0.02995 0.01798 0.00015
O21 0.23969 -0.02309 -0.27637
O22 -0.00004 0.00069 0.00090
O23 -0.00233 -0.00085 0.00055
O24 0.00038 0.00018 -0.00094
O25 0.00022 -0.00021 0.00139
O26 -0.00923 -0.00114 -0.00247
O27 -0.01701 -0.00013 -0.00390
O28 0.00203 -0.00260 -0.00184
Na1 -0.00028 -0.00064 -0.00098
Cr1 -0.00066 0.00323 -0.00103
Cr2 0.00029 -0.00076 0.00317
Cr3 0.00045 -0.00158 -0.00639
Cr4 -0.00297 0.00319 0.00181
Cr5 -0.00315 0.00077 -0.00426
Cr6 -0.23212 0.01947 0.25990
Cr7 -0.00214 0.00294 -0.00126
Cr8 0.03371 0.00302 0.01100
Cu1 0.00062 -0.00004 0.00200

O21 moved by -0.00012 0.01500 0.00000; energy -52326.893247
Li1 -0.00076 0.00069 0.00053
Li2 -0.00047 -0.00101 -0.00038
Li3 0.00225 -0.00057 -0.00080
Li4 -0.00035 -0.00009 0.00032
Li5 0.00291 0.00810 -0.00323
Li6 0.00021 -0.00032 -0.00049
O1 -0.00045 0.00128 0.00115
O2 0.00200 -0.00162 0.00187
O3 -0.00022 -0.00011 -0.00020
O4 0.01994 -0.02157 -0.02176
O5 0.00365 -0.00144 -0.00150
O6 -0.00016 -0.00078 -0.00200
O7 0.00019 -0.00001 -0.00090
O8 0.00086 -0.00137 -0.00179
O9 0.00106 -0.00004 0.00049
O10 -0.00959 -0.00350 0.00337
O11 0.00087 -0.00135 0.00063
O12 -0.00098 -0.00039 0.00319
O13 -0.00103 0.00348 -0.00216
O14 -0.00040 -0.00094 -0.00096
O15 0.00008 -0.00247 -0.00255
O16 0.00139 0.00046 0.00015
O17 -0.00140 -0.00032 0.00037
O18 0.00062 0.00142 -0.00050
O19 0.00128 0.00004 0.00266
O20 -0.01751 -0.00562 0.01520
O21 0.02260 -0.10832 -0.06471
O22 0.00029 0.00053 0.00003
O23 -0.00158 -0.00137 -0.00054
O24 0.00198 0.00014 -0.00015
O25 0.00024 0.00063 0.00099
O26 -0.00461 -0.00036 0.00072
O27 0.00348 -0.00049 0.00057
O28 -0.00170 0.01717 0.00275
Na1 -0.00242 0.02449 0.02268
Cr1 -0.00191 0.00487 -0.00086
Cr2 -0.00077 -0.00030 0.00188
Cr3 -0.00154 0.00042 -0.00116
Cr4 0.00277 -0.00747 -0.00476
Cr5 -0.00198 -0.00057 -0.00163
Cr6 -0.02410 0.09101 0.04944
Cr7 -0.00212 0.00304 0.00159
Cr8 0.00704 0.00375 0.00120
Cu1 0.00035 0.00089 0.00126

O21 moved by 0.00012 -0.01500 0.00000; energy -52326.893248
Li1 -0.00066 0.00080 0.00103
Li2 -0.00025 -0.00002 -0.00030
Li3 0.00122 -0.00109 0.00036
Li4 -0.00051 -0.00007 -0.00014
Li5 -0.00126 -0.00826 0.00393
Li6 0.00039 -0.00063 -0.00036
O1 0.00019 -0.00206 -0.00120
O2 -0.00133 0.00042 -0.00198
O3 0.00040 0.00004 -0.00145
O4 -0.01928 0.02565 0.02335
O5 0.00293 -0.00158 -0.00168
O6 0.00031 -0.00060 -0.00171
O7 0.00043 -0.00037 -0.00112
O8 0.00064 0.00072 -0.00189
O9 0.00079 -0.00014 0.00028
O10 0.00680 0.00160 -0.00423
O11 0.00136 -0.00096 -0.00032
O12 0.00043 0.00184 0.00069
O13 0.00189 -0.00679 0.00440
O14 0.00085 0.00254 0.00153
O15 0.00021 -0.00084 -0.00132
O16 0.00131 -0.00111 0.00174
O17 -0.00136 -0.00023 -0.00010
O18 0.00070 0.00099 -0.00037
O19 0.00028 0.00005 0.00231
O20 0.01591 0.00341 -0.01670
O21 -0.02492 0.10942 0.06599
O22 0.00044 0.00046 -0.00023
O23 -0.00159 -0.00127 -0.00053
O24 -0.00072 -0.00279 0.00023
O25 0.00019 0.00081 0.00065
O26 0.00129 0.00087 0.00036
O27 -0.00437 0.00148 -0.00030
O28 0.00130 -0.01548 -0.00223
Na1 0.00187 -0.02311 -0.02282
Cr1 -0.00040 0.00089 0.00110
Cr2 -0.00199 0.00099 0.00160
Cr3 -0.00141 0.00016 0.00042
Cr4 -0.00181 0.01033 -0.00105
Cr5 -0.00169 0.00276 -0.00073
Cr6 0.02598 -0.09556 -0.04944
Cr7 -0.00214 0.00240 0.00236
Cr8 -0.00239 -0.00687 -0.00082
Cu1 -0.00007 0.00121 0.00073

O21 moved by -0.00032 -0.00604 0.01373; energy -52326.891177
Li1 0.00085 -0.00436 -0.00238
Li2 -0.00129 -0.00122 -0.00011
Li3 0.00440 0.00447 -0.00284
Li4 -0.00080 0.00041 0.00062
Li5 0.00581 0.00382 -0.00063
Li6 -0.00438 -0.00181 -0.00334
O1 -0.00061 0.00240 0.00183
O2 0.00433 -0.00160 0.00396
O3 -0.00097 -0.00060 0.00197
O4 -0.01828 -0.02287 0.02938
O5 0.00613 -0.00181 0.00009
O6 -0.00126 -0.00148 -0.00185
O7 0.00055 -0.00006 -0.00142
O8 -0.00758 0.00134 0.01934
O9 0.00377 0.00512 0.00406
O10 -0.03789 0.00488 -0.02655
O11 -0.00032 -0.00254 0.00290
O12 0.00234 0.00148 -0.00398
O13 0.00136 -0.00098 -0.00013
O14 -0.00164 -0.00177 -0.00204
O15 0.00136 -0.00191 -0.00179
O16 0.00128 -0.00290 0.00297
O17 -0.00190 -0.00110 0.00303
O18 0.00097 0.00294 -0.00109
O19 0.00149 0.00047 0.00281
O20 0.01537 0.02861 0.02348
O21 0.24985 -0.01773 -0.42363
O22 -0.00036 0.00085 0.00223
O23 -0.00287 -0.00052 0.00197
O24 -0.00286 -0.00181 -0.00155
O25 0.00039 -0.00141 0.00228
O26 0.00063 0.00132 -0.00223
O27 -0.01319 0.00324 -0.00605
O28 0.00172 -0.01461 -0.00505
Na1 -0.00058 0.00643 0.00590
Cr1 -0.00378 0.00493 -0.00521
Cr2 0.00071 -0.00082 0.00353
Cr3 0.00118 -0.00276 -0.01203
Cr4 -0.00176 0.00837 0.00840
Cr5 -0.00350 0.00122 -0.00662
Cr6 -0.22059 -0.00012 0.37963
Cr7 -0.00247 0.00325 -0.00448
Cr8 0.02402 0.00090 0.01389
Cu1 0.00032 0.00030 0.00075

O21 moved by 0.00032 0.00604 -0.01373; energy -52326.891293
Li1 -0.00223 0.00575 0.00389
Li2 0.00054 0.00018 -0.00060
Li3 -0.00089 -0.00601 0.00238
Li4 -0.00006 -0.00058 -0.00044
Li5 -0.00395 -0.00340 0.00104
Li6 0.00489 0.00085 0.00246
O1 0.00033 -0.00311 -0.00183
O2 -0.00362 0.00036 -0.00400
O3 0.00113 0.00053 -0.00360
O4 0.01840 0.02626 -0.02731
O5 0.00050 -0.00122 -0.00324
O6 0.00139 0.00008 -0.00188
O7 0.00007 -0.00032 -0.00059
O8 0.00912 -0.00200 -0.02318
O9 -0.00189 -0.00526 -0.00324
O10 0.03426 -0.00662 0.02490
O11 0.00252 0.00020 -0.00255
O12 -0.00283 0.00000 0.00773
O13 -0.00050 -0.00216 0.00229
O14 0.00204 0.00329 0.00256
O15 -0.00107 -0.00142 -0.00209
O16 0.00141 0.00226 -0.00108
O17 -0.00087 0.00054 -0.00274
O18 0.00037 -0.00048 0.00019
O19 0.00010 -0.00039 0.00217
O20 -0.01634 -0.02984 -0.02487
O21 -0.23371 0.01155 0.40251
O22 0.00107 0.00014 -0.00239
O23 -0.00032 -0.00209 -0.00300
O24 0.00403 -0.00077 0.00158
O25 0.00005 0.00287 -0.00067
O26 -0.00406 -0.00087 0.00337
O27 0.01210 -0.00222 0.00630
O28 -0.00211 0.01590 0.00562
Na1 -0.00006 -0.00437 -0.00475
Cr1 0.00145 0.00088 0.00540
Cr2 -0.00337 0.00144 0.00000
Cr3 -0.00415 0.00330 0.01125
Cr4 0.00271 -0.00556 -0.01399
Cr5 -0.00019 0.00092 0.00421
Cr6 0.20434 0.00121 -0.35791
Cr7 -0.00180 0.00219 0.00832
Cr8 -0.01879 -0.00381 -0.01346
Cu1 -0.00003 0.00182 0.00125

O22 moved by 0.01500 0.00000 0.00000; energy -52326.892502
Li1 -0.00229 -0.00114 0.00188
Li2 0.00293 0.00460 0.00635
Li3 0.00114 0.00083 0.00107
Li4 0.00050 -0.00411 0.00356
Li5 0.00033 -0.00064 0.00064
Li6 -0.00008 -0.00057 -0.00073
O1 0.00622 0.00273 0.00229
O2 -0.00064 -0.00008 0.00125
O3 -0.00065 -0.00001 0.00148
O4 0.00093 0.00253 -0.00032
O5 0.04133 -0.00620 -0.01041
O6 -0.00144 -0.00238 -0.00323
O7 0.00412 -0.00035 -0.01474
O8 0.00071 -0.00029 -0.00139
O9 0.00153 -0.00013 0.00037
O10 -0.00297 -0.00097 -0.00133
O11 -0.00369 0.01952 -0.00672
O12 0.00013 0.00087 0.00108
O13 0.00004 -0.00096 0.00177
O14 0.00049 -0.00147 -0.00123
O15 -0.00135 0.00065 -0.00014
O16 0.01599 0.00028 0.00466
O17 0.00446 0.00172 0.00301
O18 0.00081 0.00242 -0.00081
O19 0.00157 -0.00056 0.00323
O20 -0.00008 -0.00132 -0.00176
O21 0.00053 -0.00038 -0.00253
O22 -0.20905 0.02956 0.24745
O23 -0.02644 -0.01969 0.00204
O24 0.00148 -0.00136 0.00019
O25 0.00038 0.00027 0.00110
O26 -0.00139 -0.00009 0.00014
O27 -0.00053 0.00193 -0.00085
O28 -0.00030 0.00066 0.00013
Na1 -0.00076 0.00130 0.00046
Cr1 0.00033 0.00234 -0.00423
Cr2 -0.00397 0.00146 0.00809
Cr3 -0.00293 0.00140 -0.00159
Cr4 0.00020 0.00123 -0.00175
Cr5 -0.03252 -0.00252 -0.01207
Cr6 -0.00021 -0.00207 0.00427
Cr7 0.20087 -0.02853 -0.23310
Cr8 0.00324 -0.00082 0.00275
Cu1 0.00105 0.00032 -0.00032

O22 moved by -0.01500 0.00000 0.00000; energy -52326.892500
Li1 0.00090 0.00259 -0.00034
Li2 -0.00372 -0.00568 -0.00708
Li3 0.00234 -0.00244 -0.00151
Li4 -0.00147 0.00374 -0.00323
Li5 0.00103 0.00008 0.00054
Li6 0.00063 -0.00041 -0.00014
O1 -0.00667 -0.00339 -0.00228
O2 0.00134 -0.00122 -0.00130
O3 0.00082 -0.00007 -0.00310
O4 -0.00009 0.00155 0.00149
O5 -0.03411 0.00297 0.00683
O6 0.00158 0.00099 -0.00048
O7 -0.00343 -0.00004 0.01265
O8 0.00077 -0.00036 -0.00226
O9 0.00033 0.00000 0.00043
O10 -0.00015 -0.00084 0.00029
O11 0.00578 -0.02162 0.00712
O12 -0.00063 0.00061 0.00272
O13 0.00082 -0.00227 0.00043
O14 -0.00006 0.00303 0.00177
O15 0.00166 -0.00388 -0.00371
O16 -0.01358 -0.00112 -0.00274
O17 -0.00728 -0.00228 -0.00291
O18 0.00053 0.00003 -0.00007
O19 0.00006 0.00065 0.00175
O20 -0.00127 -0.00060 0.00000
O21 -0.00028 -0.00024 -0.00092
O22 0.20787 -0.02654 -0.23726
O23 0.02281 0.01669 -0.00301
O24 -0.00032 -0.00127 -0.00015
O25 0.00004 0.00115 0.00054
O26 -0.00192 0.00060 0.00090
O27 -0.00044 -0.00092 0.00110
O28 -0.00010 0.00066 0.00040
Na1 0.00010 0.00112 0.00086
Cr1 -0.00271 0.00345 0.00436
Cr2 0.00126 -0.00082 -0.00456
Cr3 -0.00004 -0.00083 0.00080
Cr4 0.00081 0.00161 -0.00392
Cr5 0.02899 0.00465 0.00974
Cr6 -0.00026 -0.00160 -0.00068
Cr7 -0.20285 0.03266 0.22680
Cr8 0.00160 -0.00220 -0.00225
Cu1 -0.00070 0.00178 0.00238

O22 moved by -0.00012 0.01500 0.00000; energy -52326.893292
Li1 0.00008 0.00168 0.00019
Li2 -0.00081 0.00990 0.00718
Li3 0.00188 -0.00143 -0.00064
Li4 0.00191 0.00912 -0.00325
Li5 0.00075 -0.00033 0.00087
Li6 0.00034 -0.00029 -0.00047
O1 -0.00199 -0.00327 -0.00180
O2 0.00027 0.01155 -0.00455
O3 -0.00006 -0.00090 -0.00083
O4 0.00005 0.00181 0.00122
O5 -0.00859 -0.00345 0.00013
O6 0.00047 -0.00060 -0.00172
O7 0.00027 -0.00176 -0.00040
O8 0.00063 -0.00009 -0.00167
O9 0.00062 -0.00033 0.00022
O10 -0.00095 -0.00080 -0.00020
O11 0.01989 -0.02591 -0.01892
O12 -0.00067 0.00058 0.00269
O13 0.00292 -0.00278 0.00429
O14 -0.00026 0.00306 0.00182
O15 -0.00108 0.01204 0.00150
O16 0.00563 -0.00114 0.00196
O17 -0.00324 -0.00089 0.00077
O18 0.00063 0.00087 -0.00016
O19 0.00029 0.00004 0.00237
O20 -0.00083 -0.00084 -0.00056
O21 -0.00008 -0.00027 -0.00131
O22 0.03106 -0.10359 -0.07103
O23 -0.01731 -0.00278 0.01694
O24 0.00101 -0.00125 0.00011
O25 -0.00001 0.00074 0.00086
O26 -0.00172 0.00007 0.00111
O27 -0.00054 0.00142 -0.00064
O28 -0.00013 -0.00052 -0.00057
Na1 -0.00067 0.00071 0.00049
Cr1 0.00239 -0.00723 0.00039
Cr2 -0.00128 0.00050 0.00076
Cr3 -0.00044 -0.00023 -0.00021
Cr4 -0.00062 0.00382 -0.00397
Cr5 0.00382 0.00822 -0.00018
Cr6 -0.00016 -0.00154 0.00081
Cr7 -0.03541 0.09861 0.06683
Cr8 0.00237 -0.00364 -0.00071
Cu1 -0.00046 0.00113 0.00030

O22 moved by 0.00012 -0.01500 0.00000; energy -52326.893285
Li1 -0.00148 -0.00021 0.00135
Li2 0.00003 -0.01040 -0.00705
Li3 0.00161 -0.00022 0.00018
Li4 -0.00316 -0.00983 0.00400
Li5 0.00060 -0.00023 0.00033
Li6 0.00022 -0.00067 -0.00042
O1 0.00168 0.00247 0.00174
O2 0.00050 -0.01254 0.00443
O3 0.00028 0.00086 -0.00090
O4 0.00078 0.00227 -0.00003
O5 0.01484 0.00050 -0.00345
O6 -0.00031 -0.00078 -0.00199
O7 0.00034 0.00139 -0.00160
O8 0.00085 -0.00055 -0.00197
O9 0.00124 0.00018 0.00058
O10 -0.00217 -0.00101 -0.00083
O11 -0.01762 0.02366 0.01884
O12 0.00016 0.00090 0.00112
O13 -0.00200 -0.00049 -0.00203
O14 0.00067 -0.00145 -0.00124
O15 0.00138 -0.01560 -0.00536
O16 -0.00301 0.00051 -0.00008
O17 0.00050 0.00032 -0.00049
O18 0.00070 0.00157 -0.00072
O19 0.00116 0.00004 0.00257
O20 -0.00051 -0.00108 -0.00119
O21 0.00032 -0.00035 -0.00212
O22 -0.02833 0.10299 0.06721
O23 0.01432 0.00035 -0.01843
O24 0.00021 -0.00138 -0.00005
O25 0.00043 0.00070 0.00078
O26 -0.00160 0.00044 -0.00004
O27 -0.00044 -0.00042 0.00090
O28 -0.00024 0.00184 0.00111
Na1 -0.00003 0.00171 0.00082
Cr1 -0.00466 0.01301 -0.00007
Cr2 -0.00142 0.00014 0.00270
Cr3 -0.00244 0.00075 -0.00054
Cr4 0.00154 -0.00096 -0.00177
Cr5 -0.00733 -0.00597 -0.00213
Cr6 -0.00031 -0.00212 0.00274
Cr7 0.02944 -0.09197 -0.05973
Cr8 0.00248 0.00059 0.00114
Cu1 0.00078 0.00099 0.00171

O22 moved by -0.00032 -0.00604 0.01373; energy -52326.891352
Li1 0.00171 0.00511 -0.00117
Li2 0.00068 -0.00572 -0.00274
Li3 0.00293 -0.00491 -0.00287
Li4 0.00415 0.00238 0.00008
Li5 0.00016 0.00043 0.00109
Li6 0.00026 0.00031 -0.00128
O1 -0.00309 -0.00324 -0.00256
O2 0.00067 0.00111 -0.00219
O3 0.00231 0.00069 -0.00611
O4 -0.00068 0.00129 0.00258
O5 -0.02549 0.00231 -0.02142
O6 0.00314 0.00177 -0.00035
O7 -0.01186 0.00109 0.02722
O8 0.00124 -0.00040 -0.00251
O9 0.00019 -0.00057 0.00051
O10 0.00059 -0.00119 0.00092
O11 -0.01409 -0.02066 0.02895
O12 -0.00155 0.00025 0.00465
O13 0.00738 -0.00288 0.00934
O14 -0.00071 0.00451 0.00259
O15 0.00121 -0.01430 -0.00700
O16 -0.00950 0.00301 -0.00467
O17 0.00166 -0.00062 -0.00274
O18 0.00052 -0.00159 0.00037
O19 -0.00416 -0.00032 0.00059
O20 -0.00159 -0.00008 0.00185
O21 -0.00071 -0.00021 0.00046
O22 0.20827 -0.01699 -0.39507
O23 0.01365 0.02697 0.01469
O24 0.00330 -0.00067 0.00047
O25 -0.00004 0.00145 0.00076
O26 -0.00235 0.00106 0.00149
O27 -0.00044 -0.00218 0.00193
O28 0.00077 0.00008 -0.00005
Na1 -0.00117 0.00031 0.00093
Cr1 -0.00082 0.00770 0.01139
Cr2 0.00167 -0.00050 -0.01043
Cr3 0.00100 -0.00119 0.00141
Cr4 -0.00459 0.00431 -0.00914
Cr5 0.01551 0.00112 0.01071
Cr6 -0.00052 -0.00160 -0.00393
Cr7 -0.18933 0.01309 0.35399
Cr8 0.00167 -0.00197 -0.00451
Cu1 -0.00197 0.00144 0.00181

O22 moved by 0.00032 0.00604 -0.01373; energy -52326.891291
Li1 -0.00315 -0.00373 0.00271
Li2 -0.00143 0.00503 0.00242
Li3 0.00053 0.00335 0.00243
Li4 -0.00556 -0.00358 0.00084
Li5 0.00119 -0.00099 0.00012
Li6 0.00028 -0.00127 0.00038
O1 0.00288 0.00255 0.00257
O2 0.00004 -0.00257 0.00218
O3 -0.00217 -0.00076 0.00454
O4 0.00153 0.00280 -0.00141
O5 0.03257 -0.00537 0.01880
O6 -0.00297 -0.00315 -0.00336
O7 0.01236 -0.00146 -0.02898
O8 0.00024 -0.00025 -0.00113
O9 0.00169 0.00044 0.00031
O10 -0.00377 -0.00061 -0.00198
O11 0.01696 0.01890 -0.02973
O12 0.00105 0.00124 -0.00085
O13 -0.00650 -0.00033 -0.00717
O14 0.00113 -0.00297 -0.00207
O15 -0.00089 0.01099 0.00309
O16 0.01232 -0.00365 0.00657
O17 -0.00433 0.00007 0.00300
O18 0.00081 0.00401 -0.00124
O19 0.00582 0.00038 0.00440
O20 0.00027 -0.00186 -0.00365
O21 0.00097 -0.00042 -0.00394
O22 -0.22172 0.02439 0.41250
O23 -0.01733 -0.03031 -0.01608
O24 -0.00211 -0.00196 -0.00043
O25 0.00045 -0.00004 0.00090
O26 -0.00097 -0.00054 -0.00044
O27 -0.00053 0.00319 -0.00167
O28 -0.00115 0.00124 0.00058
Na1 0.00050 0.00213 0.00042
Cr1 -0.00157 -0.00181 -0.01133
Cr2 -0.00440 0.00116 0.01394
Cr3 -0.00403 0.00178 -0.00224
Cr4 0.00556 -0.00149 0.00347
Cr5 -0.01956 0.00097 -0.01308
Cr6 0.00006 -0.00204 0.00760
Cr7 0.19936 -0.01308 -0.36821
Cr8 0.00319 -0.00102 0.00502
Cu1 0.00238 0.00066 0.00025

O23 moved by 0.01500 0.00000 0.00000; energy -52326.892754
Li1 -0.00214 -0.00106 0.00136
Li2 -0.00022 -0.00162 -0.00228
Li3 0.00699 -0.00379 -0.00295
Li4 0.00067 0.00185 -0.00077
Li5 0.00029 -0.00038 0.00049
Li6 -0.00036 -0.00086 -0.00030
O1 0.00029 -0.00036 -0.00058
O2 0.00010 0.00129 -0.00017
O3 -0.00083 -0.00117 -0.00015
O4 0.00316 0.00412 -0.00529
O5 0.02955 0.01033 0.01304
O6 -0.00065 0.01122 0.00924
O7 -0.00087 -0.00008 0.00228
O8 0.00123 -0.00064 -0.00223
O9 0.00140 0.00097 0.00113
O10 -0.00506 -0.00098 -0.00168
O11 -0.00222 0.01017 -0.01058
O12 -0.00005 0.00091 0.00106
O13 0.00090 -0.00220 0.00195
O14 0.00031 0.00068 0.00043
O15 -0.00124 -0.00117 -0.00275
O16 -0.00058 0.00071 0.00102
O17 0.01733 -0.00797 -0.01103
O18 0.00067 0.00259 -0.00175
O19 -0.00095 0.00048 0.00186
O20 0.00002 -0.00088 -0.00117
O21 0.00087 -0.00030 -0.00310
O22 -0.02441 -0.01568 0.00937
O23 -0.17253 -0.14495 -0.11806
O24 0.00386 -0.00164 0.00080
O25 0.00647 0.00616 -0.00053
O26 0.00125 -0.00215 0.00826
O27 -0.00047 -0.00005 0.00057
O28 -0.00012 0.00126 0.00075
Na1 -0.00050 0.00111 0.00054
Cr1 0.00169 -0.00141 0.00116
Cr2 -0.00314 -0.00257 -0.00099
Cr3 -0.00120 -0.00346 0.00177
Cr4 -0.00142 0.00094 -0.00325
Cr5 -0.01563 -0.00293 0.00722
Cr6 0.00058 -0.00469 0.00536
Cr7 0.13987 0.14787 0.10048
Cr8 0.00595 0.00005 -0.00176
Cu1 0.01112 0.00026 0.00123

O23 moved by -0.01500 0.00000 0.00000; energy -52326.892782
Li1 0.00073 0.00250 0.00018
Li2 -0.00053 0.00058 0.00156
Li3 -0.00352 0.00197 0.00234
Li4 -0.00154 -0.00200 0.00092
Li5 0.00107 -0.00016 0.00069
Li6 0.00091 -0.00011 -0.00056
O1 -0.00053 -0.00034 0.00059
O2 0.00058 -0.00248 0.00009
O3 0.00101 0.00110 -0.00150
O4 -0.00229 -0.00008 0.00642
O5 -0.02216 -0.01303 -0.01572
O6 0.00093 -0.01263 -0.01297
O7 0.00146 -0.00029 -0.00425
O8 0.00025 -0.00001 -0.00144
O9 0.00048 -0.00109 -0.00033
O10 0.00193 -0.00083 0.00065
O11 0.00441 -0.01239 0.01068
O12 -0.00046 0.00058 0.00275
O13 -0.00002 -0.00106 0.00027
O14 0.00010 0.00091 0.00014
O15 0.00156 -0.00212 -0.00115
O16 0.00330 -0.00142 0.00092
O17 -0.02047 0.00774 0.01141
O18 0.00067 -0.00014 0.00086
O19 0.00251 -0.00040 0.00311
O20 -0.00136 -0.00107 -0.00063
O21 -0.00063 -0.00032 -0.00035
O22 0.02483 0.01636 -0.00923
O23 0.17328 0.13855 0.11579
O24 -0.00264 -0.00098 -0.00075
O25 -0.00626 -0.00489 0.00219
O26 -0.00465 0.00270 -0.00732
O27 -0.00049 0.00106 -0.00031
O28 -0.00027 0.00007 -0.00019
Na1 -0.00017 0.00130 0.00076
Cr1 -0.00403 0.00714 -0.00094
Cr2 0.00041 0.00318 0.00445
Cr3 -0.00176 0.00402 -0.00254
Cr4 0.00236 0.00188 -0.00250
Cr5 0.01168 0.00512 -0.00964
Cr6 -0.00103 0.00110 -0.00179
Cr7 -0.14488 -0.13839 -0.09388
Cr8 -0.00110 -0.00308 0.00218
Cu1 -0.01370 0.00143 -0.00096

O23 moved by -0.00012 0.01500 0.00000; energy -52326.891488
Li1 -0.00362 -0.00348 0.00297
Li2 -0.00022 -0.00438 -0.00430
Li3 0.00508 -0.00500 -0.00588
Li4 -0.00011 0.00440 -0.00190
Li5 0.00090 0.00076 -0.00021
Li6 0.00090 -0.00143 0.00086
O1 -0.00037 0.00053 0.00011
O2 -0.00174 0.00620 -0.00274
O3 -0.00179 0.01246 -0.00797
O4 -0.00257 -0.00337 0.00471
O5 0.03446 -0.01577 0.00141
O6 0.00767 0.01327 0.01511
O7 -0.00182 0.00030 0.00419
O8 0.00067 -0.00070 -0.00253
O9 0.00224 0.00223 0.00119
O10 -0.00053 -0.00119 -0.00039
O11 0.01453 0.03721 0.00034
O12 -0.00128 0.00168 0.00373
O13 0.00176 -0.00211 0.00328
O14 0.00051 0.00082 0.00042
O15 -0.00130 0.00264 -0.00637
O16 0.00106 -0.00240 0.00177
O17 -0.00361 -0.00020 -0.00158
O18 0.00050 0.00309 -0.00193
O19 0.00419 0.00176 0.00291
O20 -0.00115 -0.00303 -0.00404
O21 -0.00036 -0.00036 -0.00087
O22 -0.01787 -0.00124 0.03021
O23 -0.14790 -0.34572 -0.20613
O24 0.00209 -0.00144 0.00044
O25 0.00478 0.00413 -0.00096
O26 -0.00033 0.00009 0.00019
O27 -0.00021 -0.00009 0.00055
O28 -0.00033 0.00093 0.00095
Na1 0.00003 0.00001 -0.00001
Cr1 -0.00209 -0.01103 0.00836
Cr2 -0.00332 -0.00605 -0.00379
Cr3 -0.00427 -0.00319 0.00083
Cr4 -0.00023 0.00186 -0.00598
Cr5 -0.01216 -0.00155 -0.00172
Cr6 0.00072 0.00469 0.00211
Cr7 0.14572 0.31569 0.18279
Cr8 0.00151 -0.00083 0.00023
Cu1 -0.02016 -0.00015 -0.01035

O23 moved by 0.00012 -0.01500 0.00000; energy -52326.891592
Li1 0.00218 0.00489 -0.00138
Li2 -0.00051 0.00331 0.00356
Li3 -0.00131 0.00291 0.00501
Li4 -0.00074 -0.00453 0.00207
Li5 0.00045 -0.00130 0.00138
Li6 -0.00036 0.00049 -0.00173
O1 0.00009 -0.00124 -0.00012
O2 0.00241 -0.00740 0.00268
O3 0.00212 -0.01272 0.00639
O4 0.00331 0.00738 -0.00337
O5 -0.02730 0.01232 -0.00467
O6 -0.00757 -0.01463 -0.01896
O7 0.00242 -0.00068 -0.00615
O8 0.00081 0.00005 -0.00111
O9 -0.00036 -0.00236 -0.00039
O10 -0.00260 -0.00062 -0.00063
O11 -0.01160 -0.03825 0.00011
O12 0.00078 -0.00019 0.00006
O13 -0.00086 -0.00115 -0.00103
O14 -0.00010 0.00078 0.00015
O15 0.00164 -0.00591 0.00261
O16 0.00162 0.00172 0.00016
O17 0.00102 -0.00040 0.00169
O18 0.00084 -0.00066 0.00105
O19 -0.00269 -0.00170 0.00205
O20 -0.00020 0.00106 0.00225
O21 0.00059 -0.00026 -0.00254
O22 0.01810 0.00194 -0.02988
O23 0.13307 0.32983 0.19129
O24 -0.00085 -0.00118 -0.00038
O25 -0.00441 -0.00272 0.00261
O26 -0.00299 0.00039 0.00096
O27 -0.00075 0.00109 -0.00028
O28 -0.00005 0.00039 -0.00040
Na1 -0.00071 0.00240 0.00130
Cr1 -0.00024 0.01675 -0.00823
Cr2 0.00057 0.00668 0.00724
Cr3 0.00136 0.00373 -0.00160
Cr4 0.00114 0.00099 0.00025
Cr5 0.00823 0.00360 -0.00056
Cr6 -0.00112 -0.00821 0.00139
Cr7 -0.13942 -0.29641 -0.16525
Cr8 0.00335 -0.00218 0.00013
Cu1 0.02062 0.00199 0.01232

O23 moved by -0.00032 -0.00604 0.01373; energy -52326.893349
Li1 -0.00180 0.00024 0.00212
Li2 0.00003 -0.00082 -0.00209
Li3 0.00238 -0.00372 0.00143
Li4 0.00054 0.00025 -0.00190
Li5 0.00055 -0.00001 -0.00044
Li6 0.00034 -0.00028 0.00052
O1 0.00009 -0.00008 0.00022
O2 0.00097 -0.00122 0.00062
O3 0.00188 -0.00143 -0.00221
O4 -0.00542 -0.00184 0.00756
O5 0.01647 0.00183 0.00071
O6 0.00330 0.01038 0.00703
O7 -0.00043 -0.00006 0.00047
O8 0.00076 -0.00046 -0.00138
O9 0.00095 -0.00023 0.00012
O10 -0.00006 -0.00109 -0.00010
O11 -0.01185 -0.00722 -0.03388
O12 -0.00035 0.00110 0.00175
O13 0.00075 -0.00188 0.00192
O14 0.00018 0.00123 0.00108
O15 0.00062 -0.00962 0.00199
O16 0.00144 0.00094 0.00097
O17 0.00379 -0.00134 -0.00377
O18 0.00068 0.00203 -0.00139
O19 -0.00185 -0.00023 0.00200
O20 -0.00121 -0.00239 -0.00285
O21 -0.00069 -0.00030 0.00041
O22 0.01065 0.01799 0.01022
O23 -0.04741 -0.04420 -0.12469
O24 0.00181 -0.00135 0.00030
O25 -0.00025 -0.00027 0.00131
O26 0.00017 -0.00365 0.00852
O27 -0.00023 -0.00055 0.00130
O28 -0.00014 0.00065 0.00064
Na1 -0.00057 0.00099 -0.00024
Cr1 -0.00142 0.00736 0.00330
Cr2 -0.00246 -0.00221 -0.00004
Cr3 0.00052 0.00029 -0.00007
Cr4 -0.00017 0.00119 -0.00357
Cr5 -0.00751 -0.00076 0.00068
Cr6 0.00104 0.00426 -0.00135
Cr7 0.02763 0.03604 0.12606
Cr8 0.00322 -0.00035 -0.00456
Cu1 0.00306 0.00080 0.00129

O23 moved by 0.00032 0.00604 -0.01373; energy -52326.893341
Li1 0.00041 0.00121 -0.00060
Li2 -0.00078 -0.00018 0.00143
Li3 0.00107 0.00211 -0.00186
Li4 -0.00142 -0.00045 0.00213
Li5 0.00080 -0.00056 0.00165
Li6 0.00021 -0.00068 -0.00142
O1 -0.00036 -0.00067 -0.00024
O2 -0.00026 -0.00002 -0.00071
O3 -0.00166 0.00133 0.00055
O4 0.00639 0.00594 -0.00648
O5 -0.01007 -0.00476 -0.00392
O6 -0.00321 -0.01189 -0.01078
O7 0.00106 -0.00032 -0.00253
O8 0.00073 -0.00019 -0.00227
O9 0.00092 0.00008 0.00069
O10 -0.00308 -0.00072 -0.00093
O11 0.01404 0.00512 0.03429
O12 -0.00015 0.00038 0.00206
O13 0.00013 -0.00137 0.00028
O14 0.00024 0.00032 -0.00055
O15 -0.00030 0.00616 -0.00568
O16 0.00128 -0.00161 0.00094
O17 -0.00653 0.00074 0.00408
O18 0.00065 0.00041 0.00052
O19 0.00342 0.00031 0.00296
O20 -0.00011 0.00048 0.00111
O21 0.00094 -0.00032 -0.00390
O22 -0.00967 -0.01649 -0.01027
O23 0.04504 0.04206 0.12528
O24 -0.00063 -0.00128 -0.00026
O25 0.00069 0.00174 0.00030
O26 -0.00355 0.00424 -0.00764
O27 -0.00074 0.00159 -0.00108
O28 -0.00024 0.00067 -0.00010
Na1 -0.00011 0.00144 0.00157
Cr1 -0.00094 -0.00159 -0.00302
Cr2 -0.00025 0.00286 0.00357
Cr3 -0.00348 0.00027 -0.00070
Cr4 0.00114 0.00166 -0.00212
Cr5 0.00389 0.00301 -0.00308
Cr6 -0.00152 -0.00796 0.00495
Cr7 -0.03273 -0.03158 -0.12413
Cr8 0.00161 -0.00270 0.00513
Cu1 -0.00289 0.00119 0.00080

O24 moved by 0.01500 0.00000 0.00000; energy -52326.890583
Li1 -0.00112 -0.00598 0.00990
Li2 -0.01350 -0.00161 -0.00273
Li3 -0.00947 0.00480 0.00369
Li4 -0.00320 0.00397 0.00290
Li5 0.00802 -0.00725 -0.00593
Li6 0.00503 0.00347 -0.00220
O1 -0.00196 0.00352 0.00491
O2 0.00325 -0.00491 0.00443
O3 0.00301 -0.00031 -0.00617
O4 0.00289 -0.00627 -0.00034
O5 0.00396 -0.00251 -0.00014
O6 0.03115 0.01238 0.01330
O7 0.03327 -0.01432 -0.02938
O8 -0.00123 0.00078 0.00320
O9 -0.00289 -0.00205 -0.00266
O10 0.01447 0.00025 0.00292
O11 0.00250 0.00183 -0.00247
O12 0.03195 0.01240 -0.03965
O13 0.03858 -0.02460 0.03210
O14 0.00260 0.00251 -0.00115
O15 0.00151 -0.00208 -0.00178
O16 0.00027 -0.00364 0.00498
O17 -0.00151 -0.00198 0.00088
O18 -0.00884 -0.03054 0.01380
O19 0.00861 0.00093 0.00513
O20 -0.00284 0.00106 -0.00326
O21 0.00036 0.00100 -0.00490
O22 0.00129 0.00090 0.00298
O23 0.00167 0.00019 0.00156
O24 -0.46486 -0.01417 -0.08953
O25 -0.00161 0.00182 0.00198
O26 -0.00168 0.00061 -0.00394
O27 -0.00352 0.00154 -0.00193
O28 -0.01536 0.04123 0.02302
Na1 0.00482 0.00734 -0.00679
Cr1 -0.00914 0.00383 -0.00153
Cr2 0.18856 -0.05458 0.04385
Cr3 -0.00105 0.00274 -0.00391
Cr4 0.17897 0.06710 0.03296
Cr5 -0.00021 0.00089 -0.01029
Cr6 -0.00927 0.00206 0.00381
Cr7 -0.00461 0.00037 -0.00086
Cr8 -0.00656 -0.00447 0.00351
Cu1 -0.00236 0.00178 0.00572

O24 moved by -0.01500 0.00000 0.00000; energy -52326.890563
Li1 -0.00035 0.00752 -0.00848
Li2 0.01288 0.00046 0.00217
Li3 0.01286 -0.00655 -0.00426
Li4 0.00241 -0.00405 -0.00259
Li5 -0.00677 0.00678 0.00722
Li6 -0.00442 -0.00432 0.00122
O1 0.00169 -0.00419 -0.00480
O2 -0.00254 0.00371 -0.00453
O3 -0.00286 0.00024 0.00463
O4 -0.00197 0.01028 0.00157
O5 0.00281 -0.00051 -0.00301
O6 -0.03005 -0.01265 -0.01574
O7 -0.03185 0.01368 0.02632
O8 0.00274 -0.00144 -0.00688
O9 0.00479 0.00197 0.00355
O10 -0.01768 -0.00212 -0.00398
O11 -0.00028 -0.00421 0.00283
O12 -0.03317 -0.01123 0.04471
O13 -0.03884 0.02204 -0.03094
O14 -0.00228 -0.00095 0.00166
O15 -0.00124 -0.00124 -0.00210
O16 0.00235 0.00308 -0.00318
O17 -0.00117 0.00132 -0.00075
O18 0.00931 0.03188 -0.01393
O19 -0.00725 -0.00084 -0.00021
O20 0.00148 -0.00304 0.00148
O21 -0.00002 -0.00171 0.00143
O22 -0.00052 0.00008 -0.00333
O23 -0.00482 -0.00281 -0.00259
O24 0.46675 0.02862 0.08951
O25 0.00202 -0.00023 -0.00053
O26 -0.00174 -0.00016 0.00507
O27 0.00258 -0.00062 0.00222
O28 0.01609 -0.04112 -0.02329
Na1 -0.00573 -0.00482 0.00795
Cr1 0.00695 0.00198 0.00172
Cr2 -0.17431 0.04803 -0.03646
Cr3 -0.00185 -0.00244 0.00319
Cr4 -0.19584 -0.07301 -0.04253
Cr5 -0.00359 0.00106 0.00800
Cr6 0.00874 -0.00553 -0.00025
Cr7 0.00025 0.00515 0.00485
Cr8 0.01158 0.00165 -0.00309
Cu1 0.00282 0.00024 -0.00384

O24 moved by -0.00012 0.01500 0.00000; energy -52326.892780
Li1 -0.00061 -0.00043 0.00160
Li2 -0.00253 0.00008 -0.00082
Li3 0.00213 0.00043 0.00005
Li4 -0.00078 -0.00030 0.00007
Li5 0.00154 -0.00194 0.00004
Li6 0.00011 -0.00108 -0.00044
O1 -0.00038 -0.00199 -0.00184
O2 0.00038 -0.00084 0.00014
O3 0.00028 -0.00012 -0.00131
O4 -0.00173 0.00537 0.00006
O5 0.00272 -0.00157 -0.00144
O6 0.00930 -0.01353 -0.00341
O7 -0.00272 -0.00157 0.00100
O8 0.00069 -0.00023 -0.00243
O9 0.00046 0.00003 0.00042
O10 -0.00238 -0.00030 -0.00098
O11 0.00107 -0.00110 0.00029
O12 0.00573 0.00012 -0.00564
O13 -0.00666 -0.02310 0.00968
O14 0.00265 0.00499 0.00126
O15 0.00034 -0.00176 -0.00209
O16 0.00139 -0.00071 0.00137
O17 -0.00149 0.00007 0.00084
O18 -0.01603 0.00396 -0.00358
O19 0.00108 0.00007 0.00250
O20 -0.00007 0.00080 0.00016
O21 -0.00140 0.00115 -0.00166
O22 0.00031 0.00056 0.00062
O23 -0.00195 -0.00146 -0.00065
O24 -0.01646 -0.17031 -0.00289
O25 0.00110 -0.00015 0.00218
O26 -0.00073 0.00006 0.00167
O27 -0.00096 0.00134 -0.00031
O28 0.01690 0.01165 0.00808
Na1 0.00293 -0.00013 0.00484
Cr1 -0.00151 0.00285 0.00045
Cr2 -0.09622 0.08675 -0.02122
Cr3 -0.00122 0.00165 -0.00060
Cr4 0.10674 0.10833 0.01525
Cr5 -0.00117 0.00294 -0.00117
Cr6 0.00124 -0.00669 0.00215
Cr7 -0.00180 0.00266 0.00110
Cr8 0.00146 -0.00643 -0.00114
Cu1 -0.00177 -0.00013 -0.00221

O24 moved by 0.00012 -0.01500 0.00000; energy -52326.892822
Li1 -0.00079 0.00186 -0.00007
Li2 0.00179 -0.00109 0.00013
Li3 0.00136 -0.00203 -0.00051
Li4 -0.00008 0.00012 0.00012
Li5 -0.00020 0.00138 0.00118
Li6 0.00043 0.00012 -0.00046
O1 0.00011 0.00122 0.00181
O2 0.00031 -0.00036 -0.00024
O3 -0.00010 0.00006 -0.00035
O4 0.00254 -0.00126 0.00112
O5 0.00389 -0.00145 -0.00172
O6 -0.00930 0.01232 -0.00018
O7 0.00330 0.00127 -0.00303
O8 0.00081 -0.00042 -0.00123
O9 0.00140 -0.00015 0.00038
O10 -0.00079 -0.00150 -0.00007
O11 0.00114 -0.00125 0.00005
O12 -0.00623 0.00143 0.00948
O13 0.00772 0.02004 -0.00755
O14 -0.00221 -0.00341 -0.00071
O15 -0.00005 -0.00157 -0.00179
O16 0.00130 0.00007 0.00052
O17 -0.00127 -0.00064 -0.00055
O18 0.01770 -0.00169 0.00290
O19 0.00048 0.00001 0.00246
O20 -0.00126 -0.00271 -0.00190
O21 0.00161 -0.00174 -0.00177
O22 0.00041 0.00043 -0.00080
O23 -0.00123 -0.00117 -0.00041
O24 0.01897 0.16703 0.00316
O25 -0.00069 0.00155 -0.00054
O26 -0.00256 0.00048 -0.00059
O27 -0.00001 -0.00032 0.00055
O28 -0.01766 -0.01070 -0.00785
Na1 -0.00360 0.00256 -0.00348
Cr1 -0.00080 0.00293 -0.00021
Cr2 0.09606 -0.08556 0.02518
Cr3 -0.00173 -0.00110 -0.00015
Cr4 -0.10960 -0.10541 -0.02154
Cr5 -0.00251 -0.00077 -0.00121
Cr6 -0.00166 0.00300 0.00140
Cr7 -0.00246 0.00279 0.00279
Cr8 0.00339 0.00340 0.00162
Cu1 0.00206 0.00219 0.00408

O24 moved by -0.00032 -0.00604 0.01373; energy -52326.893385
Li1 -0.00059 -0.00001 0.00197
Li2 -0.00133 -0.00125 -0.00051
Li3 -0.00007 -0.00026 0.00013
Li4 -0.00054 0.00092 0.00071
Li5 0.00149 -0.00143 -0.00050
Li6 0.00111 0.00117 -0.00103
O1 -0.00064 0.00297 0.00500
O2 0.00089 -0.00133 0.00071
O3 0.00046 -0.00009 -0.00147
O4 0.00072 0.00182 0.00021
O5 0.00485 -0.00162 -0.00100
O6 0.00833 0.00325 0.00060
O7 -0.00752 0.00366 -0.01949
O8 0.00001 -0.00012 0.00022
O9 0.00028 -0.00052 0.00007
O10 0.00041 -0.00094 -0.00020
O11 0.00139 -0.00077 -0.00027
O12 -0.01145 -0.00309 -0.01450
O13 0.01888 0.01021 -0.00035
O14 -0.00144 -0.00241 -0.00089
O15 0.00030 -0.00155 -0.00172
O16 0.00088 -0.00043 0.00155
O17 -0.00167 -0.00082 0.00107
O18 0.01703 -0.00836 0.00173
O19 0.00250 0.00006 0.00320
O20 -0.00134 -0.00141 -0.00171
O21 0.00159 -0.00108 -0.00328
O22 0.00052 0.00053 0.00004
O23 -0.00081 -0.00091 -0.00007
O24 -0.06398 0.06319 -0.07314
O25 0.00012 0.00016 0.00407
O26 -0.00178 -0.00013 -0.00033
O27 -0.00079 0.00021 0.00003
O28 0.00173 0.00816 -0.00079
Na1 -0.00256 0.00546 -0.00438
Cr1 -0.00253 0.00298 -0.00081
Cr2 0.06402 -0.04596 0.06127
Cr3 -0.00115 0.00242 -0.00393
Cr4 -0.02075 -0.03494 0.04315
Cr5 -0.00213 -0.00226 -0.00566
Cr6 -0.00242 -0.00093 0.00401
Cr7 -0.00333 0.00251 0.00142
Cr8 0.00176 0.00150 0.00254
Cu1 -0.00047 0.00144 0.00233

O24 moved by 0.00032 0.00604 -0.01373; energy -52326.893364
Li1 -0.00081 0.00142 -0.00040
Li2 0.00054 0.00023 -0.00020
Li3 0.00352 -0.00132 -0.00057
Li4 -0.00034 -0.00108 -0.00053
Li5 -0.00012 0.00086 0.00168
Li6 -0.00055 -0.00212 0.00014
O1 0.00037 -0.00375 -0.00510
O2 -0.00019 0.00011 -0.00079
O3 -0.00027 0.00003 -0.00020
O4 0.00012 0.00224 0.00097
O5 0.00172 -0.00141 -0.00217
O6 -0.00808 -0.00462 -0.00430
O7 0.00809 -0.00404 0.01730
O8 0.00147 -0.00052 -0.00386
O9 0.00157 0.00039 0.00072
O10 -0.00351 -0.00086 -0.00084
O11 0.00083 -0.00155 0.00060
O12 0.01084 0.00456 0.01816
O13 -0.01813 -0.01363 0.00270
O14 0.00189 0.00400 0.00145
O15 0.00000 -0.00177 -0.00216
O16 0.00182 -0.00025 0.00037
O17 -0.00109 0.00026 -0.00080
O18 -0.01528 0.01047 -0.00255
O19 -0.00091 0.00003 0.00177
O20 0.00000 -0.00051 -0.00006
O21 -0.00136 0.00048 -0.00016
O22 0.00021 0.00046 -0.00021
O23 -0.00236 -0.00172 -0.00099
O24 0.06242 -0.06685 0.07378
O25 0.00032 0.00128 -0.00239
O26 -0.00152 0.00063 0.00140
O27 -0.00019 0.00082 0.00021
O28 -0.00210 -0.00673 0.00147
Na1 0.00193 -0.00306 0.00572
Cr1 0.00018 0.00279 0.00103
Cr2 -0.06596 0.04679 -0.05837
Cr3 -0.00180 -0.00185 0.00314
Cr4 0.02340 0.03899 -0.04888
Cr5 -0.00155 0.00450 0.00329
Cr6 0.00195 -0.00272 -0.00044
Cr7 -0.00092 0.00293 0.00248
Cr8 0.00306 -0.00454 -0.00206
Cu1 0.00075 0.00064 -0.00036

O25 moved by 0.01500 0.00000 0.00000; energy -52326.893490
Li1 -0.00183 0.00022 0.00059
Li2 -0.00039 -0.00089 -0.00046
Li3 -0.00091 -0.00127 -0.00086
Li4 -0.00050 0.00021 -0.00008
Li5 0.00081 0.00023 0.00065
Li6 0.00066 0.00024 -0.00071
O1 -0.00040 0.00079 0.00096
O2 0.00151 -0.00164 0.00121
O3 0.00390 0.00073 -0.00391
O4 0.00085 0.00086 0.00161
O5 0.00272 -0.00304 -0.00233
O6 0.00690 -0.00553 -0.01479
O7 0.00064 -0.00051 -0.00325
O8 -0.00310 0.01512 -0.00907
O9 -0.00122 0.01115 -0.00992
O10 -0.00212 -0.00117 -0.00065
O11 0.00114 -0.00130 0.00034
O12 -0.00029 0.00085 0.00312
O13 0.00057 -0.00159 0.00122
O14 0.00029 0.00267 0.00147
O15 0.00047 -0.00204 -0.00159
O16 0.00047 0.00079 0.00020
O17 -0.00372 0.00365 0.00291
O18 0.00079 0.00049 -0.00096
O19 -0.00125 -0.01675 0.01583
O20 -0.00102 -0.00155 -0.00139
O21 0.00013 -0.00029 -0.00155
O22 0.00053 0.00028 -0.00045
O23 0.00488 0.00340 0.00117
O24 -0.00126 -0.00042 0.00025
O25 -0.07725 -0.04109 0.03324
O26 -0.00065 -0.00206 0.00674
O27 0.00008 -0.00091 0.00132
O28 -0.00027 0.00048 0.00025
Na1 -0.00067 0.00065 0.00065
Cr1 -0.01077 0.00287 0.00004
Cr2 0.00260 0.00111 0.00569
Cr3 0.05873 0.00662 -0.00525
Cr4 0.00164 0.00184 -0.00392
Cr5 0.00015 0.00365 -0.00023
Cr6 0.00009 -0.00069 0.00156
Cr7 -0.00315 0.00158 0.00059
Cr8 0.00320 -0.00158 -0.00334
Cu1 0.01703 0.02382 -0.01687

O25 moved by -0.01500 0.00000 0.00000; energy -52326.893492
Li1 0.00037 0.00122 0.00093
Li2 -0.00036 -0.00016 -0.00021
Li3 0.00441 -0.00034 0.00042
Li4 -0.00037 -0.00036 0.00028
Li5 0.00054 -0.00075 0.00061
Li6 -0.00008 -0.00123 -0.00021
O1 0.00012 -0.00148 -0.00096
O2 -0.00078 0.00042 -0.00129
O3 -0.00376 -0.00082 0.00229
O4 -0.00002 0.00328 -0.00047
O5 0.00383 0.00003 -0.00082
O6 -0.00657 0.00403 0.01074
O7 -0.00002 0.00013 0.00116
O8 0.00484 -0.01609 0.00536
O9 0.00338 -0.01128 0.01105
O10 -0.00102 -0.00063 -0.00040
O11 0.00108 -0.00102 -0.00001
O12 -0.00022 0.00061 0.00072
O13 0.00031 -0.00166 0.00098
O14 0.00013 -0.00108 -0.00091
O15 -0.00017 -0.00129 -0.00228
O16 0.00226 -0.00153 0.00171
O17 0.00093 -0.00421 -0.00261
O18 0.00052 0.00189 0.00016
O19 0.00298 0.01644 -0.01056
O20 -0.00030 -0.00035 -0.00034
O21 0.00013 -0.00033 -0.00194
O22 0.00019 0.00071 0.00027
O23 -0.00785 -0.00590 -0.00218
O24 0.00238 -0.00218 -0.00021
O25 0.07594 0.03778 -0.02819
O26 -0.00273 0.00247 -0.00548
O27 -0.00105 0.00193 -0.00107
O28 -0.00010 0.00082 0.00028
Na1 -0.00002 0.00174 0.00071
Cr1 0.00841 0.00291 0.00014
Cr2 -0.00521 -0.00044 -0.00219
Cr3 -0.06164 -0.00199 0.00159
Cr4 -0.00064 0.00104 -0.00179
Cr5 -0.00388 -0.00150 -0.00223
Cr6 -0.00058 -0.00302 0.00205
Cr7 -0.00110 0.00383 0.00327
Cr8 0.00167 -0.00147 0.00376
Cu1 -0.01599 -0.02016 0.01787

O25 moved by -0.00012 0.01500 0.00000; energy -52326.890936
Li1 -0.00364 0.00035 -0.00041
Li2 -0.00028 -0.00150 -0.00028
Li3 0.00365 -0.00027 0.00062
Li4 -0.00103 0.00075 -0.00072
Li5 0.00148 0.00265 0.00274
Li6 0.00125 -0.00246 -0.00107
O1 -0.00059 0.00490 0.00208
O2 0.00119 -0.00151 0.00087
O3 -0.00058 -0.00175 0.00087
O4 -0.00055 0.00629 -0.00250
O5 -0.00177 0.00101 -0.00104
O6 0.00218 -0.00397 -0.00734
O7 0.00041 -0.00058 -0.00144
O8 0.01798 -0.02276 -0.02586
O9 0.01377 0.02713 -0.00013
O10 -0.00413 -0.00109 -0.00140
O11 0.00125 0.00058 -0.00051
O12 -0.00030 0.00005 0.00207
O13 0.00027 -0.00135 0.00104
O14 0.00024 0.00146 0.00057
O15 0.00053 -0.00317 -0.00191
O16 0.00064 0.00465 0.00666
O17 -0.00221 0.01952 0.00794
O18 0.00050 -0.00062 0.00083
O19 -0.02307 0.00432 -0.00775
O20 -0.00020 0.00059 0.00035
O21 0.00104 -0.00039 -0.00403
O22 -0.00008 0.00050 0.00072
O23 0.00389 0.00207 -0.00002
O24 0.00173 -0.00216 -0.00088
O25 -0.03862 -0.41498 0.23646
O26 0.00260 0.00064 0.00291
O27 -0.00043 -0.00090 0.00081
O28 -0.00013 -0.00007 0.00006
Na1 -0.00082 -0.00118 0.00217
Cr1 0.00449 0.00865 0.00026
Cr2 -0.00228 0.00412 0.00332
Cr3 0.00947 0.37266 -0.19874
Cr4 0.00152 0.00256 -0.00215
Cr5 0.00233 -0.01205 -0.01027
Cr6 0.00020 -0.00614 0.00481
Cr7 0.00127 -0.00019 0.00144
Cr8 0.00409 -0.00021 -0.00108
Cu1 0.00272 0.01384 -0.01005

O25 moved by 0.00012 -0.01500 0.00000; energy -52326.890812
Li1 0.00233 0.00109 0.00206
Li2 -0.00043 0.00053 -0.00050
Li3 -0.00017 -0.00135 -0.00101
Li4 0.00020 -0.00098 0.00085
Li5 -0.00017 -0.00332 -0.00168
Li6 -0.00077 0.00155 0.00029
O1 0.00030 -0.00576 -0.00214
O2 -0.00044 0.00016 -0.00084
O3 0.00087 0.00174 -0.00274
O4 0.00138 -0.00227 0.00370
O5 0.00832 -0.00400 -0.00210
O6 -0.00221 0.00263 0.00390
O7 0.00015 0.00020 -0.00044
O8 -0.01713 0.02335 0.02307
O9 -0.01235 -0.02861 0.00067
O10 0.00087 -0.00071 0.00032
O11 0.00095 -0.00301 0.00087
O12 -0.00019 0.00146 0.00169
O13 0.00063 -0.00196 0.00123
O14 0.00017 0.00015 0.00006
O15 -0.00028 0.00000 -0.00187
O16 0.00208 -0.00521 -0.00470
O17 -0.00035 -0.01965 -0.00775
O18 0.00084 0.00316 -0.00175
O19 0.02591 -0.00418 0.01301
O20 -0.00116 -0.00257 -0.00219
O21 -0.00083 -0.00022 0.00068
O22 0.00080 0.00047 -0.00091
O23 -0.00705 -0.00478 -0.00110
O24 -0.00035 -0.00047 0.00103
O25 0.03877 0.43685 -0.25305
O26 -0.00586 -0.00003 -0.00190
O27 -0.00050 0.00185 -0.00047
O28 -0.00025 0.00146 0.00053
Na1 0.00014 0.00370 -0.00096
Cr1 -0.00723 -0.00306 -0.00014
Cr2 -0.00045 -0.00361 -0.00016
Cr3 -0.01443 -0.39545 0.21730
Cr4 -0.00071 0.00021 -0.00364
Cr5 -0.00601 0.01413 0.00793
Cr6 -0.00054 0.00251 -0.00125
Cr7 -0.00548 0.00579 0.00252
Cr8 0.00083 -0.00275 0.00141
Cu1 -0.00024 -0.00904 0.01022

O25 moved by -0.00032 -0.00604 0.01373; energy -52326.890606
Li1 0.00313 0.00088 0.00287
Li2 -0.00038 0.00074 -0.00134
Li3 -0.00024 -0.00091 -0.00024
Li4 -0.00012 -0.00127 -0.00025
Li5 0.00024 -0.00299 -0.00270
Li6 -0.00137 0.00120 0.00172
O1 0.00019 -0.00431 -0.00174
O2 -0.00051 -0.00017 -0.00013
O3 0.00066 0.00185 -0.00326
O4 0.00156 -0.00316 0.00398
O5 0.00523 -0.00300 -0.00218
O6 -0.00968 0.00451 0.01222
O7 -0.00043 0.00063 0.00124
O8 -0.01249 -0.00661 0.02891
O9 -0.01826 -0.01591 -0.03163
O10 0.00039 -0.00063 0.00023
O11 0.00091 -0.00284 0.00070
O12 -0.00029 0.00160 0.00166
O13 0.00096 -0.00240 0.00175
O14 0.00017 0.00027 0.00037
O15 -0.00001 -0.00041 -0.00149
O16 0.00047 0.00273 0.00098
O17 -0.00031 -0.01139 -0.00645
O18 -0.00048 0.00384 0.00053
O19 0.02706 -0.00725 0.00970
O20 -0.00159 -0.00350 -0.00338
O21 -0.00080 -0.00012 0.00079
O22 0.00080 0.00052 -0.00048
O23 -0.00521 -0.00448 -0.00106
O24 0.00145 0.00023 0.00418
O25 0.04550 0.41063 -0.32739
O26 -0.00613 -0.00209 -0.00084
O27 -0.00034 0.00160 0.00017
O28 -0.00041 0.00209 0.00109
Na1 0.00026 0.00369 -0.00170
Cr1 -0.00759 -0.00176 -0.00034
Cr2 0.00117 -0.00516 -0.00776
Cr3 -0.01599 -0.36307 0.30528
Cr4 -0.00300 -0.00091 -0.00529
Cr5 -0.00269 0.00691 0.00782
Cr6 -0.00011 0.00344 -0.00095
Cr7 -0.00422 0.00504 0.00258
Cr8 0.00137 -0.00274 0.00021
Cu1 0.00111 -0.00532 0.01166

O25 moved by 0.00032 0.00604 -0.01373; energy -52326.890718
Li1 -0.00439 0.00060 -0.00125
Li2 -0.00033 -0.00171 0.00060
Li3 0.00374 -0.00073 -0.00019
Li4 -0.00070 0.00105 0.00043
Li5 0.00107 0.00231 0.00381
Li6 0.00183 -0.00206 -0.00252
O1 -0.00044 0.00336 0.00164
O2 0.00125 -0.00116 0.00014
O3 -0.00040 -0.00185 0.00143
O4 -0.00074 0.00720 -0.00277
O5 0.00147 -0.00006 -0.00098
O6 0.00998 -0.00574 -0.01581
O7 0.00102 -0.00100 -0.00319
O8 0.01346 0.00582 -0.03123
O9 0.01947 0.01524 0.03081
O10 -0.00366 -0.00118 -0.00131
O11 0.00128 0.00038 -0.00030
O12 -0.00021 -0.00008 0.00208
O13 -0.00007 -0.00089 0.00049
O14 0.00023 0.00132 0.00023
O15 0.00027 -0.00274 -0.00229
O16 0.00225 -0.00351 0.00082
O17 -0.00243 0.01066 0.00670
O18 0.00186 -0.00129 -0.00150
O19 -0.02418 0.00728 -0.00457
O20 0.00021 0.00149 0.00154
O21 0.00101 -0.00049 -0.00415
O22 -0.00007 0.00045 0.00025
O23 0.00200 0.00179 -0.00004
O24 -0.00011 -0.00291 -0.00420
O25 -0.04546 -0.38274 0.31339
O26 0.00285 0.00280 0.00179
O27 -0.00061 -0.00061 0.00013
O28 0.00003 -0.00075 -0.00053
Na1 -0.00094 -0.00116 0.00293
Cr1 0.00489 0.00733 0.00049
Cr2 -0.00413 0.00568 0.01121
Cr3 0.01104 0.33503 -0.28834
Cr4 0.00388 0.00373 -0.00043
Cr5 -0.00115 -0.00428 -0.01006
Cr6 -0.00023 -0.00708 0.00451
Cr7 -0.00005 0.00060 0.00135
Cr8 0.00357 -0.00023 0.00020
Cu1 0.00160 0.01014 -0.01127

O26 moved by 0.01500 0.00000 0.00000; energy -52326.892653
Li1 -0.00107 0.00097 0.00078
Li2 -0.00171 0.00144 0.00081
Li3 0.00141 -0.00088 -0.00031
Li4 -0.00109 -0.00198 0.00161
Li5 0.00291 -0.00016 0.00170
Li6 0.00054 0.00457 0.00387
O1 -0.00024 -0.00163 -0.00075
O2 0.00084 -0.00030 -0.00094
O3 0.00047 0.00006 -0.00155
O4 0.00292 0.00150 0.00101
O5 0.00505 -0.00146 -0.00136
O6 -0.00074 -0.00484 -0.00184
O7 -0.00057 -0.00011 0.00150
O8 0.00113 -0.00061 -0.00313
O9 0.00110 -0.00117 -0.00009
O10 0.03429 0.00357 -0.00941
O11 0.00107 -0.00137 -0.00006
O12 -0.00008 0.00082 0.00203
O13 0.00107 -0.00192 0.00137
O14 -0.00208 -0.01715 -0.00836
O15 0.00070 -0.00229 -0.00300
O16 0.00031 0.00164 -0.00103
O17 -0.00020 0.00042 -0.01264
O18 -0.00031 -0.00102 0.00098
O19 -0.00092 0.00016 0.00161
O20 0.01007 -0.00123 0.00213
O21 0.00770 -0.00319 -0.00033
O22 0.00062 0.00044 -0.00086
O23 0.00136 0.00003 0.00217
O24 0.00063 -0.00040 0.00028
O25 0.00122 0.00495 -0.00221
O26 -0.18667 -0.02567 0.21181
O27 -0.02714 0.01605 0.00251
O28 -0.00049 0.00168 0.00080
Na1 -0.00047 0.00140 0.00033
Cr1 -0.00100 0.00326 0.00261
Cr2 0.00125 0.00246 -0.00113
Cr3 -0.00124 -0.00021 0.00179
Cr4 -0.00076 0.00013 -0.00391
Cr5 -0.00376 0.00030 0.00355
Cr6 -0.02528 0.00247 -0.00574
Cr7 -0.00376 0.00162 0.00185
Cr8 0.17829 0.03132 -0.20252
Cu1 0.00458 -0.01368 0.01410

O26 moved by -0.01500 0.00000 0.00000; energy -52326.892708
Li1 -0.00032 0.00047 0.00076
Li2 0.00100 -0.00251 -0.00152
Li3 0.00208 -0.00073 -0.00014
Li4 0.00023 0.00184 -0.00144
Li5 -0.00159 -0.00040 -0.00051
Li6 -0.00011 -0.00539 -0.00463
O1 -0.00003 0.00089 0.00073
O2 -0.00015 -0.00094 0.00089
O3 -0.00031 -0.00013 -0.00008
O4 -0.00216 0.00254 0.00018
O5 0.00155 -0.00157 -0.00181
O6 0.00085 0.00352 -0.00187
O7 0.00121 -0.00026 -0.00355
O8 0.00035 -0.00003 -0.00048
O9 0.00077 0.00101 0.00088
O10 -0.03706 -0.00513 0.00788
O11 0.00112 -0.00094 0.00035
O12 -0.00042 0.00066 0.00178
O13 -0.00020 -0.00133 0.00083
O14 0.00236 0.01872 0.00904
O15 -0.00042 -0.00101 -0.00086
O16 0.00240 -0.00232 0.00296
O17 -0.00246 -0.00098 0.01282
O18 0.00166 0.00337 -0.00183
O19 0.00258 -0.00008 0.00339
O20 -0.01163 -0.00059 -0.00390
O21 -0.00751 0.00259 -0.00326
O22 0.00010 0.00055 0.00068
O23 -0.00453 -0.00267 -0.00322
O24 0.00057 -0.00224 -0.00024
O25 -0.00086 -0.00353 0.00384
O26 0.18224 0.02388 -0.20188
O27 0.02575 -0.01479 -0.00200
O28 0.00011 -0.00035 -0.00025
Na1 -0.00022 0.00102 0.00099
Cr1 -0.00136 0.00252 -0.00245
Cr2 -0.00402 -0.00184 0.00461
Cr3 -0.00177 0.00079 -0.00260
Cr4 0.00173 0.00272 -0.00179
Cr5 0.00004 0.00188 -0.00594
Cr6 0.02500 -0.00610 0.00939
Cr7 -0.00049 0.00380 0.00208
Cr8 -0.17166 -0.03311 0.19451
Cu1 -0.00445 0.01616 -0.01234

O26 moved by -0.00012 0.01500 0.00000; energy -52326.893198
Li1 -0.00073 0.00080 0.00127
Li2 -0.00040 -0.00033 -0.00096
Li3 0.00172 -0.00121 0.00066
Li4 -0.00020 0.00000 -0.00076
Li5 0.00048 -0.00022 -0.00037
Li6 0.00077 0.00338 -0.00001
O1 -0.00009 -0.00025 0.00013
O2 0.00066 -0.00115 0.00056
O3 0.00023 0.00000 -0.00122
O4 0.00085 0.00166 0.00096
O5 0.00371 -0.00165 -0.00158
O6 -0.00260 0.01512 0.00234
O7 0.00055 -0.00136 -0.00113
O8 0.00035 0.00006 -0.00040
O9 0.00087 -0.00042 -0.00005
O10 0.00241 -0.00292 -0.00584
O11 0.00152 -0.00171 0.00021
O12 -0.00008 0.00096 0.00142
O13 0.00062 -0.00174 0.00152
O14 -0.01771 -0.01955 0.01978
O15 0.00019 -0.00132 -0.00157
O16 0.00114 -0.00026 0.00110
O17 -0.00102 -0.00477 -0.00223
O18 0.00150 0.01226 -0.00412
O19 0.00300 0.00003 0.00320
O20 -0.00417 -0.00297 -0.00255
O21 0.00150 -0.00089 -0.00082
O22 0.00002 0.00030 0.00069
O23 -0.00404 -0.00150 -0.00498
O24 0.00098 -0.00153 -0.00047
O25 -0.00209 0.00095 -0.00169
O26 -0.02428 -0.11558 0.08169
O27 0.01528 -0.00529 -0.01520
O28 -0.00020 0.00081 0.00048
Na1 -0.00044 0.00120 -0.00023
Cr1 -0.00246 0.00280 -0.00090
Cr2 -0.00605 -0.00490 0.00311
Cr3 -0.00277 0.00080 -0.00153
Cr4 -0.00066 0.00050 -0.00308
Cr5 -0.00150 0.00063 -0.00144
Cr6 -0.00079 0.00185 0.00190
Cr7 -0.00205 0.00476 0.00173
Cr8 0.03128 0.09349 -0.05313
Cu1 0.00466 0.02916 -0.01644

O26 moved by 0.00012 -0.01500 0.00000; energy -52326.893175
Li1 -0.00066 0.00064 0.00025
Li2 -0.00035 -0.00070 0.00030
Li3 0.00176 -0.00039 -0.00113
Li4 -0.00066 -0.00015 0.00096
Li5 0.00085 -0.00034 0.00158
Li6 -0.00046 -0.00400 -0.00058
O1 -0.00019 -0.00051 -0.00017
O2 0.00004 -0.00005 -0.00066
O3 -0.00007 -0.00007 -0.00042
O4 -0.00003 0.00239 0.00022
O5 0.00290 -0.00138 -0.00157
O6 0.00292 -0.01694 -0.00611
O7 0.00009 0.00095 -0.00093
O8 0.00114 -0.00072 -0.00327
O9 0.00100 0.00032 0.00089
O10 -0.00551 0.00105 0.00472
O11 0.00068 -0.00064 0.00014
O12 -0.00042 0.00052 0.00239
O13 0.00026 -0.00152 0.00069
O14 0.01821 0.02095 -0.01956
O15 0.00011 -0.00201 -0.00232
O16 0.00154 -0.00040 0.00079
O17 -0.00169 0.00421 0.00241
O18 -0.00018 -0.00961 0.00322
O19 -0.00147 0.00005 0.00176
O20 0.00282 0.00106 0.00081
O21 -0.00117 0.00027 -0.00271
O22 0.00072 0.00068 -0.00089
O23 0.00085 -0.00115 0.00395
O24 0.00021 -0.00111 0.00052
O25 0.00245 0.00039 0.00344
O26 0.02216 0.11920 -0.08508
O27 -0.01602 0.00629 0.01501
O28 -0.00018 0.00051 0.00006
Na1 -0.00024 0.00123 0.00157
Cr1 0.00015 0.00297 0.00115
Cr2 0.00337 0.00549 0.00047
Cr3 -0.00014 -0.00025 0.00073
Cr4 0.00163 0.00237 -0.00262
Cr5 -0.00219 0.00155 -0.00092
Cr6 0.00028 -0.00552 0.00174
Cr7 -0.00221 0.00072 0.00219
Cr8 -0.02798 -0.09756 0.05609
Cu1 -0.00431 -0.02883 0.02092

O26 moved by -0.00032 -0.00604 0.01373; energy -52326.890692
Li1 -0.00118 0.00031 0.00084
Li2 0.00173 -0.00498 -0.00196
Li3 0.00102 -0.00014 -0.00061
Li4 0.00044 0.00429 -0.00241
Li5 -0.00270 0.00119 -0.00208
Li6 0.00614 -0.00892 -0.00332
O1 0.00006 0.00314 0.00192
O2 -0.00079 -0.00085 0.00185
O3 -0.00065 -0.00033 0.00136
O4 -0.00109 0.00501 -0.00164
O5 0.00038 -0.00163 -0.00206
O6 0.00307 -0.01141 -0.00530
O7 0.00208 0.00127 -0.00573
O8 0.00066 -0.00058 -0.00107
O9 0.00092 0.00263 0.00214
O10 -0.03278 -0.00400 -0.01557
O11 0.00187 -0.00039 0.00004
O12 -0.00037 0.00049 0.00245
O13 -0.00062 -0.00053 0.00035
O14 -0.00240 0.03160 0.01356
O15 -0.00108 -0.00121 -0.00007
O16 0.00448 -0.00563 0.00539
O17 -0.01492 0.00379 0.03743
O18 -0.00032 0.00063 -0.00039
O19 0.00040 0.00057 0.00304
O20 -0.00686 -0.00223 -0.00496
O21 0.00235 0.00016 -0.00487
O22 0.00017 0.00109 0.00073
O23 0.00650 -0.00161 0.00936
O24 -0.00360 -0.00026 -0.00028
O25 0.00668 0.00270 0.00176
O26 0.19261 0.12644 -0.42848
O27 0.00362 -0.02127 0.02913
O28 0.00033 -0.00156 -0.00065
Na1 -0.00069 -0.00009 0.00038
Cr1 0.00015 0.00292 -0.00431
Cr2 0.00217 -0.00394 0.00608
Cr3 -0.00148 -0.00331 -0.00102
Cr4 0.00375 0.00408 -0.00127
Cr5 0.00045 0.00393 -0.01113
Cr6 0.01520 -0.00692 0.01345
Cr7 -0.00281 -0.00128 -0.00009
Cr8 -0.17326 -0.08952 0.35037
Cu1 -0.00965 -0.02364 0.01764

O26 moved by 0.00032 0.00604 -0.01373; energy -52326.890586
Li1 -0.00022 0.00111 0.00064
Li2 -0.00257 0.00415 0.00139
Li3 0.00252 -0.00145 0.00012
Li4 -0.00137 -0.00464 0.00275
Li5 0.00418 -0.00178 0.00341
Li6 -0.00581 0.00811 0.00268
O1 -0.00033 -0.00394 -0.00201
O2 0.00150 -0.00028 -0.00207
O3 0.00084 0.00028 -0.00307
O4 0.00193 -0.00111 0.00292
O5 0.00622 -0.00139 -0.00111
O6 -0.00287 0.01019 0.00162
O7 -0.00155 -0.00163 0.00394
O8 0.00087 -0.00011 -0.00279
O9 0.00098 -0.00270 -0.00127
O10 0.03115 0.00233 0.01553
O11 0.00033 -0.00198 0.00033
O12 -0.00014 0.00100 0.00137
O13 0.00155 -0.00278 0.00188
O14 0.00274 -0.03180 -0.01338
O15 0.00144 -0.00219 -0.00394
O16 -0.00185 0.00511 -0.00363
O17 0.01204 -0.00419 -0.03672
O18 0.00163 0.00158 -0.00040
O19 0.00088 -0.00048 0.00182
O20 0.00584 0.00048 0.00340
O21 -0.00187 -0.00082 0.00128
O22 0.00060 -0.00011 -0.00104
O23 -0.00958 -0.00109 -0.01033
O24 0.00496 -0.00238 0.00039
O25 -0.00627 -0.00135 -0.00006
O26 -0.21391 -0.12513 0.44991
O27 -0.00479 0.02367 -0.03028
O28 -0.00072 0.00296 0.00122
Na1 0.00003 0.00255 0.00100
Cr1 -0.00237 0.00289 0.00483
Cr2 -0.00490 0.00456 -0.00306
Cr3 -0.00135 0.00373 0.00045
Cr4 -0.00290 -0.00129 -0.00451
Cr5 -0.00419 -0.00183 0.00897
Cr6 -0.01663 0.00348 -0.01011
Cr7 -0.00143 0.00681 0.00413
Cr8 0.19546 0.09055 -0.37546
Cu1 0.00993 0.02093 -0.01074

O27 moved by 0.01500 0.00000 0.00000; energy -52326.892531
Li1 -0.00104 0.00050 0.00085
Li2 -0.00195 0.00139 0.00033
Li3 0.00157 -0.00041 -0.00014
Li4 0.00727 0.00625 -0.00568
Li5 0.01316 -0.00067 0.00518
Li6 0.00134 -0.00235 -0.00062
O1 -0.00045 -0.00112 -0.00050
O2 0.00092 -0.00043 -0.00040
O3 0.00067 0.00005 -0.00191
O4 0.00149 0.00209 0.00034
O5 0.00566 -0.00155 -0.00100
O6 -0.00100 -0.00257 -0.00190
O7 -0.00059 -0.00063 -0.00179
O8 0.00027 0.00196 0.00601
O9 0.00116 0.00047 0.00061
O10 0.03028 -0.01239 0.01623
O11 0.00127 -0.00130 0.00045
O12 0.00053 0.00106 0.00062
O13 0.00153 -0.00306 0.00224
O14 -0.00176 -0.01449 -0.01423
O15 0.00265 -0.00308 -0.00683
O16 0.00335 -0.00871 0.01038
O17 -0.00243 -0.00086 0.00318
O18 -0.00110 -0.00158 -0.00108
O19 -0.00187 0.00027 0.00172
O20 -0.00160 -0.00132 -0.00097
O21 0.01668 0.00368 -0.01335
O22 0.00032 0.00045 -0.00007
O23 -0.00158 -0.00105 -0.00013
O24 -0.00240 -0.00181 -0.00059
O25 0.00077 0.00075 0.00100
O26 -0.02826 0.01583 0.01144
O27 -0.20377 0.18462 -0.14620
O28 0.00469 -0.00561 -0.00286
Na1 -0.00122 0.00043 0.00047
Cr1 -0.00029 0.00441 0.00279
Cr2 0.00248 0.00572 0.00279
Cr3 0.00192 -0.00131 -0.00509
Cr4 -0.00032 0.00762 0.00015
Cr5 -0.00395 0.00587 -0.00610
Cr6 -0.01711 0.00155 0.00932
Cr7 -0.00359 0.00288 0.00106
Cr8 0.17663 -0.18212 0.13318
Cu1 -0.00032 0.00054 0.00112

O27 moved by -0.01500 0.00000 0.00000; energy -52326.892534
Li1 -0.00035 0.00092 0.00066
Li2 0.00124 -0.00244 -0.00103
Li3 0.00192 -0.00118 -0.00033
Li4 -0.00812 -0.00612 0.00562
Li5 -0.01385 0.00033 -0.00506
Li6 -0.00081 0.00136 -0.00030
O1 0.00019 0.00038 0.00047
O2 -0.00023 -0.00077 0.00030
O3 -0.00051 -0.00011 0.00028
O4 -0.00065 0.00190 0.00088
O5 0.00094 -0.00148 -0.00216
O6 0.00115 0.00118 -0.00182
O7 0.00122 0.00026 -0.00023
O8 0.00124 -0.00263 -0.00974
O9 0.00071 -0.00060 0.00021
O10 -0.03278 0.01038 -0.01680
O11 0.00094 -0.00105 -0.00010
O12 -0.00104 0.00043 0.00320
O13 -0.00067 -0.00017 -0.00005
O14 0.00211 0.01616 0.01474
O15 -0.00233 -0.00021 0.00292
O16 -0.00058 0.00797 -0.00840
O17 -0.00032 0.00029 -0.00289
O18 0.00247 0.00401 0.00016
O19 0.00345 -0.00019 0.00326
O20 0.00030 -0.00053 -0.00073
O21 -0.01666 -0.00443 0.00993
O22 0.00041 0.00054 -0.00011
O23 -0.00160 -0.00159 -0.00092
O24 0.00369 -0.00082 0.00065
O25 -0.00035 0.00067 0.00065
O26 0.02463 -0.01506 -0.01006
O27 0.20509 -0.17773 0.14299
O28 -0.00516 0.00704 0.00345
Na1 0.00053 0.00202 0.00087
Cr1 -0.00201 0.00131 -0.00260
Cr2 -0.00527 -0.00505 0.00069
Cr3 -0.00492 0.00187 0.00432
Cr4 0.00126 -0.00487 -0.00589
Cr5 0.00025 -0.00368 0.00371
Cr6 0.01655 -0.00523 -0.00578
Cr7 -0.00066 0.00258 0.00282
Cr8 -0.17201 0.17266 -0.12854
Cu1 0.00061 0.00165 0.00079

O27 moved by -0.00012 0.01500 0.00000; energy -52326.891429
Li1 -0.00101 0.00162 0.00127
Li2 0.00187 -0.00397 -0.00235
Li3 0.00140 -0.00200 0.00034
Li4 -0.00336 -0.00346 0.00483
Li5 0.00923 0.00192 0.00471
Li6 0.00012 0.00257 0.00060
O1 0.00029 0.00174 0.00148
O2 0.00057 -0.00226 0.00212
O3 0.00045 0.00012 -0.00191
O4 0.00023 0.00368 -0.00016
O5 0.00033 -0.00146 -0.00240
O6 0.00343 0.00334 -0.00126
O7 0.00014 0.01188 0.00851
O8 0.00133 -0.00171 -0.00467
O9 0.00076 0.00001 0.00043
O10 -0.02486 -0.01875 -0.00074
O11 0.00114 -0.00087 -0.00037
O12 -0.00047 0.00054 0.00282
O13 -0.00089 0.00042 0.00016
O14 -0.01589 0.03408 0.00164
O15 0.00300 -0.00716 -0.00639
O16 -0.00708 0.01409 -0.01760
O17 0.00060 0.00055 -0.00547
O18 0.00238 0.00824 0.00151
O19 -0.00197 -0.00040 0.00186
O20 -0.00070 -0.00284 -0.00218
O21 0.00082 -0.00130 0.00085
O22 0.00179 0.00143 -0.00259
O23 -0.00213 -0.00192 -0.00196
O24 0.00170 -0.00048 0.00009
O25 -0.00121 -0.00067 0.00139
O26 0.01367 -0.00547 -0.02592
O27 0.17592 -0.34840 0.21426
O28 -0.00459 0.00575 0.00328
Na1 -0.00093 0.00059 -0.00025
Cr1 -0.00098 0.00902 0.00192
Cr2 -0.00264 -0.01043 -0.00539
Cr3 -0.00046 0.00097 0.00190
Cr4 0.00155 -0.00490 -0.00552
Cr5 0.00180 -0.00832 0.00701
Cr6 0.00970 -0.00489 0.00334
Cr7 -0.00112 0.00299 0.00545
Cr8 -0.16441 0.32302 -0.18693
Cu1 0.00046 0.00308 0.00230

O27 moved by 0.00012 -0.01500 0.00000; energy -52326.891348
Li1 -0.00040 -0.00019 0.00025
Li2 -0.00264 0.00297 0.00171
Li3 0.00207 0.00040 -0.00081
Li4 0.00288 0.00381 -0.00511
Li5 -0.00795 -0.00239 -0.00352
Li6 0.00044 -0.00357 -0.00150
O1 -0.00056 -0.00246 -0.00149
O2 0.00012 0.00108 -0.00223
O3 -0.00029 -0.00019 0.00031
O4 0.00061 0.00040 0.00134
O5 0.00628 -0.00157 -0.00076
O6 -0.00327 -0.00470 -0.00241
O7 0.00058 -0.01205 -0.01042
O8 0.00015 0.00109 0.00115
O9 0.00112 -0.00011 0.00039
O10 0.02216 0.01741 -0.00042
O11 0.00108 -0.00145 0.00069
O12 -0.00003 0.00095 0.00101
O13 0.00179 -0.00368 0.00205
O14 0.01695 -0.03374 -0.00100
O15 -0.00281 0.00390 0.00267
O16 0.00978 -0.01481 0.01943
O17 -0.00336 -0.00111 0.00576
O18 -0.00100 -0.00584 -0.00232
O19 0.00353 0.00050 0.00312
O20 -0.00065 0.00091 0.00043
O21 -0.00039 0.00072 -0.00447
O22 -0.00106 -0.00044 0.00239
O23 -0.00102 -0.00072 0.00093
O24 -0.00051 -0.00216 -0.00004
O25 0.00164 0.00211 0.00026
O26 -0.01757 0.00610 0.02758
O27 -0.19010 0.36255 -0.22826
O28 0.00421 -0.00445 -0.00275
Na1 0.00022 0.00179 0.00158
Cr1 -0.00128 -0.00337 -0.00179
Cr2 -0.00013 0.01116 0.00878
Cr3 -0.00247 -0.00046 -0.00280
Cr4 -0.00060 0.00777 -0.00020
Cr5 -0.00553 0.01052 -0.00944
Cr6 -0.01040 0.00136 0.00033
Cr7 -0.00316 0.00245 -0.00155
Cr8 0.18171 -0.33957 0.20161
Cu1 -0.00018 -0.00090 -0.00044

O27 moved by -0.00032 -0.00604 0.01373; energy -52326.890920
Li1 -0.00048 -0.00053 -0.00070
Li2 -0.00320 0.00291 0.00251
Li3 0.00178 0.00059 -0.00175
Li4 0.00270 0.00604 -0.00240
Li5 -0.00304 -0.00072 0.00121
Li6 0.00111 -0.00354 -0.00333
O1 -0.00063 -0.00287 -0.00206
O2 -0.00020 0.00234 -0.00359
O3 -0.00094 -0.00039 0.00242
O4 0.00094 0.00021 0.00173
O5 0.00737 -0.00163 -0.00054
O6 -0.00178 -0.00419 -0.00238
O7 0.00181 -0.00931 -0.00990
O8 0.00077 0.00264 0.00697
O9 0.00151 0.00106 0.00126
O10 0.03312 0.01082 0.00290
O11 0.00112 -0.00142 0.00098
O12 -0.00001 0.00100 0.00145
O13 0.00170 -0.00325 0.00158
O14 -0.00182 -0.02096 -0.03642
O15 -0.00756 0.00673 0.00849
O16 0.01280 -0.02211 0.02513
O17 -0.00376 -0.00142 0.00673
O18 -0.00072 0.00311 0.00073
O19 0.00435 0.00066 0.00349
O20 -0.00042 0.00088 0.00089
O21 0.00326 0.00046 -0.00849
O22 -0.00110 -0.00059 0.00236
O23 -0.00095 -0.00071 0.00142
O24 -0.00166 -0.00206 -0.00029
O25 0.00188 0.00189 0.00089
O26 -0.00528 -0.01197 0.03536
O27 -0.20925 0.35048 -0.31226
O28 0.00328 -0.00408 -0.00311
Na1 -0.00017 0.00093 0.00211
Cr1 -0.00009 -0.00803 -0.00521
Cr2 -0.00095 0.00603 0.01079
Cr3 -0.00160 -0.00187 -0.00780
Cr4 0.00022 0.00727 -0.00005
Cr5 -0.00650 0.01271 -0.01135
Cr6 -0.01484 0.00199 0.00172
Cr7 -0.00368 0.00272 -0.00212
Cr8 0.19175 -0.32209 0.29142
Cu1 -0.00084 0.00024 -0.00077

O27 moved by 0.00032 0.00604 -0.01373; energy -52326.891013
Li1 -0.00093 0.00197 0.00226
Li2 0.00242 -0.00388 -0.00319
Li3 0.00169 -0.00220 0.00131
Li4 -0.00298 -0.00542 0.00191
Li5 0.00382 0.00020 -0.00021
Li6 -0.00055 0.00254 0.00251
O1 0.00036 0.00215 0.00206
O2 0.00091 -0.00355 0.00350
O3 0.00112 0.00033 -0.00411
O4 -0.00009 0.00391 -0.00057
O5 -0.00081 -0.00140 -0.00263
O6 0.00190 0.00277 -0.00133
O7 -0.00120 0.00887 0.00793
O8 0.00070 -0.00330 -0.01060
O9 0.00036 -0.00121 -0.00047
O10 -0.03590 -0.01226 -0.00400
O11 0.00110 -0.00090 -0.00067
O12 -0.00050 0.00048 0.00235
O13 -0.00079 -0.00003 0.00066
O14 0.00187 0.02206 0.03574
O15 0.00790 -0.01005 -0.01233
O16 -0.01023 0.02169 -0.02354
O17 0.00102 0.00087 -0.00649
O18 0.00203 -0.00087 -0.00160
O19 -0.00285 -0.00056 0.00145
O20 -0.00090 -0.00283 -0.00267
O21 -0.00277 -0.00101 0.00488
O22 0.00183 0.00158 -0.00257
O23 -0.00220 -0.00193 -0.00246
O24 0.00287 -0.00059 0.00035
O25 -0.00142 -0.00042 0.00073
O26 0.00184 0.01177 -0.03300
O27 0.19301 -0.32976 0.30109
O28 -0.00361 0.00533 0.00364
Na1 -0.00051 0.00147 -0.00081
Cr1 -0.00220 0.01376 0.00545
Cr2 -0.00173 -0.00514 -0.00738
Cr3 -0.00132 0.00241 0.00705
Cr4 0.00070 -0.00434 -0.00566
Cr5 0.00279 -0.01051 0.00895
Cr6 0.01418 -0.00560 0.00198
Cr7 -0.00058 0.00271 0.00606
Cr8 -0.17150 0.29892 -0.27812
Cu1 0.00112 0.00196 0.00258

O28 moved by 0.01500 0.00000 0.00000; energy -52326.893495
Li1 -0.00008 -0.00039 0.00200
Li2 -0.00241 0.00016 -0.00112
Li3 0.00055 0.00066 0.00067
Li4 -0.00295 -0.00006 -0.00035
Li5 0.00812 -0.00619 -0.00372
Li6 0.00015 -0.00054 -0.00094
O1 0.00012 -0.00002 -0.00070
O2 0.00043 -0.00082 0.00024
O3 0.00046 -0.00001 -0.00181
O4 0.00008 -0.00045 0.00120
O5 0.00069 -0.00157 -0.00222
O6 0.00109 0.00017 -0.00053
O7 0.00253 0.00010 -0.00219
O8 0.00107 -0.00104 -0.00335
O9 0.00065 0.00002 0.00021
O10 0.00059 0.00101 -0.00091
O11 0.00109 -0.00084 0.00002
O12 0.00108 -0.01349 -0.01080
O13 0.00261 -0.02290 -0.00469
O14 0.00061 -0.00026 -0.00032
O15 0.00050 -0.00120 -0.00144
O16 0.00280 0.00244 -0.00532
O17 -0.00088 0.00000 -0.00130
O18 0.00265 0.00371 -0.00013
O19 0.00224 0.00015 0.00285
O20 -0.00200 -0.00221 -0.00129
O21 -0.00210 -0.00180 -0.00036
O22 0.00026 0.00056 0.00099
O23 -0.00151 -0.00146 -0.00054
O24 -0.01505 0.01599 0.00938
O25 0.00013 0.00077 0.00060
O26 -0.00196 0.00024 0.00111
O27 0.00450 -0.00391 0.00210
O28 -0.07618 0.09674 0.05638
Na1 0.00076 0.00137 -0.00010
Cr1 -0.00232 0.00243 0.00008
Cr2 -0.00715 -0.00444 0.00200
Cr3 -0.00232 0.00053 0.00056
Cr4 0.07968 -0.06508 -0.04173
Cr5 0.00044 -0.00220 0.00446
Cr6 0.00220 -0.00067 0.00144
Cr7 -0.00055 0.00225 0.00129
Cr8 -0.00090 0.00127 -0.00225
Cu1 0.00023 0.00095 0.00054

O28 moved by -0.01500 0.00000 0.00000; energy -52326.893513
Li1 -0.00131 0.00181 -0.00042
Li2 0.00162 -0.00119 0.00042
Li3 0.00291 -0.00224 -0.00109
Li4 0.00209 -0.00010 0.00057
Li5 -0.00662 0.00526 0.00465
Li6 0.00040 -0.00042 0.00004
O1 -0.00039 -0.00071 0.00068
O2 0.00028 -0.00041 -0.00031
O3 -0.00028 -0.00006 0.00013
O4 0.00076 0.00451 -0.00003
O5 0.00587 -0.00146 -0.00096
O6 -0.00091 -0.00151 -0.00313
O7 -0.00190 -0.00045 0.00016
O8 0.00041 0.00039 -0.00032
O9 0.00121 -0.00016 0.00059
O10 -0.00373 -0.00285 -0.00010
O11 0.00113 -0.00148 0.00031
O12 -0.00134 0.01537 0.01461
O13 -0.00144 0.01994 0.00720
O14 -0.00019 0.00180 0.00085
O15 -0.00020 -0.00216 -0.00246
O16 -0.00007 -0.00306 0.00709
O17 -0.00188 -0.00056 0.00157
O18 -0.00130 -0.00125 -0.00072
O19 -0.00066 -0.00006 0.00212
O20 0.00066 0.00028 -0.00047
O21 0.00234 0.00123 -0.00311
O22 0.00047 0.00044 -0.00115
O23 -0.00166 -0.00118 -0.00052
O24 0.01638 -0.01831 -0.00915
O25 0.00030 0.00066 0.00104
O26 -0.00137 0.00027 -0.00002
O27 -0.00535 0.00481 -0.00182
O28 0.07343 -0.09246 -0.05396
Na1 -0.00143 0.00107 0.00141
Cr1 -0.00003 0.00337 0.00016
Cr2 0.00434 0.00502 0.00144
Cr3 -0.00064 0.00004 -0.00134
Cr4 -0.07725 0.06435 0.03401
Cr5 -0.00408 0.00431 -0.00678
Cr6 -0.00269 -0.00294 0.00213
Cr7 -0.00370 0.00318 0.00261
Cr8 0.00573 -0.00423 0.00268
Cu1 0.00006 0.00114 0.00142

O28 moved by -0.00012 0.01500 0.00000; energy -52326.890024
Li1 -0.00218 0.00511 -0.00311
Li2 0.00450 -0.00192 0.00216
Li3 0.00305 -0.00567 -0.00344
Li4 -0.00142 0.00104 -0.00081
Li5 0.00026 0.00255 0.00191
Li6 0.00157 0.00060 0.00071
O1 -0.00010 -0.00210 -0.00105
O2 -0.00036 0.00186 -0.00200
O3 -0.00139 -0.00019 0.00365
O4 0.00250 0.01112 -0.00273
O5 0.00587 -0.00277 0.00039
O6 0.00034 -0.00130 -0.00389
O7 0.00042 -0.00304 -0.00315
O8 -0.00149 0.00205 0.00353
O9 0.00184 0.00011 0.00113
O10 0.00628 0.00201 -0.00032
O11 0.00128 -0.00182 0.00012
O12 -0.01916 -0.02649 0.03677
O13 -0.02166 0.03256 -0.01441
O14 -0.00060 0.00440 0.00202
O15 0.00117 0.00329 0.00214
O16 0.00043 -0.00535 0.00784
O17 -0.00194 -0.00059 0.00118
O18 -0.00131 -0.00364 -0.00017
O19 0.00068 0.00012 0.00269
O20 0.00007 0.00190 -0.00669
O21 0.00336 0.01587 -0.01112
O22 0.00036 -0.00069 -0.00125
O23 -0.00099 -0.00103 -0.00040
O24 0.04234 0.01003 0.01420
O25 0.00005 -0.00005 0.00203
O26 -0.00065 0.00041 -0.00183
O27 -0.00687 0.00563 -0.00297
O28 0.09836 -0.54374 -0.26909
Na1 -0.00227 -0.00233 0.00239
Cr1 0.00023 -0.00197 -0.00423
Cr2 -0.01233 0.01309 0.00014
Cr3 -0.00012 -0.00017 -0.00510
Cr4 -0.08099 0.50397 0.23664
Cr5 -0.00258 0.00853 -0.00752
Cr6 -0.01041 -0.01779 0.01665
Cr7 -0.00551 0.00443 0.00184
Cr8 0.00023 -0.00910 0.00289
Cu1 -0.00088 0.00105 0.00232

O28 moved by 0.00012 -0.01500 0.00000; energy -52326.890153
Li1 0.00076 -0.00361 0.00457
Li2 -0.00518 0.00091 -0.00280
Li3 0.00046 0.00400 0.00293
Li4 0.00055 -0.00123 0.00099
Li5 0.00199 -0.00410 -0.00160
Li6 -0.00102 -0.00156 -0.00160
O1 -0.00019 0.00135 0.00107
O2 0.00105 -0.00305 0.00189
O3 0.00154 0.00013 -0.00523
O4 -0.00168 -0.00703 0.00393
O5 0.00079 -0.00028 -0.00349
O6 -0.00018 -0.00005 0.00023
O7 0.00024 0.00262 0.00104
O8 0.00298 -0.00270 -0.00718
O9 0.00005 -0.00024 -0.00030
O10 -0.00956 -0.00384 -0.00074
O11 0.00092 -0.00056 0.00024
O12 0.01811 0.02669 -0.03205
O13 0.02187 -0.03480 0.01610
O14 0.00100 -0.00281 -0.00147
O15 -0.00088 -0.00655 -0.00598
O16 0.00222 0.00467 -0.00582
O17 -0.00083 0.00001 -0.00086
O18 0.00259 0.00602 -0.00072
O19 0.00085 -0.00004 0.00227
O20 -0.00133 -0.00381 0.00503
O21 -0.00304 -0.01685 0.00770
O22 0.00036 0.00167 0.00107
O23 -0.00218 -0.00158 -0.00064
O24 -0.04027 -0.01269 -0.01398
O25 0.00038 0.00149 -0.00039
O26 -0.00268 0.00010 0.00293
O27 0.00586 -0.00455 0.00319
O28 -0.09234 0.51540 0.24868
Na1 0.00155 0.00477 -0.00104
Cr1 -0.00250 0.00771 0.00442
Cr2 0.00947 -0.01219 0.00341
Cr3 -0.00283 0.00072 0.00430
Cr4 0.07511 -0.47005 -0.22108
Cr5 -0.00107 -0.00632 0.00492
Cr6 0.01000 0.01410 -0.01316
Cr7 0.00118 0.00105 0.00198
Cr8 0.00470 0.00602 -0.00240
Cu1 0.00116 0.00104 -0.00038

O28 moved by -0.00032 -0.00604 0.01373; energy -52326.893503
Li1 -0.00023 0.00081 -0.00055
Li2 0.00070 -0.00063 0.00041
Li3 0.00235 -0.00127 -0.00145
Li4 -0.00061 -0.00029 0.00046
Li5 -0.00029 0.00024 0.00395
Li6 -0.00020 -0.00004 -0.00155
O1 -0.00083 -0.00056 0.00139
O2 0.00010 0.00018 -0.00091
O3 -0.00013 -0.00015 -0.00014
O4 0.00018 0.00145 0.00095
O5 0.00552 -0.00228 0.00103
O6 -0.00021 -0.00113 -0.00209
O7 0.00008 -0.00059 -0.00178
O8 0.00016 0.00037 -0.00066
O9 0.00126 0.00024 0.00102
O10 -0.00489 -0.00162 -0.00104
O11 0.00103 -0.00184 0.00071
O12 -0.00201 0.02997 0.00925
O13 -0.00299 -0.01732 -0.02993
O14 0.00015 0.00087 0.00015
O15 0.00057 -0.00021 -0.00106
O16 -0.00092 -0.00230 0.00607
O17 -0.00199 -0.00081 0.00228
O18 0.00177 0.00271 -0.00063
O19 0.00094 0.00002 0.00259
O20 -0.00182 -0.00519 0.00265
O21 0.00082 -0.00462 -0.00225
O22 0.00024 0.00020 -0.00031
O23 -0.00140 -0.00081 0.00007
O24 0.00542 0.00110 -0.00326
O25 0.00027 0.00081 0.00105
O26 -0.00158 0.00039 0.00064
O27 -0.00093 0.00130 -0.00092
O28 0.01374 -0.02357 -0.09181
Na1 -0.00090 0.00179 0.00147
Cr1 -0.00102 0.00137 -0.00060
Cr2 -0.00214 -0.00094 0.00329
Cr3 -0.00138 -0.00013 -0.00181
Cr4 -0.00906 0.01320 0.10793
Cr5 -0.00116 0.00400 -0.00878
Cr6 0.00234 0.00220 0.00208
Cr7 -0.00481 0.00368 -0.00005
Cr8 0.00390 -0.00172 0.00124
Cu1 -0.00005 0.00111 0.00088

O28 moved by 0.00032 0.00604 -0.01373; energy -52326.893499
Li1 -0.00116 0.00061 0.00213
Li2 -0.00147 -0.00040 -0.00111
Li3 0.00112 -0.00031 0.00101
Li4 -0.00024 0.00012 -0.00027
Li5 0.00151 -0.00067 -0.00258
Li6 0.00075 -0.00093 0.00067
O1 0.00059 -0.00017 -0.00144
O2 0.00060 -0.00141 0.00084
O3 0.00031 0.00009 -0.00154
O4 0.00066 0.00262 0.00022
O5 0.00103 -0.00073 -0.00428
O6 0.00036 -0.00024 -0.00160
O7 0.00054 0.00023 -0.00024
O8 0.00134 -0.00102 -0.00301
O9 0.00061 -0.00037 -0.00023
O10 0.00170 -0.00021 0.00000
O11 0.00119 -0.00048 -0.00039
O12 0.00138 -0.02784 -0.00531
O13 0.00368 0.01428 0.03238
O14 0.00027 0.00068 0.00039
O15 -0.00028 -0.00315 -0.00284
O16 0.00369 0.00165 -0.00426
O17 -0.00076 0.00026 -0.00202
O18 -0.00043 -0.00025 -0.00024
O19 0.00063 0.00007 0.00237
O20 0.00047 0.00317 -0.00425
O21 -0.00056 0.00388 -0.00119
O22 0.00048 0.00079 0.00013
O23 -0.00178 -0.00183 -0.00114
O24 -0.00450 -0.00381 0.00325
O25 0.00016 0.00063 0.00058
O26 -0.00173 0.00012 0.00043
O27 -0.00003 -0.00029 0.00118
O28 -0.01428 0.02762 0.09449
Na1 0.00023 0.00063 -0.00016
Cr1 -0.00131 0.00443 0.00085
Cr2 -0.00053 0.00154 0.00022
Cr3 -0.00158 0.00069 0.00105
Cr4 0.01076 -0.01375 -0.11635
Cr5 -0.00256 -0.00186 0.00652
Cr6 -0.00279 -0.00581 0.00147
Cr7 0.00060 0.00174 0.00398
Cr8 0.00095 -0.00128 -0.00076
Cu1 0.00035 0.00098 0.00110

Na1 moved by 0.01500 0.00000 0.00000; energy -52326.893674
Li1 -0.00116 0.00148 0.00101
Li2 0.00494 0.00089 -0.00069
Li3 0.00204 -0.00156 0.00008
Li4 0.00097 -0.00060 -0.00023
Li5 -0.00138 0.00145 0.00103
Li6 0.00000 -0.00011 -0.00079
O1 0.01593 -0.01410 -0.01122
O2 0.01570 0.00349 0.00321
O3 0.00151 0.00028 -0.00384
O4 0.00073 0.00304 0.00086
O5 0.00797 -0.00151 -0.00099
O6 -0.00039 -0.00108 -0.00260
O7 -0.00016 -0.00002 -0.00143
O8 0.00236 0.00452 -0.00164
O9 0.00171 -0.00004 0.00123
O10 -0.00503 -0.00109 -0.00105
O11 0.00081 -0.00228 0.00033
O12 -0.00093 0.00061 0.00323
O13 0.01368 0.00348 -0.00199
O14 -0.00375 -0.00251 -0.00239
O15 -0.00110 0.00142 0.00020
O16 0.00036 0.00135 -0.00038
O17 -0.00246 -0.00081 0.00249
O18 0.00063 0.00134 -0.00063
O19 -0.00896 -0.00132 0.00086
O20 -0.00031 -0.00071 -0.00027
O21 0.00006 -0.00256 -0.00302
O22 -0.00007 0.00018 -0.00114
O23 -0.00175 -0.00095 -0.00062
O24 0.00591 0.00199 -0.00084
O25 -0.00011 0.00024 0.00125
O26 -0.00177 0.00015 0.00008
O27 -0.00136 -0.00008 0.00003
O28 0.00090 -0.00124 -0.00115
Na1 -0.05145 0.00867 0.02559
Cr1 0.01073 -0.00591 0.00905
Cr2 -0.00131 0.00009 0.00310
Cr3 0.00453 0.00149 -0.00740
Cr4 -0.00854 0.00621 -0.00834
Cr5 -0.00417 -0.00748 -0.00693
Cr6 0.00073 -0.00504 -0.00139
Cr7 -0.00356 0.00441 0.00275
Cr8 0.00716 0.00309 0.00338
Cu1 0.00035 0.00111 0.00124

Na1 moved by -0.01500 0.00000 0.00000; energy -52326.893675
Li1 -0.00023 -0.00004 0.00053
Li2 -0.00574 -0.00198 0.00001
Li3 0.00144 -0.00004 -0.00053
Li4 -0.00184 0.00044 0.00042
Li5 0.00271 -0.00202 0.00016
Li6 0.00054 -0.00085 -0.00009
O1 -0.01587 0.01250 0.01054
O2 -0.01666 -0.00445 -0.00415
O3 -0.00135 -0.00036 0.00221
O4 0.00010 0.00102 0.00032
O5 -0.00142 -0.00152 -0.00219
O6 0.00053 -0.00031 -0.00111
O7 0.00078 -0.00035 -0.00062
O8 -0.00092 -0.00515 -0.00209
O9 0.00016 -0.00010 -0.00043
O10 0.00181 -0.00072 -0.00003
O11 0.00140 -0.00005 0.00001
O12 0.00042 0.00088 0.00058
O13 -0.01316 -0.00730 0.00462
O14 0.00413 0.00396 0.00285
O15 0.00139 -0.00477 -0.00407
O16 0.00234 -0.00202 0.00230
O17 -0.00030 0.00025 -0.00221
O18 0.00070 0.00110 -0.00025
O19 0.01058 0.00139 0.00414
O20 -0.00102 -0.00120 -0.00149
O21 0.00019 0.00173 -0.00057
O22 0.00079 0.00082 0.00098
O23 -0.00142 -0.00169 -0.00044
O24 -0.00465 -0.00463 0.00090
O25 0.00054 0.00121 0.00037
O26 -0.00152 0.00035 0.00096
O27 0.00039 0.00108 0.00022
O28 -0.00129 0.00257 0.00170
Na1 0.05263 -0.00497 -0.02282
Cr1 -0.01309 0.01175 -0.00891
Cr2 -0.00143 0.00055 0.00043
Cr3 -0.00759 -0.00089 0.00663
Cr4 0.00949 -0.00332 0.00256
Cr5 0.00049 0.00969 0.00455
Cr6 -0.00108 0.00137 0.00493
Cr7 -0.00067 0.00102 0.00114
Cr8 -0.00228 -0.00599 -0.00278
Cu1 -0.00006 0.00099 0.00075

Na1 moved by -0.00012 0.01500 0.00000; energy -52326.893413
Li1 -0.00146 0.00114 0.00019
Li2 0.00108 -0.00182 -0.00040
Li3 0.00134 -0.00155 -0.00066
Li4 -0.00095 0.00118 -0.00010
Li5 0.00212 0.00726 0.00110
Li6 0.00119 -0.00079 0.00010
O1 -0.01891 0.01305 0.01131
O2 -0.00177 0.00054 -0.00078
O3 0.00013 -0.00021 0.00063
O4 0.00122 0.00585 -0.00117
O5 -0.00027 -0.00233 -0.00344
O6 0.00073 0.00013 -0.00131
O7 0.00022 -0.00056 -0.00025
O8 0.00147 0.01686 -0.00374
O9 0.00256 0.00286 0.00180
O10 0.00343 -0.00155 0.00074
O11 0.00118 -0.00015 -0.00075
O12 -0.00194 0.00018 0.00599
O13 0.01144 0.00545 -0.00181
O14 -0.00017 0.00157 0.00012
O15 0.00080 -0.00244 -0.00195
O16 0.00253 -0.00292 0.00238
O17 -0.00010 0.00042 -0.00401
O18 0.00058 -0.00022 0.00029
O19 -0.00095 0.00050 0.00223
O20 -0.00218 -0.00411 -0.00320
O21 0.00197 0.02409 0.01545
O22 0.00046 0.00000 -0.00129
O23 -0.00168 -0.00251 -0.00130
O24 0.00662 -0.00264 0.00423
O25 -0.00032 -0.00172 0.00237
O26 -0.00146 0.00024 -0.00090
O27 -0.00129 -0.00008 -0.00046
O28 -0.00004 -0.00288 -0.00066
Na1 0.00649 -0.08832 -0.01902
Cr1 -0.00366 0.00444 -0.00269
Cr2 -0.00594 0.00251 -0.00100
Cr3 0.00425 -0.00136 -0.01278
Cr4 0.00028 0.01305 -0.01677
Cr5 -0.00328 0.01341 0.00939
Cr6 -0.00733 0.00131 0.01308
Cr7 0.00043 0.00350 0.00569
Cr8 0.00105 -0.00231 0.00180
Cu1 0.00011 0.00093 0.00156

Na1 moved by 0.00012 -0.01500 0.00000; energy -52326.893380
Li1 0.00006 0.00030 0.00136
Li2 -0.00182 0.00081 -0.00029
Li3 0.00214 -0.00006 0.00022
Li4 0.00008 -0.00135 0.00029
Li5 -0.00071 -0.00767 0.00011
Li6 -0.00064 -0.00017 -0.00098
O1 0.01965 -0.01460 -0.01227
O2 0.00255 -0.00176 0.00071
O3 0.00006 0.00014 -0.00230
O4 -0.00037 -0.00178 0.00235
O5 0.00684 -0.00069 0.00029
O6 -0.00059 -0.00152 -0.00240
O7 0.00040 0.00018 -0.00178
O8 0.00040 -0.01657 -0.00072
O9 -0.00069 -0.00298 -0.00100
O10 -0.00655 -0.00025 -0.00178
O11 0.00104 -0.00219 0.00108
O12 0.00144 0.00131 -0.00218
O13 -0.01109 -0.00919 0.00453
O14 0.00060 0.00003 0.00045
O15 -0.00050 -0.00085 -0.00190
O16 0.00016 0.00224 -0.00046
O17 -0.00267 -0.00098 0.00430
O18 0.00076 0.00267 -0.00117
O19 0.00249 -0.00041 0.00272
O20 0.00084 0.00219 0.00145
O21 -0.00188 -0.02357 -0.01742
O22 0.00027 0.00099 0.00111
O23 -0.00149 -0.00012 0.00024
O24 -0.00545 0.00001 -0.00423
O25 0.00076 0.00316 -0.00075
O26 -0.00184 0.00026 0.00197
O27 0.00029 0.00112 0.00069
O28 -0.00033 0.00419 0.00117
Na1 -0.00800 0.08994 0.01997
Cr1 0.00134 0.00125 0.00293
Cr2 0.00325 -0.00186 0.00452
Cr3 -0.00718 0.00189 0.01201
Cr4 0.00052 -0.01028 0.01126
Cr5 -0.00029 -0.01124 -0.01187
Cr6 0.00686 -0.00495 -0.00950
Cr7 -0.00471 0.00194 -0.00181
Cr8 0.00380 -0.00076 -0.00132
Cu1 0.00017 0.00117 0.00043

Na1 moved by -0.00032 -0.00604 0.01373; energy -52326.893667
Li1 -0.00024 0.00102 0.00405
Li2 -0.00139 -0.00011 -0.00256
Li3 0.00124 -0.00100 0.00214
Li4 -0.00027 -0.00079 -0.00130
Li5 0.00058 -0.00289 -0.00233
Li6 0.00039 0.00005 0.00145
O1 -0.00669 0.00534 0.00356
O2 0.00748 -0.00023 0.00341
O3 0.00054 0.00032 -0.00392
O4 0.00098 0.00174 -0.00080
O5 0.00193 -0.00169 -0.00175
O6 -0.00059 -0.00078 -0.00240
O7 0.00028 0.00047 -0.00110
O8 -0.00040 -0.01637 0.00220
O9 0.00073 -0.00092 -0.00259
O10 0.00192 -0.00108 0.00042
O11 0.00085 -0.00213 -0.00021
O12 0.00170 0.00134 -0.00240
O13 -0.01269 -0.00970 0.00689
O14 -0.00062 -0.00081 0.00035
O15 -0.00048 0.00051 -0.00039
O16 0.00130 -0.00064 0.00191
O17 -0.00093 0.00012 -0.00084
O18 0.00052 0.00230 -0.00127
O19 0.00166 -0.00022 0.00231
O20 -0.00180 -0.00270 -0.00328
O21 0.00088 0.01109 0.00622
O22 0.00015 0.00055 0.00060
O23 -0.00165 -0.00144 -0.00139
O24 -0.00875 0.00293 -0.00525
O25 0.00042 0.00315 -0.00152
O26 -0.00203 -0.00057 0.00045
O27 -0.00032 -0.00007 0.00145
O28 -0.00097 0.00370 0.00216
Na1 0.02054 0.01889 -0.04930
Cr1 0.00297 -0.00237 0.00425
Cr2 0.00616 -0.00337 0.00472
Cr3 -0.00948 -0.00419 0.01507
Cr4 0.00093 -0.01329 0.00939
Cr5 -0.00159 0.00462 -0.00026
Cr6 -0.00469 0.00351 0.00861
Cr7 -0.00078 0.00378 0.00252
Cr8 0.00149 0.00030 -0.00047
Cu1 0.00069 0.00160 0.00122

Na1 moved by 0.00032 0.00604 -0.01373; energy -52326.893660
Li1 -0.00117 0.00042 -0.00252
Li2 0.00066 -0.00091 0.00186
Li3 0.00224 -0.00060 -0.00259
Li4 -0.00060 0.00062 0.00149
Li5 0.00078 0.00232 0.00354
Li6 0.00016 -0.00102 -0.00234
O1 0.00633 -0.00611 -0.00342
O2 -0.00710 -0.00094 -0.00354
O3 -0.00034 -0.00039 0.00225
O4 -0.00013 0.00227 0.00197
O5 0.00463 -0.00134 -0.00143
O6 0.00073 -0.00060 -0.00130
O7 0.00033 -0.00084 -0.00091
O8 0.00239 0.01697 -0.00671
O9 0.00108 0.00073 0.00342
O10 -0.00506 -0.00072 -0.00146
O11 0.00137 -0.00019 0.00054
O12 -0.00220 0.00015 0.00622
O13 0.01288 0.00566 -0.00420
O14 0.00105 0.00239 0.00021
O15 0.00078 -0.00383 -0.00348
O16 0.00140 -0.00004 0.00001
O17 -0.00183 -0.00067 0.00110
O18 0.00080 0.00015 0.00039
O19 -0.00014 0.00030 0.00264
O20 0.00047 0.00079 0.00153
O21 -0.00070 -0.01148 -0.00966
O22 0.00057 0.00044 -0.00079
O23 -0.00152 -0.00119 0.00032
O24 0.00987 -0.00548 0.00524
O25 0.00002 -0.00171 0.00313
O26 -0.00128 0.00107 0.00063
O27 -0.00064 0.00109 -0.00120
O28 0.00059 -0.00236 -0.00162
Na1 -0.02052 -0.01723 0.05088
Cr1 -0.00532 0.00812 -0.00398
Cr2 -0.00880 0.00399 -0.00122
Cr3 0.00668 0.00495 -0.01592
Cr4 -0.00016 0.01586 -0.01501
Cr5 -0.00208 -0.00236 -0.00206
Cr6 0.00426 -0.00709 -0.00511
Cr7 -0.00346 0.00165 0.00141
Cr8 0.00336 -0.00333 0.00093
Cu1 -0.00040 0.00048 0.00077

Cr1 moved by 0.01500 0.00000 0.00000; energy -52326.888641
Li1 0.00991 -0.00834 -0.00788
Li2 -0.00811 -0.00583 0.00566
Li3 0.00039 0.00815 -0.01209
Li4 -0.00196 -0.00059 0.00071
Li5 0.00471 -0.00209 -0.00108
Li6 0.00078 0.00227 0.00338
O1 -0.00259 -0.00205 0.00089
O2 0.15580 -0.16188 0.11152
O3 0.20582 0.03181 -0.22120
O4 -0.00041 -0.00017 0.00186
O5 -0.00608 -0.00242 -0.00296
O6 0.00411 -0.00008 0.00105
O7 0.00187 0.00025 -0.00403
O8 -0.02791 0.00569 0.01783
O9 -0.01731 -0.01115 -0.00931
O10 0.00349 -0.00066 0.00079
O11 0.00325 0.00767 -0.00143
O12 -0.00391 0.00065 0.00898
O13 -0.00131 0.00178 -0.00241
O14 0.00319 -0.00131 0.00026
O15 0.06627 -0.03157 -0.02051
O16 0.00166 0.00106 0.00129
O17 -0.00158 -0.00077 0.00200
O18 0.00150 0.00310 -0.00298
O19 0.19156 0.08093 0.04513
O20 -0.00230 -0.00201 -0.00238
O21 -0.00040 -0.00107 -0.00493
O22 0.00188 0.00402 0.00184
O23 0.00127 -0.00219 -0.00115
O24 -0.00739 -0.00174 -0.00182
O25 -0.00928 0.00667 -0.00378
O26 -0.00148 -0.00104 0.00138
O27 0.00035 0.00064 0.00140
O28 -0.00133 0.00201 0.00099
Na1 0.01155 -0.00123 0.00446
Cr1 -0.71813 0.10422 0.07137
Cr2 -0.00059 -0.00532 0.00449
Cr3 0.13379 -0.02016 0.01449
Cr4 0.00860 0.00140 -0.00393
Cr5 0.00636 0.00296 -0.00237
Cr6 -0.00278 0.00133 0.00455
Cr7 -0.00136 -0.00437 0.00238
Cr8 -0.00144 -0.00143 -0.00274
Cu1 -0.00047 0.00284 0.00030

Cr1 moved by -0.01500 0.00000 0.00000; energy -52326.888557
Li1 -0.01144 0.00977 0.00933
Li2 0.00748 0.00486 -0.00646
Li3 0.00302 -0.00980 0.01163
Li4 0.00123 0.00028 -0.00064
Li5 -0.00338 0.00157 0.00233
Li6 -0.00025 -0.00327 -0.00432
O1 0.00235 0.00141 -0.00089
O2 -0.15659 0.15367 -0.10819
O3 -0.20294 -0.03102 0.20636
O4 0.00127 0.00426 -0.00069
O5 0.01293 -0.00062 -0.00017
O6 -0.00401 -0.00131 -0.00478
O7 -0.00129 -0.00062 0.00210
O8 0.02875 -0.00626 -0.02088
O9 0.01918 0.01091 0.01005
O10 -0.00665 -0.00116 -0.00181
O11 -0.00103 -0.00992 0.00173
O12 0.00345 0.00085 -0.00523
O13 0.00221 -0.00503 0.00465
O14 -0.00284 0.00289 0.00029
O15 -0.06727 0.02572 0.01464
O16 0.00096 -0.00170 0.00058
O17 -0.00118 0.00021 -0.00176
O18 -0.00017 -0.00069 0.00215
O19 -0.21207 -0.08933 -0.04705
O20 0.00098 0.00009 0.00062
O21 0.00066 0.00044 0.00146
O22 -0.00116 -0.00304 -0.00215
O23 -0.00445 -0.00038 0.00004
O24 0.00870 -0.00089 0.00189
O25 0.00990 -0.00489 0.00522
O26 -0.00184 0.00157 -0.00025
O27 -0.00138 0.00032 -0.00108
O28 0.00097 -0.00071 -0.00046
Na1 -0.01226 0.00358 -0.00305
Cr1 0.73958 -0.08134 -0.05176
Cr2 -0.00213 0.00604 -0.00109
Cr3 -0.13775 0.02068 -0.01607
Cr4 -0.00772 0.00144 -0.00179
Cr5 -0.01017 -0.00090 0.00000
Cr6 0.00228 -0.00500 -0.00097
Cr7 -0.00308 0.00974 0.00169
Cr8 0.00639 -0.00154 0.00307
Cu1 0.00071 -0.00087 0.00174

Cr1 moved by -0.00012 0.01500 0.00000; energy -52326.886452
Li1 -0.00106 -0.00215 0.00403
Li2 0.00501 0.01262 -0.01094
Li3 0.00412 0.00164 -0.00615
Li4 -0.01235 0.01638 0.00995
Li5 0.00322 -0.00162 0.00157
Li6 0.00042 0.00082 0.00105
O1 0.00009 -0.00633 -0.00304
O2 -0.16453 0.34328 -0.20091
O3 0.03066 0.09893 -0.05716
O4 0.00025 0.00173 0.00118
O5 0.00037 -0.00571 -0.00077
O6 0.00159 0.00004 0.00006
O7 0.00122 -0.00218 -0.00268
O8 -0.00422 0.00545 0.00292
O9 -0.00202 -0.00288 -0.00202
O10 -0.00312 0.00072 -0.00364
O11 0.00084 -0.01902 0.00351
O12 -0.00192 0.00078 0.00475
O13 0.00433 -0.00912 0.00788
O14 -0.00251 0.00980 0.00752
O15 -0.01559 0.48248 0.25028
O16 0.00747 -0.00586 0.00444
O17 -0.00209 -0.00095 0.00187
O18 0.00097 0.00276 -0.00215
O19 0.05006 0.07777 0.01334
O20 -0.00103 -0.00122 -0.00125
O21 -0.00022 0.00168 0.00136
O22 -0.00023 -0.00966 0.00073
O23 -0.00590 -0.01535 -0.00176
O24 0.00158 -0.00134 0.00014
O25 0.00031 0.00661 -0.00157
O26 -0.00128 0.00017 0.00053
O27 0.00107 0.00676 -0.00909
O28 -0.00065 -0.00423 -0.00358
Na1 -0.00916 0.00278 -0.00460
Cr1 0.09320 -1.01961 -0.00783
Cr2 -0.00369 -0.00173 0.00285
Cr3 0.02007 -0.01012 0.00558
Cr4 -0.00191 0.00954 -0.00540
Cr5 -0.00057 0.01177 -0.00329
Cr6 0.00354 -0.00382 0.00032
Cr7 0.00409 0.04277 -0.00260
Cr8 0.00207 -0.01686 0.00652
Cu1 -0.00249 0.00247 -0.00193

Cr1 moved by 0.00012 -0.01500 0.00000; energy -52326.886436
Li1 -0.00030 0.00385 -0.00243
Li2 -0.00588 -0.01385 0.01065
Li3 -0.00055 -0.00352 0.00586
Li4 0.01117 -0.01626 -0.00948
Li5 -0.00185 0.00100 -0.00040
Li6 0.00011 -0.00171 -0.00191
O1 -0.00038 0.00556 0.00304
O2 0.17767 -0.36063 0.21824
O3 -0.02979 -0.09904 0.05596
O4 0.00057 0.00239 -0.00002
O5 0.00592 0.00266 -0.00241
O6 -0.00149 -0.00144 -0.00387
O7 -0.00053 0.00177 0.00050
O8 0.00555 -0.00604 -0.00618
O9 0.00385 0.00247 0.00273
O10 -0.00002 -0.00251 0.00259
O11 0.00127 0.01695 -0.00305
O12 0.00150 0.00070 -0.00122
O13 -0.00358 0.00604 -0.00588
O14 0.00299 -0.00835 -0.00710
O15 0.01414 -0.45564 -0.23053
O16 -0.00465 0.00516 -0.00249
O17 -0.00065 0.00037 -0.00153
O18 0.00038 -0.00029 0.00121
O19 -0.05129 -0.07723 -0.00853
O20 -0.00032 -0.00073 -0.00051
O21 0.00046 -0.00231 -0.00484
O22 0.00090 0.01065 -0.00070
O23 0.00269 0.01249 0.00089
O24 -0.00039 -0.00129 -0.00011
O25 0.00020 -0.00500 0.00314
O26 -0.00201 0.00032 0.00057
O27 -0.00200 -0.00566 0.00920
O28 0.00027 0.00548 0.00406
Na1 0.00869 -0.00030 0.00600
Cr1 -0.10468 1.01130 -0.03433
Cr2 0.00097 0.00239 0.00086
Cr3 -0.02236 0.01029 -0.00632
Cr4 0.00287 -0.00676 -0.00001
Cr5 -0.00298 -0.00953 0.00080
Cr6 -0.00397 0.00013 0.00330
Cr7 -0.00803 -0.03737 0.00636
Cr8 0.00279 0.01382 -0.00596
Cu1 0.00271 -0.00036 0.00386

Cr1 moved by -0.00032 -0.00604 0.01373; energy -52326.886472
Li1 -0.00996 0.01578 0.01137
Li2 -0.00642 -0.01816 0.01172
Li3 -0.00035 -0.01314 0.01958
Li4 -0.00204 0.00406 0.00084
Li5 0.00110 0.00107 -0.00018
Li6 0.00074 0.00121 0.00097
O1 -0.00100 0.00356 0.00294
O2 0.18118 -0.33537 0.30995
O3 -0.21690 -0.09983 0.38470
O4 0.00117 0.00713 -0.00299
O5 0.00623 -0.00048 0.00016
O6 -0.00453 -0.00222 -0.00903
O7 0.00218 -0.00047 -0.00525
O8 -0.00401 -0.00114 0.00815
O9 0.00843 0.00059 0.00325
O10 -0.00494 -0.00159 -0.00302
O11 0.00212 -0.00371 0.00444
O12 0.00602 0.00154 -0.01219
O13 -0.00503 0.00753 -0.00728
O14 0.00573 -0.00987 -0.01375
O15 -0.00371 0.02930 0.12402
O16 0.00225 -0.00065 0.00194
O17 -0.00158 -0.00023 0.00061
O18 -0.00003 0.00101 -0.00185
O19 0.01968 -0.01437 0.05289
O20 -0.00140 -0.00414 -0.00356
O21 0.00129 -0.00200 -0.00858
O22 -0.00337 0.00479 0.01091
O23 0.00103 0.01172 0.00646
O24 -0.00114 -0.00101 -0.00082
O25 0.00038 -0.00143 0.00140
O26 0.00052 -0.00063 -0.00440
O27 0.00135 -0.00032 -0.00067
O28 -0.00002 -0.00130 -0.00062
Na1 0.01132 -0.00186 0.00591
Cr1 0.01348 0.43304 -0.91374
Cr2 0.00119 0.00320 0.01044
Cr3 0.00554 -0.00243 -0.00726
Cr4 0.00071 -0.00378 0.01071
Cr5 -0.00382 -0.00346 -0.00531
Cr6 0.00034 -0.00222 0.01266
Cr7 -0.00412 -0.01070 -0.01719
Cr8 -0.00220 0.01118 0.01835
Cu1 0.00259 -0.00019 0.00333

Cr1 moved by 0.00032 0.00604 -0.01373; energy -52326.886482
Li1 0.00885 -0.01466 -0.00994
Li2 0.00546 0.01674 -0.01217
Li3 0.00385 0.01195 -0.02052
Li4 0.00138 -0.00443 -0.00078
Li5 0.00023 -0.00167 0.00126
Li6 -0.00021 -0.00213 -0.00175
O1 0.00071 -0.00431 -0.00293
O2 -0.16434 0.30993 -0.29564
O3 0.23816 0.10243 -0.41271
O4 -0.00036 -0.00314 0.00421
O5 0.00027 -0.00251 -0.00338
O6 0.00483 0.00090 0.00549
O7 -0.00157 0.00014 0.00325
O8 0.00520 0.00052 -0.01147
O9 -0.00694 -0.00091 -0.00265
O10 0.00184 -0.00023 0.00200
O11 0.00010 0.00154 -0.00414
O12 -0.00669 -0.00004 0.01636
O13 0.00580 -0.01058 0.00931
O14 -0.00509 0.01110 0.01381
O15 0.00537 -0.03210 -0.12856
O16 0.00035 0.00011 -0.00008
O17 -0.00115 -0.00033 -0.00036
O18 0.00140 0.00147 0.00094
O19 -0.01871 0.01442 -0.04832
O20 0.00003 0.00218 0.00174
O21 -0.00107 0.00134 0.00509
O22 0.00409 -0.00357 -0.01111
O23 -0.00421 -0.01474 -0.00769
O24 0.00222 -0.00163 0.00084
O25 0.00005 0.00316 -0.00005
O26 -0.00380 0.00109 0.00547
O27 -0.00230 0.00125 0.00106
O28 -0.00038 0.00278 0.00128
Na1 -0.01172 0.00428 -0.00459
Cr1 -0.05528 -0.40539 0.92714
Cr2 -0.00395 -0.00271 -0.00701
Cr3 -0.00691 0.00229 0.00690
Cr4 0.00048 0.00649 -0.01656
Cr5 0.00022 0.00554 0.00297
Cr6 -0.00082 -0.00134 -0.00903
Cr7 0.00004 0.01613 0.02136
Cr8 0.00691 -0.01369 -0.01770
Cu1 -0.00239 0.00236 -0.00135

Cr2 moved by 0.01500 0.00000 0.00000; energy -52326.889001
Li1 0.00178 0.00362 -0.00309
Li2 0.01022 0.00519 -0.00649
Li3 0.01567 0.00080 0.00315
Li4 0.00005 -0.00717 -0.00822
Li5 -0.00262 0.00307 0.00396
Li6 0.00061 0.00264 -0.00256
O1 0.00129 -0.00288 -0.00377
O2 -0.00153 0.00146 -0.00214
O3 -0.00153 0.00070 -0.00099
O4 -0.00257 0.00437 0.00118
O5 0.00036 -0.00096 -0.00280
O6 0.16440 0.14250 0.11285
O7 0.18352 -0.03462 -0.22096
O8 0.00088 -0.00061 -0.00332
O9 0.00217 0.00249 0.00483
O10 -0.01111 -0.00047 -0.00287
O11 0.00050 -0.00325 0.00168
O12 -0.02602 -0.00486 0.02336
O13 -0.01775 0.00986 -0.01148
O14 0.00195 -0.00526 -0.00003
O15 -0.00063 -0.00048 -0.00133
O16 0.00410 -0.00004 0.00123
O17 -0.00283 0.00161 0.00333
O18 0.06505 0.04288 -0.02425
O19 0.00112 -0.00016 0.00303
O20 -0.00143 -0.00335 -0.00063
O21 -0.00149 0.00028 0.00071
O22 -0.00223 0.00054 0.00317
O23 -0.00333 -0.00328 -0.00262
O24 0.17279 -0.09170 0.03124
O25 0.00409 -0.00009 0.00337
O26 0.00097 -0.00440 0.00234
O27 0.00339 -0.00076 0.00008
O28 -0.00582 -0.01032 -0.00557
Na1 -0.00029 -0.00334 0.00676
Cr1 -0.00045 0.00056 0.00191
Cr2 -0.67064 -0.09256 0.08737
Cr3 -0.00262 0.00045 -0.00763
Cr4 0.11974 0.02817 0.00685
Cr5 -0.00167 0.00419 0.00100
Cr6 0.00903 -0.00327 0.00108
Cr7 0.00189 0.00424 0.00082
Cr8 0.00205 0.00421 0.00135
Cu1 -0.01108 0.00999 0.00409

Cr2 moved by -0.01500 0.00000 0.00000; energy -52326.888947
Li1 -0.00319 -0.00222 0.00469
Li2 -0.01109 -0.00623 0.00571
Li3 -0.01216 -0.00232 -0.00346
Li4 -0.00099 0.00701 0.00840
Li5 0.00402 -0.00368 -0.00279
Li6 0.00002 -0.00342 0.00154
O1 -0.00159 0.00215 0.00379
O2 0.00226 -0.00272 0.00208
O3 0.00173 -0.00075 -0.00074
O4 0.00344 -0.00045 0.00003
O5 0.00627 -0.00207 -0.00034
O6 -0.16347 -0.13562 -0.11145
O7 -0.18175 0.03374 0.20800
O8 0.00060 -0.00003 -0.00026
O9 -0.00035 -0.00258 -0.00397
O10 0.00815 -0.00132 0.00186
O11 0.00173 0.00092 -0.00135
O12 0.02501 0.00636 -0.01914
O13 0.01854 -0.01301 0.01361
O14 -0.00154 0.00672 0.00056
O15 0.00094 -0.00282 -0.00253
O16 -0.00147 -0.00057 0.00064
O17 0.00013 -0.00222 -0.00313
O18 -0.06436 -0.03777 0.02175
O19 0.00052 0.00026 0.00199
O20 0.00002 0.00138 -0.00118
O21 0.00177 -0.00092 -0.00419
O22 0.00300 0.00044 -0.00340
O23 0.00022 0.00064 0.00160
O24 -0.19011 0.09796 -0.03616
O25 -0.00372 0.00168 -0.00184
O26 -0.00430 0.00497 -0.00138
O27 -0.00436 0.00169 0.00013
O28 0.00567 0.01156 0.00608
Na1 -0.00042 0.00585 -0.00555
Cr1 -0.00198 0.00521 -0.00169
Cr2 0.68686 0.07433 -0.07066
Cr3 -0.00032 -0.00007 0.00679
Cr4 -0.12006 -0.02557 -0.01322
Cr5 -0.00201 -0.00210 -0.00338
Cr6 -0.00958 -0.00024 0.00253
Cr7 -0.00618 0.00122 0.00310
Cr8 0.00269 -0.00705 -0.00080
Cu1 0.01138 -0.00837 -0.00228

Cr2 moved by -0.00012 0.01500 0.00000; energy -52326.887029
Li1 -0.00166 -0.00121 0.00123
Li2 -0.00122 -0.00272 -0.00357
Li3 0.01378 0.00156 0.00729
Li4 -0.00310 0.00176 0.00413
Li5 0.00308 -0.00028 0.00101
Li6 0.01023 0.01535 -0.01031
O1 -0.00038 0.00205 0.00299
O2 0.00089 -0.00098 0.00066
O3 0.00063 0.00210 -0.00628
O4 -0.00176 -0.00617 0.00339
O5 0.00039 -0.00162 -0.00180
O6 0.15661 0.25228 0.14833
O7 -0.03772 0.09607 0.07599
O8 -0.00010 0.00011 -0.00024
O9 -0.00128 0.00579 0.00823
O10 0.00314 -0.00407 -0.00045
O11 0.00216 -0.00495 0.00326
O12 0.00506 0.00733 -0.00709
O13 0.00568 -0.00530 0.00466
O14 -0.00052 -0.01888 -0.00295
O15 0.00056 -0.00222 -0.00243
O16 0.00094 -0.00074 0.00036
O17 -0.00479 0.00022 0.00519
O18 0.03299 0.47525 -0.23226
O19 0.00525 0.00147 0.00591
O20 -0.00631 -0.00591 -0.00441
O21 0.00121 -0.00096 -0.00320
O22 0.00159 0.00067 -0.00113
O23 -0.00443 -0.00770 -0.00617
O24 -0.05410 0.08534 -0.01459
O25 0.00095 0.00460 -0.00340
O26 0.00046 -0.00486 -0.00629
O27 0.00487 -0.01020 0.00171
O28 -0.00479 0.01313 0.00430
Na1 -0.00060 0.00338 -0.00242
Cr1 -0.00677 0.00082 0.00227
Cr2 -0.08135 -0.93585 0.00425
Cr3 -0.00188 -0.01141 -0.00774
Cr4 -0.02300 -0.02137 -0.00535
Cr5 0.00121 0.00024 -0.00611
Cr6 -0.00190 0.00930 0.00355
Cr7 -0.00023 0.00842 0.00298
Cr8 -0.00631 0.03615 0.00856
Cu1 -0.00750 0.02398 0.02799

Cr2 moved by 0.00012 -0.01500 0.00000; energy -52326.886918
Li1 0.00024 0.00274 0.00021
Li2 0.00046 0.00136 0.00309
Li3 -0.01015 -0.00331 -0.00773
Li4 0.00232 -0.00157 -0.00368
Li5 -0.00184 -0.00016 0.00025
Li6 -0.00991 -0.01655 0.00966
O1 0.00010 -0.00295 -0.00321
O2 -0.00022 -0.00018 -0.00078
O3 -0.00049 -0.00216 0.00471
O4 0.00256 0.01035 -0.00223
O5 0.00630 -0.00139 -0.00136
O6 -0.14602 -0.24254 -0.13892
O7 0.03912 -0.09626 -0.07834
O8 0.00162 -0.00078 -0.00346
O9 0.00321 -0.00593 -0.00747
O10 -0.00659 0.00226 -0.00064
O11 0.00004 0.00265 -0.00294
O12 -0.00577 -0.00591 0.01136
O13 -0.00487 0.00229 -0.00259
O14 0.00082 0.02032 0.00368
O15 -0.00028 -0.00115 -0.00146
O16 0.00164 0.00021 0.00134
O17 0.00215 -0.00076 -0.00514
O18 -0.03556 -0.50472 0.25506
O19 -0.00386 -0.00139 -0.00098
O20 0.00506 0.00398 0.00268
O21 -0.00096 0.00032 -0.00019
O22 -0.00072 0.00030 0.00051
O23 0.00128 0.00504 0.00509
O24 0.05120 -0.08763 0.01425
O25 -0.00054 -0.00316 0.00504
O26 -0.00381 0.00543 0.00749
O27 -0.00586 0.01129 -0.00130
O28 0.00458 -0.01225 -0.00394
Na1 -0.00013 -0.00106 0.00382
Cr1 0.00459 0.00500 -0.00204
Cr2 0.07476 0.95671 -0.03764
Cr3 -0.00097 0.01197 0.00698
Cr4 0.02483 0.02487 -0.00036
Cr5 -0.00491 0.00188 0.00417
Cr6 0.00158 -0.01304 0.00001
Cr7 -0.00412 -0.00292 0.00120
Cr8 0.01144 -0.03912 -0.00820
Cu1 0.00767 -0.02210 -0.02595

Cr2 moved by -0.00032 -0.00604 0.01373; energy -52326.886645
Li1 0.00007 0.00092 0.00016
Li2 -0.01035 -0.01281 0.01381
Li3 0.00745 0.00032 0.00150
Li4 -0.00217 0.01193 0.01436
Li5 0.00047 0.00354 0.00209
Li6 -0.00925 -0.01833 0.00943
O1 -0.00135 -0.00326 -0.00497
O2 -0.00050 0.00293 -0.00287
O3 0.00038 -0.00013 -0.00339
O4 -0.00051 0.00355 0.00078
O5 0.00164 -0.00160 -0.00247
O6 0.04427 0.03214 0.12208
O7 -0.18160 0.02566 0.35985
O8 0.00306 -0.00132 -0.00780
O9 0.00450 -0.00376 -0.00787
O10 0.00000 0.00079 0.00158
O11 0.00026 0.00438 -0.00338
O12 -0.00916 -0.00353 0.01675
O13 0.00672 0.00006 0.00245
O14 0.00142 0.02117 0.00758
O15 0.00075 -0.00605 -0.00497
O16 -0.00190 0.00109 -0.00492
O17 -0.00059 0.00319 -0.00308
O18 -0.03486 -0.43186 0.31415
O19 -0.00515 -0.00066 -0.00272
O20 0.00455 0.00322 0.00221
O21 -0.00156 0.00004 0.00061
O22 0.00566 -0.00041 -0.01211
O23 -0.00284 -0.00369 -0.00222
O24 0.05245 -0.05474 0.05633
O25 0.00340 0.00075 -0.00627
O26 -0.00520 0.00371 0.00828
O27 -0.00177 -0.00156 0.00577
O28 0.00216 -0.00585 -0.00047
Na1 0.00094 -0.00210 0.00368
Cr1 0.00372 0.00474 0.00839
Cr2 0.11399 0.42242 -0.89633
Cr3 -0.00548 0.00226 0.02154
Cr4 0.01814 0.01752 -0.01123
Cr5 0.00034 0.00148 0.00946
Cr6 -0.00119 -0.00518 -0.00371
Cr7 -0.00375 0.00109 0.01273
Cr8 0.00521 -0.02132 -0.02041
Cu1 -0.00241 0.00922 0.00565

Cr2 moved by 0.00032 0.00604 -0.01373; energy -52326.886654
Li1 -0.00146 0.00056 0.00131
Li2 0.00998 0.01209 -0.01470
Li3 -0.00416 -0.00196 -0.00214
Li4 0.00135 -0.01237 -0.01437
Li5 0.00081 -0.00404 -0.00083
Li6 0.00955 0.01701 -0.01016
O1 0.00114 0.00257 0.00501
O2 0.00118 -0.00415 0.00278
O3 -0.00024 0.00003 0.00182
O4 0.00139 0.00068 0.00036
O5 0.00503 -0.00142 -0.00069
O6 -0.04259 -0.03186 -0.12477
O7 0.19638 -0.03353 -0.38198
O8 -0.00154 0.00067 0.00413
O9 -0.00256 0.00352 0.00850
O10 -0.00327 -0.00259 -0.00265
O11 0.00193 -0.00666 0.00367
O12 0.00856 0.00491 -0.01266
O13 -0.00624 -0.00308 -0.00055
O14 -0.00108 -0.02025 -0.00721
O15 -0.00048 0.00275 0.00111
O16 0.00466 -0.00175 0.00689
O17 -0.00213 -0.00378 0.00328
O18 0.03316 0.40179 -0.30016
O19 0.00669 0.00071 0.00762
O20 -0.00578 -0.00507 -0.00389
O21 0.00182 -0.00068 -0.00406
O22 -0.00510 0.00142 0.01222
O23 -0.00026 0.00122 0.00133
O24 -0.05441 0.05209 -0.05655
O25 -0.00301 0.00059 0.00784
O26 0.00190 -0.00303 -0.00723
O27 0.00081 0.00269 -0.00554
O28 -0.00241 0.00681 0.00079
Na1 -0.00168 0.00450 -0.00230
Cr1 -0.00593 0.00108 -0.00818
Cr2 -0.12673 -0.38296 0.90467
Cr3 0.00242 -0.00165 -0.02200
Cr4 -0.01650 -0.01421 0.00584
Cr5 -0.00416 0.00064 -0.01189
Cr6 0.00076 0.00135 0.00727
Cr7 -0.00051 0.00422 -0.00898
Cr8 -0.00030 0.01850 0.02119
Cu1 0.00301 -0.00738 -0.00408

Cr3 moved by 0.01500 0.00000 0.00000; energy -52326.888540
Li1 0.01532 0.00300 0.00475
Li2 -0.00136 -0.00479 0.00545
Li3 0.00508 0.00274 -0.00434
Li4 -0.00391 0.00386 0.00345
Li5 0.00069 -0.00769 -0.00789
Li6 -0.00648 0.00364 0.00413
O1 0.00239 -0.00413 0.00058
O2 -0.01589 0.01342 -0.01436
O3 -0.03163 -0.00662 0.02444
O4 -0.00051 -0.00020 0.00185
O5 -0.00483 -0.00091 -0.00268
O6 0.00249 -0.00152 0.00000
O7 0.00081 -0.00021 -0.00294
O8 0.19134 -0.04426 -0.21232
O9 0.16631 0.16997 0.10284
O10 -0.00457 -0.00023 -0.00192
O11 -0.00176 0.00167 0.00014
O12 -0.00209 0.00172 0.00054
O13 -0.00137 0.00029 -0.00126
O14 0.00199 -0.00376 -0.00542
O15 -0.00697 -0.01586 -0.01173
O16 0.00555 -0.00041 0.00002
O17 0.00026 -0.00280 0.00111
O18 0.00358 0.00112 0.00166
O19 0.21933 -0.09166 0.04229
O20 -0.00260 -0.00381 -0.00365
O21 -0.00182 -0.00039 0.00113
O22 -0.00108 0.00149 0.00306
O23 -0.00127 -0.00413 0.00043
O24 0.00098 -0.00106 0.00049
O25 0.06109 0.01254 -0.00657
O26 -0.00138 -0.00109 -0.00003
O27 0.00297 0.00152 0.00053
O28 -0.00104 0.00201 0.00096
Na1 0.00577 0.00697 -0.00546
Cr1 0.13511 0.02517 0.02039
Cr2 -0.00252 -0.00014 -0.00277
Cr3 -0.73940 -0.07682 0.06057
Cr4 0.00108 -0.00070 0.00000
Cr5 -0.00154 0.00642 -0.00234
Cr6 0.00422 0.00044 0.00224
Cr7 0.00657 0.00140 0.00061
Cr8 0.00080 0.00270 0.00538
Cu1 0.00028 0.01107 -0.00333

Cr3 moved by -0.01500 0.00000 0.00000; energy -52326.888712
Li1 -0.01671 -0.00166 -0.00334
Li2 0.00062 0.00369 -0.00606
Li3 -0.00158 -0.00430 0.00380
Li4 0.00298 -0.00397 -0.00322
Li5 0.00074 0.00708 0.00909
Li6 0.00694 -0.00456 -0.00491
O1 -0.00264 0.00345 -0.00055
O2 0.01658 -0.01466 0.01428
O3 0.03257 0.00659 -0.02661
O4 0.00133 0.00426 -0.00066
O5 0.01113 -0.00213 -0.00052
O6 -0.00222 0.00008 -0.00380
O7 -0.00018 -0.00018 0.00084
O8 -0.19094 0.04492 0.22033
O9 -0.16358 -0.17856 -0.10590
O10 0.00136 -0.00157 0.00084
O11 0.00394 -0.00387 0.00017
O12 0.00155 -0.00025 0.00333
O13 0.00222 -0.00352 0.00344
O14 -0.00154 0.00530 0.00589
O15 0.00711 0.01262 0.00789
O16 -0.00282 -0.00021 0.00191
O17 -0.00300 0.00229 -0.00072
O18 -0.00218 0.00129 -0.00251
O19 -0.19506 0.08280 -0.03124
O20 0.00124 0.00189 0.00187
O21 0.00203 -0.00023 -0.00454
O22 0.00180 -0.00048 -0.00323
O23 -0.00184 0.00149 -0.00149
O24 0.00017 -0.00158 -0.00047
O25 -0.05924 -0.01263 0.00946
O26 -0.00191 0.00153 0.00125
O27 -0.00387 -0.00054 -0.00023
O28 0.00065 -0.00069 -0.00041
Na1 -0.00635 -0.00456 0.00685
Cr1 -0.13642 -0.01938 -0.01921
Cr2 -0.00023 0.00078 0.00635
Cr3 0.71102 0.09539 -0.07740
Cr4 -0.00004 0.00356 -0.00572
Cr5 -0.00199 -0.00427 -0.00017
Cr6 -0.00462 -0.00409 0.00136
Cr7 -0.01063 0.00396 0.00333
Cr8 0.00405 -0.00564 -0.00490
Cu1 -0.00045 -0.00947 0.00557

Cr3 moved by -0.00012 0.01500 0.00000; energy -52326.886925
Li1 0.01340 0.00353 0.00871
Li2 -0.00012 0.00105 -0.00223
Li3 -0.00043 -0.00246 -0.00056
Li4 0.00129 -0.00016 0.00069
Li5 -0.00139 0.00310 0.00659
Li6 -0.00452 0.01271 0.01107
O1 -0.00028 -0.01977 -0.00389
O2 0.00279 -0.00360 0.00268
O3 0.00449 0.00647 -0.00496
O4 0.00107 -0.00269 0.00403
O5 0.00566 -0.00530 -0.00206
O6 -0.00130 0.00017 0.00328
O7 0.00018 -0.00027 -0.00064
O8 -0.04729 0.10462 0.08389
O9 0.17191 0.34225 0.17837
O10 -0.00412 -0.00091 -0.00102
O11 -0.00068 -0.00898 0.00403
O12 -0.00002 0.00330 -0.00385
O13 0.00073 -0.00183 0.00155
O14 -0.00037 0.00307 0.00249
O15 -0.00013 0.00678 0.00207
O16 0.00743 -0.01610 0.00368
O17 -0.00279 -0.00898 0.00182
O18 0.00375 0.01144 -0.00882
O19 -0.05916 0.07654 -0.00686
O20 -0.00508 -0.00968 -0.00876
O21 0.00195 -0.00016 -0.00482
O22 0.00148 0.00000 -0.00196
O23 -0.00532 -0.00476 -0.00214
O24 0.00324 0.00008 0.00304
O25 0.00451 0.39720 -0.22211
O26 -0.00220 0.00081 -0.00305
O27 -0.00208 0.00119 -0.00189
O28 0.00007 0.00023 -0.00036
Na1 0.00077 -0.00035 -0.00498
Cr1 -0.02302 -0.00776 -0.00771
Cr2 -0.00112 -0.01133 -0.00124
Cr3 -0.07625 -0.95420 -0.02021
Cr4 -0.00444 -0.00145 -0.00010
Cr5 -0.00568 0.04421 0.00094
Cr6 0.00238 0.00624 0.00573
Cr7 -0.00342 0.01218 0.00181
Cr8 0.00452 -0.00423 0.00111
Cu1 0.01958 0.02780 -0.01336

Cr3 moved by 0.00012 -0.01500 0.00000; energy -52326.886953
Li1 -0.01516 -0.00198 -0.00730
Li2 -0.00057 -0.00197 0.00147
Li3 0.00391 0.00076 0.00019
Li4 -0.00204 -0.00013 -0.00052
Li5 0.00264 -0.00392 -0.00556
Li6 0.00518 -0.01388 -0.01232
O1 0.00008 0.01934 0.00374
O2 -0.00201 0.00199 -0.00254
O3 -0.00404 -0.00650 0.00280
O4 -0.00022 0.00673 -0.00282
O5 0.00131 0.00227 -0.00107
O6 0.00140 -0.00154 -0.00695
O7 0.00040 -0.00011 -0.00133
O8 0.04758 -0.10566 -0.08719
O9 -0.18361 -0.35957 -0.19334
O10 0.00098 -0.00090 -0.00001
O11 0.00295 0.00662 -0.00372
O12 -0.00045 -0.00184 0.00766
O13 0.00017 -0.00147 0.00070
O14 0.00077 -0.00144 -0.00185
O15 0.00032 -0.00975 -0.00577
O16 -0.00468 0.01515 -0.00196
O17 -0.00002 0.00839 -0.00163
O18 -0.00248 -0.00909 0.00804
O19 0.06361 -0.07623 0.01191
O20 0.00389 0.00796 0.00724
O21 -0.00179 -0.00046 0.00162
O22 -0.00077 0.00098 0.00171
O23 0.00216 0.00218 0.00110
O24 -0.00193 -0.00271 -0.00297
O25 -0.00289 -0.37077 0.20241
O26 -0.00119 -0.00025 0.00419
O27 0.00116 -0.00021 0.00225
O28 -0.00043 0.00114 0.00093
Na1 -0.00151 0.00298 0.00627
Cr1 0.01993 0.01332 0.00782
Cr2 -0.00165 0.01205 0.00469
Cr3 0.08456 0.94747 0.05722
Cr4 0.00530 0.00426 -0.00567
Cr5 0.00165 -0.04205 -0.00335
Cr6 -0.00284 -0.01001 -0.00242
Cr7 -0.00106 -0.00672 0.00212
Cr8 0.00037 0.00122 -0.00087
Cu1 -0.01900 -0.02568 0.01512

Cr3 moved by -0.00032 -0.00604 0.01373; energy -52326.886997
Li1 0.00442 0.00201 0.00257
Li2 -0.00016 -0.00350 0.00229
Li3 0.00395 -0.00056 -0.00063
Li4 -0.00083 0.00336 0.00163
Li5 0.00067 0.01070 0.01522
Li6 -0.00057 0.00527 0.00207
O1 0.00146 0.01505 0.00660
O2 0.00550 0.00085 0.00053
O3 -0.00896 -0.00390 0.01243
O4 -0.00018 0.00768 -0.00287
O5 0.00596 -0.00005 0.00075
O6 0.00425 0.00010 -0.00693
O7 0.00241 -0.00117 -0.00576
O8 -0.19818 0.04588 0.37246
O9 0.02328 0.01961 0.10686
O10 -0.00260 -0.00127 -0.00117
O11 0.00047 -0.00009 0.00001
O12 -0.00005 0.00061 -0.00130
O13 -0.00055 0.00123 -0.00141
O14 -0.00053 -0.00178 -0.00357
O15 0.00119 -0.00628 -0.00318
O16 0.00122 -0.00600 0.00883
O17 -0.00257 0.00219 0.00654
O18 0.00418 0.00332 -0.00829
O19 0.06740 -0.04480 0.05767
O20 -0.00226 -0.00306 -0.00290
O21 0.00495 -0.00105 -0.01242
O22 -0.00115 0.00081 0.00243
O23 0.00188 0.00126 0.00094
O24 -0.00363 -0.00210 -0.00487
O25 -0.00514 -0.32907 0.29013
O26 0.00052 -0.00095 0.00088
O27 -0.00426 0.00231 -0.00566
O28 0.00061 -0.00348 -0.00278
Na1 -0.00750 -0.00978 0.01349
Cr1 0.01770 0.01203 -0.00179
Cr2 -0.00800 -0.00176 0.02156
Cr3 0.11700 0.32983 -0.87862
Cr4 0.00425 0.00367 0.00548
Cr5 -0.00487 -0.01460 -0.02196
Cr6 -0.00244 -0.00371 0.01184
Cr7 -0.00279 0.00141 -0.00242
Cr8 0.00488 -0.00126 0.00861
Cu1 -0.02094 -0.02894 0.01672

Cr3 moved by 0.00032 0.00604 -0.01373; energy -52326.886931
Li1 -0.00556 -0.00051 -0.00077
Li2 -0.00051 0.00254 -0.00309
Li3 -0.00049 -0.00110 0.00029
Li4 0.00005 -0.00361 -0.00153
Li5 0.00063 -0.01102 -0.01387
Li6 0.00101 -0.00605 -0.00272
O1 -0.00170 -0.01544 -0.00649
O2 -0.00454 -0.00247 -0.00026
O3 0.00926 0.00394 -0.01442
O4 0.00105 -0.00367 0.00409
O5 0.00075 -0.00299 -0.00389
O6 -0.00418 -0.00147 0.00331
O7 -0.00185 0.00079 0.00385
O8 0.18590 -0.03804 -0.35759
O9 -0.02216 -0.01915 -0.10591
O10 -0.00064 -0.00054 0.00011
O11 0.00171 -0.00243 0.00039
O12 -0.00040 0.00093 0.00497
O13 0.00146 -0.00451 0.00367
O14 0.00089 0.00336 0.00414
O15 -0.00099 0.00336 -0.00042
O16 0.00142 0.00522 -0.00694
O17 -0.00017 -0.00291 -0.00634
O18 -0.00285 -0.00076 0.00742
O19 -0.06257 0.04527 -0.05264
O20 0.00082 0.00088 0.00089
O21 -0.00458 0.00042 0.00874
O22 0.00187 0.00018 -0.00262
O23 -0.00506 -0.00392 -0.00204
O24 0.00496 -0.00050 0.00500
O25 0.00687 0.36161 -0.30709
O26 -0.00388 0.00144 0.00020
O27 0.00322 -0.00131 0.00588
O28 -0.00097 0.00481 0.00333
Na1 0.00654 0.01196 -0.01200
Cr1 -0.02083 -0.00646 0.00155
Cr2 0.00534 0.00239 -0.01832
Cr3 -0.10950 -0.37015 0.87748
Cr4 -0.00348 -0.00090 -0.01121
Cr5 0.00107 0.01673 0.01946
Cr6 0.00201 0.00021 -0.00808
Cr7 -0.00152 0.00421 0.00630
Cr8 0.00013 -0.00176 -0.00817
Cu1 0.02147 0.03142 -0.01466

Cr4 moved by 0.01500 0.00000 0.00000; energy -52326.888318
Li1 -0.00204 0.00902 -0.01052
Li2 0.01570 -0.00436 0.00602
Li3 0.01174 -0.00971 -0.00950
Li4 0.00411 -0.00160 -0.00034
Li5 0.00069 -0.00324 0.00026
Li6 -0.00170 -0.00244 0.00105
O1 0.00095 -0.00105 0.00144
O2 -0.00213 0.00375 -0.00427
O3 -0.00313 -0.00007 0.00587
O4 0.00290 0.01241 0.00020
O5 0.00821 -0.00145 -0.00051
O6 -0.01601 -0.00563 -0.00689
O7 -0.02335 0.00702 0.01470
O8 0.00162 -0.00032 -0.00363
O9 0.00517 0.00175 0.00396
O10 -0.01075 -0.00253 -0.00278
O11 0.00019 -0.00433 0.00260
O12 0.18800 0.03505 -0.19733
O13 0.21373 -0.17129 0.15096
O14 -0.00306 0.00193 0.00168
O15 -0.00064 0.00036 -0.00079
O16 0.00085 0.00006 0.00171
O17 -0.00191 0.00019 0.00102
O18 -0.00705 0.00762 -0.00268
O19 -0.00749 -0.00060 0.00011
O20 0.00265 -0.00094 -0.00082
O21 0.00360 0.00199 -0.00306
O22 0.00005 -0.00058 -0.00610
O23 -0.00349 -0.00203 -0.00161
O24 0.19738 0.11386 0.03074
O25 0.00136 0.00186 -0.00246
O26 -0.00292 -0.00092 0.00366
O27 -0.00124 0.00155 0.00033
O28 0.07827 -0.07573 -0.04228
Na1 -0.00941 0.00105 0.00094
Cr1 0.00704 0.00057 -0.00060
Cr2 0.11899 -0.02275 0.01363
Cr3 -0.00092 -0.00464 0.00174
Cr4 -0.76946 0.11946 0.04873
Cr5 -0.00480 0.00061 -0.00372
Cr6 -0.00201 -0.01080 0.00504
Cr7 -0.00488 0.00643 0.00527
Cr8 0.01194 -0.00095 -0.00167
Cu1 0.00321 0.00139 -0.00008

Cr4 moved by -0.01500 0.00000 0.00000; energy -52326.888382
Li1 0.00071 -0.00751 0.01203
Li2 -0.01645 0.00342 -0.00681
Li3 -0.00812 0.00805 0.00912
Li4 -0.00496 0.00139 0.00049
Li5 0.00056 0.00283 0.00105
Li6 0.00221 0.00146 -0.00193
O1 -0.00118 0.00031 -0.00145
O2 0.00281 -0.00499 0.00418
O3 0.00324 -0.00001 -0.00743
O4 -0.00208 -0.00843 0.00099
O5 -0.00159 -0.00156 -0.00268
O6 0.01617 0.00451 0.00339
O7 0.02443 -0.00741 -0.01710
O8 -0.00011 -0.00035 -0.00008
O9 -0.00324 -0.00185 -0.00310
O10 0.00738 0.00073 0.00169
O11 0.00201 0.00197 -0.00225
O12 -0.19040 -0.03408 0.21247
O13 -0.21532 0.17855 -0.15653
O14 0.00345 -0.00045 -0.00115
O15 0.00092 -0.00365 -0.00306
O16 0.00186 -0.00064 0.00010
O17 -0.00083 -0.00076 -0.00080
O18 0.00820 -0.00530 0.00188
O19 0.00894 0.00068 0.00482
O20 -0.00398 -0.00109 -0.00093
O21 -0.00333 -0.00264 -0.00036
O22 0.00067 0.00159 0.00595
O23 0.00030 -0.00062 0.00053
O24 -0.17741 -0.10573 -0.02634
O25 -0.00091 -0.00038 0.00402
O26 -0.00042 0.00140 -0.00254
O27 0.00034 -0.00058 -0.00004
O28 -0.07864 0.07891 0.04375
Na1 0.00862 0.00141 0.00035
Cr1 -0.00928 0.00521 0.00081
Cr2 -0.12083 0.02322 -0.00968
Cr3 -0.00204 0.00509 -0.00245
Cr4 0.75467 -0.13925 -0.06365
Cr5 0.00106 0.00146 0.00146
Cr6 0.00170 0.00727 -0.00150
Cr7 0.00066 -0.00096 -0.00137
Cr8 -0.00696 -0.00194 0.00212
Cu1 -0.00285 0.00070 0.00204

Cr4 moved by -0.00012 0.01500 0.00000; energy -52326.886726
Li1 0.00133 0.00448 -0.00625
Li2 -0.01102 0.00217 -0.00656
Li3 0.00219 -0.00474 0.00238
Li4 0.00165 -0.00160 0.00148
Li5 -0.01121 0.01713 0.01180
Li6 -0.00167 -0.00002 -0.00214
O1 -0.00067 0.00404 0.00286
O2 0.00337 -0.00752 0.00563
O3 -0.00187 0.00007 0.00309
O4 -0.00069 -0.01696 0.00356
O5 0.00033 0.00018 -0.00450
O6 -0.00402 -0.00190 -0.00149
O7 -0.00298 0.00667 0.00236
O8 0.00196 -0.00253 -0.00452
O9 0.00304 0.00157 0.00350
O10 -0.00694 -0.00574 -0.00036
O11 0.00077 -0.00255 0.00142
O12 0.03079 0.10087 -0.06695
O13 -0.19045 0.28409 -0.19841
O14 0.00184 -0.00520 -0.00254
O15 -0.00103 -0.00632 -0.00594
O16 0.00256 0.00537 -0.00781
O17 -0.00095 0.00022 -0.00062
O18 0.00359 0.01308 -0.00375
O19 0.00016 -0.00016 0.00217
O20 -0.00547 -0.01261 -0.00290
O21 -0.00163 -0.00919 0.00187
O22 0.00018 0.00289 0.00416
O23 -0.00204 -0.00088 -0.00060
O24 0.07169 0.10562 0.00847
O25 0.00060 0.00187 -0.00114
O26 -0.00295 -0.00069 0.00299
O27 0.00573 -0.00578 0.00384
O28 -0.06217 0.47150 0.21659
Na1 0.00454 0.01298 -0.01017
Cr1 -0.00123 0.01107 -0.00203
Cr2 0.02425 -0.02217 0.00953
Cr3 -0.00360 -0.00258 0.00068
Cr4 0.13603 -0.97512 0.04199
Cr5 -0.00162 -0.00988 0.00694
Cr6 0.00873 0.03622 -0.00610
Cr7 0.00252 0.00088 -0.00020
Cr8 0.00500 0.00976 -0.00196
Cu1 0.00136 0.00141 -0.00033

Cr4 moved by 0.00012 -0.01500 0.00000; energy -52326.886566
Li1 -0.00282 -0.00274 0.00760
Li2 0.01010 -0.00326 0.00576
Li3 0.00129 0.00287 -0.00291
Li4 -0.00252 0.00149 -0.00127
Li5 0.01283 -0.01793 -0.01088
Li6 0.00230 -0.00086 0.00128
O1 0.00040 -0.00478 -0.00290
O2 -0.00260 0.00621 -0.00560
O3 0.00195 -0.00012 -0.00446
O4 0.00164 0.02081 -0.00254
O5 0.00631 -0.00322 0.00134
O6 0.00427 0.00077 -0.00203
O7 0.00377 -0.00708 -0.00470
O8 -0.00053 0.00191 0.00101
O9 -0.00111 -0.00168 -0.00261
O10 0.00411 0.00397 -0.00065
O11 0.00145 0.00017 -0.00107
O12 -0.03171 -0.09963 0.07087
O13 0.18026 -0.27905 0.18722
O14 -0.00139 0.00679 0.00310
O15 0.00133 0.00309 0.00214
O16 0.00009 -0.00607 0.00980
O17 -0.00179 -0.00080 0.00085
O18 -0.00240 -0.01092 0.00293
O19 0.00138 0.00025 0.00280
O20 0.00415 0.01079 0.00097
O21 0.00192 0.00868 -0.00546
O22 0.00056 -0.00190 -0.00436
O23 -0.00112 -0.00175 -0.00046
O24 -0.06524 -0.10749 -0.00810
O25 -0.00018 -0.00047 0.00283
O26 -0.00038 0.00118 -0.00195
O27 -0.00678 0.00681 -0.00360
O28 0.06879 -0.50272 -0.23872
Na1 -0.00512 -0.01042 0.01117
Cr1 -0.00104 -0.00526 0.00200
Cr2 -0.02762 0.02329 -0.00607
Cr3 0.00067 0.00309 -0.00165
Cr4 -0.13550 1.00130 -0.01095
Cr5 -0.00211 0.01211 -0.00930
Cr6 -0.00945 -0.03985 0.00979
Cr7 -0.00683 0.00461 0.00411
Cr8 -0.00028 -0.01283 0.00245
Cu1 -0.00106 0.00064 0.00225

Cr4 moved by -0.00032 -0.00604 0.01373; energy -52326.886276
Li1 -0.00286 -0.01298 0.02173
Li2 0.01447 -0.00480 0.00873
Li3 -0.00907 0.01537 0.01122
Li4 0.00022 0.00163 0.00005
Li5 -0.00007 0.00293 0.00140
Li6 0.00210 -0.00345 0.00138
O1 0.00294 -0.00644 -0.00898
O2 -0.00437 0.00894 -0.00786
O3 0.00672 0.00065 -0.01580
O4 0.00136 -0.00090 0.00477
O5 0.00097 -0.00201 -0.00413
O6 0.01024 -0.00022 0.00073
O7 -0.00536 -0.00184 0.00780
O8 0.00247 -0.00042 -0.00587
O9 -0.00483 -0.00308 -0.00760
O10 0.00372 0.00057 0.00177
O11 0.00190 0.00429 -0.00370
O12 -0.22735 -0.11673 0.44005
O13 0.20535 -0.27043 0.30523
O14 -0.00216 0.00634 0.00323
O15 0.00037 -0.00390 -0.00285
O16 0.00212 -0.00111 -0.00012
O17 -0.00017 0.00054 -0.00427
O18 0.00000 -0.00540 0.00402
O19 -0.00076 0.00041 0.00181
O20 0.00216 0.01107 0.00590
O21 -0.00349 0.00140 0.00721
O22 0.00145 -0.00142 -0.00831
O23 -0.00167 -0.00432 -0.00245
O24 0.00312 -0.02981 0.05053
O25 -0.00097 0.00090 -0.00046
O26 -0.00208 0.00046 0.00095
O27 -0.00019 0.00057 0.00043
O28 -0.01120 0.01566 0.11351
Na1 -0.00693 -0.01615 0.01127
Cr1 -0.00243 -0.00274 0.01354
Cr2 -0.00630 0.00821 -0.01110
Cr3 0.00200 0.00419 0.00869
Cr4 0.03739 0.41262 -0.95071
Cr5 -0.00388 0.00850 0.01194
Cr6 -0.00263 -0.01327 -0.01483
Cr7 -0.00178 0.00244 0.01326
Cr8 -0.00064 -0.00787 -0.00396
Cu1 0.00004 0.00160 0.00187

Cr4 moved by 0.00032 0.00604 -0.01373; energy -52326.886418
Li1 0.00144 0.01397 -0.01967
Li2 -0.01562 0.00381 -0.00946
Li3 0.01225 -0.01662 -0.01153
Li4 -0.00110 -0.00177 0.00022
Li5 0.00122 -0.00330 -0.00004
Li6 -0.00149 0.00247 -0.00231
O1 -0.00330 0.00590 0.00918
O2 0.00518 -0.01036 0.00796
O3 -0.00636 -0.00074 0.01374
O4 -0.00054 0.00480 -0.00356
O5 0.00559 -0.00100 0.00097
O6 -0.00970 -0.00117 -0.00437
O7 0.00628 0.00144 -0.01008
O8 -0.00098 -0.00026 0.00219
O9 0.00652 0.00285 0.00819
O10 -0.00676 -0.00239 -0.00276
O11 0.00034 -0.00649 0.00395
O12 0.20575 0.11412 -0.40689
O13 -0.22374 0.28674 -0.31764
O14 0.00263 -0.00482 -0.00274
O15 -0.00007 0.00042 -0.00115
O16 0.00058 0.00048 0.00194
O17 -0.00259 -0.00111 0.00458
O18 0.00128 0.00757 -0.00473
O19 0.00249 -0.00031 0.00320
O20 -0.00346 -0.01265 -0.00748
O21 0.00371 -0.00221 -0.01058
O22 -0.00070 0.00246 0.00826
O23 -0.00145 0.00171 0.00143
O24 -0.00156 0.02718 -0.05007
O25 0.00135 0.00054 0.00210
O26 -0.00124 0.00008 0.00009
O27 -0.00072 0.00039 -0.00018
O28 0.00935 -0.01418 -0.11198
Na1 0.00648 0.01899 -0.01016
Cr1 -0.00015 0.00867 -0.01316
Cr2 0.00215 -0.00680 0.01434
Cr3 -0.00493 -0.00348 -0.00934
Cr4 0.00648 -0.42627 0.92875
Cr5 0.00024 -0.00660 -0.01445
Cr6 0.00207 0.00961 0.01808
Cr7 -0.00247 0.00289 -0.00944
Cr8 0.00537 0.00491 0.00447
Cu1 0.00016 0.00051 0.00015

Cr5 moved by 0.01500 0.00000 0.00000; energy -52326.888728
Li1 -0.00328 -0.00248 0.00308
Li2 0.00363 -0.00288 -0.00194
Li3 0.00172 0.00226 0.00380
Li4 0.01461 -0.00221 0.00697
Li5 -0.00647 -0.00425 0.00630
Li6 -0.00102 0.00740 -0.00889
O1 0.07085 0.04002 0.02707
O2 -0.00035 0.00158 0.00012
O3 -0.00117 -0.00148 0.00189
O4 0.00177 0.00547 -0.00343
O5 0.21281 0.06643 0.01914
O6 -0.00162 -0.00420 -0.00495
O7 -0.00051 -0.00102 -0.00419
O8 0.00215 0.00402 0.00256
O9 0.00433 0.00023 0.00104
O10 -0.00513 -0.00135 -0.00171
O11 -0.00723 0.00936 -0.00611
O12 -0.00007 0.00074 0.00138
O13 0.00203 -0.00196 0.00356
O14 -0.00061 0.00169 0.00084
O15 -0.00302 -0.00279 -0.00128
O16 0.15859 -0.16387 0.11364
O17 0.15687 0.02514 -0.17906
O18 0.00004 -0.00050 0.00075
O19 -0.00634 -0.00063 0.00119
O20 0.00340 -0.00139 0.00023
O21 0.00142 -0.00044 -0.00353
O22 -0.03082 0.00581 0.02098
O23 -0.01526 -0.01171 -0.01170
O24 0.00232 -0.00065 0.00007
O25 0.00217 0.00491 0.00186
O26 -0.00353 0.00061 0.00311
O27 -0.00257 0.00417 -0.00339
O28 0.00204 -0.00007 0.00077
Na1 -0.00263 -0.00030 0.00020
Cr1 0.00702 0.00410 -0.00136
Cr2 -0.00123 0.00336 0.00552
Cr3 -0.00132 -0.00343 -0.00514
Cr4 -0.00242 0.00164 -0.00510
Cr5 -0.70466 0.06106 0.00745
Cr6 -0.00185 -0.00586 0.00588
Cr7 0.13744 -0.01948 0.01711
Cr8 0.00638 -0.00343 0.00117
Cu1 0.01152 -0.01364 -0.01591

Cr5 moved by -0.01500 0.00000 0.00000; energy -52326.888626
Li1 0.00193 0.00397 -0.00156
Li2 -0.00439 0.00190 0.00131
Li3 0.00175 -0.00391 -0.00431
Li4 -0.01546 0.00196 -0.00663
Li5 0.00793 0.00372 -0.00518
Li6 0.00149 -0.00840 0.00804
O1 -0.07426 -0.04301 -0.02871
O2 0.00103 -0.00282 -0.00022
O3 0.00136 0.00144 -0.00357
O4 -0.00095 -0.00146 0.00470
O5 -0.23167 -0.07661 -0.02680
O6 0.00180 0.00289 0.00131
O7 0.00114 0.00063 0.00219
O8 -0.00071 -0.00469 -0.00635
O9 -0.00247 -0.00030 -0.00030
O10 0.00202 -0.00045 0.00068
O11 0.00961 -0.01158 0.00634
O12 -0.00044 0.00075 0.00244
O13 -0.00121 -0.00131 -0.00136
O14 0.00105 -0.00015 -0.00031
O15 0.00334 -0.00039 -0.00256
O16 -0.15747 0.15607 -0.10779
O17 -0.15881 -0.02555 0.16905
O18 0.00131 0.00297 -0.00166
O19 0.00816 0.00070 0.00382
O20 -0.00478 -0.00054 -0.00200
O21 -0.00120 -0.00017 0.00013
O22 0.03069 -0.00486 -0.02058
O23 0.01205 0.00888 0.01045
O24 -0.00107 -0.00201 0.00002
O25 -0.00186 -0.00346 -0.00024
O26 0.00026 -0.00005 -0.00216
O27 0.00163 -0.00312 0.00364
O28 -0.00248 0.00139 -0.00023
Na1 0.00203 0.00273 0.00110
Cr1 -0.00950 0.00155 0.00154
Cr2 -0.00158 -0.00276 -0.00209
Cr3 -0.00177 0.00387 0.00455
Cr4 0.00343 0.00120 -0.00065
Cr5 0.73239 -0.04294 0.00309
Cr6 0.00142 0.00227 -0.00240
Cr7 -0.14295 0.02521 -0.01416
Cr8 -0.00154 0.00042 -0.00071
Cu1 -0.01126 0.01600 0.01813

Cr5 moved by -0.00012 0.01500 0.00000; energy -52326.886528
Li1 -0.00204 0.00134 -0.00020
Li2 0.00443 -0.00138 0.00138
Li3 0.00207 0.00029 0.00141
Li4 -0.01503 0.00067 -0.00905
Li5 0.00619 0.01300 -0.01231
Li6 0.00254 0.00096 -0.00599
O1 0.06115 0.50429 0.26140
O2 0.00380 -0.00511 0.00278
O3 -0.00099 -0.00098 0.00031
O4 0.00070 0.00380 -0.00115
O5 0.03404 0.06311 0.00001
O6 0.00013 -0.00308 -0.00409
O7 -0.00011 0.00280 0.00248
O8 0.00180 -0.01094 -0.00476
O9 -0.00530 -0.01802 -0.00189
O10 -0.00053 -0.00092 -0.00039
O11 0.00117 0.00476 -0.00184
O12 -0.00009 0.00077 0.00163
O13 0.00097 0.00192 -0.00435
O14 -0.00084 -0.00470 -0.00417
O15 0.00233 -0.00869 -0.00530
O16 -0.15983 0.33731 -0.18907
O17 0.01405 0.08349 -0.03854
O18 0.00086 0.00134 -0.00051
O19 -0.00231 -0.00458 0.00318
O20 0.00068 -0.00012 0.00109
O21 0.00047 -0.00198 -0.00235
O22 -0.00311 0.00756 0.00306
O23 -0.00556 -0.00410 -0.00389
O24 0.00057 0.00053 -0.00285
O25 0.00275 -0.01226 0.00129
O26 -0.00240 -0.00024 0.00333
O27 0.00427 -0.00885 0.00876
O28 -0.00345 0.00807 0.00665
Na1 -0.00901 0.01356 0.00977
Cr1 0.00081 0.01358 -0.00006
Cr2 0.00177 -0.00051 0.00187
Cr3 0.00400 0.04341 0.00161
Cr4 0.00004 -0.00961 0.00054
Cr5 0.04726 -1.00830 -0.03706
Cr6 -0.00219 -0.00414 0.00219
Cr7 0.01698 -0.00493 0.00817
Cr8 -0.00060 0.00773 -0.00202
Cu1 -0.00247 -0.00084 0.00898

Cr5 moved by 0.00012 -0.01500 0.00000; energy -52326.886570
Li1 0.00052 -0.00004 0.00175
Li2 -0.00513 0.00026 -0.00215
Li3 0.00140 -0.00179 -0.00178
Li4 0.01437 -0.00070 0.00929
Li5 -0.00494 -0.01366 0.01381
Li6 -0.00190 -0.00225 0.00526
O1 -0.05601 -0.47378 -0.23727
O2 -0.00307 0.00395 -0.00286
O3 0.00117 0.00090 -0.00189
O4 0.00016 0.00032 0.00226
O5 -0.02993 -0.06563 -0.00312
O6 -0.00001 0.00172 0.00038
O7 0.00065 -0.00318 -0.00434
O8 -0.00032 0.01039 0.00126
O9 0.00716 0.01767 0.00286
O10 -0.00272 -0.00089 -0.00070
O11 0.00112 -0.00674 0.00203
O12 -0.00040 0.00073 0.00217
O13 -0.00005 -0.00516 0.00656
O14 0.00125 0.00621 0.00467
O15 -0.00209 0.00527 0.00141
O16 0.17558 -0.35475 0.20823
O17 -0.01570 -0.08407 0.03895
O18 0.00047 0.00119 -0.00043
O19 0.00351 0.00464 0.00174
O20 -0.00209 -0.00183 -0.00301
O21 -0.00015 0.00135 -0.00125
O22 0.00358 -0.00648 -0.00283
O23 0.00228 0.00096 0.00254
O24 0.00077 -0.00317 0.00291
O25 -0.00238 0.01395 0.00046
O26 -0.00085 0.00071 -0.00248
O27 -0.00532 0.00997 -0.00864
O28 0.00309 -0.00674 -0.00610
Na1 0.00813 -0.01098 -0.00824
Cr1 -0.00291 -0.00774 0.00027
Cr2 -0.00452 0.00114 0.00157
Cr3 -0.00667 -0.04299 -0.00246
Cr4 0.00083 0.01239 -0.00630
Cr5 -0.06865 0.99535 -0.00858
Cr6 0.00178 0.00050 0.00168
Cr7 -0.01998 0.01009 -0.00388
Cr8 0.00552 -0.01079 0.00269
Cu1 0.00245 0.00371 -0.00639

Cr5 moved by -0.00032 -0.00604 0.01373; energy -52326.886908
Li1 0.00045 -0.00230 0.00205
Li2 -0.00009 0.00067 0.00031
Li3 0.00177 0.00080 -0.00003
Li4 0.01764 -0.00291 0.01165
Li5 -0.00524 -0.01916 0.01559
Li6 -0.00113 -0.01325 0.01604
O1 0.00846 0.02540 0.11459
O2 0.00105 -0.00048 0.00011
O3 -0.00031 -0.00017 0.00032
O4 -0.00069 0.00090 0.00001
O5 0.02468 -0.02082 0.04511
O6 -0.00171 0.00554 0.00386
O7 0.00212 -0.00206 -0.01211
O8 -0.00281 0.00740 0.01119
O9 0.00426 0.01053 0.00659
O10 -0.00395 -0.00054 -0.00147
O11 0.00245 -0.00365 0.00203
O12 0.00186 0.00126 -0.00286
O13 0.00236 -0.00227 -0.00026
O14 0.00027 -0.00241 -0.00153
O15 -0.00268 0.00458 0.00130
O16 0.17767 -0.32067 0.28389
O17 -0.17649 -0.08568 0.36712
O18 0.00059 0.00432 -0.00168
O19 0.00574 0.00051 0.00518
O20 -0.00624 -0.00266 -0.00836
O21 0.00276 -0.00001 -0.00697
O22 -0.00765 -0.00168 0.01040
O23 0.00791 -0.00065 0.00276
O24 -0.00778 -0.00214 -0.00351
O25 0.00003 -0.00234 0.00591
O26 0.00295 0.00024 -0.01056
O27 -0.00694 0.01182 -0.01037
O28 0.00631 -0.00808 -0.01250
Na1 -0.00204 0.00593 0.00201
Cr1 -0.00315 -0.00334 -0.00479
Cr2 -0.00062 -0.00408 0.01026
Cr3 -0.00449 -0.01512 -0.02089
Cr4 -0.00173 0.01345 0.01228
Cr5 -0.02383 0.40158 -0.86372
Cr6 0.00265 0.00132 0.01125
Cr7 -0.00544 0.00403 -0.00936
Cr8 0.00465 -0.00670 0.01338
Cu1 -0.01362 0.02289 0.01581

Cr5 moved by 0.00032 0.00604 -0.01373; energy -52326.886914
Li1 -0.00193 0.00371 -0.00043
Li2 -0.00071 -0.00174 -0.00113
Li3 0.00168 -0.00237 -0.00031
Li4 -0.01808 0.00275 -0.01142
Li5 0.00637 0.01822 -0.01410
Li6 0.00172 0.01275 -0.01736
O1 -0.00729 -0.02674 -0.11645
O2 -0.00038 -0.00068 -0.00019
O3 0.00050 0.00009 -0.00197
O4 0.00159 0.00325 0.00111
O5 -0.01832 0.01768 -0.04854
O6 0.00187 -0.00694 -0.00761
O7 -0.00154 0.00164 0.01006
O8 0.00427 -0.00778 -0.01476
O9 -0.00241 -0.01096 -0.00594
O10 0.00080 -0.00128 0.00042
O11 -0.00023 0.00165 -0.00193
O12 -0.00234 0.00022 0.00661
O13 -0.00143 -0.00105 0.00260
O14 0.00015 0.00413 0.00222
O15 0.00292 -0.00788 -0.00512
O16 -0.15958 0.29708 -0.26961
O17 0.19231 0.08664 -0.39459
O18 0.00071 -0.00196 0.00086
O19 -0.00433 -0.00037 -0.00029
O20 0.00511 0.00077 0.00678
O21 -0.00251 -0.00058 0.00354
O22 0.00809 0.00260 -0.01024
O23 -0.01136 -0.00225 -0.00409
O24 0.00896 -0.00053 0.00355
O25 0.00037 0.00397 -0.00431
O26 -0.00645 0.00027 0.01199
O27 0.00581 -0.01056 0.01037
O28 -0.00649 0.00914 0.01268
Na1 0.00145 -0.00365 -0.00084
Cr1 0.00092 0.00906 0.00499
Cr2 -0.00209 0.00478 -0.00676
Cr3 0.00181 0.01555 0.02025
Cr4 0.00255 -0.01022 -0.01787
Cr5 -0.01631 -0.37669 0.87895
Cr6 -0.00324 -0.00513 -0.00775
Cr7 0.00260 0.00097 0.01361
Cr8 0.00039 0.00350 -0.01304
Cu1 0.01405 -0.02109 -0.01393

Cr6 moved by 0.01500 0.00000 0.00000; energy -52326.888435
Li1 -0.00747 0.00659 0.00694
Li2 -0.00275 0.00202 0.00131
Li3 0.00106 0.00099 -0.00003
Li4 -0.00057 -0.00294 0.00415
Li5 0.01182 0.00815 -0.00829
Li6 0.01634 0.00422 0.00528
O1 -0.00085 0.00134 0.00128
O2 0.00382 -0.00141 0.00167
O3 0.00122 -0.00032 -0.00226
O4 0.07004 0.04775 -0.02459
O5 0.00593 -0.00178 -0.00122
O6 -0.00077 -0.00187 -0.00104
O7 -0.00077 0.00141 0.00069
O8 -0.00246 0.00039 0.00494
O9 -0.00173 -0.00531 -0.00400
O10 0.18455 -0.09275 0.04121
O11 0.00441 0.00063 0.00007
O12 0.00274 -0.00264 0.00239
O13 0.00409 -0.00321 0.00200
O14 -0.00654 -0.00792 -0.00568
O15 0.00160 -0.00418 -0.00571
O16 0.00038 0.00015 0.00035
O17 -0.00307 0.00118 -0.00257
O18 -0.00274 0.00054 0.00104
O19 -0.00110 0.00051 0.00176
O20 0.15904 0.14705 0.12892
O21 0.23215 -0.02364 -0.24624
O22 0.00038 0.00057 -0.00036
O23 -0.00081 -0.00037 0.00133
O24 -0.00829 0.00006 -0.00196
O25 0.00056 0.00109 0.00105
O26 -0.02710 -0.00056 0.01727
O27 -0.01735 0.01048 -0.01178
O28 0.00227 -0.00959 -0.00136
Na1 0.00053 -0.00588 -0.00733
Cr1 -0.00366 0.00660 0.00228
Cr2 0.00789 -0.00128 0.00017
Cr3 0.00294 0.00290 -0.00156
Cr4 -0.00147 0.01057 -0.00140
Cr5 -0.00352 -0.00092 0.00111
Cr6 -0.74715 -0.10683 0.08211
Cr7 -0.00540 0.00107 -0.00152
Cr8 0.12825 0.02021 0.01798
Cu1 0.00355 -0.00308 0.00162

Cr6 moved by -0.01500 0.00000 0.00000; energy -52326.888346
Li1 0.00618 -0.00521 -0.00551
Li2 0.00206 -0.00308 -0.00201
Li3 0.00251 -0.00246 -0.00055
Li4 -0.00031 0.00281 -0.00402
Li5 -0.01060 -0.00870 0.00943
Li6 -0.01580 -0.00508 -0.00606
O1 0.00059 -0.00209 -0.00131
O2 -0.00316 0.00021 -0.00177
O3 -0.00108 0.00024 0.00068
O4 -0.06993 -0.04121 0.02404
O5 0.00074 -0.00124 -0.00191
O6 0.00086 0.00046 -0.00271
O7 0.00140 -0.00182 -0.00272
O8 0.00397 -0.00106 -0.00861
O9 0.00365 0.00520 0.00485
O10 -0.20813 0.10007 -0.04895
O11 -0.00225 -0.00296 0.00025
O12 -0.00327 0.00413 0.00133
O13 -0.00322 -0.00012 0.00018
O14 0.00710 0.00934 0.00619
O15 -0.00133 0.00091 0.00191
O16 0.00232 -0.00081 0.00156
O17 0.00032 -0.00172 0.00280
O18 0.00411 0.00182 -0.00191
O19 0.00265 -0.00043 0.00320
O20 -0.16121 -0.14191 -0.12615
O21 -0.22761 0.02276 0.22774
O22 0.00033 0.00042 0.00021
O23 -0.00242 -0.00224 -0.00234
O24 0.00972 -0.00269 0.00204
O25 -0.00012 0.00036 0.00057
O26 0.02317 0.00091 -0.01566
O27 0.01632 -0.00935 0.01201
O28 -0.00263 0.01080 0.00189
Na1 -0.00129 0.00829 0.00864
Cr1 0.00140 -0.00087 -0.00214
Cr2 -0.01072 0.00205 0.00333
Cr3 -0.00590 -0.00239 0.00078
Cr4 0.00224 -0.00760 -0.00418
Cr5 -0.00024 0.00308 -0.00348
Cr6 0.76602 0.08495 -0.05893
Cr7 0.00118 0.00433 0.00533
Cr8 -0.12436 -0.02331 -0.01837
Cu1 -0.00329 0.00522 0.00040

Cr6 moved by -0.00012 0.01500 0.00000; energy -52326.886546
Li1 -0.00476 0.01244 0.01045
Li2 0.00114 -0.00006 0.00078
Li3 0.01315 0.01707 -0.01066
Li4 -0.00039 0.00107 -0.00146
Li5 0.00003 -0.00310 -0.00047
Li6 0.01274 0.00194 0.00559
O1 -0.00006 -0.00080 -0.00048
O2 -0.00101 0.00024 -0.00202
O3 -0.00101 -0.00231 0.00143
O4 0.02892 0.49425 -0.20237
O5 0.00626 -0.00025 0.00079
O6 -0.00610 -0.00569 -0.00505
O7 0.00132 -0.00114 -0.00233
O8 0.00221 -0.00043 -0.00419
O9 -0.00287 -0.00802 -0.00560
O10 -0.06917 0.08662 -0.01657
O11 0.00371 0.00711 -0.00714
O12 0.00038 -0.00918 0.00133
O13 0.00608 -0.01502 0.00349
O14 -0.00142 0.00836 0.00322
O15 -0.00027 0.00012 0.00000
O16 0.00147 -0.00002 0.00100
O17 -0.00155 0.00226 -0.00440
O18 -0.00149 -0.00585 0.00265
O19 -0.00126 -0.00013 0.00214
O20 0.15997 0.30453 0.21757
O21 -0.02253 0.09277 0.04043
O22 0.00013 0.00078 0.00027
O23 -0.00445 0.00506 0.00881
O24 0.00427 -0.00613 -0.00102
O25 0.00138 -0.00356 0.00466
O26 0.00275 0.00397 -0.00336
O27 0.00303 -0.00255 0.00303
O28 0.00087 -0.01531 -0.00224
Na1 -0.00351 0.00447 0.00781
Cr1 0.00202 0.00090 -0.00107
Cr2 -0.00285 0.01144 0.00304
Cr3 0.00075 0.00843 0.00124
Cr4 -0.00840 0.03938 0.00102
Cr5 -0.00586 -0.00123 0.00119
Cr6 -0.09157 -0.99718 -0.04161
Cr7 -0.00345 -0.01272 -0.00337
Cr8 -0.01817 -0.01303 -0.00655
Cu1 -0.00043 0.00051 0.00003

Cr6 moved by 0.00012 -0.01500 0.00000; energy -52326.886470
Li1 0.00329 -0.01086 -0.00859
Li2 -0.00196 -0.00089 -0.00149
Li3 -0.01000 -0.01902 0.01055
Li4 -0.00051 -0.00130 0.00168
Li5 0.00133 0.00229 0.00176
Li6 -0.01194 -0.00298 -0.00639
O1 -0.00022 0.00004 0.00045
O2 0.00168 -0.00143 0.00186
O3 0.00125 0.00228 -0.00325
O4 -0.03195 -0.52622 0.22574
O5 0.00029 -0.00279 -0.00396
O6 0.00635 0.00436 0.00140
O7 -0.00069 0.00078 0.00033
O8 -0.00065 -0.00023 0.00030
O9 0.00464 0.00774 0.00624
O10 0.06237 -0.08869 0.01511
O11 -0.00144 -0.00936 0.00738
O12 -0.00094 0.01066 0.00267
O13 -0.00520 0.01191 -0.00114
O14 0.00197 -0.00704 -0.00277
O15 0.00057 -0.00348 -0.00394
O16 0.00121 -0.00063 0.00090
O17 -0.00124 -0.00280 0.00469
O18 0.00277 0.00830 -0.00350
O19 0.00282 0.00021 0.00281
O20 -0.15127 -0.29603 -0.20374
O21 0.02277 -0.09381 -0.04270
O22 0.00060 0.00021 -0.00045
O23 0.00134 -0.00778 -0.01003
O24 -0.00346 0.00352 0.00105
O25 -0.00095 0.00508 -0.00309
O26 -0.00620 -0.00349 0.00479
O27 -0.00401 0.00380 -0.00288
O28 -0.00136 0.01642 0.00295
Na1 0.00290 -0.00185 -0.00648
Cr1 -0.00436 0.00486 0.00150
Cr2 0.00033 -0.01090 0.00041
Cr3 -0.00371 -0.00781 -0.00177
Cr4 0.00967 -0.03640 -0.00691
Cr5 0.00224 0.00344 -0.00357
Cr6 0.08823 1.01970 0.00583
Cr7 -0.00077 0.01820 0.00736
Cr8 0.02352 0.01038 0.00703
Cu1 0.00070 0.00161 0.00190

Cr6 moved by -0.00032 -0.00604 0.01373; energy -52326.886640
Li1 -0.00255 0.00868 0.00437
Li2 -0.00058 0.00283 0.00132
Li3 -0.00761 -0.01791 0.00830
Li4 -0.00018 -0.00325 0.00324
Li5 -0.00756 -0.01174 0.01457
Li6 0.00820 0.00143 0.00207
O1 0.00013 -0.00395 -0.00258
O2 -0.00288 0.00087 -0.00552
O3 0.00290 0.00176 -0.00691
O4 -0.03115 -0.41745 0.27873
O5 -0.00364 -0.00179 -0.00662
O6 0.00505 0.00232 0.00057
O7 -0.00106 0.00070 0.00098
O8 0.00513 -0.00137 -0.01286
O9 -0.00160 -0.00424 -0.00273
O10 0.06157 -0.05688 0.06185
O11 0.00420 0.00095 -0.00706
O12 -0.00409 0.00356 0.01318
O13 -0.00117 0.00042 0.00435
O14 0.00197 -0.00384 -0.00080
O15 -0.00051 -0.00314 -0.00545
O16 0.00067 0.00286 -0.00198
O17 -0.00141 0.00012 -0.00251
O18 -0.00051 0.00134 0.00042
O19 -0.00154 -0.00021 0.00127
O20 0.05732 0.06409 0.16577
O21 -0.21861 0.00339 0.36025
O22 0.00273 -0.00049 -0.00633
O23 0.00287 -0.00360 -0.00735
O24 0.00108 0.00095 0.00290
O25 -0.00050 0.00525 -0.00228
O26 -0.00980 -0.00126 0.01351
O27 0.00526 0.00309 -0.00023
O28 -0.00105 0.02063 0.00758
Na1 -0.00193 0.01031 0.00923
Cr1 0.00009 0.00224 0.01086
Cr2 -0.00159 -0.00259 -0.00353
Cr3 -0.00208 0.00059 0.01056
Cr4 0.00714 -0.02114 -0.02391
Cr5 0.00367 0.00236 0.00748
Cr6 0.11255 0.40193 -0.90604
Cr7 -0.00562 0.00225 0.02324
Cr8 0.02625 0.01018 -0.00281
Cu1 0.00041 -0.00027 0.00095

Cr6 moved by 0.00032 0.00604 -0.01373; energy -52326.886600
Li1 0.00123 -0.00740 -0.00299
Li2 -0.00021 -0.00381 -0.00195
Li3 0.01088 0.01603 -0.00865
Li4 -0.00073 0.00305 -0.00299
Li5 0.00923 0.01148 -0.01359
Li6 -0.00788 -0.00245 -0.00312
O1 -0.00042 0.00322 0.00257
O2 0.00365 -0.00209 0.00549
O3 -0.00272 -0.00179 0.00524
O4 0.02951 0.39116 -0.26639
O5 0.01019 -0.00127 0.00340
O6 -0.00483 -0.00366 -0.00422
O7 0.00169 -0.00109 -0.00300
O8 -0.00378 0.00075 0.00948
O9 0.00355 0.00431 0.00369
O10 -0.06872 0.05522 -0.06341
O11 -0.00197 -0.00334 0.00734
O12 0.00362 -0.00196 -0.00948
O13 0.00207 -0.00368 -0.00213
O14 -0.00150 0.00508 0.00115
O15 0.00086 -0.00017 0.00159
O16 0.00201 -0.00354 0.00389
O17 -0.00137 -0.00074 0.00289
O18 0.00187 0.00123 -0.00136
O19 0.00318 0.00031 0.00371
O20 -0.05625 -0.06325 -0.16642
O21 0.23546 -0.00967 -0.38293
O22 -0.00198 0.00148 0.00613
O23 -0.00597 0.00090 0.00615
O24 0.00001 -0.00359 -0.00288
O25 0.00091 -0.00376 0.00388
O26 0.00640 0.00167 -0.01220
O27 -0.00656 -0.00184 0.00024
O28 0.00061 -0.01993 -0.00719
Na1 0.00131 -0.00813 -0.00807
Cr1 -0.00253 0.00352 -0.01069
Cr2 -0.00108 0.00309 0.00704
Cr3 -0.00088 -0.00020 -0.01150
Cr4 -0.00621 0.02430 0.01850
Cr5 -0.00725 -0.00014 -0.00990
Cr6 -0.12594 -0.37216 0.91725
Cr7 0.00129 0.00327 -0.01910
Cr8 -0.02061 -0.01283 0.00356
Cu1 -0.00017 0.00241 0.00099

Cr7 moved by 0.01500 0.00000 0.00000; energy -52326.888651
Li1 -0.00183 0.00209 0.00061
Li2 0.00044 -0.00870 -0.01013
Li3 -0.00370 0.00328 0.00476
Li4 0.01003 0.00761 -0.00703
Li5 0.00059 -0.00325 0.00514
Li6 0.00348 0.00225 -0.00271
O1 -0.01042 -0.01144 -0.00629
O2 0.00325 -0.00058 -0.00013
O3 0.00253 -0.00315 0.00015
O4 0.00317 0.00352 0.00072
O5 0.19997 -0.07744 0.04260
O6 -0.00125 -0.00392 -0.00504
O7 -0.00298 0.00007 0.00403
O8 -0.00052 0.00154 0.00124
O9 0.00004 -0.00300 0.00027
O10 0.00120 -0.00124 0.00025
O11 0.06591 0.00446 -0.00116
O12 0.00056 0.00055 0.00100
O13 0.00481 -0.00212 0.00397
O14 -0.00060 0.00265 0.00143
O15 0.00208 -0.00851 -0.00244
O16 -0.01375 0.00959 -0.00975
O17 -0.02652 -0.00840 0.02122
O18 -0.00009 -0.00013 0.00020
O19 -0.00828 0.00042 0.00073
O20 0.00141 -0.00039 0.00185
O21 0.00014 -0.00030 -0.00211
O22 0.20106 -0.02995 -0.21472
O23 0.14109 0.13864 0.09688
O24 -0.00175 -0.00100 -0.00120
O25 -0.00085 0.00412 -0.00002
O26 -0.00331 0.00033 -0.00024
O27 -0.00196 0.00151 -0.00115
O28 0.00139 -0.00268 -0.00414
Na1 -0.00180 0.00378 0.00322
Cr1 -0.00019 0.00892 0.00047
Cr2 0.00266 0.00231 0.00093
Cr3 0.00721 -0.00091 -0.00134
Cr4 -0.00238 0.00609 -0.00048
Cr5 0.13875 0.02076 0.00668
Cr6 -0.00354 -0.00319 -0.00260
Cr7 -0.72385 -0.05701 0.06125
Cr8 0.00134 -0.00402 0.00123
Cu1 0.01643 0.00685 0.01188

Cr7 moved by -0.01500 0.00000 0.00000; energy -52326.888837
Li1 0.00026 -0.00082 0.00107
Li2 -0.00107 0.00764 0.00939
Li3 0.00708 -0.00480 -0.00505
Li4 -0.01075 -0.00777 0.00724
Li5 0.00077 0.00266 -0.00390
Li6 -0.00292 -0.00318 0.00179
O1 0.01005 0.01085 0.00638
O2 -0.00256 -0.00053 0.00010
O3 -0.00234 0.00306 -0.00169
O4 -0.00225 0.00056 0.00045
O5 -0.17107 0.06681 -0.03949
O6 0.00134 0.00253 0.00128
O7 0.00351 -0.00044 -0.00591
O8 0.00199 -0.00218 -0.00488
O9 0.00190 0.00289 0.00057
O10 -0.00445 -0.00057 -0.00135
O11 -0.06185 -0.00946 0.00348
O12 -0.00102 0.00096 0.00271
O13 -0.00386 -0.00117 -0.00168
O14 0.00100 -0.00106 -0.00085
O15 -0.00179 0.00525 -0.00139
O16 0.01657 -0.01042 0.01177
O17 0.02443 0.00782 -0.02141
O18 0.00142 0.00262 -0.00113
O19 0.00952 -0.00035 0.00417
O20 -0.00264 -0.00159 -0.00367
O21 0.00013 -0.00032 -0.00139
O22 -0.20263 0.03167 0.22763
O23 -0.14364 -0.14857 -0.10201
O24 0.00311 -0.00162 0.00128
O25 0.00122 -0.00261 0.00162
O26 -0.00004 0.00019 0.00128
O27 0.00098 -0.00050 0.00141
O28 -0.00175 0.00398 0.00462
Na1 0.00108 -0.00133 -0.00189
Cr1 -0.00191 -0.00323 -0.00038
Cr2 -0.00540 -0.00165 0.00255
Cr3 -0.01000 0.00132 0.00061
Cr4 0.00316 -0.00321 -0.00518
Cr5 -0.14161 -0.01839 -0.00836
Cr6 0.00303 -0.00045 0.00632
Cr7 0.69511 0.07916 -0.07546
Cr8 0.00362 0.00101 -0.00078
Cu1 -0.01578 -0.00478 -0.00982

Cr7 moved by -0.00012 0.01500 0.00000; energy -52326.886784
Li1 0.01171 0.01778 -0.00958
Li2 -0.00320 0.00198 0.00518
Li3 -0.00224 0.01073 0.00937
Li4 -0.00046 -0.00314 -0.00212
Li5 0.00072 0.00094 -0.00107
Li6 -0.00253 -0.00146 -0.00161
O1 0.00132 0.00667 0.00290
O2 0.00661 -0.01641 0.00274
O3 0.00068 -0.00994 -0.00135
O4 0.00358 0.01066 -0.00652
O5 -0.04272 0.06563 -0.01267
O6 -0.00343 -0.00543 -0.00633
O7 0.00186 -0.00012 -0.00352
O8 0.00189 -0.00132 -0.00350
O9 -0.00491 -0.00644 -0.00300
O10 0.00163 0.00045 0.00272
O11 -0.00505 0.49505 -0.25474
O12 -0.00145 -0.00165 0.00431
O13 -0.00120 -0.00059 -0.00154
O14 0.00014 0.00013 -0.00026
O15 0.00028 -0.01874 -0.00481
O16 0.00347 -0.00266 0.00370
O17 0.00219 0.00610 -0.00645
O18 0.00131 -0.00360 0.00354
O19 0.00449 -0.00408 0.00199
O20 -0.00265 0.00551 0.00930
O21 -0.00010 0.00001 -0.00101
O22 -0.03219 0.09570 0.05675
O23 0.13474 0.29746 0.16639
O24 -0.00173 -0.00140 -0.00027
O25 -0.00092 -0.00234 0.00190
O26 -0.00274 0.00229 -0.00307
O27 -0.00031 0.00075 0.00027
O28 -0.00068 0.00239 0.00213
Na1 0.00140 0.00194 0.00219
Cr1 -0.00839 0.04284 0.00292
Cr2 0.00012 0.00596 0.00243
Cr3 -0.00291 0.00975 0.00224
Cr4 0.00417 -0.00044 -0.00396
Cr5 -0.02570 -0.00693 -0.00340
Cr6 -0.00184 -0.01730 -0.00558
Cr7 -0.05968 -0.97689 0.03469
Cr8 -0.00114 -0.00330 0.00038
Cu1 0.02584 0.00343 0.01833

Cr7 moved by 0.00012 -0.01500 0.00000; energy -52326.886786
Li1 -0.01282 -0.01608 0.01085
Li2 0.00238 -0.00333 -0.00606
Li3 0.00579 -0.01247 -0.01012
Li4 -0.00042 0.00328 0.00216
Li5 0.00066 -0.00141 0.00221
Li6 0.00308 0.00042 0.00077
O1 -0.00170 -0.00719 -0.00286
O2 -0.00585 0.01501 -0.00299
O3 -0.00048 0.00989 -0.00046
O4 -0.00276 -0.00665 0.00777
O5 0.05228 -0.06828 0.00960
O6 0.00369 0.00417 0.00276
O7 -0.00137 -0.00025 0.00189
O8 -0.00040 0.00065 -0.00022
O9 0.00669 0.00631 0.00378
O10 -0.00477 -0.00224 -0.00377
O11 0.00729 -0.46613 0.23097
O12 0.00087 0.00311 -0.00034
O13 0.00216 -0.00269 0.00389
O14 0.00029 0.00148 0.00082
O15 0.00013 0.01558 0.00076
O16 -0.00082 0.00171 -0.00165
O17 -0.00471 -0.00659 0.00614
O18 0.00003 0.00599 -0.00439
O19 -0.00259 0.00415 0.00302
O20 0.00124 -0.00737 -0.01094
O21 0.00033 -0.00063 -0.00244
O22 0.03224 -0.09485 -0.05740
O23 -0.14948 -0.31460 -0.18316
O24 0.00301 -0.00123 0.00035
O25 0.00133 0.00372 -0.00027
O26 -0.00058 -0.00173 0.00404
O27 -0.00064 0.00023 0.00000
O28 0.00028 -0.00103 -0.00151
Na1 -0.00202 0.00039 -0.00088
Cr1 0.00575 -0.03710 -0.00260
Cr2 -0.00284 -0.00538 0.00075
Cr3 -0.00021 -0.00915 -0.00295
Cr4 -0.00326 0.00330 -0.00200
Cr5 0.02117 0.00876 0.00118
Cr6 0.00136 0.01362 0.00914
Cr7 0.06519 0.96555 0.01026
Cr8 0.00597 0.00027 0.00009
Cu1 -0.02550 -0.00118 -0.01620

Cr7 moved by -0.00032 -0.00604 0.01373; energy -52326.886678
Li1 -0.01166 -0.01706 0.00914
Li2 -0.00163 0.01127 0.01443
Li3 0.00101 0.00547 0.00224
Li4 -0.01058 -0.01271 0.01433
Li5 0.00106 -0.00349 0.00358
Li6 0.00219 -0.00046 -0.00063
O1 0.00197 -0.00377 -0.00010
O2 -0.00134 -0.00147 0.00489
O3 -0.00388 0.00323 0.01051
O4 0.00310 0.00218 -0.00434
O5 0.05590 -0.04161 0.05455
O6 -0.00213 -0.00278 -0.00355
O7 0.00541 -0.00131 -0.01309
O8 -0.00076 0.00082 0.00057
O9 0.00604 0.00471 0.00359
O10 -0.01073 -0.00126 -0.00656
O11 0.00352 -0.39991 0.30794
O12 0.00284 0.00279 -0.00450
O13 -0.00410 0.00014 -0.00604
O14 0.00098 -0.00323 -0.00277
O15 0.00075 0.01783 0.00556
O16 0.00826 0.00046 0.00146
O17 -0.01030 -0.00466 0.01426
O18 0.00019 0.00692 -0.00405
O19 0.00265 0.00261 0.00523
O20 0.00338 -0.00445 -0.00920
O21 0.00313 -0.00076 -0.00846
O22 -0.20966 0.02267 0.37290
O23 0.02590 0.03132 0.12398
O24 -0.00109 -0.00209 -0.00078
O25 -0.00057 0.00129 0.00078
O26 -0.00130 -0.00077 -0.00026
O27 -0.00131 0.00359 -0.00259
O28 -0.00066 -0.00003 -0.00241
Na1 -0.00023 0.00426 0.00204
Cr1 0.00193 -0.01753 -0.02223
Cr2 -0.00308 -0.00113 0.01270
Cr3 -0.00243 -0.00356 -0.00588
Cr4 0.00219 0.00011 0.00808
Cr5 0.01804 0.00934 -0.00924
Cr6 -0.00261 -0.00057 0.02365
Cr7 0.11015 0.38710 -0.90192
Cr8 0.00849 0.00065 0.00867
Cu1 0.01095 0.00585 0.00353

Cr7 moved by 0.00032 0.00604 -0.01373; energy -52326.886592
Li1 0.01057 0.01886 -0.00772
Li2 0.00082 -0.01202 -0.01489
Li3 0.00238 -0.00694 -0.00254
Li4 0.00934 0.01222 -0.01392
Li5 0.00035 0.00297 -0.00245
Li6 -0.00166 -0.00053 -0.00020
O1 -0.00222 0.00332 0.00027
O2 0.00203 0.00016 -0.00498
O3 0.00403 -0.00344 -0.01209
O4 -0.00226 0.00198 0.00553
O5 -0.04647 0.03893 -0.05758
O6 0.00222 0.00121 -0.00032
O7 -0.00461 0.00091 0.01069
O8 0.00222 -0.00147 -0.00422
O9 -0.00427 -0.00493 -0.00286
O10 0.00773 -0.00050 0.00563
O11 -0.00165 0.43080 -0.32354
O12 -0.00337 -0.00135 0.00835
O13 0.00486 -0.00336 0.00810
O14 -0.00054 0.00477 0.00330
O15 -0.00038 -0.02057 -0.00926
O16 -0.00526 -0.00144 0.00072
O17 0.00759 0.00422 -0.01422
O18 0.00116 -0.00458 0.00326
O19 -0.00089 -0.00254 -0.00021
O20 -0.00482 0.00262 0.00765
O21 -0.00292 0.00015 0.00505
O22 0.19531 -0.01483 -0.35387
O23 -0.03074 -0.03496 -0.12551
O24 0.00211 -0.00055 0.00079
O25 0.00094 0.00003 0.00088
O26 -0.00203 0.00127 0.00126
O27 0.00036 -0.00255 0.00285
O28 0.00024 0.00132 0.00295
Na1 -0.00040 -0.00187 -0.00077
Cr1 -0.00435 0.02313 0.02215
Cr2 0.00038 0.00191 -0.00904
Cr3 -0.00061 0.00430 0.00508
Cr4 -0.00103 0.00274 -0.01372
Cr5 -0.02250 -0.00726 0.00663
Cr6 0.00218 -0.00321 -0.02036
Cr7 -0.09992 -0.42152 0.90258
Cr8 -0.00381 -0.00373 -0.00823
Cu1 -0.01012 -0.00367 -0.00118

Cr8 moved by 0.01500 0.00000 0.00000; energy -52326.888679
Li1 -0.00119 0.00465 0.00596
Li2 -0.00118 -0.00235 -0.00092
Li3 -0.00142 -0.00449 0.00291
Li4 -0.00795 -0.00467 0.00530
Li5 0.01680 -0.00239 0.00445
Li6 0.01098 -0.00589 -0.00636
O1 -0.00035 0.00143 0.00117
O2 0.00167 -0.00164 0.00245
O3 0.00034 0.00004 -0.00168
O4 -0.00595 0.01462 -0.00711
O5 -0.00056 -0.00196 -0.00288
O6 0.00401 0.00202 -0.00002
O7 0.00242 0.00348 0.00010
O8 -0.00057 -0.00089 -0.00373
O9 -0.00136 -0.00304 -0.00244
O10 0.21650 0.10124 0.04192
O11 0.00281 0.00310 -0.00528
O12 -0.00202 -0.00087 0.00497
O13 -0.00017 0.00063 0.00134
O14 0.06716 -0.02454 -0.01191
O15 0.00283 -0.00177 0.00032
O16 -0.00055 0.00294 -0.00241
O17 -0.00286 -0.00115 0.00180
O18 0.00174 0.00763 -0.00103
O19 0.00549 0.00031 0.00379
O20 -0.01717 -0.01438 -0.01653
O21 -0.03081 0.00415 0.02263
O22 0.00120 0.00044 -0.00096
O23 0.00198 -0.00222 0.00007
O24 -0.00855 -0.00237 -0.00137
O25 0.00098 0.00237 0.00034
O26 0.17223 0.03081 -0.17733
O27 0.17389 -0.16663 0.12445
O28 -0.00351 -0.00167 0.00080
Na1 0.00439 -0.00015 -0.00086
Cr1 -0.00509 0.00245 -0.00507
Cr2 -0.00161 -0.00850 0.00075
Cr3 -0.00305 0.00231 0.00310
Cr4 0.00996 0.00422 -0.00473
Cr5 0.00212 -0.00194 -0.00008
Cr6 0.12653 -0.02173 0.02209
Cr7 -0.00331 -0.00087 0.00713
Cr8 -0.72432 0.07508 0.01039
Cu1 -0.00249 0.01220 -0.01550

Cr8 moved by -0.01500 0.00000 0.00000; energy -52326.888718
Li1 -0.00022 -0.00316 -0.00436
Li2 0.00032 0.00152 0.00036
Li3 0.00485 0.00283 -0.00333
Li4 0.00699 0.00445 -0.00502
Li5 -0.01545 0.00193 -0.00335
Li6 -0.01028 0.00490 0.00552
O1 0.00006 -0.00218 -0.00121
O2 -0.00089 0.00049 -0.00261
O3 -0.00014 -0.00010 -0.00003
O4 0.00661 -0.01062 0.00828
O5 0.00717 -0.00107 -0.00029
O6 -0.00384 -0.00345 -0.00361
O7 -0.00183 -0.00383 -0.00196
O8 0.00204 0.00024 0.00010
O9 0.00321 0.00290 0.00324
O10 -0.19821 -0.09349 -0.03687
O11 -0.00057 -0.00537 0.00551
O12 0.00148 0.00233 -0.00113
O13 0.00112 -0.00391 0.00092
O14 -0.06559 0.02857 0.01422
O15 -0.00246 -0.00152 -0.00416
O16 0.00322 -0.00361 0.00430
O17 0.00007 0.00056 -0.00152
O18 -0.00043 -0.00525 0.00016
O19 -0.00405 -0.00021 0.00112
O20 0.01587 0.01251 0.01478
O21 0.03183 -0.00479 -0.02659
O22 -0.00044 0.00053 0.00071
O23 -0.00507 -0.00042 -0.00107
O24 0.00960 -0.00028 0.00140
O25 -0.00055 -0.00089 0.00127
O26 -0.17770 -0.03134 0.18989
O27 -0.17472 0.17637 -0.12918
O28 0.00311 0.00285 -0.00028
Na1 -0.00505 0.00252 0.00213
Cr1 0.00274 0.00324 0.00543
Cr2 -0.00097 0.00923 0.00254
Cr3 0.00020 -0.00182 -0.00382
Cr4 -0.00893 -0.00122 -0.00100
Cr5 -0.00580 0.00411 -0.00225
Cr6 -0.12612 0.01800 -0.01763
Cr7 -0.00102 0.00626 -0.00311
Cr8 0.70694 -0.09807 -0.02457
Cu1 0.00285 -0.00974 0.01712

Cr8 moved by -0.00012 0.01500 0.00000; energy -52326.886559
Li1 -0.00078 0.00243 0.00276
Li2 -0.01102 0.01701 0.01003
Li3 0.00003 -0.00075 -0.00104
Li4 0.00417 0.01255 -0.01155
Li5 -0.01235 0.00187 -0.00702
Li6 0.00129 -0.00365 0.00164
O1 -0.00173 -0.00644 -0.00470
O2 0.00215 0.00591 -0.00973
O3 0.00067 0.00021 -0.00187
O4 0.00232 0.01149 -0.00277
O5 0.00488 -0.00162 -0.00145
O6 -0.00600 -0.01109 -0.00101
O7 -0.00002 -0.01065 -0.00013
O8 0.00047 0.00218 0.00291
O9 0.00058 -0.00069 -0.00051
O10 0.06337 0.08458 0.01121
O11 0.00148 0.00048 -0.00191
O12 -0.00170 -0.00039 0.00360
O13 0.00633 -0.00745 0.00492
O14 -0.01498 0.45676 0.22512
O15 -0.00262 0.00740 0.00536
O16 0.00558 -0.00856 0.00900
O17 -0.00239 -0.00118 0.00142
O18 0.00052 -0.01508 0.00227
O19 -0.00156 0.00134 -0.00047
O20 -0.00452 -0.00533 -0.00498
O21 -0.00400 0.00493 0.00265
O22 0.00101 -0.00160 -0.00145
O23 -0.00004 -0.00063 0.00113
O24 -0.00227 -0.00623 0.00109
O25 0.00017 0.00196 0.00001
O26 0.02869 0.09571 -0.05322
O27 -0.18582 0.33870 -0.20711
O28 0.00261 -0.00684 -0.00323
Na1 0.00414 0.00052 0.00245
Cr1 -0.00108 -0.01242 0.00696
Cr2 0.00413 0.03804 -0.00322
Cr3 0.00269 -0.00244 -0.00123
Cr4 0.00084 0.01268 -0.00480
Cr5 -0.00382 0.01038 -0.00287
Cr6 0.02019 -0.01304 0.00958
Cr7 -0.00463 0.00096 0.00335
Cr8 0.09948 -0.99589 0.02951
Cu1 0.00349 0.00386 -0.01067

Cr8 moved by 0.00012 -0.01500 0.00000; energy -52326.886523
Li1 -0.00059 -0.00108 -0.00128
Li2 0.01056 -0.01835 -0.01100
Li3 0.00354 -0.00075 0.00058
Li4 -0.00494 -0.01254 0.01139
Li5 0.01341 -0.00253 0.00811
Li6 -0.00078 0.00247 -0.00262
O1 0.00148 0.00579 0.00475
O2 -0.00151 -0.00719 0.00979
O3 -0.00052 -0.00028 0.00024
O4 -0.00160 -0.00779 0.00409
O5 0.00175 -0.00140 -0.00169
O6 0.00618 0.00992 -0.00282
O7 0.00072 0.01026 -0.00212
O8 0.00103 -0.00282 -0.00656
O9 0.00132 0.00061 0.00136
O10 -0.06312 -0.08641 -0.01194
O11 0.00073 -0.00286 0.00233
O12 0.00120 0.00188 0.00013
O13 -0.00555 0.00423 -0.00275
O14 0.01724 -0.48590 -0.24796
O15 0.00287 -0.01066 -0.00916
O16 -0.00279 0.00777 -0.00693
O17 -0.00045 0.00061 -0.00084
O18 0.00090 0.01731 -0.00325
O19 0.00314 -0.00127 0.00545
O20 0.00328 0.00372 0.00344
O21 0.00452 -0.00555 -0.00654
O22 -0.00035 0.00262 0.00140
O23 -0.00312 -0.00201 -0.00211
O24 0.00369 0.00364 -0.00103
O25 0.00030 -0.00055 0.00163
O26 -0.03288 -0.09533 0.05480
O27 0.17212 -0.32377 0.19153
O28 -0.00293 0.00820 0.00377
Na1 -0.00487 0.00197 -0.00110
Cr1 -0.00126 0.01825 -0.00681
Cr2 -0.00712 -0.03746 0.00687
Cr3 -0.00569 0.00298 0.00044
Cr4 0.00001 -0.00988 -0.00082
Cr5 0.00010 -0.00816 0.00024
Cr6 -0.02135 0.00971 -0.00613
Cr7 0.00039 0.00451 0.00034
Cr8 -0.08573 1.00936 0.01067
Cu1 -0.00333 -0.00127 0.01215

Cr8 moved by -0.00032 -0.00604 0.01373; energy -52326.886835
Li1 -0.00052 0.00273 0.00214
Li2 -0.00134 0.00412 0.00048
Li3 0.00289 -0.00418 0.00232
Li4 -0.00498 -0.01798 0.01245
Li5 0.01702 -0.00381 0.00932
Li6 -0.00896 0.01239 0.00986
O1 -0.00040 -0.00265 -0.00128
O2 0.00241 -0.00226 -0.00057
O3 0.00255 0.00084 -0.00735
O4 0.00006 0.00049 0.00229
O5 0.00104 -0.00097 -0.00254
O6 0.00351 0.00699 0.00138
O7 -0.00388 0.00362 0.01066
O8 0.00174 -0.00231 -0.01021
O9 0.00041 -0.00272 -0.00116
O10 0.01125 -0.01741 0.04617
O11 0.00003 -0.00124 -0.00152
O12 -0.00074 0.00073 0.00239
O13 0.00101 -0.00178 0.00184
O14 -0.00326 0.02944 0.11955
O15 0.00594 -0.00984 -0.01498
O16 -0.00426 0.00981 -0.00866
O17 0.00276 0.00259 -0.01074
O18 0.00200 -0.00084 0.00278
O19 -0.00715 -0.00089 -0.00133
O20 0.00692 -0.00043 0.00174
O21 -0.00706 -0.00167 0.00943
O22 0.00236 0.00049 -0.00461
O23 -0.00413 -0.00154 -0.00609
O24 0.00517 -0.00058 0.00149
O25 -0.00307 -0.00101 0.00058
O26 -0.21002 -0.09227 0.37630
O27 0.17868 -0.29442 0.28046
O28 -0.00345 0.00617 0.00366
Na1 0.00057 0.00301 0.00006
Cr1 -0.00368 0.01452 0.01789
Cr2 -0.00274 -0.00690 -0.01371
Cr3 0.00159 0.00222 0.00876
Cr4 -0.00175 -0.00521 -0.00715
Cr5 -0.00036 -0.00463 0.01175
Cr6 0.00414 -0.00253 -0.00760
Cr7 -0.00015 0.00372 0.00977
Cr8 0.01836 0.39946 -0.87962
Cu1 -0.00054 -0.02327 0.03361

Cr8 moved by 0.00032 0.00604 -0.01373; energy -52326.886849
Li1 -0.00084 -0.00137 -0.00075
Li2 0.00041 -0.00491 -0.00097
Li3 0.00068 0.00263 -0.00288
Li4 0.00429 0.01815 -0.01244
Li5 -0.01604 0.00323 -0.00806
Li6 0.00922 -0.01315 -0.01069
O1 0.00011 0.00171 0.00109
O2 -0.00175 0.00118 0.00027
O3 -0.00241 -0.00091 0.00577
O4 0.00073 0.00310 -0.00080
O5 0.00564 -0.00205 -0.00060
O6 -0.00331 -0.00825 -0.00506
O7 0.00447 -0.00428 -0.01260
O8 -0.00020 0.00169 0.00655
O9 0.00151 0.00267 0.00205
O10 -0.01409 0.01569 -0.04678
O11 0.00212 -0.00117 0.00192
O12 0.00023 0.00078 0.00141
O13 -0.00007 -0.00157 0.00038
O14 0.00222 -0.02813 -0.11793
O15 -0.00585 0.00678 0.01151
O16 0.00706 -0.01065 0.01075
O17 -0.00537 -0.00317 0.01070
O18 -0.00064 0.00320 -0.00370
O19 0.00867 0.00099 0.00628
O20 -0.00787 -0.00120 -0.00311
O21 0.00767 0.00108 -0.01328
O22 -0.00162 0.00045 0.00436
O23 0.00088 -0.00110 0.00499
O24 -0.00373 -0.00213 -0.00137
O25 0.00341 0.00240 0.00108
O26 0.18694 0.08909 -0.34828
O27 -0.19675 0.31759 -0.29329
O28 0.00313 -0.00481 -0.00314
Na1 -0.00121 -0.00054 0.00141
Cr1 0.00150 -0.00922 -0.01776
Cr2 -0.00018 0.00769 0.01699
Cr3 -0.00453 -0.00175 -0.00958
Cr4 0.00253 0.00806 0.00144
Cr5 -0.00346 0.00698 -0.01402
Cr6 -0.00614 -0.00049 0.01065
Cr7 -0.00408 0.00184 -0.00584
Cr8 0.02584 -0.42133 0.86458
Cu1 0.00082 0.02517 -0.03125

Cu1 moved by 0.01500 0.00000 0.00000; energy -52326.893445
Li1 0.00028 0.00126 -0.00004
Li2 -0.00050 -0.00040 0.00051
Li3 0.00852 -0.00480 -0.00224
Li4 -0.00077 -0.00022 0.00135
Li5 0.00053 -0.00023 0.00106
Li6 -0.00041 -0.00234 -0.00025
O1 -0.00046 -0.00167 -0.00047
O2 -0.00008 0.00027 -0.00108
O3 -0.00084 0.00092 -0.00135
O4 -0.00279 0.00238 0.00083
O5 -0.00083 -0.00139 -0.00208
O6 0.03168 -0.00941 -0.00620
O7 0.00095 0.00078 -0.00235
O8 0.00012 -0.00072 -0.00145
O9 0.00023 0.00017 0.00103
O10 -0.00191 -0.00079 -0.00002
O11 0.00042 -0.00277 -0.00014
O12 -0.00119 0.00044 0.00337
O13 -0.00031 -0.00068 0.00002
O14 0.00022 -0.00104 -0.00029
O15 0.00006 -0.00077 -0.00263
O16 0.00078 0.00153 0.00058
O17 0.00435 -0.01230 0.00318
O18 0.00041 0.00084 0.00074
O19 0.00324 -0.00011 0.00309
O20 -0.00211 -0.00110 -0.00137
O21 -0.00036 -0.00010 -0.00144
O22 0.00119 -0.00011 -0.00261
O23 0.01231 -0.02149 -0.00506
O24 -0.00196 -0.00325 -0.00154
O25 0.01616 0.00136 0.00222
O26 0.00274 0.00456 -0.00794
O27 -0.00092 0.00079 -0.00079
O28 -0.00012 -0.00033 -0.00036
Na1 -0.00012 0.00117 0.00122
Cr1 -0.00176 0.00027 0.00168
Cr2 -0.01253 -0.00713 -0.00475
Cr3 -0.00104 0.01969 -0.01521
Cr4 0.00347 0.00263 -0.00235
Cr5 0.00961 -0.00124 -0.01716
Cr6 0.00322 -0.00232 0.00195
Cr7 0.01403 0.02854 0.02527
Cr8 -0.00033 0.00184 0.00099
Cu1 -0.08320 0.00728 0.03211

Cu1 moved by -0.01500 0.00000 0.00000; energy -52326.893452
Li1 -0.00171 0.00015 0.00164
Li2 -0.00024 -0.00068 -0.00128
Li3 -0.00495 0.00311 0.00181
Li4 -0.00011 0.00009 -0.00124
Li5 0.00082 -0.00031 0.00008
Li6 0.00100 0.00135 -0.00058
O1 0.00016 0.00109 0.00057
O2 0.00077 -0.00145 0.00100
O3 0.00101 -0.00096 -0.00033
O4 0.00363 0.00163 0.00039
O5 0.00753 -0.00167 -0.00110
O6 -0.03099 0.00633 0.00118
O7 -0.00037 -0.00120 0.00043
O8 0.00129 0.00011 -0.00212
O9 0.00161 -0.00027 -0.00023
O10 -0.00128 -0.00101 -0.00106
O11 0.00183 0.00065 0.00031
O12 0.00070 0.00106 0.00039
O13 0.00122 -0.00261 0.00227
O14 0.00021 0.00274 0.00090
O15 0.00025 -0.00257 -0.00124
O16 0.00196 -0.00233 0.00138
O17 -0.00747 0.01247 -0.00221
O18 0.00093 0.00159 -0.00166
O19 -0.00162 0.00018 0.00191
O20 0.00076 -0.00087 -0.00046
O21 0.00060 -0.00051 -0.00198
O22 -0.00056 0.00111 0.00264
O23 -0.01252 0.01907 0.00565
O24 0.00323 0.00062 0.00161
O25 -0.01688 -0.00185 0.00054
O26 -0.00627 -0.00451 0.00927
O27 0.00001 0.00015 0.00110
O28 -0.00029 0.00171 0.00096
Na1 -0.00054 0.00123 0.00005
Cr1 -0.00059 0.00548 -0.00144
Cr2 0.00993 0.00821 0.00846
Cr3 -0.00175 -0.01892 0.01415
Cr4 -0.00258 0.00016 -0.00345
Cr5 -0.01316 0.00350 0.01461
Cr6 -0.00363 -0.00124 0.00163
Cr7 -0.01818 -0.02303 -0.02120
Cr8 0.00500 -0.00495 -0.00034
Cu1 0.08124 -0.00285 -0.03297

Cu1 moved by -0.00012 0.01500 0.00000; energy -52326.893036
Li1 -0.00092 0.00089 0.00021
Li2 -0.00068 -0.00049 0.00050
Li3 -0.00188 -0.00095 -0.00079
Li4 -0.00067 -0.00006 0.00045
Li5 0.00088 -0.00006 0.00092
Li6 -0.00226 0.00554 -0.00181
O1 0.00037 -0.00032 -0.00059
O2 -0.00012 0.00044 -0.00097
O3 -0.00027 -0.00072 0.00151
O4 0.00048 0.00245 0.00065
O5 0.00427 -0.00210 -0.00205
O6 -0.02308 0.01091 0.00019
O7 -0.00005 -0.00089 0.00003
O8 0.00057 -0.00172 -0.00308
O9 0.00019 0.00054 0.00324
O10 0.00245 -0.00102 0.00167
O11 0.00025 0.00012 -0.00167
O12 0.00042 0.00048 0.00097
O13 0.00068 -0.00181 0.00125
O14 0.00038 -0.00035 -0.00034
O15 0.00066 -0.00253 -0.00247
O16 0.00172 -0.00146 0.00240
O17 -0.00399 0.03320 -0.00187
O18 -0.00035 -0.00076 -0.00065
O19 -0.00424 -0.00143 0.00247
O20 0.00154 0.00034 0.00130
O21 0.00123 -0.00047 -0.00261
O22 -0.00036 0.00058 0.00035
O23 -0.00241 -0.00221 -0.00121
O24 0.00145 -0.00247 -0.00003
O25 0.02079 0.01099 -0.00103
O26 -0.01674 0.03016 -0.01285
O27 -0.00105 0.00255 0.00005
O28 -0.00030 0.00071 0.00037
Na1 -0.00028 0.00111 0.00121
Cr1 0.00065 0.00433 -0.00059
Cr2 0.00790 0.02364 0.02125
Cr3 0.00871 0.02697 -0.02117
Cr4 0.00076 0.00177 -0.00211
Cr5 -0.01663 -0.00122 0.02157
Cr6 -0.00448 -0.00239 -0.00005
Cr7 0.00370 0.00479 0.00814
Cr8 0.01333 0.00107 -0.02486
Cu1 0.00737 -0.13816 0.01213

Cu1 moved by 0.00012 -0.01500 0.00000; energy -52326.893004
Li1 -0.00044 0.00055 0.00135
Li2 -0.00007 -0.00050 -0.00120
Li3 0.00544 -0.00063 0.00036
Li4 -0.00023 -0.00015 -0.00026
Li5 0.00049 -0.00053 0.00025
Li6 0.00271 -0.00638 0.00093
O1 -0.00067 -0.00037 0.00059
O2 0.00082 -0.00167 0.00088
O3 0.00044 0.00066 -0.00322
O4 0.00034 0.00156 0.00055
O5 0.00189 -0.00090 -0.00120
O6 0.02474 -0.01446 -0.00600
O7 0.00070 0.00043 -0.00205
O8 0.00085 0.00112 -0.00044
O9 0.00161 -0.00073 -0.00259
O10 -0.00533 -0.00076 -0.00262
O11 0.00193 -0.00250 0.00206
O12 -0.00093 0.00102 0.00279
O13 0.00022 -0.00149 0.00100
O14 0.00008 0.00183 0.00090
O15 -0.00035 -0.00080 -0.00141
O16 0.00101 0.00069 -0.00047
O17 -0.00025 -0.03144 0.00419
O18 0.00176 0.00320 -0.00025
O19 0.00605 0.00150 0.00254
O20 -0.00283 -0.00223 -0.00302
O21 -0.00096 -0.00016 -0.00086
O22 0.00111 0.00043 -0.00057
O23 -0.00103 -0.00038 0.00011
O24 -0.00014 -0.00019 0.00005
O25 -0.02294 -0.01218 0.00462
O26 0.01319 -0.02753 0.01093
O27 0.00006 -0.00141 0.00019
O28 -0.00010 0.00069 0.00022
Na1 -0.00039 0.00135 0.00009
Cr1 -0.00306 0.00143 0.00087
Cr2 -0.01063 -0.02271 -0.01776
Cr3 -0.01179 -0.02636 0.02047
Cr4 0.00012 0.00101 -0.00365
Cr5 0.01317 0.00352 -0.02393
Cr6 0.00387 -0.00123 0.00358
Cr7 -0.00768 0.00048 -0.00424
Cr8 -0.00863 -0.00418 0.02521
Cu1 -0.00416 0.14039 -0.00898

Cu1 moved by -0.00032 -0.00604 0.01373; energy -52326.893201
Li1 -0.00044 0.00050 0.00071
Li2 -0.00050 0.00026 -0.00015
Li3 0.00214 -0.00046 -0.00194
Li4 -0.00042 -0.00072 0.00092
Li5 0.00099 -0.00115 0.00114
Li6 0.00167 -0.00405 -0.00277
O1 0.00060 -0.00051 0.00051
O2 0.00081 -0.00117 0.00011
O3 0.00053 0.00071 -0.00256
O4 0.00014 0.00184 0.00086
O5 0.00456 -0.00255 -0.00218
O6 -0.00740 -0.00804 0.00334
O7 0.00019 -0.00215 -0.00050
O8 0.00074 0.00148 -0.00086
O9 0.00128 -0.00179 -0.00237
O10 -0.00131 -0.00036 -0.00181
O11 0.00085 -0.00314 0.00108
O12 0.00030 0.00097 0.00084
O13 0.00074 -0.00234 0.00161
O14 0.00075 0.00264 -0.00044
O15 -0.00062 0.00014 -0.00217
O16 0.00369 -0.00337 0.00112
O17 -0.00192 0.00169 0.00556
O18 0.00232 0.00324 -0.00282
O19 0.00573 0.00141 0.00262
O20 -0.00174 -0.00065 -0.00096
O21 -0.00123 -0.00002 -0.00156
O22 -0.00060 -0.00017 0.00024
O23 -0.00061 -0.01075 -0.00445
O24 0.00479 -0.00366 0.00030
O25 -0.02610 -0.01479 0.00948
O26 0.01625 -0.02614 0.01011
O27 -0.00018 0.00109 -0.00104
O28 -0.00056 0.00196 0.00071
Na1 -0.00013 0.00179 0.00088
Cr1 -0.00256 -0.00032 0.00158
Cr2 -0.00177 0.01604 0.00991
Cr3 -0.00970 -0.02399 0.01816
Cr4 -0.00074 0.00003 -0.00288
Cr5 -0.01164 0.00913 0.00744
Cr6 0.00182 -0.00241 0.00210
Cr7 0.00517 0.01710 0.00844
Cr8 -0.01685 -0.01312 0.03771
Cu1 0.03093 0.06578 -0.09597

Cu1 moved by 0.00032 0.00604 -0.01373; energy -52326.893164
Li1 -0.00094 0.00092 0.00083
Li2 -0.00027 -0.00122 -0.00053
Li3 0.00134 -0.00111 0.00149
Li4 -0.00047 0.00049 -0.00069
Li5 0.00040 0.00055 0.00009
Li6 -0.00116 0.00309 0.00191
O1 -0.00091 -0.00023 -0.00049
O2 -0.00011 -0.00002 -0.00023
O3 -0.00036 -0.00076 0.00088
O4 0.00069 0.00219 0.00035
O5 0.00191 -0.00046 -0.00100
O6 0.00753 0.00596 -0.00764
O7 0.00041 0.00173 -0.00136
O8 0.00067 -0.00208 -0.00274
O9 0.00054 0.00163 0.00313
O10 -0.00145 -0.00139 0.00090
O11 0.00134 0.00076 -0.00070
O12 -0.00079 0.00052 0.00290
O13 0.00017 -0.00098 0.00065
O14 -0.00036 -0.00142 0.00085
O15 0.00092 -0.00345 -0.00174
O16 -0.00096 0.00266 0.00075
O17 -0.00113 -0.00194 -0.00478
O18 -0.00102 -0.00080 0.00192
O19 -0.00405 -0.00134 0.00235
O20 0.00045 -0.00123 -0.00076
O21 0.00150 -0.00061 -0.00191
O22 0.00132 0.00116 -0.00044
O23 -0.00251 0.00824 0.00332
O24 -0.00346 0.00102 -0.00020
O25 0.02412 0.01342 -0.00666
O26 -0.01979 0.03138 -0.01388
O27 -0.00096 0.00020 0.00109
O28 0.00016 -0.00055 -0.00011
Na1 -0.00053 0.00065 0.00044
Cr1 0.00022 0.00602 -0.00124
Cr2 -0.00070 -0.01510 -0.00632
Cr3 0.00670 0.02457 -0.01903
Cr4 0.00161 0.00277 -0.00286
Cr5 0.00806 -0.00671 -0.01011
Cr6 -0.00249 -0.00119 0.00141
Cr7 -0.00930 -0.01165 -0.00458
Cr8 0.02169 0.01030 -0.03727
Cu1 -0.02807 -0.06600 0.10201
```

The force constants are Φ(iα, jβ) = −ΔF(jβ)/Δu(iα), with the forces at rest taken off. In the first cell the force on Li1 changes by -0.05023 eV/Å along its shift, so its spring that way is 0.05023/0.015 = 3.348 eV/Å² from this one sense. The two senses are averaged, and symmetry supplies the other atoms.

An exact Φ is symmetric, and each row sums to zero over the atoms, since moving the whole crystal costs nothing. The raw one is asymmetric by 0.0012 eV/Å² in root mean square and 0.016 at most, and its sums miss zero by up to 0.00082. Both faults were taken out. That repair, weighted by the masses and applied to a mode's eigenvector, measures the mode's noise, which is taken as no less than the root-mean-square asymmetry divided by the mode's mean mass, weighted by the squared displacements. For the lowest mode its size is 0.000148 eV/Å²/amu, which is worth 521.47 × √0.000148 = 6.3 cm⁻¹. A mode whose frequency is under its own noise can't be told from zero.

Each site's own block of Φ gives the springs that hold it when all other atoms stand still, and the frequencies at which it would rattle alone:

| Site | Atoms | Principal springs (eV/Å²) | Lone frequencies (cm⁻¹) |
| --- | --- | --- | --- |
| Li1 | 1 | 2.16 3.33 4.22 | 291 361 406 |
| Li2 | 1 | 2.36 2.88 3.83 | 304 336 387 |
| Li3 | 1 | 2.03 2.80 4.11 | 282 331 401 |
| Li4 | 1 | 2.52 2.97 3.42 | 314 341 366 |
| Li5 | 1 | 2.40 3.01 3.99 | 307 343 395 |
| Li6 | 1 | 1.56 3.24 4.14 | 247 357 403 |
| O1 | 1 | 4.30 4.60 47.22 | 270 280 896 |
| O2 | 1 | 4.70 5.32 43.51 | 283 301 860 |
| O3 | 1 | 4.04 6.39 41.21 | 262 330 837 |
| O4 | 1 | 3.74 4.78 45.57 | 252 285 880 |
| O5 | 1 | 3.85 6.75 35.87 | 256 339 781 |
| O6 | 1 | 5.13 7.41 35.65 | 295 355 778 |
| O7 | 1 | 3.70 6.14 41.19 | 251 323 837 |
| O8 | 1 | 3.79 6.86 42.00 | 254 341 845 |
| O9 | 1 | 4.66 5.42 41.85 | 281 303 843 |
| O10 | 1 | 4.02 9.42 36.17 | 261 400 784 |
| O11 | 1 | 3.94 4.71 45.30 | 259 283 877 |
| O12 | 1 | 3.76 6.35 41.83 | 253 329 843 |
| O13 | 1 | 4.41 6.35 44.36 | 274 329 868 |
| O14 | 1 | 3.68 4.67 44.63 | 250 282 871 |
| O15 | 1 | 3.84 4.72 44.99 | 256 283 874 |
| O16 | 1 | 4.65 6.08 42.34 | 281 322 848 |
| O17 | 1 | 4.05 7.81 37.89 | 263 364 803 |
| O18 | 1 | 3.53 4.60 45.63 | 245 280 881 |
| O19 | 1 | 3.96 8.14 37.23 | 260 372 796 |
| O20 | 1 | 4.58 5.72 43.72 | 279 312 862 |
| O21 | 1 | 3.77 7.13 43.72 | 253 348 862 |
| O22 | 1 | 3.95 6.42 41.39 | 259 330 839 |
| O23 | 1 | 4.86 6.12 38.28 | 287 322 807 |
| O24 | 1 | 4.27 11.16 32.48 | 269 436 743 |
| O25 | 1 | 4.61 4.98 40.04 | 280 291 825 |
| O26 | 1 | 3.95 7.36 38.00 | 259 354 804 |
| O27 | 1 | 4.67 5.56 43.13 | 282 307 856 |
| O28 | 1 | 3.68 4.61 46.22 | 250 280 886 |
| Na1 | 1 | 2.11 4.43 7.04 | 158 229 289 |
| Cr1 | 1 | 45.90 67.36 69.53 | 490 594 603 |
| Cr2 | 1 | 42.67 62.45 68.09 | 472 571 597 |
| Cr3 | 1 | 45.08 64.81 66.86 | 486 582 591 |
| Cr4 | 1 | 46.06 68.36 69.77 | 491 598 604 |
| Cr5 | 1 | 47.28 63.64 67.62 | 497 577 595 |
| Cr6 | 1 | 47.07 68.19 69.43 | 496 597 603 |
| Cr7 | 1 | 45.30 64.14 67.88 | 487 579 596 |
| Cr8 | 1 | 45.99 63.29 68.44 | 490 575 598 |
| Cu1 | 1 | 3.80 8.30 9.51 | 127 188 202 |

### The modes

Dividing Φ by the square roots of the two masses gives the dynamical matrix, whose eigenvalues are the squared frequencies. Three are the crystal's rigid translations, which leaves 129 optical modes. The matrix was first split by the point group's representations, so that each mode has a label however close two frequencies lie. By symmetry the optical modes are 129A, allowed in both Raman and infrared spectra.

For the highest mode the eigenvalue is 4.0548 eV/Å²/amu, and 521.47 × √4.0548 = 1050.1 cm⁻¹. These are transverse frequencies, without the field of a long polar wave. The number of atoms that take part is the inverse of the sum of the squares of their shares of the kinetic energy.

| Mode | cm⁻¹ | THz | Symmetry | Allowed in | Atoms taking part | Kinetic energy and motion |
| --- | --- | --- | --- | --- | --- | --- |
| 1 | 40.6 | 1.22 | A | Raman and infrared | 13.8 | O 58%, Cr 31% |
| 2 | 42.9 | 1.29 | A | Raman and infrared | 21.2 | O 63%, Cr 31% |
| 3 | 53.6 | 1.61 | A | Raman and infrared | 17.3 | O 61%, Cr 32% |
| 4 | 55.9 | 1.68 | A | Raman and infrared | 20.5 | O 67%, Cr 28% |
| 5 | 58.2 | 1.74 | A | Raman and infrared | 17.1 | O 74%, Cr 20%; bends Cr₂O₇ groups |
| 6 | 60.9 | 1.83 | A | Raman and infrared | 10.7 | O 64%, Cr 30% |
| 7 | 63.4 | 1.90 | A | Raman and infrared | 18.1 | O 54%, Cr 38%; shifts Cr₂O₇ groups |
| 8 | 66.4 | 1.99 | A | Raman and infrared | 13.7 | O 70%, Cr 28% |
| 9 | 67.4 | 2.02 | A | Raman and infrared | 19.9 | O 68%, Cr 26% |
| 10 | 77.1 | 2.31 | A | Raman and infrared | 15.2 | O 74%, Cr 22% |
| 11 | 82.7 | 2.48 | A | Raman and infrared | 20.8 | O 84%; bends Cr₂O₇ groups |
| 12 | 89.4 | 2.68 | A | Raman and infrared | 23.8 | O 83%; bends Cr₂O₇ groups |
| 13 | 97.7 | 2.93 | A | Raman and infrared | 22.2 | O 56%, Cr 31% |
| 14 | 101.2 | 3.03 | A | Raman and infrared | 21.6 | O 69%, Cr 24% |
| 15 | 108.1 | 3.24 | A | Raman and infrared | 14.2 | O 52%, Cu 22%, Cr 20% |
| 16 | 109.9 | 3.30 | A | Raman and infrared | 17.5 | O 71%, Cr 17% |
| 17 | 115.0 | 3.45 | A | Raman and infrared | 19.2 | O 68%, Cr 19% |
| 18 | 115.4 | 3.46 | A | Raman and infrared | 12.7 | O 57%, Cr 27% |
| 19 | 118.9 | 3.56 | A | Raman and infrared | 16.6 | O 69%; turns Cr₂O₇ groups |
| 20 | 125.5 | 3.76 | A | Raman and infrared | 16.2 | O 63%, Cr 20%, Cu 15%; turns Cr₂O₇ groups |
| 21 | 128.1 | 3.84 | A | Raman and infrared | 26.0 | O 65%, Cr 28% |
| 22 | 131.9 | 3.95 | A | Raman and infrared | 12.1 | O 52%, Na 23%, Cr 20% |
| 23 | 134.9 | 4.05 | A | Raman and infrared | 17.2 | O 71%, Cr 20%; turns Cr₂O₇ groups |
| 24 | 136.1 | 4.08 | A | Raman and infrared | 16.8 | O 56%, Cr 20% |
| 25 | 141.4 | 4.24 | A | Raman and infrared | 26.3 | O 64%, Cr 20% |
| 26 | 141.9 | 4.26 | A | Raman and infrared | 20.8 | O 62%, Cr 19% |
| 27 | 143.8 | 4.31 | A | Raman and infrared | 21.2 | O 60%, Cr 30% |
| 28 | 151.2 | 4.53 | A | Raman and infrared | 21.6 | O 62%, Cr 25% |
| 29 | 154.8 | 4.64 | A | Raman and infrared | 19.6 | O 74%, Cr 16%; bends Cr₂O₇ groups |
| 30 | 159.2 | 4.77 | A | Raman and infrared | 17.2 | O 70%, Cr 19% |
| 31 | 160.7 | 4.82 | A | Raman and infrared | 19.2 | O 73%, Cr 20% |
| 32 | 176.4 | 5.29 | A | Raman and infrared | 21.0 | O 62%, Cr 22% |
| 33 | 178.2 | 5.34 | A | Raman and infrared | 24.3 | O 66%, Cr 20% |
| 34 | 179.8 | 5.39 | A | Raman and infrared | 20.9 | O 69% |
| 35 | 200.0 | 5.99 | A | Raman and infrared | 24.9 | O 53%, Cr 29% |
| 36 | 214.0 | 6.42 | A | Raman and infrared | 25.5 | O 57%, Cr 18%; bends Cr₂O₇ groups |
| 37 | 219.0 | 6.56 | A | Raman and infrared | 20.4 | O 53%, Li 19%, Cr 16% |
| 38 | 222.5 | 6.67 | A | Raman and infrared | 18.2 | O 51%, Cr 15% |
| 39 | 228.8 | 6.86 | A | Raman and infrared | 11.5 | O 77%, Cr 16%; bends Cr₂O₇ groups |
| 40 | 233.2 | 6.99 | A | Raman and infrared | 14.1 | O 66%, Li 22%; bends Cr₂O₇ groups |
| 41 | 236.5 | 7.09 | A | Raman and infrared | 13.5 | O 62%, Li 22%; bends Cr₂O₇ groups |
| 42 | 238.8 | 7.16 | A | Raman and infrared | 21.3 | O 69%; bends Cr₂O₇ groups |
| 43 | 244.2 | 7.32 | A | Raman and infrared | 23.5 | O 68%, Cr 18%; bends Cr₂O₇ groups |
| 44 | 245.2 | 7.35 | A | Raman and infrared | 7.8 | O 44%, Li 31% |
| 45 | 248.3 | 7.44 | A | Raman and infrared | 21.0 | O 61%, Li 17%; bends Cr₂O₇ groups |
| 46 | 258.2 | 7.74 | A | Raman and infrared | 13.8 | O 59%, Li 25%, Cr 15%; bends Cr₂O₇ groups |
| 47 | 259.7 | 7.79 | A | Raman and infrared | 13.6 | O 56%, Li 27% |
| 48 | 267.0 | 8.01 | A | Raman and infrared | 11.6 | O 53%, Li 40% |
| 49 | 275.7 | 8.26 | A | Raman and infrared | 13.7 | O 41%, Li 40% |
| 50 | 279.2 | 8.37 | A | Raman and infrared | 19.1 | O 58%, Li 21%; bends Cr₂O₇ groups |
| 51 | 281.0 | 8.42 | A | Raman and infrared | 12.0 | O 50%, Li 28% |
| 52 | 284.6 | 8.53 | A | Raman and infrared | 10.3 | Li 45%, O 32% |
| 53 | 289.5 | 8.68 | A | Raman and infrared | 15.6 | Li 43%, O 43% |
| 54 | 299.1 | 8.97 | A | Raman and infrared | 6.3 | Li 62%, O 27% |
| 55 | 304.4 | 9.12 | A | Raman and infrared | 6.5 | Li 51%, O 27%, Na 16% |
| 56 | 307.9 | 9.23 | A | Raman and infrared | 5.2 | Li 67%, O 27% |
| 57 | 314.2 | 9.42 | A | Raman and infrared | 5.0 | Li 53%, O 28% |
| 58 | 324.9 | 9.74 | A | Raman and infrared | 13.6 | O 58%, Li 37%; bends Cr₂O₇ groups |
| 59 | 330.8 | 9.92 | A | Raman and infrared | 13.5 | O 47%, Li 44% |
| 60 | 335.0 | 10.04 | A | Raman and infrared | 9.0 | O 80%; bends Cr₂O₇ groups |
| 61 | 335.6 | 10.06 | A | Raman and infrared | 7.7 | O 86%; bends Cr₂O₇ groups |
| 62 | 339.7 | 10.19 | A | Raman and infrared | 18.8 | O 62%, Li 25%; bends Cr₂O₇ groups |
| 63 | 341.3 | 10.23 | A | Raman and infrared | 16.2 | O 67%, Li 25%; bends Cr₂O₇ groups |
| 64 | 341.9 | 10.25 | A | Raman and infrared | 21.9 | O 61%, Li 25%; bends Cr₂O₇ groups |
| 65 | 346.6 | 10.39 | A | Raman and infrared | 22.3 | O 58%, Li 33%; bends Cr₂O₇ groups |
| 66 | 351.8 | 10.55 | A | Raman and infrared | 18.4 | O 56%, Li 35%; bends Cr₂O₇ groups |
| 67 | 354.1 | 10.62 | A | Raman and infrared | 19.6 | O 51%, Li 41%; bends Cr₂O₇ groups |
| 68 | 360.5 | 10.81 | A | Raman and infrared | 22.7 | O 55%, Li 30%; bends Cr₂O₇ groups |
| 69 | 363.3 | 10.89 | A | Raman and infrared | 22.0 | O 67%, Li 23%; bends Cr₂O₇ groups |
| 70 | 364.3 | 10.92 | A | Raman and infrared | 22.4 | O 61%, Li 27%; bends Cr₂O₇ groups |
| 71 | 368.3 | 11.04 | A | Raman and infrared | 25.2 | O 64%, Li 27%; bends Cr₂O₇ groups |
| 72 | 371.1 | 11.13 | A | Raman and infrared | 16.9 | O 78%; bends Cr₂O₇ groups |
| 73 | 374.6 | 11.23 | A | Raman and infrared | 21.8 | O 67%, Li 18%, Cr 15%; bends Cr₂O₇ groups |
| 74 | 376.2 | 11.28 | A | Raman and infrared | 17.0 | O 53%, Li 39%; bends Cr₂O₇ groups |
| 75 | 378.6 | 11.35 | A | Raman and infrared | 15.7 | O 76%; bends Cr₂O₇ groups |
| 76 | 382.2 | 11.46 | A | Raman and infrared | 22.5 | O 64%, Li 27%; bends Cr₂O₇ groups |
| 77 | 383.0 | 11.48 | A | Raman and infrared | 15.9 | O 50%, Li 41%; bends Cr₂O₇ groups |
| 78 | 385.3 | 11.55 | A | Raman and infrared | 22.7 | O 69%, Li 18%; bends Cr₂O₇ groups |
| 79 | 386.3 | 11.58 | A | Raman and infrared | 22.3 | O 71%, Li 19%; bends Cr₂O₇ groups |
| 80 | 388.7 | 11.65 | A | Raman and infrared | 18.0 | O 56%, Li 32%; bends Cr₂O₇ groups |
| 81 | 389.1 | 11.67 | A | Raman and infrared | 26.4 | O 68%, Li 19%; bends Cr₂O₇ groups |
| 82 | 392.8 | 11.78 | A | Raman and infrared | 23.5 | O 69%, Li 17%; bends Cr₂O₇ groups |
| 83 | 397.6 | 11.92 | A | Raman and infrared | 24.8 | O 71%, Li 16%; bends Cr₂O₇ groups |
| 84 | 398.2 | 11.94 | A | Raman and infrared | 21.4 | O 74%; bends Cr₂O₇ groups |
| 85 | 400.3 | 12.00 | A | Raman and infrared | 23.1 | O 68%, Li 23%; bends Cr₂O₇ groups |
| 86 | 402.4 | 12.06 | A | Raman and infrared | 19.1 | O 62%, Li 25%; bends Cr₂O₇ groups |
| 87 | 406.0 | 12.17 | A | Raman and infrared | 18.5 | O 75%; bends Cr₂O₇ groups |
| 88 | 408.0 | 12.23 | A | Raman and infrared | 17.2 | O 57%, Li 33%; bends Cr₂O₇ groups |
| 89 | 414.7 | 12.43 | A | Raman and infrared | 21.6 | O 62%, Li 25%; bends Cr₂O₇ groups |
| 90 | 417.6 | 12.52 | A | Raman and infrared | 18.8 | O 63%, Li 26%; bends Cr₂O₇ groups |
| 91 | 422.1 | 12.65 | A | Raman and infrared | 13.8 | O 60%, Li 33%; bends Cr₂O₇ groups |
| 92 | 425.6 | 12.76 | A | Raman and infrared | 18.2 | O 62%, Li 28%; bends Cr₂O₇ groups |
| 93 | 427.9 | 12.83 | A | Raman and infrared | 8.4 | O 75%; bends Cr₂O₇ groups |
| 94 | 434.2 | 13.02 | A | Raman and infrared | 10.6 | O 66%, Li 24%; bends Cr₂O₇ groups |
| 95 | 436.5 | 13.09 | A | Raman and infrared | 13.1 | O 53%, Li 39%; bends Cr₂O₇ groups |
| 96 | 439.2 | 13.17 | A | Raman and infrared | 10.4 | O 57%, Li 37%; bends Cr₂O₇ groups |
| 97 | 448.1 | 13.43 | A | Raman and infrared | 10.7 | O 48%, Li 46% |
| 98 | 531.3 | 15.93 | A | Raman and infrared | 5.9 | Cr 56%, O 41%; stretches Cr–O symmetrically |
| 99 | 546.5 | 16.38 | A | Raman and infrared | 5.4 | Cr 53%, O 44%; stretches Cr–O symmetrically |
| 100 | 561.2 | 16.83 | A | Raman and infrared | 5.8 | O 50%, Cr 49%; stretches Cr–O symmetrically |
| 101 | 573.2 | 17.18 | A | Raman and infrared | 5.1 | O 55%, Cr 44%; stretches Cr–O symmetrically |
| 102 | 780.7 | 23.40 | A | Raman and infrared | 2.9 | O 79%, Cr 21%; stretches Cr–O out of phase |
| 103 | 807.2 | 24.20 | A | Raman and infrared | 4.0 | O 78%, Cr 21%; stretches Cr–O out of phase |
| 104 | 827.4 | 24.81 | A | Raman and infrared | 3.2 | O 78%, Cr 21%; stretches Cr–O out of phase |
| 105 | 836.1 | 25.07 | A | Raman and infrared | 4.6 | O 78%, Cr 21%; stretches Cr–O out of phase |
| 106 | 880.1 | 26.39 | A | Raman and infrared | 2.9 | O 80%, Cr 20%; stretches Cr–O |
| 107 | 898.5 | 26.94 | A | Raman and infrared | 4.4 | O 79%, Cr 21%; stretches Cr–O |
| 108 | 923.1 | 27.67 | A | Raman and infrared | 5.6 | O 86%; stretches Cr–O |
| 109 | 924.8 | 27.73 | A | Raman and infrared | 6.0 | O 89%; stretches Cr–O |
| 110 | 937.0 | 28.09 | A | Raman and infrared | 8.1 | O 80%, Cr 19%; stretches Cr–O |
| 111 | 939.0 | 28.15 | A | Raman and infrared | 7.8 | O 79%, Cr 21%; stretches Cr–O |
| 112 | 946.9 | 28.39 | A | Raman and infrared | 6.7 | O 78%, Cr 21%; stretches Cr–O |
| 113 | 951.9 | 28.54 | A | Raman and infrared | 8.8 | O 72%, Cr 28%; stretches Cr–O |
| 114 | 959.9 | 28.78 | A | Raman and infrared | 11.7 | O 78%, Cr 22%; stretches Cr–O |
| 115 | 964.7 | 28.92 | A | Raman and infrared | 11.2 | O 77%, Cr 23%; stretches Cr–O |
| 116 | 967.0 | 28.99 | A | Raman and infrared | 13.7 | O 72%, Cr 28%; stretches Cr–O out of phase |
| 117 | 972.7 | 29.16 | A | Raman and infrared | 10.5 | O 82%, Cr 18%; stretches Cr–O |
| 118 | 975.4 | 29.24 | A | Raman and infrared | 6.2 | O 74%, Cr 25%; stretches Cr–O |
| 119 | 980.0 | 29.38 | A | Raman and infrared | 14.1 | O 84%, Cr 16%; stretches Cr–O |
| 120 | 987.7 | 29.61 | A | Raman and infrared | 12.8 | O 70%, Cr 29%; stretches Cr–O out of phase |
| 121 | 990.4 | 29.69 | A | Raman and infrared | 13.6 | O 75%, Cr 25%; stretches Cr–O |
| 122 | 995.7 | 29.85 | A | Raman and infrared | 7.4 | O 73%, Cr 27%; stretches Cr–O out of phase |
| 123 | 1001.7 | 30.03 | A | Raman and infrared | 15.3 | O 72%, Cr 28%; stretches Cr–O out of phase |
| 124 | 1006.4 | 30.17 | A | Raman and infrared | 18.6 | O 71%, Cr 29%; stretches Cr–O out of phase |
| 125 | 1008.3 | 30.23 | A | Raman and infrared | 7.4 | O 71%, Cr 29%; stretches Cr–O out of phase |
| 126 | 1014.6 | 30.42 | A | Raman and infrared | 7.3 | O 71%, Cr 29%; stretches Cr–O out of phase |
| 127 | 1034.9 | 31.03 | A | Raman and infrared | 10.5 | O 71%, Cr 29%; stretches Cr–O out of phase |
| 128 | 1045.4 | 31.34 | A | Raman and infrared | 13.2 | O 69%, Cr 31%; stretches Cr–O out of phase |
| 129 | 1050.1 | 31.48 | A | Raman and infrared | 24.0 | O 70%, Cr 30%; stretches Cr–O out of phase |

The eigenvectors of the lowest and highest modes follow, weighted by mass and of unit length, with one partner of any degenerate set:

| Atom | 41 cm⁻¹ (A) | 43 cm⁻¹ (A) | 54 cm⁻¹ (A) | 1045 cm⁻¹ (A) | 1050 cm⁻¹ (A) |
| --- | --- | --- | --- | --- | --- |
| Li1 | -0.041 -0.026 -0.023 | 0.029 0.030 0.033 | -0.032 -0.003 -0.010 | -0.005 0.007 0.006 | 0.000 -0.001 -0.004 |
| Li2 | 0.017 -0.033 0.021 | 0.045 0.004 0.000 | 0.022 -0.039 0.013 | 0.003 0.010 0.001 | 0.005 0.005 0.001 |
| Li3 | 0.007 -0.012 -0.009 | 0.023 0.028 0.011 | 0.030 -0.015 0.011 | 0.003 -0.002 -0.008 | 0.008 -0.011 0.000 |
| Li4 | 0.062 -0.024 0.031 | 0.023 -0.020 0.003 | -0.002 -0.043 0.004 | 0.010 0.018 -0.001 | -0.004 -0.005 0.000 |
| Li5 | 0.004 0.013 0.001 | -0.064 0.040 -0.021 | -0.063 0.016 -0.034 | -0.005 -0.008 0.001 | 0.003 0.005 0.004 |
| Li6 | 0.014 0.020 0.024 | -0.038 0.006 -0.015 | -0.047 -0.024 -0.027 | 0.001 0.003 0.007 | -0.002 0.006 0.004 |
| O1 | -0.096 -0.034 0.036 | -0.194 -0.097 -0.052 | 0.225 0.120 0.020 | -0.019 -0.277 -0.163 | 0.011 0.109 0.081 |
| O2 | -0.173 -0.096 -0.083 | 0.106 -0.033 -0.014 | -0.009 -0.066 -0.019 | -0.072 0.139 -0.099 | 0.048 -0.084 0.086 |
| O3 | -0.168 -0.090 -0.066 | 0.009 0.012 0.016 | -0.073 -0.042 -0.004 | -0.009 0.012 0.012 | -0.086 -0.015 0.149 |
| O4 | -0.031 0.037 0.012 | -0.016 0.136 0.055 | -0.049 -0.040 -0.081 | 0.026 0.204 -0.099 | 0.006 0.037 -0.039 |
| O5 | 0.089 -0.177 -0.045 | -0.001 -0.309 -0.034 | 0.096 0.309 -0.076 | 0.029 -0.014 0.009 | 0.005 -0.005 0.015 |
| O6 | 0.015 -0.006 0.029 | 0.052 -0.009 -0.027 | 0.058 -0.072 0.035 | -0.023 -0.034 -0.015 | -0.012 -0.003 -0.023 |
| O7 | 0.051 -0.024 0.036 | 0.060 -0.027 -0.010 | 0.093 -0.091 0.041 | -0.015 -0.021 0.017 | 0.086 -0.018 -0.163 |
| O8 | -0.282 0.161 -0.099 | 0.026 0.001 0.002 | -0.082 0.039 -0.048 | -0.021 0.025 0.048 | -0.089 0.044 0.173 |
| O9 | -0.074 0.075 -0.023 | 0.063 -0.039 0.040 | -0.033 0.014 -0.028 | 0.015 0.020 0.006 | 0.082 0.135 0.108 |
| O10 | 0.040 0.077 -0.004 | -0.167 0.082 0.133 | -0.181 -0.015 0.125 | 0.006 0.021 -0.003 | -0.016 -0.007 -0.021 |
| O11 | 0.099 -0.131 0.013 | 0.179 -0.090 0.047 | -0.188 0.088 -0.016 | -0.002 -0.048 0.025 | -0.011 -0.219 0.145 |
| O12 | 0.010 -0.008 -0.024 | 0.123 0.089 0.063 | 0.079 0.035 0.023 | 0.015 -0.024 -0.013 | 0.087 0.038 -0.176 |
| O13 | 0.057 0.049 0.016 | 0.000 0.154 0.114 | 0.063 0.031 0.015 | 0.124 -0.156 0.126 | -0.101 0.116 -0.125 |
| O14 | 0.116 -0.020 0.082 | 0.022 0.024 -0.053 | 0.000 -0.077 -0.009 | -0.024 0.240 0.135 | 0.012 -0.142 -0.096 |
| O15 | 0.126 -0.012 0.032 | 0.081 -0.038 0.079 | 0.009 -0.058 0.034 | -0.018 0.203 0.120 | -0.014 0.157 0.110 |
| O16 | 0.128 0.004 0.001 | 0.086 -0.036 -0.052 | -0.028 0.064 0.019 | 0.072 -0.142 0.098 | 0.066 -0.110 0.092 |
| O17 | 0.074 0.058 0.035 | -0.062 -0.021 -0.054 | 0.185 0.055 0.031 | -0.001 -0.015 0.006 | -0.038 -0.017 0.091 |
| O18 | 0.078 -0.026 0.048 | -0.029 0.014 -0.024 | 0.003 -0.060 0.011 | -0.023 -0.167 0.093 | 0.028 0.218 -0.141 |
| O19 | -0.194 0.196 0.114 | 0.047 -0.033 0.093 | -0.059 -0.018 0.070 | -0.020 0.014 -0.007 | 0.015 0.007 0.020 |
| O20 | 0.064 0.012 -0.032 | -0.041 0.158 -0.085 | -0.096 -0.040 0.004 | 0.034 0.051 0.030 | -0.086 -0.142 -0.146 |
| O21 | 0.012 -0.035 -0.016 | -0.228 0.129 -0.070 | -0.228 0.076 -0.089 | 0.041 0.019 -0.055 | 0.125 -0.028 -0.202 |
| O22 | 0.140 -0.077 0.055 | 0.085 -0.029 0.035 | 0.045 -0.048 0.016 | 0.009 -0.020 -0.023 | -0.095 0.015 0.166 |
| O23 | -0.002 -0.098 0.061 | -0.082 -0.026 0.013 | 0.118 0.009 -0.008 | -0.002 -0.002 0.008 | 0.006 0.011 0.029 |
| O24 | 0.042 -0.049 0.047 | 0.075 0.080 -0.068 | 0.090 -0.023 -0.024 | 0.014 -0.024 0.007 | 0.002 0.010 -0.017 |
| O25 | -0.142 0.097 -0.088 | 0.068 -0.057 -0.002 | 0.037 0.002 -0.004 | 0.002 0.018 -0.005 | 0.000 -0.006 0.023 |
| O26 | 0.059 0.030 0.024 | -0.180 -0.081 -0.081 | -0.202 -0.135 -0.071 | -0.004 0.021 -0.003 | 0.040 0.005 -0.080 |
| O27 | 0.019 -0.054 -0.035 | -0.104 -0.017 -0.029 | -0.109 -0.110 -0.058 | -0.112 0.174 -0.127 | -0.060 0.083 -0.083 |
| O28 | 0.008 0.019 -0.039 | -0.033 0.131 -0.048 | 0.005 0.017 0.007 | 0.069 -0.341 -0.183 | 0.027 -0.133 -0.095 |
| Na1 | -0.202 0.093 -0.211 | 0.140 0.042 0.109 | 0.031 0.022 -0.025 | -0.006 -0.002 0.006 | 0.000 0.001 -0.002 |
| Cr1 | -0.180 -0.003 -0.017 | 0.109 -0.036 0.079 | -0.059 -0.094 0.031 | 0.056 -0.195 -0.019 | 0.021 -0.033 -0.188 |
| Cr2 | 0.082 -0.050 0.065 | 0.068 0.010 -0.051 | 0.112 -0.110 0.034 | 0.025 0.122 -0.056 | -0.055 -0.109 0.178 |
| Cr3 | -0.309 0.246 -0.060 | 0.108 -0.058 0.055 | -0.055 0.008 -0.018 | 0.011 -0.035 -0.024 | 0.003 -0.094 -0.162 |
| Cr4 | 0.059 0.014 -0.013 | 0.074 0.193 0.037 | 0.106 0.042 0.017 | -0.112 0.286 0.039 | -0.011 -0.013 0.213 |
| Cr5 | 0.086 -0.062 0.018 | -0.074 -0.197 -0.094 | 0.216 0.246 0.009 | -0.031 0.236 0.033 | -0.023 0.007 -0.140 |
| Cr6 | 0.044 0.033 -0.022 | -0.205 0.221 0.010 | -0.240 -0.004 -0.032 | -0.053 -0.150 0.069 | -0.024 0.070 0.209 |
| Cr7 | 0.148 -0.218 0.050 | 0.078 -0.184 0.035 | 0.032 0.147 -0.036 | -0.014 0.038 -0.009 | 0.052 0.107 -0.185 |
| Cr8 | 0.102 0.015 0.036 | -0.175 -0.004 -0.032 | -0.218 -0.152 -0.021 | 0.068 -0.240 -0.006 | 0.011 0.030 0.140 |
| Cu1 | 0.040 0.049 0.014 | -0.048 -0.038 -0.098 | 0.222 -0.036 0.085 | 0.001 -0.002 -0.003 | -0.001 0.002 -0.001 |

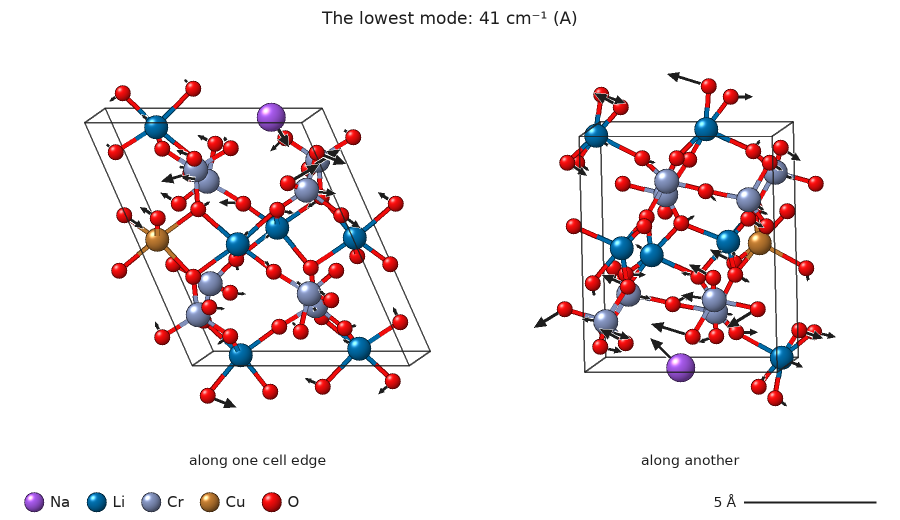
The lowest mode of polymorph S64 of NaLi6Cr8CuO28, at 41 cm⁻¹ (A). Its kinetic energy and motion: O 58%, Cr 31%. The arrows give the atoms' displacements, much enlarged and seen along two edges of the cell. Those under 15% of the largest are left out.

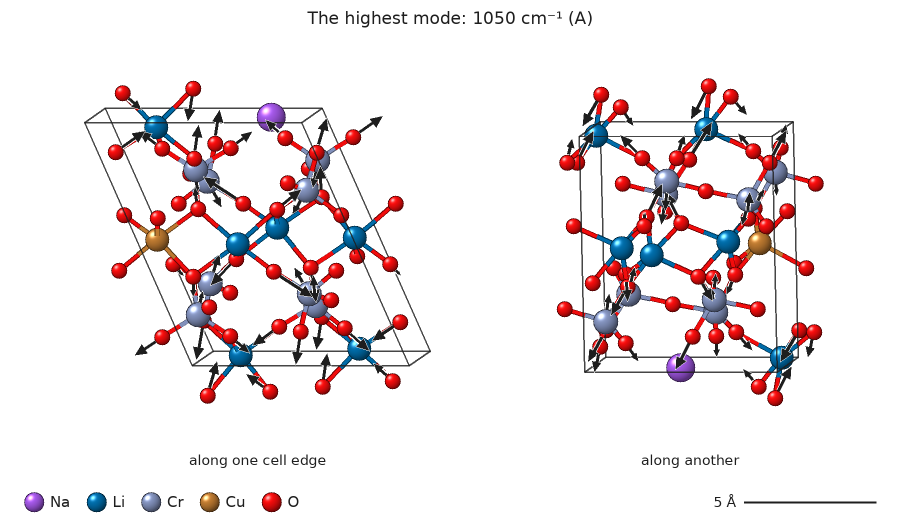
The highest mode of polymorph S64 of NaLi6Cr8CuO28, at 1050 cm⁻¹ (A). Its kinetic energy and motion: O 70%, Cr 30%; stretches Cr–O out of phase. The arrows give the atoms' displacements, much enlarged and seen along two edges of the cell. Those under 15% of the largest are left out.

### Convergence and error bars

To test the settings, a mode was frozen in, by 0.03 Å for the atom that moves most, in both senses. The table has its normal coordinate Q in Å √amu, and the returned forces projected on it, in eV/(Å √amu). The frequency is 521.47 times the root of (F₋ − F₊)/2Q.

| Mode | k-mesh | Cutoff (eV) | Q | F₊ | F₋ | cm⁻¹ |
| --- | --- | --- | --- | --- | --- | --- |
| 781 cm⁻¹ (A) | 4×4×3 | 500 | 0.15878 | -0.351696 | 0.362423 | 781.98 |
| 781 cm⁻¹ (A) | 6×6×5 | 500 | 0.15878 | -0.351694 | 0.362425 | 781.98 |
| 781 cm⁻¹ (A) | 4×4×3 | 650 | 0.15878 | -0.351308 | 0.361723 | 781.38 |
| 1050 cm⁻¹ (A) | 4×4×3 | 500 | 0.45612 | -1.858346 | 1.852093 | 1051.69 |
| 1050 cm⁻¹ (A) | 6×6×5 | 500 | 0.45612 | -1.858347 | 1.852094 | 1051.69 |
| 1050 cm⁻¹ (A) | 4×4×3 | 650 | 0.45612 | -1.859995 | 1.852372 | 1051.96 |

So the mode at 781 cm⁻¹ (A) moves by 0.00 for the finer mesh, 0.60 for the higher cutoff, 1.28 for freezing the mode in place of single atoms and 0.07 for the noise in the force constants, which add in quadrature to ±1.5 cm⁻¹.

So the mode at 1050 cm⁻¹ (A) moves by 0.00 for the finer mesh, 0.27 for the higher cutoff, 1.62 for freezing the mode in place of single atoms and 0.06 for the noise in the force constants, which add in quadrature to ±1.7 cm⁻¹.

The error bars are numerical, and rounded up. They leave out the functional's own error, which is usually the larger, and all effects of temperature.

### Against the learned potential

The search kept no frequencies for this cell, so they can't be compared.


```
Our DFT code, r²SCAN+rVV10, a relaxation of the cell and the atoms: 44 atoms (P1 at rest), 4×4×3 k-points, 500 eV, 32 s on one NVIDIA GB200 GPU
Our DFT code, r²SCAN+rVV10, the forces and stress at rest: 44 atoms (P1 at rest), 4×4×3 k-points, 500 eV, 8 s on one NVIDIA GB200 GPU
Our DFT code, r²SCAN+rVV10, the forces of a displaced cell: 44 atoms (P1 at rest), 4×4×3 k-points, 500 eV, 6 s (median of 264 runs) on one NVIDIA GB200 GPU
Our DFT code, r²SCAN+rVV10, the forces of a frozen mode: 44 atoms (P1 at rest), 4×4×3 k-points, 500 eV, 7 s (median of 4 runs) on one NVIDIA GB200 GPU
Our DFT code, r²SCAN+rVV10, the forces of a frozen mode: 44 atoms (P1 at rest), 6×6×5 k-points, 500 eV, 14 s (median of 4 runs) on one NVIDIA GB200 GPU
Our DFT code, r²SCAN+rVV10, the forces of a frozen mode: 44 atoms (P1 at rest), 4×4×3 k-points, 650 eV, 8 s (median of 4 runs) on one NVIDIA GB200 GPU
```

### Limits

Only Γ was calculated, so these modes say nothing of distortions that enlarge the cell. They are harmonic, at 0 K.

## Permittivity and Born charges: polymorph S64 of NaLi6Cr8CuO28

### The electrons' response

A steady field polarises the electrons while the nuclei stay where they are. Density-functional perturbation theory gives that response, local fields included, here in r²SCAN in our DFT code, starting from a mesh of 4×4×3 k-points. The cell is the one that was relaxed for the vibrations, in r²SCAN+rVV10, and the axes are its Cartesian ones. The gap in this run is 0.92 eV.

It printed the following, with the sites numbered from 0 in the order Li1, Li2, Li3, Li4, Li5, Li6, O1, O2, O3, O4, O5, O6, O7, O8, O9, O10, O11, O12, O13, O14, O15, O16, O17, O18, O19, O20, O21, O22, O23, O24, O25, O26, O27, O28, Na1, Cr1, Cr2, Cr3, Cr4, Cr5, Cr6, Cr7, Cr8, Cu1.

```
  ε∞ (high-frequency dielectric tensor):
        4.386628     0.274897    -0.048126
        0.274897     4.083248     0.090934
       -0.048126     0.090934     4.210001
  Born effective charges Z* (e; rows j = field, columns β = displacement):
    site 0:
         1.24042    0.21311   -0.11352
         0.40276    1.68838    0.06143
        -0.16834    0.09246    1.18157
    site 1:
         1.23875   -0.19577   -0.01340
        -0.04994    1.35301    0.07947
        -0.21464   -0.00295    2.15164
    site 2:
         1.20187   -0.01625   -0.16811
         0.13556    1.17726   -0.06842
        -0.16133   -0.03787    1.17549
    site 3:
         1.07186   -0.06546   -0.07212
        -0.09464    1.45678    0.08360
        -0.14129   -0.02812    2.19130
    site 4:
         1.16889   -0.01553   -0.24800
        -0.38028    1.33214   -0.08685
        -0.10279   -0.03000    2.21017
    site 5:
         1.15426    0.20836    0.02497
         0.16681    1.88231    0.00775
         0.04848    0.04742    1.04062
    site 6:
        -0.55695   -0.21031    0.02232
         0.00712   -2.39048   -1.26302
        -0.00484   -1.34877   -1.47653
    site 7:
        -1.06440    0.69183   -0.64484
         0.68417   -1.98362    1.02921
        -0.46336    1.22136   -1.56187
    site 8:
        -1.45411   -0.20136    1.27910
        -0.09700   -0.67818    0.23228
         0.67112    0.21128   -1.77389
    site 9:
        -0.58445    0.18172   -0.00164
        -0.24983   -1.77305    0.73511
         0.13152    0.65472   -0.66403
    site 10:
        -6.74326    0.18793   -1.30482
         0.15868   -0.31435    0.05348
        -0.57216    0.10779   -0.47889
    site 11:
        -1.07901   -0.46362   -0.43800
        -0.75570   -0.57979    0.03027
        -0.45923   -0.03025   -0.26308
    site 12:
        -1.25144    0.28891    0.98811
         0.41798   -0.60737   -1.12341
         0.98177   -0.21647   -2.89288
    site 13:
        -1.32615    0.33246    1.29025
         0.02468   -0.44489    0.17923
         0.79076   -0.38724   -2.50482
    site 14:
        -1.33316   -1.01611   -0.81421
        -0.89973   -2.37080   -1.11334
        -0.32910   -0.52075   -0.61741
    site 15:
        -5.02043   -0.03070   -1.31072
        -0.83441   -0.51999   -0.25399
        -0.25938    0.02388   -0.36079
    site 16:
        -0.65692   -0.10215    0.25945
        -0.21973   -2.28508    1.12161
         0.09229    0.48654   -0.56495
    site 17:
        -1.29751   -0.25881    1.30736
        -0.15044   -0.73822    0.36617
         0.65451    0.16376   -1.65454
    site 18:
        -1.38332    0.89205   -0.94501
         0.58518   -1.22095    0.56966
        -0.65874    1.05130   -1.60109
    site 19:
        -0.57967    0.21289    0.15500
         0.12306   -1.13153   -0.50679
         0.21177   -1.45817   -1.42405
    site 20:
        -0.58162   -0.05254    0.01995
         0.12214   -1.49405   -0.62363
         0.24425   -0.96494   -1.21146
    site 21:
        -0.83213    0.40709   -0.41647
         0.37463   -1.14157    0.49600
        -0.76271    1.49837   -1.98132
    site 22:
        -1.14582   -0.34465    1.11817
        -0.11163   -0.55437    0.17641
         0.47624    0.39656   -1.64712
    site 23:
        -0.58284   -0.10971    0.13844
        -0.31433   -2.30512    1.22345
         0.02834    0.33346   -0.33188
    site 24:
        -4.30401   -0.03278   -1.04806
         0.88994   -0.50405    0.28587
        -1.93158   -0.05005   -0.83162
    site 25:
        -1.23717   -0.86942   -0.84955
        -0.79369   -1.78794   -0.98807
        -0.38908   -0.70704   -1.04816
    site 26:
        -1.51996    0.13392    1.33720
        -0.01971   -0.57055    0.17142
         0.83577   -0.15180   -2.07426
    site 27:
        -1.12894    0.29020    0.71198
         0.27159   -0.65716   -0.70724
         0.93011   -0.23442   -2.56864
    site 28:
        -0.97089   -0.57798   -0.51101
        -0.53059   -1.33062   -0.62876
        -0.27483   -0.59596   -0.81240
    site 29:
        -4.39617   -0.23503   -0.95194
        -1.01013   -0.41543   -0.23555
        -1.72766    0.03934   -0.70150
    site 30:
        -0.36016    0.25428   -0.05259
         0.12317   -0.77631    0.42523
        -0.09968    0.14019   -0.48878
    site 31:
        -1.10618    0.00747    0.88572
        -0.11522   -0.34872    0.17957
         0.55422   -0.27436   -1.26980
    site 32:
        -1.08836    0.49019   -0.53874
         0.99745   -2.20620    1.23717
        -0.71429    1.42819   -1.80391
    site 33:
        -0.56293   -0.14662    0.03035
         0.42209   -2.17080   -1.06363
         0.31992   -1.05753   -1.19749
    site 34:
         1.10235   -0.13548   -0.09050
        -0.21611    1.30367   -0.05037
        -0.09227   -0.04477    1.78443
    site 35:
         4.15678    0.39904    0.07712
        -0.74556    2.87574   -0.48141
         0.67977   -0.02559    3.31963
    site 36:
         3.85934   -0.50009    0.03480
         0.48320    2.27761    0.10374
         0.28294   -0.31878    2.63586
    site 37:
         4.06348   -0.20346    0.09355
        -0.05890    2.99751   -0.02539
         0.59132    0.06656    2.62625
    site 38:
         4.23321    0.66536    0.14246
         0.11835    3.19719    0.35219
         0.64861    0.34829    3.06447
    site 39:
         4.91099    0.95104   -0.15553
        -0.04824    2.90505    0.71362
         0.41965   -0.28244    3.62239
    site 40:
         4.60193   -0.47759    0.31626
         0.94627    2.79161   -0.01858
        -0.31348    0.08250    2.61637
    site 41:
         5.22967   -0.66052    0.49916
         0.17402    3.08317    0.00695
        -0.13530    0.14031    2.76498
    site 42:
         4.21248    0.41659    0.15069
        -0.09734    2.94267   -0.49482
         0.00912   -0.01336    3.23783
    site 43:
         0.70168   -0.30253   -0.19361
         0.16429    0.03710   -0.18761
         0.37358    0.24735    0.18417
  Z* charge neutrality: 3.255e-2 e pre-enforcement
  solved inside a basis spanned on kpoints, on 6×6×4 k-points, taken by the longest dipole's decay: ε∞ is read to err by 2.0e-2, Z* by 1.1e-1 e
```

From the change between its meshes, our DFT code puts the error of ε∞ at 0.02 and that of the charges at 0.11 e.

The principal values of the electronic permittivity ε∞ are 3.888, 4.243 and 4.549, with a mean of 4.227. Their square roots, 1.972, 2.060 and 2.133, are the refractive indices well below the gap and above the vibrations.

### Born charges

A Born charge Z*(αβ) is the dipole along α that appears for each Å that the atom moves along β, which is also the force along β in a field along α. The charges have to sum to zero over the cell. Our DFT code's raw ones missed that by 0.033 e, which it took off itself. The printed tensors come to the following in e, for one atom of each site:

| Site | Atoms | Mean | Principal values of the symmetric part |
| --- | --- | --- | --- |
| Li1 | 1 | 1.370 | 0.96 1.30 1.85 |
| Li2 | 1 | 1.581 | 1.15 1.42 2.17 |
| Li3 | 1 | 1.185 | 1.02 1.15 1.38 |
| Li4 | 1 | 1.573 | 1.05 1.47 2.20 |
| Li5 | 1 | 1.570 | 1.01 1.46 2.24 |
| Li6 | 1 | 1.359 | 1.03 1.12 1.93 |
| O1 | 1 | -1.475 | -3.32 -0.62 -0.49 |
| O2 | 1 | -1.537 | -3.27 -0.71 -0.63 |
| O3 | 1 | -1.302 | -2.64 -0.66 -0.60 |
| O4 | 1 | -1.007 | -2.11 -0.59 -0.32 |
| O5 | 1 | -2.512 | -6.89 -0.38 -0.27 |
| O6 | 1 | -0.641 | -1.60 -0.40 0.08 |
| O7 | 1 | -1.584 | -3.55 -0.79 -0.41 |
| O8 | 1 | -1.425 | -3.12 -0.75 -0.40 |
| O9 | 1 | -1.440 | -3.31 -0.77 -0.24 |
| O10 | 1 | -1.967 | -5.19 -0.48 -0.22 |
| O11 | 1 | -1.169 | -2.63 -0.66 -0.22 |
| O12 | 1 | -1.230 | -2.54 -0.68 -0.48 |
| O13 | 1 | -1.402 | -2.98 -0.69 -0.54 |
| O14 | 1 | -1.045 | -2.31 -0.54 -0.28 |
| O15 | 1 | -1.096 | -2.17 -0.64 -0.48 |
| O16 | 1 | -1.318 | -2.89 -0.59 -0.48 |
| O17 | 1 | -1.116 | -2.31 -0.56 -0.48 |
| O18 | 1 | -1.073 | -2.60 -0.56 -0.06 |
| O19 | 1 | -1.880 | -4.90 -0.47 -0.27 |
| O20 | 1 | -1.358 | -2.96 -0.64 -0.47 |
| O21 | 1 | -1.388 | -2.92 -0.70 -0.55 |
| O22 | 1 | -1.452 | -3.06 -0.77 -0.52 |
| O23 | 1 | -1.038 | -2.13 -0.58 -0.40 |
| O24 | 1 | -1.838 | -4.92 -0.40 -0.20 |
| O25 | 1 | -0.542 | -1.01 -0.34 -0.27 |
| O26 | 1 | -0.908 | -1.91 -0.50 -0.31 |
| O27 | 1 | -1.699 | -3.71 -0.73 -0.66 |
| O28 | 1 | -1.310 | -2.87 -0.60 -0.46 |
| Na1 | 1 | 1.397 | 0.99 1.41 1.80 |
| Cr1 | 1 | 3.451 | 2.76 3.24 4.35 |
| Cr2 | 1 | 2.924 | 2.25 2.65 3.88 |
| Cr3 | 1 | 3.229 | 2.54 2.99 4.15 |
| Cr4 | 1 | 3.498 | 2.77 3.19 4.53 |
| Cr5 | 1 | 3.813 | 2.77 3.64 5.03 |
| Cr6 | 1 | 3.337 | 2.61 2.77 4.63 |
| Cr7 | 1 | 3.693 | 2.73 3.08 5.27 |
| Cr8 | 1 | 3.464 | 2.77 3.38 4.23 |
| Cu1 | 1 | 0.308 | 0.02 0.18 0.72 |

The mean Born charges are +1.44 on Li (nominally +1), -1.35 on O (nominally -2), +1.40 on Na (nominally +1), +3.43 on Cr (nominally +6) and +0.31 on Cu (nominally +1). A Born charge differs from the ion's own charge because electrons shift along the bonds as their lengths change. The nominal charges are only those assumed for the formula, and needn't be the ions' own.

### The lattice's part

In a slow field the ions move too, along the modes that were calculated for the vibrations at Γ. A mode with the mass-weighted eigenvector e has the dipole p(α) = Σ Z*(αβ) e(β)/√m, summed over the atoms, and adds 4π(e²/4πε₀) p(α) p(β)/(V ω²) to the permittivity, where e²/4πε₀ = 14.400 eV Å.

For the mode that adds most, at 781 cm⁻¹ (A), |p|² is 7.44510 e²/amu, ω² is 2.24133 eV/Å²/amu and V is 562.26 Å³. So it adds 4π × 14.400 × 7.44510/(562.26 × 2.24133) = 1.069 to the trace, or 0.356 to the mean. All the real modes that carry a dipole follow.

| cm⁻¹ | Symmetry | Dipole p (e/√amu) | Δε xx | yy | zz | yz | xz | xy | Mean |
| --- | --- | --- | --- | --- | --- | --- | --- | --- | --- |
| 40.6 | A | -0.0178 0.0331 -0.0363 | 0.017 | 0.058 | 0.070 | -0.064 | 0.034 | -0.031 | 0.048 |
| 42.9 | A | 0.0375 0.0034 0.0597 | 0.067 | 0.001 | 0.169 | 0.010 | 0.106 | 0.006 | 0.079 |
| 53.6 | A | 0.0072 -0.0243 0.0010 | 0.002 | 0.018 | 0.000 | -0.001 | 0.000 | -0.005 | 0.007 |
| 55.9 | A | -0.0104 0.0090 -0.0051 | 0.003 | 0.002 | 0.001 | -0.001 | 0.001 | -0.003 | 0.002 |
| 58.2 | A | -0.0132 -0.0013 -0.0366 | 0.005 | 0.000 | 0.035 | 0.001 | 0.013 | 0.000 | 0.013 |
| 60.9 | A | -0.0086 -0.0054 -0.0092 | 0.002 | 0.001 | 0.002 | 0.001 | 0.002 | 0.001 | 0.001 |
| 63.4 | A | -0.0198 -0.0150 -0.0016 | 0.009 | 0.005 | 0.000 | 0.001 | 0.001 | 0.006 | 0.005 |
| 66.4 | A | -0.0023 0.0074 0.0101 | 0.000 | 0.001 | 0.002 | 0.001 | 0.000 | 0.000 | 0.001 |
| 67.4 | A | 0.0250 0.0148 -0.0011 | 0.012 | 0.004 | 0.000 | 0.000 | -0.001 | 0.007 | 0.005 |
| 77.1 | A | -0.0410 0.0080 -0.0170 | 0.025 | 0.001 | 0.004 | -0.002 | 0.010 | -0.005 | 0.010 |
| 82.7 | A | 0.0405 0.0278 0.0543 | 0.021 | 0.010 | 0.038 | 0.019 | 0.028 | 0.014 | 0.023 |
| 89.4 | A | -0.0084 0.0089 -0.0378 | 0.001 | 0.001 | 0.016 | -0.004 | 0.003 | -0.001 | 0.006 |
| 97.7 | A | -0.0246 0.0186 -0.0147 | 0.006 | 0.003 | 0.002 | -0.003 | 0.003 | -0.004 | 0.004 |
| 101.2 | A | -0.0153 -0.0053 -0.0316 | 0.002 | 0.000 | 0.009 | 0.001 | 0.004 | 0.001 | 0.004 |
| 108.1 | A | -0.0209 0.0035 0.0487 | 0.003 | 0.000 | 0.018 | 0.001 | -0.008 | -0.001 | 0.007 |
| 109.9 | A | 0.0260 -0.0064 0.0278 | 0.005 | 0.000 | 0.006 | -0.001 | 0.005 | -0.001 | 0.004 |
| 115.0 | A | 0.0036 0.0049 0.0243 | 0.000 | 0.000 | 0.004 | 0.001 | 0.001 | 0.000 | 0.001 |
| 115.4 | A | -0.0573 0.0474 -0.0218 | 0.022 | 0.015 | 0.003 | -0.007 | 0.008 | -0.018 | 0.013 |
| 118.9 | A | -0.0511 0.0023 -0.0833 | 0.016 | 0.000 | 0.043 | -0.001 | 0.026 | -0.001 | 0.020 |
| 125.5 | A | 0.0153 -0.0017 0.0532 | 0.001 | 0.000 | 0.016 | 0.000 | 0.005 | 0.000 | 0.006 |
| 128.1 | A | -0.0353 0.0594 -0.0398 | 0.007 | 0.019 | 0.008 | -0.013 | 0.007 | -0.011 | 0.011 |
| 131.9 | A | -0.0801 -0.0741 -0.0624 | 0.032 | 0.028 | 0.020 | 0.023 | 0.025 | 0.030 | 0.026 |
| 134.9 | A | -0.0490 -0.0557 0.0027 | 0.012 | 0.015 | 0.000 | -0.001 | -0.001 | 0.013 | 0.009 |
| 136.1 | A | 0.0032 -0.0735 0.0698 | 0.000 | 0.026 | 0.023 | -0.024 | 0.001 | -0.001 | 0.016 |
| 141.4 | A | 0.0202 -0.0858 0.0690 | 0.002 | 0.032 | 0.021 | -0.026 | 0.006 | -0.008 | 0.018 |
| 141.9 | A | 0.0567 0.0719 0.0909 | 0.014 | 0.022 | 0.036 | 0.028 | 0.022 | 0.018 | 0.024 |
| 143.8 | A | 0.0884 -0.0185 0.0132 | 0.033 | 0.001 | 0.001 | -0.001 | 0.005 | -0.007 | 0.012 |
| 151.2 | A | -0.0194 -0.0618 -0.0629 | 0.001 | 0.015 | 0.015 | 0.015 | 0.005 | 0.005 | 0.010 |
| 154.8 | A | -0.0324 0.0506 -0.0294 | 0.004 | 0.009 | 0.003 | -0.005 | 0.003 | -0.006 | 0.005 |
| 159.2 | A | -0.0038 -0.0771 0.0161 | 0.000 | 0.021 | 0.001 | -0.004 | 0.000 | 0.001 | 0.007 |
| 160.7 | A | -0.0334 -0.1122 -0.0085 | 0.004 | 0.043 | 0.000 | 0.003 | 0.001 | 0.013 | 0.016 |
| 176.4 | A | -0.0792 -0.0937 -0.0101 | 0.018 | 0.025 | 0.000 | 0.003 | 0.002 | 0.021 | 0.014 |
| 178.2 | A | -0.0747 0.0970 -0.0458 | 0.015 | 0.026 | 0.006 | -0.012 | 0.009 | -0.020 | 0.016 |
| 179.8 | A | -0.0721 0.0326 -0.0582 | 0.014 | 0.003 | 0.009 | -0.005 | 0.011 | -0.006 | 0.009 |
| 200.0 | A | 0.0389 0.0687 -0.0517 | 0.003 | 0.010 | 0.006 | -0.008 | -0.004 | 0.006 | 0.007 |
| 214.0 | A | 0.0867 0.0438 -0.1065 | 0.014 | 0.004 | 0.022 | -0.009 | -0.018 | 0.007 | 0.013 |
| 219.0 | A | 0.0450 -0.0547 -0.1744 | 0.004 | 0.005 | 0.056 | 0.017 | -0.014 | -0.004 | 0.022 |
| 222.5 | A | 0.0487 -0.0483 -0.3119 | 0.004 | 0.004 | 0.172 | 0.027 | -0.027 | -0.004 | 0.060 |
| 228.8 | A | -0.0181 -0.0081 0.0364 | 0.001 | 0.000 | 0.002 | 0.000 | -0.001 | 0.000 | 0.001 |
| 233.2 | A | -0.1479 0.1900 0.2613 | 0.035 | 0.058 | 0.110 | 0.080 | -0.062 | -0.045 | 0.068 |
| 236.5 | A | 0.1518 -0.1491 -0.2248 | 0.036 | 0.035 | 0.079 | 0.052 | -0.053 | -0.035 | 0.050 |
| 238.8 | A | -0.2223 0.1428 0.1585 | 0.076 | 0.031 | 0.039 | 0.035 | -0.054 | -0.049 | 0.049 |
| 244.2 | A | 0.1971 -0.0157 -0.0580 | 0.057 | 0.000 | 0.005 | 0.001 | -0.017 | -0.005 | 0.021 |
| 245.2 | A | 0.0178 0.1839 0.2485 | 0.000 | 0.049 | 0.090 | 0.067 | 0.006 | 0.005 | 0.047 |
| 248.3 | A | 0.1484 0.1133 -0.0193 | 0.031 | 0.018 | 0.001 | -0.003 | -0.004 | 0.024 | 0.017 |
| 258.2 | A | -0.0115 0.1205 0.1848 | 0.000 | 0.019 | 0.045 | 0.029 | -0.003 | -0.002 | 0.021 |
| 259.7 | A | -0.0389 -0.1338 0.1177 | 0.002 | 0.023 | 0.018 | -0.020 | -0.006 | 0.007 | 0.014 |
| 267.0 | A | -0.0783 -0.1691 -0.7107 | 0.008 | 0.035 | 0.620 | 0.148 | 0.068 | 0.016 | 0.221 |
| 275.7 | A | 0.2148 -0.2750 -0.4812 | 0.053 | 0.087 | 0.267 | 0.152 | -0.119 | -0.068 | 0.136 |
| 279.2 | A | -0.1498 0.0240 0.1033 | 0.025 | 0.001 | 0.012 | 0.003 | -0.017 | -0.004 | 0.013 |
| 281.0 | A | 0.0462 0.1149 -0.3002 | 0.002 | 0.015 | 0.100 | -0.038 | -0.015 | 0.006 | 0.039 |
| 284.6 | A | -0.0312 -0.0307 0.0006 | 0.001 | 0.001 | 0.000 | 0.000 | 0.000 | 0.001 | 0.001 |
| 289.5 | A | -0.1063 -0.1418 0.1228 | 0.012 | 0.021 | 0.016 | -0.018 | -0.014 | 0.016 | 0.016 |
| 299.1 | A | 0.0188 0.1892 0.0041 | 0.000 | 0.035 | 0.000 | 0.001 | 0.000 | 0.003 | 0.012 |
| 304.4 | A | 0.1029 -0.2587 -0.0259 | 0.010 | 0.063 | 0.001 | 0.006 | -0.003 | -0.025 | 0.025 |
| 307.9 | A | 0.1018 0.7209 -0.6432 | 0.010 | 0.480 | 0.382 | -0.428 | -0.060 | 0.068 | 0.290 |
| 314.2 | A | 0.1016 0.3337 0.1024 | 0.009 | 0.099 | 0.009 | 0.030 | 0.009 | 0.030 | 0.039 |
| 324.9 | A | 0.3094 -0.0511 0.4811 | 0.079 | 0.002 | 0.192 | -0.020 | 0.123 | -0.013 | 0.091 |
| 330.8 | A | 0.0933 0.0952 0.3173 | 0.007 | 0.007 | 0.081 | 0.024 | 0.024 | 0.007 | 0.032 |
| 335.0 | A | -0.1359 0.1149 0.0187 | 0.014 | 0.010 | 0.000 | 0.002 | -0.002 | -0.012 | 0.008 |
| 335.6 | A | -0.0556 0.0279 -0.2907 | 0.002 | 0.001 | 0.066 | -0.006 | 0.013 | -0.001 | 0.023 |
| 339.7 | A | -0.1927 -0.0464 -0.2303 | 0.028 | 0.002 | 0.040 | 0.008 | 0.034 | 0.007 | 0.023 |
| 341.3 | A | 0.1301 0.1221 0.0851 | 0.013 | 0.011 | 0.005 | 0.008 | 0.008 | 0.012 | 0.010 |
| 341.9 | A | -0.3466 0.1903 -0.0978 | 0.090 | 0.027 | 0.007 | -0.014 | 0.025 | -0.049 | 0.041 |
| 346.6 | A | 0.0360 -0.1393 -0.2153 | 0.001 | 0.014 | 0.034 | 0.022 | -0.006 | -0.004 | 0.016 |
| 351.8 | A | 0.0334 -0.1425 -0.0292 | 0.001 | 0.014 | 0.001 | 0.003 | -0.001 | -0.003 | 0.005 |
| 354.1 | A | -0.2939 -0.0161 0.7229 | 0.060 | 0.000 | 0.365 | -0.008 | -0.148 | 0.003 | 0.142 |
| 360.5 | A | -0.0838 -0.1957 -0.0212 | 0.005 | 0.026 | 0.000 | 0.003 | 0.001 | 0.011 | 0.010 |
| 363.3 | A | 0.1005 -0.0045 -0.3020 | 0.007 | 0.000 | 0.060 | 0.001 | -0.020 | 0.000 | 0.022 |
| 364.3 | A | -0.0790 0.1833 -0.0986 | 0.004 | 0.022 | 0.006 | -0.012 | 0.005 | -0.010 | 0.011 |
| 368.3 | A | 0.0904 0.0091 0.0745 | 0.005 | 0.000 | 0.004 | 0.000 | 0.004 | 0.001 | 0.003 |
| 371.1 | A | -0.0163 0.0093 0.0801 | 0.000 | 0.000 | 0.004 | 0.000 | -0.001 | 0.000 | 0.001 |
| 374.6 | A | 0.0686 -0.1137 -0.0180 | 0.003 | 0.008 | 0.000 | 0.001 | -0.001 | -0.005 | 0.004 |
| 376.2 | A | -0.0353 -0.2906 -0.0155 | 0.001 | 0.052 | 0.000 | 0.003 | 0.000 | 0.006 | 0.018 |
| 378.6 | A | -0.0317 -0.0406 -0.1174 | 0.001 | 0.001 | 0.008 | 0.003 | 0.002 | 0.001 | 0.003 |
| 382.2 | A | -0.1368 -0.1667 0.2529 | 0.011 | 0.017 | 0.038 | -0.025 | -0.021 | 0.014 | 0.022 |
| 383.0 | A | 0.0996 -0.4742 0.1845 | 0.006 | 0.134 | 0.020 | -0.052 | 0.011 | -0.028 | 0.053 |
| 385.3 | A | 0.3315 -0.2295 0.1823 | 0.065 | 0.031 | 0.020 | -0.025 | 0.036 | -0.045 | 0.038 |
| 386.3 | A | 0.0001 -0.0101 -0.1190 | 0.000 | 0.000 | 0.008 | 0.001 | 0.000 | 0.000 | 0.003 |
| 388.7 | A | -0.1590 -0.1066 -0.2241 | 0.015 | 0.007 | 0.029 | 0.014 | 0.021 | 0.010 | 0.017 |
| 389.1 | A | 0.1061 -0.1314 0.0646 | 0.007 | 0.010 | 0.002 | -0.005 | 0.004 | -0.008 | 0.006 |
| 392.8 | A | -0.2914 -0.2427 -0.2019 | 0.048 | 0.033 | 0.023 | 0.028 | 0.033 | 0.040 | 0.035 |
| 397.6 | A | -0.0912 0.1733 -0.1524 | 0.005 | 0.017 | 0.013 | -0.015 | 0.008 | -0.009 | 0.011 |
| 398.2 | A | 0.1751 0.0137 -0.0353 | 0.017 | 0.000 | 0.001 | 0.000 | -0.003 | 0.001 | 0.006 |
| 400.3 | A | -0.0331 -0.0361 -0.2900 | 0.001 | 0.001 | 0.046 | 0.006 | 0.005 | 0.001 | 0.016 |
| 402.4 | A | 0.5002 0.1091 0.1156 | 0.135 | 0.006 | 0.007 | 0.007 | 0.031 | 0.029 | 0.050 |
| 406.0 | A | 0.4419 -0.0512 -0.0367 | 0.104 | 0.001 | 0.001 | 0.001 | -0.009 | -0.012 | 0.035 |
| 408.0 | A | 0.3614 0.2619 0.1033 | 0.069 | 0.036 | 0.006 | 0.014 | 0.020 | 0.050 | 0.037 |
| 414.7 | A | -0.3452 -0.1039 0.2651 | 0.061 | 0.005 | 0.036 | -0.014 | -0.047 | 0.018 | 0.034 |
| 417.6 | A | 0.0595 0.2483 0.2348 | 0.002 | 0.031 | 0.028 | 0.029 | 0.007 | 0.007 | 0.020 |
| 422.1 | A | -0.1580 0.0469 0.1534 | 0.012 | 0.001 | 0.012 | 0.004 | -0.012 | -0.004 | 0.008 |
| 425.6 | A | 0.0261 0.0398 -0.0134 | 0.000 | 0.001 | 0.000 | 0.000 | 0.000 | 0.001 | 0.000 |
| 427.9 | A | 0.1569 0.0084 -0.0349 | 0.012 | 0.000 | 0.001 | 0.000 | -0.003 | 0.001 | 0.004 |
| 434.2 | A | 0.2353 -0.2357 -0.4031 | 0.026 | 0.026 | 0.075 | 0.044 | -0.044 | -0.026 | 0.042 |
| 436.5 | A | 0.1713 0.0297 -0.0916 | 0.013 | 0.000 | 0.004 | -0.001 | -0.007 | 0.002 | 0.006 |
| 439.2 | A | -0.1048 0.1093 0.0173 | 0.005 | 0.005 | 0.000 | 0.001 | -0.001 | -0.005 | 0.004 |
| 448.1 | A | 0.1501 0.6634 0.0187 | 0.010 | 0.192 | 0.000 | 0.005 | 0.001 | 0.043 | 0.067 |
| 531.3 | A | -0.1184 -0.0363 -0.1816 | 0.004 | 0.000 | 0.010 | 0.002 | 0.007 | 0.001 | 0.005 |
| 546.5 | A | 0.0909 0.2227 -0.0639 | 0.002 | 0.015 | 0.001 | -0.004 | -0.002 | 0.006 | 0.006 |
| 561.2 | A | -0.0081 -0.1441 0.1593 | 0.000 | 0.006 | 0.007 | -0.006 | 0.000 | 0.000 | 0.004 |
| 573.2 | A | 0.1432 0.1142 0.1104 | 0.005 | 0.003 | 0.003 | 0.003 | 0.004 | 0.004 | 0.004 |
| 780.7 | A | -2.6599 -0.2649 -0.5474 | 1.016 | 0.010 | 0.043 | 0.021 | 0.209 | 0.101 | 0.356 |
| 807.2 | A | -1.9524 0.1552 -0.0798 | 0.512 | 0.003 | 0.001 | -0.002 | 0.021 | -0.041 | 0.172 |
| 827.4 | A | 0.6521 0.1903 -0.2501 | 0.054 | 0.005 | 0.008 | -0.006 | -0.021 | 0.016 | 0.022 |
| 836.1 | A | 0.3594 -0.1581 0.3178 | 0.016 | 0.003 | 0.013 | -0.006 | 0.014 | -0.007 | 0.011 |
| 880.1 | A | -0.1259 -0.2385 0.1335 | 0.002 | 0.006 | 0.002 | -0.004 | -0.002 | 0.003 | 0.003 |
| 898.5 | A | 0.1994 -0.0048 0.4567 | 0.004 | 0.000 | 0.023 | 0.000 | 0.010 | 0.000 | 0.009 |
| 923.1 | A | -0.2071 0.2174 0.2252 | 0.004 | 0.005 | 0.005 | 0.005 | -0.005 | -0.005 | 0.005 |
| 924.8 | A | -0.0331 0.2092 -0.1163 | 0.000 | 0.004 | 0.001 | -0.002 | 0.000 | -0.001 | 0.002 |
| 937.0 | A | 0.0215 -0.4914 -0.2720 | 0.000 | 0.024 | 0.007 | 0.013 | -0.001 | -0.001 | 0.010 |
| 939.0 | A | -0.2461 0.7072 0.3841 | 0.006 | 0.050 | 0.015 | 0.027 | -0.009 | -0.017 | 0.023 |
| 946.9 | A | -0.3971 -0.2443 0.9775 | 0.015 | 0.006 | 0.093 | -0.023 | -0.038 | 0.009 | 0.038 |
| 951.9 | A | -0.0735 0.4316 -0.4951 | 0.001 | 0.018 | 0.024 | -0.021 | 0.004 | -0.003 | 0.014 |
| 959.9 | A | 0.2795 0.6619 0.5638 | 0.007 | 0.042 | 0.030 | 0.035 | 0.015 | 0.018 | 0.026 |
| 964.7 | A | 0.0234 0.1719 -0.9917 | 0.000 | 0.003 | 0.092 | -0.016 | -0.002 | 0.000 | 0.032 |
| 967.0 | A | -0.2840 0.3518 0.4138 | 0.008 | 0.012 | 0.016 | 0.014 | -0.011 | -0.009 | 0.012 |
| 972.7 | A | 0.2717 0.7167 -0.2750 | 0.007 | 0.048 | 0.007 | -0.018 | -0.007 | 0.018 | 0.020 |
| 975.4 | A | -0.1071 0.4555 -1.3264 | 0.001 | 0.019 | 0.162 | -0.056 | 0.013 | -0.004 | 0.061 |
| 980.0 | A | -0.0074 -0.0042 -0.1126 | 0.000 | 0.000 | 0.001 | 0.000 | 0.000 | 0.000 | 0.000 |
| 987.7 | A | -0.1009 -0.0461 -0.0796 | 0.001 | 0.000 | 0.001 | 0.000 | 0.001 | 0.000 | 0.001 |
| 990.4 | A | 0.1432 -0.8218 -0.0958 | 0.002 | 0.060 | 0.001 | 0.007 | -0.001 | -0.011 | 0.021 |
| 995.7 | A | -0.0333 0.8814 0.1639 | 0.000 | 0.069 | 0.002 | 0.013 | 0.000 | -0.003 | 0.024 |
| 1001.7 | A | 0.0144 1.1010 0.1835 | 0.000 | 0.106 | 0.003 | 0.018 | 0.000 | 0.001 | 0.036 |
| 1006.4 | A | -0.0958 -0.1466 0.0488 | 0.001 | 0.002 | 0.000 | -0.001 | 0.000 | 0.001 | 0.001 |
| 1008.3 | A | -0.4511 -0.0523 0.4964 | 0.018 | 0.000 | 0.021 | -0.002 | -0.019 | 0.002 | 0.013 |
| 1014.6 | A | 0.2145 -0.4623 -0.5233 | 0.004 | 0.018 | 0.023 | 0.021 | -0.010 | -0.008 | 0.015 |
| 1034.9 | A | -0.1759 -0.2856 -0.0008 | 0.003 | 0.007 | 0.000 | 0.000 | 0.000 | 0.004 | 0.003 |
| 1045.4 | A | -0.0490 0.1802 0.0913 | 0.000 | 0.003 | 0.001 | 0.001 | 0.000 | -0.001 | 0.001 |
| 1050.1 | A | -0.0110 -0.0842 0.0543 | 0.000 | 0.001 | 0.000 | 0.000 | 0.000 | 0.000 | 0.000 |

With ε∞, the static permittivity is:

```
7.789  0.337  0.147
0.337  6.881  0.193
0.147  0.193  8.699
```

Its principal values are 6.76, 7.85 and 8.76, with a mean of 7.79, of which the lattice gives 46%. It is the value at fixed cell shape, harmonic and at 0 K.

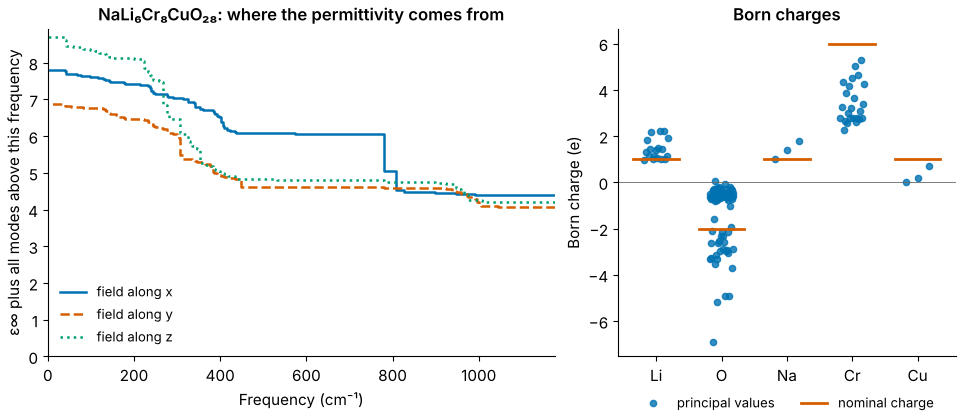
Left: the diagonal entries of the permittivity of polymorph S64 of NaLi6Cr8CuO28, as ε∞ plus what each real polar mode adds, summed from the highest mode down, so that they reach the static values at zero frequency. Right: the three principal values of the Born charge of each site, by element.

### Longitudinal modes

A long longitudinal wave of polarisation carries its own field, which stiffens it. For a wave along the unit vector q, the dynamical matrix gains 4π(e²/4πε₀) (q·p)(q·p)′/(V q·ε∞·q) between any two polar modes. The table has the polar modes' frequencies in cm⁻¹, in order, without that field and for waves along each axis. A row needn't be one mode throughout, since the field mixes them.

| No field | q along x | q along y | q along z |
| --- | --- | --- | --- |
| 40.6 | 40.7 | 40.8 | 40.8 |
| 42.9 | 43.1 | 42.9 | 43.4 |
| 53.6 | 53.6 | 53.6 | 53.6 |
| 55.9 | 55.9 | 55.9 | 55.9 |
| 58.2 | 58.2 | 58.2 | 58.3 |
| 60.9 | 60.9 | 60.9 | 60.9 |
| 63.4 | 63.5 | 63.4 | 63.4 |
| 66.4 | 66.4 | 66.4 | 66.4 |
| 67.4 | 67.5 | 67.4 | 67.4 |
| 77.1 | 77.2 | 77.1 | 77.1 |
| 82.7 | 82.8 | 82.7 | 82.8 |
| 89.4 | 89.4 | 89.4 | 89.5 |
| 97.7 | 97.7 | 97.7 | 97.7 |
| 101.2 | 101.2 | 101.2 | 101.2 |
| 108.1 | 108.1 | 108.1 | 108.2 |
| 109.9 | 109.9 | 109.9 | 109.9 |
| 115.0 | 115.0 | 115.0 | 115.0 |
| 115.4 | 115.5 | 115.5 | 115.4 |
| 118.9 | 119.0 | 118.9 | 119.2 |
| 125.5 | 125.5 | 125.5 | 125.6 |
| 128.1 | 128.2 | 128.3 | 128.2 |
| 131.9 | 132.2 | 132.1 | 132.0 |
| 134.9 | 135.0 | 135.0 | 134.9 |
| 136.1 | 136.1 | 136.3 | 136.2 |
| 141.4 | 141.4 | 141.6 | 141.5 |
| 141.9 | 142.1 | 142.3 | 142.3 |
| 143.8 | 144.1 | 143.8 | 143.8 |
| 151.2 | 151.2 | 151.3 | 151.3 |
| 154.8 | 154.8 | 154.9 | 154.8 |
| 159.2 | 159.2 | 159.4 | 159.2 |
| 160.7 | 160.8 | 161.3 | 160.7 |
| 176.4 | 176.5 | 176.6 | 176.4 |
| 178.2 | 178.4 | 178.6 | 178.3 |
| 179.8 | 180.0 | 179.9 | 179.9 |
| 200.0 | 200.0 | 200.1 | 200.0 |
| 214.0 | 214.2 | 214.1 | 214.2 |
| 219.0 | 219.0 | 219.1 | 219.3 |
| 222.5 | 222.5 | 222.5 | 224.0 |
| 228.8 | 228.8 | 228.8 | 228.9 |
| 233.2 | 233.5 | 233.8 | 234.0 |
| 236.5 | 236.8 | 236.9 | 237.2 |
| 238.8 | 239.9 | 239.4 | 239.4 |
| 244.2 | 245.1 | 244.2 | 244.2 |
| 245.2 | 245.3 | 246.0 | 246.2 |
| 248.3 | 249.0 | 248.7 | 248.3 |
| 258.2 | 258.2 | 258.4 | 258.4 |
| 259.7 | 259.8 | 260.1 | 259.9 |
| 267.0 | 267.1 | 267.5 | 271.5 |
| 275.7 | 276.5 | 277.0 | 278.8 |
| 279.2 | 279.8 | 279.3 | 279.6 |
| 281.0 | 281.0 | 281.2 | 284.6 |
| 284.6 | 284.7 | 284.6 | 286.1 |
| 289.5 | 289.8 | 289.8 | 290.2 |
| 299.1 | 299.1 | 299.4 | 299.1 |
| 304.4 | 304.5 | 304.7 | 304.4 |
| 307.9 | 308.1 | 312.7 | 313.4 |
| 314.2 | 314.3 | 323.4 | 315.2 |
| 324.9 | 326.2 | 325.3 | 327.9 |
| 330.8 | 330.9 | 331.1 | 332.8 |
| 335.0 | 335.2 | 335.4 | 335.0 |
| 335.6 | 335.6 | 335.6 | 337.4 |
| 339.7 | 340.0 | 339.8 | 340.8 |
| 341.3 | 341.4 | 341.5 | 341.6 |
| 341.9 | 344.2 | 343.2 | 342.4 |
| 346.6 | 346.6 | 347.2 | 347.2 |
| 351.8 | 351.8 | 352.3 | 351.8 |
| 354.1 | 355.6 | 354.1 | 360.5 |
| 360.5 | 360.6 | 361.2 | 361.5 |
| 363.3 | 363.5 | 363.3 | 364.3 |
| 364.3 | 364.5 | 365.1 | 368.1 |
| 368.3 | 368.4 | 368.3 | 370.7 |
| 371.1 | 371.1 | 371.1 | 373.5 |
| 374.6 | 374.6 | 374.7 | 374.6 |
| 376.2 | 376.2 | 377.2 | 376.2 |
| 378.6 | 378.6 | 378.6 | 379.0 |
| 382.2 | 382.4 | 382.3 | 382.7 |
| 383.0 | 383.1 | 384.8 | 384.2 |
| 385.3 | 386.3 | 386.3 | 386.0 |
| 386.3 | 386.3 | 387.9 | 387.2 |
| 388.7 | 388.9 | 388.9 | 389.1 |
| 389.1 | 389.3 | 390.5 | 391.1 |
| 392.8 | 393.7 | 395.3 | 395.1 |
| 397.6 | 397.7 | 398.2 | 398.1 |
| 398.2 | 398.5 | 399.3 | 398.4 |
| 400.3 | 400.3 | 400.4 | 402.1 |
| 402.4 | 403.9 | 402.9 | 405.7 |
| 406.0 | 407.2 | 406.0 | 406.4 |
| 408.0 | 412.0 | 410.2 | 408.9 |
| 414.7 | 417.5 | 415.0 | 416.2 |
| 417.6 | 419.8 | 419.8 | 420.6 |
| 422.1 | 423.6 | 422.2 | 424.8 |
| 425.6 | 425.6 | 425.6 | 425.6 |
| 427.9 | 428.7 | 427.9 | 427.9 |
| 434.2 | 435.3 | 435.2 | 436.4 |
| 436.5 | 437.9 | 436.6 | 439.2 |
| 439.2 | 440.0 | 439.4 | 447.1 |
| 448.1 | 448.9 | 463.9 | 448.4 |
| 531.3 | 531.5 | 531.3 | 532.1 |
| 546.5 | 546.6 | 547.6 | 546.6 |
| 561.2 | 561.2 | 561.7 | 561.8 |
| 573.2 | 573.4 | 573.5 | 573.5 |
| 780.7 | 796.6 | 781.5 | 783.8 |
| 807.2 | 825.9 | 807.5 | 807.3 |
| 827.4 | 835.6 | 827.8 | 828.0 |
| 836.1 | 879.8 | 836.4 | 837.1 |
| 880.1 | 896.8 | 880.6 | 880.3 |
| 898.5 | 913.4 | 898.5 | 899.9 |
| 923.1 | 924.8 | 923.3 | 923.3 |
| 924.8 | 926.2 | 925.1 | 924.9 |
| 937.0 | 937.0 | 937.5 | 937.2 |
| 939.0 | 940.5 | 942.1 | 939.5 |
| 946.9 | 951.3 | 947.3 | 949.7 |
| 951.9 | 952.9 | 952.9 | 953.5 |
| 959.9 | 962.2 | 962.0 | 960.7 |
| 964.7 | 964.7 | 964.8 | 966.5 |
| 967.0 | 969.4 | 967.7 | 969.2 |
| 972.7 | 974.9 | 974.3 | 972.8 |
| 975.4 | 978.4 | 978.1 | 979.9 |
| 980.0 | 980.0 | 980.0 | 987.6 |
| 987.7 | 988.0 | 987.7 | 990.3 |
| 990.4 | 991.2 | 992.2 | 995.2 |
| 995.7 | 995.7 | 998.2 | 1000.1 |
| 1001.7 | 1001.7 | 1006.3 | 1003.3 |
| 1006.4 | 1006.5 | 1008.3 | 1006.4 |
| 1008.3 | 1012.5 | 1013.1 | 1011.8 |
| 1014.6 | 1018.6 | 1032.4 | 1034.9 |
| 1034.9 | 1036.0 | 1043.3 | 1038.4 |
| 1045.4 | 1045.5 | 1049.3 | 1046.1 |
| 1050.1 | 1050.1 | 1053.5 | 1050.3 |

The Lyddane–Sachs–Teller relation checks the bookkeeping: the product of the squared frequencies with the field, over that without it, has to equal ε(0)/ε∞ along q. Along x the product is 1.776, and 7.789/4.387 = 1.776. Along y the product is 1.685, and 6.881/4.083 = 1.685. Along z the product is 2.066, and 8.699/4.210 = 2.066.

Over all directions the highest polar vibration reaches 1054 cm⁻¹, against 1050 without the field.

### Error bars

The response was calculated again on the same structure in HSE06, from a mesh of 3×3×2, to see how much rests on the functional. That run printed:

```
  ε∞ (high-frequency dielectric tensor):
        3.875732     0.192070    -0.033101
        0.192070     3.701755     0.104184
       -0.033101     0.104184     3.820976
  Born effective charges Z* (e; rows j = field, columns β = displacement):
    site 0:
         1.22371    0.18134   -0.10980
         0.38130    1.64598    0.05277
        -0.18282    0.08576    1.27113
    site 1:
         1.23072   -0.18286   -0.03501
        -0.08928    1.36516    0.07185
        -0.21415   -0.03434    2.08159
    site 2:
         1.20439    0.02108   -0.14694
         0.15109    1.24337   -0.05306
        -0.16496   -0.02591    1.27293
    site 3:
         1.09869   -0.07088   -0.07578
        -0.12887    1.48052    0.06489
        -0.15033    0.00819    2.12093
    site 4:
         1.17395   -0.04633   -0.22587
        -0.36085    1.36093   -0.07490
        -0.10903   -0.00560    2.13136
    site 5:
         1.15524    0.19419   -0.00429
         0.18619    1.83233   -0.00424
         0.04827    0.05577    1.14815
    site 6:
        -0.57192   -0.15085    0.03063
        -0.00603   -2.38259   -1.24381
        -0.00554   -1.32072   -1.43100
    site 7:
        -1.07673    0.70505   -0.65016
         0.68573   -1.96943    1.02431
        -0.46794    1.19728   -1.52882
    site 8:
        -1.47158   -0.21165    1.28221
        -0.11100   -0.68442    0.25964
         0.74347    0.20517   -1.89445
    site 9:
        -0.60624    0.09446    0.02415
        -0.25955   -1.88033    0.77530
         0.15135    0.73532   -0.72669
    site 10:
        -6.68524    0.17570   -1.30848
         0.16596   -0.35119    0.05150
        -0.66722    0.08522   -0.50666
    site 11:
        -1.14534   -0.46270   -0.45718
        -0.83797   -0.52822    0.06956
        -0.52544    0.02843   -0.28864
    site 12:
        -1.27666    0.28105    1.03174
         0.41499   -0.60847   -1.08135
         1.03720   -0.20729   -2.97741
    site 13:
        -1.33044    0.33432    1.27335
         0.05448   -0.51567    0.06251
         0.83224   -0.40514   -2.54324
    site 14:
        -1.33317   -0.98268   -0.79417
        -0.90155   -2.31894   -1.08078
        -0.35942   -0.58250   -0.70328
    site 15:
        -5.27704   -0.04432   -1.38309
        -0.76017   -0.55081   -0.22862
        -0.45522    0.02242   -0.43708
    site 16:
        -0.65306   -0.11062    0.22305
        -0.21269   -2.27423    1.11223
         0.10651    0.59522   -0.66597
    site 17:
        -1.31300   -0.24530    1.27201
        -0.15335   -0.74239    0.34619
         0.70989    0.18637   -1.81171
    site 18:
        -1.37848    0.85190   -0.90992
         0.64785   -1.32202    0.66791
        -0.66947    1.04170   -1.56787
    site 19:
        -0.59143    0.17337    0.13652
         0.14037   -1.31065   -0.60105
         0.20115   -1.34357   -1.35767
    site 20:
        -0.60290   -0.02352    0.04566
         0.14745   -1.62645   -0.70442
         0.22381   -0.98705   -1.19924
    site 21:
        -0.92011    0.50385   -0.48534
         0.44087   -1.30448    0.62124
        -0.75733    1.43116   -1.87894
    site 22:
        -1.20539   -0.28366    1.15848
        -0.03633   -0.62434    0.01817
         0.60331    0.38665   -1.95149
    site 23:
        -0.60238   -0.12328    0.14631
        -0.32397   -2.32764    1.24988
         0.03603    0.35881   -0.36850
    site 24:
        -4.72402   -0.01356   -1.15490
         0.75432   -0.51518    0.23861
        -1.99071   -0.02701   -0.84719
    site 25:
        -1.22816   -0.82854   -0.84078
        -0.79970   -1.80444   -1.01689
        -0.44701   -0.81032   -1.17226
    site 26:
        -1.52179    0.14300    1.30610
         0.00747   -0.58734    0.10943
         0.87294   -0.15570   -2.10729
    site 27:
        -1.21724    0.25091    0.82376
         0.25449   -0.66800   -0.63463
         0.97063   -0.24472   -2.58394
    site 28:
        -1.07858   -0.73312   -0.65601
        -0.61144   -1.52032   -0.76548
        -0.36036   -0.75607   -0.97608
    site 29:
        -4.68960   -0.19757   -1.00043
        -1.07818   -0.40177   -0.22446
        -1.88507    0.09748   -0.73498
    site 30:
        -0.39794    0.22515   -0.04667
         0.12035   -0.91064    0.45610
        -0.04599    0.27477   -0.60377
    site 31:
        -1.17311   -0.06356    1.00569
        -0.16147   -0.48608    0.35861
         0.64825   -0.20362   -1.49353
    site 32:
        -1.13018    0.54473   -0.58849
         1.00931   -2.23163    1.24875
        -0.70402    1.35481   -1.74514
    site 33:
        -0.59795   -0.04696    0.08615
         0.40531   -2.17466   -1.04638
         0.29970   -1.05033   -1.16759
    site 34:
         1.08820   -0.12192   -0.08399
        -0.20565    1.28829   -0.03643
        -0.09802   -0.05719    1.72230
    site 35:
         4.42440    0.42692    0.11373
        -0.66965    3.02380   -0.40614
         0.65017    0.01135    3.41843
    site 36:
         4.11176   -0.58163    0.03253
         0.53436    2.32161    0.05794
         0.34003   -0.42915    2.83209
    site 37:
         4.34353   -0.28991    0.13046
         0.00388    3.11822    0.00673
         0.59535   -0.00400    2.85663
    site 38:
         4.43113    0.66259    0.11916
         0.11630    3.33454    0.28564
         0.69603    0.35069    3.18277
    site 39:
         5.02614    0.73448   -0.12545
        -0.15884    3.08918    0.72227
         0.36192   -0.22653    3.76380
    site 40:
         4.75699   -0.49333    0.34572
         0.88492    2.95436    0.00354
        -0.21310    0.06396    2.84060
    site 41:
         5.30953   -0.46050    0.52466
         0.23196    3.28963    0.05488
        -0.06624    0.18250    3.00622
    site 42:
         4.48205    0.50212    0.15453
        -0.08022    3.17955   -0.55113
         0.05140   -0.05778    3.37124
    site 43:
         0.73924   -0.23694   -0.18387
         0.20780    0.09488   -0.23669
         0.35974    0.17550    0.25028
  Z* charge neutrality: 3.060e-1 e pre-enforcement
  solved inside a basis spanned on kpoints, on 6×4×4 k-points, taken by the longest dipole's decay: ε∞ is read to err by 3.3e-2, Z* by 2.0e-1 e
```

Its mean ε∞ is 3.7995, and its Born charges differ from the first run's by at most 0.421 e. Our DFT code puts this run's own error in ε∞ at 0.033.

The mean of ε∞ is 4.23 ± 0.02. Worked out again, it changes by 0.020 with ε∞ raised by the program's estimate of its error. With the field's response in HSE06 instead it is 3.80, which the error bar leaves out.

The mean static permittivity is 7.79 ± 0.13. Worked out again, it changes by 0.019 with every frequency raised by 0.18%, as the tests moved the first frozen mode, with its noise added in quadrature; by 0.117 with the Born charges raised by the program's estimate of their error; by 0.020 with ε∞ raised by the program's estimate of its error. In quadrature those give 0.120. With the field's response in HSE06 instead it is 7.43, which the error bar leaves out.

The error bars are numerical, and rounded up. They leave out the functional's own error, which is usually the larger, and all effects of temperature.


```
Our DFT code, r²SCAN, ε∞ and the Born charges: 44 atoms (P1 at rest), 4×4×3 k-points, 500 eV, 177 s on one NVIDIA GB200 GPU
Our DFT code, HSE06, ε∞ and the Born charges: 44 atoms (P1 at rest), 3×3×2 k-points, 500 eV, 9.8 min on one NVIDIA GB200 GPU
```

### Limits

The static value is harmonic, at 0 K and fixed cell shape, and leaves out any conduction by ions or electrons. The gap in r²SCAN is 0.92 eV. Such functionals usually make gaps too narrow, which makes ε∞ too high. At a narrow gap ε∞ converges slowly with the k-points, and our DFT code's own estimate of that error, on which the error bars rest, can be too small.

## Raman spectrum: polymorph S64 of NaLi6Cr8CuO28

### The Raman tensors

A vibration scatters light if it changes the polarisability. The modes are from r²SCAN+rVV10. Third-order perturbation theory in r²SCAN, in our DFT code, gives how a shift of each atom changes the cell's polarisability. It bounds its own error by the change between its k-meshes and by a sum rule.

It returned these slopes of the polarisability in Å², for a shift of each atom along each axis, and 1.75 Å² as the bound on any one's error. They were then made to sum to zero over the atoms, and averaged over the symmetry.

| Atom | Shift | xx | yy | zz | yz | xz | xy |
| --- | --- | --- | --- | --- | --- | --- | --- |
| Li1 | x | -3.8644 | -0.0584 | -0.6967 | -3.0927 | -0.9666 | -0.3047 |
| Li1 | y | -4.3661 | 0.5430 | 1.0566 | 0.0889 | 2.8025 | -0.7807 |
| Li1 | z | 0.7935 | -0.9125 | -1.2678 | -2.7717 | -0.2689 | -2.4737 |
| Li2 | x | 1.9514 | 1.2121 | 1.6896 | 1.5921 | 2.1097 | 0.4440 |
| Li2 | y | -0.4094 | 3.4831 | 3.7393 | -8.2125 | -3.1086 | 1.4660 |
| Li2 | z | -5.7520 | -0.0814 | -1.3045 | 0.8908 | 0.0044 | 2.2384 |
| Li3 | x | 4.3724 | 3.0688 | 3.6140 | -3.3645 | -1.6655 | 1.3926 |
| Li3 | y | 3.4593 | -0.9229 | -1.4138 | -1.3858 | -2.9329 | 0.5603 |
| Li3 | z | 2.8726 | -0.6248 | 0.4281 | -3.3036 | -0.1439 | -2.0076 |
| Li4 | x | -0.1019 | 1.7629 | 0.7482 | -1.9253 | 4.1427 | 2.4415 |
| Li4 | y | 1.3177 | -2.9390 | -3.4280 | 7.5435 | 2.2490 | -1.5437 |
| Li4 | z | -8.0860 | 1.1570 | 0.0149 | -0.6929 | 1.7189 | 3.6291 |
| Li5 | x | -0.5627 | -1.1946 | -1.0190 | -1.6584 | -3.1285 | -0.9830 |
| Li5 | y | 2.7401 | -1.8917 | -0.3549 | 7.7782 | -0.2595 | -2.5339 |
| Li5 | z | -0.3331 | 2.2781 | 0.8501 | -0.7874 | 1.4521 | 5.4999 |
| Li6 | x | -2.1224 | -1.3895 | -1.6196 | 3.0943 | 1.1539 | -0.9135 |
| Li6 | y | -5.8840 | 0.1303 | -1.2725 | 1.5584 | 3.9974 | 0.0370 |
| Li6 | z | 1.8366 | -1.0889 | -0.6889 | 0.4304 | -0.5846 | -3.8613 |
| O1 | x | -1.5680 | 1.0517 | 4.8325 | 1.5640 | 1.1566 | 3.4347 |
| O1 | y | 25.2843 | 15.1886 | 6.1178 | 17.0683 | -3.7256 | -4.1327 |
| O1 | z | 16.4817 | 0.7294 | 10.0226 | 13.6063 | -3.1961 | -7.0681 |
| O2 | x | 4.5747 | 4.7170 | 4.5411 | -6.4324 | 5.1144 | -5.9177 |
| O2 | y | -4.6996 | -18.1740 | -14.5534 | 14.3733 | -6.3355 | 9.2093 |
| O2 | z | 3.2195 | 7.0615 | 21.2677 | -12.8156 | 6.3773 | -6.0035 |
| O3 | x | 12.5157 | 3.9192 | 5.9460 | -4.2727 | -4.2017 | 0.4149 |
| O3 | y | -0.7555 | 1.7020 | 0.4258 | -2.2109 | -1.6336 | 3.3150 |
| O3 | z | -13.6558 | -7.2451 | -16.3823 | 12.1327 | 4.4424 | 1.0856 |
| O4 | x | -2.7397 | -1.7556 | -1.2757 | 2.2833 | 2.8594 | -4.3851 |
| O4 | y | -14.3736 | -14.3362 | -6.5326 | 9.4144 | 4.3923 | -2.8863 |
| O4 | z | 4.9599 | 5.3604 | 5.5723 | -5.2306 | -0.4300 | 2.9907 |
| O5 | x | 10.7372 | 3.1816 | -7.1082 | -8.4411 | 25.7431 | 29.7228 |
| O5 | y | -0.3013 | 1.0694 | 0.2350 | -1.4453 | -1.3189 | -1.9253 |
| O5 | z | -0.6402 | -0.2908 | -1.7011 | -2.7939 | 3.5805 | 4.4376 |
| O6 | x | 10.7896 | 12.2945 | 10.8630 | 8.8850 | 4.3661 | 6.3776 |
| O6 | y | 14.4104 | 31.5181 | 26.8619 | 23.2571 | 6.0889 | 8.1063 |
| O6 | z | 7.2290 | 20.4391 | 23.5812 | 22.5832 | 10.9208 | 7.9004 |
| O7 | x | 2.3211 | 1.4410 | 3.2027 | 6.7144 | -4.7207 | -4.7192 |
| O7 | y | -1.5778 | -7.3663 | -4.1109 | -3.3303 | 2.6768 | 2.8020 |
| O7 | z | 13.1847 | 2.7402 | -9.9718 | -17.2779 | -1.5194 | 5.0599 |
| O8 | x | -6.8372 | -0.8177 | -0.2811 | 1.9694 | 5.5376 | -0.5844 |
| O8 | y | -3.6167 | 0.6612 | -0.1270 | -2.8630 | 2.7532 | -1.7474 |
| O8 | z | -2.5492 | 0.0036 | 10.3400 | -9.2469 | -0.0907 | -2.6833 |
| O9 | x | -3.4030 | -6.3723 | 1.8415 | 0.7557 | -0.5805 | -5.5542 |
| O9 | y | 0.7634 | -25.1752 | 1.7708 | 7.4404 | -4.5349 | -7.1583 |
| O9 | z | 1.3194 | -7.6555 | -1.7879 | 6.3898 | -3.5245 | -0.7702 |
| O10 | x | -20.1433 | -3.3373 | 2.1120 | -16.3011 | -3.4660 | -3.8187 |
| O10 | y | -6.0317 | 1.9583 | -1.0757 | -1.3783 | 0.8904 | -2.0178 |
| O10 | z | -7.1350 | -0.0711 | 2.7733 | -6.5187 | -0.9608 | -1.3294 |
| O11 | x | 6.3327 | -1.2676 | -0.4121 | 0.4852 | 0.8268 | 4.8869 |
| O11 | y | 20.4017 | 14.1194 | -0.6939 | 7.0195 | -0.9850 | -2.6461 |
| O11 | z | -15.3465 | -0.0506 | 0.1115 | -1.3159 | -3.5575 | -1.1057 |
| O12 | x | -11.9655 | -2.8604 | -3.5444 | -2.3170 | 3.0499 | -2.0194 |
| O12 | y | 0.5296 | -4.2481 | -1.3546 | -0.2138 | -0.9936 | -3.6823 |
| O12 | z | 15.7832 | 5.9814 | 12.6330 | 11.6770 | 1.8997 | 6.6193 |
| O13 | x | -13.0886 | -3.6779 | -6.9277 | -3.5897 | -6.4335 | 2.4813 |
| O13 | y | 9.2352 | 8.1394 | 7.2303 | 5.3774 | 9.4625 | -0.1541 |
| O13 | z | -5.8744 | -6.3908 | -16.7960 | -5.0355 | -12.8591 | -3.8483 |
| O14 | x | 2.1685 | -1.5201 | 1.5660 | 0.3279 | -4.2749 | -2.0972 |
| O14 | y | -6.0086 | -11.2913 | -13.1133 | 16.5555 | 10.3500 | -9.6751 |
| O14 | z | -1.4957 | -3.7574 | -15.8228 | 6.5396 | 4.8530 | -4.3157 |
| O15 | x | -1.8595 | -1.4207 | -4.1869 | 1.6082 | -0.3818 | 3.0763 |
| O15 | y | 2.8546 | 12.5880 | 10.9537 | -5.5444 | 3.3249 | 1.0724 |
| O15 | z | 3.0482 | 4.4703 | 15.4598 | -2.1102 | 3.0446 | -1.5376 |
| O16 | x | 8.9175 | 0.6467 | 6.3462 | 7.1850 | -5.9820 | -13.4658 |
| O16 | y | -21.9055 | -1.7733 | -9.6496 | -8.4234 | 11.3631 | 18.1985 |
| O16 | z | 20.9383 | -1.0679 | 22.3331 | 7.4651 | -8.5295 | -14.3420 |
| O17 | x | 38.5671 | 23.4132 | 24.4135 | 13.9413 | -17.5239 | -7.4599 |
| O17 | y | -11.0854 | -5.9536 | -10.6230 | -7.3686 | 9.1406 | 8.5406 |
| O17 | z | -63.0700 | -36.9123 | -47.0879 | -19.6793 | 18.6116 | 5.2126 |
| O18 | x | 0.8503 | 1.7636 | 2.0880 | -2.5614 | -1.6367 | -3.3639 |
| O18 | y | 6.8669 | -14.7542 | 4.4368 | -12.3129 | -6.0912 | 2.7926 |
| O18 | z | -8.2049 | -0.6089 | -3.2631 | 8.5761 | 5.3570 | -0.4148 |
| O19 | x | -22.1606 | -8.8643 | -24.2556 | -2.9607 | -2.3642 | 5.2577 |
| O19 | y | 4.1449 | -1.2565 | 4.1847 | -1.4798 | 2.9311 | -3.2192 |
| O19 | z | -7.9509 | -3.5814 | -7.9998 | 0.4663 | -0.0353 | 2.0307 |
| O20 | x | 12.8815 | 8.6487 | 4.4598 | -1.8882 | -0.1637 | 9.7375 |
| O20 | y | 15.3951 | 19.0922 | 6.8384 | -4.3374 | -5.3245 | 12.6415 |
| O20 | z | 9.1006 | 9.6573 | 9.1624 | -1.7875 | -0.2552 | 8.5041 |
| O21 | x | 18.8185 | 5.1571 | 5.5719 | -2.1604 | -8.3594 | 3.8074 |
| O21 | y | 0.4546 | 1.1270 | -0.5816 | -2.5972 | -0.0898 | 2.5548 |
| O21 | z | -20.6520 | -6.1050 | -13.7405 | 4.2403 | 11.5244 | -6.5765 |
| O22 | x | -13.6540 | -2.5062 | -4.9277 | -2.2921 | 3.3201 | -1.0309 |
| O22 | y | -0.7886 | 4.0013 | 3.2833 | 4.8073 | -4.1016 | -5.1655 |
| O22 | z | 28.1141 | 1.7874 | 16.2766 | 7.0905 | -2.5057 | -0.0928 |
| O23 | x | -31.3408 | -10.0720 | -7.6148 | -12.5093 | -14.4424 | -16.0608 |
| O23 | y | -60.7425 | -17.1244 | -12.2367 | -13.6400 | -14.3979 | -18.7360 |
| O23 | z | -47.6312 | -9.7859 | -12.2415 | -14.0321 | -18.1417 | -14.9271 |
| O24 | x | 51.2065 | 18.7050 | 32.9564 | -6.2214 | 5.0126 | 14.1987 |
| O24 | y | -9.4643 | -4.0889 | -7.8124 | -1.1051 | -5.0062 | -6.6887 |
| O24 | z | 11.9249 | 3.3232 | 6.0946 | -0.5957 | 0.3241 | 2.3198 |
| O25 | x | 0.1396 | 9.7610 | 10.3782 | -9.1012 | -7.4635 | 1.7569 |
| O25 | y | 4.6110 | 38.9894 | 28.4113 | -30.2004 | -4.2908 | 3.4072 |
| O25 | z | -7.1057 | -23.1268 | -20.3791 | 18.5555 | 3.2529 | -1.7332 |
| O26 | x | -18.9318 | -19.4231 | -17.8724 | 11.1512 | 10.6457 | -11.2803 |
| O26 | y | -6.4466 | -14.0477 | -15.1447 | 18.4623 | 14.2224 | -10.4528 |
| O26 | z | 14.0466 | 38.5292 | 49.9610 | -33.3754 | -24.8261 | 12.9594 |
| O27 | x | -2.1212 | -8.1421 | -7.1637 | 10.1607 | -2.2158 | 3.0898 |
| O27 | y | 6.0487 | 25.1227 | 9.9589 | -20.7538 | -3.3010 | 3.5886 |
| O27 | z | 0.1948 | -6.9177 | -17.7984 | 16.6630 | -1.8383 | -3.5674 |
| O28 | x | 3.9445 | 4.1300 | 4.8460 | 3.5066 | 2.2589 | -0.3417 |
| O28 | y | -6.1665 | -18.7838 | -9.4231 | -14.8091 | -9.8764 | -7.0807 |
| O28 | z | -3.5335 | -6.2897 | -13.8492 | -11.6581 | -7.5242 | -4.4698 |
| Na1 | x | -0.3681 | -1.0093 | -0.7597 | 0.0501 | -1.8642 | -1.3930 |
| Na1 | y | -1.2593 | 1.5733 | 0.1758 | -6.1993 | 0.3263 | 1.7314 |
| Na1 | z | -1.1751 | 1.0232 | 0.9076 | 1.1847 | 0.1122 | 2.9788 |
| Cr1 | x | 7.9524 | -3.0282 | -1.7746 | 11.2446 | 0.0592 | 1.3859 |
| Cr1 | y | 3.4530 | -0.2815 | 4.6715 | -5.2723 | 3.6619 | -6.6789 |
| Cr1 | z | 11.3787 | -6.1222 | 0.1023 | 0.0232 | -8.9814 | 4.8726 |
| Cr2 | x | -35.2982 | -28.5133 | -41.2154 | -12.0361 | -7.2317 | -12.6907 |
| Cr2 | y | 4.0776 | -5.1647 | -3.8031 | -11.2101 | 1.1220 | 0.8192 |
| Cr2 | z | -14.4207 | -22.3639 | -15.9080 | -10.9651 | -7.2652 | -11.1510 |
| Cr3 | x | 8.2654 | 10.1993 | 13.7481 | -0.9371 | 1.5431 | -3.9052 |
| Cr3 | y | -10.8785 | -19.2937 | -28.9750 | 17.0187 | -0.7794 | 1.2870 |
| Cr3 | z | 9.5190 | 31.5528 | 17.4575 | -15.3220 | -1.3133 | 3.0360 |
| Cr4 | x | -17.8258 | -7.2395 | -9.1540 | 6.0614 | -0.5388 | -6.4141 |
| Cr4 | y | -10.2945 | 5.2597 | -0.4891 | 11.2820 | 3.0444 | 2.8047 |
| Cr4 | z | -8.0552 | 6.9199 | 1.1018 | 3.5000 | 11.7850 | 1.3600 |
| Cr5 | x | -38.7232 | -18.7679 | -24.0376 | -12.0146 | 6.7377 | 1.2154 |
| Cr5 | y | -16.4737 | -10.9126 | -2.1234 | -2.8388 | -14.0205 | -17.3901 |
| Cr5 | z | 10.1763 | 19.1111 | 19.0588 | -2.9174 | -0.0435 | 11.3678 |
| Cr6 | x | -4.1948 | -7.5705 | -10.4005 | 11.8701 | 9.3349 | -7.4781 |
| Cr6 | y | -1.4557 | 1.9622 | 1.5992 | -3.9389 | 0.6373 | -3.0473 |
| Cr6 | z | 9.3583 | -9.9158 | -3.0973 | 5.7942 | -4.2384 | -2.9934 |
| Cr7 | x | 12.7798 | 9.3513 | 17.0654 | 9.9945 | -15.9828 | -13.6014 |
| Cr7 | y | 36.9781 | 6.3125 | 7.7175 | 5.0736 | 21.5482 | 24.4310 |
| Cr7 | z | 22.2753 | 11.9315 | 5.0051 | 7.0489 | 8.6082 | 6.2052 |
| Cr8 | x | 22.9933 | 28.0111 | 28.2099 | -13.3371 | -9.9012 | 13.7052 |
| Cr8 | y | 11.2245 | 2.8490 | 7.9817 | -1.4777 | -9.3169 | 10.2414 |
| Cr8 | z | -12.4593 | -14.2600 | -24.6063 | 9.5211 | 9.8722 | -6.0354 |
| Cu1 | x | 9.7950 | -11.6272 | -14.7928 | 14.9694 | 30.5174 | 20.9558 |
| Cu1 | y | 30.7343 | 2.3892 | 11.2422 | 0.4307 | -14.5609 | -0.2636 |
| Cu1 | z | 37.3713 | 1.1697 | -4.8209 | 15.8549 | 4.8924 | 2.9996 |

Summing over the atoms with a mode's eigenvector, over the roots of the masses, gives its Raman tensor, in Å²/√amu. A degenerate mode has one for each partner.

| cm⁻¹ | Symmetry | xx | yy | zz | yz | xz | xy |
| --- | --- | --- | --- | --- | --- | --- | --- |
| 40.6 | A | 0.028 | -0.673 | -0.486 | 0.148 | 0.119 | -0.066 |
| 42.9 | A | -0.611 | -0.136 | -0.038 | -0.401 | -0.200 | 0.059 |
| 53.6 | A | 0.465 | 0.096 | -0.483 | 0.337 | 0.384 | 0.412 |
| 55.9 | A | 0.661 | 0.356 | 0.170 | -0.128 | 0.185 | 0.016 |
| 58.2 | A | -0.872 | -0.205 | -0.352 | 0.288 | 0.303 | -0.236 |
| 60.9 | A | -0.310 | 0.282 | -0.287 | 0.300 | -0.028 | 0.167 |
| 63.4 | A | 0.552 | -0.510 | 0.471 | 0.203 | 0.619 | 0.349 |
| 66.4 | A | 0.379 | 0.801 | 0.296 | 0.013 | 0.129 | 0.128 |
| 67.4 | A | -0.730 | -0.182 | 0.256 | -0.171 | 0.167 | -0.107 |
| 77.1 | A | 0.173 | -0.550 | -0.466 | -0.414 | -0.161 | -0.257 |
| 82.7 | A | -1.091 | -0.643 | 0.228 | -0.298 | -0.409 | 0.189 |
| 89.4 | A | -0.721 | -0.541 | 0.253 | 0.344 | 0.257 | -0.011 |
| 97.7 | A | 0.499 | 0.205 | 0.694 | -0.549 | -0.275 | -0.081 |
| 101.2 | A | 0.260 | 0.947 | 0.169 | 0.351 | -0.219 | -0.654 |
| 108.1 | A | -1.516 | 0.642 | 0.569 | -0.213 | -1.368 | -1.023 |
| 109.9 | A | 1.415 | -0.829 | -1.086 | 0.546 | 1.076 | 0.171 |
| 115.0 | A | 1.468 | -0.628 | -0.928 | 0.627 | 0.994 | 1.118 |
| 115.4 | A | 0.803 | 0.096 | 0.160 | -0.396 | -1.027 | -0.921 |
| 118.9 | A | -1.737 | -0.946 | 0.286 | -0.785 | -0.529 | -0.722 |
| 125.5 | A | 2.281 | -0.283 | -0.716 | 0.937 | 1.419 | 0.994 |
| 128.1 | A | -2.591 | -1.024 | -0.572 | -1.086 | -0.309 | -1.022 |
| 131.9 | A | 0.634 | 0.207 | 0.272 | 0.439 | -0.190 | 0.227 |
| 134.9 | A | 1.240 | -0.248 | -0.894 | 0.155 | 0.022 | 0.756 |
| 136.1 | A | 1.612 | 0.083 | -0.463 | 0.732 | -0.270 | 0.165 |
| 141.4 | A | -0.676 | -0.413 | -0.181 | -0.466 | 0.118 | 0.046 |
| 141.9 | A | 1.928 | -1.479 | 0.596 | 0.488 | -0.046 | 0.504 |
| 143.8 | A | 0.926 | 0.433 | -0.891 | 0.580 | 0.597 | -0.490 |
| 151.2 | A | -0.870 | -0.055 | 1.506 | -0.658 | -0.756 | -0.464 |
| 154.8 | A | 1.443 | 1.015 | -0.232 | 0.085 | -0.270 | 0.244 |
| 159.2 | A | -0.614 | 0.057 | 0.836 | -0.514 | -1.152 | -0.610 |
| 160.7 | A | 2.438 | 0.029 | 2.418 | -0.134 | 0.072 | -0.004 |
| 176.4 | A | -0.806 | -0.086 | -2.058 | -0.450 | -0.544 | -0.376 |
| 178.2 | A | 1.639 | 0.169 | -0.406 | 1.296 | 0.977 | 0.301 |
| 179.8 | A | -1.425 | -0.277 | -0.682 | -0.667 | -0.166 | -0.267 |
| 200.0 | A | 0.095 | 1.127 | 0.645 | -1.086 | -0.781 | 0.079 |
| 214.0 | A | -1.954 | -0.844 | -0.937 | -0.818 | 0.546 | 0.003 |
| 219.0 | A | 1.894 | 1.152 | 1.191 | 1.061 | -0.965 | -0.835 |
| 222.5 | A | 0.414 | -0.761 | -0.292 | 0.377 | 0.447 | 0.060 |
| 228.8 | A | 0.201 | 0.417 | 0.213 | -0.348 | -0.483 | -0.255 |
| 233.2 | A | 0.790 | 0.344 | 0.458 | -0.086 | -0.569 | -0.598 |
| 236.5 | A | -1.727 | -1.143 | 0.638 | -0.238 | 1.770 | -0.494 |
| 238.8 | A | -1.665 | -0.639 | 1.457 | 0.342 | 1.054 | -1.847 |
| 244.2 | A | -1.904 | -0.659 | -0.151 | -0.028 | 1.391 | 1.887 |
| 245.2 | A | -1.037 | -1.170 | -0.969 | 0.601 | 2.259 | 0.539 |
| 248.3 | A | 0.187 | 0.276 | -1.247 | 0.345 | -0.087 | -0.853 |
| 258.2 | A | -0.122 | 1.100 | 0.391 | -0.915 | -1.364 | 0.212 |
| 259.7 | A | 2.708 | -0.740 | 0.015 | -0.083 | -1.277 | 0.538 |
| 267.0 | A | 1.278 | 0.440 | 0.883 | 0.086 | -1.668 | 0.142 |
| 275.7 | A | 0.091 | 0.197 | 0.409 | 0.024 | -0.940 | -0.687 |
| 279.2 | A | -0.135 | -0.157 | -0.292 | -0.004 | -0.787 | -0.647 |
| 281.0 | A | 1.095 | -1.247 | -0.798 | 0.417 | 1.273 | 0.143 |
| 284.6 | A | 1.529 | 0.982 | 0.825 | -1.186 | -1.738 | -0.440 |
| 289.5 | A | -0.043 | -0.322 | -0.700 | -1.012 | 0.021 | -0.249 |
| 299.1 | A | -0.670 | 0.938 | 0.243 | -2.586 | -0.093 | -0.119 |
| 304.4 | A | -1.435 | -0.688 | -0.667 | 0.667 | -0.458 | -0.839 |
| 307.9 | A | 1.630 | -0.668 | 0.549 | 0.450 | -1.568 | -2.559 |
| 314.2 | A | 2.075 | -0.174 | -0.350 | 1.256 | 0.682 | -0.021 |
| 324.9 | A | 0.795 | 0.346 | -0.879 | -0.285 | -0.093 | 0.667 |
| 330.8 | A | 0.034 | 0.348 | 1.143 | -0.737 | -0.481 | -0.748 |
| 335.0 | A | -1.745 | -0.635 | -0.659 | 0.025 | 0.534 | -0.467 |
| 335.6 | A | -1.234 | -0.191 | 0.137 | 0.341 | 0.028 | -0.458 |
| 339.7 | A | -0.781 | -0.331 | -0.842 | 0.992 | 0.378 | 0.396 |
| 341.3 | A | 0.243 | -0.125 | 0.057 | -0.054 | -1.019 | -0.177 |
| 341.9 | A | 2.266 | 0.087 | 0.078 | 0.091 | 0.189 | 0.539 |
| 346.6 | A | 0.096 | 0.227 | 0.237 | 0.163 | -1.093 | -1.562 |
| 351.8 | A | -0.174 | 0.027 | -0.876 | 1.257 | -0.603 | 0.428 |
| 354.1 | A | -0.705 | 0.092 | 0.101 | 0.397 | -0.620 | -0.253 |
| 360.5 | A | 1.223 | 0.556 | 0.665 | -0.899 | -0.996 | -0.116 |
| 363.3 | A | 1.069 | -0.283 | -0.269 | -0.372 | -1.041 | -0.801 |
| 364.3 | A | -1.377 | 1.516 | 0.206 | -1.175 | -1.129 | -0.296 |
| 368.3 | A | -1.206 | 0.388 | -0.744 | -0.099 | -0.888 | 0.677 |
| 371.1 | A | 0.080 | 0.974 | 0.751 | -0.813 | -1.155 | -0.270 |
| 374.6 | A | 1.469 | 0.181 | 0.878 | 1.443 | 0.883 | 0.201 |
| 376.2 | A | -1.202 | -0.292 | 0.320 | -0.914 | 0.537 | 0.207 |
| 378.6 | A | 0.288 | 1.414 | 2.092 | -2.115 | -0.489 | 0.299 |
| 382.2 | A | 0.681 | 0.380 | -1.541 | 1.243 | -1.339 | -1.073 |
| 383.0 | A | -0.365 | 0.369 | 1.232 | -0.089 | 0.319 | 0.467 |
| 385.3 | A | -0.115 | 0.955 | -0.148 | -0.691 | -0.241 | 1.614 |
| 386.3 | A | -0.901 | 0.577 | -1.905 | 0.264 | -0.396 | -1.398 |
| 388.7 | A | 0.933 | 1.734 | -1.407 | -0.727 | -0.177 | 0.206 |
| 389.1 | A | 1.155 | 0.414 | 1.589 | 2.958 | 0.892 | -0.815 |
| 392.8 | A | 1.042 | 0.909 | 0.625 | -2.303 | -1.102 | 0.579 |
| 397.6 | A | -0.313 | -1.177 | 2.138 | 2.737 | 1.619 | -0.286 |
| 398.2 | A | -1.809 | -3.303 | -0.856 | 1.485 | 0.520 | -1.030 |
| 400.3 | A | 3.664 | 1.679 | -0.330 | 2.259 | 0.365 | -1.083 |
| 402.4 | A | -0.071 | -0.959 | 1.746 | 0.591 | 0.331 | -0.468 |
| 406.0 | A | -0.451 | 2.469 | -1.720 | 1.242 | -0.421 | -1.173 |
| 408.0 | A | -1.146 | -0.407 | -1.661 | -1.881 | 0.886 | 0.633 |
| 414.7 | A | -1.119 | 0.465 | -0.549 | 0.098 | 0.409 | 0.492 |
| 417.6 | A | -3.112 | 1.341 | -2.972 | -0.291 | 2.119 | 1.730 |
| 422.1 | A | 1.269 | 2.337 | 3.170 | -0.757 | -1.508 | 0.073 |
| 425.6 | A | -1.133 | -1.179 | -0.805 | -1.332 | 0.563 | 0.630 |
| 427.9 | A | 0.905 | 1.677 | 2.920 | -0.640 | -1.473 | 0.490 |
| 434.2 | A | 0.170 | -0.231 | -0.956 | -1.220 | 0.029 | -0.825 |
| 436.5 | A | -2.501 | 0.258 | 1.291 | -0.485 | 2.203 | 0.328 |
| 439.2 | A | -1.838 | 0.118 | -0.326 | -0.793 | 1.842 | 2.171 |
| 448.1 | A | -0.153 | 1.960 | 1.589 | 2.113 | -0.469 | 0.982 |
| 531.3 | A | 6.287 | 0.949 | 1.271 | 0.880 | 0.616 | 0.819 |
| 546.5 | A | -2.006 | 1.822 | 0.970 | -2.596 | -0.694 | 0.166 |
| 561.2 | A | -1.312 | 1.640 | 0.956 | -1.125 | -1.214 | -0.280 |
| 573.2 | A | -3.447 | -1.285 | -2.535 | 3.237 | 0.610 | -1.371 |
| 780.7 | A | 8.536 | 3.397 | 5.990 | -1.901 | 1.573 | 3.308 |
| 807.2 | A | -3.216 | -0.794 | -4.394 | 0.667 | 2.875 | 3.275 |
| 827.4 | A | 5.376 | 4.532 | 3.536 | -0.444 | 0.015 | 2.961 |
| 836.1 | A | 8.665 | 6.783 | 8.386 | 2.560 | 2.362 | 2.307 |
| 880.1 | A | -4.774 | 5.389 | 5.091 | 9.078 | -0.824 | -2.289 |
| 898.5 | A | 8.794 | -3.468 | -3.404 | 10.865 | 0.683 | -6.049 |
| 923.1 | A | 10.966 | -3.475 | -4.186 | 10.731 | 10.947 | 6.837 |
| 924.8 | A | -4.052 | 3.571 | -3.679 | -1.849 | 7.314 | 3.410 |
| 937.0 | A | -21.960 | -17.518 | -19.203 | -1.991 | 4.286 | -2.550 |
| 939.0 | A | -8.449 | -8.714 | -7.728 | 5.614 | -0.367 | -5.631 |
| 946.9 | A | -0.936 | 3.257 | 4.284 | -7.237 | -2.104 | -0.576 |
| 951.9 | A | 7.305 | 0.305 | 1.108 | 2.752 | -1.911 | -2.949 |
| 959.9 | A | -17.585 | -10.388 | -15.403 | -1.229 | 2.061 | -0.851 |
| 964.7 | A | -1.338 | -6.251 | -4.672 | 5.863 | -3.193 | -0.142 |
| 967.0 | A | -0.880 | -0.160 | -0.806 | -0.723 | -2.912 | -0.858 |
| 972.7 | A | 2.472 | 0.955 | 5.156 | 2.639 | 2.562 | -1.230 |
| 975.4 | A | -7.692 | -3.454 | -2.473 | -4.054 | -0.401 | -5.835 |
| 980.0 | A | 6.106 | 7.877 | 5.291 | -6.434 | 0.452 | 4.375 |
| 987.7 | A | -0.380 | -1.243 | -1.464 | -1.459 | -2.015 | 0.607 |
| 990.4 | A | -2.602 | -0.720 | -1.787 | 2.879 | 4.507 | -3.350 |
| 995.7 | A | 1.837 | 7.576 | 4.539 | 0.498 | 1.953 | 1.766 |
| 1001.7 | A | -2.353 | 0.051 | -1.272 | 2.222 | 3.669 | 2.962 |
| 1006.4 | A | 5.365 | -0.474 | -0.653 | 1.816 | -1.445 | -1.684 |
| 1008.3 | A | 0.007 | -2.434 | -0.978 | 0.246 | -1.489 | 3.942 |
| 1014.6 | A | 3.581 | 1.509 | -0.371 | 4.308 | -0.252 | 2.710 |
| 1034.9 | A | 1.316 | 2.398 | -0.936 | 4.719 | 1.061 | -0.924 |
| 1045.4 | A | -2.777 | 0.930 | 0.062 | 1.001 | 0.983 | 0.210 |
| 1050.1 | A | -0.851 | -3.832 | 3.246 | 0.419 | 0.446 | -3.318 |

### The lines of a powder

A powder sees only a tensor's mean a and its anisotropy γ, summed in squares over any partners. The activity, here for each primitive cell, is 45a² + 7γ², and the depolarisation ratio is 3γ²/(45a² + 4γ²), which is 0.75 unless the mode keeps the whole symmetry. For the strongest line, at 937 cm⁻¹ (A), a² = 382.6080 and γ² = 101.5923 Å⁴/amu, so 45a² + 7γ² = 17928.51. A line's area is the activity times (ν₀ − ν)⁴ (n + 1)/ν, where ν₀ is the laser's 18,797 cm⁻¹ and n is the mode's occupation, here 0.011 at 300 K. These modes include polar ones. Light that is sent straight back makes a wave along its own path, whose field mixes those modes and moves some of their scattering to other frequencies. So the waves were found for 300 directions, and each one's scattering was shared among the modes that it is made of, with a weight of 1/(1 + (Δ/15 cm⁻¹)⁴) for its distance Δ from each. That usually lowers a polar line's activity, and mixing can raise it. The depolarisation ratios are those of the plain tensors. For this line the activity that is seen becomes 18775.66. As the share of the light that is sent straight back, this line's is 2141 × 10⁻⁹ per cm and steradian.

| cm⁻¹ | Symmetry | a² | γ² | Activity (Å⁴/amu) | Activity seen | Depolarisation | Area (strongest = 100) | Kinetic energy and motion |
| --- | --- | --- | --- | --- | --- | --- | --- | --- |
| 40.6 | A | 0.142 | 0.517 | 10.0 | 10.3 | 0.18 | 8.6 | O 58%, Cr 31% |
| 42.9 | A | 0.0684 | 0.894 | 9.34 | 9.21 | 0.40 | 6.9 | O 63%, Cr 31% |
| 53.6 | A | 0.0007 | 1.98 | 13.9 | 13.8 | 0.75 | 6.8 | O 61%, Cr 32% |
| 55.9 | A | 0.156 | 0.337 | 9.40 | 9.43 | 0.12 | 4.3 | O 67%, Cr 28% |
| 58.2 | A | 0.227 | 1.06 | 17.6 | 17.6 | 0.22 | 7.5 | O 74%, Cr 20%; bends Cr₂O₇ groups |
| 60.9 | A | 0.0110 | 0.693 | 5.35 | 5.49 | 0.64 | 2.1 | O 64%, Cr 30% |
| 63.4 | A | 0.0292 | 2.69 | 20.2 | 20.2 | 0.67 | 7.2 | O 54%, Cr 38%; shifts Cr₂O₇ groups |
| 66.4 | A | 0.242 | 0.320 | 13.1 | 13.2 | 0.08 | 4.4 | O 70%, Cr 28% |
| 67.4 | A | 0.0478 | 0.939 | 8.73 | 8.64 | 0.48 | 2.8 | O 68%, Cr 26% |
| 77.1 | A | 0.0788 | 1.26 | 12.4 | 12.4 | 0.44 | 3.1 | O 74%, Cr 22% |
| 82.7 | A | 0.252 | 2.22 | 26.9 | 27.0 | 0.33 | 5.9 | O 84%; bends Cr₂O₇ groups |
| 89.4 | A | 0.113 | 1.36 | 14.6 | 14.7 | 0.39 | 2.8 | O 83%; bends Cr₂O₇ groups |
| 97.7 | A | 0.217 | 1.33 | 19.1 | 18.7 | 0.26 | 3.0 | O 56%, Cr 31% |
| 101.2 | A | 0.210 | 2.34 | 25.8 | 25.7 | 0.37 | 3.9 | O 69%, Cr 24% |
| 108.1 | A | 0.0104 | 13.4 | 94.2 | 97.3 | 0.74 | 13.2 | O 52%, Cu 22%, Cr 20% |
| 109.9 | A | 0.0278 | 10.1 | 72.2 | 69.6 | 0.73 | 9.1 | O 71%, Cr 17% |
| 115.0 | A | 0.0009 | 13.0 | 91.1 | 88.3 | 0.75 | 10.7 | O 68%, Cr 19% |
| 115.4 | A | 0.125 | 6.63 | 52.0 | 52.2 | 0.62 | 6.3 | O 57%, Cr 27% |
| 118.9 | A | 0.638 | 7.37 | 80.3 | 77.6 | 0.38 | 8.9 | O 69%; turns Cr₂O₇ groups |
| 125.5 | A | 0.183 | 19.5 | 145 | 142 | 0.68 | 14.8 | O 63%, Cr 20%, Cu 15%; turns Cr₂O₇ groups |
| 128.1 | A | 1.95 | 10.3 | 160 | 164 | 0.24 | 16.5 | O 65%, Cr 28% |
| 131.9 | A | 0.138 | 0.999 | 13.2 | 12.7 | 0.29 | 1.2 | O 52%, Na 23%, Cr 20% |
| 134.9 | A | 0.0011 | 5.38 | 37.7 | 37.0 | 0.75 | 3.4 | O 71%, Cr 20%; turns Cr₂O₇ groups |
| 136.1 | A | 0.169 | 5.38 | 45.2 | 52.5 | 0.55 | 4.7 | O 56%, Cr 20% |
| 141.4 | A | 0.179 | 0.884 | 14.3 | 19.2 | 0.23 | 1.6 | O 64%, Cr 20% |
| 141.9 | A | 0.121 | 10.3 | 77.7 | 73.2 | 0.66 | 6.1 | O 62%, Cr 19% |
| 143.8 | A | 0.0243 | 5.45 | 39.3 | 38.2 | 0.71 | 3.1 | O 60%, Cr 30% |
| 151.2 | A | 0.0375 | 8.03 | 57.9 | 55.9 | 0.71 | 4.2 | O 62%, Cr 25% |
| 154.8 | A | 0.550 | 2.69 | 43.6 | 43.6 | 0.23 | 3.1 | O 74%, Cr 16%; bends Cr₂O₇ groups |
| 159.2 | A | 0.0086 | 7.47 | 52.7 | 53.1 | 0.74 | 3.7 | O 70%, Cr 19% |
| 160.7 | A | 2.65 | 5.82 | 160 | 159 | 0.12 | 10.8 | O 73%, Cr 20% |
| 176.4 | A | 0.967 | 4.91 | 77.9 | 73.7 | 0.23 | 4.3 | O 62%, Cr 22% |
| 178.2 | A | 0.218 | 11.5 | 90.4 | 98.9 | 0.62 | 5.6 | O 66%, Cr 20% |
| 179.8 | A | 0.631 | 2.65 | 46.9 | 42.4 | 0.20 | 2.4 | O 69% |
| 200.0 | A | 0.388 | 6.19 | 60.7 | 61.1 | 0.44 | 2.9 | O 53%, Cr 29% |
| 214.0 | A | 1.55 | 4.04 | 98.0 | 102 | 0.14 | 4.3 | O 57%, Cr 18%; bends Cr₂O₇ groups |
| 219.0 | A | 1.99 | 8.79 | 151 | 144 | 0.21 | 5.9 | O 53%, Li 19%, Cr 16% |
| 222.5 | A | 0.0454 | 2.09 | 16.7 | 16.6 | 0.60 | 0.7 | O 51%, Cr 15% |
| 228.8 | A | 0.0768 | 1.30 | 12.6 | 12.5 | 0.45 | 0.5 | O 77%, Cr 16%; bends Cr₂O₇ groups |
| 233.2 | A | 0.282 | 2.23 | 28.3 | 32.2 | 0.31 | 1.2 | O 66%, Li 22%; bends Cr₂O₇ groups |
| 236.5 | A | 0.553 | 14.9 | 129 | 182 | 0.53 | 6.5 | O 62%, Li 22%; bends Cr₂O₇ groups |
| 238.8 | A | 0.0796 | 21.5 | 154 | 107 | 0.72 | 3.8 | O 69%; bends Cr₂O₇ groups |
| 244.2 | A | 0.818 | 18.9 | 169 | 177 | 0.50 | 6.0 | O 68%, Cr 18%; bends Cr₂O₇ groups |
| 245.2 | A | 1.12 | 17.3 | 172 | 144 | 0.43 | 4.9 | O 44%, Li 31% |
| 248.3 | A | 0.0683 | 4.75 | 36.3 | 38.7 | 0.65 | 1.3 | O 61%, Li 17%; bends Cr₂O₇ groups |
| 258.2 | A | 0.208 | 9.36 | 74.9 | 84.0 | 0.60 | 2.6 | O 59%, Li 25%, Cr 15%; bends Cr₂O₇ groups |
| 259.7 | A | 0.437 | 15.6 | 129 | 129 | 0.57 | 4.0 | O 56%, Li 27% |
| 267.0 | A | 0.752 | 8.96 | 96.6 | 69.8 | 0.39 | 2.1 | O 53%, Li 40% |
| 275.7 | A | 0.0539 | 4.15 | 31.5 | 48.3 | 0.65 | 1.4 | O 41%, Li 40% |
| 279.2 | A | 0.0379 | 3.14 | 23.7 | 29.6 | 0.66 | 0.8 | O 58%, Li 21%; bends Cr₂O₇ groups |
| 281.0 | A | 0.100 | 10.1 | 75.1 | 68.7 | 0.67 | 1.9 | O 50%, Li 28% |
| 284.6 | A | 1.24 | 14.3 | 156 | 156 | 0.38 | 4.2 | Li 45%, O 32% |
| 289.5 | A | 0.126 | 3.59 | 30.8 | 37.1 | 0.54 | 1.0 | Li 43%, O 43% |
| 299.1 | A | 0.0290 | 22.1 | 156 | 157 | 0.74 | 3.9 | Li 62%, O 27% |
| 304.4 | A | 0.865 | 4.65 | 71.4 | 76.9 | 0.24 | 1.9 | Li 51%, O 27%, Na 16% |
| 307.9 | A | 0.254 | 31.6 | 233 | 128 | 0.69 | 3.1 | Li 67%, O 27% |
| 314.2 | A | 0.267 | 11.6 | 93.3 | 97.7 | 0.60 | 2.3 | Li 53%, O 28% |
| 324.9 | A | 0.0076 | 3.86 | 27.4 | 58.4 | 0.73 | 1.3 | O 58%, Li 37%; bends Cr₂O₇ groups |
| 330.8 | A | 0.258 | 4.98 | 46.5 | 45.0 | 0.47 | 1.0 | O 47%, Li 44% |
| 335.0 | A | 1.03 | 2.72 | 65.2 | 58.2 | 0.14 | 1.2 | O 80%; bends Cr₂O₇ groups |
| 335.6 | A | 0.184 | 2.52 | 25.9 | 36.5 | 0.41 | 0.8 | O 86%; bends Cr₂O₇ groups |
| 339.7 | A | 0.424 | 4.08 | 47.7 | 56.7 | 0.35 | 1.2 | O 62%, Li 25%; bends Cr₂O₇ groups |
| 341.3 | A | 0.0034 | 3.32 | 23.4 | 42.2 | 0.74 | 0.9 | O 67%, Li 25%; bends Cr₂O₇ groups |
| 341.9 | A | 0.657 | 5.77 | 70.0 | 62.8 | 0.33 | 1.3 | O 61%, Li 25%; bends Cr₂O₇ groups |
| 346.6 | A | 0.0348 | 11.0 | 78.5 | 74.8 | 0.72 | 1.5 | O 58%, Li 33%; bends Cr₂O₇ groups |
| 351.8 | A | 0.116 | 7.06 | 54.7 | 56.6 | 0.63 | 1.1 | O 56%, Li 35%; bends Cr₂O₇ groups |
| 354.1 | A | 0.0291 | 2.46 | 18.5 | 30.4 | 0.66 | 0.6 | O 51%, Li 41%; bends Cr₂O₇ groups |
| 360.5 | A | 0.664 | 5.83 | 70.7 | 59.8 | 0.33 | 1.1 | O 55%, Li 30%; bends Cr₂O₇ groups |
| 363.3 | A | 0.0298 | 7.39 | 53.1 | 52.9 | 0.72 | 1.0 | O 67%, Li 23%; bends Cr₂O₇ groups |
| 364.3 | A | 0.0132 | 14.5 | 102 | 87.2 | 0.74 | 1.6 | O 61%, Li 27%; bends Cr₂O₇ groups |
| 368.3 | A | 0.271 | 5.79 | 52.7 | 51.5 | 0.49 | 0.9 | O 64%, Li 27%; bends Cr₂O₇ groups |
| 371.1 | A | 0.362 | 6.86 | 64.3 | 64.7 | 0.47 | 1.2 | O 78%; bends Cr₂O₇ groups |
| 374.6 | A | 0.710 | 9.96 | 102 | 104 | 0.42 | 1.9 | O 67%, Li 18%, Cr 15%; bends Cr₂O₇ groups |
| 376.2 | A | 0.153 | 5.26 | 43.7 | 50.5 | 0.56 | 0.9 | O 53%, Li 39%; bends Cr₂O₇ groups |
| 378.6 | A | 1.60 | 16.9 | 190 | 171 | 0.36 | 3.0 | O 76%; bends Cr₂O₇ groups |
| 382.2 | A | 0.0256 | 17.8 | 126 | 117 | 0.74 | 2.0 | O 64%, Li 27%; bends Cr₂O₇ groups |
| 383.0 | A | 0.170 | 2.90 | 27.9 | 67.0 | 0.45 | 1.2 | O 50%, Li 41%; bends Cr₂O₇ groups |
| 385.3 | A | 0.0532 | 10.6 | 76.6 | 101 | 0.71 | 1.7 | O 69%, Li 18%; bends Cr₂O₇ groups |
| 386.3 | A | 0.552 | 11.2 | 103 | 106 | 0.48 | 1.8 | O 71%, Li 19%; bends Cr₂O₇ groups |
| 388.7 | A | 0.176 | 9.80 | 76.5 | 119 | 0.62 | 2.0 | O 56%, Li 32%; bends Cr₂O₇ groups |
| 389.1 | A | 1.11 | 31.7 | 272 | 193 | 0.54 | 3.3 | O 68%, Li 19%; bends Cr₂O₇ groups |
| 392.8 | A | 0.737 | 20.7 | 178 | 174 | 0.54 | 2.9 | O 69%, Li 17%; bends Cr₂O₇ groups |
| 397.6 | A | 0.0466 | 39.5 | 278 | 277 | 0.74 | 4.6 | O 71%, Li 16%; bends Cr₂O₇ groups |
| 398.2 | A | 3.96 | 15.2 | 284 | 267 | 0.19 | 4.4 | O 74%; bends Cr₂O₇ groups |
| 400.3 | A | 2.79 | 31.2 | 344 | 249 | 0.37 | 4.1 | O 68%, Li 23%; bends Cr₂O₇ groups |
| 402.4 | A | 0.0571 | 7.74 | 56.7 | 137 | 0.69 | 2.2 | O 62%, Li 25%; bends Cr₂O₇ groups |
| 406.0 | A | 0.0099 | 23.1 | 162 | 158 | 0.75 | 2.5 | O 75%; bends Cr₂O₇ groups |
| 408.0 | A | 1.15 | 15.4 | 159 | 130 | 0.41 | 2.1 | O 57%, Li 33%; bends Cr₂O₇ groups |
| 414.7 | A | 0.161 | 3.19 | 29.6 | 101 | 0.48 | 1.6 | O 62%, Li 25%; bends Cr₂O₇ groups |
| 417.6 | A | 2.50 | 41.9 | 406 | 280 | 0.45 | 4.3 | O 63%, Li 26%; bends Cr₂O₇ groups |
| 422.1 | A | 5.10 | 11.3 | 309 | 306 | 0.12 | 4.6 | O 60%, Li 33%; bends Cr₂O₇ groups |
| 425.6 | A | 1.08 | 7.59 | 102 | 124 | 0.29 | 1.9 | O 62%, Li 28%; bends Cr₂O₇ groups |
| 427.9 | A | 3.36 | 11.6 | 232 | 190 | 0.18 | 2.8 | O 75%; bends Cr₂O₇ groups |
| 434.2 | A | 0.115 | 7.49 | 57.6 | 92.4 | 0.64 | 1.3 | O 66%, Li 24%; bends Cr₂O₇ groups |
| 436.5 | A | 0.101 | 27.1 | 194 | 196 | 0.72 | 2.8 | O 53%, Li 39%; bends Cr₂O₇ groups |
| 439.2 | A | 0.465 | 29.4 | 226 | 210 | 0.64 | 3.0 | O 57%, Li 37%; bends Cr₂O₇ groups |
| 448.1 | A | 1.28 | 20.8 | 203 | 148 | 0.44 | 2.0 | O 48%, Li 46% |
| 531.3 | A | 8.04 | 32.4 | 588 | 588 | 0.20 | 6.5 | Cr 56%, O 41%; stretches Cr–O symmetrically |
| 546.5 | A | 0.0686 | 33.9 | 240 | 247 | 0.73 | 2.6 | Cr 53%, O 44%; stretches Cr–O symmetrically |
| 561.2 | A | 0.183 | 15.6 | 118 | 117 | 0.66 | 1.2 | O 50%, Cr 49%; stretches Cr–O symmetrically |
| 573.2 | A | 5.87 | 41.7 | 556 | 547 | 0.29 | 5.4 | O 55%, Cr 44%; stretches Cr–O symmetrically |
| 780.7 | A | 35.7 | 70.9 | 2102 | 1505 | 0.11 | 10.1 | O 79%, Cr 21%; stretches Cr–O out of phase |
| 807.2 | A | 7.85 | 68.4 | 832 | 774 | 0.33 | 5.0 | O 78%, Cr 21%; stretches Cr–O out of phase |
| 827.4 | A | 20.1 | 29.4 | 1110 | 1307 | 0.09 | 8.1 | O 78%, Cr 21%; stretches Cr–O out of phase |
| 836.1 | A | 63.1 | 55.5 | 3228 | 2607 | 0.05 | 16.0 | O 78%, Cr 21%; stretches Cr–O out of phase |
| 880.1 | A | 3.62 | 365 | 2720 | 2590 | 0.67 | 14.9 | O 80%, Cr 20%; stretches Cr–O |
| 898.5 | A | 0.411 | 615 | 4322 | 4075 | 0.74 | 22.9 | O 79%, Cr 21%; stretches Cr–O |
| 923.1 | A | 1.21 | 1065 | 7506 | 6776 | 0.74 | 36.8 | O 86%; stretches Cr–O |
| 924.8 | A | 1.92 | 261 | 1914 | 2630 | 0.69 | 14.2 | O 89%; stretches Cr–O |
| 937.0 | A | 383 | 102 | 17929 | 18776 | 0.02 | 100.0 | O 80%, Cr 19%; stretches Cr–O |
| 939.0 | A | 68.8 | 191 | 4434 | 4149 | 0.15 | 22.0 | O 79%, Cr 21%; stretches Cr–O |
| 946.9 | A | 4.85 | 194 | 1579 | 1427 | 0.59 | 7.5 | O 78%, Cr 21%; stretches Cr–O |
| 951.9 | A | 8.44 | 104 | 1106 | 1277 | 0.39 | 6.7 | O 72%, Cr 28%; stretches Cr–O |
| 959.9 | A | 209 | 60.3 | 9830 | 7613 | 0.02 | 39.3 | O 78%, Cr 22%; stretches Cr–O |
| 964.7 | A | 16.7 | 153 | 1820 | 2228 | 0.34 | 11.4 | O 77%, Cr 23%; stretches Cr–O |
| 967.0 | A | 0.379 | 29.7 | 225 | 1069 | 0.66 | 5.5 | O 72%, Cr 28%; stretches Cr–O out of phase |
| 972.7 | A | 8.19 | 58.7 | 779 | 1214 | 0.29 | 6.2 | O 82%, Cr 18%; stretches Cr–O |
| 975.4 | A | 20.6 | 175 | 2152 | 1176 | 0.32 | 6.0 | O 74%, Cr 25%; stretches Cr–O |
| 980.0 | A | 41.3 | 187 | 3170 | 3217 | 0.22 | 16.2 | O 84%, Cr 16%; stretches Cr–O |
| 987.7 | A | 1.06 | 20.7 | 192 | 259 | 0.48 | 1.3 | O 70%, Cr 29%; stretches Cr–O out of phase |
| 990.4 | A | 2.90 | 122 | 986 | 862 | 0.59 | 4.3 | O 75%, Cr 25%; stretches Cr–O |
| 995.7 | A | 21.6 | 46.3 | 1297 | 1093 | 0.12 | 5.4 | O 73%, Cr 27%; stretches Cr–O out of phase |
| 1001.7 | A | 1.42 | 85.9 | 665 | 604 | 0.63 | 3.0 | O 72%, Cr 28%; stretches Cr–O out of phase |
| 1006.4 | A | 2.00 | 59.8 | 509 | 471 | 0.55 | 2.3 | O 71%, Cr 29%; stretches Cr–O out of phase |
| 1008.3 | A | 1.29 | 58.0 | 464 | 544 | 0.60 | 2.6 | O 71%, Cr 29%; stretches Cr–O out of phase |
| 1014.6 | A | 2.47 | 89.6 | 739 | 694 | 0.57 | 3.3 | O 71%, Cr 29%; stretches Cr–O out of phase |
| 1034.9 | A | 0.857 | 81.4 | 608 | 462 | 0.67 | 2.2 | O 71%, Cr 29%; stretches Cr–O out of phase |
| 1045.4 | A | 0.354 | 17.3 | 137 | 200 | 0.61 | 0.9 | O 69%, Cr 31%; stretches Cr–O out of phase |
| 1050.1 | A | 0.229 | 72.0 | 515 | 503 | 0.72 | 2.3 | O 70%, Cr 30%; stretches Cr–O out of phase |

The Raman tensors are static ones, which hold for a laser well below the crystal's electronic transitions. On its k-mesh, r²SCAN+rVV10 gives 0.91 eV for both the gap and the smallest direct gap. The r²SCAN run for the field gives a gap of 0.92 eV on its own mesh. HSE06 gives 1.64 eV, on the mesh of its run in a field. The laser's 2.33 eV is above every gap calculated here, so the crystal is likely to absorb the light and scatter it resonantly.

These gaps are only a guide to where absorption starts, since semilocal functionals tend to make gaps too small, a k-mesh can miss the band edges, and excitons are left out. The modes' frequencies and symmetries don't depend on the laser, but the strengths are those of scattering far from resonance, and a spectrum measured with this laser may have different ones.

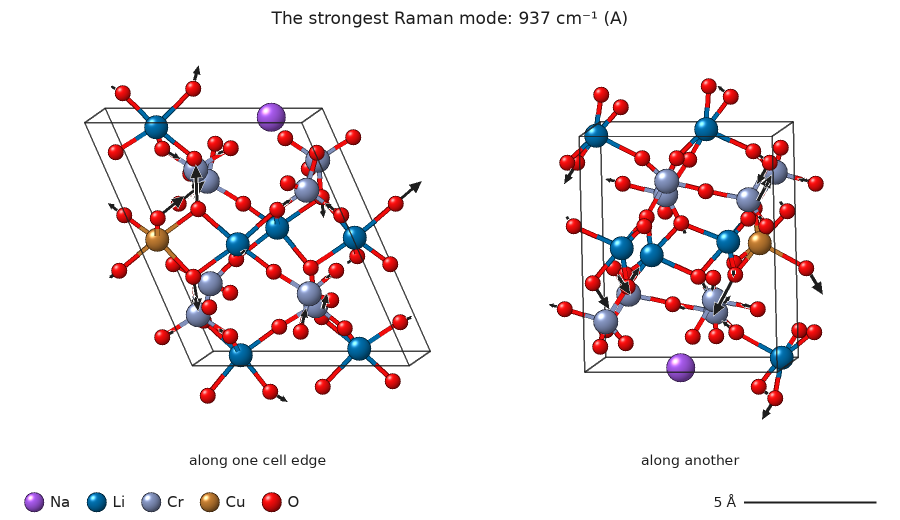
The strongest Raman mode of polymorph S64 of NaLi6Cr8CuO28, at 937 cm⁻¹ (A). Its kinetic energy and motion: O 80%, Cr 19%; stretches Cr–O. The arrows give the atoms' displacements, much enlarged and seen along two edges of the cell. Those under 15% of the largest are left out.

With each line a Lorentzian of 6 cm⁻¹, an assumed width, the spectrum's peaks are as follows, in % of the tallest.

| cm⁻¹ | Height |
| --- | --- |
| 42 | 12.4 |
| 58 | 14.2 |
| 63 | 13.0 |
| 78 | 5.7 |
| 82 | 7.4 |
| 89 | 5.2 |
| 109 | 22.2 |
| 115 | 23.0 |
| 127 | 26.0 |
| 135 | 12.8 |
| 142 | 12.1 |
| 152 | 8.0 |
| 160 | 13.6 |
| 178 | 9.8 |
| 200 | 3.3 |
| 215 | 5.8 |
| 219 | 6.9 |
| 237 | 9.8 |
| 244 | 11.2 |
| 259 | 6.4 |
| 266 | 3.3 |
| 284 | 5.2 |
| 299 | 4.5 |
| 308 | 4.3 |
| 314 | 3.1 |
| 325 | 2.0 |
| 336 | 3.1 |
| 341 | 3.7 |
| 352 | 2.5 |
| 364 | 3.8 |
| 389 | 9.0 |
| 398 | 12.4 |
| 418 | 6.8 |
| 422 | 7.1 |
| 437 | 5.5 |
| 448 | 2.5 |
| 531 | 5.6 |
| 546 | 2.5 |
| 561 | 1.5 |
| 573 | 4.7 |
| 781 | 8.6 |
| 807 | 4.7 |
| 828 | 8.6 |
| 836 | 14.4 |
| 880 | 13.6 |
| 898 | 20.8 |
| 924 | 45.4 |
| 937 | 100.0 |
| 952 | 17.1 |
| 960 | 40.1 |
| 975 | 15.6 |
| 980 | 18.6 |
| 990 | 8.0 |
| 996 | 7.8 |
| 1002 | 5.7 |
| 1007 | 5.9 |
| 1014 | 4.4 |
| 1035 | 2.4 |
| 1050 | 2.5 |

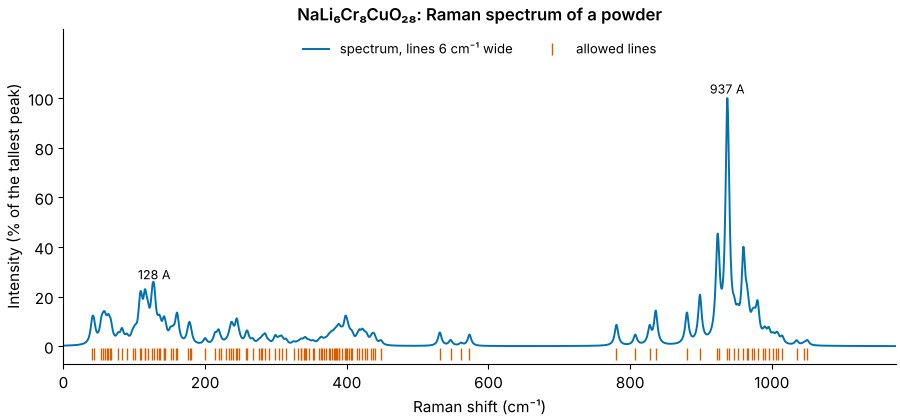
The Stokes Raman spectrum of a powder of polymorph S64 of NaLi6Cr8CuO28, for a laser at 532 nm and 300 K, with resonance left out, with an assumed width of 6 cm⁻¹. The ticks mark every real line that symmetry allows.

### Error bars

The program's bound of 1.75 Å² is 3% of the largest slope, 63.1 Å². An area goes as a slope's square, so the strongest lines' areas are within about 6%, and weak lines' less well.

The error bars are numerical, and rounded up. They leave out the functional's own error, which is usually the larger, and all effects of temperature.


```
Our DFT code, r²SCAN, the Raman tensors by third-order perturbation theory: 44 atoms (P1 at rest), 3×3×3 k-points, 500 eV, 9.8 min on one NVIDIA GB200 GPU
```

### Limits

The polarisability is the static one. Widths are assumed, and overtones and longitudinal lines are left out.

## The vibrations under pressure: polymorph S64 of NaLi6Cr8CuO28

The modes are from r²SCAN+rVV10, in our DFT code.

Pressure shortens bonds and usually raises their frequencies, and a mode that falls instead may point to a coming distortion. The elastic constants and the atoms' shifts under strain, from strained cells, gave the cell and the atoms for a small pressure of each sign. Each of those cells then had its force constants calculated as the relaxed one had, by displacements of 0.015 Å in r²SCAN+rVV10, in our DFT code.

### The squeezed cell

Its vectors, as rows in Å, are:

```
 7.3015  -0.0030  -0.0177
-0.0698   8.2599   0.0019
-0.2333  -4.0509   9.2112
```

It returned this stress in GPa, positive in tension:

```
-0.3616   0.0009   0.0093
 0.0009  -0.3346   0.0037
 0.0093   0.0037  -0.3568
```

So its pressure is +0.3532 GPa from the relaxed cell's -0.0022, at a volume -1.20% from it. The largest force left on an atom is 37.8 meV/Å. Its displaced cells returned these forces in eV/Å, with the shifts in Å:

```
at rest
Li1 -0.00055 0.00027 0.00164
Li2 -0.00239 -0.00052 -0.00089
Li3 0.00183 -0.00089 -0.00023
Li4 0.00014 -0.00049 -0.00061
Li5 0.00000 0.00003 0.00058
Li6 0.00038 -0.00028 -0.00066
O1 -0.00798 -0.03116 -0.01986
O2 -0.00328 0.00265 -0.00345
O3 -0.00101 -0.00120 -0.00124
O4 0.00147 0.00717 -0.00203
O5 0.00898 0.00705 -0.00039
O6 -0.00090 -0.00137 -0.00398
O7 -0.00058 0.00009 0.00086
O8 0.00404 -0.00251 -0.00338
O9 0.00533 0.00663 0.00614
O10 -0.00335 -0.00331 -0.00098
O11 0.00173 -0.01319 0.00739
O12 0.00026 0.00114 0.00129
O13 0.00366 -0.00285 0.00387
O14 -0.00038 0.00905 0.00579
O15 0.00019 -0.00475 -0.00420
O16 -0.01016 0.01815 -0.01069
O17 -0.00641 -0.00230 0.00592
O18 0.00124 0.00331 -0.00188
O19 -0.00232 0.00323 0.00155
O20 -0.00286 -0.00306 -0.00363
O21 -0.00283 -0.00088 -0.00203
O22 0.00749 -0.00350 -0.00429
O23 0.00428 0.01005 0.00762
O24 0.00141 -0.00184 -0.00046
O25 0.00089 -0.00556 0.00512
O26 -0.00043 -0.00012 0.00043
O27 0.00426 -0.00535 0.00529
O28 -0.00106 0.00399 0.00243
Na1 0.00113 0.00136 0.00154
Cr1 -0.00162 0.00196 0.00306
Cr2 -0.00109 -0.00063 0.00292
Cr3 -0.00183 -0.00012 -0.00581
Cr4 -0.00187 0.00086 -0.00560
Cr5 0.00126 0.01072 0.01817
Cr6 0.00083 -0.00390 0.00446
Cr7 0.00048 0.00209 -0.00695
Cr8 0.00130 -0.00105 -0.00535
Cu1 0.00031 0.00103 0.00254

Li1 moved by 0.01500 -0.00001 -0.00004
Li1 -0.05185 -0.00669 -0.00049
Li2 -0.00220 -0.00100 -0.00182
Li3 0.00024 -0.00302 0.00081
Li4 0.00087 -0.00007 -0.00126
Li5 -0.00001 0.00113 0.00078
Li6 0.00513 -0.00227 -0.00111
O1 -0.00817 -0.03030 -0.01984
O2 -0.00240 0.00234 -0.00226
O3 0.00020 -0.00237 0.00510
O4 0.00241 0.00984 -0.00385
O5 0.01572 0.00672 0.00084
O6 -0.00168 -0.00127 -0.00446
O7 -0.00107 0.00019 0.00151
O8 0.00615 -0.00292 -0.00732
O9 0.02196 -0.00301 0.00809
O10 0.00105 -0.00527 -0.00076
O11 0.01185 -0.01250 0.00801
O12 0.00444 0.00085 0.00209
O13 0.00379 -0.00291 0.00454
O14 -0.00060 0.00946 0.00610
O15 -0.00067 -0.00343 -0.00290
O16 -0.01031 0.01740 -0.01057
O17 -0.00707 -0.00195 0.00489
O18 -0.00108 0.00404 -0.00249
O19 -0.01493 0.00436 -0.00099
O20 0.00411 -0.00086 -0.00144
O21 -0.00377 -0.00093 -0.00035
O22 0.00581 -0.00271 -0.00125
O23 0.00289 0.00698 0.00509
O24 0.00103 -0.00174 -0.00030
O25 -0.00015 -0.00855 0.00791
O26 -0.00080 -0.00016 -0.00012
O27 0.00392 -0.00567 0.00540
O28 -0.00045 0.00249 0.00229
Na1 0.00070 0.00057 0.00170
Cr1 0.00875 0.00157 -0.00687
Cr2 0.00142 -0.00160 0.00342
Cr3 0.01404 0.01467 0.00629
Cr4 -0.00328 0.00293 -0.00702
Cr5 -0.00135 0.00951 0.01888
Cr6 -0.00591 -0.00815 0.00039
Cr7 -0.00078 0.01463 -0.01413
Cr8 0.00079 -0.00115 -0.00523
Cu1 0.00130 0.00082 0.00272

Li1 moved by -0.01500 0.00001 0.00004
Li1 0.04873 0.00782 0.00203
Li2 -0.00257 -0.00005 0.00003
Li3 0.00346 0.00124 -0.00126
Li4 -0.00058 -0.00091 0.00003
Li5 0.00000 -0.00105 0.00038
Li6 -0.00431 0.00166 -0.00024
O1 -0.00778 -0.03201 -0.01989
O2 -0.00416 0.00295 -0.00463
O3 -0.00230 0.00005 -0.00746
O4 0.00053 0.00450 -0.00021
O5 0.00229 0.00738 -0.00161
O6 -0.00012 -0.00148 -0.00350
O7 -0.00011 0.00000 0.00022
O8 0.00196 -0.00212 0.00053
O9 -0.00916 0.01645 0.00526
O10 -0.00780 -0.00134 -0.00120
O11 -0.00876 -0.01456 0.00716
O12 -0.00384 0.00131 0.00056
O13 0.00351 -0.00277 0.00319
O14 -0.00015 0.00864 0.00548
O15 0.00104 -0.00606 -0.00549
O16 -0.01001 0.01891 -0.01081
O17 -0.00574 -0.00264 0.00693
O18 0.00358 0.00251 -0.00120
O19 0.01024 0.00210 0.00407
O20 -0.00974 -0.00547 -0.00596
O21 -0.00190 -0.00083 -0.00373
O22 0.00916 -0.00428 -0.00733
O23 0.00567 0.01310 0.01014
O24 0.00189 -0.00193 -0.00060
O25 0.00193 -0.00260 0.00232
O26 -0.00005 -0.00008 0.00100
O27 0.00460 -0.00504 0.00519
O28 -0.00167 0.00545 0.00254
Na1 0.00155 0.00214 0.00138
Cr1 -0.01193 0.00242 0.01298
Cr2 -0.00364 0.00043 0.00233
Cr3 -0.01764 -0.01478 -0.01779
Cr4 -0.00058 -0.00122 -0.00406
Cr5 0.00384 0.01193 0.01748
Cr6 0.00764 0.00038 0.00860
Cr7 0.00173 -0.01043 0.00023
Cr8 0.00184 -0.00095 -0.00549
Cu1 -0.00067 0.00124 0.00237

Li1 moved by -0.00013 0.01500 0.00000
Li1 -0.00682 -0.05103 0.01649
Li2 -0.00361 -0.00138 -0.00145
Li3 0.00003 0.00595 -0.00128
Li4 -0.00049 0.00049 -0.00078
Li5 0.00056 -0.00088 0.00111
Li6 -0.00169 -0.00143 -0.00054
O1 -0.00797 -0.03018 -0.01912
O2 -0.00555 0.00740 -0.00623
O3 0.00381 0.00664 -0.00994
O4 0.00118 0.00236 -0.00005
O5 0.01501 0.00605 0.00187
O6 -0.00097 -0.00155 -0.00301
O7 -0.00066 0.00049 0.00160
O8 0.00358 -0.00260 -0.00433
O9 0.00565 0.00905 0.00553
O10 -0.01089 -0.00295 -0.00402
O11 0.01103 -0.01010 0.00762
O12 -0.00494 0.01286 -0.00243
O13 0.00567 -0.00612 0.00611
O14 -0.00004 0.00749 0.00453
O15 0.00122 -0.00969 -0.00713
O16 -0.00987 0.01686 -0.00985
O17 -0.00665 -0.00269 0.00661
O18 0.00113 0.00421 -0.00172
O19 0.00354 0.00394 0.00312
O20 -0.00869 -0.00562 -0.00861
O21 -0.00061 -0.00093 -0.00752
O22 0.00565 -0.00257 0.00085
O23 0.00260 0.00585 0.00530
O24 -0.00540 -0.00305 -0.00192
O25 0.00038 -0.00587 0.00498
O26 -0.00014 -0.00005 0.00004
O27 0.00407 -0.00445 0.00434
O28 -0.00217 0.00831 0.00443
Na1 0.00190 0.00180 0.00204
Cr1 -0.01087 -0.00109 0.01834
Cr2 0.00178 -0.00258 0.00233
Cr3 0.00030 0.00227 -0.00332
Cr4 0.00640 0.00462 -0.01852
Cr5 -0.00193 0.01140 0.01512
Cr6 0.00668 0.00797 0.01851
Cr7 0.00177 0.01878 -0.01927
Cr8 0.00514 0.00072 -0.00221
Cu1 0.00087 0.00124 0.00237

Li1 moved by 0.00013 -0.01500 0.00000
Li1 0.00679 0.05167 -0.01283
Li2 -0.00117 0.00033 -0.00034
Li3 0.00357 -0.00765 0.00081
Li4 0.00077 -0.00147 -0.00044
Li5 -0.00056 0.00095 0.00003
Li6 0.00247 0.00091 -0.00080
O1 -0.00799 -0.03214 -0.02061
O2 -0.00103 -0.00207 -0.00067
O3 -0.00611 -0.00835 0.00787
O4 0.00176 0.01198 -0.00401
O5 0.00296 0.00806 -0.00266
O6 -0.00083 -0.00119 -0.00495
O7 -0.00050 -0.00031 0.00011
O8 0.00449 -0.00241 -0.00239
O9 0.00489 0.00428 0.00673
O10 0.00421 -0.00368 0.00208
O11 -0.00840 -0.01706 0.00772
O12 0.00543 -0.01003 0.00409
O13 0.00164 0.00043 0.00162
O14 -0.00071 0.01061 0.00705
O15 -0.00084 0.00019 -0.00127
O16 -0.01045 0.01945 -0.01154
O17 -0.00616 -0.00191 0.00522
O18 0.00135 0.00244 -0.00205
O19 -0.00810 0.00253 0.00000
O20 0.00330 -0.00097 0.00100
O21 -0.00508 -0.00083 0.00349
O22 0.00932 -0.00442 -0.00945
O23 0.00597 0.01424 0.00993
O24 0.00820 -0.00063 0.00099
O25 0.00139 -0.00522 0.00521
O26 -0.00071 -0.00020 0.00083
O27 0.00445 -0.00626 0.00624
O28 0.00004 -0.00036 0.00041
Na1 0.00037 0.00091 0.00102
Cr1 0.00757 0.00496 -0.01223
Cr2 -0.00395 0.00128 0.00353
Cr3 -0.00403 -0.00268 -0.00835
Cr4 -0.01014 -0.00288 0.00737
Cr5 0.00447 0.01003 0.02124
Cr6 -0.00500 -0.01586 -0.00972
Cr7 -0.00086 -0.01467 0.00546
Cr8 -0.00255 -0.00281 -0.00850
Cu1 -0.00024 0.00083 0.00271

Li1 moved by -0.00035 -0.00604 0.01373
Li1 0.00265 0.03401 -0.04733
Li2 -0.00144 -0.00069 0.00190
Li3 0.00353 -0.00418 -0.00316
Li4 -0.00011 -0.00051 0.00142
Li5 -0.00097 0.00108 0.00301
Li6 0.00013 0.00044 -0.00314
O1 -0.00801 -0.03107 -0.02082
O2 -0.00248 0.00223 -0.00544
O3 0.00018 -0.00273 0.00105
O4 0.00053 0.00662 -0.00059
O5 0.00282 0.00801 -0.00234
O6 -0.00052 -0.00114 -0.00403
O7 -0.00086 -0.00034 0.00028
O8 0.00493 -0.00251 -0.00593
O9 0.01034 0.00192 0.00962
O10 -0.00821 -0.00423 -0.00238
O11 -0.00747 -0.01584 0.00976
O12 0.00905 -0.01206 0.00753
O13 0.00014 0.00227 -0.00122
O14 -0.00040 0.00900 0.00505
O15 0.00023 -0.00628 -0.00604
O16 -0.01008 0.01881 -0.01192
O17 -0.00643 -0.00231 0.00659
O18 0.00122 0.00396 -0.00230
O19 -0.00172 0.00339 0.00157
O20 -0.00463 -0.00547 -0.00177
O21 -0.00223 -0.00107 -0.00309
O22 0.00928 -0.00438 -0.00851
O23 0.00549 0.01383 0.01083
O24 0.01248 -0.00055 0.00182
O25 0.00102 -0.00651 0.00671
O26 -0.00049 0.00033 0.00088
O27 0.00444 -0.00524 0.00441
O28 0.00044 -0.00126 -0.00128
Na1 0.00104 0.00067 0.00434
Cr1 -0.00604 0.00631 0.00905
Cr2 -0.00578 0.00055 0.00268
Cr3 0.00065 0.00599 -0.00221
Cr4 -0.01532 -0.00710 0.01733
Cr5 0.00477 0.00960 0.02033
Cr6 0.00432 0.00030 0.00660
Cr7 -0.00020 -0.01441 0.00258
Cr8 0.00446 0.00012 -0.00417
Cu1 -0.00074 0.00040 0.00230

Li1 moved by 0.00035 0.00604 -0.01373
Li1 -0.00302 -0.03458 0.05250
Li2 -0.00335 -0.00035 -0.00369
Li3 0.00014 0.00240 0.00273
Li4 0.00039 -0.00048 -0.00265
Li5 0.00098 -0.00103 -0.00187
Li6 0.00062 -0.00097 0.00181
O1 -0.00796 -0.03123 -0.01890
O2 -0.00402 0.00298 -0.00144
O3 -0.00224 0.00028 -0.00344
O4 0.00242 0.00769 -0.00346
O5 0.01517 0.00611 0.00157
O6 -0.00129 -0.00159 -0.00392
O7 -0.00029 0.00053 0.00142
O8 0.00314 -0.00251 -0.00080
O9 0.00055 0.01145 0.00268
O10 0.00148 -0.00238 0.00040
O11 0.01016 -0.01140 0.00535
O12 -0.00869 0.01615 -0.00701
O13 0.00720 -0.00801 0.00899
O14 -0.00035 0.00908 0.00653
O15 0.00014 -0.00319 -0.00235
O16 -0.01024 0.01751 -0.00947
O17 -0.00638 -0.00230 0.00525
O18 0.00126 0.00269 -0.00147
O19 -0.00291 0.00307 0.00153
O20 -0.00113 -0.00068 -0.00551
O21 -0.00343 -0.00070 -0.00101
O22 0.00570 -0.00261 -0.00005
O23 0.00308 0.00628 0.00441
O24 -0.00975 -0.00315 -0.00276
O25 0.00077 -0.00460 0.00349
O26 -0.00036 -0.00058 0.00000
O27 0.00407 -0.00546 0.00617
O28 -0.00259 0.00924 0.00616
Na1 0.00123 0.00206 -0.00126
Cr1 0.00277 -0.00226 -0.00308
Cr2 0.00363 -0.00184 0.00317
Cr3 -0.00438 -0.00631 -0.00946
Cr4 0.01172 0.00900 -0.02876
Cr5 -0.00223 0.01181 0.01601
Cr6 -0.00262 -0.00806 0.00241
Cr7 0.00110 0.01849 -0.01647
Cr8 -0.00184 -0.00221 -0.00653
Cu1 0.00138 0.00167 0.00278

Li2 moved by 0.01500 -0.00001 -0.00004
Li1 -0.00037 -0.00096 0.00215
Li2 -0.04735 0.00696 -0.00040
Li3 0.00105 0.00030 -0.00002
Li4 -0.00197 0.00119 -0.00009
Li5 0.00183 -0.00076 0.00013
Li6 0.00104 -0.00071 -0.00086
O1 -0.01232 -0.03563 -0.02368
O2 0.00441 -0.00116 -0.00087
O3 -0.00190 -0.00140 0.00053
O4 0.00132 0.00586 -0.00195
O5 0.00535 0.00702 -0.00068
O6 0.00038 -0.00076 -0.00263
O7 0.00038 0.00256 0.00752
O8 0.00354 -0.00238 -0.00351
O9 0.00482 0.00668 0.00581
O10 0.00224 -0.00281 0.00021
O11 0.00215 -0.01182 0.00721
O12 0.00272 0.00157 -0.00323
O13 0.01790 0.00218 0.00578
O14 0.00735 0.00896 0.00586
O15 0.00102 -0.00727 -0.00624
O16 -0.01039 0.01723 -0.01005
O17 -0.00626 -0.00216 0.00526
O18 0.00030 0.00184 -0.00069
O19 0.00372 0.00526 0.00214
O20 -0.00302 -0.00244 -0.00371
O21 -0.00313 -0.00099 -0.00309
O22 0.01042 -0.00386 -0.00312
O23 0.00444 0.01020 0.00813
O24 -0.01161 -0.00409 -0.00271
O25 0.00088 -0.00551 0.00512
O26 -0.00181 -0.00015 0.00276
O27 0.00266 -0.00305 0.00319
O28 -0.00304 0.00880 0.00572
Na1 0.00637 0.00268 0.00125
Cr1 -0.00966 0.00777 -0.00158
Cr2 0.00927 -0.00135 -0.00801
Cr3 -0.00297 0.00008 -0.00555
Cr4 0.01400 -0.00970 0.00641
Cr5 0.00565 0.01626 0.02129
Cr6 -0.00156 -0.00238 0.00488
Cr7 0.00153 -0.00080 -0.00964
Cr8 0.00042 -0.01198 -0.01131
Cu1 0.00019 0.00072 0.00227

Li2 moved by -0.01500 0.00001 0.00004
Li1 -0.00074 0.00148 0.00114
Li2 0.04061 -0.00818 -0.00300
Li3 0.00261 -0.00208 -0.00042
Li4 0.00228 -0.00216 -0.00113
Li5 -0.00182 0.00082 0.00103
Li6 -0.00027 0.00016 -0.00047
O1 -0.00356 -0.02655 -0.01592
O2 -0.01082 0.00670 -0.00621
O3 -0.00011 -0.00100 -0.00301
O4 0.00163 0.00848 -0.00211
O5 0.01273 0.00709 -0.00007
O6 -0.00218 -0.00198 -0.00532
O7 -0.00165 -0.00251 -0.00563
O8 0.00455 -0.00263 -0.00323
O9 0.00584 0.00657 0.00646
O10 -0.00889 -0.00381 -0.00216
O11 0.00131 -0.01453 0.00754
O12 -0.00219 0.00073 0.00578
O13 -0.00879 -0.00825 0.00301
O14 -0.00829 0.00962 0.00603
O15 -0.00065 -0.00224 -0.00218
O16 -0.00993 0.01910 -0.01134
O17 -0.00657 -0.00246 0.00661
O18 0.00218 0.00477 -0.00305
O19 -0.00840 0.00120 0.00096
O20 -0.00270 -0.00369 -0.00355
O21 -0.00253 -0.00078 -0.00100
O22 0.00462 -0.00302 -0.00542
O23 0.00412 0.00987 0.00710
O24 0.01437 0.00040 0.00176
O25 0.00089 -0.00561 0.00511
O26 0.00096 -0.00009 -0.00188
O27 0.00584 -0.00764 0.00738
O28 0.00091 -0.00078 -0.00085
Na1 -0.00405 0.00008 0.00182
Cr1 0.00646 -0.00389 0.00776
Cr2 -0.01138 0.00004 0.01383
Cr3 -0.00067 -0.00033 -0.00608
Cr4 -0.01765 0.01130 -0.01749
Cr5 -0.00319 0.00504 0.01494
Cr6 0.00319 -0.00542 0.00405
Cr7 -0.00069 0.00498 -0.00415
Cr8 0.00218 0.00983 0.00057
Cu1 0.00044 0.00135 0.00281

Li2 moved by -0.00013 0.01500 0.00000
Li1 -0.00103 -0.00058 0.00106
Li2 0.00593 -0.05215 -0.01103
Li3 0.00105 -0.00045 -0.00098
Li4 0.00160 0.00619 -0.00019
Li5 -0.00070 0.00142 0.00035
Li6 0.00076 0.00036 -0.00036
O1 -0.00815 -0.03001 -0.01995
O2 0.00223 -0.00056 0.00102
O3 -0.00301 -0.00180 0.00419
O4 0.00159 0.00849 -0.00308
O5 0.01488 0.00653 0.00086
O6 0.00198 0.00163 -0.00253
O7 -0.00438 0.00859 0.00968
O8 0.00372 -0.00258 -0.00259
O9 0.00567 0.00746 0.00659
O10 -0.00864 -0.00426 -0.00304
O11 0.00213 -0.00872 0.00536
O12 -0.00003 0.00113 0.00327
O13 0.00175 -0.00103 0.00403
O14 -0.00792 0.01118 0.00572
O15 0.00024 -0.00899 -0.00616
O16 -0.01029 0.01716 -0.01057
O17 -0.00630 -0.00220 0.00431
O18 0.00053 -0.00038 -0.00023
O19 0.00534 0.00325 0.00467
O20 -0.00331 -0.00450 -0.00489
O21 -0.00258 -0.00137 -0.00301
O22 0.01250 0.00739 -0.00482
O23 0.00328 0.00613 0.00559
O24 0.00050 -0.00124 -0.00102
O25 0.00055 -0.00657 0.00601
O26 0.00154 0.00008 -0.00445
O27 0.00616 -0.00885 0.00752
O28 -0.00037 0.00249 0.00164
Na1 0.00232 -0.00002 0.00147
Cr1 -0.00655 0.01538 -0.01040
Cr2 0.00452 -0.00263 -0.01146
Cr3 -0.00611 0.00129 -0.00861
Cr4 -0.00592 0.00374 -0.00931
Cr5 -0.00104 0.01004 0.01913
Cr6 0.00341 -0.00349 0.00840
Cr7 -0.00778 0.00459 0.00675
Cr8 -0.00046 0.01681 0.00768
Cu1 0.00042 0.00103 0.00335

Li2 moved by 0.00013 -0.01500 0.00000
Li1 -0.00007 0.00112 0.00221
Li2 -0.00985 0.05103 0.00938
Li3 0.00262 -0.00134 0.00052
Li4 -0.00138 -0.00728 -0.00106
Li5 0.00070 -0.00134 0.00081
Li6 0.00001 -0.00091 -0.00097
O1 -0.00784 -0.03235 -0.01981
O2 -0.00850 0.00624 -0.00823
O3 0.00098 -0.00061 -0.00664
O4 0.00135 0.00586 -0.00099
O5 0.00305 0.00757 -0.00164
O6 -0.00379 -0.00438 -0.00542
O7 0.00290 -0.00902 -0.00754
O8 0.00436 -0.00243 -0.00416
O9 0.00500 0.00580 0.00569
O10 0.00194 -0.00236 0.00107
O11 0.00132 -0.01766 0.00940
O12 0.00051 0.00115 -0.00064
O13 0.00552 -0.00466 0.00372
O14 0.00641 0.00778 0.00653
O15 0.00013 -0.00051 -0.00223
O16 -0.01002 0.01914 -0.01080
O17 -0.00650 -0.00241 0.00751
O18 0.00196 0.00700 -0.00351
O19 -0.00997 0.00321 -0.00156
O20 -0.00241 -0.00164 -0.00238
O21 -0.00309 -0.00040 -0.00106
O22 0.00253 -0.01508 -0.00463
O23 0.00529 0.01396 0.00964
O24 0.00239 -0.00243 0.00011
O25 0.00122 -0.00456 0.00422
O26 -0.00239 -0.00033 0.00531
O27 0.00236 -0.00186 0.00306
O28 -0.00175 0.00544 0.00318
Na1 -0.00005 0.00271 0.00160
Cr1 0.00336 -0.01137 0.01638
Cr2 -0.00673 0.00141 0.01726
Cr3 0.00244 -0.00155 -0.00302
Cr4 0.00213 -0.00192 -0.00195
Cr5 0.00358 0.01146 0.01724
Cr6 -0.00173 -0.00431 0.00055
Cr7 0.00877 -0.00042 -0.02063
Cr8 0.00303 -0.01880 -0.01828
Cu1 0.00021 0.00103 0.00173

Li2 moved by -0.00035 -0.00604 0.01373
Li1 -0.00120 0.00012 0.00441
Li2 -0.00359 0.01102 -0.03724
Li3 0.00222 -0.00056 0.00331
Li4 0.00031 -0.00285 -0.00369
Li5 0.00013 -0.00082 -0.00098
Li6 0.00015 -0.00076 0.00113
O1 -0.00978 -0.03350 -0.02061
O2 -0.00958 0.00871 -0.00556
O3 0.00134 -0.00074 -0.00707
O4 0.00128 0.00624 -0.00258
O5 0.01203 0.00688 0.00021
O6 -0.00316 -0.00303 -0.00629
O7 0.00361 -0.00651 -0.00529
O8 0.00420 -0.00246 -0.00341
O9 0.00506 0.00600 0.00514
O10 -0.00393 -0.00328 -0.00095
O11 0.00187 -0.01229 0.00597
O12 0.00174 0.00132 -0.00337
O13 0.00994 -0.00156 0.00698
O14 -0.00157 0.00859 0.00847
O15 -0.00066 -0.00078 -0.00102
O16 -0.01034 0.01786 -0.00976
O17 -0.00661 -0.00188 0.00489
O18 0.00186 0.00724 -0.00424
O19 -0.01364 0.00400 -0.00225
O20 -0.00282 -0.00320 -0.00466
O21 -0.00295 -0.00073 -0.00139
O22 0.01138 -0.00042 -0.00295
O23 0.00299 0.00792 0.00507
O24 -0.00011 -0.00245 -0.00057
O25 0.00088 -0.00504 0.00378
O26 -0.00012 -0.00080 0.00049
O27 0.00413 -0.00588 0.00646
O28 -0.00199 0.00674 0.00444
Na1 0.00023 0.00184 -0.00064
Cr1 0.00585 -0.01340 0.01603
Cr2 -0.00931 -0.00304 0.02202
Cr3 0.00519 -0.00232 -0.00258
Cr4 0.00523 -0.00569 0.00230
Cr5 0.00086 0.01280 0.01934
Cr6 0.00137 -0.00307 0.00503
Cr7 -0.00514 0.00619 0.00435
Cr8 0.00154 0.00172 -0.00542
Cu1 0.00111 0.00185 0.00274

Li2 moved by 0.00035 0.00604 -0.01373
Li1 0.00011 0.00040 -0.00113
Li2 -0.00180 -0.01149 0.03539
Li3 0.00145 -0.00122 -0.00376
Li4 -0.00003 0.00190 0.00246
Li5 -0.00012 0.00089 0.00214
Li6 0.00062 0.00020 -0.00246
O1 -0.00618 -0.02882 -0.01914
O2 0.00349 -0.00286 -0.00177
O3 -0.00337 -0.00166 0.00461
O4 0.00166 0.00808 -0.00148
O5 0.00597 0.00722 -0.00098
O6 0.00138 0.00030 -0.00167
O7 -0.00517 0.00593 0.00755
O8 0.00389 -0.00256 -0.00336
O9 0.00561 0.00727 0.00714
O10 -0.00272 -0.00333 -0.00099
O11 0.00158 -0.01405 0.00879
O12 -0.00126 0.00096 0.00598
O13 -0.00213 -0.00422 0.00090
O14 0.00089 0.00949 0.00307
O15 0.00105 -0.00876 -0.00741
O16 -0.00999 0.01845 -0.01163
O17 -0.00619 -0.00273 0.00693
O18 0.00062 -0.00060 0.00049
O19 0.00908 0.00243 0.00539
O20 -0.00290 -0.00293 -0.00259
O21 -0.00272 -0.00104 -0.00267
O22 0.00365 -0.00679 -0.00580
O23 0.00557 0.01214 0.01015
O24 0.00298 -0.00123 -0.00034
O25 0.00091 -0.00607 0.00644
O26 -0.00074 0.00055 0.00040
O27 0.00438 -0.00481 0.00410
O28 -0.00013 0.00122 0.00040
Na1 0.00202 0.00086 0.00373
Cr1 -0.00908 0.01752 -0.01001
Cr2 0.00696 0.00169 -0.01608
Cr3 -0.00894 0.00207 -0.00904
Cr4 -0.00895 0.00744 -0.01352
Cr5 0.00165 0.00865 0.01703
Cr6 0.00028 -0.00473 0.00387
Cr7 0.00607 -0.00207 -0.01817
Cr8 0.00106 -0.00394 -0.00538
Cu1 -0.00049 0.00021 0.00236

Li3 moved by 0.01500 -0.00001 -0.00004
Li1 -0.00218 -0.00152 0.00268
Li2 -0.00317 -0.00131 -0.00085
Li3 -0.04100 -0.00564 0.00238
Li4 -0.00005 0.00047 -0.00050
Li5 0.00083 0.00047 -0.00018
Li6 0.00205 0.00046 -0.00061
O1 -0.00815 -0.03072 -0.01957
O2 -0.00319 0.00252 -0.00298
O3 0.00329 -0.00172 -0.00046
O4 0.00968 0.00884 -0.00383
O5 0.01210 0.00556 -0.00048
O6 0.00869 -0.00854 -0.00528
O7 0.00123 -0.00044 -0.00240
O8 0.00360 -0.00231 -0.00290
O9 0.00434 0.00648 0.00543
O10 0.00401 -0.00373 0.00090
O11 0.00234 -0.01109 0.00574
O12 0.00190 -0.00069 0.00735
O13 0.00502 -0.00337 0.00531
O14 -0.00054 0.00975 0.00577
O15 0.00060 -0.00616 -0.00435
O16 -0.01034 0.01760 -0.01036
O17 -0.00663 -0.00263 0.00513
O18 -0.00030 -0.00049 0.00039
O19 -0.00289 0.00342 0.00186
O20 -0.00464 -0.00586 -0.00671
O21 -0.00476 -0.00039 0.00106
O22 0.00684 -0.00336 -0.00287
O23 0.00958 0.01321 0.00971
O24 -0.00956 -0.00151 -0.00248
O25 -0.00196 -0.00346 0.00349
O26 -0.00080 -0.00016 -0.00039
O27 0.00409 -0.00571 0.00520
O28 -0.00219 0.00520 0.00360
Na1 0.00144 0.00093 0.00085
Cr1 -0.00287 0.00431 0.00174
Cr2 0.01265 0.01147 0.01477
Cr3 0.00157 -0.00258 -0.00400
Cr4 0.00773 0.00129 -0.01668
Cr5 0.00117 0.01110 0.01842
Cr6 0.00001 0.00777 -0.00069
Cr7 -0.00482 -0.00223 -0.00974
Cr8 -0.00179 -0.00279 -0.00502
Cu1 0.00708 -0.00248 0.00158

Li3 moved by -0.01500 0.00001 0.00004
Li1 0.00105 0.00205 0.00060
Li2 -0.00160 0.00027 -0.00094
Li3 0.04658 0.00337 -0.00135
Li4 0.00034 -0.00145 -0.00073
Li5 -0.00084 -0.00040 0.00134
Li6 -0.00128 -0.00102 -0.00071
O1 -0.00780 -0.03159 -0.02015
O2 -0.00336 0.00276 -0.00390
O3 -0.00540 -0.00058 -0.00205
O4 -0.00654 0.00602 -0.00057
O5 0.00593 0.00854 -0.00029
O6 -0.01231 0.00570 -0.00357
O7 -0.00242 0.00064 0.00414
O8 0.00450 -0.00270 -0.00389
O9 0.00632 0.00680 0.00685
O10 -0.01076 -0.00289 -0.00287
O11 0.00112 -0.01531 0.00904
O12 -0.00130 0.00286 -0.00491
O13 0.00229 -0.00233 0.00242
O14 -0.00021 0.00834 0.00582
O15 -0.00022 -0.00331 -0.00403
O16 -0.00998 0.01871 -0.01103
O17 -0.00618 -0.00198 0.00670
O18 0.00279 0.00716 -0.00415
O19 -0.00187 0.00305 0.00119
O20 -0.00107 -0.00026 -0.00053
O21 -0.00090 -0.00138 -0.00514
O22 0.00813 -0.00364 -0.00569
O23 -0.00109 0.00705 0.00567
O24 0.01242 -0.00216 0.00158
O25 0.00369 -0.00760 0.00668
O26 -0.00006 -0.00009 0.00126
O27 0.00442 -0.00500 0.00538
O28 0.00007 0.00276 0.00124
Na1 0.00081 0.00178 0.00222
Cr1 -0.00024 -0.00036 0.00427
Cr2 -0.01489 -0.01285 -0.00904
Cr3 -0.00518 0.00223 -0.00752
Cr4 -0.01154 0.00037 0.00550
Cr5 0.00133 0.01035 0.01794
Cr6 0.00165 -0.01562 0.00962
Cr7 0.00571 0.00636 -0.00423
Cr8 0.00442 0.00070 -0.00569
Cu1 -0.00654 0.00464 0.00352

Li3 moved by -0.00013 0.01500 0.00000
Li1 -0.00263 0.00702 0.00098
Li2 -0.00120 -0.00006 -0.00030
Li3 -0.00286 -0.05052 0.01587
Li4 0.00077 -0.00125 -0.00031
Li5 -0.00053 0.00119 0.00017
Li6 0.00134 0.00104 -0.00028
O1 -0.00796 -0.03240 -0.02068
O2 -0.00203 -0.00101 -0.00141
O3 -0.00652 0.00912 -0.00318
O4 0.00960 0.01185 -0.00509
O5 0.00362 0.00710 -0.00258
O6 -0.00086 0.00101 -0.00561
O7 -0.00111 -0.00026 0.00034
O8 0.00390 -0.00231 -0.00231
O9 0.00547 0.00568 0.00625
O10 0.00425 -0.00447 0.00196
O11 0.00195 -0.01692 0.00866
O12 0.00482 0.00932 -0.00782
O13 0.00082 0.00107 0.00103
O14 -0.00061 0.01031 0.00701
O15 -0.00061 -0.00033 -0.00198
O16 -0.01032 0.01904 -0.01143
O17 -0.00609 -0.00233 0.00552
O18 0.00063 0.00272 -0.00217
O19 -0.00969 0.00268 -0.00025
O20 -0.00509 -0.00752 -0.00702
O21 -0.00544 -0.00065 0.00375
O22 0.00913 -0.00411 -0.00903
O23 0.00116 0.00645 0.00311
O24 0.00720 -0.00058 0.00080
O25 0.00047 -0.00502 0.00527
O26 -0.00054 -0.00053 0.00098
O27 0.00463 -0.00654 0.00627
O28 0.00039 -0.00085 -0.00023
Na1 0.00037 0.00060 0.00099
Cr1 0.00736 0.00457 -0.00926
Cr2 0.00038 0.00177 0.00519
Cr3 0.00162 -0.00158 -0.00615
Cr4 -0.01083 -0.00302 0.01023
Cr5 0.00428 0.01173 0.02044
Cr6 0.00243 0.01418 -0.00631
Cr7 0.00432 0.01408 0.00506
Cr8 -0.00231 -0.00110 -0.00921
Cu1 -0.00367 0.00081 0.00273

Li3 moved by 0.00013 -0.01500 0.00000
Li1 0.00160 -0.00658 0.00233
Li2 -0.00359 -0.00099 -0.00148
Li3 0.00537 0.04865 -0.01635
Li4 -0.00048 0.00027 -0.00091
Li5 0.00053 -0.00112 0.00098
Li6 -0.00057 -0.00159 -0.00105
O1 -0.00799 -0.02992 -0.01905
O2 -0.00454 0.00629 -0.00547
O3 0.00455 -0.01200 0.00154
O4 -0.00587 0.00335 0.00032
O5 0.01434 0.00700 0.00179
O6 -0.00087 -0.00381 -0.00236
O7 -0.00003 0.00044 0.00134
O8 0.00419 -0.00270 -0.00444
O9 0.00518 0.00757 0.00602
O10 -0.01092 -0.00215 -0.00390
O11 0.00152 -0.00946 0.00610
O12 -0.00398 -0.00776 0.00997
O13 0.00651 -0.00680 0.00672
O14 -0.00014 0.00779 0.00458
O15 0.00100 -0.00916 -0.00642
O16 -0.01000 0.01728 -0.00996
O17 -0.00671 -0.00228 0.00631
O18 0.00186 0.00386 -0.00155
O19 0.00507 0.00378 0.00335
O20 -0.00065 0.00139 -0.00023
O21 -0.00024 -0.00112 -0.00779
O22 0.00585 -0.00289 0.00043
O23 0.00717 0.01400 0.01241
O24 -0.00445 -0.00311 -0.00175
O25 0.00132 -0.00613 0.00499
O26 -0.00031 0.00028 -0.00011
O27 0.00388 -0.00417 0.00431
O28 -0.00252 0.00882 0.00507
Na1 0.00190 0.00211 0.00208
Cr1 -0.01061 -0.00064 0.01533
Cr2 -0.00250 -0.00289 0.00072
Cr3 -0.00530 0.00136 -0.00548
Cr4 0.00712 0.00481 -0.02142
Cr5 -0.00175 0.00970 0.01590
Cr6 -0.00073 -0.02189 0.01514
Cr7 -0.00339 -0.00982 -0.01884
Cr8 0.00489 -0.00100 -0.00152
Cu1 0.00429 0.00122 0.00235

Li3 moved by -0.00035 -0.00604 0.01373
Li1 0.00128 -0.00337 -0.00146
Li2 -0.00266 -0.00138 0.00210
Li3 0.00586 0.03433 -0.04979
Li4 -0.00099 0.00052 0.00163
Li5 -0.00021 -0.00011 0.00292
Li6 -0.00055 -0.00077 -0.00254
O1 -0.00793 -0.03120 -0.02040
O2 -0.00569 0.00865 -0.00825
O3 0.00866 -0.01496 0.00594
O4 -0.00565 0.00426 0.00279
O5 0.00528 0.00641 -0.00109
O6 0.00195 -0.00568 -0.00145
O7 0.00000 -0.00022 -0.00101
O8 0.00390 -0.00245 -0.00462
O9 0.00553 0.00814 0.00718
O10 -0.01199 -0.00242 -0.00401
O11 0.00099 -0.01340 0.00869
O12 0.00126 -0.00030 0.00333
O13 0.00413 -0.00332 0.00183
O14 -0.00035 0.00895 0.00421
O15 0.00113 -0.01047 -0.00839
O16 -0.00985 0.01793 -0.01123
O17 -0.00637 -0.00277 0.00714
O18 0.00123 0.00219 -0.00086
O19 0.00934 0.00410 0.00434
O20 -0.00105 0.00113 0.00071
O21 -0.00035 -0.00151 -0.00727
O22 0.00804 -0.00361 -0.00517
O23 0.00284 0.00671 0.00909
O24 0.00299 -0.00209 -0.00038
O25 0.00051 -0.00508 0.00541
O26 -0.00042 0.00087 0.00019
O27 0.00422 -0.00436 0.00362
O28 -0.00082 0.00293 0.00090
Na1 0.00170 0.00127 0.00396
Cr1 -0.01611 -0.00484 0.02570
Cr2 0.00102 0.00510 0.00665
Cr3 -0.00703 0.00005 -0.00642
Cr4 -0.00701 0.00482 0.00087
Cr5 0.00369 0.01174 0.01815
Cr6 0.00059 -0.02124 0.01323
Cr7 0.00339 0.00643 -0.00535
Cr8 0.00566 -0.00163 -0.00140
Cu1 -0.00012 0.00061 0.00051

Li3 moved by 0.00035 0.00604 -0.01373
Li1 -0.00238 0.00390 0.00473
Li2 -0.00212 0.00032 -0.00389
Li3 -0.00303 -0.03541 0.04771
Li4 0.00126 -0.00148 -0.00285
Li5 0.00021 0.00019 -0.00176
Li6 0.00132 0.00022 0.00121
O1 -0.00802 -0.03111 -0.01932
O2 -0.00090 -0.00332 0.00134
O3 -0.01046 0.01088 -0.00643
O4 0.00941 0.01114 -0.00738
O5 0.01272 0.00769 0.00033
O6 -0.00396 0.00287 -0.00657
O7 -0.00115 0.00041 0.00270
O8 0.00418 -0.00256 -0.00212
O9 0.00514 0.00513 0.00510
O10 0.00531 -0.00422 0.00205
O11 0.00247 -0.01297 0.00607
O12 -0.00071 0.00264 -0.00083
O13 0.00311 -0.00230 0.00589
O14 -0.00038 0.00912 0.00736
O15 -0.00072 0.00094 -0.00004
O16 -0.01046 0.01837 -0.01015
O17 -0.00644 -0.00184 0.00468
O18 0.00124 0.00442 -0.00287
O19 -0.01387 0.00238 -0.00123
O20 -0.00468 -0.00729 -0.00798
O21 -0.00533 -0.00026 0.00320
O22 0.00693 -0.00338 -0.00337
O23 0.00574 0.01343 0.00619
O24 -0.00017 -0.00159 -0.00054
O25 0.00127 -0.00605 0.00483
O26 -0.00042 -0.00112 0.00068
O27 0.00430 -0.00636 0.00696
O28 -0.00130 0.00502 0.00393
Na1 0.00058 0.00143 -0.00089
Cr1 0.01272 0.00861 -0.01935
Cr2 -0.00317 -0.00630 -0.00075
Cr3 0.00332 -0.00028 -0.00523
Cr4 0.00330 -0.00322 -0.01191
Cr5 -0.00118 0.00970 0.01820
Cr6 0.00110 0.01355 -0.00435
Cr7 -0.00245 -0.00231 -0.00861
Cr8 -0.00308 -0.00043 -0.00931
Cu1 0.00078 0.00143 0.00458

Li4 moved by 0.01500 -0.00001 -0.00004
Li1 0.00017 -0.00036 0.00111
Li2 -0.00452 0.00094 -0.00011
Li3 0.00163 -0.00027 -0.00119
Li4 -0.04449 0.00333 0.00074
Li5 0.00492 0.00203 0.00017
Li6 0.00053 -0.00114 -0.00048
O1 -0.00848 -0.02762 -0.01767
O2 -0.00466 0.00567 -0.00612
O3 -0.00289 -0.00197 0.00240
O4 0.00129 0.00676 -0.00181
O5 -0.00343 0.00648 -0.00236
O6 -0.00056 -0.00035 -0.00251
O7 0.00317 -0.00110 0.00140
O8 0.00355 -0.00271 -0.00429
O9 0.00519 0.00713 0.00598
O10 0.00082 -0.00105 -0.00115
O11 0.00112 -0.01413 0.00831
O12 -0.00011 0.00099 0.00148
O13 0.00237 -0.00288 0.00288
O14 0.00039 0.00689 0.00382
O15 0.00855 -0.00454 -0.00346
O16 0.00141 0.02908 -0.01006
O17 -0.00450 -0.00168 0.00187
O18 0.00161 0.00384 -0.00149
O19 0.00601 0.00376 0.00356
O20 -0.00331 -0.00282 -0.00367
O21 -0.00318 -0.00080 -0.00246
O22 0.00849 -0.00105 0.00187
O23 0.00533 0.01028 0.00879
O24 -0.00166 -0.00225 -0.00087
O25 0.00082 -0.00616 0.00517
O26 -0.00114 0.00011 0.00160
O27 0.01208 -0.00835 0.00697
O28 -0.00370 0.00273 0.00149
Na1 0.00257 0.00088 0.00153
Cr1 -0.00333 -0.01007 -0.00436
Cr2 -0.00035 -0.00339 -0.00039
Cr3 -0.00531 0.00147 -0.00567
Cr4 0.00281 0.00337 -0.00352
Cr5 0.01591 -0.00425 0.03131
Cr6 0.00062 -0.00384 0.00481
Cr7 0.01056 0.00243 -0.01722
Cr8 -0.00629 0.00381 -0.00885
Cu1 0.00001 0.00079 0.00245

Li4 moved by -0.01500 0.00001 0.00004
Li1 -0.00127 0.00089 0.00218
Li2 -0.00028 -0.00199 -0.00168
Li3 0.00202 -0.00152 0.00074
Li4 0.04645 -0.00368 -0.00037
Li5 -0.00498 -0.00203 0.00099
Li6 0.00024 0.00060 -0.00085
O1 -0.00748 -0.03472 -0.02204
O2 -0.00190 -0.00038 -0.00078
O3 0.00088 -0.00043 -0.00487
O4 0.00166 0.00758 -0.00225
O5 0.02144 0.00762 0.00160
O6 -0.00123 -0.00238 -0.00545
O7 -0.00438 0.00120 0.00033
O8 0.00453 -0.00229 -0.00245
O9 0.00547 0.00612 0.00629
O10 -0.00747 -0.00555 -0.00081
O11 0.00234 -0.01224 0.00645
O12 0.00063 0.00130 0.00107
O13 0.00494 -0.00283 0.00486
O14 -0.00114 0.01121 0.00776
O15 -0.00785 -0.00552 -0.00529
O16 -0.02347 0.00723 -0.01238
O17 -0.00833 -0.00295 0.01000
O18 0.00087 0.00275 -0.00225
O19 -0.01068 0.00271 -0.00048
O20 -0.00242 -0.00331 -0.00359
O21 -0.00248 -0.00096 -0.00161
O22 0.00656 -0.00584 -0.01059
O23 0.00323 0.00980 0.00643
O24 0.00438 -0.00144 -0.00009
O25 0.00095 -0.00496 0.00506
O26 0.00028 -0.00035 -0.00072
O27 -0.00369 -0.00257 0.00379
O28 0.00156 0.00517 0.00330
Na1 -0.00030 0.00184 0.00154
Cr1 0.00009 0.01401 0.01048
Cr2 -0.00172 0.00213 0.00613
Cr3 0.00167 -0.00172 -0.00595
Cr4 -0.00651 -0.00155 -0.00758
Cr5 -0.01344 0.02580 0.00489
Cr6 0.00103 -0.00397 0.00413
Cr7 -0.00966 0.00180 0.00334
Cr8 0.00883 -0.00586 -0.00193
Cu1 0.00063 0.00127 0.00265

Li4 moved by -0.00013 0.01500 0.00000
Li1 -0.00013 0.00126 0.00207
Li2 -0.00067 0.00627 -0.00048
Li3 0.00280 -0.00165 0.00057
Li4 0.00355 -0.04942 -0.00687
Li5 0.00177 -0.00124 0.00038
Li6 -0.00011 -0.00089 -0.00102
O1 -0.00711 -0.03133 -0.01925
O2 -0.00164 -0.00169 -0.00069
O3 0.00104 -0.00030 -0.00684
O4 0.00122 0.00554 -0.00104
O5 0.00493 0.00753 -0.00141
O6 -0.00316 -0.00399 -0.00540
O7 0.00389 0.00998 -0.00184
O8 0.00427 -0.00298 -0.00479
O9 0.00492 0.00548 0.00563
O10 0.00138 -0.00334 0.00131
O11 0.00107 -0.01757 0.00965
O12 0.00063 0.00130 -0.00016
O13 0.00306 -0.00351 0.00336
O14 -0.00051 0.00635 0.00477
O15 -0.00615 -0.00311 -0.00530
O16 -0.00989 0.02105 -0.01030
O17 -0.00605 -0.00253 0.00715
O18 0.00183 0.00745 -0.00348
O19 -0.01053 0.00224 -0.00142
O20 -0.00252 -0.00195 -0.00246
O21 -0.00317 -0.00090 -0.00149
O22 0.00368 0.00629 0.00262
O23 0.00610 0.01459 0.00995
O24 0.00544 -0.00202 0.00065
O25 0.00117 -0.00470 0.00423
O26 -0.00230 -0.00007 0.00526
O27 0.01030 -0.00887 0.00987
O28 -0.00104 0.00517 0.00272
Na1 0.00064 0.00263 0.00131
Cr1 -0.00195 0.01830 0.01508
Cr2 -0.00819 0.00108 0.01678
Cr3 0.00213 -0.00006 -0.00189
Cr4 -0.00328 -0.00075 -0.00441
Cr5 -0.00094 0.01130 0.01516
Cr6 -0.00202 -0.00275 0.00142
Cr7 0.00823 -0.00096 -0.02171
Cr8 -0.00290 0.01167 -0.01961
Cu1 0.00021 0.00108 0.00191

Li4 moved by 0.00013 -0.01500 0.00000
Li1 -0.00097 -0.00073 0.00121
Li2 -0.00406 -0.00721 -0.00129
Li3 0.00087 -0.00014 -0.00102
Li4 -0.00416 0.04829 0.00543
Li5 -0.00177 0.00134 0.00078
Li6 0.00088 0.00033 -0.00030
O1 -0.00883 -0.03092 -0.02042
O2 -0.00494 0.00699 -0.00621
O3 -0.00306 -0.00210 0.00439
O4 0.00172 0.00880 -0.00302
O5 0.01297 0.00659 0.00061
O6 0.00135 0.00126 -0.00255
O7 -0.00515 -0.00913 0.00435
O8 0.00382 -0.00202 -0.00196
O9 0.00574 0.00779 0.00665
O10 -0.00807 -0.00328 -0.00329
O11 0.00239 -0.00882 0.00511
O12 -0.00011 0.00098 0.00274
O13 0.00424 -0.00217 0.00437
O14 -0.00023 0.01173 0.00679
O15 0.00725 -0.00712 -0.00365
O16 -0.01032 0.01536 -0.01107
O17 -0.00675 -0.00207 0.00465
O18 0.00067 -0.00084 -0.00027
O19 0.00590 0.00423 0.00453
O20 -0.00320 -0.00418 -0.00480
O21 -0.00250 -0.00087 -0.00258
O22 0.01163 -0.01260 -0.01170
O23 0.00247 0.00551 0.00529
O24 -0.00260 -0.00165 -0.00157
O25 0.00061 -0.00643 0.00600
O26 0.00146 -0.00017 -0.00440
O27 -0.00208 -0.00222 0.00105
O28 -0.00108 0.00283 0.00215
Na1 0.00163 0.00007 0.00177
Cr1 -0.00126 -0.01446 -0.00905
Cr2 0.00599 -0.00233 -0.01096
Cr3 -0.00581 -0.00020 -0.00976
Cr4 -0.00047 0.00242 -0.00679
Cr5 0.00353 0.00995 0.02125
Cr6 0.00368 -0.00505 0.00750
Cr7 -0.00723 0.00509 0.00785
Cr8 0.00546 -0.01384 0.00904
Cu1 0.00042 0.00099 0.00318

Li4 moved by -0.00035 -0.00604 0.01373
Li1 -0.00132 -0.00027 0.00344
Li2 -0.00254 -0.00289 -0.00396
Li3 0.00156 -0.00034 0.00184
Li4 0.00051 0.01325 -0.03745
Li5 -0.00145 0.00026 -0.00156
Li6 0.00026 -0.00047 0.00177
O1 -0.00878 -0.02945 -0.01871
O2 -0.00345 0.00215 -0.00229
O3 -0.00061 -0.00112 -0.00156
O4 0.00169 0.00904 -0.00370
O5 0.01127 0.00682 0.00011
O6 -0.00249 -0.00195 -0.00512
O7 0.00316 0.00220 0.00106
O8 0.00385 -0.00258 -0.00273
O9 0.00546 0.00682 0.00555
O10 -0.01046 -0.00230 -0.00378
O11 0.00223 -0.00861 0.00416
O12 0.00001 0.00097 0.00064
O13 0.00391 -0.00344 0.00508
O14 -0.00114 0.01197 0.00842
O15 -0.00080 -0.00527 -0.00162
O16 -0.00643 0.02261 -0.00787
O17 -0.00607 -0.00159 0.00169
O18 0.00151 0.00401 -0.00286
O19 -0.00447 0.00317 0.00115
O20 -0.00329 -0.00451 -0.00585
O21 -0.00264 -0.00067 -0.00161
O22 0.01241 -0.01027 -0.00945
O23 0.00277 0.00636 0.00383
O24 0.00231 -0.00177 -0.00024
O25 0.00059 -0.00658 0.00478
O26 0.00173 -0.00096 -0.00438
O27 -0.00405 0.00001 0.00373
O28 -0.00152 0.00269 0.00233
Na1 0.00100 0.00067 0.00013
Cr1 -0.00079 0.00463 0.00317
Cr2 -0.00582 0.00235 0.01314
Cr3 -0.00025 0.00039 -0.00546
Cr4 -0.00166 0.00279 -0.00562
Cr5 0.00809 0.00210 0.02697
Cr6 0.00576 -0.00579 0.00829
Cr7 -0.00933 0.00122 0.01243
Cr8 0.00769 -0.01708 0.00838
Cu1 0.00159 0.00138 0.00374

Li4 moved by 0.00035 0.00604 -0.01373
Li1 0.00022 0.00082 -0.00014
Li2 -0.00223 0.00181 0.00218
Li3 0.00211 -0.00146 -0.00229
Li4 0.00034 -0.01469 0.03624
Li5 0.00147 -0.00017 0.00269
Li6 0.00051 -0.00007 -0.00309
O1 -0.00717 -0.03284 -0.02098
O2 -0.00311 0.00312 -0.00458
O3 -0.00139 -0.00127 -0.00096
O4 0.00124 0.00531 -0.00037
O5 0.00662 0.00729 -0.00091
O6 0.00070 -0.00076 -0.00282
O7 -0.00439 -0.00184 0.00084
O8 0.00424 -0.00244 -0.00403
O9 0.00520 0.00644 0.00673
O10 0.00371 -0.00428 0.00179
O11 0.00123 -0.01780 0.01060
O12 0.00050 0.00130 0.00194
O13 0.00341 -0.00226 0.00268
O14 0.00037 0.00616 0.00319
O15 0.00110 -0.00421 -0.00675
O16 -0.01427 0.01373 -0.01364
O17 -0.00669 -0.00302 0.01010
O18 0.00098 0.00257 -0.00088
O19 -0.00025 0.00329 0.00192
O20 -0.00244 -0.00163 -0.00142
O21 -0.00304 -0.00109 -0.00243
O22 0.00297 0.00413 0.00026
O23 0.00576 0.01373 0.01141
O24 0.00050 -0.00191 -0.00069
O25 0.00118 -0.00455 0.00545
O26 -0.00258 0.00070 0.00526
O27 0.01205 -0.01133 0.00737
O28 -0.00061 0.00528 0.00254
Na1 0.00127 0.00204 0.00293
Cr1 -0.00244 -0.00058 0.00304
Cr2 0.00366 -0.00356 -0.00739
Cr3 -0.00338 -0.00066 -0.00614
Cr4 -0.00208 -0.00107 -0.00559
Cr5 -0.00562 0.01928 0.00940
Cr6 -0.00404 -0.00203 0.00064
Cr7 0.01046 0.00305 -0.02642
Cr8 -0.00511 0.01477 -0.01898
Cu1 -0.00096 0.00071 0.00134

Li5 moved by 0.01500 -0.00001 -0.00004
Li1 -0.00055 0.00082 0.00081
Li2 -0.00057 -0.00121 -0.00100
Li3 0.00267 -0.00142 -0.00068
Li4 0.00512 0.00136 -0.00129
Li5 -0.04785 0.00640 0.00143
Li6 -0.00044 0.00054 -0.00053
O1 -0.00775 -0.03305 -0.02130
O2 -0.00425 0.00231 -0.00360
O3 -0.00132 -0.00123 -0.00125
O4 0.00054 0.00589 -0.00102
O5 0.01325 0.00878 -0.00078
O6 -0.00094 -0.00153 -0.00485
O7 -0.00110 -0.00051 0.00000
O8 0.00791 -0.00319 -0.00325
O9 0.00557 0.00694 0.00675
O10 -0.01651 -0.00453 -0.00386
O11 0.00150 -0.01371 0.00770
O12 -0.00142 0.00048 0.00454
O13 0.00150 -0.00036 0.00132
O14 -0.00179 0.01293 0.00876
O15 -0.00293 -0.00665 -0.00582
O16 -0.00217 0.01495 -0.00892
O17 -0.00701 -0.00265 0.00761
O18 0.00133 0.00259 -0.00212
O19 -0.00510 0.00299 0.00112
O20 -0.00181 -0.00262 -0.00245
O21 -0.00230 0.00128 0.00397
O22 0.00713 -0.00342 -0.00484
O23 0.00391 0.01031 0.00758
O24 0.00886 -0.00091 0.00099
O25 0.00100 -0.00474 0.00503
O26 0.00182 -0.00028 -0.00330
O27 0.01946 0.00332 0.00684
O28 0.00666 0.00275 0.00101
Na1 -0.00100 0.00257 0.00195
Cr1 0.00268 0.00500 0.00517
Cr2 -0.00439 0.00180 0.00373
Cr3 -0.00161 -0.00224 -0.00681
Cr4 -0.00183 -0.01126 -0.01174
Cr5 -0.00589 0.01663 0.01393
Cr6 0.01183 -0.00437 -0.00458
Cr7 0.00032 0.00209 -0.00656
Cr8 0.01728 -0.01411 0.00734
Cu1 0.00014 0.00123 0.00296

Li5 moved by -0.01500 0.00001 0.00004
Li1 -0.00054 -0.00030 0.00247
Li2 -0.00421 0.00015 -0.00078
Li3 0.00100 -0.00037 0.00022
Li4 -0.00478 -0.00227 0.00005
Li5 0.04571 -0.00677 -0.00189
Li6 0.00120 -0.00109 -0.00079
O1 -0.00820 -0.02927 -0.01843
O2 -0.00232 0.00301 -0.00331
O3 -0.00071 -0.00117 -0.00119
O4 0.00240 0.00843 -0.00303
O5 0.00468 0.00531 0.00000
O6 -0.00086 -0.00120 -0.00311
O7 -0.00006 0.00068 0.00169
O8 0.00025 -0.00172 -0.00348
O9 0.00508 0.00630 0.00552
O10 0.00976 -0.00209 0.00188
O11 0.00195 -0.01268 0.00707
O12 0.00192 0.00180 -0.00195
O13 0.00579 -0.00533 0.00641
O14 0.00105 0.00520 0.00282
O15 0.00334 -0.00277 -0.00251
O16 -0.01800 0.02156 -0.01268
O17 -0.00580 -0.00196 0.00421
O18 0.00116 0.00404 -0.00164
O19 0.00057 0.00348 0.00202
O20 -0.00391 -0.00350 -0.00480
O21 -0.00343 -0.00312 -0.00789
O22 0.00784 -0.00358 -0.00372
O23 0.00466 0.00978 0.00766
O24 -0.00601 -0.00277 -0.00191
O25 0.00077 -0.00636 0.00518
O26 -0.00266 0.00004 0.00415
O27 -0.00894 -0.01420 0.00478
O28 -0.00902 0.00574 0.00423
Na1 0.00329 0.00016 0.00112
Cr1 -0.00598 -0.00118 0.00085
Cr2 0.00218 -0.00307 0.00212
Cr3 -0.00217 0.00201 -0.00470
Cr4 -0.00190 0.01295 0.00054
Cr5 0.00846 0.00476 0.02249
Cr6 -0.01011 -0.00347 0.01349
Cr7 0.00065 0.00209 -0.00735
Cr8 -0.01461 0.01188 -0.01793
Cu1 0.00048 0.00085 0.00212

Li5 moved by -0.00013 0.01500 0.00000
Li1 0.00054 -0.00064 0.00244
Li2 -0.00320 0.00086 -0.00124
Li3 0.00226 0.00027 0.00014
Li4 0.00213 -0.00179 -0.00088
Li5 0.00742 -0.05207 -0.01076
Li6 -0.00071 -0.00004 -0.00126
O1 -0.00845 -0.03390 -0.02048
O2 -0.00370 0.00193 -0.00366
O3 -0.00081 -0.00100 -0.00258
O4 0.00045 0.00210 0.00026
O5 0.01392 0.00650 0.00206
O6 -0.00160 -0.00249 -0.00454
O7 -0.00042 -0.00036 -0.00098
O8 0.00919 0.00645 -0.00512
O9 0.00377 0.00352 0.00482
O10 -0.00826 -0.00236 -0.00256
O11 0.00150 -0.01474 0.00849
O12 0.00245 0.00196 -0.00457
O13 0.00622 -0.00693 0.00689
O14 0.00053 0.00835 0.00569
O15 0.00016 -0.00352 -0.00404
O16 -0.00505 0.01470 -0.00595
O17 -0.00773 -0.00318 0.01087
O18 0.00126 0.00446 -0.00279
O19 0.00226 0.00276 0.00257
O20 -0.00048 0.00131 -0.00042
O21 -0.00716 0.00735 0.00519
O22 0.00710 -0.00356 -0.00354
O23 0.00414 0.01110 0.00835
O24 -0.00569 -0.00355 -0.00264
O25 0.00131 -0.00255 0.00348
O26 -0.00028 -0.00006 0.00208
O27 0.00353 -0.00340 0.00569
O28 -0.00793 0.00834 0.00505
Na1 0.00270 0.00877 0.00191
Cr1 -0.00336 0.00064 0.00395
Cr2 0.00231 -0.00069 0.00719
Cr3 -0.00930 0.00330 0.00751
Cr4 -0.00484 0.01859 0.00572
Cr5 -0.00223 0.02428 0.00361
Cr6 0.00917 -0.00647 -0.00919
Cr7 -0.00247 0.00319 -0.01010
Cr8 -0.00102 0.00128 -0.00837
Cu1 0.00037 0.00128 0.00174

Li5 moved by 0.00013 -0.01500 0.00000
Li1 -0.00164 0.00117 0.00085
Li2 -0.00159 -0.00190 -0.00054
Li3 0.00140 -0.00206 -0.00059
Li4 -0.00184 0.00078 -0.00035
Li5 -0.00643 0.05215 0.01190
Li6 0.00148 -0.00051 -0.00008
O1 -0.00752 -0.02840 -0.01921
O2 -0.00285 0.00335 -0.00323
O3 -0.00120 -0.00140 0.00010
O4 0.00248 0.01223 -0.00431
O5 0.00405 0.00759 -0.00281
O6 -0.00021 -0.00026 -0.00342
O7 -0.00076 0.00053 0.00267
O8 -0.00108 -0.01198 -0.00243
O9 0.00690 0.00974 0.00745
O10 0.00163 -0.00427 0.00062
O11 0.00195 -0.01165 0.00628
O12 -0.00193 0.00032 0.00713
O13 0.00111 0.00123 0.00086
O14 -0.00129 0.00969 0.00585
O15 0.00020 -0.00601 -0.00440
O16 -0.01505 0.02189 -0.01572
O17 -0.00508 -0.00144 0.00097
O18 0.00123 0.00218 -0.00098
O19 -0.00692 0.00370 0.00053
O20 -0.00524 -0.00745 -0.00684
O21 0.00121 -0.00967 -0.00878
O22 0.00787 -0.00344 -0.00503
O23 0.00443 0.00900 0.00690
O24 0.00849 -0.00013 0.00170
O25 0.00046 -0.00856 0.00674
O26 -0.00059 -0.00018 -0.00117
O27 0.00487 -0.00735 0.00488
O28 0.00504 0.00041 0.00054
Na1 -0.00048 -0.00620 0.00115
Cr1 0.00013 0.00333 0.00219
Cr2 -0.00447 -0.00057 -0.00131
Cr3 0.00565 -0.00357 -0.01912
Cr4 0.00106 -0.01678 -0.01681
Cr5 0.00482 -0.00279 0.03259
Cr6 -0.00754 -0.00130 0.01809
Cr7 0.00343 0.00098 -0.00380
Cr8 0.00357 -0.00324 -0.00240
Cu1 0.00025 0.00079 0.00335

Li5 moved by -0.00035 -0.00604 0.01373
Li1 -0.00079 0.00112 0.00401
Li2 -0.00253 -0.00127 -0.00241
Li3 0.00095 -0.00173 0.00179
Li4 -0.00118 -0.00021 -0.00269
Li5 -0.00037 0.01080 -0.03756
Li6 0.00147 0.00025 0.00276
O1 -0.00813 -0.02821 -0.01782
O2 -0.00297 0.00167 -0.00192
O3 -0.00122 -0.00123 -0.00204
O4 0.00265 0.01310 -0.00586
O5 0.00073 0.00838 -0.00327
O6 -0.00082 -0.00040 -0.00381
O7 -0.00060 0.00031 0.00119
O8 0.00861 0.00093 -0.00096
O9 0.00369 0.00407 0.00366
O10 0.00236 -0.00417 0.00079
O11 0.00194 -0.01157 0.00567
O12 0.00077 0.00138 0.00051
O13 0.00394 -0.00328 0.00511
O14 -0.00116 0.01068 0.00740
O15 -0.00056 -0.00558 -0.00391
O16 -0.01768 0.02492 -0.01359
O17 -0.00471 -0.00101 -0.00008
O18 0.00076 0.00160 -0.00170
O19 0.00010 0.00298 0.00210
O20 -0.00539 -0.00749 -0.00887
O21 0.00216 -0.00838 -0.00667
O22 0.00772 -0.00323 -0.00401
O23 0.00428 0.00889 0.00597
O24 -0.00190 -0.00172 -0.00108
O25 0.00064 -0.00472 0.00332
O26 0.00041 -0.00105 -0.00316
O27 0.00935 -0.00246 0.00774
O28 -0.00294 0.00451 0.00560
Na1 0.00091 -0.00130 -0.00136
Cr1 -0.00239 0.00348 0.00235
Cr2 0.00069 -0.00030 0.00291
Cr3 -0.00659 0.00400 0.00568
Cr4 -0.00102 0.00440 -0.00466
Cr5 0.00787 -0.00695 0.03353
Cr6 -0.01105 -0.00404 0.02388
Cr7 0.00579 0.00024 -0.00314
Cr8 0.00542 -0.00866 0.00111
Cu1 0.00077 0.00126 0.00352

Li5 moved by 0.00035 0.00604 -0.01373
Li1 -0.00030 -0.00057 -0.00072
Li2 -0.00225 0.00023 0.00063
Li3 0.00272 -0.00007 -0.00225
Li4 0.00144 -0.00078 0.00149
Li5 -0.00015 -0.01014 0.03894
Li6 -0.00069 -0.00079 -0.00408
O1 -0.00781 -0.03414 -0.02192
O2 -0.00360 0.00363 -0.00499
O3 -0.00079 -0.00116 -0.00044
O4 0.00029 0.00126 0.00179
O5 0.01730 0.00568 0.00253
O6 -0.00098 -0.00234 -0.00415
O7 -0.00057 -0.00013 0.00054
O8 -0.00048 -0.00624 -0.00609
O9 0.00696 0.00917 0.00860
O10 -0.00897 -0.00246 -0.00272
O11 0.00153 -0.01483 0.00910
O12 -0.00027 0.00089 0.00211
O13 0.00336 -0.00239 0.00261
O14 0.00042 0.00739 0.00417
O15 0.00093 -0.00393 -0.00451
O16 -0.00208 0.01194 -0.00838
O17 -0.00810 -0.00362 0.01191
O18 0.00172 0.00501 -0.00206
O19 -0.00472 0.00349 0.00101
O20 -0.00032 0.00134 0.00159
O21 -0.00822 0.00577 0.00329
O22 0.00726 -0.00376 -0.00458
O23 0.00429 0.01121 0.00927
O24 0.00480 -0.00194 0.00017
O25 0.00112 -0.00636 0.00691
O26 -0.00130 0.00080 0.00408
O27 -0.00049 -0.00830 0.00292
O28 0.00086 0.00348 -0.00081
Na1 0.00135 0.00404 0.00442
Cr1 -0.00086 0.00045 0.00379
Cr2 -0.00290 -0.00094 0.00290
Cr3 0.00290 -0.00429 -0.01724
Cr4 -0.00273 -0.00281 -0.00660
Cr5 -0.00534 0.02862 0.00267
Cr6 0.01255 -0.00381 -0.01483
Cr7 -0.00489 0.00395 -0.01076
Cr8 -0.00281 0.00662 -0.01188
Cu1 -0.00015 0.00082 0.00156

Li6 moved by 0.01500 -0.00001 -0.00004
Li1 0.00414 -0.00174 0.00062
Li2 -0.00174 -0.00015 -0.00097
Li3 0.00349 0.00007 -0.00077
Li4 0.00028 -0.00098 -0.00096
Li5 -0.00082 -0.00106 0.00124
Li6 -0.04805 -0.01049 -0.00249
O1 -0.00764 -0.03247 -0.02017
O2 -0.00376 0.00265 -0.00374
O3 -0.00149 -0.00130 -0.00132
O4 -0.00021 0.00176 0.00123
O5 0.00765 0.00711 -0.00027
O6 -0.00290 -0.00337 -0.00578
O7 -0.00192 0.00093 0.00314
O8 0.00353 -0.00238 -0.00236
O9 0.01260 0.01157 0.00895
O10 -0.01763 -0.00189 -0.00417
O11 -0.00139 -0.01122 0.00572
O12 -0.00022 0.00148 0.00017
O13 0.00343 -0.00320 0.00351
O14 -0.00111 0.00994 0.00675
O15 0.00002 -0.00462 -0.00425
O16 -0.01019 0.01843 -0.01068
O17 -0.00218 -0.00296 0.00687
O18 0.00886 0.00516 -0.00285
O19 0.00064 0.00124 0.00123
O20 0.01561 -0.00892 -0.00359
O21 0.00001 -0.00094 -0.00702
O22 0.00719 -0.00347 -0.00438
O23 0.00368 0.01075 0.00802
O24 0.00607 -0.00197 0.00047
O25 0.00121 -0.00454 0.00378
O26 0.00011 0.00039 0.00698
O27 0.00531 -0.00545 0.00610
O28 -0.00120 0.00527 0.00247
Na1 0.00083 0.00228 0.00202
Cr1 -0.00115 0.00211 0.00367
Cr2 -0.00077 0.00946 -0.00298
Cr3 -0.00849 -0.00533 -0.00905
Cr4 -0.00376 -0.00111 -0.00454
Cr5 0.00016 0.01291 0.01749
Cr6 0.01673 0.00869 0.01900
Cr7 0.00386 -0.00113 -0.00565
Cr8 0.01163 -0.00009 -0.01441
Cu1 -0.00043 -0.00143 0.00295

Li6 moved by -0.01500 0.00001 0.00004
Li1 -0.00529 0.00233 0.00269
Li2 -0.00305 -0.00090 -0.00082
Li3 0.00016 -0.00187 0.00032
Li4 -0.00001 0.00000 -0.00026
Li5 0.00083 0.00114 -0.00009
Li6 0.05150 0.00980 0.00270
O1 -0.00831 -0.02982 -0.01954
O2 -0.00281 0.00265 -0.00316
O3 -0.00052 -0.00110 -0.00116
O4 0.00315 0.01264 -0.00532
O5 0.01022 0.00700 -0.00054
O6 0.00112 0.00065 -0.00217
O7 0.00076 -0.00075 -0.00144
O8 0.00455 -0.00263 -0.00437
O9 -0.00206 0.00188 0.00347
O10 0.01101 -0.00472 0.00223
O11 0.00481 -0.01508 0.00896
O12 0.00072 0.00079 0.00243
O13 0.00388 -0.00249 0.00424
O14 0.00035 0.00814 0.00482
O15 0.00036 -0.00489 -0.00416
O16 -0.01012 0.01786 -0.01068
O17 -0.01071 -0.00155 0.00493
O18 -0.00627 0.00191 -0.00121
O19 -0.00523 0.00521 0.00187
O20 -0.02380 0.00243 -0.00470
O21 -0.00571 -0.00081 0.00299
O22 0.00780 -0.00352 -0.00422
O23 0.00490 0.00935 0.00723
O24 -0.00329 -0.00171 -0.00141
O25 0.00056 -0.00660 0.00646
O26 -0.00087 -0.00071 -0.00622
O27 0.00320 -0.00525 0.00448
O28 -0.00094 0.00271 0.00239
Na1 0.00144 0.00043 0.00104
Cr1 -0.00212 0.00182 0.00246
Cr2 -0.00142 -0.01078 0.00884
Cr3 0.00477 0.00503 -0.00264
Cr4 0.00005 0.00283 -0.00667
Cr5 0.00247 0.00854 0.01874
Cr6 -0.01515 -0.01664 -0.01019
Cr7 -0.00286 0.00519 -0.00815
Cr8 -0.00909 -0.00207 0.00370
Cu1 0.00102 0.00351 0.00214

Li6 moved by -0.00013 0.01500 0.00000
Li1 -0.00256 -0.00092 0.00185
Li2 -0.00283 0.00011 -0.00116
Li3 0.00256 0.00042 -0.00016
Li4 -0.00073 -0.00110 -0.00112
Li5 0.00082 0.00028 0.00127
Li6 -0.00983 -0.05026 0.01663
O1 -0.00793 -0.02762 -0.01825
O2 -0.00348 0.00356 -0.00426
O3 -0.00071 -0.00142 -0.00152
O4 0.00066 0.00560 -0.00137
O5 0.00313 0.00689 -0.00126
O6 -0.00386 -0.00320 -0.00464
O7 -0.00239 0.00136 0.00534
O8 0.00564 -0.00333 -0.00813
O9 0.00047 0.00212 0.00142
O10 -0.00222 -0.00261 -0.00089
O11 0.00173 -0.01216 0.00744
O12 0.00030 0.00067 0.00242
O13 0.00405 -0.00377 0.00445
O14 0.00053 0.00602 0.00371
O15 0.00040 -0.00627 -0.00528
O16 -0.00943 0.01517 -0.00901
O17 -0.01139 0.00925 0.00479
O18 0.00920 0.00833 -0.00440
O19 -0.00673 0.00307 -0.00064
O20 -0.00129 -0.00097 -0.00396
O21 -0.00309 -0.00074 -0.00335
O22 0.00747 -0.00332 -0.00337
O23 0.00392 0.00904 0.00739
O24 0.00524 -0.00241 0.00117
O25 0.00168 -0.00757 0.00604
O26 0.00452 0.00350 -0.00724
O27 0.00242 -0.00228 0.00330
O28 -0.00114 0.00508 0.00339
Na1 0.00155 0.00106 0.00198
Cr1 0.00107 0.00322 0.00551
Cr2 0.00196 0.01541 -0.00949
Cr3 0.00205 0.01351 0.00639
Cr4 -0.00376 0.00126 -0.00869
Cr5 0.00913 0.01216 0.00473
Cr6 0.00541 -0.00142 0.00768
Cr7 0.00311 0.00128 -0.00723
Cr8 -0.00419 -0.00411 0.00732
Cu1 -0.00145 0.00707 0.00118

Li6 moved by 0.00013 -0.01500 0.00000
Li1 0.00145 0.00142 0.00144
Li2 -0.00195 -0.00115 -0.00063
Li3 0.00111 -0.00220 -0.00029
Li4 0.00102 0.00012 -0.00011
Li5 -0.00082 -0.00022 -0.00011
Li6 0.00956 0.04951 -0.01823
O1 -0.00801 -0.03470 -0.02147
O2 -0.00309 0.00175 -0.00265
O3 -0.00130 -0.00098 -0.00095
O4 0.00228 0.00868 -0.00266
O5 0.01487 0.00721 0.00048
O6 0.00205 0.00045 -0.00332
O7 0.00122 -0.00118 -0.00360
O8 0.00246 -0.00169 0.00135
O9 0.00996 0.01150 0.01114
O10 -0.00456 -0.00401 -0.00110
O11 0.00174 -0.01426 0.00736
O12 0.00021 0.00161 0.00017
O13 0.00327 -0.00194 0.00330
O14 -0.00128 0.01207 0.00786
O15 -0.00002 -0.00324 -0.00313
O16 -0.01089 0.02114 -0.01237
O17 -0.00136 -0.01475 0.00804
O18 -0.00591 -0.00072 -0.00019
O19 0.00209 0.00339 0.00372
O20 -0.00432 -0.00517 -0.00330
O21 -0.00255 -0.00103 -0.00076
O22 0.00751 -0.00368 -0.00520
O23 0.00465 0.01104 0.00785
O24 -0.00242 -0.00127 -0.00209
O25 0.00009 -0.00356 0.00417
O26 -0.00519 -0.00418 0.00785
O27 0.00611 -0.00845 0.00729
O28 -0.00099 0.00292 0.00147
Na1 0.00072 0.00166 0.00110
Cr1 -0.00431 0.00070 0.00062
Cr2 -0.00410 -0.01658 0.01523
Cr3 -0.00576 -0.01368 -0.01788
Cr4 0.00001 0.00046 -0.00253
Cr5 -0.00663 0.00929 0.03160
Cr6 -0.00369 -0.00625 0.00133
Cr7 -0.00217 0.00294 -0.00670
Cr8 0.00683 0.00208 -0.01801
Cu1 0.00212 -0.00511 0.00391

Li6 moved by -0.00035 -0.00604 0.01373
Li1 -0.00026 0.00090 -0.00085
Li2 -0.00240 -0.00050 0.00113
Li3 0.00154 -0.00109 -0.00196
Li4 0.00067 -0.00056 0.00189
Li5 -0.00018 -0.00058 0.00347
Li6 0.00268 0.03623 -0.04529
O1 -0.00793 -0.03411 -0.02247
O2 -0.00334 0.00300 -0.00443
O3 -0.00110 -0.00136 -0.00032
O4 0.00138 0.00543 -0.00073
O5 0.01684 0.00734 0.00074
O6 0.00165 0.00002 -0.00252
O7 0.00127 -0.00126 -0.00310
O8 0.00478 -0.00224 -0.00463
O9 0.00295 0.00182 0.00754
O10 -0.00440 -0.00319 -0.00151
O11 0.00092 -0.01303 0.00749
O12 -0.00003 0.00147 0.00137
O13 0.00329 -0.00208 0.00265
O14 -0.00025 0.00799 0.00420
O15 0.00015 -0.00515 -0.00507
O16 -0.01151 0.02200 -0.01408
O17 0.00027 -0.01506 0.01023
O18 -0.00566 0.00015 0.00193
O19 -0.00523 0.00248 0.00077
O20 0.00206 -0.00541 -0.00072
O21 -0.00218 -0.00097 -0.00432
O22 0.00720 -0.00360 -0.00549
O23 0.00455 0.01166 0.00921
O24 -0.00186 -0.00161 -0.00177
O25 0.00040 -0.00544 0.00669
O26 0.00146 -0.00129 0.00035
O27 0.00479 -0.00557 0.00355
O28 -0.00145 0.00450 0.00137
Na1 0.00069 0.00194 0.00346
Cr1 0.00078 0.00283 0.00415
Cr2 -0.00417 -0.01654 0.01385
Cr3 0.00082 0.00550 -0.00344
Cr4 0.00028 -0.00072 -0.00319
Cr5 -0.00958 0.00487 0.03814
Cr6 0.00383 0.00043 0.00800
Cr7 -0.00264 0.00126 -0.00762
Cr8 -0.00219 0.00210 0.00113
Cu1 0.00115 -0.00258 0.00017

Li6 moved by 0.00035 0.00604 -0.01373
Li1 -0.00082 -0.00038 0.00413
Li2 -0.00238 -0.00053 -0.00291
Li3 0.00213 -0.00069 0.00150
Li4 -0.00038 -0.00043 -0.00311
Li5 0.00018 0.00063 -0.00232
Li6 -0.00290 -0.03638 0.04308
O1 -0.00801 -0.02819 -0.01727
O2 -0.00323 0.00229 -0.00247
O3 -0.00091 -0.00104 -0.00215
O4 0.00154 0.00887 -0.00331
O5 0.00120 0.00677 -0.00152
O6 -0.00347 -0.00278 -0.00544
O7 -0.00244 0.00144 0.00481
O8 0.00331 -0.00277 -0.00210
O9 0.00771 0.01153 0.00480
O10 -0.00234 -0.00342 -0.00047
O11 0.00254 -0.01339 0.00731
O12 0.00055 0.00081 0.00120
O13 0.00403 -0.00363 0.00510
O14 -0.00049 0.01008 0.00737
O15 0.00022 -0.00435 -0.00334
O16 -0.00881 0.01433 -0.00730
O17 -0.01292 0.00884 0.00294
O18 0.00900 0.00774 -0.00633
O19 0.00061 0.00398 0.00234
O20 -0.00785 -0.00081 -0.00650
O21 -0.00346 -0.00078 0.00021
O22 0.00777 -0.00339 -0.00308
O23 0.00401 0.00844 0.00603
O24 0.00468 -0.00207 0.00084
O25 0.00137 -0.00567 0.00352
O26 -0.00226 0.00106 0.00042
O27 0.00367 -0.00507 0.00701
O28 -0.00066 0.00346 0.00348
Na1 0.00158 0.00078 -0.00038
Cr1 -0.00403 0.00110 0.00196
Cr2 0.00204 0.01542 -0.00807
Cr3 -0.00452 -0.00582 -0.00826
Cr4 -0.00405 0.00248 -0.00800
Cr5 0.01199 0.01639 -0.00162
Cr6 -0.00210 -0.00818 0.00102
Cr7 0.00358 0.00294 -0.00631
Cr8 0.00483 -0.00430 -0.01171
Cu1 -0.00052 0.00467 0.00488

O1 moved by 0.01500 -0.00001 -0.00004
Li1 -0.00075 0.00027 0.00162
Li2 -0.00680 -0.00072 -0.00308
Li3 0.00166 -0.00088 -0.00017
Li4 -0.00035 0.00037 -0.00113
Li5 0.00022 -0.00043 0.00021
Li6 0.00072 -0.00023 -0.00060
O1 -0.08294 -0.07218 -0.04322
O2 -0.00176 0.00158 -0.00276
O3 -0.00080 -0.00110 -0.00147
O4 0.00148 0.00713 -0.00208
O5 0.01079 0.02442 0.01193
O6 -0.00062 -0.00136 -0.00397
O7 -0.00084 -0.00048 0.00327
O8 0.00357 -0.00314 -0.00335
O9 0.00380 0.00425 0.00644
O10 -0.00232 -0.00325 -0.00073
O11 0.00233 -0.01224 0.00732
O12 0.00063 0.00125 0.00047
O13 0.00439 -0.00201 0.00203
O14 0.00016 0.01167 0.00805
O15 0.00033 -0.00475 -0.00420
O16 -0.01875 0.00693 -0.02275
O17 -0.01510 -0.02074 0.00102
O18 0.00106 0.00316 -0.00188
O19 -0.00106 0.00580 0.00063
O20 -0.00287 -0.00295 -0.00364
O21 -0.00266 -0.00120 -0.00266
O22 0.01570 -0.00589 -0.00892
O23 0.00460 0.00963 0.00767
O24 -0.00030 -0.00205 -0.00124
O25 0.00066 -0.00584 0.00522
O26 -0.00059 -0.00009 0.00082
O27 0.00386 -0.00480 0.00479
O28 -0.00075 0.00399 0.00162
Na1 0.01805 -0.01795 -0.01399
Cr1 -0.00399 0.00203 0.00226
Cr2 0.00049 -0.00082 0.00136
Cr3 0.00086 -0.00046 -0.00402
Cr4 -0.00107 0.00047 -0.00257
Cr5 0.07817 0.08398 0.06354
Cr6 0.00012 -0.00383 0.00477
Cr7 -0.01054 0.00383 -0.00370
Cr8 0.00121 -0.00296 -0.00653
Cu1 -0.00002 0.00156 0.00361

O1 moved by -0.01500 0.00001 0.00004
Li1 -0.00036 0.00025 0.00167
Li2 0.00194 -0.00034 0.00124
Li3 0.00201 -0.00091 -0.00028
Li4 0.00067 -0.00134 -0.00009
Li5 -0.00024 0.00049 0.00096
Li6 0.00004 -0.00030 -0.00075
O1 0.06571 0.00577 0.00084
O2 -0.00484 0.00375 -0.00416
O3 -0.00121 -0.00130 -0.00100
O4 0.00146 0.00721 -0.00199
O5 0.00694 -0.01075 -0.01303
O6 -0.00118 -0.00140 -0.00402
O7 -0.00033 0.00064 -0.00149
O8 0.00453 -0.00185 -0.00341
O9 0.00688 0.00904 0.00584
O10 -0.00439 -0.00337 -0.00124
O11 0.00113 -0.01412 0.00745
O12 -0.00012 0.00103 0.00212
O13 0.00292 -0.00372 0.00578
O14 -0.00091 0.00650 0.00358
O15 0.00004 -0.00474 -0.00420
O16 -0.00184 0.02944 0.00126
O17 0.00208 0.01600 0.01086
O18 0.00142 0.00347 -0.00189
O19 -0.00361 0.00073 0.00244
O20 -0.00285 -0.00318 -0.00361
O21 -0.00302 -0.00056 -0.00138
O22 -0.00059 -0.00118 0.00031
O23 0.00393 0.01041 0.00753
O24 0.00316 -0.00163 0.00033
O25 0.00112 -0.00526 0.00501
O26 -0.00027 -0.00016 0.00008
O27 0.00465 -0.00590 0.00578
O28 -0.00137 0.00398 0.00323
Na1 -0.01611 0.02152 0.01774
Cr1 0.00076 0.00185 0.00387
Cr2 -0.00266 -0.00042 0.00446
Cr3 -0.00449 0.00013 -0.00759
Cr4 -0.00270 0.00127 -0.00868
Cr5 -0.07347 -0.05880 -0.02487
Cr6 0.00156 -0.00398 0.00415
Cr7 0.01159 0.00034 -0.01012
Cr8 0.00142 0.00082 -0.00421
Cu1 0.00061 0.00053 0.00149

O1 moved by -0.00013 0.01500 0.00000
Li1 0.00031 0.00125 0.00220
Li2 -0.00687 0.00063 -0.00305
Li3 0.00227 -0.00212 -0.00079
Li4 0.00369 -0.00070 0.00124
Li5 -0.00187 -0.00273 0.00253
Li6 -0.00094 0.00322 -0.00235
O1 -0.04414 -0.53809 -0.29278
O2 -0.00642 0.00542 -0.00547
O3 -0.00032 -0.00063 -0.00293
O4 0.00140 0.00642 -0.00105
O5 0.04725 0.00507 0.00694
O6 -0.00007 -0.00317 -0.00608
O7 -0.00105 -0.00126 0.00375
O8 0.00477 0.00512 -0.00784
O9 0.00633 0.01691 0.00079
O10 -0.00424 -0.00324 -0.00103
O11 0.00101 -0.01612 0.00846
O12 -0.00023 0.00108 0.00177
O13 0.00299 -0.00583 0.00781
O14 0.00139 0.01694 0.01215
O15 -0.00035 -0.00158 -0.00269
O16 -0.01903 0.05796 -0.01543
O17 -0.02246 -0.02296 0.03747
O18 0.00153 0.00314 -0.00254
O19 0.00095 0.00815 -0.00079
O20 -0.00194 -0.00272 -0.00234
O21 -0.00467 0.00074 0.00157
O22 0.01039 -0.00643 -0.00863
O23 0.00429 0.01094 0.00834
O24 0.00500 -0.00348 0.00256
O25 0.00194 -0.00026 0.00331
O26 -0.00169 0.00001 0.00437
O27 0.00343 -0.00310 0.00326
O28 -0.00073 0.00236 0.00147
Na1 -0.01350 0.01559 0.01424
Cr1 -0.00354 -0.00386 0.00458
Cr2 -0.00343 0.00179 0.00066
Cr3 -0.00517 -0.01979 0.00225
Cr4 -0.00233 0.00507 -0.00996
Cr5 0.05249 0.47301 0.25011
Cr6 0.00239 -0.00429 0.00039
Cr7 -0.01068 0.00825 -0.00822
Cr8 0.00301 -0.00770 -0.01064
Cu1 -0.00116 0.00101 0.00240

O1 moved by 0.00013 -0.01500 0.00000
Li1 -0.00141 -0.00073 0.00110
Li2 0.00214 -0.00164 0.00127
Li3 0.00140 0.00035 0.00037
Li4 -0.00343 -0.00034 -0.00251
Li5 0.00191 0.00279 -0.00143
Li6 0.00173 -0.00384 0.00109
O1 0.03452 0.50390 0.27470
O2 -0.00013 -0.00017 -0.00140
O3 -0.00169 -0.00177 0.00044
O4 0.00154 0.00791 -0.00302
O5 -0.03021 0.00931 -0.00775
O6 -0.00174 0.00043 -0.00189
O7 -0.00013 0.00146 -0.00212
O8 0.00327 -0.01005 0.00104
O9 0.00426 -0.00367 0.01137
O10 -0.00245 -0.00338 -0.00094
O11 0.00247 -0.01025 0.00631
O12 0.00076 0.00121 0.00075
O13 0.00436 0.00014 -0.00012
O14 -0.00214 0.00112 -0.00058
O15 0.00073 -0.00793 -0.00572
O16 -0.00088 -0.02318 -0.00573
O17 0.01044 0.01927 -0.02648
O18 0.00096 0.00354 -0.00125
O19 -0.00547 -0.00163 0.00386
O20 -0.00380 -0.00341 -0.00494
O21 -0.00100 -0.00251 -0.00563
O22 0.00442 -0.00050 0.00020
O23 0.00427 0.00911 0.00687
O24 -0.00219 -0.00019 -0.00355
O25 -0.00014 -0.01086 0.00688
O26 0.00085 -0.00026 -0.00353
O27 0.00510 -0.00763 0.00736
O28 -0.00137 0.00564 0.00335
Na1 0.01461 -0.01193 -0.01015
Cr1 0.00025 0.00783 0.00151
Cr2 0.00126 -0.00308 0.00530
Cr3 0.00149 0.01948 -0.01366
Cr4 -0.00149 -0.00338 -0.00107
Cr5 -0.05543 -0.48034 -0.23589
Cr6 -0.00071 -0.00351 0.00856
Cr7 0.01185 -0.00412 -0.00572
Cr8 -0.00042 0.00563 -0.00006
Cu1 0.00165 0.00116 0.00281

O1 moved by -0.00035 -0.00604 0.01373
Li1 -0.00087 0.00055 0.00076
Li2 -0.00403 -0.00107 -0.00083
Li3 0.00193 -0.00114 -0.00086
Li4 0.00073 0.00011 0.00008
Li5 -0.00056 0.00056 0.00155
Li6 0.00062 -0.00022 -0.00195
O1 -0.01138 -0.08111 -0.12889
O2 -0.00390 0.00378 -0.00445
O3 -0.00100 -0.00123 -0.00094
O4 0.00150 0.00725 -0.00180
O5 0.01417 0.00909 -0.00283
O6 -0.00030 -0.00195 -0.00458
O7 -0.00091 -0.00070 0.00338
O8 0.00497 -0.00291 -0.00434
O9 0.00514 -0.00005 0.01030
O10 -0.00374 -0.00336 -0.00106
O11 0.00192 -0.01292 0.00747
O12 -0.00044 0.00092 0.00299
O13 0.00249 -0.00368 0.00596
O14 0.00035 0.01185 0.00755
O15 0.00008 -0.00486 -0.00441
O16 -0.01984 0.00180 -0.04197
O17 -0.00192 0.02505 0.01704
O18 0.00118 0.00266 -0.00165
O19 -0.00541 0.00219 0.00139
O20 -0.00264 -0.00286 -0.00304
O21 -0.00332 -0.00047 -0.00123
O22 0.00835 -0.00395 -0.00582
O23 0.00376 0.00975 0.00759
O24 0.00425 -0.00295 0.00296
O25 0.00133 -0.00579 0.00507
O26 -0.00063 -0.00003 0.00093
O27 0.00409 -0.00477 0.00446
O28 -0.00188 0.00371 0.00379
Na1 -0.00411 0.00704 0.00499
Cr1 0.00000 0.00151 0.00421
Cr2 -0.00352 0.00121 -0.00030
Cr3 0.00016 0.00435 -0.00400
Cr4 -0.00006 0.00171 -0.01147
Cr5 0.01103 0.04566 0.14004
Cr6 0.00133 -0.00413 0.00333
Cr7 -0.00087 0.00201 -0.00584
Cr8 0.00166 -0.00312 -0.00651
Cu1 0.00030 0.00051 0.00291

O1 moved by 0.00035 0.00604 -0.01373
Li1 -0.00023 -0.00001 0.00252
Li2 -0.00079 0.00002 -0.00096
Li3 0.00174 -0.00066 0.00040
Li4 -0.00044 -0.00109 -0.00129
Li5 0.00055 -0.00049 -0.00038
Li6 0.00014 -0.00032 0.00059
O1 -0.00532 0.01668 0.08688
O2 -0.00268 0.00153 -0.00246
O3 -0.00101 -0.00117 -0.00154
O4 0.00144 0.00709 -0.00226
O5 0.00411 0.00501 0.00211
O6 -0.00149 -0.00079 -0.00339
O7 -0.00026 0.00086 -0.00160
O8 0.00311 -0.00205 -0.00243
O9 0.00549 0.01348 0.00180
O10 -0.00295 -0.00326 -0.00090
O11 0.00153 -0.01348 0.00731
O12 0.00094 0.00136 -0.00039
O13 0.00479 -0.00202 0.00182
O14 -0.00109 0.00630 0.00407
O15 0.00029 -0.00463 -0.00400
O16 -0.00031 0.03425 0.02037
O17 -0.01078 -0.03032 -0.00554
O18 0.00130 0.00395 -0.00211
O19 0.00080 0.00432 0.00169
O20 -0.00308 -0.00327 -0.00421
O21 -0.00235 -0.00129 -0.00282
O22 0.00663 -0.00306 -0.00278
O23 0.00481 0.01034 0.00765
O24 -0.00137 -0.00075 -0.00379
O25 0.00044 -0.00533 0.00516
O26 -0.00023 -0.00021 -0.00003
O27 0.00442 -0.00593 0.00611
O28 -0.00026 0.00425 0.00109
Na1 0.00651 -0.00440 -0.00215
Cr1 -0.00325 0.00240 0.00192
Cr2 0.00129 -0.00245 0.00609
Cr3 -0.00382 -0.00464 -0.00762
Cr4 -0.00363 0.00002 0.00017
Cr5 -0.00831 -0.02138 -0.10057
Cr6 0.00034 -0.00368 0.00557
Cr7 0.00175 0.00222 -0.00808
Cr8 0.00095 0.00099 -0.00424
Cu1 0.00028 0.00159 0.00221

O2 moved by 0.01500 -0.00001 -0.00004
Li1 0.00034 -0.00199 0.00153
Li2 0.00518 0.00473 -0.00532
Li3 0.00192 0.00037 -0.00230
Li4 -0.00125 0.00116 -0.00011
Li5 -0.00096 -0.00041 0.00070
Li6 -0.00009 -0.00047 -0.00081
O1 -0.00644 -0.03431 -0.02188
O2 -0.18031 0.17109 -0.13123
O3 -0.02792 0.01637 0.00813
O4 0.00135 0.00632 -0.00138
O5 0.00829 0.00622 -0.00082
O6 -0.00070 -0.00104 -0.00349
O7 -0.00055 -0.00001 0.00086
O8 0.01443 -0.00049 -0.01224
O9 0.00519 0.00741 0.00636
O10 -0.00689 -0.00302 -0.00207
O11 0.00011 -0.01489 0.00669
O12 -0.00090 0.00098 0.00420
O13 0.00467 -0.00903 0.00992
O14 0.00262 0.00723 0.00022
O15 -0.00242 -0.01795 -0.01733
O16 -0.00977 0.01745 -0.01029
O17 -0.00600 -0.00224 0.00494
O18 0.00142 0.00327 -0.00179
O19 0.02812 -0.00959 0.01878
O20 -0.00255 -0.00230 -0.00292
O21 -0.00340 0.00081 0.00309
O22 0.00653 -0.00347 -0.00391
O23 0.00414 0.00807 0.00742
O24 0.00425 -0.00180 0.00022
O25 0.00198 -0.00466 0.00450
O26 0.00008 0.00018 -0.00071
O27 0.00484 -0.00518 0.00486
O28 -0.00102 0.00325 0.00182
Na1 0.01725 -0.00083 0.00904
Cr1 0.15289 -0.16569 0.11643
Cr2 -0.00298 -0.00011 0.00225
Cr3 -0.01802 0.00208 0.00045
Cr4 -0.00424 0.00384 -0.00943
Cr5 0.00055 0.01401 0.02038
Cr6 0.00439 -0.00518 0.00045
Cr7 0.00345 0.00828 -0.00593
Cr8 0.00254 0.00096 -0.00210
Cu1 -0.00011 0.00057 0.00283

O2 moved by -0.01500 0.00001 0.00004
Li1 -0.00142 0.00251 0.00177
Li2 -0.01002 -0.00611 0.00379
Li3 0.00176 -0.00213 0.00182
Li4 0.00150 -0.00210 -0.00109
Li5 0.00097 0.00046 0.00045
Li6 0.00086 -0.00008 -0.00051
O1 -0.00950 -0.02806 -0.01787
O2 0.17084 -0.16961 0.12636
O3 0.02605 -0.01908 -0.01072
O4 0.00159 0.00800 -0.00268
O5 0.00965 0.00788 0.00004
O6 -0.00109 -0.00170 -0.00446
O7 -0.00062 0.00019 0.00084
O8 -0.00622 -0.00445 0.00545
O9 0.00547 0.00583 0.00590
O10 0.00017 -0.00360 0.00010
O11 0.00332 -0.01146 0.00810
O12 0.00141 0.00131 -0.00162
O13 0.00259 0.00339 -0.00224
O14 -0.00341 0.01084 0.01142
O15 0.00283 0.00825 0.00886
O16 -0.01053 0.01883 -0.01108
O17 -0.00680 -0.00237 0.00689
O18 0.00107 0.00336 -0.00197
O19 -0.03331 0.01635 -0.01613
O20 -0.00318 -0.00382 -0.00434
O21 -0.00229 -0.00256 -0.00711
O22 0.00843 -0.00355 -0.00466
O23 0.00443 0.01200 0.00782
O24 -0.00143 -0.00188 -0.00114
O25 -0.00022 -0.00640 0.00570
O26 -0.00092 -0.00042 0.00158
O27 0.00368 -0.00553 0.00571
O28 -0.00111 0.00472 0.00303
Na1 -0.01338 0.00326 -0.00510
Cr1 -0.15453 0.17406 -0.11287
Cr2 0.00079 -0.00116 0.00359
Cr3 0.01443 -0.00234 -0.01203
Cr4 0.00052 -0.00212 -0.00176
Cr5 0.00197 0.00749 0.01597
Cr6 -0.00268 -0.00263 0.00846
Cr7 -0.00244 -0.00409 -0.00795
Cr8 0.00005 -0.00303 -0.00857
Cu1 0.00073 0.00150 0.00225

O2 moved by -0.00013 0.01500 0.00000
Li1 -0.00086 0.00504 0.00331
Li2 -0.00658 -0.00426 0.00408
Li3 0.00172 -0.00459 0.00476
Li4 0.00320 -0.00483 -0.00299
Li5 -0.00034 -0.00066 -0.00083
Li6 0.00039 0.00064 0.00013
O1 -0.00908 -0.02834 -0.01742
O2 0.17554 -0.38981 0.23968
O3 0.01941 -0.00409 -0.03527
O4 0.00138 0.00785 -0.00271
O5 0.00614 0.00898 -0.00056
O6 -0.00197 -0.00199 -0.00586
O7 0.00070 0.00111 -0.00174
O8 0.00446 -0.00340 -0.00065
O9 0.00461 0.00405 0.00585
O10 -0.00299 -0.00377 -0.00046
O11 0.00349 -0.00689 0.01077
O12 0.00294 0.00140 -0.00534
O13 -0.00336 0.01083 -0.01141
O14 0.00232 0.00276 0.00112
O15 -0.01423 0.03492 -0.00007
O16 -0.01146 0.02042 -0.01156
O17 -0.00622 -0.00233 0.00682
O18 0.00124 0.00363 -0.00245
O19 -0.03788 -0.01495 -0.00266
O20 -0.00323 -0.00367 -0.00422
O21 -0.00249 -0.00195 -0.00369
O22 0.00824 0.00872 0.00297
O23 0.00599 0.01702 0.00994
O24 -0.00303 -0.00212 -0.00151
O25 -0.00013 -0.00639 0.00523
O26 -0.00012 -0.00069 -0.00004
O27 0.00436 -0.00698 0.00770
O28 -0.00123 0.00663 0.00454
Na1 0.00500 0.00250 0.00257
Cr1 -0.16741 0.36882 -0.20779
Cr2 0.00108 -0.00105 0.00665
Cr3 0.01238 -0.00265 -0.00493
Cr4 0.00258 -0.00634 0.00212
Cr5 0.00351 0.00620 0.01630
Cr6 -0.00010 -0.00304 0.00658
Cr7 0.00048 -0.01425 -0.01501
Cr8 0.00036 0.00538 -0.00440
Cu1 0.00120 0.00210 0.00242

O2 moved by 0.00013 -0.01500 0.00000
Li1 -0.00025 -0.00446 -0.00002
Li2 0.00138 0.00270 -0.00542
Li3 0.00194 0.00274 -0.00514
Li4 -0.00287 0.00382 0.00171
Li5 0.00035 0.00076 0.00197
Li6 0.00038 -0.00118 -0.00144
O1 -0.00689 -0.03396 -0.02230
O2 -0.16911 0.37898 -0.23055
O3 -0.02081 0.00140 0.03222
O4 0.00157 0.00652 -0.00138
O5 0.01191 0.00511 -0.00022
O6 0.00015 -0.00074 -0.00212
O7 -0.00188 -0.00093 0.00348
O8 0.00349 -0.00163 -0.00595
O9 0.00608 0.00920 0.00640
O10 -0.00370 -0.00287 -0.00152
O11 -0.00008 -0.01945 0.00392
O12 -0.00241 0.00088 0.00788
O13 0.01066 -0.01652 0.01925
O14 -0.00296 0.01524 0.01028
O15 0.01396 -0.04310 -0.00833
O16 -0.00889 0.01591 -0.00984
O17 -0.00658 -0.00228 0.00497
O18 0.00125 0.00300 -0.00133
O19 0.03266 0.02101 0.00584
O20 -0.00250 -0.00250 -0.00307
O21 -0.00317 0.00016 -0.00047
O22 0.00662 -0.01587 -0.01161
O23 0.00259 0.00307 0.00527
O24 0.00589 -0.00156 0.00058
O25 0.00193 -0.00466 0.00495
O26 -0.00071 0.00045 0.00087
O27 0.00417 -0.00377 0.00292
O28 -0.00090 0.00133 0.00030
Na1 -0.00264 0.00018 0.00052
Cr1 0.15195 -0.34842 0.19787
Cr2 -0.00328 -0.00020 -0.00081
Cr3 -0.01580 0.00218 -0.00670
Cr4 -0.00632 0.00801 -0.01325
Cr5 -0.00103 0.01520 0.02007
Cr6 0.00175 -0.00475 0.00248
Cr7 0.00049 0.01838 0.00122
Cr8 0.00219 -0.00732 -0.00621
Cu1 -0.00059 -0.00008 0.00270

O2 moved by -0.00035 -0.00604 0.01373
Li1 0.00062 -0.00409 -0.00215
Li2 0.00116 0.00462 -0.00236
Li3 0.00229 0.00238 -0.00610
Li4 -0.00345 0.00367 0.00250
Li5 0.00003 0.00014 0.00258
Li6 0.00012 -0.00137 -0.00229
O1 -0.00695 -0.03405 -0.02259
O2 -0.17927 0.35601 -0.31337
O3 -0.00699 -0.01715 0.03688
O4 0.00141 0.00568 -0.00050
O5 0.00919 0.00561 -0.00062
O6 0.00015 -0.00087 -0.00202
O7 -0.00188 -0.00109 0.00341
O8 0.00625 -0.00174 -0.00886
O9 0.00633 0.00857 0.00669
O10 -0.00400 -0.00273 -0.00145
O11 0.00067 -0.01034 0.00777
O12 -0.00279 0.00080 0.00845
O13 0.01229 -0.02157 0.02178
O14 -0.00805 0.01882 0.01677
O15 -0.00147 -0.02964 -0.04360
O16 -0.00880 0.01621 -0.01020
O17 -0.00645 -0.00238 0.00549
O18 0.00132 0.00316 -0.00123
O19 0.04211 0.01391 0.00872
O20 -0.00211 -0.00126 -0.00167
O21 -0.00294 0.00132 0.00336
O22 0.00837 -0.01236 -0.01114
O23 0.00356 0.00489 0.00628
O24 0.00734 -0.00152 0.00089
O25 0.00242 -0.00441 0.00532
O26 -0.00133 0.00065 0.00272
O27 0.00395 -0.00283 0.00183
O28 -0.00077 0.00101 -0.00020
Na1 0.00260 0.00032 0.00418
Cr1 0.14995 -0.31765 0.29284
Cr2 -0.00389 0.00021 -0.00111
Cr3 -0.01987 0.00285 -0.00523
Cr4 -0.00747 0.00892 -0.01422
Cr5 0.00055 0.01490 0.02020
Cr6 0.00278 -0.00600 -0.00255
Cr7 0.00032 0.01084 0.00244
Cr8 0.00373 -0.01218 -0.01001
Cu1 -0.00101 -0.00028 0.00237

O2 moved by 0.00035 0.00604 -0.01373
Li1 -0.00172 0.00468 0.00537
Li2 -0.00652 -0.00639 0.00115
Li3 0.00138 -0.00422 0.00571
Li4 0.00379 -0.00473 -0.00374
Li5 -0.00004 -0.00006 -0.00142
Li6 0.00064 0.00082 0.00095
O1 -0.00902 -0.02824 -0.01713
O2 0.18695 -0.37290 0.31908
O3 0.00512 0.01540 -0.04061
O4 0.00153 0.00865 -0.00356
O5 0.00878 0.00852 -0.00016
O6 -0.00197 -0.00186 -0.00596
O7 0.00069 0.00127 -0.00165
O8 0.00168 -0.00330 0.00223
O9 0.00430 0.00466 0.00557
O10 -0.00269 -0.00391 -0.00049
O11 0.00281 -0.01587 0.00701
O12 0.00330 0.00147 -0.00587
O13 -0.00492 0.01565 -0.01384
O14 0.00727 -0.00073 -0.00522
O15 0.00213 0.02062 0.03655
O16 -0.01156 0.02015 -0.01122
O17 -0.00635 -0.00224 0.00632
O18 0.00116 0.00348 -0.00254
O19 -0.04728 -0.00772 -0.00561
O20 -0.00361 -0.00486 -0.00557
O21 -0.00271 -0.00308 -0.00743
O22 0.00661 0.00543 0.00253
O23 0.00504 0.01529 0.00900
O24 -0.00442 -0.00216 -0.00180
O25 -0.00060 -0.00664 0.00486
O26 0.00047 -0.00089 -0.00180
O27 0.00456 -0.00790 0.00877
O28 -0.00134 0.00696 0.00504
Na1 0.00013 0.00236 -0.00095
Cr1 -0.16733 0.34409 -0.30051
Cr2 0.00168 -0.00144 0.00693
Cr3 0.01643 -0.00324 -0.00639
Cr4 0.00371 -0.00725 0.00305
Cr5 0.00198 0.00646 0.01618
Cr6 -0.00113 -0.00182 0.01145
Cr7 0.00060 -0.00697 -0.01628
Cr8 -0.00112 0.01016 -0.00074
Cu1 0.00159 0.00229 0.00273

O3 moved by 0.01500 -0.00001 -0.00004
Li1 0.00075 0.00516 0.00512
Li2 -0.00329 -0.00254 0.00079
Li3 0.00624 -0.00642 0.00792
Li4 -0.00175 0.00157 0.00067
Li5 -0.00031 0.00022 0.00041
Li6 -0.00011 0.00001 -0.00065
O1 -0.00777 -0.03047 -0.01955
O2 -0.03006 0.02242 -0.00218
O3 -0.21448 -0.03102 0.23445
O4 0.00162 0.00949 -0.00353
O5 0.00861 0.00786 0.00013
O6 -0.00102 -0.00162 -0.00370
O7 -0.00034 -0.00013 0.00030
O8 0.01342 -0.00504 -0.00073
O9 0.02026 0.00539 0.00966
O10 -0.00551 -0.00317 -0.00212
O11 0.00051 -0.01487 0.00905
O12 0.00231 0.00069 -0.01023
O13 0.00213 -0.00043 0.00158
O14 0.00029 0.00819 0.00445
O15 -0.00264 -0.02633 -0.01252
O16 -0.00946 0.01810 -0.01052
O17 -0.00621 -0.00236 0.00604
O18 0.00130 0.00341 -0.00217
O19 0.04067 0.00822 -0.00533
O20 -0.00281 -0.00414 -0.00429
O21 -0.00244 -0.00119 -0.00333
O22 0.00683 -0.00368 -0.00200
O23 0.00343 0.00779 0.00869
O24 0.00421 -0.00165 0.00006
O25 0.00531 -0.00617 0.00548
O26 -0.00004 0.00002 -0.00027
O27 0.00486 -0.00499 0.00439
O28 -0.00073 0.00252 0.00153
Na1 0.00257 0.00139 0.00209
Cr1 0.20077 0.03354 -0.22286
Cr2 -0.00267 -0.00012 0.00349
Cr3 -0.03524 0.00394 -0.01481
Cr4 -0.00491 -0.00103 0.00059
Cr5 0.00015 0.00964 0.01719
Cr6 0.00197 -0.00504 0.00710
Cr7 0.00282 0.00266 -0.01084
Cr8 0.00145 -0.00049 -0.00243
Cu1 -0.00068 0.00064 0.00287

O3 moved by -0.01500 0.00001 0.00004
Li1 -0.00174 -0.00482 -0.00196
Li2 -0.00150 0.00149 -0.00257
Li3 -0.00248 0.00458 -0.00832
Li4 0.00202 -0.00253 -0.00189
Li5 0.00031 -0.00016 0.00072
Li6 0.00087 -0.00056 -0.00067
O1 -0.00819 -0.03186 -0.02018
O2 0.02395 -0.01752 -0.00495
O3 0.21471 0.03081 -0.24790
O4 0.00132 0.00483 -0.00053
O5 0.00931 0.00626 -0.00091
O6 -0.00076 -0.00111 -0.00424
O7 -0.00083 0.00031 0.00141
O8 -0.00523 0.00002 -0.00584
O9 -0.00931 0.00767 0.00262
O10 -0.00119 -0.00345 0.00017
O11 0.00293 -0.01144 0.00569
O12 -0.00188 0.00159 0.01293
O13 0.00519 -0.00528 0.00618
O14 -0.00103 0.00989 0.00712
O15 0.00312 0.01704 0.00405
O16 -0.01085 0.01822 -0.01086
O17 -0.00659 -0.00224 0.00580
O18 0.00120 0.00322 -0.00157
O19 -0.04598 -0.00197 0.00882
O20 -0.00292 -0.00198 -0.00297
O21 -0.00324 -0.00058 -0.00072
O22 0.00815 -0.00332 -0.00659
O23 0.00516 0.01223 0.00652
O24 -0.00139 -0.00204 -0.00098
O25 -0.00342 -0.00488 0.00469
O26 -0.00081 -0.00027 0.00114
O27 0.00366 -0.00571 0.00618
O28 -0.00140 0.00546 0.00333
Na1 -0.00030 0.00133 0.00096
Cr1 -0.20666 -0.03101 0.23977
Cr2 0.00047 -0.00115 0.00232
Cr3 0.03143 -0.00427 0.00317
Cr4 0.00119 0.00276 -0.01182
Cr5 0.00239 0.01181 0.01915
Cr6 -0.00030 -0.00276 0.00181
Cr7 -0.00181 0.00153 -0.00298
Cr8 0.00115 -0.00162 -0.00828
Cu1 0.00128 0.00144 0.00221

O3 moved by -0.00013 0.01500 0.00000
Li1 -0.00160 0.00742 0.00298
Li2 -0.00259 -0.00113 -0.00067
Li3 0.00119 0.00988 -0.01017
Li4 -0.00062 0.00040 -0.00016
Li5 -0.00002 0.00024 0.00063
Li6 0.00029 -0.00050 -0.00094
O1 -0.00788 -0.03058 -0.01964
O2 0.01449 0.00001 -0.02172
O3 -0.03079 -0.10533 0.07517
O4 0.00206 0.00970 -0.00373
O5 0.00993 0.00728 -0.00015
O6 -0.00292 -0.00226 -0.00614
O7 -0.00037 -0.00004 0.00045
O8 0.00678 -0.00349 -0.00397
O9 0.00142 0.00609 0.00561
O10 -0.00397 -0.00319 -0.00128
O11 0.00294 -0.00100 0.00399
O12 -0.00022 -0.00049 0.00261
O13 0.00348 -0.00261 0.00363
O14 -0.00004 0.00864 0.00511
O15 -0.01729 -0.02963 0.01292
O16 -0.00979 0.01784 -0.01043
O17 -0.00638 -0.00206 0.00587
O18 0.00127 0.00247 -0.00124
O19 0.00998 0.00068 0.00062
O20 -0.00273 -0.00204 -0.00273
O21 -0.00261 -0.00095 -0.00271
O22 0.00750 -0.00434 -0.00381
O23 0.00283 0.02330 0.01153
O24 0.00107 -0.00194 -0.00059
O25 0.00182 -0.00735 0.00645
O26 -0.00033 -0.00009 0.00012
O27 0.00433 -0.00520 0.00497
O28 -0.00105 0.00382 0.00222
Na1 0.00146 0.00117 0.00186
Cr1 0.02865 0.10124 -0.06226
Cr2 -0.00034 0.00147 0.00377
Cr3 -0.00840 0.00652 -0.00738
Cr4 -0.00185 0.00100 -0.00484
Cr5 -0.00021 0.00974 0.01757
Cr6 0.00055 -0.00622 0.00545
Cr7 -0.00264 -0.00803 -0.00777
Cr8 0.00137 -0.00081 -0.00428
Cu1 0.00124 0.00036 0.00307

O3 moved by 0.00013 -0.01500 0.00000
Li1 0.00083 -0.00747 -0.00021
Li2 -0.00221 0.00004 -0.00110
Li3 0.00244 -0.01132 0.00890
Li4 0.00089 -0.00135 -0.00106
Li5 0.00003 -0.00016 0.00053
Li6 0.00048 -0.00006 -0.00039
O1 -0.00807 -0.03171 -0.02008
O2 -0.02132 0.00554 0.01523
O3 0.02698 0.10146 -0.07419
O4 0.00089 0.00468 -0.00036
O5 0.00813 0.00682 -0.00062
O6 0.00109 -0.00049 -0.00185
O7 -0.00080 0.00021 0.00126
O8 0.00129 -0.00153 -0.00277
O9 0.00935 0.00721 0.00670
O10 -0.00276 -0.00343 -0.00070
O11 0.00051 -0.02556 0.01078
O12 0.00074 0.00279 -0.00004
O13 0.00381 -0.00305 0.00409
O14 -0.00071 0.00944 0.00645
O15 0.01762 0.02018 -0.02099
O16 -0.01052 0.01845 -0.01095
O17 -0.00643 -0.00255 0.00596
O18 0.00121 0.00415 -0.00251
O19 -0.01417 0.00588 0.00267
O20 -0.00299 -0.00411 -0.00454
O21 -0.00305 -0.00082 -0.00138
O22 0.00744 -0.00264 -0.00470
O23 0.00563 -0.00296 0.00373
O24 0.00176 -0.00174 -0.00033
O25 -0.00001 -0.00380 0.00379
O26 -0.00051 -0.00015 0.00073
O27 0.00419 -0.00551 0.00560
O28 -0.00107 0.00414 0.00263
Na1 0.00084 0.00153 0.00124
Cr1 -0.03024 -0.09617 0.06533
Cr2 -0.00183 -0.00270 0.00208
Cr3 0.00450 -0.00669 -0.00435
Cr4 -0.00191 0.00069 -0.00630
Cr5 0.00267 0.01167 0.01875
Cr6 0.00113 -0.00160 0.00353
Cr7 0.00356 0.01223 -0.00622
Cr8 0.00124 -0.00127 -0.00638
Cu1 -0.00062 0.00169 0.00202

O3 moved by -0.00035 -0.00604 0.01373
Li1 0.00573 -0.01106 -0.00042
Li2 -0.00065 0.00478 -0.00466
Li3 0.00261 -0.00622 0.00750
Li4 0.00384 -0.00604 -0.00330
Li5 -0.00001 -0.00127 -0.00077
Li6 0.00036 -0.00046 0.00024
O1 -0.00824 -0.03295 -0.02035
O2 -0.00110 -0.02811 0.02992
O3 0.24627 0.11216 -0.47125
O4 0.00014 0.00121 0.00151
O5 0.00518 0.00716 -0.00187
O6 0.00547 0.00008 0.00322
O7 -0.00144 0.00106 0.00274
O8 0.00456 -0.00189 -0.00595
O9 -0.00346 0.00396 0.00137
O10 0.00078 -0.00330 0.00133
O11 0.00176 -0.01227 0.00531
O12 -0.01020 0.00279 0.02955
O13 0.00714 -0.00834 0.00872
O14 -0.00199 0.01095 0.00932
O15 -0.00152 0.03754 0.01243
O16 -0.01160 0.01959 -0.01138
O17 -0.00626 -0.00224 0.00584
O18 0.00184 0.00403 -0.00186
O19 -0.04956 0.00041 -0.02169
O20 -0.00322 -0.00184 -0.00321
O21 -0.00390 -0.00029 0.00135
O22 0.00957 -0.00315 -0.00984
O23 0.00558 -0.00194 0.00174
O24 -0.00336 -0.00227 -0.00134
O25 -0.00278 -0.00315 0.00278
O26 -0.00113 -0.00051 0.00259
O27 0.00317 -0.00642 0.00815
O28 -0.00192 0.00822 0.00509
Na1 -0.00178 0.00274 -0.00116
Cr1 -0.22514 -0.09354 0.41965
Cr2 -0.00148 -0.00646 -0.00223
Cr3 0.02578 -0.00604 0.00795
Cr4 0.00423 0.00436 -0.01933
Cr5 0.00436 0.01214 0.02012
Cr6 -0.00044 -0.00077 -0.00131
Cr7 0.00264 0.00589 0.00486
Cr8 0.00063 -0.00205 -0.01287
Cu1 -0.00046 0.00349 0.00151

O3 moved by 0.00035 0.00604 -0.01373
Li1 -0.00667 0.01140 0.00340
Li2 -0.00408 -0.00574 0.00284
Li3 0.00084 0.00636 -0.01026
Li4 -0.00350 0.00499 0.00205
Li5 0.00001 0.00135 0.00194
Li6 0.00040 -0.00010 -0.00158
O1 -0.00772 -0.02938 -0.01939
O2 -0.00547 0.03237 -0.03570
O3 -0.22821 -0.11338 0.44546
O4 0.00282 0.01315 -0.00558
O5 0.01277 0.00694 0.00107
O6 -0.00730 -0.00282 -0.01119
O7 0.00026 -0.00088 -0.00100
O8 0.00339 -0.00309 -0.00076
O9 0.01390 0.00927 0.01087
O10 -0.00748 -0.00333 -0.00328
O11 0.00174 -0.01383 0.00937
O12 0.01072 -0.00061 -0.02710
O13 0.00018 0.00263 -0.00096
O14 0.00122 0.00719 0.00230
O15 0.00202 -0.04579 -0.02063
O16 -0.00875 0.01674 -0.01002
O17 -0.00653 -0.00237 0.00597
O18 0.00065 0.00258 -0.00188
O19 0.04432 0.00604 0.02409
O20 -0.00250 -0.00425 -0.00400
O21 -0.00177 -0.00148 -0.00540
O22 0.00544 -0.00385 0.00117
O23 0.00300 0.02196 0.01350
O24 0.00626 -0.00141 0.00043
O25 0.00456 -0.00794 0.00742
O26 0.00026 0.00027 -0.00168
O27 0.00533 -0.00431 0.00246
O28 -0.00019 -0.00025 -0.00024
Na1 0.00401 -0.00004 0.00425
Cr1 0.20218 0.09433 -0.38801
Cr2 -0.00073 0.00524 0.00801
Cr3 -0.02899 0.00573 -0.01956
Cr4 -0.00797 -0.00264 0.00804
Cr5 -0.00182 0.00929 0.01627
Cr6 0.00209 -0.00708 0.01018
Cr7 -0.00172 -0.00181 -0.01852
Cr8 0.00200 -0.00006 0.00206
Cu1 0.00105 -0.00144 0.00357

O4 moved by 0.01500 -0.00001 -0.00004
Li1 0.00038 -0.00001 0.00052
Li2 -0.00255 -0.00040 -0.00104
Li3 0.00987 0.00670 -0.00469
Li4 -0.00005 -0.00074 -0.00048
Li5 -0.00092 -0.00098 0.00138
Li6 -0.00127 -0.00110 -0.00115
O1 -0.00797 -0.03123 -0.01986
O2 -0.00340 0.00255 -0.00356
O3 -0.00086 -0.00061 -0.00243
O4 -0.06270 -0.04540 0.03103
O5 0.00641 0.00738 -0.00078
O6 0.00343 0.00213 -0.00235
O7 -0.00066 0.00009 0.00103
O8 0.00420 -0.00254 -0.00378
O9 0.00537 0.00684 0.00643
O10 -0.01443 -0.02110 0.00731
O11 0.00177 -0.01385 0.00716
O12 -0.00113 0.00254 0.00176
O13 0.00184 -0.00109 0.00355
O14 0.00064 0.00760 0.00563
O15 0.00010 -0.00474 -0.00441
O16 -0.00999 0.01823 -0.01070
O17 -0.00631 -0.00238 0.00713
O18 0.00159 0.00412 -0.00228
O19 -0.00101 0.00316 0.00186
O20 -0.00395 0.01333 -0.00893
O21 -0.00462 0.01914 -0.01313
O22 0.00801 -0.00386 -0.00563
O23 0.00706 0.00716 0.00008
O24 0.00387 -0.00410 -0.00111
O25 0.00140 -0.00670 0.00612
O26 0.00235 0.00046 -0.00113
O27 0.00528 -0.00549 0.00577
O28 -0.00141 0.00600 0.00306
Na1 0.00142 0.00213 0.00249
Cr1 -0.00248 0.00181 0.00382
Cr2 -0.00407 -0.00278 0.00085
Cr3 -0.00271 0.00060 -0.00630
Cr4 0.00070 -0.00022 -0.00500
Cr5 0.00259 0.01095 0.01705
Cr6 0.06937 0.01938 -0.00995
Cr7 0.00306 0.00530 -0.00257
Cr8 -0.00524 0.00057 -0.00486
Cu1 -0.00299 0.00111 0.00211

O4 moved by -0.01500 0.00001 0.00004
Li1 -0.00150 0.00056 0.00279
Li2 -0.00224 -0.00065 -0.00074
Li3 -0.00634 -0.00891 0.00449
Li4 0.00033 -0.00023 -0.00075
Li5 0.00094 0.00108 -0.00026
Li6 0.00210 0.00055 -0.00016
O1 -0.00799 -0.03108 -0.01985
O2 -0.00316 0.00275 -0.00333
O3 -0.00116 -0.00180 -0.00002
O4 0.06711 0.06402 -0.03736
O5 0.01159 0.00672 0.00001
O6 -0.00535 -0.00496 -0.00563
O7 -0.00049 0.00009 0.00067
O8 0.00388 -0.00247 -0.00296
O9 0.00528 0.00638 0.00582
O10 0.00764 0.01485 -0.00949
O11 0.00169 -0.01250 0.00758
O12 0.00165 -0.00024 0.00083
O13 0.00550 -0.00462 0.00421
O14 -0.00139 0.01049 0.00595
O15 0.00027 -0.00476 -0.00400
O16 -0.01033 0.01808 -0.01068
O17 -0.00651 -0.00222 0.00469
O18 0.00089 0.00247 -0.00146
O19 -0.00364 0.00331 0.00124
O20 -0.00207 -0.01939 0.00137
O21 -0.00136 -0.02050 0.00902
O22 0.00696 -0.00312 -0.00293
O23 0.00144 0.01298 0.01533
O24 -0.00104 0.00037 0.00014
O25 0.00038 -0.00447 0.00414
O26 -0.00319 -0.00068 0.00199
O27 0.00320 -0.00519 0.00480
O28 -0.00071 0.00194 0.00178
Na1 0.00085 0.00056 0.00056
Cr1 -0.00077 0.00213 0.00229
Cr2 0.00191 0.00157 0.00502
Cr3 -0.00094 -0.00081 -0.00534
Cr4 -0.00443 0.00201 -0.00620
Cr5 -0.00008 0.01048 0.01929
Cr6 -0.06829 -0.03186 0.02135
Cr7 -0.00214 -0.00120 -0.01135
Cr8 0.00789 -0.00271 -0.00580
Cu1 0.00360 0.00096 0.00296

O4 moved by -0.00013 0.01500 0.00000
Li1 0.00213 -0.00452 -0.00099
Li2 -0.00370 0.00079 -0.00136
Li3 0.00269 0.00273 -0.00158
Li4 -0.00027 -0.00213 0.00070
Li5 -0.00127 -0.00507 0.00480
Li6 -0.00508 -0.00184 -0.00339
O1 -0.00802 -0.03192 -0.02012
O2 -0.00413 0.00331 -0.00481
O3 0.00131 0.00133 -0.00658
O4 -0.05389 -0.55891 0.25685
O5 0.00585 0.00625 -0.00205
O6 0.00532 0.00274 -0.00074
O7 -0.00129 0.00094 0.00215
O8 0.00533 -0.00289 -0.00771
O9 0.00669 0.01023 0.00888
O10 -0.04883 0.00139 -0.01669
O11 0.00096 -0.01681 0.01057
O12 -0.00184 0.01424 0.00679
O13 0.00218 0.00414 0.00872
O14 0.00155 0.00505 0.00429
O15 0.00035 -0.00619 -0.00609
O16 -0.01036 0.01868 -0.01118
O17 -0.00662 -0.00345 0.00807
O18 0.00218 0.00774 -0.00346
O19 -0.00095 0.00332 0.00158
O20 0.01458 0.03499 0.01598
O21 0.02191 -0.02486 -0.03901
O22 0.00799 -0.00373 -0.00521
O23 0.00648 0.00469 0.00117
O24 -0.00701 0.00160 0.00067
O25 -0.00053 -0.00101 0.00099
O26 -0.00095 -0.00052 0.00367
O27 0.00436 -0.00366 0.00396
O28 -0.00353 0.01299 0.00570
Na1 0.00211 0.00521 0.00288
Cr1 -0.00381 0.00164 0.00860
Cr2 0.00140 -0.00895 0.00094
Cr3 -0.00406 -0.00516 -0.00154
Cr4 0.00834 -0.01817 -0.01680
Cr5 0.00468 0.01243 0.01784
Cr6 0.04104 0.52270 -0.22388
Cr7 0.00182 0.01078 -0.00308
Cr8 0.01394 0.00836 -0.00210
Cu1 0.00094 0.00150 0.00258

O4 moved by 0.00013 -0.01500 0.00000
Li1 -0.00318 0.00504 0.00423
Li2 -0.00108 -0.00182 -0.00042
Li3 0.00000 -0.00567 0.00203
Li4 0.00055 0.00113 -0.00191
Li5 0.00123 0.00508 -0.00359
Li6 0.00579 0.00132 0.00203
O1 -0.00794 -0.03043 -0.01963
O2 -0.00244 0.00199 -0.00211
O3 -0.00333 -0.00372 0.00411
O4 0.05380 0.54005 -0.24026
O5 0.01206 0.00785 0.00121
O6 -0.00707 -0.00543 -0.00720
O7 0.00013 -0.00076 -0.00044
O8 0.00278 -0.00213 0.00090
O9 0.00399 0.00306 0.00343
O10 0.04135 -0.00812 0.01457
O11 0.00251 -0.00961 0.00417
O12 0.00231 -0.01218 -0.00422
O13 0.00506 -0.00982 -0.00110
O14 -0.00226 0.01298 0.00728
O15 0.00002 -0.00330 -0.00234
O16 -0.00997 0.01766 -0.01023
O17 -0.00618 -0.00118 0.00375
O18 0.00032 -0.00109 -0.00031
O19 -0.00369 0.00315 0.00151
O20 -0.01979 -0.03996 -0.02266
O21 -0.02681 0.02190 0.03407
O22 0.00701 -0.00327 -0.00341
O23 0.00220 0.01537 0.01389
O24 0.00999 -0.00531 -0.00159
O25 0.00230 -0.01008 0.00922
O26 0.00005 0.00022 -0.00267
O27 0.00417 -0.00703 0.00662
O28 0.00142 -0.00500 -0.00085
Na1 0.00017 -0.00246 0.00021
Cr1 0.00058 0.00229 -0.00246
Cr2 -0.00364 0.00764 0.00486
Cr3 0.00036 0.00487 -0.01004
Cr4 -0.01215 0.01990 0.00574
Cr5 -0.00210 0.00903 0.01858
Cr6 -0.03596 -0.49597 0.21177
Cr7 -0.00092 -0.00650 -0.01056
Cr8 -0.01128 -0.01028 -0.00870
Cu1 -0.00034 0.00057 0.00251

O4 moved by -0.00035 -0.00604 0.01373
Li1 -0.00329 0.00397 0.00490
Li2 -0.00180 -0.00201 -0.00169
Li3 -0.00087 -0.00592 0.00489
Li4 0.00051 0.00108 -0.00241
Li5 0.00144 0.00419 -0.00400
Li6 0.00558 0.00099 0.00208
O1 -0.00800 -0.02995 -0.01914
O2 -0.00234 0.00178 -0.00162
O3 -0.00332 -0.00379 0.00379
O4 0.05487 0.44375 -0.28011
O5 0.01370 0.00817 0.00305
O6 -0.00590 -0.00460 -0.00691
O7 0.00005 -0.00043 -0.00007
O8 0.00294 -0.00218 0.00039
O9 0.00389 0.00290 0.00312
O10 0.03633 -0.01097 0.00969
O11 0.00204 -0.00937 0.00545
O12 0.00256 -0.00707 -0.00395
O13 0.00384 -0.00232 0.00350
O14 -0.00131 0.01145 0.00702
O15 0.00006 -0.00363 -0.00243
O16 -0.00991 0.01735 -0.00979
O17 -0.00637 -0.00104 0.00388
O18 0.00042 -0.00020 -0.00063
O19 -0.00365 0.00318 0.00155
O20 -0.02047 -0.01568 -0.04847
O21 -0.02044 -0.01239 0.03177
O22 0.00643 -0.00282 -0.00165
O23 -0.00218 0.01598 0.01887
O24 0.00376 -0.00361 -0.00151
O25 0.00256 -0.01042 0.00911
O26 0.00008 0.00034 -0.00288
O27 0.00394 -0.00672 0.00666
O28 0.00049 -0.00267 0.00016
Na1 0.00102 -0.00182 -0.00113
Cr1 0.00045 0.00266 -0.00265
Cr2 -0.00146 0.00534 0.00516
Cr3 0.00022 0.00521 -0.00972
Cr4 -0.00629 0.01120 0.00437
Cr5 -0.00383 0.00848 0.01692
Cr6 -0.03530 -0.39324 0.27479
Cr7 0.00010 -0.00820 -0.01629
Cr8 -0.01074 -0.00794 -0.00688
Cu1 0.00020 0.00092 0.00282

O4 moved by 0.00035 0.00604 -0.01373
Li1 0.00222 -0.00349 -0.00163
Li2 -0.00300 0.00096 -0.00013
Li3 0.00362 0.00287 -0.00471
Li4 -0.00023 -0.00207 0.00117
Li5 -0.00145 -0.00416 0.00518
Li6 -0.00488 -0.00156 -0.00340
O1 -0.00796 -0.03236 -0.02058
O2 -0.00422 0.00351 -0.00527
O3 0.00129 0.00138 -0.00624
O4 -0.05385 -0.45683 0.28587
O5 0.00429 0.00595 -0.00377
O6 0.00414 0.00190 -0.00105
O7 -0.00121 0.00062 0.00180
O8 0.00515 -0.00284 -0.00716
O9 0.00680 0.01040 0.00919
O10 -0.04354 0.00437 -0.01165
O11 0.00139 -0.01702 0.00932
O12 -0.00204 0.00939 0.00648
O13 0.00342 -0.00323 0.00426
O14 0.00059 0.00657 0.00454
O15 0.00032 -0.00587 -0.00597
O16 -0.01041 0.01895 -0.01159
O17 -0.00642 -0.00357 0.00797
O18 0.00208 0.00686 -0.00315
O19 -0.00099 0.00328 0.00155
O20 0.01524 0.00957 0.04260
O21 0.01531 0.01113 -0.03683
O22 0.00853 -0.00417 -0.00690
O23 0.01065 0.00410 -0.00362
O24 -0.00103 -0.00002 0.00059
O25 -0.00077 -0.00072 0.00113
O26 -0.00095 -0.00064 0.00382
O27 0.00459 -0.00398 0.00392
O28 -0.00264 0.01073 0.00473
Na1 0.00127 0.00456 0.00415
Cr1 -0.00369 0.00128 0.00873
Cr2 -0.00068 -0.00668 0.00068
Cr3 -0.00391 -0.00548 -0.00190
Cr4 0.00264 -0.00977 -0.01552
Cr5 0.00632 0.01295 0.01940
Cr6 0.03936 0.41354 -0.27677
Cr7 0.00092 0.01238 0.00239
Cr8 0.01335 0.00599 -0.00389
Cu1 0.00040 0.00117 0.00228

O5 moved by 0.01500 -0.00001 -0.00004
Li1 0.00608 0.00629 -0.00222
Li2 -0.00611 0.00530 0.00481
Li3 0.00483 -0.00619 -0.00653
Li4 -0.01236 -0.00454 -0.00033
Li5 0.00438 0.00501 -0.00620
Li6 -0.00084 -0.00622 0.00532
O1 -0.00634 0.00836 0.00324
O2 -0.00395 -0.00022 -0.00451
O3 -0.00132 -0.00028 -0.00499
O4 -0.00109 0.00399 0.00172
O5 -0.52039 0.00935 -0.09305
O6 0.00084 0.00430 0.00141
O7 0.00185 0.00033 -0.00028
O8 0.00369 -0.00451 -0.00811
O9 0.00342 0.00899 0.00472
O10 0.00061 -0.00262 0.00091
O11 -0.00089 -0.05054 0.02777
O12 -0.00138 0.00065 0.00415
O13 0.00024 -0.00239 0.00179
O14 0.00092 0.00839 0.00551
O15 0.00242 0.00033 -0.00489
O16 0.01514 -0.00943 0.01579
O17 0.02919 0.01003 -0.04155
O18 0.00226 0.00391 -0.00209
O19 0.01171 0.00348 0.00382
O20 -0.00685 -0.00205 -0.00336
O21 -0.00460 -0.00054 0.00110
O22 0.04610 -0.01473 -0.03937
O23 0.02871 0.04128 0.03550
O24 0.00207 -0.00249 0.00110
O25 0.00012 -0.01035 0.00479
O26 0.00116 0.00033 -0.00262
O27 0.00659 -0.00836 0.00860
O28 -0.00369 0.00651 0.00587
Na1 0.00592 -0.00214 -0.00147
Cr1 -0.01112 -0.00082 0.00495
Cr2 -0.00402 -0.00365 -0.00061
Cr3 -0.00982 0.00160 -0.00188
Cr4 0.00300 -0.00212 -0.00918
Cr5 0.23931 0.04183 0.06274
Cr6 0.00330 -0.00083 -0.00169
Cr7 0.17704 -0.03804 0.03198
Cr8 -0.00258 0.00034 -0.00751
Cu1 -0.00352 0.00246 0.00486

O5 moved by -0.01500 0.00001 0.00004
Li1 -0.00733 -0.00587 0.00558
Li2 0.00123 -0.00645 -0.00679
Li3 -0.00130 0.00446 0.00613
Li4 0.01250 0.00371 -0.00114
Li5 -0.00416 -0.00492 0.00730
Li6 0.00171 0.00554 -0.00652
O1 -0.01023 -0.06910 -0.04193
O2 -0.00259 0.00555 -0.00238
O3 -0.00061 -0.00208 0.00253
O4 0.00407 0.01023 -0.00567
O5 0.53492 -0.00671 0.09381
O6 -0.00264 -0.00703 -0.00942
O7 -0.00311 -0.00014 0.00236
O8 0.00433 -0.00050 0.00124
O9 0.00724 0.00431 0.00756
O10 -0.00723 -0.00400 -0.00287
O11 0.00528 0.02565 -0.01399
O12 0.00193 0.00166 -0.00166
O13 0.00712 -0.00337 0.00600
O14 -0.00166 0.00976 0.00613
O15 -0.00193 -0.00982 -0.00348
O16 -0.03465 0.04426 -0.03598
O17 -0.04083 -0.01486 0.05129
O18 0.00024 0.00284 -0.00178
O19 -0.01646 0.00305 -0.00076
O20 0.00114 -0.00410 -0.00393
O21 -0.00109 -0.00122 -0.00514
O22 -0.03215 0.00794 0.03215
O23 -0.02123 -0.02299 -0.02183
O24 0.00085 -0.00122 -0.00198
O25 0.00150 -0.00079 0.00537
O26 -0.00204 -0.00053 0.00327
O27 0.00197 -0.00242 0.00208
O28 0.00154 0.00143 -0.00113
Na1 -0.00355 0.00485 0.00452
Cr1 0.00780 0.00464 0.00110
Cr2 0.00182 0.00232 0.00626
Cr3 0.00630 -0.00201 -0.00953
Cr4 -0.00683 0.00391 -0.00196
Cr5 -0.21210 -0.01534 -0.02215
Cr6 -0.00169 -0.00683 0.01058
Cr7 -0.19774 0.04834 -0.05109
Cr8 0.00513 -0.00244 -0.00325
Cu1 0.00454 0.00027 0.00107

O5 moved by -0.00013 0.01500 0.00000
Li1 -0.00093 -0.00080 0.00227
Li2 -0.00239 -0.00109 -0.00136
Li3 0.00032 -0.00081 -0.00088
Li4 -0.00031 0.00001 -0.00068
Li5 0.00168 -0.00054 0.00191
Li6 0.00045 -0.00038 -0.00047
O1 0.00976 -0.03349 -0.01822
O2 -0.00411 0.00461 -0.00420
O3 -0.00021 -0.00098 -0.00096
O4 0.00183 0.00640 -0.00120
O5 0.02187 -0.08387 0.01054
O6 -0.00111 -0.00135 -0.00389
O7 -0.00059 0.00006 0.00089
O8 0.00293 -0.00228 -0.00298
O9 0.00620 0.00828 0.00661
O10 -0.00275 -0.00334 -0.00095
O11 -0.01614 -0.01065 0.00147
O12 0.00038 0.00124 0.00133
O13 0.00402 -0.00320 0.00442
O14 -0.00033 0.00895 0.00566
O15 0.00174 -0.00177 -0.00338
O16 -0.02554 0.00597 -0.00845
O17 -0.00473 -0.00511 0.00542
O18 0.00110 0.00322 -0.00172
O19 -0.00186 0.00341 0.00180
O20 -0.00303 -0.00344 -0.00396
O21 -0.00283 -0.00082 -0.00232
O22 0.00259 -0.00559 -0.00105
O23 0.01641 -0.00363 0.00569
O24 0.00045 -0.00190 -0.00064
O25 -0.00052 -0.00308 0.00456
O26 -0.00039 -0.00027 0.00033
O27 0.00420 -0.00526 0.00516
O28 -0.00106 0.00270 0.00090
Na1 0.00101 0.00052 0.00089
Cr1 -0.00227 -0.00232 0.00226
Cr2 -0.00053 -0.00070 0.00289
Cr3 -0.00132 -0.00394 -0.00593
Cr4 -0.00195 0.00265 -0.00532
Cr5 0.06457 0.07145 0.02582
Cr6 0.00057 -0.00268 0.00475
Cr7 -0.06854 0.06455 -0.02324
Cr8 0.00095 -0.00118 -0.00484
Cu1 0.00042 0.00041 0.00109

O5 moved by 0.00013 -0.01500 0.00000
Li1 -0.00017 0.00132 0.00103
Li2 -0.00238 0.00005 -0.00044
Li3 0.00336 -0.00098 0.00045
Li4 0.00062 -0.00099 -0.00054
Li5 -0.00171 0.00061 -0.00077
Li6 0.00032 -0.00016 -0.00086
O1 -0.02538 -0.02889 -0.02146
O2 -0.00246 0.00069 -0.00269
O3 -0.00182 -0.00143 -0.00151
O4 0.00112 0.00795 -0.00287
O5 -0.00301 0.10018 -0.01117
O6 -0.00071 -0.00140 -0.00409
O7 -0.00058 0.00012 0.00082
O8 0.00518 -0.00274 -0.00377
O9 0.00447 0.00499 0.00567
O10 -0.00395 -0.00329 -0.00101
O11 0.01920 -0.01567 0.01310
O12 0.00013 0.00105 0.00124
O13 0.00329 -0.00250 0.00333
O14 -0.00042 0.00914 0.00593
O15 -0.00139 -0.00776 -0.00503
O16 0.00522 0.03039 -0.01296
O17 -0.00813 0.00044 0.00644
O18 0.00139 0.00342 -0.00204
O19 -0.00281 0.00306 0.00130
O20 -0.00269 -0.00269 -0.00330
O21 -0.00284 -0.00095 -0.00174
O22 0.01238 -0.00146 -0.00751
O23 -0.00782 0.02370 0.00952
O24 0.00238 -0.00178 -0.00028
O25 0.00233 -0.00806 0.00567
O26 -0.00046 0.00002 0.00055
O27 0.00432 -0.00545 0.00543
O28 -0.00107 0.00529 0.00396
Na1 0.00124 0.00219 0.00218
Cr1 -0.00094 0.00626 0.00386
Cr2 -0.00165 -0.00056 0.00295
Cr3 -0.00235 0.00370 -0.00570
Cr4 -0.00180 -0.00095 -0.00587
Cr5 -0.06291 -0.05111 0.01052
Cr6 0.00109 -0.00512 0.00418
Cr7 0.06952 -0.06140 0.00932
Cr8 0.00166 -0.00092 -0.00588
Cu1 0.00022 0.00167 0.00402

O5 moved by -0.00035 -0.00604 0.01373
Li1 0.00054 0.00261 0.00049
Li2 -0.00256 0.00069 0.00022
Li3 0.00227 -0.00278 -0.00138
Li4 -0.00114 -0.00152 -0.00054
Li5 -0.00118 0.00237 -0.00172
Li6 0.00052 -0.00086 -0.00012
O1 -0.00367 -0.02447 -0.02034
O2 -0.00333 0.00178 -0.00343
O3 -0.00085 -0.00110 -0.00261
O4 0.00104 0.00607 0.00027
O5 -0.06622 0.05348 -0.07365
O6 -0.00045 -0.00043 -0.00316
O7 -0.00022 0.00012 0.00052
O8 0.00501 -0.00285 -0.00464
O9 0.00449 0.00570 0.00558
O10 -0.00185 -0.00334 -0.00022
O11 0.01879 -0.02292 0.01198
O12 -0.00061 0.00086 0.00295
O13 0.00272 -0.00255 0.00371
O14 -0.00024 0.00924 0.00601
O15 -0.00096 -0.00694 -0.00517
O16 0.00870 0.02304 -0.01105
O17 -0.01804 -0.00166 -0.00952
O18 0.00145 0.00314 -0.00176
O19 -0.00159 0.00316 0.00136
O20 -0.00335 -0.00277 -0.00297
O21 -0.00366 -0.00084 -0.00034
O22 0.00072 -0.00110 -0.02440
O23 0.01175 0.01812 0.01169
O24 0.00320 -0.00166 0.00029
O25 0.00079 -0.00598 0.00495
O26 -0.00032 -0.00007 0.00012
O27 0.00475 -0.00608 0.00600
O28 -0.00161 0.00624 0.00661
Na1 0.00156 -0.00005 0.00090
Cr1 -0.00232 0.00446 0.00550
Cr2 -0.00240 -0.00071 0.00196
Cr3 -0.00278 0.00095 -0.00374
Cr4 -0.00099 -0.00256 -0.00947
Cr5 -0.01240 -0.01438 0.06097
Cr6 0.00115 -0.00239 0.00044
Cr7 0.06293 -0.03193 0.05191
Cr8 0.00039 -0.00096 -0.00653
Cu1 -0.00004 0.00083 0.00230

O5 moved by 0.00035 0.00604 -0.01373
Li1 -0.00165 -0.00210 0.00280
Li2 -0.00221 -0.00174 -0.00202
Li3 0.00140 0.00100 0.00093
Li4 0.00145 0.00054 -0.00068
Li5 0.00114 -0.00228 0.00286
Li6 0.00026 0.00033 -0.00122
O1 -0.01227 -0.03789 -0.01947
O2 -0.00324 0.00352 -0.00347
O3 -0.00117 -0.00131 0.00014
O4 0.00190 0.00827 -0.00435
O5 0.08682 -0.03864 0.07234
O6 -0.00136 -0.00233 -0.00483
O7 -0.00095 0.00005 0.00121
O8 0.00309 -0.00216 -0.00211
O9 0.00618 0.00757 0.00671
O10 -0.00487 -0.00328 -0.00175
O11 -0.01585 -0.00324 0.00271
O12 0.00112 0.00142 -0.00037
O13 0.00459 -0.00315 0.00404
O14 -0.00051 0.00886 0.00558
O15 0.00132 -0.00259 -0.00325
O16 -0.02873 0.01339 -0.01045
O17 0.00536 -0.00300 0.02139
O18 0.00103 0.00349 -0.00200
O19 -0.00309 0.00331 0.00173
O20 -0.00237 -0.00337 -0.00429
O21 -0.00200 -0.00093 -0.00373
O22 0.01430 -0.00589 0.01596
O23 -0.00330 0.00190 0.00352
O24 -0.00035 -0.00201 -0.00121
O25 0.00098 -0.00514 0.00528
O26 -0.00054 -0.00017 0.00075
O27 0.00377 -0.00463 0.00458
O28 -0.00052 0.00177 -0.00169
Na1 0.00070 0.00276 0.00217
Cr1 -0.00090 -0.00052 0.00063
Cr2 0.00022 -0.00055 0.00388
Cr3 -0.00088 -0.00122 -0.00788
Cr4 -0.00276 0.00424 -0.00176
Cr5 0.01271 0.03509 -0.02470
Cr6 0.00051 -0.00542 0.00850
Cr7 -0.06224 0.03589 -0.06517
Cr8 0.00223 -0.00114 -0.00418
Cu1 0.00068 0.00127 0.00283

O6 moved by 0.01500 -0.00001 -0.00004
Li1 -0.00133 0.00018 0.00202
Li2 -0.00110 0.00238 -0.00208
Li3 0.01330 -0.00072 0.00382
Li4 0.00047 -0.00276 -0.00336
Li5 -0.00004 -0.00067 0.00035
Li6 -0.00164 -0.00328 0.00080
O1 -0.00769 -0.03030 -0.01881
O2 -0.00308 0.00158 -0.00275
O3 -0.00112 -0.00321 0.00485
O4 0.00588 0.01343 -0.00467
O5 0.01072 0.00687 0.00007
O6 -0.21391 -0.13683 -0.11810
O7 -0.02808 -0.01272 0.01604
O8 0.00420 -0.00257 -0.00433
O9 0.00564 0.00605 0.00485
O10 -0.00572 -0.00261 -0.00162
O11 0.00146 -0.01248 0.00690
O12 0.01235 -0.00161 -0.00898
O13 0.00287 -0.00364 0.00385
O14 -0.00181 0.00949 0.00483
O15 0.00002 -0.00377 -0.00347
O16 -0.00944 0.01719 -0.00966
O17 -0.00878 -0.00128 0.00680
O18 0.00157 0.02231 -0.01650
O19 -0.00606 0.00291 0.00033
O20 -0.00165 -0.00107 -0.00224
O21 -0.00189 -0.00112 -0.00357
O22 0.00597 -0.00313 -0.00078
O23 0.00329 0.01769 0.01456
O24 0.03217 0.00764 0.01328
O25 0.00757 -0.00334 -0.00426
O26 -0.00110 -0.00304 0.00242
O27 0.00324 -0.00195 0.00474
O28 -0.00013 0.00433 0.00230
Na1 0.00069 0.00205 0.00104
Cr1 0.00232 0.00346 -0.00119
Cr2 0.16165 0.15030 0.11835
Cr3 0.00050 -0.00134 -0.00166
Cr4 -0.01796 -0.00365 0.00325
Cr5 -0.00040 0.01085 0.01596
Cr6 0.00009 -0.01022 0.00715
Cr7 -0.00065 -0.00159 -0.01087
Cr8 0.00523 -0.00708 -0.00402
Cu1 0.03235 -0.02277 -0.01564

O6 moved by -0.01500 0.00001 0.00004
Li1 0.00023 0.00034 0.00129
Li2 -0.00366 -0.00340 0.00026
Li3 -0.00772 -0.00092 -0.00327
Li4 -0.00018 0.00173 0.00207
Li5 0.00004 0.00072 0.00078
Li6 0.00236 0.00266 -0.00207
O1 -0.00826 -0.03198 -0.02087
O2 -0.00347 0.00369 -0.00413
O3 -0.00089 0.00080 -0.00731
O4 -0.00288 0.00098 0.00058
O5 0.00727 0.00724 -0.00084
O6 0.21063 0.13829 0.11246
O7 0.02715 0.01318 -0.01440
O8 0.00389 -0.00244 -0.00240
O9 0.00503 0.00718 0.00736
O10 -0.00099 -0.00400 -0.00033
O11 0.00199 -0.01388 0.00784
O12 -0.01171 0.00382 0.01150
O13 0.00446 -0.00208 0.00394
O14 0.00101 0.00848 0.00676
O15 0.00035 -0.00571 -0.00493
O16 -0.01086 0.01909 -0.01168
O17 -0.00401 -0.00329 0.00505
O18 0.00101 -0.01548 0.01264
O19 0.00146 0.00355 0.00277
O20 -0.00404 -0.00502 -0.00500
O21 -0.00377 -0.00065 -0.00051
O22 0.00898 -0.00386 -0.00774
O23 0.00534 0.00240 0.00073
O24 -0.02963 -0.01158 -0.01456
O25 -0.00595 -0.00780 0.01465
O26 0.00026 0.00289 -0.00167
O27 0.00526 -0.00869 0.00581
O28 -0.00201 0.00366 0.00258
Na1 0.00157 0.00068 0.00201
Cr1 -0.00557 0.00047 0.00730
Cr2 -0.16405 -0.15705 -0.11637
Cr3 -0.00422 0.00109 -0.00989
Cr4 0.01413 0.00530 -0.01450
Cr5 0.00288 0.01059 0.02032
Cr6 0.00157 0.00235 0.00178
Cr7 0.00161 0.00573 -0.00305
Cr8 -0.00260 0.00503 -0.00659
Cu1 -0.03202 0.02587 0.02161

O6 moved by -0.00013 0.01500 0.00000
Li1 -0.00044 0.00008 0.00180
Li2 -0.00179 0.00243 -0.00135
Li3 -0.00535 0.00151 -0.00406
Li4 0.00115 -0.00305 -0.00233
Li5 -0.00017 -0.00107 0.00117
Li6 -0.00160 -0.00206 -0.00004
O1 -0.00797 -0.03299 -0.02133
O2 -0.00296 0.00205 -0.00319
O3 -0.00125 -0.00206 -0.00015
O4 0.00497 0.01121 -0.00365
O5 0.01466 0.00713 0.00082
O6 -0.13147 -0.29203 -0.17511
O7 -0.01376 0.00131 0.02114
O8 0.00458 -0.00253 -0.00334
O9 0.00589 0.00539 0.00551
O10 -0.00430 -0.00261 -0.00145
O11 0.00142 -0.01220 0.00630
O12 -0.00224 0.00076 0.00203
O13 0.00282 -0.00330 0.00271
O14 -0.00200 0.01514 0.00259
O15 0.00013 -0.00403 -0.00379
O16 -0.01140 0.02068 -0.01172
O17 -0.00121 -0.00893 -0.00220
O18 0.01653 0.03219 0.00375
O19 -0.00303 0.00308 0.00119
O20 -0.00149 -0.00111 -0.00205
O21 -0.00255 -0.00098 -0.00293
O22 0.00578 -0.00346 -0.00159
O23 0.01633 0.02424 0.02668
O24 0.01353 -0.01453 -0.00145
O25 -0.00374 -0.00880 0.00886
O26 -0.00506 0.01625 -0.00446
O27 0.00245 -0.00124 0.00323
O28 -0.00027 0.00341 0.00170
Na1 0.00077 0.00220 0.00179
Cr1 -0.00106 0.00267 0.00179
Cr2 0.13331 0.24428 0.14477
Cr3 -0.00281 0.00051 -0.00444
Cr4 -0.00658 -0.00039 -0.00596
Cr5 -0.00226 0.00823 0.02394
Cr6 -0.00034 -0.00892 0.00549
Cr7 -0.00267 -0.00284 -0.01122
Cr8 0.00406 -0.01179 -0.00140
Cu1 -0.00865 0.01612 0.00196

O6 moved by 0.00013 -0.01500 0.00000
Li1 -0.00065 0.00044 0.00146
Li2 -0.00299 -0.00354 -0.00041
Li3 0.00909 -0.00319 0.00364
Li4 -0.00087 0.00214 0.00117
Li5 0.00016 0.00116 0.00003
Li6 0.00239 0.00157 -0.00136
O1 -0.00800 -0.02937 -0.01846
O2 -0.00362 0.00328 -0.00373
O3 -0.00076 -0.00031 -0.00242
O4 -0.00204 0.00308 -0.00039
O5 0.00336 0.00697 -0.00159
O6 0.14133 0.29745 0.17718
O7 0.01299 -0.00098 -0.02001
O8 0.00352 -0.00248 -0.00346
O9 0.00480 0.00792 0.00679
O10 -0.00241 -0.00402 -0.00052
O11 0.00203 -0.01418 0.00847
O12 0.00260 0.00154 0.00076
O13 0.00449 -0.00235 0.00500
O14 0.00121 0.00295 0.00894
O15 0.00025 -0.00550 -0.00464
O16 -0.00896 0.01567 -0.00973
O17 -0.01160 0.00427 0.01402
O18 -0.01470 -0.02669 -0.00766
O19 -0.00162 0.00339 0.00189
O20 -0.00426 -0.00503 -0.00520
O21 -0.00311 -0.00080 -0.00115
O22 0.00921 -0.00354 -0.00705
O23 -0.00767 -0.00419 -0.01128
O24 -0.01127 0.01130 0.00061
O25 0.00567 -0.00221 0.00110
O26 0.00393 -0.01625 0.00541
O27 0.00611 -0.00951 0.00738
O28 -0.00185 0.00453 0.00312
Na1 0.00149 0.00049 0.00132
Cr1 -0.00220 0.00124 0.00444
Cr2 -0.14505 -0.25595 -0.15000
Cr3 -0.00093 -0.00098 -0.00701
Cr4 0.00316 0.00225 -0.00533
Cr5 0.00476 0.01319 0.01256
Cr6 0.00201 0.00116 0.00343
Cr7 0.00362 0.00709 -0.00260
Cr8 -0.00136 0.00973 -0.00936
Cu1 0.00775 -0.01173 0.00465

O6 moved by -0.00035 -0.00604 0.01373
Li1 -0.00101 0.00122 0.00190
Li2 -0.00143 -0.00045 -0.00240
Li3 0.00371 -0.00331 0.00312
Li4 0.00107 -0.00070 -0.00154
Li5 -0.00073 -0.00003 0.00026
Li6 -0.00042 -0.00010 0.00020
O1 -0.00797 -0.03236 -0.02074
O2 -0.00297 0.00120 -0.00233
O3 -0.00062 -0.00277 0.00453
O4 0.00144 0.00833 -0.00290
O5 0.01163 0.00716 0.00013
O6 -0.04667 -0.04114 -0.13188
O7 0.00921 0.01568 0.00919
O8 0.00390 -0.00247 -0.00191
O9 0.00509 0.00550 0.00564
O10 -0.00622 -0.00358 -0.00168
O11 0.00158 -0.01309 0.00700
O12 0.00281 0.00061 -0.00085
O13 0.00336 -0.00176 0.00309
O14 0.00005 0.00140 0.00931
O15 -0.00015 -0.00348 -0.00311
O16 -0.01078 0.01948 -0.01130
O17 -0.00477 -0.00342 0.00139
O18 -0.01378 -0.00016 -0.03295
O19 -0.00400 0.00312 0.00125
O20 -0.00264 -0.00346 -0.00387
O21 -0.00276 -0.00097 -0.00167
O22 0.00692 -0.00343 -0.00390
O23 0.00976 0.02030 0.01630
O24 0.00896 0.00178 0.00182
O25 -0.00889 -0.00941 0.01486
O26 0.00143 -0.00280 0.00055
O27 0.00498 -0.00656 0.00583
O28 -0.00025 0.00236 0.00167
Na1 0.00059 0.00149 0.00108
Cr1 0.00067 0.00343 -0.00268
Cr2 0.04098 0.02755 0.12414
Cr3 0.00004 0.00411 -0.00937
Cr4 -0.00410 0.00163 -0.00310
Cr5 -0.00013 0.00963 0.02070
Cr6 0.00210 -0.00466 0.00512
Cr7 -0.00101 -0.00014 -0.00859
Cr8 0.00183 0.00439 -0.00335
Cu1 -0.00080 -0.00018 0.01104

O6 moved by 0.00035 0.00604 -0.01373
Li1 -0.00009 -0.00069 0.00141
Li2 -0.00334 -0.00055 0.00055
Li3 0.00004 0.00157 -0.00356
Li4 -0.00078 -0.00032 0.00027
Li5 0.00074 0.00008 0.00087
Li6 0.00117 -0.00048 -0.00149
O1 -0.00798 -0.02994 -0.01896
O2 -0.00358 0.00406 -0.00454
O3 -0.00136 0.00034 -0.00693
O4 0.00150 0.00600 -0.00117
O5 0.00636 0.00694 -0.00091
O6 0.04435 0.03820 0.12245
O7 -0.01067 -0.01594 -0.00746
O8 0.00418 -0.00253 -0.00481
O9 0.00557 0.00773 0.00660
O10 -0.00043 -0.00304 -0.00027
O11 0.00188 -0.01329 0.00776
O12 -0.00232 0.00169 0.00340
O13 0.00393 -0.00396 0.00467
O14 -0.00083 0.01679 0.00211
O15 0.00053 -0.00600 -0.00528
O16 -0.00952 0.01682 -0.01006
O17 -0.00807 -0.00115 0.01044
O18 0.01631 0.00663 0.02918
O19 -0.00065 0.00336 0.00184
O20 -0.00308 -0.00266 -0.00339
O21 -0.00291 -0.00079 -0.00239
O22 0.00803 -0.00356 -0.00462
O23 -0.00119 -0.00011 -0.00105
O24 -0.00602 -0.00558 -0.00270
O25 0.01049 -0.00168 -0.00455
O26 -0.00230 0.00258 0.00027
O27 0.00351 -0.00410 0.00474
O28 -0.00187 0.00564 0.00320
Na1 0.00167 0.00123 0.00197
Cr1 -0.00390 0.00052 0.00874
Cr2 -0.04244 -0.02815 -0.11681
Cr3 -0.00366 -0.00433 -0.00225
Cr4 0.00028 0.00003 -0.00810
Cr5 0.00263 0.01182 0.01558
Cr6 -0.00046 -0.00314 0.00380
Cr7 0.00197 0.00431 -0.00533
Cr8 0.00080 -0.00645 -0.00740
Cu1 0.00153 0.00206 -0.00583

O7 moved by 0.01500 -0.00001 -0.00004
Li1 -0.00103 0.00019 0.00127
Li2 -0.00133 -0.00409 0.00227
Li3 0.00366 -0.00143 0.00020
Li4 0.00396 0.00409 0.00564
Li5 -0.00053 0.00021 0.00063
Li6 -0.00097 -0.00210 0.00053
O1 -0.00823 -0.03162 -0.02043
O2 -0.00325 0.00395 -0.00430
O3 -0.00076 -0.00098 -0.00205
O4 0.00139 0.00647 -0.00166
O5 0.01149 0.00707 0.00008
O6 -0.02835 -0.01480 0.00010
O7 -0.19222 0.03202 0.23185
O8 0.00448 -0.00279 -0.00443
O9 0.00603 0.00666 0.00561
O10 -0.00367 -0.00434 -0.00067
O11 0.00179 -0.01208 0.00698
O12 0.00507 0.00367 0.00277
O13 0.02142 -0.00171 0.00849
O14 -0.00166 0.01249 0.00786
O15 0.00048 -0.00701 -0.00577
O16 -0.01100 0.01896 -0.01095
O17 -0.00638 -0.00178 0.00526
O18 0.00005 0.02347 -0.01041
O19 -0.00506 0.00305 0.00043
O20 -0.00220 -0.00300 -0.00341
O21 -0.00279 -0.00101 -0.00179
O22 0.01111 -0.00341 -0.01737
O23 0.00314 0.00790 0.00586
O24 0.03423 -0.00455 -0.00919
O25 0.00122 -0.00543 0.00438
O26 -0.00128 0.00011 0.00243
O27 0.00336 -0.00537 0.00685
O28 0.00133 0.00409 0.00222
Na1 0.00066 0.00127 0.00144
Cr1 -0.00002 0.00290 0.00554
Cr2 0.18144 -0.03832 -0.21349
Cr3 -0.00134 -0.00021 -0.00352
Cr4 -0.02628 -0.00291 -0.01410
Cr5 0.00052 0.01032 0.02007
Cr6 -0.00018 -0.00288 0.00334
Cr7 -0.00270 0.00362 -0.00092
Cr8 0.00341 -0.00131 -0.00995
Cu1 0.00101 0.00062 0.00228

O7 moved by -0.01500 0.00001 0.00004
Li1 -0.00007 0.00036 0.00199
Li2 -0.00335 0.00323 -0.00420
Li3 0.00000 -0.00038 -0.00069
Li4 -0.00363 -0.00501 -0.00681
Li5 0.00050 -0.00013 0.00054
Li6 0.00173 0.00155 -0.00187
O1 -0.00771 -0.03068 -0.01928
O2 -0.00332 0.00136 -0.00262
O3 -0.00126 -0.00142 -0.00039
O4 0.00156 0.00790 -0.00241
O5 0.00651 0.00704 -0.00085
O6 0.02694 0.01251 -0.00814
O7 0.19177 -0.03397 -0.23905
O8 0.00362 -0.00223 -0.00234
O9 0.00465 0.00661 0.00667
O10 -0.00308 -0.00230 -0.00130
O11 0.00166 -0.01431 0.00780
O12 -0.00454 -0.00137 -0.00005
O13 -0.01377 -0.00378 -0.00076
O14 0.00087 0.00554 0.00371
O15 -0.00011 -0.00250 -0.00264
O16 -0.00932 0.01736 -0.01045
O17 -0.00643 -0.00283 0.00657
O18 0.00251 -0.01698 0.00665
O19 0.00037 0.00341 0.00266
O20 -0.00352 -0.00314 -0.00384
O21 -0.00288 -0.00076 -0.00227
O22 0.00380 -0.00357 0.00883
O23 0.00542 0.01220 0.00939
O24 -0.03195 0.00114 0.00869
O25 0.00057 -0.00568 0.00585
O26 0.00043 -0.00035 -0.00158
O27 0.00516 -0.00528 0.00371
O28 -0.00337 0.00381 0.00256
Na1 0.00159 0.00144 0.00164
Cr1 -0.00319 0.00103 0.00058
Cr2 -0.18474 0.03823 0.22797
Cr3 -0.00231 -0.00004 -0.00811
Cr4 0.02249 0.00467 0.00290
Cr5 0.00196 0.01110 0.01625
Cr6 0.00187 -0.00493 0.00558
Cr7 0.00366 0.00056 -0.01300
Cr8 -0.00075 -0.00079 -0.00071
Cu1 -0.00037 0.00136 0.00279

O7 moved by -0.00013 0.01500 0.00000
Li1 -0.00045 0.00066 0.00135
Li2 0.00032 0.00857 -0.00402
Li3 0.00129 -0.00124 -0.00073
Li4 -0.00097 0.00875 0.00532
Li5 -0.00059 -0.00041 0.00060
Li6 0.00124 0.00100 -0.00158
O1 -0.00854 -0.03253 -0.02134
O2 -0.00338 0.00367 -0.00429
O3 -0.00122 -0.00133 -0.00023
O4 0.00147 0.00802 -0.00223
O5 0.00920 0.00703 -0.00036
O6 -0.01370 -0.00028 0.01359
O7 0.03299 -0.10325 -0.08068
O8 0.00395 -0.00246 -0.00316
O9 0.00522 0.00689 0.00682
O10 -0.00471 -0.00320 -0.00141
O11 0.00169 -0.01373 0.00783
O12 -0.00262 0.00003 0.00256
O13 0.00693 -0.00334 0.00384
O14 -0.00044 0.02347 0.00903
O15 -0.00046 -0.00244 -0.00259
O16 -0.00799 0.01713 -0.00786
O17 -0.00650 -0.00269 0.00632
O18 0.01640 -0.02412 -0.01893
O19 -0.00202 0.00330 0.00181
O20 -0.00331 -0.00359 -0.00389
O21 -0.00296 -0.00071 -0.00181
O22 0.00731 -0.00506 -0.00354
O23 0.00437 0.01056 0.00798
O24 -0.01297 -0.00329 0.00277
O25 0.00054 -0.00598 0.00583
O26 -0.00032 -0.00129 0.00145
O27 0.00397 0.00706 0.00064
O28 -0.00090 0.00114 0.00071
Na1 0.00131 0.00097 0.00210
Cr1 -0.00122 -0.00002 0.00180
Cr2 -0.03686 0.09493 0.07846
Cr3 -0.00187 -0.00021 -0.00696
Cr4 0.00572 0.00797 -0.00417
Cr5 0.00050 0.01380 0.01745
Cr6 0.00248 -0.00486 0.00511
Cr7 0.00078 0.00217 -0.00817
Cr8 0.00496 -0.01156 -0.00556
Cu1 0.00139 0.00042 0.00016

O7 moved by 0.00013 -0.01500 0.00000
Li1 -0.00065 -0.00014 0.00193
Li2 -0.00473 -0.00914 0.00173
Li3 0.00240 -0.00054 0.00030
Li4 0.00136 -0.01026 -0.00733
Li5 0.00060 0.00049 0.00056
Li6 -0.00046 -0.00157 0.00023
O1 -0.00742 -0.02980 -0.01841
O2 -0.00318 0.00165 -0.00262
O3 -0.00078 -0.00107 -0.00225
O4 0.00146 0.00629 -0.00182
O5 0.00878 0.00708 -0.00042
O6 0.01163 -0.00258 -0.02116
O7 -0.03583 0.10542 0.08563
O8 0.00415 -0.00256 -0.00362
O9 0.00546 0.00638 0.00546
O10 -0.00192 -0.00342 -0.00054
O11 0.00177 -0.01265 0.00695
O12 0.00311 0.00227 0.00005
O13 0.00045 -0.00238 0.00391
O14 -0.00028 -0.00510 0.00254
O15 0.00084 -0.00711 -0.00585
O16 -0.01237 0.01921 -0.01358
O17 -0.00631 -0.00191 0.00552
O18 -0.01400 0.03058 0.01556
O19 -0.00267 0.00317 0.00128
O20 -0.00241 -0.00254 -0.00336
O21 -0.00271 -0.00106 -0.00225
O22 0.00767 -0.00194 -0.00506
O23 0.00417 0.00951 0.00724
O24 0.01593 -0.00046 -0.00355
O25 0.00124 -0.00514 0.00439
O26 -0.00056 0.00104 -0.00051
O27 0.00447 -0.01806 0.00999
O28 -0.00121 0.00686 0.00415
Na1 0.00096 0.00174 0.00097
Cr1 -0.00200 0.00397 0.00437
Cr2 0.03619 -0.09761 -0.07543
Cr3 -0.00178 -0.00006 -0.00464
Cr4 -0.00956 -0.00633 -0.00708
Cr5 0.00204 0.00762 0.01894
Cr6 -0.00086 -0.00291 0.00379
Cr7 0.00016 0.00203 -0.00567
Cr8 -0.00241 0.00944 -0.00525
Cu1 -0.00072 0.00159 0.00488

O7 moved by -0.00035 -0.00604 0.01373
Li1 0.00001 0.00079 0.00153
Li2 0.00284 0.00441 -0.00296
Li3 -0.00101 -0.00121 -0.00217
Li4 0.00100 -0.00742 -0.00462
Li5 -0.00053 -0.00148 0.00011
Li6 0.00218 0.00339 -0.00243
O1 -0.00557 -0.02790 -0.01553
O2 -0.00323 -0.00017 -0.00161
O3 -0.00143 -0.00153 0.00007
O4 0.00164 0.00803 -0.00238
O5 0.00765 0.00708 -0.00077
O6 0.01913 0.01779 0.00604
O7 0.21193 -0.03673 -0.41648
O8 0.00331 -0.00174 -0.00043
O9 0.00421 0.00613 0.00684
O10 -0.00496 -0.00324 -0.00162
O11 0.00170 -0.01606 0.00837
O12 0.00273 0.00114 -0.00263
O13 -0.00867 -0.00090 -0.00165
O14 -0.00020 -0.00583 0.00027
O15 -0.00066 -0.00126 -0.00199
O16 -0.00500 0.01523 -0.00375
O17 -0.00703 -0.00402 0.00849
O18 -0.01437 -0.01570 0.02481
O19 0.00326 0.00325 0.00369
O20 -0.00359 -0.00342 -0.00384
O21 -0.00251 -0.00084 -0.00251
O22 -0.00485 -0.00266 0.02388
O23 0.00724 0.01469 0.01113
O24 -0.01938 0.00042 -0.02001
O25 -0.00095 -0.00583 0.00679
O26 0.00184 0.00027 -0.00487
O27 0.00373 -0.00136 0.00189
O28 -0.00240 0.00321 0.00151
Na1 0.00067 0.00221 0.00153
Cr1 -0.00464 0.00119 -0.00144
Cr2 -0.19578 0.03522 0.38552
Cr3 -0.00357 0.00013 -0.01012
Cr4 0.01067 0.00143 0.00492
Cr5 -0.00139 0.01238 0.00856
Cr6 0.00175 -0.00478 0.00579
Cr7 0.00487 -0.00035 -0.01939
Cr8 0.00088 0.00379 0.00701
Cu1 -0.00153 0.00220 0.00445

O7 moved by 0.00035 0.00604 -0.01373
Li1 -0.00111 -0.00026 0.00178
Li2 -0.00709 -0.00451 0.00046
Li3 0.00464 -0.00056 0.00173
Li4 -0.00070 0.00613 0.00304
Li5 0.00052 0.00153 0.00101
Li6 -0.00139 -0.00389 0.00110
O1 -0.01040 -0.03442 -0.02420
O2 -0.00333 0.00548 -0.00529
O3 -0.00059 -0.00088 -0.00255
O4 0.00131 0.00632 -0.00170
O5 0.01037 0.00702 0.00001
O6 -0.02049 -0.01990 -0.01378
O7 -0.19958 0.02962 0.39990
O8 0.00477 -0.00326 -0.00630
O9 0.00644 0.00715 0.00546
O10 -0.00178 -0.00336 -0.00035
O11 0.00176 -0.01029 0.00637
O12 -0.00231 0.00114 0.00523
O13 0.01582 -0.00484 0.00941
O14 -0.00057 0.02387 0.01134
O15 0.00103 -0.00821 -0.00639
O16 -0.01530 0.02105 -0.01757
O17 -0.00572 -0.00063 0.00324
O18 0.01622 0.02191 -0.02758
O19 -0.00789 0.00322 -0.00058
O20 -0.00214 -0.00272 -0.00344
O21 -0.00316 -0.00092 -0.00156
O22 0.01994 -0.00435 -0.03272
O23 0.00133 0.00537 0.00409
O24 0.02179 -0.00405 0.01857
O25 0.00270 -0.00529 0.00344
O26 -0.00267 -0.00053 0.00569
O27 0.00476 -0.00906 0.00860
O28 0.00026 0.00474 0.00332
Na1 0.00160 0.00050 0.00153
Cr1 0.00138 0.00270 0.00754
Cr2 0.17992 -0.03017 -0.36069
Cr3 -0.00009 -0.00042 -0.00155
Cr4 -0.01412 0.00037 -0.01613
Cr5 0.00384 0.00908 0.02777
Cr6 -0.00005 -0.00305 0.00317
Cr7 -0.00391 0.00452 0.00549
Cr8 0.00179 -0.00601 -0.01756
Cu1 0.00216 -0.00018 0.00066

O8 moved by 0.01500 -0.00001 -0.00004
Li1 0.00155 -0.00016 0.00250
Li2 -0.00289 -0.00084 -0.00089
Li3 0.00139 -0.00105 -0.00044
Li4 -0.00033 -0.00027 -0.00074
Li5 0.00381 0.00516 0.00786
Li6 -0.00012 0.00132 0.00084
O1 -0.00846 -0.03039 -0.01851
O2 0.00697 0.00314 -0.00042
O3 0.00828 0.00162 0.00078
O4 0.00163 0.00845 -0.00269
O5 0.00870 0.00593 0.00016
O6 -0.00075 -0.00083 -0.00390
O7 -0.00016 -0.00001 0.00003
O8 -0.19128 0.04047 0.23852
O9 -0.02192 -0.01128 0.01137
O10 -0.00074 -0.00338 -0.00034
O11 0.00173 -0.01377 0.00756
O12 0.00048 0.00142 0.00007
O13 0.00371 -0.00203 0.00333
O14 -0.00054 0.00871 0.00544
O15 0.00385 -0.00334 -0.00301
O16 -0.01085 0.02152 -0.00876
O17 -0.00639 -0.00239 0.00714
O18 0.00171 0.00383 -0.00287
O19 0.03451 -0.00219 -0.00742
O20 -0.00410 -0.00537 -0.00592
O21 -0.00028 -0.00073 -0.01115
O22 0.00744 -0.00360 -0.00375
O23 0.00476 0.00994 0.00760
O24 -0.00056 -0.00191 -0.00134
O25 -0.00350 0.01246 -0.00132
O26 -0.00003 -0.00052 0.00013
O27 0.00375 -0.00471 0.00555
O28 -0.00071 0.00175 0.00079
Na1 0.00261 0.00146 0.00062
Cr1 -0.03103 -0.00331 -0.00502
Cr2 -0.00099 -0.00150 0.00506
Cr3 0.19044 -0.04789 -0.23854
Cr4 -0.00103 0.00211 -0.00315
Cr5 0.00249 0.01194 0.01482
Cr6 -0.00234 -0.00252 0.00992
Cr7 -0.00063 0.00320 -0.00811
Cr8 0.00010 -0.00136 -0.00436
Cu1 -0.00026 0.00090 0.00253

O8 moved by -0.01500 0.00001 0.00004
Li1 -0.00266 0.00071 0.00081
Li2 -0.00188 -0.00019 -0.00092
Li3 0.00228 -0.00075 0.00001
Li4 0.00064 -0.00072 -0.00050
Li5 -0.00388 -0.00517 -0.00680
Li6 0.00089 -0.00188 -0.00216
O1 -0.00750 -0.03190 -0.02119
O2 -0.01374 0.00200 -0.00646
O3 -0.01037 -0.00403 -0.00346
O4 0.00132 0.00589 -0.00138
O5 0.00931 0.00818 -0.00094
O6 -0.00107 -0.00190 -0.00407
O7 -0.00102 0.00019 0.00170
O8 0.19828 -0.04313 -0.23576
O9 0.03222 0.02423 0.00117
O10 -0.00599 -0.00325 -0.00163
O11 0.00173 -0.01265 0.00722
O12 0.00004 0.00086 0.00248
O13 0.00361 -0.00368 0.00443
O14 -0.00023 0.00939 0.00613
O15 -0.00360 -0.00607 -0.00535
O16 -0.00948 0.01472 -0.01259
O17 -0.00642 -0.00222 0.00470
O18 0.00077 0.00280 -0.00090
O19 -0.03854 0.00842 0.01009
O20 -0.00163 -0.00076 -0.00135
O21 -0.00535 -0.00103 0.00705
O22 0.00753 -0.00339 -0.00483
O23 0.00381 0.01016 0.00764
O24 0.00341 -0.00177 0.00042
O25 0.00525 -0.02337 0.01156
O26 -0.00082 0.00027 0.00074
O27 0.00475 -0.00600 0.00504
O28 -0.00141 0.00623 0.00407
Na1 -0.00033 0.00121 0.00249
Cr1 0.02792 0.00718 0.01115
Cr2 -0.00120 0.00024 0.00078
Cr3 -0.19285 0.04592 0.21769
Cr4 -0.00274 -0.00041 -0.00804
Cr5 -0.00004 0.00955 0.02145
Cr6 0.00400 -0.00528 -0.00097
Cr7 0.00158 0.00099 -0.00579
Cr8 0.00255 -0.00074 -0.00633
Cu1 0.00086 0.00112 0.00257

O8 moved by -0.00013 0.01500 0.00000
Li1 -0.00098 0.00017 0.00156
Li2 -0.00226 -0.00060 -0.00087
Li3 0.00203 -0.00069 -0.00008
Li4 -0.00007 -0.00097 -0.00091
Li5 -0.00076 0.00939 0.00886
Li6 0.00052 -0.00113 -0.00075
O1 -0.00861 -0.02361 -0.01702
O2 -0.00142 0.00179 -0.00297
O3 -0.00360 -0.00223 -0.00111
O4 0.00143 0.00678 -0.00183
O5 0.00693 0.00728 -0.00073
O6 -0.00097 -0.00140 -0.00396
O7 -0.00087 0.00014 0.00172
O8 0.04780 -0.12597 -0.10418
O9 -0.00977 0.00651 0.02575
O10 -0.00382 -0.00332 -0.00114
O11 0.00164 -0.01280 0.00725
O12 0.00017 0.00106 0.00178
O13 0.00354 -0.00228 0.00335
O14 -0.00056 0.00837 0.00520
O15 -0.00076 -0.00681 -0.00562
O16 -0.00779 0.03916 -0.01603
O17 -0.00599 -0.00227 0.00431
O18 0.00100 0.00315 -0.00160
O19 -0.01411 0.00129 0.00335
O20 -0.00255 -0.00259 -0.00330
O21 -0.00333 -0.00193 -0.00060
O22 0.00753 -0.00327 -0.00427
O23 0.00399 0.00966 0.00731
O24 0.00255 -0.00174 -0.00016
O25 0.01671 -0.02852 -0.01094
O26 -0.00073 0.00028 0.00031
O27 0.00659 -0.00677 0.00804
O28 -0.00181 0.00641 0.00426
Na1 0.00528 0.01748 -0.00869
Cr1 0.00486 0.00800 0.00493
Cr2 -0.00139 -0.00019 0.00195
Cr3 -0.04869 0.10546 0.08708
Cr4 -0.00188 -0.00139 -0.00673
Cr5 0.00559 -0.00018 0.02191
Cr6 0.00159 -0.00400 0.00320
Cr7 0.00235 0.00112 -0.00603
Cr8 0.00074 0.00156 -0.00644
Cu1 -0.00012 -0.00041 0.00385

O8 moved by 0.00013 -0.01500 0.00000
Li1 -0.00015 0.00035 0.00169
Li2 -0.00252 -0.00045 -0.00092
Li3 0.00164 -0.00108 -0.00038
Li4 0.00035 0.00000 -0.00032
Li5 0.00073 -0.00893 -0.00691
Li6 0.00026 0.00054 -0.00060
O1 -0.00735 -0.03875 -0.02269
O2 -0.00520 0.00353 -0.00395
O3 0.00162 -0.00018 -0.00137
O4 0.00151 0.00755 -0.00223
O5 0.01094 0.00683 -0.00006
O6 -0.00084 -0.00134 -0.00400
O7 -0.00030 0.00004 0.00001
O8 -0.03857 0.11902 0.09467
O9 0.02074 0.00696 -0.01401
O10 -0.00289 -0.00331 -0.00082
O11 0.00182 -0.01355 0.00751
O12 0.00034 0.00122 0.00083
O13 0.00377 -0.00343 0.00440
O14 -0.00018 0.00972 0.00638
O15 0.00111 -0.00274 -0.00282
O16 -0.01235 -0.00242 -0.00540
O17 -0.00680 -0.00231 0.00747
O18 0.00148 0.00347 -0.00215
O19 0.00921 0.00526 -0.00039
O20 -0.00316 -0.00352 -0.00394
O21 -0.00236 0.00017 -0.00344
O22 0.00744 -0.00372 -0.00430
O23 0.00457 0.01042 0.00792
O24 0.00029 -0.00195 -0.00075
O25 -0.01488 0.01760 0.02081
O26 -0.00012 -0.00052 0.00055
O27 0.00196 -0.00396 0.00257
O28 -0.00033 0.00161 0.00062
Na1 -0.00336 -0.01563 0.01262
Cr1 -0.00797 -0.00400 0.00127
Cr2 -0.00080 -0.00106 0.00386
Cr3 0.04387 -0.10419 -0.09656
Cr4 -0.00187 0.00308 -0.00450
Cr5 -0.00297 0.02165 0.01449
Cr6 0.00009 -0.00382 0.00569
Cr7 -0.00133 0.00302 -0.00783
Cr8 0.00186 -0.00363 -0.00428
Cu1 0.00072 0.00242 0.00127

O8 moved by -0.00035 -0.00604 0.01373
Li1 -0.00401 -0.00061 -0.00141
Li2 -0.00256 0.00023 -0.00062
Li3 0.00222 0.00001 -0.00110
Li4 -0.00060 -0.00160 -0.00043
Li5 0.00031 -0.00483 -0.00056
Li6 0.00125 -0.00429 -0.00381
O1 -0.00769 -0.03830 -0.02380
O2 -0.01239 0.00535 -0.00844
O3 0.00218 -0.00138 -0.00414
O4 0.00111 0.00333 -0.00006
O5 0.00556 0.00731 -0.00149
O6 -0.00175 -0.00133 -0.00257
O7 -0.00143 0.00027 0.00353
O8 0.20144 -0.03938 -0.39929
O9 0.02470 0.03708 0.01856
O10 -0.00671 -0.00279 -0.00215
O11 0.00177 -0.01212 0.00732
O12 -0.00035 0.00074 0.00366
O13 0.00356 -0.00473 0.00510
O14 0.00091 0.01023 0.00678
O15 -0.00190 -0.00746 -0.00660
O16 -0.01143 0.02043 -0.01539
O17 -0.00534 -0.00187 0.00224
O18 0.00034 0.00304 -0.00036
O19 -0.03066 0.00679 -0.01873
O20 -0.00028 0.00184 0.00091
O21 -0.01175 -0.00052 0.01902
O22 0.00789 -0.00345 -0.00493
O23 0.00407 0.00956 0.00793
O24 0.00555 -0.00242 0.00136
O25 -0.01107 -0.01893 0.03150
O26 -0.00155 0.00102 0.00190
O27 0.01047 -0.00743 0.01196
O28 -0.00219 0.00793 0.00502
Na1 -0.00065 -0.00739 0.01009
Cr1 0.01470 0.00377 0.01511
Cr2 -0.00233 0.00065 -0.00209
Cr3 -0.18132 0.03226 0.34954
Cr4 -0.00347 -0.00078 -0.01033
Cr5 0.00370 0.01210 0.02846
Cr6 0.00672 -0.00584 -0.00712
Cr7 0.00249 0.00100 -0.00545
Cr8 -0.00022 0.00219 -0.01152
Cu1 0.00070 0.00031 0.00240

O8 moved by 0.00035 0.00604 -0.01373
Li1 0.00296 0.00113 0.00470
Li2 -0.00222 -0.00127 -0.00116
Li3 0.00145 -0.00179 0.00063
Li4 0.00089 0.00062 -0.00078
Li5 -0.00030 0.00530 0.00213
Li6 -0.00050 0.00378 0.00250
O1 -0.00826 -0.02404 -0.01596
O2 0.00589 -0.00004 0.00154
O3 -0.00409 -0.00100 0.00161
O4 0.00183 0.01097 -0.00398
O5 0.01250 0.00678 0.00073
O6 -0.00004 -0.00142 -0.00543
O7 0.00026 -0.00010 -0.00183
O8 -0.20618 0.04259 0.40876
O9 -0.01456 -0.02444 -0.00630
O10 -0.00003 -0.00382 0.00018
O11 0.00168 -0.01430 0.00747
O12 0.00086 0.00154 -0.00110
O13 0.00375 -0.00098 0.00266
O14 -0.00165 0.00787 0.00480
O15 0.00230 -0.00201 -0.00179
O16 -0.00889 0.01556 -0.00589
O17 -0.00748 -0.00277 0.00963
O18 0.00215 0.00361 -0.00343
O19 0.02656 -0.00033 0.02240
O20 -0.00543 -0.00795 -0.00816
O21 0.00601 -0.00124 -0.02288
O22 0.00708 -0.00355 -0.00364
O23 0.00450 0.01054 0.00732
O24 -0.00271 -0.00128 -0.00229
O25 0.01350 0.00824 -0.02235
O26 0.00069 -0.00127 -0.00098
O27 -0.00194 -0.00325 -0.00139
O28 0.00006 0.00004 -0.00019
Na1 0.00243 0.00869 -0.00608
Cr1 -0.01826 0.00005 -0.00893
Cr2 0.00012 -0.00190 0.00798
Cr3 0.19057 -0.03926 -0.37848
Cr4 -0.00028 0.00251 -0.00084
Cr5 -0.00127 0.00954 0.00775
Cr6 -0.00504 -0.00196 0.01604
Cr7 -0.00160 0.00323 -0.00849
Cr8 0.00286 -0.00429 0.00080
Cu1 -0.00018 0.00166 0.00272

O9 moved by 0.01500 -0.00001 -0.00004
Li1 0.01394 0.00067 0.00705
Li2 -0.00289 -0.00019 -0.00107
Li3 0.00085 -0.00076 0.00003
Li4 0.00001 -0.00091 -0.00066
Li5 0.00023 -0.00152 -0.00188
Li6 0.00770 -0.00508 -0.00525
O1 -0.00952 -0.03010 -0.01966
O2 -0.00341 0.00188 -0.00264
O3 0.01366 -0.00497 -0.01201
O4 0.00151 0.00851 -0.00302
O5 0.00710 0.00790 -0.00098
O6 -0.00059 -0.00083 -0.00400
O7 0.00010 -0.00003 -0.00039
O8 -0.02310 -0.01821 0.01061
O9 -0.18322 -0.17526 -0.11599
O10 0.00062 -0.00346 0.00016
O11 0.00523 -0.00728 0.00447
O12 0.00036 -0.00122 0.00836
O13 0.00414 -0.00372 0.00463
O14 -0.00025 0.00907 0.00615
O15 0.00111 -0.00460 -0.00424
O16 -0.01041 0.02047 -0.01105
O17 -0.00695 -0.00230 0.00586
O18 0.00330 0.00491 -0.00765
O19 0.03138 0.01662 0.01865
O20 -0.00105 0.00599 0.00535
O21 -0.00431 -0.00077 0.00105
O22 0.00809 -0.00381 -0.00524
O23 0.00469 0.01134 0.00819
O24 -0.00226 -0.00233 -0.00145
O25 -0.00166 0.00687 -0.00996
O26 -0.00027 -0.00016 0.00033
O27 0.00446 -0.00555 0.00583
O28 -0.00132 0.00484 0.00314
Na1 0.00187 0.00295 0.00207
Cr1 -0.01988 -0.00109 0.00964
Cr2 -0.00001 -0.00291 0.00587
Cr3 0.15747 0.18007 0.09835
Cr4 0.00214 0.00286 -0.01057
Cr5 0.00471 0.00459 0.01929
Cr6 -0.00178 -0.00775 0.00000
Cr7 -0.00050 -0.00359 -0.00389
Cr8 -0.00093 -0.00145 -0.00619
Cu1 -0.00034 0.00026 0.00269

O9 moved by -0.01500 0.00001 0.00004
Li1 -0.01721 -0.00035 -0.00491
Li2 -0.00187 -0.00084 -0.00074
Li3 0.00282 -0.00104 -0.00046
Li4 0.00029 -0.00009 -0.00059
Li5 -0.00025 0.00160 0.00304
Li6 -0.00692 0.00426 0.00370
O1 -0.00644 -0.03217 -0.02010
O2 -0.00314 0.00335 -0.00421
O3 -0.01584 0.00270 0.00955
O4 0.00143 0.00582 -0.00104
O5 0.01092 0.00621 0.00021
O6 -0.00122 -0.00192 -0.00398
O7 -0.00128 0.00021 0.00212
O8 0.03099 0.01286 -0.01717
O9 0.19679 0.18339 0.12624
O10 -0.00735 -0.00317 -0.00213
O11 -0.00183 -0.01922 0.01034
O12 0.00017 0.00352 -0.00586
O13 0.00318 -0.00198 0.00312
O14 -0.00051 0.00905 0.00546
O15 -0.00073 -0.00482 -0.00411
O16 -0.00993 0.01584 -0.01034
O17 -0.00585 -0.00233 0.00596
O18 -0.00082 0.00169 0.00384
O19 -0.03531 -0.00988 -0.01511
O20 -0.00459 -0.01205 -0.01254
O21 -0.00136 -0.00100 -0.00510
O22 0.00688 -0.00318 -0.00334
O23 0.00385 0.00873 0.00703
O24 0.00514 -0.00135 0.00054
O25 0.00346 -0.01804 0.02014
O26 -0.00058 -0.00006 0.00053
O27 0.00405 -0.00518 0.00476
O28 -0.00080 0.00313 0.00170
Na1 0.00037 -0.00024 0.00099
Cr1 0.01652 0.00503 -0.00359
Cr2 -0.00217 0.00171 -0.00007
Cr3 -0.16211 -0.17475 -0.10716
Cr4 -0.00595 -0.00117 -0.00060
Cr5 -0.00224 0.01683 0.01705
Cr6 0.00345 -0.00007 0.00891
Cr7 0.00145 0.00786 -0.01003
Cr8 0.00355 -0.00065 -0.00455
Cu1 0.00094 0.00174 0.00244

O9 moved by -0.00013 0.01500 0.00000
Li1 -0.01048 0.00251 -0.00285
Li2 -0.00233 0.00031 -0.00123
Li3 0.00168 -0.00182 0.00101
Li4 0.00064 -0.00165 -0.00092
Li5 0.00031 -0.00308 -0.00358
Li6 0.00532 -0.00514 -0.00807
O1 -0.01034 -0.02087 -0.02275
O2 -0.00250 0.00009 -0.00242
O3 -0.00219 -0.00176 -0.00442
O4 0.00169 0.01073 -0.00453
O5 0.01131 0.00870 -0.00061
O6 -0.00149 -0.00263 -0.00577
O7 -0.00058 0.00035 0.00045
O8 -0.01368 -0.00286 0.02980
O9 -0.18023 -0.38381 -0.20739
O10 0.00365 -0.00359 0.00118
O11 0.00475 -0.00800 0.00414
O12 0.00010 -0.00026 0.00390
O13 0.00395 -0.00324 0.00430
O14 -0.00037 0.00892 0.00637
O15 0.00046 -0.00317 -0.00348
O16 -0.01126 0.02447 -0.01289
O17 -0.00835 0.00818 0.00311
O18 -0.00185 -0.00430 0.00448
O19 0.02438 -0.01394 0.00317
O20 0.00645 0.01367 0.01583
O21 -0.00557 -0.00086 0.00365
O22 0.00739 -0.00377 -0.00497
O23 0.00527 0.01244 0.00847
O24 -0.00053 -0.00176 -0.00099
O25 0.01163 0.02315 -0.00027
O26 -0.00151 -0.00053 0.00324
O27 0.00479 -0.00529 0.00658
O28 -0.00097 0.00418 0.00284
Na1 0.00111 0.00430 0.00197
Cr1 -0.01247 -0.00071 0.00231
Cr2 0.00137 0.00532 0.00157
Cr3 0.17730 0.36753 0.18047
Cr4 -0.00010 0.00245 -0.00805
Cr5 0.00134 -0.00775 0.02261
Cr6 -0.00439 -0.01208 -0.00385
Cr7 -0.00264 -0.00429 -0.00460
Cr8 -0.00165 -0.00173 -0.00880
Cu1 0.00057 0.00158 0.00099

O9 moved by 0.00013 -0.01500 0.00000
Li1 0.00927 -0.00210 0.00612
Li2 -0.00245 -0.00135 -0.00058
Li3 0.00198 0.00007 -0.00145
Li4 -0.00037 0.00066 -0.00034
Li5 -0.00030 0.00310 0.00467
Li6 -0.00420 0.00408 0.00630
O1 -0.00557 -0.04139 -0.01688
O2 -0.00408 0.00521 -0.00446
O3 0.00036 -0.00069 0.00176
O4 0.00124 0.00358 0.00048
O5 0.00659 0.00539 -0.00017
O6 -0.00034 -0.00009 -0.00219
O7 -0.00061 -0.00016 0.00132
O8 0.02122 -0.00237 -0.03597
O9 0.17681 0.37993 0.20520
O10 -0.01037 -0.00303 -0.00315
O11 -0.00128 -0.01835 0.01060
O12 0.00041 0.00251 -0.00118
O13 0.00338 -0.00249 0.00348
O14 -0.00037 0.00917 0.00522
O15 -0.00009 -0.00633 -0.00492
O16 -0.00908 0.01184 -0.00848
O17 -0.00433 -0.01296 0.00869
O18 0.00421 0.01081 -0.00803
O19 -0.02852 0.01989 -0.00019
O20 -0.01218 -0.01975 -0.02318
O21 -0.00010 -0.00090 -0.00770
O22 0.00758 -0.00322 -0.00358
O23 0.00332 0.00766 0.00676
O24 0.00333 -0.00193 0.00007
O25 -0.00929 -0.03304 0.01023
O26 0.00066 0.00026 -0.00233
O27 0.00374 -0.00543 0.00403
O28 -0.00117 0.00384 0.00204
Na1 0.00116 -0.00156 0.00111
Cr1 0.00897 0.00451 0.00389
Cr2 -0.00349 -0.00645 0.00413
Cr3 -0.16747 -0.35012 -0.17738
Cr4 -0.00361 -0.00071 -0.00330
Cr5 0.00116 0.02920 0.01365
Cr6 0.00603 0.00423 0.01271
Cr7 0.00363 0.00843 -0.00928
Cr8 0.00426 -0.00035 -0.00195
Cu1 -0.00005 0.00040 0.00417

O9 moved by -0.00035 -0.00604 0.01373
Li1 0.00428 -0.00124 0.00660
Li2 -0.00270 -0.00046 -0.00158
Li3 0.00127 -0.00042 0.00034
Li4 -0.00021 -0.00048 -0.00129
Li5 0.00043 0.00013 -0.00067
Li6 0.00077 -0.00273 0.00186
O1 -0.00666 -0.04026 -0.01648
O2 -0.00338 0.00346 -0.00343
O3 0.00233 -0.00136 -0.00457
O4 0.00165 0.00818 -0.00293
O5 0.00677 0.00678 -0.00070
O6 -0.00182 -0.00147 -0.00403
O7 -0.00109 0.00060 0.00201
O8 0.01663 0.01649 0.00357
O9 -0.02848 -0.02351 -0.09683
O10 -0.00064 -0.00339 -0.00025
O11 0.00163 -0.01236 0.00642
O12 0.00125 -0.00066 0.00721
O13 0.00416 -0.00382 0.00491
O14 -0.00020 0.00896 0.00603
O15 0.00061 -0.00493 -0.00400
O16 -0.00955 0.01755 -0.01050
O17 -0.00467 -0.00306 0.00396
O18 -0.00513 -0.00216 0.00732
O19 0.00749 0.00765 0.00330
O20 0.00081 0.00589 0.00278
O21 -0.00363 -0.00083 -0.00076
O22 0.00749 -0.00355 -0.00399
O23 0.00450 0.00978 0.00728
O24 -0.00041 -0.00186 -0.00058
O25 -0.01307 -0.01810 -0.02391
O26 -0.00044 -0.00039 0.00084
O27 0.00421 -0.00537 0.00563
O28 -0.00126 0.00452 0.00313
Na1 0.00184 0.00137 -0.00110
Cr1 -0.00549 0.00088 0.00491
Cr2 0.00175 0.00422 -0.00151
Cr3 0.01518 0.01932 0.09811
Cr4 0.00041 0.00288 -0.01088
Cr5 0.00182 0.01631 0.02192
Cr6 -0.00098 -0.00610 0.00228
Cr7 0.00167 0.00174 -0.00605
Cr8 -0.00002 -0.00165 -0.00606
Cu1 0.00087 0.00344 0.00169

O9 moved by 0.00035 0.00604 -0.01373
Li1 -0.00541 0.00172 -0.00322
Li2 -0.00208 -0.00059 -0.00020
Li3 0.00240 -0.00138 -0.00080
Li4 0.00048 -0.00049 0.00007
Li5 -0.00043 -0.00004 0.00185
Li6 -0.00002 0.00217 -0.00314
O1 -0.00922 -0.02226 -0.02309
O2 -0.00318 0.00185 -0.00347
O3 -0.00433 -0.00105 0.00213
O4 0.00129 0.00615 -0.00113
O5 0.01117 0.00732 -0.00008
O6 0.00004 -0.00128 -0.00393
O7 -0.00008 -0.00043 -0.00031
O8 -0.00830 -0.02099 -0.01035
O9 0.04053 0.03873 0.11123
O10 -0.00610 -0.00323 -0.00172
O11 0.00182 -0.01404 0.00836
O12 -0.00079 0.00298 -0.00475
O13 0.00314 -0.00185 0.00282
O14 -0.00055 0.00915 0.00555
O15 -0.00024 -0.00458 -0.00441
O16 -0.01077 0.01873 -0.01088
O17 -0.00811 -0.00158 0.00786
O18 0.00776 0.00883 -0.01122
O19 -0.01226 -0.00108 -0.00026
O20 -0.00658 -0.01214 -0.01007
O21 -0.00202 -0.00094 -0.00334
O22 0.00748 -0.00344 -0.00458
O23 0.00407 0.01030 0.00796
O24 0.00327 -0.00183 -0.00033
O25 0.01496 0.00742 0.03421
O26 -0.00041 0.00015 0.00002
O27 0.00431 -0.00534 0.00495
O28 -0.00086 0.00345 0.00171
Na1 0.00043 0.00132 0.00417
Cr1 0.00231 0.00308 0.00120
Cr2 -0.00397 -0.00552 0.00738
Cr3 -0.02059 -0.02217 -0.11206
Cr4 -0.00420 -0.00121 -0.00023
Cr5 0.00069 0.00518 0.01447
Cr6 0.00267 -0.00168 0.00669
Cr7 -0.00070 0.00245 -0.00785
Cr8 0.00264 -0.00044 -0.00463
Cu1 -0.00030 -0.00144 0.00344

O10 moved by 0.01500 -0.00001 -0.00004
Li1 0.00393 -0.00725 -0.00683
Li2 0.00312 -0.00572 -0.00369
Li3 0.00924 0.00678 -0.00615
Li4 0.00419 0.00427 -0.00616
Li5 -0.01307 -0.00508 0.00427
Li6 -0.01399 0.00072 -0.00174
O1 -0.00695 -0.03206 -0.02067
O2 -0.00681 0.00300 -0.00414
O3 -0.00317 -0.00183 0.00295
O4 -0.01004 -0.03869 0.02180
O5 0.01286 0.00769 0.00164
O6 -0.00326 -0.00232 -0.00761
O7 -0.00086 -0.00133 -0.00147
O8 0.00667 -0.00296 -0.00723
O9 0.00934 0.01370 0.01234
O10 -0.52299 0.00630 -0.12175
O11 -0.00146 -0.01756 0.01322
O12 0.00027 0.00191 -0.00298
O13 0.00151 -0.00456 0.00164
O14 -0.00896 0.04109 0.02601
O15 -0.00231 -0.00330 -0.00156
O16 -0.00871 0.01639 -0.00873
O17 -0.00446 -0.00301 0.00574
O18 0.00401 0.00145 -0.00376
O19 -0.00320 0.00251 0.00214
O20 0.02850 0.03063 0.03482
O21 0.04260 -0.00879 -0.04475
O22 0.00610 -0.00291 -0.00170
O23 0.00083 0.01109 0.00971
O24 0.01748 -0.00257 0.00168
O25 0.00035 -0.00809 0.00622
O26 0.03545 0.00383 -0.03109
O27 0.03562 -0.02865 0.03317
O28 0.00104 0.01186 0.00225
Na1 -0.00268 0.00633 0.00731
Cr1 0.00360 0.00037 -0.00105
Cr2 -0.01070 0.00420 0.00669
Cr3 -0.00464 -0.00285 -0.00814
Cr4 -0.01082 -0.00456 -0.00235
Cr5 -0.00229 0.01168 0.01586
Cr6 0.20983 -0.07120 0.05581
Cr7 0.00324 0.00511 -0.01557
Cr8 0.20183 0.05922 0.03970
Cu1 -0.00024 0.00514 0.00416

O10 moved by -0.01500 0.00001 0.00004
Li1 -0.00488 0.00776 0.01013
Li2 -0.00798 0.00477 0.00196
Li3 -0.00550 -0.00850 0.00564
Li4 -0.00407 -0.00525 0.00490
Li5 0.01318 0.00502 -0.00300
Li6 0.01465 -0.00138 0.00031
O1 -0.00901 -0.03029 -0.01909
O2 0.00025 0.00235 -0.00281
O3 0.00113 -0.00058 -0.00540
O4 0.01200 0.05162 -0.02516
O5 0.00502 0.00642 -0.00242
O6 0.00148 -0.00041 -0.00032
O7 -0.00025 0.00146 0.00323
O8 0.00144 -0.00207 0.00033
O9 0.00134 -0.00038 -0.00001
O10 0.51698 0.00290 0.11928
O11 0.00490 -0.00872 0.00137
O12 0.00015 0.00030 0.00557
O13 0.00581 -0.00117 0.00611
O14 0.00912 -0.02435 -0.01523
O15 0.00271 -0.00609 -0.00667
O16 -0.01163 0.01998 -0.01272
O17 -0.00835 -0.00161 0.00616
O18 -0.00146 0.00517 0.00002
O19 -0.00139 0.00397 0.00095
O20 -0.03349 -0.03583 -0.04102
O21 -0.04714 0.00677 0.03957
O22 0.00890 -0.00410 -0.00689
O23 0.00775 0.00900 0.00557
O24 -0.01462 -0.00120 -0.00259
O25 0.00147 -0.00299 0.00398
O26 -0.03731 -0.00473 0.03352
O27 -0.02793 0.01885 -0.02346
O28 -0.00325 -0.00395 0.00256
Na1 0.00502 -0.00355 -0.00416
Cr1 -0.00686 0.00339 0.00712
Cr2 0.00838 -0.00535 -0.00096
Cr3 0.00092 0.00254 -0.00338
Cr4 0.00717 0.00646 -0.00880
Cr5 0.00486 0.00976 0.02051
Cr6 -0.18845 0.05634 -0.04094
Cr7 -0.00223 -0.00108 0.00176
Cr8 -0.21955 -0.06849 -0.05618
Cu1 0.00073 -0.00276 0.00065

O10 moved by -0.00013 0.01500 0.00000
Li1 -0.00256 0.00068 0.00079
Li2 -0.00193 -0.00143 -0.00124
Li3 0.00135 -0.00212 0.00028
Li4 0.00237 -0.00054 0.00058
Li5 -0.00111 0.00103 -0.00001
Li6 0.00193 0.00044 -0.00018
O1 -0.00793 -0.03108 -0.01988
O2 -0.00296 0.00220 -0.00299
O3 -0.00085 -0.00107 -0.00119
O4 -0.01623 0.01208 -0.00893
O5 0.00964 0.00703 -0.00043
O6 -0.00019 -0.00065 -0.00392
O7 -0.00162 0.00021 0.00097
O8 0.00396 -0.00251 -0.00278
O9 0.00516 0.00629 0.00587
O10 0.00253 -0.14118 0.00499
O11 0.00228 -0.01426 0.00855
O12 0.00164 0.00184 0.00149
O13 0.00302 -0.00139 0.00319
O14 0.01527 0.01189 0.01078
O15 -0.00010 -0.00609 -0.00581
O16 -0.01007 0.01795 -0.01053
O17 -0.00646 -0.00221 0.00545
O18 -0.00019 0.00565 -0.00271
O19 -0.00325 0.00321 0.00145
O20 0.00736 -0.02075 -0.00876
O21 -0.00757 -0.00341 0.00328
O22 0.00742 -0.00340 -0.00454
O23 0.00425 0.00975 0.00728
O24 0.00245 -0.00124 -0.00023
O25 0.00062 -0.00572 0.00531
O26 0.00363 -0.00213 -0.00335
O27 -0.00798 -0.02316 0.00906
O28 0.00089 0.00698 0.00299
Na1 0.00098 0.00065 0.00100
Cr1 -0.00144 0.00368 0.00314
Cr2 -0.00064 -0.00386 0.00337
Cr3 -0.00114 -0.00009 -0.00617
Cr4 -0.00334 -0.00400 -0.00625
Cr5 0.00085 0.01070 0.01856
Cr6 -0.09588 0.08237 -0.02078
Cr7 0.00011 0.00344 -0.00676
Cr8 0.09536 0.08334 0.01601
Cu1 0.00041 0.00086 0.00305

O10 moved by 0.00013 -0.01500 0.00000
Li1 0.00144 -0.00015 0.00247
Li2 -0.00284 0.00038 -0.00054
Li3 0.00231 0.00033 -0.00074
Li4 -0.00206 -0.00044 -0.00178
Li5 0.00110 -0.00094 0.00115
Li6 -0.00114 -0.00097 -0.00114
O1 -0.00803 -0.03124 -0.01985
O2 -0.00360 0.00310 -0.00391
O3 -0.00116 -0.00133 -0.00127
O4 0.01956 0.00210 0.00508
O5 0.00833 0.00708 -0.00035
O6 -0.00161 -0.00209 -0.00405
O7 0.00043 -0.00002 0.00076
O8 0.00413 -0.00250 -0.00396
O9 0.00551 0.00698 0.00641
O10 -0.00951 0.13261 -0.00711
O11 0.00117 -0.01215 0.00622
O12 -0.00110 0.00046 0.00109
O13 0.00429 -0.00430 0.00455
O14 -0.01635 0.00610 0.00064
O15 0.00048 -0.00343 -0.00260
O16 -0.01025 0.01836 -0.01086
O17 -0.00635 -0.00240 0.00637
O18 0.00265 0.00099 -0.00105
O19 -0.00140 0.00326 0.00165
O20 -0.01325 0.01469 0.00151
O21 0.00185 0.00170 -0.00734
O22 0.00756 -0.00359 -0.00405
O23 0.00431 0.01034 0.00795
O24 0.00038 -0.00243 -0.00069
O25 0.00115 -0.00541 0.00493
O26 -0.00444 0.00193 0.00422
O27 0.01665 0.01256 0.00151
O28 -0.00298 0.00102 0.00186
Na1 0.00130 0.00205 0.00207
Cr1 -0.00180 0.00025 0.00297
Cr2 -0.00152 0.00258 0.00246
Cr3 -0.00252 -0.00016 -0.00546
Cr4 -0.00043 0.00569 -0.00494
Cr5 0.00167 0.01074 0.01779
Cr6 0.09938 -0.08921 0.03019
Cr7 0.00085 0.00075 -0.00711
Cr8 -0.09437 -0.08452 -0.02708
Cu1 0.00021 0.00121 0.00204

O10 moved by -0.00035 -0.00604 0.01373
Li1 0.00033 -0.00249 -0.00041
Li2 -0.00163 -0.00189 -0.00146
Li3 0.00356 0.00210 -0.00208
Li4 -0.00100 0.00151 -0.00280
Li5 -0.00184 -0.00170 0.00175
Li6 -0.00280 -0.00051 -0.00139
O1 -0.00779 -0.03121 -0.01992
O2 -0.00431 0.00330 -0.00391
O3 -0.00205 -0.00151 0.00079
O4 0.01689 -0.00807 0.00482
O5 0.01035 0.00709 0.00040
O6 -0.00172 -0.00207 -0.00482
O7 0.00012 -0.00032 0.00008
O8 0.00460 -0.00264 -0.00473
O9 0.00635 0.00858 0.00773
O10 -0.10402 0.05603 -0.08402
O11 0.00112 -0.01520 0.01150
O12 0.00027 0.00114 -0.00033
O13 0.00341 -0.00371 0.00364
O14 0.00240 0.01683 0.00637
O15 -0.00016 -0.00243 0.00065
O16 -0.00985 0.01775 -0.01033
O17 -0.00608 -0.00258 0.00604
O18 0.00183 0.00373 -0.00261
O19 -0.00092 0.00325 0.00213
O20 0.00901 0.00607 0.00479
O21 -0.00684 0.00371 -0.02754
O22 0.00680 -0.00326 -0.00269
O23 0.00333 0.01022 0.00815
O24 0.00374 -0.00247 -0.00041
O25 0.00089 -0.00624 0.00545
O26 -0.01113 -0.00418 -0.01510
O27 0.02351 0.00208 0.00696
O28 -0.00228 0.00275 0.00176
Na1 0.00070 0.00266 0.00300
Cr1 -0.00058 -0.00162 -0.00066
Cr2 -0.00318 0.00064 0.00476
Cr3 -0.00327 -0.00058 -0.00652
Cr4 -0.00309 0.00306 -0.00309
Cr5 0.00041 0.01081 0.01714
Cr6 0.07747 -0.05061 0.07021
Cr7 0.00124 0.00445 -0.01167
Cr8 -0.00452 -0.02549 0.03665
Cu1 0.00071 0.00302 0.00177

O10 moved by 0.00035 0.00604 -0.01373
Li1 -0.00143 0.00301 0.00369
Li2 -0.00313 0.00084 -0.00034
Li3 0.00012 -0.00387 0.00161
Li4 0.00132 -0.00249 0.00158
Li5 0.00181 0.00177 -0.00060
Li6 0.00354 -0.00003 0.00007
O1 -0.00816 -0.03111 -0.01980
O2 -0.00226 0.00200 -0.00298
O3 0.00004 -0.00089 -0.00327
O4 -0.01349 0.02203 -0.00878
O5 0.00763 0.00702 -0.00118
O6 -0.00009 -0.00069 -0.00316
O7 -0.00130 0.00050 0.00163
O8 0.00349 -0.00238 -0.00203
O9 0.00432 0.00469 0.00456
O10 0.09388 -0.06334 0.08240
O11 0.00234 -0.01120 0.00331
O12 0.00024 0.00114 0.00291
O13 0.00390 -0.00199 0.00410
O14 -0.00317 0.00129 0.00531
O15 0.00052 -0.00710 -0.00914
O16 -0.01046 0.01856 -0.01105
O17 -0.00673 -0.00202 0.00580
O18 0.00066 0.00289 -0.00115
O19 -0.00376 0.00321 0.00096
O20 -0.01456 -0.01214 -0.01201
O21 0.00111 -0.00545 0.02325
O22 0.00817 -0.00373 -0.00588
O23 0.00522 0.00987 0.00708
O24 -0.00088 -0.00121 -0.00051
O25 0.00089 -0.00489 0.00479
O26 0.01019 0.00387 0.01596
O27 -0.01525 -0.01293 0.00372
O28 0.00018 0.00526 0.00310
Na1 0.00156 0.00005 0.00008
Cr1 -0.00265 0.00559 0.00680
Cr2 0.00099 -0.00188 0.00108
Cr3 -0.00038 0.00032 -0.00510
Cr4 -0.00068 -0.00135 -0.00811
Cr5 0.00209 0.01064 0.01920
Cr6 -0.07450 0.04288 -0.06183
Cr7 -0.00027 -0.00025 -0.00224
Cr8 0.00903 0.02438 -0.04713
Cu1 -0.00008 -0.00090 0.00330

O11 moved by 0.01500 -0.00001 -0.00004
Li1 0.00988 0.01036 -0.00358
Li2 -0.00197 -0.00010 -0.00053
Li3 0.00246 -0.00068 -0.00093
Li4 -0.00048 -0.00117 -0.00036
Li5 -0.00023 -0.00020 0.00070
Li6 -0.00269 -0.00031 -0.00162
O1 -0.00738 -0.03188 -0.01995
O2 -0.00489 0.00441 -0.00389
O3 -0.00223 0.00001 -0.00072
O4 0.00151 0.00637 -0.00200
O5 0.00602 -0.01083 0.01082
O6 -0.00116 -0.00167 -0.00428
O7 -0.00052 0.00005 0.00080
O8 0.00404 -0.00260 -0.00336
O9 0.00891 0.00972 0.00748
O10 -0.00656 -0.00278 -0.00152
O11 -0.06079 -0.02777 0.02073
O12 0.00043 0.00169 0.00006
O13 0.00351 -0.00300 0.00377
O14 -0.00046 0.00905 0.00581
O15 0.00002 -0.00349 -0.00377
O16 -0.00937 0.01807 -0.01036
O17 -0.00275 -0.00097 0.00381
O18 0.00168 0.00217 -0.00088
O19 -0.00074 0.00138 0.00094
O20 0.00093 -0.00595 -0.01175
O21 -0.00217 -0.00112 -0.00366
O22 0.00225 0.01554 -0.01256
O23 0.00075 0.02210 -0.00089
O24 0.00284 -0.00186 -0.00013
O25 0.00091 -0.00543 0.00498
O26 -0.00043 0.00034 0.00147
O27 0.00442 -0.00532 0.00532
O28 -0.00108 0.00417 0.00242
Na1 0.00083 0.00145 0.00131
Cr1 0.00065 0.00175 0.00409
Cr2 -0.00167 0.00054 0.00237
Cr3 -0.00466 -0.00195 -0.00731
Cr4 -0.00281 0.00049 -0.00489
Cr5 -0.00760 0.01047 0.01970
Cr6 0.00411 -0.00128 0.00909
Cr7 0.06383 -0.00924 -0.00230
Cr8 0.00299 -0.00068 -0.00634
Cu1 -0.00032 0.00012 0.00192

O11 moved by -0.01500 0.00001 0.00004
Li1 -0.01071 -0.00924 0.00655
Li2 -0.00280 -0.00092 -0.00123
Li3 0.00123 -0.00112 0.00046
Li4 0.00074 0.00017 -0.00084
Li5 0.00023 0.00026 0.00045
Li6 0.00351 -0.00024 0.00033
O1 -0.00858 -0.03042 -0.01977
O2 -0.00169 0.00089 -0.00301
O3 0.00020 -0.00241 -0.00176
O4 0.00143 0.00793 -0.00204
O5 0.01221 0.02454 -0.01130
O6 -0.00063 -0.00106 -0.00367
O7 -0.00064 0.00013 0.00090
O8 0.00404 -0.00242 -0.00339
O9 0.00184 0.00362 0.00482
O10 -0.00018 -0.00383 -0.00046
O11 0.06375 -0.00330 -0.00302
O12 0.00008 0.00060 0.00250
O13 0.00380 -0.00270 0.00398
O14 -0.00029 0.00903 0.00577
O15 0.00035 -0.00599 -0.00464
O16 -0.01091 0.01821 -0.01100
O17 -0.01009 -0.00368 0.00804
O18 0.00080 0.00451 -0.00292
O19 -0.00392 0.00514 0.00218
O20 -0.00654 -0.00024 0.00428
O21 -0.00349 -0.00065 -0.00043
O22 0.01304 -0.02283 0.00400
O23 0.00805 -0.00203 0.01635
O24 0.00000 -0.00182 -0.00079
O25 0.00085 -0.00570 0.00524
O26 -0.00042 -0.00060 -0.00061
O27 0.00410 -0.00539 0.00527
O28 -0.00105 0.00381 0.00244
Na1 0.00144 0.00126 0.00176
Cr1 -0.00392 0.00210 0.00201
Cr2 -0.00053 -0.00184 0.00349
Cr3 0.00099 0.00164 -0.00434
Cr4 -0.00095 0.00121 -0.00629
Cr5 0.01001 0.01097 0.01658
Cr6 -0.00240 -0.00646 -0.00012
Cr7 -0.06354 0.01822 -0.01462
Cr8 -0.00036 -0.00140 -0.00435
Cu1 0.00097 0.00199 0.00317

O11 moved by -0.00013 0.01500 0.00000
Li1 0.00091 0.00419 0.00045
Li2 -0.00104 0.00392 0.00204
Li3 0.00391 -0.00461 -0.00201
Li4 -0.00077 -0.00484 0.00243
Li5 -0.00051 -0.00151 0.00165
Li6 0.00233 0.00080 0.00006
O1 -0.00706 -0.03408 -0.02082
O2 -0.00494 0.00888 0.00235
O3 -0.00266 0.01116 0.00498
O4 0.00080 0.00358 0.00055
O5 -0.02875 0.00948 -0.01121
O6 -0.00020 -0.00038 -0.00343
O7 0.00051 -0.00044 -0.00247
O8 0.00349 -0.00214 -0.00203
O9 0.01127 0.01180 0.00948
O10 -0.00772 -0.00440 -0.00371
O11 -0.00998 -0.50645 0.26922
O12 0.00300 0.00396 -0.00478
O13 0.00249 -0.00254 0.00252
O14 -0.00051 0.00883 0.00588
O15 -0.00144 0.00335 -0.00126
O16 -0.00984 0.01990 -0.01172
O17 -0.00704 -0.00486 0.01033
O18 0.00056 0.00904 -0.00659
O19 -0.01073 0.00658 0.00160
O20 -0.00108 -0.00878 -0.01037
O21 -0.00209 -0.00106 -0.00348
O22 0.02809 -0.02740 -0.03562
O23 0.01434 0.04764 0.01659
O24 0.00439 -0.00174 0.00006
O25 0.00072 -0.00379 0.00412
O26 -0.00063 -0.00063 0.00095
O27 0.00413 -0.00506 0.00511
O28 -0.00073 0.00332 0.00138
Na1 0.00005 0.00240 0.00098
Cr1 0.00689 -0.01607 -0.00767
Cr2 -0.00314 -0.00468 0.00735
Cr3 0.00114 -0.00778 -0.00777
Cr4 -0.00502 -0.00054 -0.00027
Cr5 0.01159 0.01576 0.01789
Cr6 0.00249 0.00421 0.01003
Cr7 -0.00127 0.46207 -0.23930
Cr8 0.00542 0.00063 -0.00449
Cu1 -0.00135 0.00225 0.00101

O11 moved by 0.00013 -0.01500 0.00000
Li1 -0.00099 -0.00262 0.00210
Li2 -0.00375 -0.00503 -0.00389
Li3 -0.00028 0.00282 0.00160
Li4 0.00109 0.00391 -0.00370
Li5 0.00051 0.00159 -0.00052
Li6 -0.00158 -0.00133 -0.00139
O1 -0.00893 -0.02824 -0.01891
O2 -0.00156 -0.00362 -0.00913
O3 0.00070 -0.01335 -0.00741
O4 0.00213 0.01079 -0.00459
O5 0.04742 0.00480 0.01049
O6 -0.00161 -0.00237 -0.00456
O7 -0.00170 0.00062 0.00425
O8 0.00460 -0.00288 -0.00472
O9 -0.00063 0.00140 0.00277
O10 0.00109 -0.00221 0.00183
O11 0.01253 0.50822 -0.27651
O12 -0.00248 -0.00168 0.00735
O13 0.00484 -0.00316 0.00525
O14 -0.00025 0.00930 0.00573
O15 0.00180 -0.01287 -0.00713
O16 -0.01050 0.01639 -0.00966
O17 -0.00568 0.00030 0.00138
O18 0.00192 -0.00246 0.00285
O19 0.00593 -0.00009 0.00148
O20 -0.00475 0.00268 0.00330
O21 -0.00361 -0.00070 -0.00053
O22 -0.01386 0.02152 0.02775
O23 -0.00632 -0.02890 -0.00165
O24 -0.00156 -0.00194 -0.00098
O25 0.00104 -0.00733 0.00610
O26 -0.00023 0.00040 -0.00005
O27 0.00439 -0.00568 0.00550
O28 -0.00139 0.00464 0.00348
Na1 0.00222 0.00030 0.00208
Cr1 -0.01008 0.02000 0.01365
Cr2 0.00099 0.00344 -0.00156
Cr3 -0.00473 0.00755 -0.00380
Cr4 0.00125 0.00226 -0.01093
Cr5 -0.00915 0.00562 0.01856
Cr6 -0.00077 -0.01210 -0.00138
Cr7 0.00271 -0.48707 0.24768
Cr8 -0.00287 -0.00275 -0.00633
Cu1 0.00211 -0.00022 0.00415

O11 moved by -0.00035 -0.00604 0.01373
Li1 -0.00036 -0.00086 0.00406
Li2 -0.00311 -0.00421 -0.00432
Li3 -0.00055 0.00177 0.00231
Li4 0.00139 0.00340 -0.00415
Li5 0.00050 0.00168 -0.00113
Li6 -0.00180 -0.00068 -0.00088
O1 -0.00843 -0.02896 -0.01896
O2 -0.00317 0.00312 -0.00402
O3 0.00123 -0.00928 -0.00707
O4 0.00156 0.01156 -0.00372
O5 0.04383 0.00146 0.00652
O6 -0.00161 -0.00277 -0.00504
O7 -0.00141 0.00070 0.00338
O8 0.00442 -0.00277 -0.00405
O9 0.00012 0.00144 0.00240
O10 0.00394 -0.00178 0.00483
O11 0.01784 0.45651 -0.32908
O12 -0.00264 -0.00189 0.00735
O13 0.00479 -0.00318 0.00545
O14 -0.00046 0.00989 0.00638
O15 0.00140 -0.01043 -0.00618
O16 -0.01040 0.01666 -0.00960
O17 -0.00565 0.00048 0.00145
O18 0.00205 -0.00344 0.00337
O19 0.00181 0.00101 0.00116
O20 -0.00981 0.00348 0.00879
O21 -0.00435 -0.00038 0.00145
O22 -0.00710 -0.01129 0.03104
O23 -0.00977 -0.00660 -0.03079
O24 -0.00228 -0.00179 -0.00113
O25 0.00111 -0.00691 0.00575
O26 -0.00056 0.00010 0.00020
O27 0.00456 -0.00598 0.00602
O28 -0.00133 0.00422 0.00340
Na1 0.00174 0.00010 0.00103
Cr1 -0.00642 0.01233 0.01292
Cr2 0.00118 0.00405 -0.00124
Cr3 -0.00298 0.00664 -0.00358
Cr4 0.00167 0.00260 -0.01113
Cr5 -0.00864 0.00707 0.01943
Cr6 0.00014 -0.01406 -0.00802
Cr7 0.00205 -0.42812 0.32068
Cr8 -0.00538 -0.00374 -0.00860
Cu1 0.00089 -0.00117 0.00332

O11 moved by 0.00035 0.00604 -0.01373
Li1 0.00017 0.00249 -0.00127
Li2 -0.00169 0.00311 0.00254
Li3 0.00418 -0.00352 -0.00275
Li4 -0.00109 -0.00433 0.00289
Li5 -0.00050 -0.00160 0.00228
Li6 0.00257 0.00013 -0.00048
O1 -0.00753 -0.03331 -0.02075
O2 -0.00333 0.00198 -0.00291
O3 -0.00325 0.00682 0.00465
O4 0.00141 0.00277 -0.00034
O5 -0.02522 0.01271 -0.00733
O6 -0.00019 0.00000 -0.00294
O7 0.00023 -0.00052 -0.00165
O8 0.00367 -0.00225 -0.00273
O9 0.01049 0.01175 0.00987
O10 -0.01065 -0.00486 -0.00686
O11 -0.01540 -0.45223 0.32873
O12 0.00316 0.00418 -0.00478
O13 0.00252 -0.00250 0.00228
O14 -0.00028 0.00819 0.00518
O15 -0.00100 0.00082 -0.00228
O16 -0.00991 0.01963 -0.01178
O17 -0.00712 -0.00504 0.01033
O18 0.00042 0.01004 -0.00710
O19 -0.00637 0.00541 0.00194
O20 0.00418 -0.00959 -0.01598
O21 -0.00132 -0.00139 -0.00553
O22 0.02157 0.00393 -0.03847
O23 0.01765 0.02645 0.04465
O24 0.00509 -0.00189 0.00020
O25 0.00066 -0.00422 0.00449
O26 -0.00031 -0.00033 0.00065
O27 0.00395 -0.00472 0.00456
O28 -0.00079 0.00375 0.00144
Na1 0.00055 0.00261 0.00207
Cr1 0.00308 -0.00804 -0.00684
Cr2 -0.00333 -0.00530 0.00705
Cr3 -0.00074 -0.00681 -0.00803
Cr4 -0.00542 -0.00089 -0.00004
Cr5 0.01108 0.01431 0.01699
Cr6 0.00145 0.00623 0.01692
Cr7 -0.00053 0.40113 -0.31861
Cr8 0.00800 0.00166 -0.00209
Cu1 -0.00010 0.00322 0.00181

O12 moved by 0.01500 -0.00001 -0.00004
Li1 0.00356 -0.00483 0.00911
Li2 0.00008 -0.00078 0.00072
Li3 0.00338 0.00363 0.00289
Li4 -0.00023 -0.00011 -0.00072
Li5 -0.00167 0.00222 0.00206
Li6 -0.00007 -0.00023 -0.00098
O1 -0.00761 -0.03165 -0.02083
O2 -0.00445 0.00533 -0.00565
O3 0.00113 -0.00166 -0.01294
O4 0.00009 0.00503 -0.00045
O5 0.00732 0.00716 -0.00133
O6 0.01105 -0.00361 -0.00188
O7 0.00420 -0.00273 0.00245
O8 0.00427 -0.00259 -0.00408
O9 0.00540 0.00646 0.00717
O10 -0.00325 -0.00195 -0.00035
O11 0.00190 -0.01043 0.00542
O12 -0.18768 -0.03327 0.23691
O13 -0.02778 0.01355 0.00678
O14 -0.00050 0.01025 0.00628
O15 0.00042 -0.00636 -0.00515
O16 -0.00971 0.01844 -0.01154
O17 -0.00618 -0.00208 0.00537
O18 0.00445 0.00198 -0.00104
O19 0.00073 0.00334 0.00217
O20 -0.00372 -0.00436 -0.00274
O21 -0.00393 -0.00160 0.00042
O22 0.00789 -0.00390 -0.00590
O23 0.00449 0.00904 0.00709
O24 0.03395 0.00446 -0.00946
O25 0.00086 -0.00563 0.00505
O26 -0.00027 0.00004 0.00042
O27 0.00503 -0.00555 0.00548
O28 -0.00003 -0.01470 -0.00748
Na1 0.00042 -0.00031 0.00289
Cr1 -0.00519 0.00026 0.00913
Cr2 -0.02694 0.00468 -0.00514
Cr3 -0.00357 0.00004 -0.00553
Cr4 0.18670 0.03475 -0.22856
Cr5 0.00139 0.01084 0.02049
Cr6 0.00378 -0.00325 0.00064
Cr7 0.00127 0.00090 -0.00400
Cr8 -0.00037 -0.00254 -0.00661
Cu1 -0.00063 0.00170 0.00341

O12 moved by -0.01500 0.00001 0.00004
Li1 -0.00475 0.00546 -0.00592
Li2 -0.00486 -0.00028 -0.00249
Li3 0.00019 -0.00524 -0.00323
Li4 0.00051 -0.00085 -0.00050
Li5 0.00168 -0.00216 -0.00091
Li6 0.00086 -0.00031 -0.00036
O1 -0.00835 -0.03066 -0.01890
O2 -0.00212 -0.00003 -0.00126
O3 -0.00307 -0.00073 0.01037
O4 0.00287 0.00924 -0.00360
O5 0.01065 0.00694 0.00055
O6 -0.01307 0.00103 -0.00605
O7 -0.00541 0.00292 -0.00085
O8 0.00382 -0.00242 -0.00268
O9 0.00524 0.00678 0.00510
O10 -0.00339 -0.00469 -0.00160
O11 0.00156 -0.01595 0.00935
O12 0.18734 0.03348 -0.22525
O13 0.03460 -0.01890 0.00114
O14 -0.00026 0.00787 0.00531
O15 -0.00004 -0.00315 -0.00326
O16 -0.01061 0.01786 -0.00984
O17 -0.00663 -0.00253 0.00646
O18 -0.00206 0.00460 -0.00270
O19 -0.00538 0.00313 0.00093
O20 -0.00201 -0.00171 -0.00450
O21 -0.00175 -0.00016 -0.00446
O22 0.00708 -0.00310 -0.00269
O23 0.00408 0.01105 0.00815
O24 -0.03072 -0.00794 0.00813
O25 0.00090 -0.00550 0.00517
O26 -0.00058 -0.00029 0.00045
O27 0.00348 -0.00516 0.00510
O28 -0.00215 0.02256 0.01232
Na1 0.00185 0.00302 0.00019
Cr1 0.00192 0.00366 -0.00298
Cr2 0.02490 -0.00589 0.01099
Cr3 -0.00005 -0.00029 -0.00604
Cr4 -0.18911 -0.03179 0.20862
Cr5 0.00112 0.01061 0.01586
Cr6 -0.00217 -0.00457 0.00821
Cr7 -0.00033 0.00328 -0.00989
Cr8 0.00295 0.00043 -0.00410
Cu1 0.00127 0.00036 0.00166

O12 moved by -0.00013 0.01500 0.00000
Li1 -0.00083 0.01154 -0.00834
Li2 -0.00202 -0.00052 -0.00073
Li3 -0.00013 0.00790 0.00211
Li4 -0.00001 -0.00034 -0.00073
Li5 -0.00064 0.00081 0.00117
Li6 0.00072 -0.00074 -0.00050
O1 -0.00787 -0.03122 -0.02012
O2 -0.00343 0.00286 -0.00367
O3 -0.00148 -0.00285 -0.00001
O4 0.00287 0.02051 -0.00519
O5 0.00850 0.00714 -0.00065
O6 -0.00376 -0.00177 -0.00484
O7 0.00190 -0.00097 0.00041
O8 0.00432 -0.00259 -0.00384
O9 0.00297 0.00524 0.00348
O10 -0.00260 -0.00263 -0.00068
O11 0.00226 -0.01042 0.00537
O12 -0.03051 -0.10590 0.09015
O13 0.01730 -0.00466 -0.01278
O14 -0.00036 0.00955 0.00598
O15 0.00021 -0.00491 -0.00438
O16 -0.01007 0.01817 -0.01086
O17 -0.00629 -0.00222 0.00568
O18 0.00149 0.00089 -0.00038
O19 -0.00268 0.00322 0.00140
O20 -0.00294 0.00864 0.00089
O21 -0.00281 -0.00201 -0.00173
O22 0.00762 -0.00365 -0.00490
O23 0.00444 0.01102 0.00844
O24 0.01286 -0.00248 -0.00449
O25 0.00104 -0.00625 0.00575
O26 -0.00036 0.00009 0.00027
O27 0.00456 -0.00556 0.00550
O28 -0.01535 -0.02268 0.02153
Na1 0.00100 0.00081 0.00192
Cr1 -0.00166 0.00206 0.00387
Cr2 -0.00656 0.00607 0.00120
Cr3 -0.00085 0.00245 -0.00486
Cr4 0.03044 0.10041 -0.08428
Cr5 0.00125 0.01071 0.01873
Cr6 -0.00259 -0.01400 0.00309
Cr7 0.00029 -0.00032 -0.00570
Cr8 -0.00026 -0.00218 -0.00592
Cu1 0.00000 0.00073 0.00264

O12 moved by 0.00013 -0.01500 0.00000
Li1 -0.00025 -0.01144 0.01252
Li2 -0.00281 -0.00051 -0.00110
Li3 0.00343 -0.00907 -0.00204
Li4 0.00029 -0.00065 -0.00050
Li5 0.00065 -0.00077 -0.00002
Li6 0.00003 0.00019 -0.00083
O1 -0.00809 -0.03109 -0.01959
O2 -0.00312 0.00240 -0.00320
O3 -0.00054 0.00043 -0.00246
O4 0.00007 -0.00598 0.00113
O5 0.00949 0.00696 -0.00012
O6 0.00187 -0.00098 -0.00312
O7 -0.00305 0.00117 0.00128
O8 0.00377 -0.00243 -0.00292
O9 0.00772 0.00804 0.00883
O10 -0.00421 -0.00400 -0.00131
O11 0.00118 -0.01602 0.00944
O12 0.03257 0.10997 -0.09093
O13 -0.00971 -0.00134 0.02023
O14 -0.00039 0.00851 0.00558
O15 0.00016 -0.00458 -0.00403
O16 -0.01025 0.01814 -0.01052
O17 -0.00653 -0.00239 0.00616
O18 0.00098 0.00578 -0.00340
O19 -0.00198 0.00325 0.00169
O20 -0.00270 -0.01499 -0.00816
O21 -0.00282 0.00023 -0.00240
O22 0.00734 -0.00333 -0.00365
O23 0.00412 0.00908 0.00681
O24 -0.01035 -0.00132 0.00337
O25 0.00073 -0.00488 0.00448
O26 -0.00049 -0.00034 0.00061
O27 0.00394 -0.00514 0.00508
O28 0.01332 0.03051 -0.01702
Na1 0.00128 0.00194 0.00114
Cr1 -0.00157 0.00189 0.00220
Cr2 0.00454 -0.00744 0.00471
Cr3 -0.00282 -0.00272 -0.00677
Cr4 -0.03566 -0.09997 0.07587
Cr5 0.00127 0.01073 0.01758
Cr6 0.00431 0.00617 0.00593
Cr7 0.00066 0.00452 -0.00825
Cr8 0.00293 0.00012 -0.00475
Cu1 0.00065 0.00133 0.00244

O12 moved by -0.00035 -0.00604 0.01373
Li1 0.00025 -0.00826 0.01282
Li2 -0.00671 0.00124 -0.00501
Li3 0.00803 -0.01242 -0.00233
Li4 0.00040 -0.00189 -0.00180
Li5 0.00323 -0.00562 -0.00275
Li6 -0.00077 0.00093 -0.00021
O1 -0.00877 -0.03068 -0.01788
O2 -0.00052 -0.00353 0.00127
O3 -0.01140 0.00065 0.02719
O4 0.00134 0.00679 -0.00374
O5 0.01189 0.00708 0.00149
O6 -0.00936 -0.00062 -0.00577
O7 -0.00037 0.00175 -0.00241
O8 0.00283 -0.00205 -0.00065
O9 0.01283 0.00957 0.01438
O10 -0.00758 -0.00346 -0.00277
O11 0.00039 -0.01997 0.01186
O12 0.21860 0.12910 -0.47460
O13 0.01153 -0.02867 0.03818
O14 -0.00018 0.00704 0.00538
O15 -0.00035 -0.00002 -0.00132
O16 -0.01109 0.01790 -0.00859
O17 -0.00679 -0.00268 0.00734
O18 -0.00059 0.00826 -0.00520
O19 -0.00663 0.00268 0.00045
O20 -0.00258 -0.01470 -0.00979
O21 -0.00021 0.00074 -0.00747
O22 0.00663 -0.00273 -0.00096
O23 0.00340 0.01133 0.00784
O24 -0.04261 -0.00885 -0.01857
O25 0.00192 -0.00517 0.00483
O26 -0.00031 -0.00066 0.00085
O27 0.00295 -0.00445 0.00508
O28 -0.00675 0.04586 0.01600
Na1 0.00247 0.00532 -0.00125
Cr1 0.00498 0.00473 -0.01043
Cr2 0.02119 -0.01184 0.01569
Cr3 -0.00334 -0.00632 -0.01165
Cr4 -0.19802 -0.10343 0.41096
Cr5 0.00086 0.01059 0.01314
Cr6 0.00280 -0.00029 0.01621
Cr7 -0.00026 0.00533 -0.01313
Cr8 0.00476 0.00110 -0.00378
Cu1 0.00190 0.00032 0.00110

O12 moved by 0.00035 0.00604 -0.01373
Li1 -0.00119 0.00671 -0.00713
Li2 0.00201 -0.00228 0.00324
Li3 -0.00453 0.01084 0.00219
Li4 -0.00011 0.00091 0.00056
Li5 -0.00330 0.00578 0.00394
Li6 0.00155 -0.00149 -0.00110
O1 -0.00717 -0.03167 -0.02189
O2 -0.00606 0.00885 -0.00819
O3 0.00939 -0.00294 -0.02956
O4 0.00156 0.00725 -0.00023
O5 0.00608 0.00703 -0.00228
O6 0.00778 -0.00207 -0.00208
O7 -0.00068 -0.00158 0.00411
O8 0.00526 -0.00297 -0.00613
O9 -0.00213 0.00368 -0.00210
O10 0.00090 -0.00315 0.00083
O11 0.00306 -0.00644 0.00292
O12 -0.23805 -0.12913 0.50366
O13 -0.00445 0.02390 -0.03164
O14 -0.00057 0.01108 0.00622
O15 0.00071 -0.00947 -0.00708
O16 -0.00923 0.01844 -0.01283
O17 -0.00600 -0.00193 0.00444
O18 0.00310 -0.00164 0.00146
O19 0.00192 0.00379 0.00262
O20 -0.00315 0.00862 0.00253
O21 -0.00551 -0.00252 0.00353
O22 0.00835 -0.00427 -0.00765
O23 0.00517 0.00873 0.00737
O24 0.04626 0.00532 0.01828
O25 -0.00016 -0.00592 0.00536
O26 -0.00055 0.00042 0.00003
O27 0.00559 -0.00629 0.00553
O28 0.00463 -0.03934 -0.01127
Na1 -0.00025 -0.00267 0.00433
Cr1 -0.00824 -0.00083 0.01666
Cr2 -0.02393 0.01061 -0.00999
Cr3 -0.00030 0.00602 0.00011
Cr4 0.21388 0.10970 -0.45086
Cr5 0.00165 0.01084 0.02332
Cr6 -0.00106 -0.00740 -0.00752
Cr7 0.00124 -0.00110 -0.00070
Cr8 -0.00219 -0.00321 -0.00699
Cu1 -0.00126 0.00175 0.00399

O13 moved by 0.01500 -0.00001 -0.00004
Li1 -0.00042 0.00227 -0.00131
Li2 0.01003 -0.00209 0.00468
Li3 0.00318 -0.00373 -0.00088
Li4 -0.00114 -0.00108 -0.00063
Li5 -0.00212 0.00256 0.00194
Li6 0.00017 0.00012 -0.00090
O1 -0.00725 -0.03183 -0.02140
O2 -0.00221 -0.00436 0.00291
O3 -0.00252 -0.00138 0.00245
O4 -0.00035 0.00567 -0.00251
O5 0.00557 0.00739 -0.00134
O6 -0.00168 -0.00218 -0.00466
O7 0.01684 0.00341 -0.01056
O8 0.00409 -0.00262 -0.00353
O9 0.00581 0.00692 0.00683
O10 -0.00546 -0.00397 -0.00159
O11 0.00159 -0.01436 0.00810
O12 -0.03112 0.01462 0.01512
O13 -0.25045 0.18672 -0.17517
O14 0.00332 0.00288 0.00288
O15 0.00000 -0.00557 -0.00501
O16 -0.00963 0.01866 -0.01158
O17 -0.00615 -0.00226 0.00559
O18 0.00211 0.00396 -0.00259
O19 0.00044 0.00332 0.00230
O20 -0.00352 -0.00576 -0.00413
O21 -0.00373 -0.00234 -0.00167
O22 0.00710 -0.00109 0.00424
O23 0.00471 0.01134 0.00850
O24 0.04095 -0.00921 0.01806
O25 0.00104 -0.00574 0.00562
O26 0.00018 0.00006 -0.00062
O27 0.00531 -0.00667 0.00607
O28 0.00074 -0.01755 -0.01091
Na1 0.01522 0.01275 -0.00720
Cr1 -0.00329 0.00595 -0.00105
Cr2 -0.01901 0.00461 0.01198
Cr3 -0.00359 0.00014 -0.00680
Cr4 0.21306 -0.18910 0.15458
Cr5 0.00278 0.01115 0.02047
Cr6 0.00441 0.00180 0.00528
Cr7 0.00479 0.00055 -0.01230
Cr8 0.00072 0.00479 -0.00221
Cu1 -0.00046 0.00123 0.00293

O13 moved by -0.01500 0.00001 0.00004
Li1 -0.00069 -0.00175 0.00460
Li2 -0.01669 0.00147 -0.00763
Li3 0.00046 0.00193 0.00041
Li4 0.00143 0.00012 -0.00058
Li5 0.00215 -0.00251 -0.00081
Li6 0.00061 -0.00066 -0.00044
O1 -0.00872 -0.03046 -0.01830
O2 -0.00430 0.00959 -0.00974
O3 0.00051 -0.00102 -0.00491
O4 0.00331 0.00861 -0.00159
O5 0.01244 0.00672 0.00059
O6 -0.00009 -0.00050 -0.00326
O7 -0.01828 -0.00337 0.01230
O8 0.00399 -0.00239 -0.00321
O9 0.00485 0.00634 0.00544
O10 -0.00118 -0.00266 -0.00036
O11 0.00187 -0.01202 0.00667
O12 0.03121 -0.01195 -0.01229
O13 0.25757 -0.18507 0.17719
O14 -0.00412 0.01530 0.00873
O15 0.00038 -0.00393 -0.00340
O16 -0.01069 0.01766 -0.00981
O17 -0.00666 -0.00236 0.00625
O18 0.00038 0.00261 -0.00114
O19 -0.00508 0.00315 0.00079
O20 -0.00221 -0.00038 -0.00314
O21 -0.00192 0.00056 -0.00242
O22 0.00789 -0.00591 -0.01285
O23 0.00386 0.00875 0.00675
O24 -0.03741 0.00536 -0.01852
O25 0.00073 -0.00539 0.00462
O26 -0.00104 -0.00031 0.00149
O27 0.00318 -0.00402 0.00450
O28 -0.00293 0.02552 0.01570
Na1 -0.01257 -0.00938 0.00977
Cr1 0.00002 -0.00201 0.00714
Cr2 0.01669 -0.00586 -0.00613
Cr3 -0.00006 -0.00038 -0.00484
Cr4 -0.21496 0.18240 -0.15908
Cr5 -0.00026 0.01026 0.01584
Cr6 -0.00279 -0.00955 0.00365
Cr7 -0.00389 0.00363 -0.00161
Cr8 0.00187 -0.00696 -0.00851
Cu1 0.00109 0.00082 0.00214

O13 moved by -0.00013 0.01500 0.00000
Li1 -0.00061 -0.00301 0.00582
Li2 0.00270 0.00135 0.00145
Li3 0.00132 0.00305 0.00093
Li4 0.00011 -0.00117 -0.00155
Li5 0.00248 -0.00404 -0.00162
Li6 0.00003 -0.00119 -0.00024
O1 -0.00715 -0.03412 -0.02202
O2 -0.00954 0.01633 -0.01806
O3 0.00141 -0.00096 -0.00709
O4 0.00327 0.01417 0.00163
O5 0.00950 0.00670 -0.00019
O6 -0.00167 -0.00184 -0.00299
O7 0.00037 -0.00040 0.00287
O8 0.00487 -0.00192 -0.00516
O9 0.00446 0.00625 0.00488
O10 -0.00506 -0.00186 -0.00133
O11 0.00157 -0.01289 0.00715
O12 0.01648 -0.00043 -0.02757
O13 0.18601 -0.31055 0.22014
O14 -0.00375 0.01426 0.00865
O15 0.00027 -0.00214 -0.00201
O16 -0.01055 0.01752 -0.00953
O17 -0.00629 -0.00224 0.00555
O18 0.00088 0.00361 -0.00159
O19 -0.00682 0.00297 0.00025
O20 -0.00074 0.00251 -0.00115
O21 -0.00205 0.00438 0.00088
O22 0.00819 -0.00463 -0.00622
O23 0.00370 0.00956 0.00712
O24 -0.02205 -0.02347 0.00225
O25 0.00089 -0.00525 0.00438
O26 -0.00069 -0.00024 0.00162
O27 0.00282 -0.00329 0.00439
O28 -0.02198 0.03752 0.00019
Na1 0.00660 0.00844 -0.00334
Cr1 0.00180 -0.00593 0.00969
Cr2 0.01022 -0.00419 0.00321
Cr3 0.00013 -0.00033 -0.00272
Cr4 -0.17620 0.28405 -0.18740
Cr5 0.00100 0.01403 0.01893
Cr6 -0.00075 -0.01771 0.00065
Cr7 -0.00005 0.00311 -0.00457
Cr8 0.00356 -0.00692 -0.00801
Cu1 0.00133 0.00090 0.00171

O13 moved by 0.00013 -0.01500 0.00000
Li1 -0.00048 0.00357 -0.00258
Li2 -0.00754 -0.00239 -0.00325
Li3 0.00236 -0.00486 -0.00139
Li4 0.00015 0.00016 0.00033
Li5 -0.00251 0.00413 0.00283
Li6 0.00073 0.00065 -0.00111
O1 -0.00883 -0.02817 -0.01766
O2 0.00296 -0.01102 0.01104
O3 -0.00343 -0.00144 0.00463
O4 -0.00031 0.00015 -0.00561
O5 0.00846 0.00741 -0.00057
O6 -0.00013 -0.00089 -0.00495
O7 -0.00141 0.00059 -0.00126
O8 0.00323 -0.00309 -0.00161
O9 0.00622 0.00702 0.00743
O10 -0.00171 -0.00475 -0.00064
O11 0.00188 -0.01353 0.00765
O12 -0.01636 0.00283 0.03059
O13 -0.19089 0.31304 -0.22417
O14 0.00299 0.00384 0.00293
O15 0.00010 -0.00733 -0.00638
O16 -0.00978 0.01881 -0.01187
O17 -0.00652 -0.00238 0.00630
O18 0.00160 0.00303 -0.00217
O19 0.00215 0.00349 0.00284
O20 -0.00499 -0.00862 -0.00608
O21 -0.00358 -0.00609 -0.00489
O22 0.00678 -0.00234 -0.00225
O23 0.00487 0.01056 0.00814
O24 0.02511 0.02013 -0.00336
O25 0.00089 -0.00587 0.00585
O26 -0.00016 0.00000 -0.00073
O27 0.00572 -0.00742 0.00619
O28 0.02068 -0.03062 0.00488
Na1 -0.00368 -0.00522 0.00594
Cr1 -0.00504 0.00987 -0.00361
Cr2 -0.01258 0.00305 0.00268
Cr3 -0.00380 0.00006 -0.00890
Cr4 0.18346 -0.29066 0.18810
Cr5 0.00156 0.00735 0.01737
Cr6 0.00243 0.00989 0.00818
Cr7 0.00102 0.00105 -0.00946
Cr8 -0.00092 0.00483 -0.00271
Cu1 -0.00071 0.00115 0.00335

O13 moved by -0.00035 -0.00604 0.01373
Li1 0.00009 0.00363 -0.00418
Li2 -0.00389 -0.00104 0.00102
Li3 0.00332 -0.00503 -0.00379
Li4 -0.00072 -0.00068 0.00073
Li5 -0.00330 0.00439 0.00385
Li6 0.00019 0.00061 -0.00183
O1 -0.01004 -0.02633 -0.01533
O2 0.00477 -0.01656 0.01394
O3 -0.00404 -0.00152 0.00572
O4 0.00049 0.00879 -0.00189
O5 0.00695 0.00767 -0.00045
O6 -0.00058 -0.00219 -0.00559
O7 0.00292 0.00022 -0.00515
O8 0.00322 -0.00323 -0.00167
O9 0.00638 0.00716 0.00788
O10 -0.00467 -0.00452 -0.00139
O11 0.00170 -0.01454 0.00850
O12 -0.00284 -0.01398 0.04163
O13 -0.23603 0.32858 -0.33200
O14 0.00237 0.00388 0.00232
O15 0.00011 -0.00777 -0.00707
O16 -0.00971 0.01945 -0.01256
O17 -0.00675 -0.00263 0.00785
O18 0.00205 0.00348 -0.00232
O19 0.00390 0.00354 0.00324
O20 -0.00392 -0.00743 -0.00485
O21 -0.00250 -0.00593 -0.00569
O22 0.00779 -0.00025 0.00583
O23 0.00525 0.01218 0.00945
O24 0.03864 0.01529 0.00042
O25 0.00103 -0.00578 0.00602
O26 -0.00010 0.00030 -0.00062
O27 0.00587 -0.00703 0.00575
O28 0.00157 -0.02285 -0.03450
Na1 -0.00390 -0.00399 0.00742
Cr1 -0.00615 0.01153 -0.00501
Cr2 -0.01651 0.00391 0.00525
Cr3 -0.00474 0.00032 -0.00941
Cr4 0.21336 -0.29531 0.30826
Cr5 0.00350 0.00474 0.01448
Cr6 0.00224 0.00370 0.01021
Cr7 0.00320 -0.00064 -0.01575
Cr8 0.00063 0.00468 -0.00208
Cu1 -0.00114 0.00115 0.00339

O13 moved by 0.00035 0.00604 -0.01373
Li1 -0.00118 -0.00304 0.00741
Li2 -0.00159 0.00007 -0.00304
Li3 0.00035 0.00319 0.00339
Li4 0.00100 -0.00031 -0.00197
Li5 0.00324 -0.00424 -0.00267
Li6 0.00057 -0.00115 0.00051
O1 -0.00591 -0.03599 -0.02440
O2 -0.01139 0.02205 -0.02103
O3 0.00202 -0.00088 -0.00818
O4 0.00242 0.00537 -0.00218
O5 0.01104 0.00644 -0.00034
O6 -0.00115 -0.00051 -0.00234
O7 -0.00387 -0.00001 0.00675
O8 0.00488 -0.00179 -0.00510
O9 0.00431 0.00611 0.00443
O10 -0.00203 -0.00212 -0.00057
O11 0.00175 -0.01185 0.00628
O12 0.00343 0.01561 -0.03774
O13 0.22587 -0.31669 0.32680
O14 -0.00309 0.01417 0.00926
O15 0.00025 -0.00172 -0.00132
O16 -0.01060 0.01689 -0.00886
O17 -0.00604 -0.00198 0.00394
O18 0.00044 0.00316 -0.00144
O19 -0.00861 0.00292 -0.00016
O20 -0.00183 0.00122 -0.00246
O21 -0.00318 0.00413 0.00166
O22 0.00716 -0.00676 -0.01440
O23 0.00331 0.00789 0.00578
O24 -0.03543 -0.01860 -0.00149
O25 0.00075 -0.00534 0.00420
O26 -0.00075 -0.00055 0.00150
O27 0.00268 -0.00372 0.00486
O28 -0.00388 0.03026 0.03807
Na1 0.00705 0.00751 -0.00485
Cr1 0.00292 -0.00756 0.01109
Cr2 0.01401 -0.00507 0.00063
Cr3 0.00108 -0.00061 -0.00221
Cr4 -0.19996 0.27900 -0.30532
Cr5 -0.00101 0.01666 0.02194
Cr6 -0.00052 -0.01126 -0.00133
Cr7 -0.00222 0.00485 0.00186
Cr8 0.00195 -0.00671 -0.00864
Cu1 0.00177 0.00091 0.00169

O14 moved by 0.01500 -0.00001 -0.00004
Li1 -0.00078 0.00060 0.00176
Li2 0.00547 -0.00779 -0.00528
Li3 0.00167 -0.00113 -0.00032
Li4 0.00092 -0.00061 -0.00149
Li5 -0.00145 0.00093 0.00007
Li6 -0.00036 0.00064 -0.00014
O1 -0.00745 -0.02944 -0.01832
O2 -0.00023 0.00536 -0.01070
O3 -0.00034 -0.00085 -0.00284
O4 0.00248 0.00908 -0.00219
O5 0.01028 0.00711 -0.00018
O6 -0.00231 -0.00299 -0.00426
O7 -0.00186 -0.00001 0.00101
O8 0.00390 -0.00269 -0.00208
O9 0.00547 0.00663 0.00634
O10 -0.01233 0.01258 0.00888
O11 0.00164 -0.01333 0.00723
O12 0.00013 0.00116 0.00152
O13 0.00743 -0.00624 0.00550
O14 -0.06040 0.04871 0.03346
O15 0.00043 -0.00400 -0.00475
O16 -0.01038 0.01839 -0.01082
O17 -0.00637 -0.00217 0.00577
O18 0.00106 0.00187 -0.00106
O19 -0.00587 0.00284 0.00074
O20 -0.00206 -0.00311 -0.00319
O21 0.00101 -0.00163 -0.00447
O22 0.00777 -0.00399 -0.00554
O23 0.00438 0.01035 0.00771
O24 0.00386 0.00077 -0.00126
O25 0.00097 -0.00553 0.00512
O26 -0.00287 -0.01808 -0.00992
O27 0.00218 -0.02114 -0.00415
O28 -0.00067 0.00321 0.00202
Na1 -0.00315 0.00079 0.00013
Cr1 0.00126 -0.00076 0.00804
Cr2 0.00088 -0.00128 0.00397
Cr3 0.00005 -0.00067 -0.00688
Cr4 -0.00512 0.00244 -0.00759
Cr5 0.00041 0.00956 0.01765
Cr6 -0.00633 -0.00544 0.00560
Cr7 -0.00036 0.00201 -0.00613
Cr8 0.06672 -0.01336 -0.01210
Cu1 0.00031 0.00118 0.00317

O14 moved by -0.01500 0.00001 0.00004
Li1 -0.00032 -0.00007 0.00152
Li2 -0.01015 0.00639 0.00327
Li3 0.00200 -0.00065 -0.00014
Li4 -0.00061 -0.00036 0.00025
Li5 0.00141 -0.00087 0.00108
Li6 0.00110 -0.00117 -0.00117
O1 -0.00852 -0.03294 -0.02146
O2 -0.00626 0.00000 0.00360
O3 -0.00166 -0.00154 0.00035
O4 0.00045 0.00524 -0.00186
O5 0.00770 0.00700 -0.00059
O6 0.00051 0.00023 -0.00373
O7 0.00069 0.00019 0.00072
O8 0.00420 -0.00231 -0.00470
O9 0.00520 0.00664 0.00595
O10 0.00580 -0.01885 -0.01057
O11 0.00182 -0.01307 0.00755
O12 0.00037 0.00113 0.00108
O13 -0.00003 0.00046 0.00227
O14 0.05857 -0.02643 -0.01915
O15 -0.00005 -0.00548 -0.00364
O16 -0.00993 0.01790 -0.01055
O17 -0.00643 -0.00244 0.00604
O18 0.00143 0.00474 -0.00270
O19 0.00116 0.00362 0.00234
O20 -0.00363 -0.00298 -0.00402
O21 -0.00671 -0.00010 0.00042
O22 0.00720 -0.00301 -0.00306
O23 0.00418 0.00975 0.00753
O24 -0.00101 -0.00450 0.00037
O25 0.00080 -0.00560 0.00511
O26 0.00230 0.01808 0.01084
O27 0.00666 0.01052 0.01499
O28 -0.00144 0.00475 0.00282
Na1 0.00547 0.00193 0.00298
Cr1 -0.00446 0.00461 -0.00185
Cr2 -0.00312 0.00012 0.00186
Cr3 -0.00369 0.00039 -0.00471
Cr4 0.00135 -0.00068 -0.00364
Cr5 0.00209 0.01192 0.01873
Cr6 0.00792 -0.00238 0.00324
Cr7 0.00132 0.00218 -0.00776
Cr8 -0.06399 0.00671 -0.00150
Cu1 0.00032 0.00093 0.00190

O14 moved by -0.00013 0.01500 0.00000
Li1 -0.00014 -0.00130 0.00091
Li2 -0.00234 0.00067 -0.00102
Li3 0.00254 0.00038 0.00024
Li4 -0.00204 -0.00320 0.00134
Li5 0.00390 -0.00060 0.00222
Li6 0.00130 -0.00332 -0.00314
O1 -0.00538 -0.02322 -0.01329
O2 -0.00514 -0.00363 0.00456
O3 -0.00187 -0.00161 0.00066
O4 0.00000 0.00315 -0.00114
O5 0.00829 0.00695 -0.00024
O6 -0.00035 0.00478 -0.00961
O7 0.00289 0.01427 -0.00895
O8 0.00371 -0.00319 -0.00239
O9 0.00535 0.00652 0.00599
O10 0.02988 -0.00032 0.00973
O11 0.00174 -0.01342 0.00822
O12 0.00144 0.00167 -0.00064
O13 -0.00260 0.00236 0.00033
O14 0.03750 -0.50444 -0.27220
O15 0.00063 -0.00788 -0.00663
O16 -0.01076 0.01991 -0.01239
O17 -0.00791 -0.00257 0.01113
O18 0.00236 0.00911 -0.00308
O19 0.00334 0.00238 0.00467
O20 -0.00279 -0.00158 -0.00263
O21 -0.00138 -0.00264 -0.00559
O22 0.00528 -0.00128 0.00071
O23 0.00411 0.01009 0.00812
O24 0.00330 0.00260 -0.00222
O25 0.00274 -0.00500 0.00500
O26 -0.01875 -0.02078 0.02614
O27 -0.01071 0.02955 -0.00281
O28 -0.00209 0.00759 0.00409
Na1 -0.00275 0.00210 -0.00004
Cr1 -0.00344 0.01101 -0.00440
Cr2 -0.00686 -0.02038 0.01679
Cr3 -0.00632 0.00205 -0.00794
Cr4 -0.00080 -0.00518 -0.00212
Cr5 0.00193 0.00471 0.01185
Cr6 -0.00780 0.00347 0.00265
Cr7 0.00221 0.00149 -0.01165
Cr8 -0.02072 0.47871 0.24469
Cu1 -0.00149 0.00001 0.00406

O14 moved by 0.00013 -0.01500 0.00000
Li1 -0.00096 0.00182 0.00235
Li2 -0.00154 -0.00284 -0.00160
Li3 0.00113 -0.00216 -0.00072
Li4 0.00228 0.00222 -0.00253
Li5 -0.00386 0.00070 -0.00102
Li6 -0.00050 0.00273 0.00176
O1 -0.01058 -0.03906 -0.02643
O2 -0.00151 0.00892 -0.01133
O3 -0.00017 -0.00079 -0.00307
O4 0.00291 0.01113 -0.00290
O5 0.00969 0.00715 -0.00053
O6 -0.00136 -0.00745 0.00181
O7 -0.00404 -0.01436 0.01074
O8 0.00438 -0.00184 -0.00433
O9 0.00533 0.00677 0.00631
O10 -0.03578 -0.00639 -0.01154
O11 0.00172 -0.01296 0.00656
O12 -0.00094 0.00061 0.00325
O13 0.00990 -0.00802 0.00739
O14 -0.03703 0.49497 0.26226
O15 -0.00027 -0.00165 -0.00174
O16 -0.00957 0.01643 -0.00903
O17 -0.00489 -0.00206 0.00070
O18 0.00010 -0.00245 -0.00066
O19 -0.00793 0.00408 -0.00150
O20 -0.00293 -0.00453 -0.00460
O21 -0.00420 0.00083 0.00141
O22 0.00970 -0.00572 -0.00930
O23 0.00448 0.00999 0.00715
O24 -0.00056 -0.00631 0.00131
O25 -0.00095 -0.00614 0.00526
O26 0.01735 0.01942 -0.02438
O27 0.01873 -0.03908 0.01313
O28 -0.00005 0.00040 0.00076
Na1 0.00495 0.00057 0.00311
Cr1 0.00027 -0.00703 0.01026
Cr2 0.00472 0.01911 -0.01118
Cr3 0.00261 -0.00231 -0.00377
Cr4 -0.00291 0.00685 -0.00906
Cr5 0.00059 0.01670 0.02452
Cr6 0.00932 -0.01113 0.00628
Cr7 -0.00126 0.00270 -0.00225
Cr8 0.02161 -0.45201 -0.23368
Cu1 0.00203 0.00216 0.00085

O14 moved by -0.00035 -0.00604 0.01373
Li1 -0.00043 -0.00026 0.00070
Li2 -0.00258 -0.00133 0.00171
Li3 0.00153 -0.00029 -0.00150
Li4 -0.00080 -0.00034 0.00078
Li5 0.00119 0.00022 0.00159
Li6 0.00092 -0.00097 -0.00208
O1 -0.00699 -0.02857 -0.01821
O2 -0.00767 0.00087 0.00249
O3 -0.00189 -0.00167 0.00124
O4 0.00189 0.00735 -0.00175
O5 0.00895 0.00697 -0.00030
O6 -0.00195 -0.00676 0.00071
O7 -0.00006 -0.00274 0.00065
O8 0.00387 -0.00277 -0.00307
O9 0.00564 0.00721 0.00668
O10 0.00248 -0.00015 -0.00243
O11 0.00174 -0.01303 0.00768
O12 0.00022 0.00111 0.00174
O13 0.00340 -0.00226 0.00286
O14 0.00977 -0.03406 -0.10115
O15 -0.00069 -0.00619 -0.00302
O16 -0.01045 0.01900 -0.01180
O17 -0.00665 -0.00269 0.00668
O18 0.00111 0.00298 -0.00186
O19 0.00146 0.00262 0.00506
O20 -0.00293 -0.00267 -0.00301
O21 -0.00259 -0.00133 -0.00339
O22 0.00702 -0.00299 -0.00336
O23 0.00446 0.01016 0.00830
O24 -0.00083 -0.00282 -0.00056
O25 0.00125 -0.00563 0.00546
O26 -0.00087 0.02646 0.01218
O27 -0.00323 -0.01671 -0.02702
O28 -0.00120 0.00414 0.00232
Na1 -0.00008 0.00082 0.00217
Cr1 -0.00059 0.00509 -0.00487
Cr2 0.00110 0.00439 0.00326
Cr3 -0.00532 0.00093 -0.00829
Cr4 -0.00092 0.00065 -0.00504
Cr5 0.00136 0.00870 0.01680
Cr6 -0.00113 -0.00414 0.00514
Cr7 0.00076 0.00187 -0.00837
Cr8 -0.00071 0.02790 0.11395
Cu1 0.00047 0.00089 0.00090

O14 moved by 0.00035 0.00604 -0.01373
Li1 -0.00067 0.00080 0.00260
Li2 -0.00234 0.00046 -0.00335
Li3 0.00214 -0.00151 0.00106
Li4 0.00110 -0.00065 -0.00202
Li5 -0.00120 -0.00015 -0.00045
Li6 -0.00015 0.00042 0.00076
O1 -0.00898 -0.03379 -0.02155
O2 0.00124 0.00443 -0.00950
O3 -0.00011 -0.00072 -0.00375
O4 0.00106 0.00699 -0.00231
O5 0.00902 0.00714 -0.00048
O6 0.00014 0.00390 -0.00849
O7 -0.00111 0.00281 0.00108
O8 0.00422 -0.00224 -0.00371
O9 0.00502 0.00605 0.00560
O10 -0.00933 -0.00647 0.00041
O11 0.00171 -0.01336 0.00709
O12 0.00029 0.00117 0.00084
O13 0.00393 -0.00345 0.00490
O14 -0.01034 0.05397 0.11496
O15 0.00111 -0.00327 -0.00544
O16 -0.00987 0.01731 -0.00959
O17 -0.00615 -0.00191 0.00512
O18 0.00138 0.00364 -0.00192
O19 -0.00619 0.00386 -0.00208
O20 -0.00279 -0.00346 -0.00425
O21 -0.00308 -0.00043 -0.00065
O22 0.00796 -0.00401 -0.00523
O23 0.00411 0.00993 0.00694
O24 0.00362 -0.00090 -0.00035
O25 0.00052 -0.00549 0.00476
O26 -0.00008 -0.02613 -0.01101
O27 0.01160 0.00621 0.03777
O28 -0.00093 0.00383 0.00253
Na1 0.00238 0.00190 0.00090
Cr1 -0.00271 -0.00120 0.01115
Cr2 -0.00328 -0.00558 0.00255
Cr3 0.00173 -0.00122 -0.00328
Cr4 -0.00284 0.00107 -0.00616
Cr5 0.00116 0.01276 0.01959
Cr6 0.00282 -0.00369 0.00379
Cr7 0.00019 0.00231 -0.00551
Cr8 0.00355 -0.03260 -0.12749
Cu1 0.00015 0.00122 0.00415

O15 moved by 0.01500 -0.00001 -0.00004
Li1 -0.00139 0.00128 0.00212
Li2 -0.00157 -0.00047 -0.00178
Li3 0.00224 -0.00169 0.00043
Li4 0.00821 -0.00688 -0.00423
Li5 -0.00315 -0.00001 -0.00035
Li6 0.00021 -0.00006 -0.00061
O1 -0.00783 -0.03169 -0.02020
O2 -0.00606 -0.01149 -0.01173
O3 -0.00405 -0.01888 -0.01100
O4 0.00138 0.00733 -0.00210
O5 0.01115 0.00865 -0.00089
O6 -0.00107 -0.00143 -0.00438
O7 -0.00029 -0.00056 -0.00035
O8 0.00777 -0.00342 -0.00598
O9 0.00623 0.00689 0.00673
O10 -0.00586 -0.00362 -0.00156
O11 0.00157 -0.01480 0.00798
O12 0.00048 0.00117 0.00074
O13 0.00346 -0.00276 0.00382
O14 -0.00013 0.00949 0.00500
O15 -0.06055 0.02821 0.01854
O16 -0.00581 0.01465 -0.00907
O17 -0.00656 -0.00217 0.00644
O18 0.00124 0.00324 -0.00198
O19 -0.01070 0.02028 0.01222
O20 -0.00274 -0.00314 -0.00360
O21 -0.00303 -0.00098 -0.00066
O22 0.00599 -0.00491 -0.00361
O23 0.00293 0.00851 0.00751
O24 0.00285 -0.00163 -0.00017
O25 0.00117 -0.00515 0.00510
O26 0.00014 -0.00009 -0.00088
O27 0.00684 -0.00250 -0.00147
O28 -0.00066 0.00524 0.00357
Na1 -0.00006 0.00197 0.00111
Cr1 0.06422 -0.00632 -0.00325
Cr2 -0.00193 -0.00020 0.00380
Cr3 -0.00910 -0.00018 -0.00466
Cr4 -0.00259 -0.00049 -0.00596
Cr5 -0.00186 0.01291 0.01611
Cr6 0.00241 -0.00431 0.00352
Cr7 0.00255 0.00225 -0.00633
Cr8 0.00374 -0.00376 0.00011
Cu1 0.00020 0.00152 0.00197

O15 moved by -0.01500 0.00001 0.00004
Li1 0.00032 -0.00078 0.00114
Li2 -0.00324 -0.00061 0.00001
Li3 0.00141 -0.00007 -0.00093
Li4 -0.00816 0.00637 0.00328
Li5 0.00312 0.00008 0.00148
Li6 0.00056 -0.00049 -0.00071
O1 -0.00812 -0.03060 -0.01951
O2 -0.00083 0.01678 0.00453
O3 0.00171 0.01614 0.00855
O4 0.00155 0.00699 -0.00195
O5 0.00680 0.00549 0.00009
O6 -0.00073 -0.00131 -0.00357
O7 -0.00088 0.00075 0.00208
O8 0.00035 -0.00162 -0.00080
O9 0.00439 0.00633 0.00552
O10 -0.00082 -0.00300 -0.00039
O11 0.00190 -0.01155 0.00679
O12 0.00002 0.00111 0.00188
O13 0.00384 -0.00291 0.00390
O14 -0.00062 0.00857 0.00656
O15 0.06209 -0.04208 -0.02974
O16 -0.01462 0.02175 -0.01234
O17 -0.00624 -0.00245 0.00537
O18 0.00125 0.00339 -0.00178
O19 0.00593 -0.01418 -0.00939
O20 -0.00299 -0.00299 -0.00366
O21 -0.00265 -0.00080 -0.00340
O22 0.00899 -0.00209 -0.00495
O23 0.00564 0.01158 0.00773
O24 -0.00004 -0.00206 -0.00076
O25 0.00061 -0.00596 0.00512
O26 -0.00099 -0.00015 0.00177
O27 0.00160 -0.00826 0.01222
O28 -0.00146 0.00278 0.00132
Na1 0.00237 0.00074 0.00197
Cr1 -0.06753 0.01487 0.01235
Cr2 -0.00025 -0.00107 0.00202
Cr3 0.00550 -0.00004 -0.00691
Cr4 -0.00112 0.00217 -0.00525
Cr5 0.00440 0.00848 0.02028
Cr6 -0.00075 -0.00348 0.00540
Cr7 -0.00155 0.00186 -0.00755
Cr8 -0.00118 0.00174 -0.01087
Cu1 0.00042 0.00054 0.00313

O15 moved by -0.00013 0.01500 0.00000
Li1 0.00074 -0.00465 -0.00216
Li2 -0.00489 -0.00478 0.00152
Li3 0.00041 0.00349 -0.00453
Li4 0.00011 0.00206 0.00010
Li5 -0.00190 0.00128 0.00017
Li6 0.00052 -0.00178 -0.00176
O1 -0.00798 -0.02798 -0.01859
O2 -0.01617 0.04102 -0.01396
O3 -0.02226 -0.02559 0.03241
O4 0.00148 0.00574 -0.00146
O5 0.01410 0.01009 -0.00130
O6 0.00007 -0.00063 -0.00227
O7 -0.00283 0.00241 0.00563
O8 0.00533 -0.00449 -0.00713
O9 0.00545 0.00820 0.00664
O10 -0.00194 -0.00462 0.00100
O11 0.00298 -0.00507 0.00483
O12 -0.00133 0.00096 0.00631
O13 0.00284 -0.00027 0.00170
O14 0.00036 0.00594 0.00283
O15 0.03443 -0.49088 -0.26441
O16 -0.01656 0.02278 -0.01391
O17 -0.00591 -0.00192 0.00366
O18 0.00107 0.00244 -0.00062
O19 0.04259 0.00656 0.01647
O20 -0.00246 -0.00224 -0.00310
O21 -0.00273 -0.00172 -0.00263
O22 0.00952 0.01031 -0.01203
O23 0.00463 0.01422 0.00086
O24 0.00113 -0.00191 -0.00036
O25 0.00057 -0.00706 0.00575
O26 -0.00105 0.00022 0.00104
O27 0.00275 -0.01078 0.01171
O28 -0.00041 0.00928 0.00657
Na1 0.00420 0.00051 0.00364
Cr1 -0.02581 0.45226 0.23209
Cr2 0.00004 -0.00115 -0.00218
Cr3 -0.01600 0.00741 -0.00797
Cr4 0.00010 -0.00426 -0.01014
Cr5 0.00000 0.00374 0.02182
Cr6 -0.00169 -0.00210 0.00355
Cr7 -0.00604 -0.01521 0.00630
Cr8 0.00137 0.00797 -0.01016
Cu1 0.00118 0.00019 0.00407

O15 moved by 0.00013 -0.01500 0.00000
Li1 -0.00188 0.00523 0.00549
Li2 0.00015 0.00374 -0.00334
Li3 0.00328 -0.00533 0.00415
Li4 -0.00073 -0.00207 -0.00062
Li5 0.00193 -0.00118 0.00098
Li6 0.00025 0.00125 0.00045
O1 -0.00797 -0.03434 -0.02114
O2 0.01003 -0.03701 0.00729
O3 0.02094 0.02431 -0.03565
O4 0.00146 0.00864 -0.00264
O5 0.00399 0.00404 0.00052
O6 -0.00189 -0.00211 -0.00572
O7 0.00166 -0.00223 -0.00390
O8 0.00268 -0.00047 0.00050
O9 0.00524 0.00505 0.00563
O10 -0.00479 -0.00199 -0.00303
O11 0.00049 -0.02134 0.00992
O12 0.00186 0.00132 -0.00379
O13 0.00448 -0.00545 0.00607
O14 -0.00109 0.01217 0.00870
O15 -0.03525 0.50876 0.27789
O16 -0.00372 0.01346 -0.00744
O17 -0.00689 -0.00269 0.00814
O18 0.00141 0.00419 -0.00315
O19 -0.04795 0.00006 -0.01348
O20 -0.00327 -0.00392 -0.00419
O21 -0.00293 -0.00003 -0.00148
O22 0.00539 -0.01706 0.00340
O23 0.00386 0.00582 0.01428
O24 0.00172 -0.00176 -0.00056
O25 0.00124 -0.00401 0.00446
O26 0.00022 -0.00047 -0.00021
O27 0.00584 0.00010 -0.00127
O28 -0.00171 -0.00136 -0.00175
Na1 -0.00195 0.00217 -0.00060
Cr1 0.02420 -0.47677 -0.24793
Cr2 -0.00222 -0.00010 0.00803
Cr3 0.01241 -0.00780 -0.00370
Cr4 -0.00389 0.00600 -0.00102
Cr5 0.00246 0.01776 0.01451
Cr6 0.00339 -0.00573 0.00549
Cr7 0.00698 0.01941 -0.02005
Cr8 0.00115 -0.01011 -0.00028
Cu1 -0.00057 0.00187 0.00103

O15 moved by -0.00035 -0.00604 0.01373
Li1 0.00013 -0.00046 0.00017
Li2 -0.00326 -0.00062 0.00051
Li3 0.00224 -0.00060 -0.00181
Li4 0.00067 -0.00197 0.00154
Li5 -0.00067 -0.00031 0.00110
Li6 0.00029 -0.00066 -0.00152
O1 -0.00798 -0.03103 -0.01996
O2 -0.00995 -0.00908 -0.03779
O3 0.00026 0.02444 0.00839
O4 0.00128 0.00601 -0.00125
O5 0.00626 0.00656 -0.00066
O6 -0.00062 -0.00127 -0.00338
O7 -0.00112 0.00065 0.00179
O8 0.00448 -0.00294 -0.00472
O9 0.00521 0.00665 0.00641
O10 -0.00148 -0.00423 0.00260
O11 0.00163 -0.01372 0.00764
O12 0.00003 0.00104 0.00207
O13 0.00325 -0.00189 0.00274
O14 -0.00120 0.00803 0.00722
O15 0.00915 -0.05305 -0.11763
O16 -0.01029 0.01872 -0.01164
O17 -0.00632 -0.00241 0.00637
O18 0.00127 0.00352 -0.00172
O19 0.00574 0.00764 0.00098
O20 -0.00245 -0.00217 -0.00263
O21 -0.00301 -0.00114 -0.00188
O22 0.00830 -0.00580 -0.00479
O23 0.00348 0.00425 0.01229
O24 0.00175 -0.00194 -0.00032
O25 0.00135 -0.00499 0.00531
O26 -0.00115 0.00011 0.00223
O27 0.00032 -0.00732 0.01093
O28 -0.00072 0.00591 0.00356
Na1 0.00191 0.00164 0.00233
Cr1 -0.00735 0.03720 0.13321
Cr2 -0.00100 -0.00086 0.00164
Cr3 -0.00511 0.00020 -0.00514
Cr4 -0.00161 -0.00111 -0.00636
Cr5 0.00243 0.01037 0.01861
Cr6 -0.00178 -0.00278 0.00189
Cr7 0.00265 0.00652 -0.00603
Cr8 0.00371 0.00209 -0.01376
Cu1 -0.00070 0.00084 0.00148

O15 moved by 0.00035 0.00604 -0.01373
Li1 -0.00122 0.00096 0.00310
Li2 -0.00153 -0.00043 -0.00228
Li3 0.00142 -0.00116 0.00131
Li4 -0.00024 0.00084 -0.00289
Li5 0.00065 0.00038 0.00006
Li6 0.00048 0.00010 0.00018
O1 -0.00798 -0.03127 -0.01976
O2 0.00353 0.01419 0.03073
O3 -0.00223 -0.02747 -0.01100
O4 0.00165 0.00829 -0.00280
O5 0.01174 0.00757 -0.00013
O6 -0.00118 -0.00147 -0.00457
O7 -0.00006 -0.00047 -0.00006
O8 0.00361 -0.00208 -0.00205
O9 0.00546 0.00662 0.00587
O10 -0.00517 -0.00241 -0.00444
O11 0.00183 -0.01264 0.00714
O12 0.00047 0.00124 0.00054
O13 0.00406 -0.00380 0.00500
O14 0.00042 0.01002 0.00439
O15 -0.00901 0.04195 0.10699
O16 -0.01004 0.01760 -0.00975
O17 -0.00649 -0.00220 0.00547
O18 0.00122 0.00311 -0.00203
O19 -0.01010 -0.00117 0.00222
O20 -0.00327 -0.00394 -0.00462
O21 -0.00267 -0.00063 -0.00218
O22 0.00666 -0.00111 -0.00379
O23 0.00508 0.01596 0.00275
O24 0.00108 -0.00174 -0.00060
O25 0.00043 -0.00613 0.00491
O26 0.00029 -0.00034 -0.00134
O27 0.00807 -0.00339 -0.00026
O28 -0.00140 0.00211 0.00131
Na1 0.00037 0.00107 0.00076
Cr1 0.00387 -0.03092 -0.12438
Cr2 -0.00117 -0.00040 0.00417
Cr3 0.00137 -0.00042 -0.00650
Cr4 -0.00213 0.00279 -0.00486
Cr5 0.00008 0.01107 0.01774
Cr6 0.00339 -0.00500 0.00700
Cr7 -0.00169 -0.00239 -0.00786
Cr8 -0.00101 -0.00415 0.00290
Cu1 0.00132 0.00122 0.00361

O16 moved by 0.01500 -0.00001 -0.00004
Li1 -0.00071 0.00055 0.00187
Li2 -0.00261 -0.00066 -0.00116
Li3 0.00165 -0.00105 0.00005
Li4 0.01347 -0.00018 0.00469
Li5 0.00788 0.00495 -0.00536
Li6 0.00035 0.00047 -0.00182
O1 -0.01642 -0.04043 -0.03463
O2 -0.00290 0.00135 -0.00248
O3 -0.00031 -0.00082 -0.00262
O4 0.00164 0.00698 -0.00185
O5 0.03354 -0.00794 0.01380
O6 -0.00020 -0.00258 -0.00519
O7 -0.00142 0.00227 0.00745
O8 0.00335 -0.00025 -0.00378
O9 0.00509 0.00553 0.00631
O10 -0.00189 -0.00321 -0.00057
O11 0.00248 -0.01283 0.00727
O12 0.00071 0.00124 0.00031
O13 0.00419 -0.00324 0.00421
O14 -0.00061 0.00845 0.00521
O15 0.00462 -0.01119 -0.00704
O16 -0.18331 0.17615 -0.13224
O17 -0.02727 0.01166 0.01441
O18 0.00128 0.00310 -0.00194
O19 -0.00603 0.00248 0.00033
O20 -0.00265 -0.00284 -0.00324
O21 -0.00284 -0.00082 -0.00212
O22 0.02283 0.00151 -0.01395
O23 0.00228 0.00964 0.00755
O24 0.00032 -0.00179 -0.00100
O25 -0.00001 -0.00620 0.00383
O26 -0.00142 -0.00034 0.00369
O27 0.00584 -0.01366 0.01418
O28 0.00048 0.00300 -0.00047
Na1 0.00016 0.00251 0.00197
Cr1 -0.00128 0.00793 0.00674
Cr2 0.00163 -0.00093 -0.00053
Cr3 0.00241 0.00597 -0.00325
Cr4 -0.00242 0.00225 -0.00417
Cr5 0.15353 -0.15183 0.12511
Cr6 -0.00012 -0.00379 0.00382
Cr7 -0.01463 0.00399 0.00093
Cr8 -0.00046 0.00318 -0.00954
Cu1 -0.00024 0.00141 0.00526

O16 moved by -0.01500 0.00001 0.00004
Li1 -0.00041 -0.00003 0.00143
Li2 -0.00215 -0.00039 -0.00064
Li3 0.00201 -0.00073 -0.00048
Li4 -0.01142 -0.00082 -0.00480
Li5 -0.00793 -0.00517 0.00681
Li6 0.00042 -0.00099 0.00048
O1 0.00050 -0.02214 -0.00500
O2 -0.00366 0.00392 -0.00439
O3 -0.00169 -0.00157 0.00013
O4 0.00131 0.00736 -0.00223
O5 -0.01621 0.02242 -0.01502
O6 -0.00161 -0.00016 -0.00278
O7 0.00023 -0.00207 -0.00565
O8 0.00473 -0.00480 -0.00300
O9 0.00558 0.00771 0.00596
O10 -0.00481 -0.00341 -0.00140
O11 0.00095 -0.01350 0.00747
O12 -0.00019 0.00105 0.00225
O13 0.00313 -0.00247 0.00354
O14 -0.00015 0.00964 0.00637
O15 -0.00416 0.00157 -0.00139
O16 0.15992 -0.14380 0.11246
O17 0.01456 -0.01660 -0.00278
O18 0.00121 0.00353 -0.00183
O19 0.00131 0.00398 0.00275
O20 -0.00306 -0.00330 -0.00402
O21 -0.00282 -0.00095 -0.00194
O22 -0.00767 -0.00837 0.00534
O23 0.00626 0.01039 0.00765
O24 0.00251 -0.00189 0.00007
O25 0.00172 -0.00488 0.00643
O26 0.00056 0.00010 -0.00280
O27 0.00260 0.00302 -0.00367
O28 -0.00261 0.00497 0.00535
Na1 0.00209 0.00022 0.00112
Cr1 -0.00194 -0.00391 -0.00058
Cr2 -0.00380 -0.00033 0.00634
Cr3 -0.00598 -0.00624 -0.00833
Cr4 -0.00135 -0.00053 -0.00701
Cr5 -0.14946 0.17752 -0.09131
Cr6 0.00178 -0.00403 0.00512
Cr7 0.01571 0.00023 -0.01474
Cr8 0.00309 -0.00528 -0.00118
Cu1 0.00089 0.00072 -0.00009

O16 moved by -0.00013 0.01500 0.00000
Li1 -0.00130 -0.00105 0.00178
Li2 -0.00333 -0.00151 -0.00169
Li3 0.00129 -0.00001 -0.00009
Li4 0.01104 0.00236 0.00578
Li5 -0.00354 -0.00384 0.00628
Li6 0.00067 -0.00330 0.00227
O1 -0.01939 0.01019 -0.01992
O2 -0.00398 0.00491 -0.00464
O3 -0.00107 -0.00151 0.00019
O4 0.00154 0.00768 -0.00268
O5 -0.01844 -0.00549 -0.00134
O6 -0.00186 0.00115 -0.00144
O7 0.00021 -0.00098 -0.00287
O8 0.00734 0.01812 0.00849
O9 0.00767 0.01300 0.00832
O10 -0.00517 -0.00353 -0.00157
O11 0.00165 -0.01143 0.00653
O12 0.00055 0.00116 0.00099
O13 0.00416 -0.00351 0.00501
O14 -0.00012 0.01079 0.00749
O15 -0.00340 -0.00005 -0.00161
O16 0.15842 -0.39440 0.21621
O17 0.00929 -0.00258 -0.02316
O18 0.00073 0.00277 -0.00103
O19 -0.00251 0.00510 0.00198
O20 -0.00397 -0.00362 -0.00557
O21 -0.00148 -0.00008 -0.00448
O22 0.00843 -0.00433 -0.00076
O23 0.00554 0.00790 0.00824
O24 -0.00194 -0.00226 -0.00079
O25 0.00218 -0.00050 0.01096
O26 0.00155 -0.00001 -0.00550
O27 -0.00415 0.00966 -0.01337
O28 0.00166 -0.00096 -0.00187
Na1 0.00287 -0.00120 0.00009
Cr1 -0.00024 -0.00367 0.00019
Cr2 -0.00091 -0.00113 0.00436
Cr3 -0.00202 -0.01660 -0.01915
Cr4 -0.00146 0.00655 -0.00388
Cr5 -0.16535 0.37938 -0.18013
Cr6 0.00130 -0.00357 0.00815
Cr7 0.01063 0.00013 -0.00665
Cr8 0.00459 -0.00971 0.00238
Cu1 0.00229 -0.00004 -0.00147

O16 moved by 0.00013 -0.01500 0.00000
Li1 0.00021 0.00156 0.00154
Li2 -0.00145 0.00049 -0.00013
Li3 0.00239 -0.00176 -0.00034
Li4 -0.01064 -0.00350 -0.00698
Li5 0.00318 0.00349 -0.00465
Li6 0.00009 0.00268 -0.00352
O1 0.00296 -0.07091 -0.01971
O2 -0.00259 0.00039 -0.00225
O3 -0.00094 -0.00089 -0.00268
O4 0.00140 0.00665 -0.00139
O5 0.03566 0.01913 0.00067
O6 0.00004 -0.00388 -0.00652
O7 -0.00138 0.00111 0.00446
O8 0.00045 -0.02347 -0.01530
O9 0.00302 0.00030 0.00393
O10 -0.00155 -0.00309 -0.00040
O11 0.00181 -0.01494 0.00822
O12 -0.00002 0.00113 0.00154
O13 0.00317 -0.00223 0.00277
O14 -0.00063 0.00730 0.00409
O15 0.00376 -0.00942 -0.00677
O16 -0.16535 0.41310 -0.22176
O17 -0.02146 -0.00247 0.03415
O18 0.00177 0.00391 -0.00276
O19 -0.00211 0.00135 0.00111
O20 -0.00178 -0.00251 -0.00173
O21 -0.00419 -0.00168 0.00042
O22 0.00634 -0.00272 -0.00762
O23 0.00305 0.01217 0.00698
O24 0.00479 -0.00144 -0.00014
O25 -0.00048 -0.01058 -0.00087
O26 -0.00240 -0.00025 0.00636
O27 0.01264 -0.02028 0.02401
O28 -0.00369 0.00887 0.00660
Na1 -0.00057 0.00389 0.00293
Cr1 -0.00302 0.00756 0.00591
Cr2 -0.00134 -0.00012 0.00160
Cr3 -0.00156 0.01624 0.00763
Cr4 -0.00235 -0.00472 -0.00724
Cr5 0.15536 -0.34000 0.20072
Cr6 0.00039 -0.00422 0.00081
Cr7 -0.00931 0.00390 -0.00731
Cr8 -0.00193 0.00757 -0.01305
Cu1 -0.00170 0.00227 0.00666

O16 moved by -0.00035 -0.00604 0.01373
Li1 -0.00014 0.00155 0.00071
Li2 -0.00143 0.00000 0.00042
Li3 0.00237 -0.00191 -0.00112
Li4 -0.00321 -0.00130 -0.00012
Li5 0.00252 0.00549 -0.00167
Li6 0.00026 0.00241 -0.00448
O1 -0.01407 -0.05159 -0.05226
O2 -0.00266 0.00101 -0.00284
O3 -0.00084 -0.00085 -0.00235
O4 0.00143 0.00652 -0.00106
O5 0.04259 0.01449 0.00096
O6 0.00039 -0.00322 -0.00594
O7 -0.00109 0.00307 0.01026
O8 0.00442 -0.01573 -0.01504
O9 0.00409 0.00213 0.00456
O10 -0.00083 -0.00305 -0.00028
O11 0.00203 -0.01485 0.00841
O12 -0.00065 0.00097 0.00347
O13 0.00262 -0.00152 0.00202
O14 -0.00059 0.00682 0.00333
O15 0.00299 -0.00940 -0.00737
O16 -0.17661 0.36546 -0.29676
O17 -0.00783 -0.02037 0.03881
O18 0.00175 0.00364 -0.00241
O19 -0.00387 0.00191 0.00077
O20 -0.00162 -0.00230 -0.00125
O21 -0.00442 -0.00193 0.00062
O22 0.00960 -0.00230 -0.01029
O23 0.00390 0.01165 0.00767
O24 0.00649 -0.00130 0.00054
O25 -0.00034 -0.00234 0.00528
O26 -0.00299 -0.00006 0.00726
O27 0.01631 -0.02884 0.03071
O28 -0.00765 0.01199 0.01170
Na1 -0.00070 0.00355 0.00353
Cr1 -0.00185 0.00716 0.00653
Cr2 -0.00107 -0.00087 -0.00353
Cr3 -0.00272 0.00874 0.00855
Cr4 -0.00146 -0.00922 -0.01082
Cr5 0.15098 -0.29946 0.27957
Cr6 0.00016 -0.00397 0.00011
Cr7 -0.01247 0.00499 -0.00635
Cr8 -0.00293 0.00984 -0.01474
Cu1 -0.00086 0.00297 0.00491

O16 moved by 0.00035 0.00604 -0.01373
Li1 -0.00097 -0.00104 0.00257
Li2 -0.00338 -0.00103 -0.00221
Li3 0.00130 0.00013 0.00066
Li4 0.00407 0.00035 -0.00087
Li5 -0.00319 -0.00615 0.00358
Li6 0.00050 -0.00303 0.00321
O1 -0.00137 -0.01039 0.01375
O2 -0.00392 0.00432 -0.00409
O3 -0.00117 -0.00155 -0.00012
O4 0.00151 0.00780 -0.00299
O5 -0.02525 -0.00075 -0.00168
O6 -0.00218 0.00055 -0.00197
O7 -0.00008 -0.00289 -0.00846
O8 0.00369 0.01082 0.00819
O9 0.00660 0.01122 0.00774
O10 -0.00586 -0.00356 -0.00168
O11 0.00143 -0.01154 0.00636
O12 0.00115 0.00131 -0.00086
O13 0.00468 -0.00419 0.00574
O14 -0.00015 0.01127 0.00824
O15 -0.00265 -0.00007 -0.00104
O16 0.16950 -0.35010 0.28567
O17 -0.00480 0.01627 -0.02845
O18 0.00075 0.00302 -0.00138
O19 -0.00081 0.00458 0.00231
O20 -0.00412 -0.00382 -0.00603
O21 -0.00126 0.00016 -0.00467
O22 0.00515 -0.00478 0.00184
O23 0.00463 0.00842 0.00754
O24 -0.00356 -0.00241 -0.00143
O25 0.00209 -0.00864 0.00497
O26 0.00211 -0.00021 -0.00632
O27 -0.00766 0.01783 -0.01976
O28 0.00549 -0.00399 -0.00683
Na1 0.00300 -0.00088 -0.00048
Cr1 -0.00136 -0.00329 -0.00039
Cr2 -0.00119 -0.00042 0.00927
Cr3 -0.00096 -0.00935 -0.02008
Cr4 -0.00232 0.01091 -0.00042
Cr5 -0.16177 0.34239 -0.25486
Cr6 0.00153 -0.00381 0.00881
Cr7 0.01375 -0.00088 -0.00757
Cr8 0.00559 -0.01195 0.00402
Cu1 0.00146 -0.00067 0.00016

O17 moved by 0.01500 -0.00001 -0.00004
Li1 -0.00123 0.00001 0.00150
Li2 -0.00223 -0.00043 -0.00109
Li3 0.00161 -0.00058 -0.00004
Li4 0.00207 -0.00011 -0.00007
Li5 -0.00061 -0.00131 0.00184
Li6 0.00471 -0.00530 0.00448
O1 -0.01651 -0.04761 -0.02265
O2 -0.00288 0.00284 -0.00341
O3 -0.00082 -0.00118 -0.00107
O4 0.00158 0.00695 -0.00210
O5 0.04378 0.00901 -0.01114
O6 -0.00329 0.00380 0.00003
O7 -0.00057 -0.00001 0.00013
O8 0.00406 -0.00209 -0.00203
O9 0.00479 0.00460 0.00711
O10 -0.00140 -0.00335 -0.00059
O11 0.00547 -0.01380 0.00799
O12 0.00048 0.00127 0.00091
O13 0.00392 -0.00274 0.00355
O14 -0.00035 0.00753 0.00485
O15 0.00003 -0.00427 -0.00390
O16 -0.03095 0.03329 -0.00637
O17 -0.17428 -0.00902 0.20583
O18 0.00120 0.00526 -0.00292
O19 -0.00378 0.00363 0.00174
O20 -0.00157 -0.00328 -0.00153
O21 -0.00260 -0.00090 -0.00260
O22 0.01404 -0.00522 -0.00113
O23 0.02374 0.00738 0.01265
O24 0.00133 -0.00193 -0.00081
O25 -0.00133 -0.00620 0.00576
O26 0.00032 0.00015 -0.01391
O27 0.00323 -0.00336 0.00354
O28 -0.00058 0.00347 0.00155
Na1 0.00005 0.00261 0.00257
Cr1 -0.00166 0.00132 0.00254
Cr2 -0.00255 -0.00406 0.00225
Cr3 -0.00023 -0.00150 -0.00759
Cr4 -0.00246 0.00124 -0.00418
Cr5 0.15563 0.02595 -0.16947
Cr6 -0.00085 -0.00406 0.00436
Cr7 -0.02590 0.00526 -0.01606
Cr8 -0.00010 -0.00200 -0.00141
Cu1 0.00672 -0.00128 0.00092

O17 moved by -0.01500 0.00001 0.00004
Li1 0.00010 0.00051 0.00181
Li2 -0.00254 -0.00064 -0.00073
Li3 0.00205 -0.00120 -0.00038
Li4 -0.00178 -0.00084 -0.00119
Li5 0.00060 0.00138 -0.00069
Li6 -0.00384 0.00466 -0.00575
O1 0.00066 -0.01443 -0.01722
O2 -0.00369 0.00247 -0.00348
O3 -0.00119 -0.00122 -0.00140
O4 0.00139 0.00739 -0.00197
O5 -0.02641 0.00500 0.01082
O6 0.00146 -0.00659 -0.00805
O7 -0.00062 0.00019 0.00165
O8 0.00403 -0.00291 -0.00475
O9 0.00589 0.00862 0.00513
O10 -0.00530 -0.00328 -0.00137
O11 -0.00189 -0.01249 0.00675
O12 0.00004 0.00102 0.00166
O13 0.00341 -0.00297 0.00422
O14 -0.00041 0.01058 0.00674
O15 0.00035 -0.00525 -0.00451
O16 0.01090 0.00276 -0.01526
O17 0.16157 0.00584 -0.20098
O18 0.00128 0.00137 -0.00084
O19 -0.00091 0.00285 0.00135
O20 -0.00415 -0.00283 -0.00575
O21 -0.00307 -0.00087 -0.00146
O22 0.00094 -0.00178 -0.00722
O23 -0.01476 0.01240 0.00255
O24 0.00153 -0.00175 -0.00010
O25 0.00306 -0.00482 0.00445
O26 -0.00130 -0.00045 0.01492
O27 0.00528 -0.00736 0.00705
O28 -0.00154 0.00451 0.00331
Na1 0.00222 0.00010 0.00049
Cr1 -0.00157 0.00262 0.00358
Cr2 0.00037 0.00280 0.00356
Cr3 -0.00338 0.00122 -0.00397
Cr4 -0.00131 0.00046 -0.00703
Cr5 -0.15371 -0.00523 0.21293
Cr6 0.00248 -0.00375 0.00454
Cr7 0.02681 -0.00108 0.00210
Cr8 0.00274 -0.00009 -0.00934
Cu1 -0.00580 0.00308 0.00382

O17 moved by -0.00013 0.01500 0.00000
Li1 -0.00019 -0.00012 0.00148
Li2 -0.00224 -0.00041 -0.00038
Li3 0.00151 -0.00093 -0.00075
Li4 0.00078 -0.00072 0.00009
Li5 -0.00035 -0.00084 0.00161
Li6 -0.00042 0.01216 -0.00898
O1 -0.02627 -0.05227 0.00079
O2 -0.00322 0.00262 -0.00353
O3 -0.00107 -0.00095 -0.00107
O4 0.00139 0.00603 -0.00115
O5 0.02129 0.00440 -0.00037
O6 0.00011 -0.00796 -0.00813
O7 -0.00007 -0.00030 -0.00114
O8 0.00395 -0.00248 -0.00287
O9 0.00535 0.01730 0.00999
O10 -0.00407 -0.00322 -0.00127
O11 0.00307 -0.01578 0.00931
O12 0.00048 0.00123 0.00092
O13 0.00371 -0.00279 0.00355
O14 -0.00024 0.00880 0.00527
O15 0.00033 -0.00436 -0.00415
O16 0.00402 0.01816 -0.03018
O17 -0.01362 -0.12198 0.05382
O18 0.00188 0.00549 -0.00348
O19 -0.00201 0.00315 0.00187
O20 -0.00618 -0.00410 -0.00696
O21 -0.00245 -0.00092 -0.00288
O22 0.00934 -0.00403 -0.00478
O23 -0.00408 0.01012 0.00618
O24 -0.00026 -0.00149 -0.00096
O25 0.00484 0.01330 0.00185
O26 0.00022 -0.00466 0.00330
O27 0.00372 -0.00456 0.00442
O28 -0.00079 0.00368 0.00172
Na1 0.00061 0.00203 0.00223
Cr1 -0.00215 0.00130 0.00279
Cr2 0.00087 0.00000 0.00713
Cr3 -0.00448 -0.00893 -0.00716
Cr4 -0.00138 0.00138 -0.00447
Cr5 0.02465 0.09410 -0.03596
Cr6 0.00230 -0.00137 0.00603
Cr7 -0.00742 0.00846 -0.00929
Cr8 0.00046 -0.00188 -0.00266
Cu1 -0.01190 0.03330 0.01824

O17 moved by 0.00013 -0.01500 0.00000
Li1 -0.00089 0.00065 0.00181
Li2 -0.00254 -0.00062 -0.00141
Li3 0.00216 -0.00087 0.00030
Li4 -0.00046 -0.00027 -0.00130
Li5 0.00033 0.00087 -0.00044
Li6 0.00110 -0.01191 0.00667
O1 0.01025 -0.01003 -0.04012
O2 -0.00334 0.00266 -0.00336
O3 -0.00094 -0.00144 -0.00142
O4 0.00155 0.00829 -0.00291
O5 -0.00299 0.00977 -0.00029
O6 -0.00190 0.00530 0.00017
O7 -0.00110 0.00047 0.00285
O8 0.00411 -0.00250 -0.00383
O9 0.00528 -0.00387 0.00233
O10 -0.00264 -0.00340 -0.00070
O11 0.00042 -0.01065 0.00548
O12 0.00004 0.00105 0.00164
O13 0.00361 -0.00292 0.00420
O14 -0.00051 0.00928 0.00632
O15 0.00005 -0.00512 -0.00425
O16 -0.02450 0.01829 0.00913
O17 -0.00187 0.11756 -0.03681
O18 0.00062 0.00121 -0.00033
O19 -0.00255 0.00331 0.00125
O20 0.00043 -0.00205 -0.00033
O21 -0.00321 -0.00085 -0.00119
O22 0.00557 -0.00298 -0.00375
O23 0.01282 0.00998 0.00908
O24 0.00311 -0.00220 0.00003
O25 -0.00321 -0.02493 0.00840
O26 -0.00112 0.00447 -0.00241
O27 0.00479 -0.00612 0.00614
O28 -0.00134 0.00430 0.00313
Na1 0.00164 0.00070 0.00084
Cr1 -0.00116 0.00260 0.00330
Cr2 -0.00308 -0.00133 -0.00129
Cr3 0.00078 0.00862 -0.00454
Cr4 -0.00239 0.00033 -0.00670
Cr5 -0.02050 -0.07166 0.06895
Cr6 -0.00062 -0.00641 0.00292
Cr7 0.00823 -0.00420 -0.00472
Cr8 0.00216 -0.00022 -0.00804
Cu1 0.01380 -0.03321 -0.01483

O17 moved by -0.00035 -0.00604 0.01373
Li1 -0.00161 0.00106 0.00263
Li2 -0.00308 -0.00203 -0.00279
Li3 0.00125 -0.00126 0.00103
Li4 -0.00393 0.00069 -0.00473
Li5 0.00173 0.00500 -0.00385
Li6 0.00137 -0.00553 0.00455
O1 -0.00467 0.00764 -0.00387
O2 -0.00421 0.00350 -0.00350
O3 -0.00087 -0.00134 -0.00140
O4 0.00262 0.00960 -0.00351
O5 -0.03972 0.00724 -0.01730
O6 -0.00045 -0.00633 -0.01021
O7 -0.00139 0.00061 0.00448
O8 0.00520 -0.00396 -0.00796
O9 0.00529 -0.00019 0.00148
O10 -0.00328 -0.00377 -0.00094
O11 -0.00086 -0.00805 0.00389
O12 -0.00034 0.00088 0.00280
O13 0.00333 -0.00323 0.00582
O14 -0.00054 0.01395 0.00891
O15 0.00063 -0.00698 -0.00468
O16 -0.00740 -0.00890 0.02003
O17 0.19411 0.08893 -0.45601
O18 0.00017 -0.00210 0.00127
O19 -0.00492 0.00370 0.00008
O20 0.00511 -0.00254 0.00386
O21 -0.00436 -0.00066 0.00126
O22 0.00983 -0.00267 -0.00692
O23 -0.00328 0.00839 0.00320
O24 0.00270 -0.00138 0.00099
O25 0.00186 -0.00594 0.00312
O26 -0.01201 -0.00046 0.03612
O27 0.00724 -0.01095 0.01012
O28 -0.00249 0.00502 0.00525
Na1 0.00355 -0.00273 -0.00135
Cr1 0.00026 0.00377 0.00441
Cr2 0.00121 0.00405 0.00018
Cr3 0.00025 0.00514 0.00208
Cr4 -0.00110 -0.00001 -0.01071
Cr5 -0.17952 -0.05910 0.42281
Cr6 -0.00213 -0.00906 -0.00082
Cr7 0.02422 -0.00579 0.00715
Cr8 0.00320 0.00038 -0.01691
Cu1 0.00708 -0.01461 -0.00006

O17 moved by 0.00035 0.00604 -0.01373
Li1 0.00050 -0.00052 0.00064
Li2 -0.00172 0.00100 0.00100
Li3 0.00241 -0.00054 -0.00149
Li4 0.00413 -0.00170 0.00348
Li5 -0.00168 -0.00484 0.00496
Li6 -0.00081 0.00687 -0.00752
O1 -0.01096 -0.06869 -0.03560
O2 -0.00237 0.00182 -0.00342
O3 -0.00113 -0.00106 -0.00109
O4 0.00033 0.00471 -0.00052
O5 0.05697 0.00684 0.01588
O6 -0.00131 0.00343 0.00219
O7 0.00021 -0.00043 -0.00270
O8 0.00292 -0.00106 0.00110
O9 0.00539 0.01333 0.01076
O10 -0.00337 -0.00285 -0.00100
O11 0.00429 -0.01832 0.01085
O12 0.00084 0.00140 -0.00019
O13 0.00397 -0.00248 0.00195
O14 -0.00020 0.00414 0.00268
O15 -0.00024 -0.00255 -0.00375
O16 -0.01285 0.04420 -0.04020
O17 -0.19020 -0.09417 0.44338
O18 0.00233 0.00875 -0.00504
O19 0.00022 0.00278 0.00298
O20 -0.01085 -0.00355 -0.01110
O21 -0.00131 -0.00110 -0.00530
O22 0.00503 -0.00433 -0.00165
O23 0.01155 0.01162 0.01194
O24 0.00018 -0.00231 -0.00188
O25 -0.00007 -0.00484 0.00704
O26 0.01129 0.00012 -0.03576
O27 0.00129 0.00022 0.00049
O28 0.00033 0.00300 -0.00034
Na1 -0.00124 0.00539 0.00440
Cr1 -0.00348 0.00018 0.00177
Cr2 -0.00340 -0.00529 0.00562
Cr3 -0.00387 -0.00546 -0.01344
Cr4 -0.00264 0.00168 -0.00057
Cr5 0.16533 0.07905 -0.35997
Cr6 0.00377 0.00128 0.00965
Cr7 -0.02281 0.01002 -0.02093
Cr8 -0.00057 -0.00246 0.00611
Cu1 -0.00619 0.01669 0.00463

O18 moved by 0.01500 -0.00001 -0.00004
Li1 -0.00288 0.00014 0.00149
Li2 -0.00332 -0.00124 -0.00057
Li3 0.00030 -0.00153 -0.00055
Li4 0.00051 0.00009 -0.00007
Li5 0.00008 0.00005 0.00007
Li6 0.00793 0.00719 -0.00505
O1 -0.00816 -0.03088 -0.01981
O2 -0.00311 0.00265 -0.00336
O3 -0.00096 -0.00117 -0.00057
O4 0.00181 0.00809 -0.00251
O5 0.01000 0.00692 -0.00019
O6 -0.00076 0.01432 -0.01357
O7 -0.00197 0.01553 -0.00923
O8 0.00451 -0.00274 -0.00446
O9 0.00737 0.00364 -0.00211
O10 -0.00062 -0.00472 -0.00090
O11 0.00217 -0.01389 0.00800
O12 0.00350 0.00144 -0.00052
O13 0.00450 -0.00319 0.00460
O14 -0.00056 0.01017 0.00614
O15 0.00018 -0.00492 -0.00425
O16 -0.01013 0.01764 -0.01038
O17 -0.00645 -0.00168 0.00501
O18 -0.05988 -0.05380 0.03698
O19 -0.00413 0.00358 0.00118
O20 0.00129 0.00070 -0.00217
O21 -0.00301 -0.00093 -0.00171
O22 0.00760 -0.00352 -0.00443
O23 0.00427 0.00984 0.00754
O24 -0.00781 -0.01842 0.00938
O25 0.00109 -0.00573 0.00370
O26 -0.00141 0.00077 -0.00030
O27 0.00248 -0.00360 0.00452
O28 0.00086 0.00209 0.00276
Na1 0.00110 0.00126 0.00135
Cr1 -0.00080 0.00226 0.00243
Cr2 0.06273 0.03064 -0.01589
Cr3 0.00094 0.00297 -0.00053
Cr4 -0.00952 0.00367 -0.00504
Cr5 0.00062 0.01094 0.01825
Cr6 -0.00255 -0.00610 0.00212
Cr7 -0.00029 0.00279 -0.00727
Cr8 0.00242 -0.00129 -0.00396
Cu1 0.00005 -0.00007 0.00390

O18 moved by -0.01500 0.00001 0.00004
Li1 0.00177 0.00040 0.00177
Li2 -0.00144 0.00021 -0.00124
Li3 0.00341 -0.00027 0.00010
Li4 -0.00023 -0.00109 -0.00119
Li5 -0.00009 0.00002 0.00110
Li6 -0.00719 -0.00804 0.00390
O1 -0.00780 -0.03145 -0.01992
O2 -0.00346 0.00265 -0.00354
O3 -0.00106 -0.00122 -0.00189
O4 0.00112 0.00622 -0.00154
O5 0.00798 0.00719 -0.00058
O6 -0.00134 -0.01686 0.00541
O7 0.00050 -0.01496 0.01096
O8 0.00357 -0.00227 -0.00229
O9 0.00326 0.00969 0.01458
O10 -0.00611 -0.00193 -0.00109
O11 0.00130 -0.01254 0.00681
O12 -0.00299 0.00088 0.00310
O13 0.00277 -0.00248 0.00311
O14 -0.00019 0.00791 0.00545
O15 0.00019 -0.00457 -0.00415
O16 -0.01019 0.01868 -0.01102
O17 -0.00636 -0.00294 0.00683
O18 0.06394 0.06443 -0.04324
O19 -0.00050 0.00288 0.00193
O20 -0.00712 -0.00693 -0.00511
O21 -0.00264 -0.00083 -0.00237
O22 0.00736 -0.00347 -0.00413
O23 0.00429 0.01023 0.00769
O24 0.01044 0.01511 -0.01055
O25 0.00068 -0.00536 0.00652
O26 0.00056 -0.00099 0.00118
O27 0.00604 -0.00712 0.00607
O28 -0.00300 0.00589 0.00206
Na1 0.00116 0.00145 0.00173
Cr1 -0.00245 0.00165 0.00368
Cr2 -0.06564 -0.03650 0.02436
Cr3 -0.00463 -0.00332 -0.01114
Cr4 0.00589 -0.00200 -0.00608
Cr5 0.00190 0.01051 0.01811
Cr6 0.00424 -0.00165 0.00685
Cr7 0.00126 0.00142 -0.00665
Cr8 0.00021 -0.00074 -0.00674
Cu1 0.00059 0.00211 0.00115

O18 moved by -0.00013 0.01500 0.00000
Li1 0.00024 0.00115 0.00274
Li2 -0.00386 -0.00424 0.00175
Li3 -0.00200 -0.00148 -0.00182
Li4 0.00070 0.00369 0.00205
Li5 -0.00072 0.00117 -0.00079
Li6 0.00148 0.00359 -0.00223
O1 -0.00814 -0.03137 -0.02067
O2 -0.00333 0.00297 -0.00351
O3 -0.00091 -0.00205 -0.00082
O4 0.00230 0.01159 -0.00392
O5 0.00953 0.00696 -0.00061
O6 0.01824 0.02869 0.00609
O7 0.01987 -0.02786 -0.03145
O8 0.00457 -0.00267 -0.00377
O9 0.00694 -0.00089 -0.00314
O10 -0.00519 -0.00099 0.00045
O11 0.00054 -0.00743 0.00250
O12 -0.00111 -0.00134 0.00566
O13 0.00433 -0.00255 0.00418
O14 -0.00179 0.01482 0.00792
O15 0.00011 -0.00565 -0.00438
O16 -0.01039 0.01760 -0.01063
O17 -0.00446 -0.00017 0.00098
O18 -0.05862 -0.52865 0.27872
O19 -0.00278 0.00216 -0.00033
O20 0.00400 0.00206 -0.00085
O21 -0.00379 -0.00068 -0.00010
O22 0.00869 -0.00385 -0.00752
O23 0.00574 0.01205 0.00948
O24 -0.02994 0.00073 -0.01035
O25 0.00025 -0.00743 0.00711
O26 -0.00251 0.01062 0.00470
O27 0.00152 0.00171 0.01062
O28 0.00135 -0.00070 0.00196
Na1 0.00124 -0.00012 0.00214
Cr1 0.00027 0.00350 0.00358
Cr2 0.03902 0.50347 -0.24896
Cr3 -0.00213 0.01018 0.00094
Cr4 0.00450 0.01284 -0.00748
Cr5 -0.00043 0.01085 0.02174
Cr6 0.00016 -0.01109 0.00135
Cr7 -0.00087 -0.00302 -0.00262
Cr8 0.00745 -0.01725 -0.01450
Cu1 -0.00009 -0.00097 0.00380

O18 moved by 0.00013 -0.01500 0.00000
Li1 -0.00133 -0.00064 0.00053
Li2 -0.00096 0.00315 -0.00348
Li3 0.00563 -0.00028 0.00133
Li4 -0.00040 -0.00460 -0.00319
Li5 0.00072 -0.00109 0.00197
Li6 -0.00165 -0.00536 0.00191
O1 -0.00783 -0.03096 -0.01909
O2 -0.00324 0.00235 -0.00342
O3 -0.00110 -0.00036 -0.00167
O4 0.00065 0.00276 -0.00014
O5 0.00847 0.00714 -0.00017
O6 -0.01961 -0.03025 -0.01363
O7 -0.02043 0.02677 0.03235
O8 0.00354 -0.00235 -0.00304
O9 0.00381 0.01414 0.01527
O10 -0.00143 -0.00565 -0.00241
O11 0.00292 -0.01892 0.01226
O12 0.00155 0.00358 -0.00296
O13 0.00299 -0.00314 0.00356
O14 0.00106 0.00330 0.00365
O15 0.00027 -0.00390 -0.00406
O16 -0.00995 0.01873 -0.01079
O17 -0.00833 -0.00447 0.01082
O18 0.05781 0.50649 -0.26096
O19 -0.00192 0.00429 0.00336
O20 -0.00972 -0.00814 -0.00637
O21 -0.00187 -0.00107 -0.00398
O22 0.00630 -0.00315 -0.00112
O23 0.00284 0.00805 0.00579
O24 0.03201 -0.00443 0.00927
O25 0.00154 -0.00369 0.00306
O26 0.00163 -0.01108 -0.00382
O27 0.00694 -0.01243 -0.00014
O28 -0.00344 0.00862 0.00288
Na1 0.00103 0.00282 0.00097
Cr1 -0.00346 0.00045 0.00262
Cr2 -0.03739 -0.47450 0.23285
Cr3 -0.00161 -0.01040 -0.01227
Cr4 -0.00816 -0.01093 -0.00380
Cr5 0.00295 0.01058 0.01467
Cr6 0.00146 0.00325 0.00756
Cr7 0.00179 0.00719 -0.01125
Cr8 -0.00487 0.01516 0.00388
Cu1 0.00080 0.00297 0.00120

O18 moved by -0.00035 -0.00604 0.01373
Li1 -0.00140 0.00005 0.00085
Li2 -0.00072 0.00247 -0.00362
Li3 0.00546 -0.00090 0.00136
Li4 0.00026 -0.00362 -0.00332
Li5 0.00006 -0.00126 0.00093
Li6 -0.00167 -0.00496 0.00395
O1 -0.00791 -0.03168 -0.01958
O2 -0.00318 0.00200 -0.00300
O3 -0.00131 -0.00029 -0.00117
O4 0.00076 0.00394 -0.00065
O5 0.00863 0.00724 -0.00012
O6 -0.02170 -0.00847 -0.03620
O7 -0.01620 -0.00502 0.03248
O8 0.00293 -0.00219 -0.00157
O9 -0.00064 0.01541 0.02172
O10 -0.00442 -0.00496 -0.00266
O11 0.00314 -0.01980 0.01269
O12 0.00144 0.00349 -0.00307
O13 0.00271 -0.00271 0.00339
O14 0.00094 0.00564 0.00451
O15 0.00013 -0.00323 -0.00347
O16 -0.01013 0.01919 -0.01090
O17 -0.00812 -0.00466 0.01039
O18 0.06132 0.44569 -0.31532
O19 -0.00099 0.00483 0.00565
O20 -0.00890 -0.00808 -0.00686
O21 -0.00193 -0.00101 -0.00348
O22 0.00665 -0.00309 -0.00205
O23 0.00245 0.00779 0.00522
O24 0.02664 -0.00525 0.00445
O25 0.00046 -0.00356 0.00590
O26 0.00170 -0.00783 -0.00268
O27 0.00477 -0.00630 0.00520
O28 -0.00181 0.00614 0.00254
Na1 0.00090 0.00262 0.00073
Cr1 -0.00477 -0.00023 0.00070
Cr2 -0.03686 -0.40831 0.30405
Cr3 0.00031 -0.01215 -0.01988
Cr4 -0.00633 -0.00701 -0.00186
Cr5 0.00303 0.01060 0.01541
Cr6 0.00259 0.00191 0.00800
Cr7 0.00162 0.00800 -0.01088
Cr8 -0.00162 0.00786 0.00268
Cu1 0.00172 0.00166 -0.00047

O18 moved by 0.00035 0.00604 -0.01373
Li1 0.00029 0.00048 0.00247
Li2 -0.00409 -0.00356 0.00185
Li3 -0.00186 -0.00089 -0.00181
Li4 0.00004 0.00268 0.00208
Li5 -0.00007 0.00131 0.00018
Li6 0.00149 0.00293 -0.00447
O1 -0.00805 -0.03064 -0.02015
O2 -0.00338 0.00328 -0.00389
O3 -0.00069 -0.00212 -0.00131
O4 0.00219 0.01043 -0.00343
O5 0.00939 0.00687 -0.00065
O6 0.02036 0.00585 0.02955
O7 0.01548 0.00553 -0.03178
O8 0.00516 -0.00281 -0.00516
O9 0.01118 -0.00215 -0.00941
O10 -0.00232 -0.00162 0.00071
O11 0.00033 -0.00658 0.00207
O12 -0.00096 -0.00124 0.00569
O13 0.00462 -0.00301 0.00437
O14 -0.00171 0.01253 0.00712
O15 0.00024 -0.00625 -0.00492
O16 -0.01020 0.01712 -0.01048
O17 -0.00467 0.00000 0.00139
O18 -0.06148 -0.46864 0.32500
O19 -0.00363 0.00166 -0.00249
O20 0.00321 0.00199 -0.00040
O21 -0.00373 -0.00075 -0.00058
O22 0.00833 -0.00391 -0.00653
O23 0.00615 0.01233 0.01005
O24 -0.02441 0.00159 -0.00538
O25 0.00128 -0.00751 0.00429
O26 -0.00256 0.00762 0.00352
O27 0.00367 -0.00420 0.00540
O28 -0.00026 0.00176 0.00231
Na1 0.00137 0.00009 0.00234
Cr1 0.00149 0.00415 0.00539
Cr2 0.03805 0.43760 -0.31286
Cr3 -0.00391 0.01181 0.00825
Cr4 0.00255 0.00892 -0.00939
Cr5 -0.00052 0.01084 0.02095
Cr6 -0.00092 -0.00978 0.00094
Cr7 -0.00070 -0.00381 -0.00302
Cr8 0.00433 -0.01028 -0.01334
Cu1 -0.00107 0.00039 0.00555

O19 moved by 0.01500 -0.00001 -0.00004
Li1 -0.01305 0.00604 0.00454
Li2 0.00375 0.00718 -0.00975
Li3 0.00141 -0.00832 0.00924
Li4 0.00852 -0.00867 -0.00631
Li5 -0.00287 0.00454 0.00508
Li6 0.00321 -0.00465 -0.00571
O1 -0.00664 -0.02789 -0.02178
O2 0.02783 -0.03294 0.03129
O3 0.04273 0.01143 -0.04655
O4 0.00278 0.00855 -0.00285
O5 0.02311 0.00767 0.00105
O6 -0.00466 -0.00209 -0.00623
O7 -0.00330 0.00040 0.00704
O8 0.04011 -0.01363 -0.03802
O9 0.03831 0.03284 0.02905
O10 -0.00436 -0.00425 0.00012
O11 0.00327 -0.02147 0.00821
O12 0.00330 0.00082 -0.00351
O13 0.00642 -0.00732 0.00883
O14 -0.00388 0.01460 0.01225
O15 -0.00858 0.04113 0.02455
O16 -0.01383 0.01795 -0.01258
O17 -0.00781 -0.00205 0.00316
O18 -0.00055 0.00284 -0.00064
O19 -0.53593 -0.00360 -0.12034
O20 -0.00045 -0.00046 -0.00065
O21 -0.00192 -0.00036 -0.00076
O22 0.00797 -0.00395 -0.00988
O23 0.00265 0.01357 0.00628
O24 0.00965 -0.00147 0.00179
O25 0.00032 -0.02924 0.02237
O26 -0.00217 0.00211 0.00106
O27 0.00155 -0.00811 0.00782
O28 0.00046 0.00408 0.00274
Na1 -0.00853 -0.00040 0.00150
Cr1 0.21219 0.05635 0.05520
Cr2 -0.00098 0.00399 -0.00172
Cr3 0.19645 -0.05486 0.04195
Cr4 -0.01022 0.00005 -0.00799
Cr5 -0.00605 0.00749 0.02229
Cr6 -0.00083 -0.00602 0.00069
Cr7 -0.00823 0.00553 -0.00374
Cr8 0.00634 -0.00315 -0.01477
Cu1 0.00251 -0.00429 0.00566

O19 moved by -0.01500 0.00001 0.00004
Li1 0.01209 -0.00537 -0.00113
Li2 -0.00833 -0.00822 0.00797
Li3 0.00238 0.00645 -0.00958
Li4 -0.00812 0.00760 0.00504
Li5 0.00277 -0.00458 -0.00404
Li6 -0.00264 0.00411 0.00437
O1 -0.00919 -0.03433 -0.01790
O2 -0.03366 0.03707 -0.03711
O3 -0.04372 -0.01349 0.04276
O4 0.00015 0.00579 -0.00122
O5 -0.00506 0.00648 -0.00182
O6 0.00287 -0.00062 -0.00174
O7 0.00209 -0.00021 -0.00525
O8 -0.03280 0.00907 0.03253
O9 -0.02842 -0.02063 -0.01773
O10 -0.00255 -0.00238 -0.00212
O11 0.00008 -0.00484 0.00652
O12 -0.00278 0.00147 0.00596
O13 0.00089 0.00159 -0.00105
O14 0.00311 0.00341 -0.00083
O15 0.00796 -0.04919 -0.03205
O16 -0.00650 0.01843 -0.00885
O17 -0.00493 -0.00256 0.00863
O18 0.00308 0.00373 -0.00302
O19 0.53157 -0.00415 0.12272
O20 -0.00528 -0.00571 -0.00665
O21 -0.00377 -0.00140 -0.00318
O22 0.00695 -0.00301 0.00126
O23 0.00591 0.00651 0.00893
O24 -0.00656 -0.00222 -0.00268
O25 0.00238 0.01995 -0.01337
O26 0.00134 -0.00237 -0.00004
O27 0.00700 -0.00266 0.00284
O28 -0.00257 0.00392 0.00213
Na1 0.01066 0.00321 0.00149
Cr1 -0.19408 -0.04593 -0.04300
Cr2 -0.00136 -0.00514 0.00743
Cr3 -0.22183 0.06082 -0.05879
Cr4 0.00631 0.00160 -0.00315
Cr5 0.00841 0.01377 0.01403
Cr6 0.00263 -0.00182 0.00818
Cr7 0.00929 -0.00143 -0.01002
Cr8 -0.00358 0.00127 0.00399
Cu1 -0.00220 0.00602 -0.00047

O19 moved by -0.00013 0.01500 0.00000
Li1 0.00068 0.00092 0.00213
Li2 -0.00043 -0.00055 0.00010
Li3 0.00203 -0.00137 0.00040
Li4 0.00059 -0.00141 -0.00106
Li5 -0.00022 -0.00047 0.00005
Li6 -0.00162 -0.00041 -0.00155
O1 -0.00547 -0.02630 -0.01878
O2 -0.01657 -0.01514 -0.00021
O3 0.00368 -0.00389 -0.00492
O4 0.00139 0.00724 -0.00205
O5 0.00908 0.00723 -0.00040
O6 -0.00119 -0.00152 -0.00417
O7 -0.00074 0.00015 0.00085
O8 -0.00156 -0.00447 -0.00021
O9 0.01836 -0.01043 0.00365
O10 -0.00407 -0.00333 -0.00100
O11 -0.00015 -0.00982 0.00639
O12 0.00033 0.00113 0.00073
O13 0.00372 -0.00307 0.00406
O14 -0.00074 0.00815 0.00468
O15 0.01769 -0.00169 0.00241
O16 -0.01088 0.02002 -0.01133
O17 -0.00601 -0.00239 0.00642
O18 0.00162 0.00226 -0.00062
O19 0.00251 -0.11262 -0.00151
O20 -0.00294 -0.00324 -0.00376
O21 -0.00289 -0.00089 -0.00158
O22 0.00696 -0.00356 -0.00467
O23 0.00474 0.01183 0.00810
O24 0.00225 -0.00182 -0.00043
O25 -0.01571 -0.00164 -0.00153
O26 -0.00026 -0.00014 0.00094
O27 0.00452 -0.00581 0.00576
O28 -0.00097 0.00409 0.00246
Na1 -0.00011 0.00178 0.00144
Cr1 0.08037 0.07718 0.02286
Cr2 -0.00132 0.00076 0.00279
Cr3 -0.08869 0.07273 -0.02358
Cr4 -0.00245 0.00065 -0.00532
Cr5 0.00069 0.00605 0.01648
Cr6 0.00131 -0.00406 0.00415
Cr7 0.00086 -0.00210 -0.00584
Cr8 0.00151 0.00035 -0.00568
Cu1 0.00013 -0.00041 0.00340

O19 moved by 0.00013 -0.01500 0.00000
Li1 -0.00180 -0.00041 0.00115
Li2 -0.00438 -0.00050 -0.00191
Li3 0.00164 -0.00040 -0.00085
Li4 -0.00031 0.00044 -0.00018
Li5 0.00022 0.00055 0.00110
Li6 0.00241 -0.00014 0.00025
O1 -0.01053 -0.03607 -0.02094
O2 0.00987 0.02044 -0.00672
O3 -0.00575 0.00142 0.00247
O4 0.00156 0.00710 -0.00202
O5 0.00889 0.00688 -0.00038
O6 -0.00061 -0.00122 -0.00379
O7 -0.00043 0.00003 0.00088
O8 0.00966 -0.00061 -0.00653
O9 -0.00755 0.02363 0.00862
O10 -0.00263 -0.00329 -0.00096
O11 0.00364 -0.01659 0.00839
O12 0.00018 0.00115 0.00187
O13 0.00359 -0.00263 0.00369
O14 -0.00001 0.00995 0.00691
O15 -0.01696 -0.00773 -0.01062
O16 -0.00944 0.01628 -0.01004
O17 -0.00681 -0.00223 0.00540
O18 0.00087 0.00438 -0.00315
O19 -0.00687 0.12127 0.00464
O20 -0.00279 -0.00289 -0.00351
O21 -0.00277 -0.00087 -0.00249
O22 0.00803 -0.00343 -0.00390
O23 0.00384 0.00826 0.00714
O24 0.00057 -0.00187 -0.00050
O25 0.01715 -0.00936 0.01156
O26 -0.00059 -0.00011 -0.00008
O27 0.00400 -0.00490 0.00483
O28 -0.00116 0.00389 0.00240
Na1 0.00240 0.00093 0.00163
Cr1 -0.08294 -0.07439 -0.01657
Cr2 -0.00087 -0.00203 0.00304
Cr3 0.08413 -0.07399 0.01173
Cr4 -0.00129 0.00107 -0.00588
Cr5 0.00185 0.01541 0.01989
Cr6 0.00035 -0.00374 0.00479
Cr7 0.00008 0.00629 -0.00807
Cr8 0.00109 -0.00245 -0.00501
Cu1 0.00047 0.00243 0.00172

O19 moved by -0.00035 -0.00604 0.01373
Li1 -0.00302 0.00124 0.00195
Li2 -0.00283 0.00214 -0.00361
Li3 0.00208 -0.00213 0.00133
Li4 0.00157 -0.00260 -0.00181
Li5 -0.00024 0.00105 0.00161
Li6 0.00082 -0.00210 -0.00183
O1 -0.00988 -0.03537 -0.02136
O2 0.01736 0.00709 0.00020
O3 -0.01057 -0.00146 -0.02202
O4 0.00175 0.00714 -0.00198
O5 0.01065 0.00722 -0.00045
O6 -0.00180 -0.00162 -0.00431
O7 -0.00146 0.00029 0.00291
O8 -0.00270 0.00023 -0.02369
O9 0.01465 0.01441 0.00943
O10 -0.00248 -0.00336 -0.00044
O11 0.00188 -0.01428 0.00738
O12 0.00071 0.00102 0.00053
O13 0.00425 -0.00382 0.00487
O14 -0.00085 0.01209 0.01089
O15 0.00335 0.00662 -0.00193
O16 -0.01088 0.01779 -0.01101
O17 -0.00635 -0.00200 0.00445
O18 0.00080 0.00206 0.00088
O19 -0.10015 0.04693 -0.07701
O20 -0.00228 -0.00229 -0.00284
O21 -0.00279 -0.00073 -0.00182
O22 0.00833 -0.00355 -0.00591
O23 0.00361 0.00964 0.00717
O24 0.00331 -0.00182 0.00025
O25 0.01962 -0.01559 0.01069
O26 -0.00129 0.00047 0.00110
O27 0.00348 -0.00564 0.00571
O28 -0.00080 0.00419 0.00265
Na1 0.00045 0.00101 0.00127
Cr1 0.00177 -0.02033 0.04941
Cr2 -0.00053 0.00183 -0.00073
Cr3 0.06120 -0.03608 0.05232
Cr4 -0.00356 0.00063 -0.00658
Cr5 0.00055 0.01327 0.02181
Cr6 0.00003 -0.00410 0.00325
Cr7 -0.00097 0.00318 -0.00496
Cr8 0.00236 -0.00438 -0.01002
Cu1 0.00084 0.00170 0.00224

O19 moved by 0.00035 0.00604 -0.01373
Li1 0.00194 -0.00074 0.00133
Li2 -0.00199 -0.00319 0.00183
Li3 0.00159 0.00037 -0.00180
Li4 -0.00131 0.00163 0.00059
Li5 0.00025 -0.00098 -0.00046
Li6 -0.00005 0.00156 0.00051
O1 -0.00611 -0.02699 -0.01837
O2 -0.02362 -0.00157 -0.00720
O3 0.00859 -0.00096 0.01960
O4 0.00119 0.00720 -0.00208
O5 0.00729 0.00689 -0.00033
O6 0.00000 -0.00112 -0.00365
O7 0.00030 -0.00011 -0.00120
O8 0.01084 -0.00522 0.01707
O9 -0.00405 -0.00121 0.00287
O10 -0.00420 -0.00326 -0.00152
O11 0.00158 -0.01209 0.00739
O12 -0.00020 0.00126 0.00207
O13 0.00306 -0.00187 0.00287
O14 0.00012 0.00602 0.00076
O15 -0.00296 -0.01613 -0.00657
O16 -0.00944 0.01852 -0.01037
O17 -0.00645 -0.00262 0.00736
O18 0.00168 0.00458 -0.00467
O19 0.09777 -0.03974 0.07991
O20 -0.00345 -0.00385 -0.00442
O21 -0.00289 -0.00103 -0.00225
O22 0.00664 -0.00344 -0.00265
O23 0.00497 0.01046 0.00808
O24 -0.00051 -0.00186 -0.00118
O25 -0.01839 0.00483 -0.00060
O26 0.00044 -0.00071 -0.00022
O27 0.00503 -0.00507 0.00487
O28 -0.00133 0.00379 0.00220
Na1 0.00186 0.00170 0.00180
Cr1 -0.00684 0.02341 -0.04370
Cr2 -0.00165 -0.00311 0.00658
Cr3 -0.06505 0.03555 -0.06327
Cr4 -0.00017 0.00109 -0.00461
Cr5 0.00198 0.00818 0.01454
Cr6 0.00163 -0.00371 0.00569
Cr7 0.00194 0.00098 -0.00895
Cr8 0.00024 0.00225 -0.00071
Cu1 -0.00026 0.00032 0.00287

O20 moved by 0.01500 -0.00001 -0.00004
Li1 0.00636 -0.00552 -0.00260
Li2 -0.00256 -0.00097 -0.00105
Li3 0.00004 -0.00314 0.00073
Li4 -0.00031 -0.00016 -0.00094
Li5 0.00106 0.00242 -0.00110
Li6 0.02137 0.00161 0.00655
O1 -0.00799 -0.03022 -0.01921
O2 -0.00296 0.00229 -0.00279
O3 -0.00095 -0.00107 -0.00157
O4 0.00055 0.02437 -0.01395
O5 0.00496 0.00685 -0.00113
O6 0.00031 0.00003 -0.00308
O7 0.00008 -0.00035 -0.00012
O8 0.00282 -0.00221 -0.00048
O9 0.00705 0.01586 0.01424
O10 0.02737 0.00716 0.01709
O11 0.00544 -0.01129 0.00066
O12 -0.00061 0.00101 0.00155
O13 0.00300 -0.00073 0.00365
O14 0.00041 0.00909 0.00575
O15 0.00032 -0.00435 -0.00358
O16 -0.00995 0.01706 -0.00981
O17 -0.00510 -0.00561 0.01325
O18 0.00547 0.01026 -0.00537
O19 0.00009 0.00318 0.00223
O20 -0.19227 -0.15984 -0.15076
O21 -0.03254 -0.01798 0.00698
O22 0.00811 -0.00366 -0.00539
O23 0.00500 0.00960 0.00687
O24 -0.00081 -0.00125 -0.00099
O25 0.00048 -0.00504 0.00429
O26 0.01083 -0.00379 -0.00793
O27 0.00320 -0.00527 0.00548
O28 -0.00239 0.00461 0.00148
Na1 0.00152 -0.00012 -0.00029
Cr1 -0.00325 0.00160 0.00210
Cr2 -0.00176 -0.00641 0.00611
Cr3 -0.00366 -0.00467 -0.00937
Cr4 0.00143 -0.00390 -0.00459
Cr5 0.00531 0.01198 0.01279
Cr6 0.15824 0.15033 0.13455
Cr7 0.00249 0.00011 -0.00315
Cr8 -0.01508 -0.00511 0.00066
Cu1 -0.00110 0.00322 0.00225

O20 moved by -0.01500 0.00001 0.00004
Li1 -0.00745 0.00633 0.00610
Li2 -0.00224 -0.00007 -0.00074
Li3 0.00359 0.00131 -0.00115
Li4 0.00058 -0.00082 -0.00028
Li5 -0.00103 -0.00234 0.00226
Li6 -0.01808 -0.00176 -0.00677
O1 -0.00797 -0.03208 -0.02051
O2 -0.00360 0.00301 -0.00411
O3 -0.00106 -0.00133 -0.00091
O4 0.00245 -0.00986 0.00981
O5 0.01296 0.00726 0.00033
O6 -0.00208 -0.00275 -0.00485
O7 -0.00124 0.00053 0.00182
O8 0.00526 -0.00280 -0.00627
O9 0.00352 -0.00269 -0.00205
O10 -0.03452 -0.01400 -0.01950
O11 -0.00204 -0.01506 0.01417
O12 0.00110 0.00129 0.00105
O13 0.00431 -0.00495 0.00410
O14 -0.00116 0.00895 0.00580
O15 0.00006 -0.00516 -0.00483
O16 -0.01037 0.01924 -0.01157
O17 -0.00770 0.00096 -0.00133
O18 -0.00291 -0.00352 0.00157
O19 -0.00472 0.00329 0.00087
O20 0.18282 0.15738 0.14595
O21 0.02708 0.01653 -0.01119
O22 0.00687 -0.00334 -0.00319
O23 0.00358 0.01049 0.00836
O24 0.00357 -0.00243 0.00006
O25 0.00129 -0.00608 0.00594
O26 -0.01153 0.00344 0.00877
O27 0.00530 -0.00540 0.00508
O28 0.00023 0.00334 0.00339
Na1 0.00077 0.00282 0.00335
Cr1 -0.00001 0.00234 0.00403
Cr2 -0.00040 0.00506 -0.00025
Cr3 0.00001 0.00444 -0.00224
Cr4 -0.00510 0.00562 -0.00660
Cr5 -0.00272 0.00947 0.02353
Cr6 -0.15531 -0.16260 -0.12880
Cr7 -0.00155 0.00403 -0.01068
Cr8 0.01772 0.00302 -0.01133
Cu1 0.00171 -0.00113 0.00283

O20 moved by -0.00013 0.01500 0.00000
Li1 0.00147 -0.00170 -0.00164
Li2 -0.00176 -0.00194 -0.00164
Li3 -0.00093 -0.00534 0.00231
Li4 0.00039 0.00062 -0.00167
Li5 0.00042 0.00439 -0.00228
Li6 -0.00545 0.00178 -0.00248
O1 -0.00787 -0.03083 -0.01950
O2 -0.00253 0.00207 -0.00173
O3 -0.00209 -0.00017 0.00051
O4 0.01751 0.04404 0.00106
O5 0.01005 0.00669 -0.00020
O6 0.00106 0.00059 -0.00351
O7 -0.00052 -0.00043 0.00026
O8 0.00177 -0.00207 0.00207
O9 0.01440 0.02333 0.02360
O10 0.02943 -0.02066 0.00205
O11 -0.00110 -0.01894 0.01191
O12 -0.00114 0.01304 -0.00634
O13 0.00097 0.00267 0.00150
O14 -0.00043 0.01051 0.00687
O15 0.00011 -0.00392 -0.00289
O16 -0.00993 0.01763 -0.01012
O17 -0.00664 -0.00329 0.00590
O18 0.00502 0.00838 -0.00500
O19 0.00028 0.00308 0.00239
O20 -0.15534 -0.32981 -0.23952
O21 -0.02128 -0.00538 0.02732
O22 0.00713 -0.00339 -0.00330
O23 0.00444 0.00800 0.00523
O24 0.00352 -0.00005 -0.00013
O25 0.00020 -0.00387 0.00292
O26 -0.00132 -0.00212 -0.00172
O27 0.00377 -0.00730 0.00648
O28 -0.00235 0.00673 -0.00101
Na1 0.00140 -0.00180 -0.00169
Cr1 -0.00265 0.00171 -0.00055
Cr2 -0.00345 -0.00565 0.00526
Cr3 -0.00459 -0.00924 -0.01175
Cr4 -0.00186 -0.01102 0.00248
Cr5 0.00077 0.01153 0.01677
Cr6 0.13963 0.29685 0.20388
Cr7 0.00095 0.00850 -0.00805
Cr8 -0.01170 -0.00556 -0.00746
Cu1 0.00022 0.00231 0.00343

O20 moved by 0.00013 -0.01500 0.00000
Li1 -0.00300 0.00280 0.00542
Li2 -0.00301 0.00091 -0.00012
Li3 0.00463 0.00358 -0.00281
Li4 -0.00010 -0.00161 0.00047
Li5 -0.00044 -0.00435 0.00346
Li6 0.00625 -0.00230 0.00115
O1 -0.00809 -0.03151 -0.02024
O2 -0.00405 0.00323 -0.00519
O3 0.00007 -0.00222 -0.00297
O4 -0.01527 -0.03090 -0.00544
O5 0.00794 0.00742 -0.00060
O6 -0.00287 -0.00334 -0.00446
O7 -0.00065 0.00061 0.00146
O8 0.00633 -0.00295 -0.00886
O9 -0.00370 -0.01008 -0.01119
O10 -0.03652 0.01440 -0.00389
O11 0.00466 -0.00740 0.00272
O12 0.00153 -0.01058 0.00884
O13 0.00635 -0.00838 0.00622
O14 -0.00031 0.00756 0.00470
O15 0.00026 -0.00558 -0.00553
O16 -0.01039 0.01872 -0.01129
O17 -0.00617 -0.00129 0.00583
O18 -0.00252 -0.00177 0.00124
O19 -0.00494 0.00338 0.00070
O20 0.16036 0.33385 0.24632
O21 0.01615 0.00392 -0.03178
O22 0.00786 -0.00361 -0.00531
O23 0.00414 0.01212 0.01003
O24 -0.00063 -0.00363 -0.00079
O25 0.00157 -0.00723 0.00729
O26 0.00032 0.00188 0.00273
O27 0.00477 -0.00340 0.00409
O28 0.00019 0.00120 0.00579
Na1 0.00085 0.00455 0.00480
Cr1 -0.00057 0.00221 0.00668
Cr2 0.00125 0.00443 0.00057
Cr3 0.00095 0.00900 0.00019
Cr4 -0.00191 0.01281 -0.01360
Cr5 0.00174 0.00989 0.01971
Cr6 -0.14783 -0.31527 -0.20897
Cr7 -0.00007 -0.00443 -0.00574
Cr8 0.01448 0.00360 -0.00330
Cu1 0.00041 -0.00025 0.00164

O20 moved by -0.00035 -0.00604 0.01373
Li1 0.00045 -0.00306 0.00316
Li2 -0.00272 -0.00109 -0.00213
Li3 0.00017 -0.00217 0.00163
Li4 0.00001 0.00013 -0.00193
Li5 0.00087 0.00118 -0.00215
Li6 0.00268 -0.00143 0.00262
O1 -0.00803 -0.03012 -0.01892
O2 -0.00294 0.00237 -0.00242
O3 -0.00118 -0.00079 -0.00118
O4 -0.00987 0.00916 -0.04086
O5 0.00893 0.00691 0.00009
O6 -0.00046 -0.00074 -0.00376
O7 -0.00044 0.00007 0.00082
O8 0.00291 -0.00242 -0.00104
O9 0.00988 0.01762 0.01343
O10 0.01733 -0.00100 0.00470
O11 -0.00458 -0.01724 0.01517
O12 0.00160 0.00055 0.00003
O13 0.00430 -0.00287 0.00462
O14 0.00001 0.00936 0.00639
O15 0.00025 -0.00460 -0.00353
O16 -0.00990 0.01663 -0.00932
O17 -0.00436 -0.00486 0.01196
O18 0.00095 0.00362 -0.00261
O19 -0.00068 0.00320 0.00201
O20 -0.07071 -0.08781 -0.17137
O21 0.00442 0.01597 0.01609
O22 0.00684 -0.00327 -0.00187
O23 0.00402 0.00800 0.00545
O24 -0.00151 -0.00163 -0.00104
O25 0.00060 -0.00498 0.00390
O26 0.00219 -0.00074 -0.00318
O27 0.00433 -0.00577 0.00605
O28 -0.00085 -0.00250 0.00488
Na1 0.00160 0.00054 -0.00039
Cr1 -0.00254 0.00171 0.00166
Cr2 0.00013 -0.00171 0.00356
Cr3 -0.00313 -0.00395 -0.00838
Cr4 -0.00195 0.00401 -0.00289
Cr5 0.00232 0.01213 0.01227
Cr6 0.05352 0.06348 0.17100
Cr7 0.00268 0.00873 -0.01101
Cr8 -0.00716 -0.00310 -0.00444
Cu1 0.00001 0.00245 0.00294

O20 moved by 0.00035 0.00604 -0.01373
Li1 -0.00152 0.00358 0.00009
Li2 -0.00206 0.00004 0.00033
Li3 0.00349 0.00038 -0.00206
Li4 0.00027 -0.00109 0.00069
Li5 -0.00086 -0.00108 0.00326
Li6 -0.00198 0.00090 -0.00403
O1 -0.00792 -0.03217 -0.02080
O2 -0.00363 0.00293 -0.00447
O3 -0.00084 -0.00161 -0.00128
O4 0.01286 0.00493 0.03690
O5 0.00904 0.00720 -0.00086
O6 -0.00134 -0.00199 -0.00420
O7 -0.00073 0.00011 0.00090
O8 0.00516 -0.00259 -0.00569
O9 0.00080 -0.00427 -0.00116
O10 -0.02391 -0.00573 -0.00662
O11 0.00793 -0.00914 -0.00032
O12 -0.00112 0.00175 0.00256
O13 0.00301 -0.00282 0.00314
O14 -0.00076 0.00874 0.00520
O15 0.00013 -0.00491 -0.00487
O16 -0.01042 0.01965 -0.01205
O17 -0.00837 0.00020 -0.00002
O18 0.00154 0.00300 -0.00115
O19 -0.00395 0.00327 0.00109
O20 0.06528 0.08324 0.16285
O21 -0.01034 -0.01827 -0.02038
O22 0.00813 -0.00372 -0.00667
O23 0.00454 0.01207 0.00977
O24 0.00432 -0.00205 0.00011
O25 0.00117 -0.00615 0.00633
O26 -0.00308 0.00050 0.00405
O27 0.00415 -0.00494 0.00453
O28 -0.00128 0.01057 -0.00015
Na1 0.00067 0.00214 0.00343
Cr1 -0.00071 0.00222 0.00444
Cr2 -0.00230 0.00046 0.00227
Cr3 -0.00053 0.00368 -0.00326
Cr4 -0.00176 -0.00225 -0.00836
Cr5 0.00021 0.00933 0.02402
Cr6 -0.05192 -0.07217 -0.16054
Cr7 -0.00170 -0.00452 -0.00292
Cr8 0.00971 0.00095 -0.00627
Cu1 0.00061 -0.00037 0.00215

O21 moved by 0.01500 -0.00001 -0.00004
Li1 -0.00148 0.00251 0.00326
Li2 -0.00270 -0.00027 -0.00092
Li3 -0.00010 -0.00353 0.00131
Li4 -0.00022 -0.00083 -0.00055
Li5 0.00060 -0.00408 0.00436
Li6 0.00326 -0.00052 0.00000
O1 -0.00780 -0.03300 -0.02120
O2 -0.00384 0.00298 -0.00345
O3 -0.00061 -0.00098 -0.00229
O4 -0.00010 0.03147 -0.01097
O5 0.00722 0.00704 -0.00135
O6 0.00004 -0.00108 -0.00374
O7 -0.00054 -0.00004 0.00116
O8 0.00655 -0.00297 -0.01325
O9 0.00384 0.00387 0.00401
O10 0.04128 -0.00756 -0.00584
O11 0.00239 -0.01242 0.00607
O12 -0.00083 0.00114 0.00415
O13 0.00276 -0.00208 0.00456
O14 0.00355 0.01046 0.00678
O15 0.00001 -0.00465 -0.00434
O16 -0.01017 0.01952 -0.01183
O17 -0.00618 -0.00192 0.00443
O18 0.00106 0.00236 -0.00132
O19 -0.00138 0.00318 0.00161
O20 -0.03242 -0.02189 -0.00482
O21 -0.24014 0.02009 0.26249
O22 0.00789 -0.00369 -0.00526
O23 0.00506 0.00956 0.00654
O24 0.00146 -0.00333 0.00050
O25 0.00085 -0.00459 0.00450
O26 0.00800 0.00130 0.00424
O27 0.02171 -0.00401 0.00907
O28 -0.00328 0.00689 0.00450
Na1 0.00087 0.00253 0.00249
Cr1 -0.00210 0.00162 0.00424
Cr2 -0.00263 0.00041 0.00148
Cr3 -0.00371 0.00171 0.00016
Cr4 0.00158 -0.00087 -0.01019
Cr5 0.00259 0.01102 0.02120
Cr6 0.22836 -0.02390 -0.24320
Cr7 0.00046 0.00194 -0.00375
Cr8 -0.03103 -0.00562 -0.01630
Cu1 -0.00014 0.00218 0.00146

O21 moved by -0.01500 0.00001 0.00004
Li1 0.00039 -0.00198 0.00002
Li2 -0.00210 -0.00077 -0.00086
Li3 0.00376 0.00173 -0.00176
Li4 0.00048 -0.00015 -0.00067
Li5 -0.00052 0.00433 -0.00336
Li6 -0.00249 -0.00004 -0.00135
O1 -0.00816 -0.02931 -0.01852
O2 -0.00270 0.00231 -0.00343
O3 -0.00141 -0.00142 -0.00017
O4 0.00315 -0.01741 0.00684
O5 0.01074 0.00706 0.00058
O6 -0.00184 -0.00166 -0.00421
O7 -0.00063 0.00021 0.00055
O8 0.00149 -0.00204 0.00655
O9 0.00682 0.00940 0.00828
O10 -0.04865 0.00113 0.00426
O11 0.00107 -0.01396 0.00869
O12 0.00135 0.00116 -0.00160
O13 0.00456 -0.00357 0.00317
O14 -0.00419 0.00756 0.00476
O15 0.00039 -0.00485 -0.00405
O16 -0.01015 0.01679 -0.00956
O17 -0.00664 -0.00269 0.00743
O18 0.00143 0.00429 -0.00244
O19 -0.00323 0.00329 0.00150
O20 0.02725 0.01620 -0.00258
O21 0.23802 -0.02365 -0.27946
O22 0.00709 -0.00330 -0.00331
O23 0.00352 0.01052 0.00869
O24 0.00130 -0.00036 -0.00144
O25 0.00092 -0.00653 0.00573
O26 -0.00877 -0.00154 -0.00316
O27 -0.01288 -0.00648 0.00147
O28 0.00114 0.00095 0.00032
Na1 0.00138 0.00032 0.00070
Cr1 -0.00119 0.00230 0.00184
Cr2 0.00047 -0.00169 0.00436
Cr3 0.00005 -0.00197 -0.01182
Cr4 -0.00528 0.00261 -0.00091
Cr5 -0.00006 0.01043 0.01512
Cr6 -0.23068 0.01707 0.26477
Cr7 0.00050 0.00225 -0.01015
Cr8 0.03353 0.00358 0.00556
Cu1 0.00076 -0.00010 0.00361

O21 moved by -0.00013 0.01500 0.00000
Li1 -0.00060 0.00022 0.00142
Li2 -0.00249 -0.00101 -0.00094
Li3 0.00234 -0.00065 -0.00081
Li4 0.00023 -0.00050 -0.00039
Li5 0.00235 0.00881 -0.00364
Li6 0.00031 -0.00013 -0.00070
O1 -0.00829 -0.02954 -0.01871
O2 -0.00160 0.00161 -0.00147
O3 -0.00131 -0.00127 -0.00062
O4 0.02115 -0.01626 -0.02429
O5 0.00933 0.00712 -0.00030
O6 -0.00114 -0.00146 -0.00413
O7 -0.00071 0.00026 0.00097
O8 0.00418 -0.00356 -0.00337
O9 0.00545 0.00666 0.00621
O10 -0.01133 -0.00595 0.00280
O11 0.00149 -0.01338 0.00785
O12 -0.00048 0.00000 0.00257
O13 0.00220 0.00233 0.00064
O14 -0.00116 0.00731 0.00451
O15 0.00009 -0.00560 -0.00485
O16 -0.01010 0.01895 -0.01148
O17 -0.00642 -0.00234 0.00614
O18 0.00119 0.00350 -0.00194
O19 -0.00181 0.00323 0.00172
O20 -0.01996 -0.00784 0.01268
O21 0.01958 -0.11049 -0.06434
O22 0.00742 -0.00347 -0.00417
O23 0.00429 0.00999 0.00760
O24 0.00280 -0.00041 -0.00067
O25 0.00092 -0.00567 0.00530
O26 -0.00354 -0.00077 0.00058
O27 0.00860 -0.00635 0.00574
O28 -0.00271 0.02055 0.00489
Na1 -0.00163 0.02594 0.02431
Cr1 -0.00238 0.00404 0.00211
Cr2 -0.00050 -0.00124 0.00304
Cr3 -0.00190 0.00003 -0.00656
Cr4 0.00045 -0.00807 -0.00756
Cr5 0.00108 0.00907 0.01772
Cr6 -0.02249 0.08859 0.05106
Cr7 0.00048 0.00241 -0.00732
Cr8 0.00610 0.00441 -0.00446
Cu1 0.00051 0.00087 0.00281

O21 moved by 0.00013 -0.01500 0.00000
Li1 -0.00052 0.00036 0.00189
Li2 -0.00228 -0.00004 -0.00084
Li3 0.00132 -0.00118 0.00036
Li4 0.00006 -0.00048 -0.00084
Li5 -0.00204 -0.00832 0.00426
Li6 0.00050 -0.00041 -0.00060
O1 -0.00766 -0.03281 -0.02104
O2 -0.00499 0.00370 -0.00545
O3 -0.00070 -0.00112 -0.00186
O4 -0.01839 0.03058 0.02065
O5 0.00862 0.00699 -0.00049
O6 -0.00066 -0.00127 -0.00384
O7 -0.00046 -0.00009 0.00074
O8 0.00393 -0.00146 -0.00342
O9 0.00520 0.00656 0.00603
O10 0.00499 -0.00078 -0.00458
O11 0.00198 -0.01299 0.00690
O12 0.00095 0.00225 0.00009
O13 0.00510 -0.00810 0.00713
O14 0.00044 0.01082 0.00710
O15 0.00028 -0.00390 -0.00355
O16 -0.01022 0.01738 -0.00992
O17 -0.00639 -0.00226 0.00566
O18 0.00129 0.00310 -0.00181
O19 -0.00284 0.00324 0.00137
O20 0.01397 0.00142 -0.01966
O21 -0.02790 0.11049 0.06514
O22 0.00756 -0.00353 -0.00442
O23 0.00428 0.01009 0.00762
O24 0.00009 -0.00330 -0.00023
O25 0.00086 -0.00546 0.00493
O26 0.00267 0.00053 0.00031
O27 0.00000 -0.00439 0.00486
O28 0.00055 -0.01220 -0.00006
Na1 0.00409 -0.02436 -0.02276
Cr1 -0.00085 -0.00013 0.00402
Cr2 -0.00173 0.00002 0.00277
Cr3 -0.00176 -0.00026 -0.00501
Cr4 -0.00418 0.00979 -0.00373
Cr5 0.00145 0.01238 0.01867
Cr6 0.02652 -0.09726 -0.04578
Cr7 0.00048 0.00176 -0.00654
Cr8 -0.00369 -0.00660 -0.00635
Cu1 0.00011 0.00121 0.00227

O21 moved by -0.00035 -0.00604 0.01373
Li1 0.00104 -0.00482 -0.00153
Li2 -0.00330 -0.00124 -0.00067
Li3 0.00453 0.00441 -0.00287
Li4 -0.00027 0.00002 -0.00009
Li5 0.00479 0.00365 -0.00037
Li6 -0.00426 -0.00155 -0.00358
O1 -0.00844 -0.02846 -0.01806
O2 0.00074 0.00161 0.00065
O3 -0.00208 -0.00180 0.00162
O4 -0.01690 -0.01794 0.02700
O5 0.01176 0.00679 0.00127
O6 -0.00224 -0.00217 -0.00398
O7 -0.00031 0.00022 0.00042
O8 -0.00432 -0.00085 0.01805
O9 0.00815 0.01191 0.00983
O10 -0.04016 0.00241 -0.02701
O11 0.00033 -0.01451 0.01009
O12 0.00280 0.00192 -0.00462
O13 0.00459 -0.00227 0.00263
O14 -0.00242 0.00647 0.00342
O15 0.00148 -0.00494 -0.00399
O16 -0.01026 0.01557 -0.00870
O17 -0.00692 -0.00308 0.00879
O18 0.00157 0.00504 -0.00253
O19 -0.00144 0.00366 0.00192
O20 0.01335 0.02676 0.02044
O21 0.24899 -0.01693 -0.42832
O22 0.00678 -0.00314 -0.00199
O23 0.00297 0.01084 0.01011
O24 -0.00203 -0.00233 -0.00204
O25 0.00113 -0.00775 0.00666
O26 0.00227 0.00099 -0.00248
O27 -0.00884 -0.00267 -0.00086
O28 0.00095 -0.01134 -0.00289
Na1 0.00083 0.00675 0.00656
Cr1 -0.00438 0.00402 -0.00243
Cr2 0.00095 -0.00177 0.00474
Cr3 0.00075 -0.00317 -0.01749
Cr4 -0.00409 0.00783 0.00580
Cr5 -0.00041 0.01091 0.01280
Cr6 -0.22167 -0.00300 0.38599
Cr7 0.00019 0.00249 -0.01337
Cr8 0.02336 0.00116 0.00877
Cu1 0.00045 0.00027 0.00231

O21 moved by 0.00035 0.00604 -0.01373
Li1 -0.00212 0.00529 0.00479
Li2 -0.00149 0.00018 -0.00114
Li3 -0.00083 -0.00613 0.00241
Li4 0.00055 -0.00100 -0.00115
Li5 -0.00426 -0.00255 0.00069
Li6 0.00498 0.00100 0.00225
O1 -0.00753 -0.03383 -0.02165
O2 -0.00728 0.00366 -0.00751
O3 0.00006 -0.00060 -0.00408
O4 0.01913 0.03156 -0.03016
O5 0.00624 0.00732 -0.00203
O6 0.00042 -0.00057 -0.00400
O7 -0.00086 -0.00004 0.00130
O8 0.01247 -0.00417 -0.02501
O9 0.00252 0.00136 0.00247
O10 0.03295 -0.00898 0.02444
O11 0.00312 -0.01190 0.00470
O12 -0.00227 0.00036 0.00714
O13 0.00271 -0.00332 0.00506
O14 0.00164 0.01158 0.00813
O15 -0.00111 -0.00458 -0.00442
O16 -0.01006 0.02076 -0.01270
O17 -0.00589 -0.00154 0.00304
O18 0.00092 0.00160 -0.00124
O19 -0.00319 0.00280 0.00119
O20 -0.01870 -0.03219 -0.02733
O21 -0.23862 0.00957 0.40630
O22 0.00819 -0.00385 -0.00655
O23 0.00559 0.00927 0.00517
O24 0.00483 -0.00131 0.00110
O25 0.00065 -0.00336 0.00356
O26 -0.00325 -0.00129 0.00342
O27 0.01723 -0.00804 0.01145
O28 -0.00308 0.01929 0.00778
Na1 0.00149 -0.00438 -0.00364
Cr1 0.00113 -0.00005 0.00852
Cr2 -0.00308 0.00049 0.00113
Cr3 -0.00442 0.00290 0.00588
Cr4 0.00034 -0.00615 -0.01687
Cr5 0.00292 0.01049 0.02353
Cr6 0.20737 -0.00006 -0.35861
Cr7 0.00078 0.00167 -0.00060
Cr8 -0.02036 -0.00314 -0.01954
Cu1 0.00017 0.00182 0.00280

O22 moved by 0.01500 -0.00001 -0.00004
Li1 -0.00223 -0.00159 0.00275
Li2 0.00050 0.00445 0.00557
Li3 0.00119 0.00075 0.00109
Li4 0.00105 -0.00458 0.00290
Li5 -0.00034 -0.00035 0.00064
Li6 0.00008 -0.00031 -0.00098
O1 0.00007 -0.02804 -0.01734
O2 -0.00423 0.00339 -0.00213
O3 -0.00167 -0.00118 0.00104
O4 0.00200 0.00766 -0.00295
O5 0.04851 0.00238 -0.00899
O6 -0.00242 -0.00310 -0.00539
O7 0.00310 -0.00006 -0.01277
O8 0.00400 -0.00246 -0.00292
O9 0.00594 0.00655 0.00612
O10 -0.00475 -0.00339 -0.00181
O11 -0.00373 0.00795 0.00079
O12 0.00066 0.00129 0.00041
O13 0.00323 -0.00213 0.00448
O14 -0.00009 0.00682 0.00430
O15 -0.00130 -0.00264 -0.00242
O16 0.00497 0.01922 -0.00733
O17 0.00012 -0.00036 0.00946
O18 0.00137 0.00452 -0.00227
O19 -0.00177 0.00271 0.00226
O20 -0.00225 -0.00342 -0.00448
O21 -0.00244 -0.00095 -0.00283
O22 -0.20707 0.02570 0.24726
O23 -0.01980 -0.00889 0.00995
O24 0.00221 -0.00190 -0.00032
O25 0.00105 -0.00599 0.00541
O26 -0.00016 -0.00048 0.00009
O27 0.00422 -0.00396 0.00434
O28 -0.00118 0.00399 0.00228
Na1 0.00071 0.00148 0.00135
Cr1 -0.00012 0.00144 -0.00124
Cr2 -0.00359 0.00050 0.00921
Cr3 -0.00312 0.00092 -0.00700
Cr4 -0.00207 0.00062 -0.00439
Cr5 -0.03111 0.00698 0.00690
Cr6 0.00081 -0.00414 0.00692
Cr7 0.20628 -0.02934 -0.24622
Cr8 0.00214 -0.00036 -0.00287
Cu1 0.00123 0.00029 0.00113

O22 moved by -0.01500 0.00001 0.00004
Li1 0.00113 0.00213 0.00054
Li2 -0.00533 -0.00556 -0.00741
Li3 0.00247 -0.00254 -0.00154
Li4 -0.00086 0.00341 -0.00399
Li5 0.00036 0.00042 0.00050
Li6 0.00069 -0.00026 -0.00032
O1 -0.01626 -0.03417 -0.02234
O2 -0.00234 0.00183 -0.00474
O3 -0.00035 -0.00123 -0.00348
O4 0.00094 0.00667 -0.00111
O5 -0.02989 0.01153 0.00779
O6 0.00061 0.00036 -0.00257
O7 -0.00420 0.00023 0.01441
O8 0.00409 -0.00255 -0.00384
O9 0.00473 0.00672 0.00616
O10 -0.00193 -0.00323 -0.00016
O11 0.00705 -0.03408 0.01407
O12 -0.00015 0.00100 0.00216
O13 0.00406 -0.00355 0.00325
O14 -0.00066 0.01127 0.00728
O15 0.00169 -0.00677 -0.00596
O16 -0.02559 0.01688 -0.01403
O17 -0.01299 -0.00424 0.00216
O18 0.00112 0.00211 -0.00149
O19 -0.00282 0.00377 0.00085
O20 -0.00349 -0.00270 -0.00278
O21 -0.00324 -0.00081 -0.00123
O22 0.21992 -0.03066 -0.24509
O23 0.02792 0.02861 0.00540
O24 0.00057 -0.00179 -0.00062
O25 0.00071 -0.00516 0.00482
O26 -0.00069 0.00024 0.00075
O27 0.00429 -0.00675 0.00625
O28 -0.00096 0.00399 0.00256
Na1 0.00158 0.00123 0.00171
Cr1 -0.00318 0.00250 0.00727
Cr2 0.00141 -0.00177 -0.00334
Cr3 -0.00057 -0.00117 -0.00462
Cr4 -0.00162 0.00109 -0.00675
Cr5 0.03382 0.01442 0.02952
Cr6 0.00085 -0.00366 0.00201
Cr7 -0.20281 0.03217 0.22174
Cr8 0.00045 -0.00174 -0.00783
Cu1 -0.00055 0.00178 0.00403

O22 moved by -0.00013 0.01500 0.00000
Li1 0.00025 0.00123 0.00110
Li2 -0.00284 0.01094 0.00791
Li3 0.00198 -0.00153 -0.00063
Li4 0.00235 0.00873 -0.00399
Li5 0.00008 -0.00002 0.00084
Li6 0.00041 -0.00009 -0.00069
O1 -0.01043 -0.03420 -0.02176
O2 -0.00320 0.01506 -0.00779
O3 -0.00116 -0.00204 -0.00129
O4 0.00110 0.00692 -0.00139
O5 -0.00287 0.00497 0.00097
O6 -0.00051 -0.00131 -0.00387
O7 -0.00054 -0.00146 0.00123
O8 0.00394 -0.00228 -0.00323
O9 0.00501 0.00635 0.00595
O10 -0.00273 -0.00321 -0.00065
O11 0.02092 -0.03764 -0.01127
O12 -0.00015 0.00098 0.00206
O13 0.00610 -0.00399 0.00701
O14 -0.00087 0.01131 0.00735
O15 -0.00119 0.00879 -0.00080
O16 -0.00539 0.01740 -0.00959
O17 -0.00816 -0.00287 0.00650
O18 0.00122 0.00295 -0.00158
O19 -0.00286 0.00317 0.00142
O20 -0.00303 -0.00295 -0.00333
O21 -0.00303 -0.00085 -0.00162
O22 0.03834 -0.10833 -0.07508
O23 -0.01196 0.00837 0.02557
O24 0.00181 -0.00177 -0.00038
O25 0.00066 -0.00557 0.00516
O26 -0.00048 -0.00031 0.00103
O27 0.00423 -0.00444 0.00454
O28 -0.00103 0.00281 0.00157
Na1 0.00083 0.00090 0.00137
Cr1 0.00198 -0.00823 0.00336
Cr2 -0.00103 -0.00043 0.00200
Cr3 -0.00081 -0.00060 -0.00563
Cr4 -0.00294 0.00327 -0.00665
Cr5 0.00687 0.01818 0.01922
Cr6 0.00091 -0.00359 0.00348
Cr7 -0.03268 0.09743 0.05608
Cr8 0.00122 -0.00317 -0.00634
Cu1 -0.00030 0.00113 0.00185

O22 moved by 0.00013 -0.01500 0.00000
Li1 -0.00135 -0.00067 0.00219
Li2 -0.00200 -0.01142 -0.00881
Li3 0.00170 -0.00029 0.00016
Li4 -0.00243 -0.01027 0.00334
Li5 -0.00008 0.00009 0.00031
Li6 0.00036 -0.00045 -0.00064
O1 -0.00557 -0.02817 -0.01799
O2 -0.00329 -0.00953 0.00086
O3 -0.00081 -0.00034 -0.00126
O4 0.00184 0.00740 -0.00266
O5 0.02047 0.00922 -0.00191
O6 -0.00128 -0.00143 -0.00410
O7 -0.00064 0.00165 0.00051
O8 0.00415 -0.00273 -0.00353
O9 0.00565 0.00690 0.00633
O10 -0.00395 -0.00341 -0.00130
O11 -0.01742 0.01131 0.02563
O12 0.00066 0.00130 0.00052
O13 0.00125 -0.00173 0.00077
O14 0.00010 0.00683 0.00427
O15 0.00158 -0.01852 -0.00760
O16 -0.01502 0.01894 -0.01182
O17 -0.00461 -0.00176 0.00532
O18 0.00127 0.00367 -0.00218
O19 -0.00191 0.00329 0.00165
O20 -0.00270 -0.00317 -0.00392
O21 -0.00264 -0.00091 -0.00243
O22 -0.02129 0.09978 0.06273
O23 0.02071 0.01191 -0.01079
O24 0.00103 -0.00190 -0.00054
O25 0.00111 -0.00555 0.00507
O26 -0.00038 0.00007 -0.00015
O27 0.00428 -0.00629 0.00606
O28 -0.00110 0.00516 0.00327
Na1 0.00143 0.00181 0.00170
Cr1 -0.00517 0.01216 0.00286
Cr2 -0.00113 -0.00084 0.00378
Cr3 -0.00279 0.00032 -0.00596
Cr4 -0.00084 -0.00154 -0.00456
Cr5 -0.00417 0.00334 0.01722
Cr6 0.00075 -0.00421 0.00541
Cr7 0.03189 -0.09206 -0.06670
Cr8 0.00138 0.00106 -0.00442
Cu1 0.00096 0.00096 0.00327

O22 moved by -0.00035 -0.00604 0.01373
Li1 0.00194 0.00464 -0.00024
Li2 -0.00125 -0.00506 -0.00283
Li3 0.00306 -0.00499 -0.00286
Li4 0.00458 0.00187 -0.00066
Li5 -0.00053 0.00075 0.00105
Li6 0.00030 0.00049 -0.00150
O1 -0.01141 -0.03408 -0.02258
O2 -0.00294 0.00423 -0.00560
O3 0.00116 -0.00043 -0.00652
O4 0.00038 0.00642 -0.00004
O5 -0.01989 0.01070 -0.02031
O6 0.00219 0.00118 -0.00244
O7 -0.01268 0.00131 0.02946
O8 0.00457 -0.00258 -0.00408
O9 0.00458 0.00611 0.00621
O10 -0.00120 -0.00356 0.00047
O11 -0.01306 -0.03269 0.03622
O12 -0.00106 0.00062 0.00406
O13 0.01053 -0.00414 0.01212
O14 -0.00131 0.01276 0.00811
O15 0.00140 -0.01736 -0.00922
O16 -0.02127 0.02151 -0.01618
O17 -0.00304 -0.00258 0.00281
O18 0.00111 0.00048 -0.00104
O19 -0.00721 0.00287 -0.00035
O20 -0.00381 -0.00220 -0.00097
O21 -0.00365 -0.00079 0.00012
O22 0.21830 -0.02034 -0.40139
O23 0.01931 0.03889 0.02240
O24 0.00416 -0.00120 -0.00002
O25 0.00064 -0.00484 0.00504
O26 -0.00114 0.00071 0.00131
O27 0.00426 -0.00801 0.00706
O28 -0.00010 0.00346 0.00214
Na1 0.00034 0.00048 0.00180
Cr1 -0.00123 0.00671 0.01440
Cr2 0.00186 -0.00149 -0.00928
Cr3 0.00057 -0.00152 -0.00397
Cr4 -0.00693 0.00376 -0.01189
Cr5 0.01921 0.01036 0.03056
Cr6 0.00058 -0.00369 -0.00121
Cr7 -0.19006 0.01136 0.34649
Cr8 0.00051 -0.00153 -0.01009
Cu1 -0.00178 0.00137 0.00342

O22 moved by 0.00035 0.00604 -0.01373
Li1 -0.00307 -0.00417 0.00352
Li2 -0.00355 0.00437 0.00141
Li3 0.00059 0.00324 0.00242
Li4 -0.00483 -0.00390 0.00018
Li5 0.00053 -0.00068 0.00012
Li6 0.00046 -0.00104 0.00014
O1 -0.00447 -0.02819 -0.01712
O2 -0.00362 0.00082 -0.00123
O3 -0.00320 -0.00197 0.00412
O4 0.00257 0.00792 -0.00403
O5 0.03834 0.00338 0.02007
O6 -0.00397 -0.00391 -0.00552
O7 0.01140 -0.00112 -0.02748
O8 0.00351 -0.00243 -0.00268
O9 0.00610 0.00716 0.00608
O10 -0.00553 -0.00307 -0.00245
O11 0.01717 0.00687 -0.02256
O12 0.00157 0.00167 -0.00148
O13 -0.00322 -0.00151 -0.00442
O14 0.00057 0.00531 0.00344
O15 -0.00100 0.00786 0.00078
O16 0.00108 0.01482 -0.00522
O17 -0.00968 -0.00203 0.00900
O18 0.00137 0.00612 -0.00271
O19 0.00265 0.00358 0.00347
O20 -0.00190 -0.00395 -0.00632
O21 -0.00201 -0.00099 -0.00421
O22 -0.21771 0.01971 0.41046
O23 -0.01125 -0.01952 -0.00748
O24 -0.00135 -0.00248 -0.00092
O25 0.00112 -0.00632 0.00521
O26 0.00027 -0.00095 -0.00045
O27 0.00425 -0.00272 0.00353
O28 -0.00202 0.00452 0.00270
Na1 0.00194 0.00224 0.00130
Cr1 -0.00208 -0.00266 -0.00844
Cr2 -0.00406 0.00024 0.01513
Cr3 -0.00430 0.00129 -0.00769
Cr4 0.00320 -0.00207 0.00075
Cr5 -0.01709 0.01099 0.00581
Cr6 0.00108 -0.00410 0.01021
Cr7 0.20552 -0.01254 -0.37858
Cr8 0.00210 -0.00053 -0.00060
Cu1 0.00253 0.00070 0.00174

O23 moved by 0.01500 -0.00001 -0.00004
Li1 -0.00193 -0.00143 0.00217
Li2 -0.00224 -0.00153 -0.00274
Li3 0.00715 -0.00395 -0.00305
Li4 0.00118 0.00134 -0.00143
Li5 -0.00038 -0.00011 0.00049
Li6 -0.00023 -0.00065 -0.00054
O1 -0.00763 -0.03112 -0.02041
O2 -0.00343 0.00435 -0.00351
O3 -0.00187 -0.00262 -0.00045
O4 0.00431 0.00933 -0.00806
O5 0.03429 0.01956 0.01411
O6 -0.00185 0.01056 0.00719
O7 -0.00172 0.00019 0.00411
O8 0.00452 -0.00279 -0.00374
O9 0.00575 0.00761 0.00681
O10 -0.00680 -0.00337 -0.00212
O11 -0.00194 -0.00289 -0.00316
O12 0.00046 0.00130 0.00040
O13 0.00407 -0.00343 0.00468
O14 -0.00028 0.00888 0.00592
O15 -0.00116 -0.00435 -0.00497
O16 -0.01213 0.01935 -0.01059
O17 0.01261 -0.01042 -0.00529
O18 0.00123 0.00477 -0.00326
O19 -0.00395 0.00367 0.00096
O20 -0.00215 -0.00291 -0.00383
O21 -0.00207 -0.00087 -0.00344
O22 -0.01649 -0.02023 0.00461
O23 -0.16074 -0.12864 -0.10359
O24 0.00470 -0.00219 0.00032
O25 0.00702 -0.00020 0.00376
O26 0.00247 -0.00239 0.00786
O27 0.00423 -0.00581 0.00566
O28 -0.00100 0.00461 0.00292
Na1 0.00097 0.00129 0.00141
Cr1 0.00116 -0.00220 0.00401
Cr2 -0.00288 -0.00348 0.00033
Cr3 -0.00153 -0.00379 -0.00363
Cr4 -0.00376 0.00035 -0.00594
Cr5 -0.01242 0.00677 0.02656
Cr6 0.00159 -0.00692 0.00807
Cr7 0.13599 0.14360 0.08544
Cr8 0.00479 0.00045 -0.00717
Cu1 0.01209 0.00031 0.00314

O23 moved by -0.01500 0.00001 0.00004
Li1 0.00083 0.00196 0.00112
Li2 -0.00255 0.00047 0.00093
Li3 -0.00349 0.00194 0.00243
Li4 -0.00091 -0.00230 0.00016
Li5 0.00038 0.00020 0.00064
Li6 0.00100 0.00009 -0.00076
O1 -0.00829 -0.03115 -0.01929
O2 -0.00314 0.00097 -0.00339
O3 -0.00013 0.00022 -0.00202
O4 -0.00133 0.00496 0.00396
O5 -0.01556 -0.00511 -0.01441
O6 0.00019 -0.01332 -0.01517
O7 0.00053 0.00000 -0.00235
O8 0.00357 -0.00222 -0.00304
O9 0.00492 0.00566 0.00546
O10 0.00012 -0.00325 0.00017
O11 0.00538 -0.02341 0.01773
O12 0.00005 0.00099 0.00219
O13 0.00324 -0.00227 0.00308
O14 -0.00048 0.00925 0.00569
O15 0.00155 -0.00512 -0.00347
O16 -0.00816 0.01690 -0.01077
O17 -0.02581 0.00615 0.01721
O18 0.00125 0.00187 -0.00051
O19 -0.00070 0.00280 0.00214
O20 -0.00357 -0.00324 -0.00346
O21 -0.00360 -0.00090 -0.00061
O22 0.03120 0.01294 -0.01287
O23 0.17349 0.14547 0.11809
O24 -0.00187 -0.00148 -0.00123
O25 -0.00545 -0.01110 0.00649
O26 -0.00341 0.00219 -0.00712
O27 0.00430 -0.00491 0.00495
O28 -0.00113 0.00337 0.00195
Na1 0.00130 0.00141 0.00164
Cr1 -0.00442 0.00609 0.00210
Cr2 0.00068 0.00218 0.00547
Cr3 -0.00214 0.00354 -0.00797
Cr4 0.00001 0.00135 -0.00529
Cr5 0.01467 0.01470 0.00976
Cr6 0.00007 -0.00081 0.00084
Cr7 -0.13605 -0.13591 -0.09710
Cr8 -0.00218 -0.00255 -0.00360
Cu1 -0.01434 0.00136 0.00023

O23 moved by -0.00013 0.01500 0.00000
Li1 -0.00362 -0.00396 0.00386
Li2 -0.00223 -0.00445 -0.00493
Li3 0.00501 -0.00487 -0.00567
Li4 0.00037 0.00406 -0.00264
Li5 0.00027 0.00109 -0.00024
Li6 0.00109 -0.00126 0.00068
O1 -0.00838 -0.03023 -0.01978
O2 -0.00527 0.00960 -0.00611
O3 -0.00314 0.01183 -0.00857
O4 -0.00151 0.00174 0.00216
O5 0.04121 -0.00666 0.00323
O6 0.00678 0.01283 0.01348
O7 -0.00272 0.00059 0.00612
O8 0.00393 -0.00288 -0.00407
O9 0.00664 0.00903 0.00694
O10 -0.00226 -0.00360 -0.00086
O11 0.01418 0.02576 0.00663
O12 -0.00074 0.00210 0.00311
O13 0.00496 -0.00334 0.00605
O14 -0.00008 0.00911 0.00596
O15 -0.00132 -0.00054 -0.00874
O16 -0.01052 0.01600 -0.00986
O17 -0.00898 -0.00221 0.00410
O18 0.00105 0.00530 -0.00347
O19 0.00120 0.00503 0.00199
O20 -0.00333 -0.00515 -0.00678
O21 -0.00333 -0.00094 -0.00117
O22 -0.01125 -0.00544 0.02650
O23 -0.13797 -0.34564 -0.20007
O24 0.00290 -0.00197 -0.00003
O25 0.00536 -0.00212 0.00328
O26 0.00095 -0.00029 0.00018
O27 0.00452 -0.00597 0.00572
O28 -0.00121 0.00425 0.00312
Na1 0.00152 0.00014 0.00086
Cr1 -0.00260 -0.01242 0.01164
Cr2 -0.00301 -0.00721 -0.00261
Cr3 -0.00463 -0.00374 -0.00456
Cr4 -0.00257 0.00130 -0.00873
Cr5 -0.00882 0.00823 0.01780
Cr6 0.00171 0.00271 0.00471
Cr7 0.14603 0.32464 0.17518
Cr8 0.00040 -0.00037 -0.00536
Cu1 -0.02055 -0.00012 -0.00904

O23 moved by 0.00013 -0.01500 0.00000
Li1 0.00248 0.00446 -0.00052
Li2 -0.00254 0.00336 0.00309
Li3 -0.00103 0.00258 0.00476
Li4 -0.00008 -0.00499 0.00139
Li5 -0.00027 -0.00101 0.00136
Li6 -0.00033 0.00072 -0.00199
O1 -0.00759 -0.03206 -0.01993
O2 -0.00133 -0.00429 -0.00077
O3 0.00130 -0.01442 0.00615
O4 0.00435 0.01251 -0.00606
O5 -0.02265 0.02034 -0.00410
O6 -0.00862 -0.01553 -0.02158
O7 0.00153 -0.00041 -0.00435
O8 0.00416 -0.00213 -0.00267
O9 0.00403 0.00424 0.00534
O10 -0.00442 -0.00303 -0.00107
O11 -0.01004 -0.05082 0.00822
O12 0.00126 0.00018 -0.00054
O13 0.00237 -0.00237 0.00174
O14 -0.00068 0.00901 0.00565
O15 0.00175 -0.00890 0.00044
O16 -0.00981 0.02029 -0.01149
O17 -0.00364 -0.00245 0.00753
O18 0.00144 0.00132 -0.00029
O19 -0.00590 0.00141 0.00111
O20 -0.00241 -0.00102 -0.00051
O21 -0.00236 -0.00083 -0.00284
O22 0.02570 -0.00186 -0.03454
O23 0.13482 0.35143 0.20115
O24 -0.00004 -0.00171 -0.00088
O25 -0.00364 -0.00904 0.00697
O26 -0.00181 0.00001 0.00078
O27 0.00401 -0.00476 0.00489
O28 -0.00091 0.00373 0.00174
Na1 0.00075 0.00255 0.00218
Cr1 -0.00067 0.01628 -0.00562
Cr2 0.00080 0.00592 0.00839
Cr3 0.00102 0.00347 -0.00705
Cr4 -0.00120 0.00041 -0.00249
Cr5 0.01109 0.01309 0.01867
Cr6 0.00000 -0.01036 0.00412
Cr7 -0.13443 -0.30557 -0.17501
Cr8 0.00221 -0.00171 -0.00547
Cu1 0.02134 0.00192 0.01410

O23 moved by -0.00035 -0.00604 0.01373
Li1 -0.00159 -0.00013 0.00295
Li2 -0.00200 -0.00076 -0.00256
Li3 0.00231 -0.00356 0.00160
Li4 0.00109 -0.00024 -0.00258
Li5 -0.00014 0.00027 -0.00045
Li6 0.00048 -0.00007 0.00029
O1 -0.00776 -0.03086 -0.01961
O2 -0.00266 0.00194 -0.00281
O3 0.00092 -0.00288 -0.00258
O4 -0.00432 0.00340 0.00491
O5 0.02161 0.01067 0.00180
O6 0.00237 0.00996 0.00514
O7 -0.00129 0.00021 0.00226
O8 0.00406 -0.00263 -0.00291
O9 0.00532 0.00643 0.00582
O10 -0.00180 -0.00349 -0.00053
O11 -0.01102 -0.02047 -0.02624
O12 0.00017 0.00149 0.00113
O13 0.00392 -0.00310 0.00463
O14 -0.00042 0.00947 0.00660
O15 0.00076 -0.01266 -0.00018
O16 -0.00999 0.01956 -0.01070
O17 -0.00121 -0.00344 0.00209
O18 0.00125 0.00417 -0.00287
O19 -0.00492 0.00292 0.00109
O20 -0.00338 -0.00443 -0.00549
O21 -0.00363 -0.00088 0.00009
O22 0.01782 0.01457 0.00557
O23 -0.03796 -0.02996 -0.11316
O24 0.00261 -0.00188 -0.00019
O25 0.00042 -0.00655 0.00561
O26 0.00131 -0.00397 0.00824
O27 0.00448 -0.00636 0.00641
O28 -0.00102 0.00399 0.00280
Na1 0.00091 0.00116 0.00065
Cr1 -0.00191 0.00668 0.00614
Cr2 -0.00217 -0.00317 0.00124
Cr3 0.00016 -0.00008 -0.00548
Cr4 -0.00249 0.00059 -0.00629
Cr5 -0.00432 0.00886 0.01999
Cr6 0.00199 0.00209 0.00123
Cr7 0.02636 0.03217 0.11342
Cr8 0.00207 0.00008 -0.01006
Cu1 0.00362 0.00086 0.00300

O23 moved by 0.00035 0.00604 -0.01373
Li1 0.00050 0.00067 0.00031
Li2 -0.00279 -0.00025 0.00081
Li3 0.00133 0.00177 -0.00202
Li4 -0.00082 -0.00078 0.00139
Li5 0.00014 -0.00021 0.00162
Li6 0.00029 -0.00048 -0.00164
O1 -0.00819 -0.03147 -0.02011
O2 -0.00390 0.00334 -0.00410
O3 -0.00289 0.00045 0.00010
O4 0.00739 0.01095 -0.00907
O5 -0.00385 0.00353 -0.00263
O6 -0.00423 -0.01283 -0.01314
O7 0.00014 -0.00003 -0.00059
O8 0.00403 -0.00239 -0.00385
O9 0.00534 0.00683 0.00646
O10 -0.00490 -0.00314 -0.00142
O11 0.01447 -0.00568 0.04111
O12 0.00035 0.00079 0.00145
O13 0.00338 -0.00260 0.00310
O14 -0.00034 0.00861 0.00497
O15 -0.00036 0.00301 -0.00804
O16 -0.01029 0.01674 -0.01068
O17 -0.01156 -0.00121 0.00976
O18 0.00124 0.00246 -0.00088
O19 0.00027 0.00354 0.00200
O20 -0.00233 -0.00168 -0.00174
O21 -0.00203 -0.00089 -0.00418
O22 -0.00261 -0.02105 -0.01402
O23 0.04740 0.05078 0.13013
O24 0.00019 -0.00180 -0.00074
O25 0.00136 -0.00454 0.00460
O26 -0.00224 0.00381 -0.00755
O27 0.00403 -0.00432 0.00415
O28 -0.00111 0.00399 0.00205
Na1 0.00135 0.00157 0.00243
Cr1 -0.00138 -0.00275 0.00003
Cr2 0.00000 0.00191 0.00462
Cr3 -0.00383 -0.00018 -0.00613
Cr4 -0.00124 0.00112 -0.00489
Cr5 0.00691 0.01264 0.01636
Cr6 -0.00034 -0.00993 0.00771
Cr7 -0.02631 -0.02922 -0.12937
Cr8 0.00051 -0.00220 -0.00057
Cu1 -0.00310 0.00110 0.00220

O24 moved by 0.01500 -0.00001 -0.00004
Li1 -0.00099 -0.00649 0.01072
Li2 -0.01532 -0.00164 -0.00331
Li3 -0.00918 0.00476 0.00369
Li4 -0.00283 0.00355 0.00212
Li5 0.00737 -0.00694 -0.00594
Li6 0.00509 0.00365 -0.00246
O1 -0.00969 -0.02755 -0.01520
O2 -0.00044 -0.00178 0.00108
O3 0.00177 -0.00152 -0.00651
O4 0.00396 -0.00135 -0.00305
O5 0.00969 0.00609 0.00115
O6 0.03047 0.01186 0.01120
O7 0.03286 -0.01422 -0.02750
O8 0.00209 -0.00141 0.00155
O9 0.00165 0.00470 0.00321
O10 0.01268 -0.00217 0.00246
O11 0.00314 -0.01023 0.00473
O12 0.03215 0.01288 -0.04052
O13 0.04227 -0.02575 0.03457
O14 0.00201 0.01100 0.00427
O15 0.00163 -0.00504 -0.00393
O16 -0.01127 0.01483 -0.00677
O17 -0.00646 -0.00405 0.00647
O18 -0.00832 -0.02828 0.01250
O19 0.00569 0.00415 0.00422
O20 -0.00506 -0.00104 -0.00597
O21 -0.00272 0.00043 -0.00519
O22 0.00834 -0.00311 -0.00117
O23 0.00758 0.01155 0.00970
O24 -0.46814 -0.01449 -0.09024
O25 -0.00083 -0.00439 0.00620
O26 -0.00062 0.00021 -0.00403
O27 0.00124 -0.00427 0.00326
O28 -0.01587 0.04454 0.02543
Na1 0.00664 0.00751 -0.00587
Cr1 -0.00966 0.00292 0.00129
Cr2 0.18954 -0.05576 0.04548
Cr3 -0.00161 0.00220 -0.00930
Cr4 0.17824 0.06632 0.03045
Cr5 0.00289 0.01082 0.00935
Cr6 -0.00807 0.00005 0.00644
Cr7 -0.00204 -0.00025 -0.00979
Cr8 -0.00752 -0.00411 -0.00221
Cu1 -0.00232 0.00177 0.00745

O24 moved by -0.01500 0.00001 0.00004
Li1 -0.00018 0.00711 -0.00755
Li2 0.01065 0.00047 0.00164
Li3 0.01276 -0.00669 -0.00425
Li4 0.00319 -0.00444 -0.00322
Li5 -0.00746 0.00710 0.00718
Li6 -0.00426 -0.00409 0.00105
O1 -0.00627 -0.03469 -0.02438
O2 -0.00612 0.00709 -0.00800
O3 -0.00380 -0.00088 0.00414
O4 -0.00094 0.01560 -0.00096
O5 0.00846 0.00802 -0.00191
O6 -0.03132 -0.01348 -0.01788
O7 -0.03321 0.01413 0.02817
O8 0.00603 -0.00362 -0.00834
O9 0.00906 0.00863 0.00915
O10 -0.01943 -0.00451 -0.00444
O11 0.00032 -0.01621 0.01008
O12 -0.03235 -0.01091 0.04437
O13 -0.03613 0.02076 -0.02789
O14 -0.00286 0.00709 0.00728
O15 -0.00127 -0.00446 -0.00448
O16 -0.00911 0.02158 -0.01472
O17 -0.00627 -0.00067 0.00521
O18 0.00994 0.03380 -0.01550
O19 -0.01054 0.00233 -0.00116
O20 -0.00068 -0.00515 -0.00130
O21 -0.00285 -0.00228 0.00111
O22 0.00668 -0.00390 -0.00757
O23 0.00101 0.00856 0.00558
O24 0.47178 0.02793 0.08914
O25 0.00258 -0.00659 0.00384
O26 -0.00035 -0.00052 0.00496
O27 0.00731 -0.00655 0.00736
O28 0.01484 -0.03778 -0.02140
Na1 -0.00460 -0.00469 0.00876
Cr1 0.00654 0.00104 0.00480
Cr2 -0.17471 0.04728 -0.03570
Cr3 -0.00200 -0.00271 -0.00225
Cr4 -0.19995 -0.07340 -0.04544
Cr5 -0.00049 0.01039 0.02709
Cr6 0.00966 -0.00765 0.00245
Cr7 0.00291 0.00450 -0.00402
Cr8 0.01030 0.00222 -0.00855
Cu1 0.00313 0.00022 -0.00246

O24 moved by -0.00013 0.01500 0.00000
Li1 -0.00045 -0.00089 0.00246
Li2 -0.00453 0.00007 -0.00135
Li3 0.00226 0.00033 0.00003
Li4 -0.00023 -0.00072 -0.00065
Li5 0.00086 -0.00161 0.00004
Li6 0.00021 -0.00088 -0.00066
O1 -0.00818 -0.03284 -0.02184
O2 -0.00327 0.00242 -0.00327
O3 -0.00083 -0.00129 -0.00170
O4 -0.00080 0.01069 -0.00253
O5 0.00835 0.00700 -0.00025
O6 0.00836 -0.01422 -0.00543
O7 -0.00372 -0.00119 0.00282
O8 0.00399 -0.00241 -0.00401
O9 0.00487 0.00674 0.00617
O10 -0.00419 -0.00273 -0.00146
O11 0.00170 -0.01312 0.00752
O12 0.00617 0.00055 -0.00616
O13 -0.00384 -0.02442 0.01229
O14 0.00226 0.01352 0.00679
O15 0.00039 -0.00483 -0.00435
O16 -0.01010 0.01778 -0.01030
O17 -0.00649 -0.00194 0.00658
O18 -0.01529 0.00594 -0.00498
O19 -0.00202 0.00326 0.00157
O20 -0.00225 -0.00128 -0.00257
O21 -0.00434 0.00055 -0.00196
O22 0.00743 -0.00343 -0.00358
O23 0.00390 0.00990 0.00750
O24 -0.01528 -0.17016 -0.00255
O25 0.00175 -0.00643 0.00653
O26 0.00049 -0.00033 0.00160
O27 0.00377 -0.00452 0.00485
O28 0.01602 0.01470 0.01013
Na1 0.00441 -0.00011 0.00597
Cr1 -0.00196 0.00191 0.00340
Cr2 -0.09650 0.08568 -0.02041
Cr3 -0.00157 0.00124 -0.00601
Cr4 0.10477 0.10742 0.01196
Cr5 0.00200 0.01263 0.01834
Cr6 0.00227 -0.00879 0.00488
Cr7 0.00084 0.00203 -0.00779
Cr8 0.00036 -0.00607 -0.00686
Cu1 -0.00155 -0.00015 -0.00075

O24 moved by 0.00013 -0.01500 0.00000
Li1 -0.00065 0.00141 0.00082
Li2 -0.00025 -0.00110 -0.00044
Li3 0.00142 -0.00211 -0.00049
Li4 0.00052 -0.00027 -0.00057
Li5 -0.00087 0.00168 0.00114
Li6 0.00055 0.00033 -0.00068
O1 -0.00778 -0.02949 -0.01790
O2 -0.00331 0.00290 -0.00365
O3 -0.00117 -0.00111 -0.00078
O4 0.00370 0.00367 -0.00153
O5 0.00963 0.00711 -0.00052
O6 -0.01032 0.01167 -0.00241
O7 0.00252 0.00144 -0.00111
O8 0.00411 -0.00260 -0.00277
O9 0.00579 0.00654 0.00610
O10 -0.00254 -0.00389 -0.00051
O11 0.00176 -0.01327 0.00727
O12 -0.00565 0.00180 0.00877
O13 0.01135 0.01891 -0.00462
O14 -0.00298 0.00460 0.00479
O15 -0.00001 -0.00468 -0.00407
O16 -0.01022 0.01854 -0.01110
O17 -0.00631 -0.00268 0.00525
O18 0.01810 0.00053 0.00143
O19 -0.00263 0.00321 0.00152
O20 -0.00347 -0.00484 -0.00467
O21 -0.00137 -0.00229 -0.00208
O22 0.00754 -0.00356 -0.00499
O23 0.00467 0.01019 0.00775
O24 0.01937 0.16577 0.00182
O25 0.00000 -0.00472 0.00371
O26 -0.00132 0.00012 -0.00072
O27 0.00475 -0.00619 0.00572
O28 -0.01852 -0.00708 -0.00558
Na1 -0.00213 0.00284 -0.00287
Cr1 -0.00128 0.00201 0.00274
Cr2 0.09687 -0.08639 0.02671
Cr3 -0.00208 -0.00149 -0.00557
Cr4 -0.11228 -0.10561 -0.02371
Cr5 0.00052 0.00880 0.01802
Cr6 -0.00057 0.00097 0.00401
Cr7 0.00013 0.00215 -0.00611
Cr8 0.00224 0.00396 -0.00385
Cu1 0.00218 0.00218 0.00571

O24 moved by -0.00035 -0.00604 0.01373
Li1 -0.00044 -0.00044 0.00280
Li2 -0.00326 -0.00126 -0.00106
Li3 0.00009 -0.00037 0.00011
Li4 0.00001 0.00051 0.00000
Li5 0.00079 -0.00110 -0.00050
Li6 0.00120 0.00137 -0.00125
O1 -0.00856 -0.02781 -0.01465
O2 -0.00274 0.00191 -0.00270
O3 -0.00067 -0.00127 -0.00185
O4 0.00174 0.00699 -0.00242
O5 0.01062 0.00695 0.00023
O6 0.00731 0.00268 -0.00154
O7 -0.00845 0.00383 -0.01753
O8 0.00332 -0.00231 -0.00134
O9 0.00470 0.00615 0.00583
O10 -0.00147 -0.00335 -0.00068
O11 0.00201 -0.01282 0.00695
O12 -0.01114 -0.00259 -0.01489
O13 0.02235 0.00911 0.00228
O14 -0.00222 0.00559 0.00459
O15 0.00034 -0.00462 -0.00397
O16 -0.01064 0.01809 -0.01011
O17 -0.00668 -0.00286 0.00685
O18 0.01754 -0.00602 0.00030
O19 -0.00060 0.00325 0.00226
O20 -0.00353 -0.00353 -0.00445
O21 -0.00137 -0.00167 -0.00360
O22 0.00763 -0.00346 -0.00416
O23 0.00506 0.01046 0.00808
O24 -0.06268 0.06313 -0.07372
O25 0.00080 -0.00611 0.00850
O26 -0.00055 -0.00049 -0.00043
O27 0.00398 -0.00567 0.00522
O28 0.00107 0.01135 0.00130
Na1 -0.00105 0.00584 -0.00367
Cr1 -0.00298 0.00206 0.00211
Cr2 0.06505 -0.04715 0.06253
Cr3 -0.00154 0.00203 -0.00937
Cr4 -0.02422 -0.03619 0.04014
Cr5 0.00085 0.00735 0.01359
Cr6 -0.00129 -0.00301 0.00671
Cr7 -0.00076 0.00188 -0.00750
Cr8 0.00069 0.00207 -0.00294
Cu1 -0.00031 0.00146 0.00394

O24 moved by 0.00035 0.00604 -0.01373
Li1 -0.00066 0.00094 0.00052
Li2 -0.00157 0.00023 -0.00075
Li3 0.00355 -0.00139 -0.00055
Li4 0.00026 -0.00149 -0.00123
Li5 -0.00076 0.00115 0.00163
Li6 -0.00041 -0.00191 -0.00008
O1 -0.00739 -0.03455 -0.02516
O2 -0.00382 0.00338 -0.00420
O3 -0.00133 -0.00113 -0.00065
O4 0.00121 0.00731 -0.00165
O5 0.00732 0.00716 -0.00101
O6 -0.00901 -0.00539 -0.00641
O7 0.00724 -0.00364 0.01908
O8 0.00477 -0.00270 -0.00542
O9 0.00595 0.00712 0.00644
O10 -0.00519 -0.00327 -0.00127
O11 0.00145 -0.01356 0.00781
O12 0.01153 0.00485 0.01732
O13 -0.01517 -0.01498 0.00561
O14 0.00151 0.01253 0.00700
O15 0.00004 -0.00489 -0.00444
O16 -0.00967 0.01821 -0.01126
O17 -0.00612 -0.00175 0.00496
O18 -0.01463 0.01232 -0.00399
O19 -0.00402 0.00322 0.00084
O20 -0.00220 -0.00258 -0.00281
O21 -0.00432 -0.00007 -0.00045
O22 0.00735 -0.00353 -0.00440
O23 0.00351 0.00964 0.00716
O24 0.06273 -0.06786 0.07346
O25 0.00098 -0.00501 0.00178
O26 -0.00030 0.00024 0.00130
O27 0.00453 -0.00504 0.00536
O28 -0.00319 -0.00327 0.00369
Na1 0.00336 -0.00315 0.00675
Cr1 -0.00029 0.00186 0.00401
Cr2 -0.06646 0.04608 -0.05730
Cr3 -0.00213 -0.00227 -0.00225
Cr4 0.02219 0.03910 -0.05136
Cr5 0.00168 0.01415 0.02278
Cr6 0.00295 -0.00479 0.00220
Cr7 0.00173 0.00229 -0.00641
Cr8 0.00189 -0.00419 -0.00777
Cu1 0.00093 0.00060 0.00113

O25 moved by 0.01500 -0.00001 -0.00004
Li1 -0.00163 -0.00025 0.00151
Li2 -0.00240 -0.00087 -0.00105
Li3 -0.00097 -0.00135 -0.00091
Li4 0.00007 -0.00020 -0.00081
Li5 0.00012 0.00048 0.00054
Li6 0.00073 0.00051 -0.00085
O1 -0.00821 -0.03009 -0.01891
O2 -0.00216 0.00162 -0.00222
O3 0.00333 -0.00027 -0.00470
O4 0.00197 0.00579 -0.00085
O5 0.00827 0.00564 -0.00113
O6 0.00595 -0.00608 -0.01664
O7 -0.00026 -0.00026 -0.00133
O8 -0.00020 0.01314 -0.01005
O9 0.00293 0.01708 -0.00441
O10 -0.00392 -0.00358 -0.00111
O11 0.00176 -0.01334 0.00756
O12 0.00024 0.00129 0.00251
O13 0.00381 -0.00284 0.00403
O14 -0.00028 0.01091 0.00701
O15 0.00047 -0.00509 -0.00384
O16 -0.01101 0.01942 -0.01147
O17 -0.00860 0.00170 0.00869
O18 0.00144 0.00263 -0.00257
O19 -0.00326 -0.01339 0.01521
O20 -0.00326 -0.00373 -0.00423
O21 -0.00286 -0.00085 -0.00178
O22 0.00766 -0.00372 -0.00465
O23 0.01062 0.01467 0.00929
O24 -0.00034 -0.00097 -0.00024
O25 -0.07653 -0.04278 0.03407
O26 0.00078 -0.00227 0.00653
O27 0.00483 -0.00683 0.00651
O28 -0.00116 0.00385 0.00244
Na1 0.00083 0.00084 0.00146
Cr1 -0.01174 0.00169 0.00318
Cr2 0.00272 0.00014 0.00694
Cr3 0.05731 0.00097 -0.00743
Cr4 -0.00076 0.00124 -0.00673
Cr5 0.00320 0.01321 0.01921
Cr6 0.00121 -0.00262 0.00418
Cr7 -0.00045 0.00096 -0.00822
Cr8 0.00204 -0.00102 -0.00895
Cu1 0.01772 0.02460 -0.01579

O25 moved by -0.01500 0.00001 0.00004
Li1 0.00047 0.00078 0.00175
Li2 -0.00239 -0.00020 -0.00073
Li3 0.00467 -0.00044 0.00046
Li4 0.00021 -0.00076 -0.00041
Li5 -0.00012 -0.00038 0.00067
Li6 0.00007 -0.00108 -0.00051
O1 -0.00775 -0.03217 -0.02079
O2 -0.00437 0.00367 -0.00467
O3 -0.00538 -0.00216 0.00226
O4 0.00096 0.00860 -0.00325
O5 0.00965 0.00850 0.00036
O6 -0.00756 0.00323 0.00833
O7 -0.00090 0.00044 0.00298
O8 0.00855 -0.01847 0.00323
O9 0.00803 -0.00380 0.01700
O10 -0.00279 -0.00304 -0.00085
O11 0.00170 -0.01303 0.00721
O12 0.00027 0.00098 0.00010
O13 0.00350 -0.00285 0.00371
O14 -0.00046 0.00722 0.00459
O15 -0.00009 -0.00442 -0.00456
O16 -0.00928 0.01681 -0.00992
O17 -0.00423 -0.00631 0.00316
O18 0.00103 0.00393 -0.00111
O19 -0.00121 0.01946 -0.01180
O20 -0.00245 -0.00236 -0.00300
O21 -0.00279 -0.00091 -0.00232
O22 0.00731 -0.00328 -0.00393
O23 -0.00186 0.00556 0.00600
O24 0.00308 -0.00268 -0.00069
O25 0.07667 0.02681 -0.02034
O26 -0.00170 0.00193 -0.00546
O27 0.00369 -0.00388 0.00408
O28 -0.00097 0.00410 0.00240
Na1 0.00143 0.00183 0.00165
Cr1 0.00844 0.00224 0.00289
Cr2 -0.00481 -0.00137 -0.00109
Cr3 -0.06110 0.00286 -0.00711
Cr4 -0.00294 0.00051 -0.00446
Cr5 -0.00073 0.00821 0.01707
Cr6 0.00043 -0.00523 0.00476
Cr7 0.00142 0.00318 -0.00571
Cr8 0.00059 -0.00111 -0.00183
Cu1 -0.01630 -0.02093 0.01987

O25 moved by -0.00013 0.01500 0.00000
Li1 -0.00348 -0.00008 0.00043
Li2 -0.00233 -0.00150 -0.00082
Li3 0.00393 -0.00033 0.00064
Li4 -0.00044 0.00034 -0.00138
Li5 0.00080 0.00298 0.00274
Li6 0.00137 -0.00226 -0.00133
O1 -0.00827 -0.02593 -0.01781
O2 -0.00240 0.00173 -0.00254
O3 -0.00162 -0.00296 0.00050
O4 0.00034 0.01168 -0.00536
O5 0.00419 0.00953 0.00013
O6 0.00117 -0.00458 -0.00934
O7 -0.00049 -0.00032 0.00046
O8 0.02161 -0.02494 -0.02737
O9 0.01761 0.03407 0.00488
O10 -0.00596 -0.00348 -0.00187
O11 0.00186 -0.01147 0.00671
O12 0.00020 0.00047 0.00136
O13 0.00349 -0.00257 0.00379
O14 -0.00035 0.00962 0.00599
O15 0.00057 -0.00620 -0.00420
O16 -0.01078 0.02323 -0.00502
O17 -0.00695 0.01697 0.01362
O18 0.00106 0.00149 -0.00056
O19 -0.02630 0.00706 -0.00860
O20 -0.00235 -0.00141 -0.00226
O21 -0.00189 -0.00098 -0.00440
O22 0.00707 -0.00352 -0.00350
O23 0.00969 0.01348 0.00816
O24 0.00260 -0.00269 -0.00136
O25 -0.03325 -0.41749 0.24211
O26 0.00390 0.00043 0.00259
O27 0.00427 -0.00673 0.00592
O28 -0.00101 0.00325 0.00220
Na1 0.00070 -0.00101 0.00309
Cr1 0.00394 0.00754 0.00325
Cr2 -0.00207 0.00320 0.00437
Cr3 0.00414 0.36825 -0.20505
Cr4 -0.00087 0.00197 -0.00481
Cr5 0.00487 -0.00224 0.00950
Cr6 0.00126 -0.00846 0.00757
Cr7 0.00379 -0.00082 -0.00747
Cr8 0.00299 0.00034 -0.00651
Cu1 0.00339 0.01428 -0.00846

O25 moved by 0.00013 -0.01500 0.00000
Li1 0.00246 0.00061 0.00297
Li2 -0.00243 0.00051 -0.00106
Li3 -0.00026 -0.00147 -0.00104
Li4 0.00076 -0.00138 0.00010
Li5 -0.00083 -0.00303 -0.00174
Li6 -0.00068 0.00176 0.00011
O1 -0.00770 -0.03650 -0.02195
O2 -0.00412 0.00343 -0.00425
O3 -0.00027 0.00062 -0.00320
O4 0.00259 0.00260 0.00132
O5 0.01373 0.00460 -0.00089
O6 -0.00315 0.00189 0.00165
O7 -0.00073 0.00050 0.00139
O8 -0.01417 0.02115 0.02145
O9 -0.00736 -0.02215 0.00717
O10 -0.00086 -0.00314 -0.00012
O11 0.00159 -0.01502 0.00809
O12 0.00033 0.00184 0.00118
O13 0.00384 -0.00318 0.00401
O14 -0.00041 0.00852 0.00566
O15 -0.00024 -0.00316 -0.00412
O16 -0.00951 0.01318 -0.01632
O17 -0.00566 -0.02118 -0.00189
O18 0.00143 0.00523 -0.00324
O19 0.02291 -0.00052 0.01197
O20 -0.00340 -0.00478 -0.00506
O21 -0.00382 -0.00079 0.00044
O22 0.00790 -0.00349 -0.00508
O23 -0.00111 0.00654 0.00702
O24 0.00039 -0.00098 0.00053
O25 0.03426 0.42623 -0.25011
O26 -0.00470 -0.00058 -0.00178
O27 0.00428 -0.00404 0.00476
O28 -0.00113 0.00479 0.00270
Na1 0.00157 0.00382 -0.00013
Cr1 -0.00759 -0.00378 0.00278
Cr2 -0.00012 -0.00461 0.00112
Cr3 -0.00935 -0.39128 0.21272
Cr4 -0.00300 -0.00032 -0.00647
Cr5 -0.00235 0.02361 0.02690
Cr6 0.00051 0.00069 0.00132
Cr7 -0.00277 0.00515 -0.00637
Cr8 -0.00031 -0.00237 -0.00435
Cu1 -0.00053 -0.00953 0.01177

O25 moved by -0.00035 -0.00604 0.01373
Li1 0.00331 0.00035 0.00384
Li2 -0.00239 0.00074 -0.00194
Li3 -0.00039 -0.00101 -0.00024
Li4 0.00046 -0.00168 -0.00100
Li5 -0.00042 -0.00274 -0.00282
Li6 -0.00131 0.00141 0.00160
O1 -0.00776 -0.03505 -0.02152
O2 -0.00419 0.00308 -0.00351
O3 -0.00044 0.00075 -0.00377
O4 0.00281 0.00159 0.00166
O5 0.01070 0.00557 -0.00097
O6 -0.01050 0.00361 0.00965
O7 -0.00132 0.00092 0.00308
O8 -0.00914 -0.00830 0.02765
O9 -0.01381 -0.01016 -0.02551
O10 -0.00134 -0.00305 -0.00020
O11 0.00154 -0.01488 0.00792
O12 0.00023 0.00201 0.00118
O13 0.00418 -0.00366 0.00455
O14 -0.00039 0.00867 0.00602
O15 -0.00001 -0.00346 -0.00369
O16 -0.01105 0.02143 -0.01050
O17 -0.00548 -0.01317 -0.00056
O18 0.00004 0.00598 -0.00086
O19 0.02463 -0.00372 0.00890
O20 -0.00384 -0.00577 -0.00633
O21 -0.00380 -0.00068 0.00059
O22 0.00792 -0.00345 -0.00467
O23 0.00067 0.00680 0.00705
O24 0.00217 -0.00025 0.00384
O25 0.04053 0.40402 -0.32736
O26 -0.00496 -0.00265 -0.00068
O27 0.00444 -0.00430 0.00541
O28 -0.00130 0.00547 0.00330
Na1 0.00169 0.00386 -0.00092
Cr1 -0.00816 -0.00267 0.00246
Cr2 0.00174 -0.00608 -0.00657
Cr3 -0.01118 -0.36290 0.30349
Cr4 -0.00534 -0.00148 -0.00819
Cr5 0.00078 0.01643 0.02697
Cr6 0.00096 0.00171 0.00159
Cr7 -0.00150 0.00444 -0.00628
Cr8 0.00021 -0.00237 -0.00561
Cu1 0.00100 -0.00541 0.01294

O25 moved by 0.00035 0.00604 -0.01373
Li1 -0.00427 0.00022 -0.00047
Li2 -0.00236 -0.00173 0.00009
Li3 0.00407 -0.00081 -0.00020
Li4 -0.00013 0.00065 -0.00024
Li5 0.00039 0.00269 0.00388
Li6 0.00198 -0.00186 -0.00284
O1 -0.00818 -0.02747 -0.01828
O2 -0.00234 0.00209 -0.00330
O3 -0.00147 -0.00308 0.00109
O4 0.00011 0.01270 -0.00569
O5 0.00736 0.00850 0.00019
O6 0.00884 -0.00619 -0.01748
O7 0.00013 -0.00073 -0.00130
O8 0.01672 0.00316 -0.03308
O9 0.02382 0.02285 0.03617
O10 -0.00548 -0.00357 -0.00179
O11 0.00189 -0.01164 0.00692
O12 0.00028 0.00031 0.00134
O13 0.00313 -0.00207 0.00322
O14 -0.00038 0.00945 0.00561
O15 0.00035 -0.00588 -0.00462
O16 -0.00924 0.01474 -0.01100
O17 -0.00730 0.00838 0.01235
O18 0.00248 0.00076 -0.00298
O19 -0.02795 0.01016 -0.00564
O20 -0.00192 -0.00044 -0.00100
O21 -0.00190 -0.00108 -0.00456
O22 0.00706 -0.00357 -0.00394
O23 0.00785 0.01323 0.00814
O24 0.00079 -0.00348 -0.00484
O25 -0.03964 -0.38852 0.32138
O26 0.00413 0.00261 0.00143
O27 0.00409 -0.00644 0.00522
O28 -0.00083 0.00252 0.00157
Na1 0.00057 -0.00105 0.00390
Cr1 0.00453 0.00639 0.00361
Cr2 -0.00417 0.00468 0.01234
Cr3 0.00599 0.33389 -0.29688
Cr4 0.00153 0.00317 -0.00302
Cr5 0.00159 0.00548 0.00953
Cr6 0.00083 -0.00948 0.00730
Cr7 0.00247 -0.00007 -0.00759
Cr8 0.00248 0.00033 -0.00517
Cu1 0.00207 0.01017 -0.00940

O26 moved by 0.01500 -0.00001 -0.00004
Li1 -0.00092 0.00055 0.00168
Li2 -0.00377 0.00142 0.00026
Li3 0.00147 -0.00101 -0.00029
Li4 -0.00056 -0.00237 0.00089
Li5 0.00224 0.00021 0.00165
Li6 0.00082 0.00467 0.00358
O1 -0.00814 -0.03244 -0.02064
O2 -0.00278 0.00294 -0.00428
O3 -0.00063 -0.00111 -0.00194
O4 0.00420 0.00666 -0.00159
O5 0.01059 0.00710 -0.00021
O6 -0.00160 -0.00583 -0.00393
O7 -0.00143 0.00021 0.00335
O8 0.00444 -0.00280 -0.00471
O9 0.00548 0.00553 0.00564
O10 0.03328 0.00117 -0.01000
O11 0.00171 -0.01338 0.00714
O12 0.00041 0.00121 0.00146
O13 0.00427 -0.00311 0.00413
O14 -0.00302 -0.00907 -0.00265
O15 0.00074 -0.00538 -0.00525
O16 -0.01115 0.02013 -0.01264
O17 -0.00553 -0.00163 -0.00665
O18 0.00027 0.00118 -0.00047
O19 -0.00404 0.00338 0.00064
O20 0.00823 -0.00372 -0.00078
O21 0.00551 -0.00390 -0.00021
O22 0.00774 -0.00355 -0.00507
O23 0.00722 0.01144 0.01024
O24 0.00129 -0.00094 -0.00021
O25 0.00207 -0.00127 0.00207
O26 -0.18670 -0.02592 0.21330
O27 -0.02191 0.01048 0.00775
O28 -0.00137 0.00499 0.00295
Na1 0.00109 0.00150 0.00115
Cr1 -0.00152 0.00233 0.00551
Cr2 0.00161 0.00151 0.00005
Cr3 -0.00159 -0.00063 -0.00356
Cr4 -0.00302 -0.00043 -0.00667
Cr5 -0.00050 0.00999 0.02291
Cr6 -0.02500 0.00055 -0.00312
Cr7 -0.00106 0.00091 -0.00698
Cr8 0.17716 0.03241 -0.21031
Cu1 0.00440 -0.01400 0.01579

O26 moved by -0.01500 0.00001 0.00004
Li1 -0.00017 -0.00001 0.00161
Li2 -0.00099 -0.00251 -0.00208
Li3 0.00221 -0.00077 -0.00017
Li4 0.00086 0.00142 -0.00214
Li5 -0.00226 -0.00013 -0.00050
Li6 -0.00016 -0.00508 -0.00479
O1 -0.00781 -0.02987 -0.01907
O2 -0.00379 0.00233 -0.00258
O3 -0.00139 -0.00130 -0.00052
O4 -0.00136 0.00763 -0.00245
O5 0.00738 0.00700 -0.00057
O6 -0.00023 0.00315 -0.00403
O7 0.00028 -0.00001 -0.00166
O8 0.00365 -0.00220 -0.00201
O9 0.00518 0.00771 0.00663
O10 -0.03960 -0.00754 0.00754
O11 0.00173 -0.01299 0.00759
O12 0.00010 0.00107 0.00112
O13 0.00304 -0.00258 0.00361
O14 0.00214 0.02717 0.01436
O15 -0.00038 -0.00411 -0.00314
O16 -0.00915 0.01616 -0.00873
O17 -0.00716 -0.00297 0.01836
O18 0.00223 0.00536 -0.00326
O19 -0.00052 0.00309 0.00249
O20 -0.01419 -0.00229 -0.00649
O21 -0.01124 0.00217 -0.00401
O22 0.00722 -0.00345 -0.00350
O23 0.00136 0.00864 0.00502
O24 0.00154 -0.00275 -0.00073
O25 -0.00037 -0.00988 0.00815
O26 0.18474 0.02336 -0.20347
O27 0.03001 -0.02095 0.00310
O28 -0.00076 0.00299 0.00190
Na1 0.00117 0.00121 0.00192
Cr1 -0.00176 0.00160 0.00054
Cr2 -0.00384 -0.00279 0.00577
Cr3 -0.00213 0.00040 -0.00809
Cr4 -0.00071 0.00215 -0.00451
Cr5 0.00299 0.01145 0.01345
Cr6 0.02686 -0.00832 0.01212
Cr7 0.00204 0.00324 -0.00689
Cr8 -0.17280 -0.03327 0.19104
Cu1 -0.00394 0.01646 -0.01093

O26 moved by -0.00013 0.01500 0.00000
Li1 -0.00059 0.00033 0.00216
Li2 -0.00241 -0.00034 -0.00154
Li3 0.00181 -0.00129 0.00067
Li4 0.00038 -0.00041 -0.00150
Li5 -0.00019 0.00009 -0.00042
Li6 0.00082 0.00370 -0.00012
O1 -0.00794 -0.03102 -0.01971
O2 -0.00299 0.00209 -0.00285
O3 -0.00087 -0.00117 -0.00163
O4 0.00201 0.00680 -0.00164
O5 0.00941 0.00691 -0.00038
O6 -0.00376 0.01468 0.00011
O7 -0.00033 -0.00109 0.00075
O8 0.00365 -0.00211 -0.00196
O9 0.00528 0.00627 0.00569
O10 0.00061 -0.00538 -0.00612
O11 0.00219 -0.01371 0.00742
O12 0.00042 0.00136 0.00080
O13 0.00384 -0.00297 0.00429
O14 -0.01836 -0.01112 0.02507
O15 0.00022 -0.00440 -0.00380
O16 -0.01037 0.01826 -0.01055
O17 -0.00610 -0.00687 0.00365
O18 0.00212 0.01429 -0.00555
O19 -0.00008 0.00324 0.00226
O20 -0.00659 -0.00508 -0.00531
O21 -0.00144 -0.00150 -0.00109
O22 0.00713 -0.00369 -0.00348
O23 0.00196 0.00986 0.00324
O24 0.00177 -0.00208 -0.00095
O25 -0.00127 -0.00516 0.00249
O26 -0.02268 -0.11655 0.08229
O27 0.02021 -0.01119 -0.01044
O28 -0.00106 0.00414 0.00264
Na1 0.00105 0.00133 0.00061
Cr1 -0.00291 0.00188 0.00202
Cr2 -0.00584 -0.00584 0.00429
Cr3 -0.00320 0.00038 -0.00692
Cr4 -0.00301 -0.00007 -0.00582
Cr5 0.00161 0.01024 0.01792
Cr6 0.00020 -0.00007 0.00459
Cr7 0.00049 0.00412 -0.00721
Cr8 0.03038 0.09372 -0.05843
Cu1 0.00447 0.02942 -0.01552

O26 moved by 0.00013 -0.01500 0.00000
Li1 -0.00051 0.00019 0.00110
Li2 -0.00237 -0.00071 -0.00022
Li3 0.00186 -0.00049 -0.00115
Li4 -0.00009 -0.00055 0.00028
Li5 0.00018 -0.00002 0.00158
Li6 -0.00028 -0.00390 -0.00090
O1 -0.00802 -0.03131 -0.02004
O2 -0.00358 0.00322 -0.00407
O3 -0.00115 -0.00123 -0.00083
O4 0.00091 0.00751 -0.00242
O5 0.00857 0.00719 -0.00039
O6 0.00213 -0.01785 -0.00813
O7 -0.00081 0.00124 0.00093
O8 0.00444 -0.00291 -0.00482
O9 0.00539 0.00704 0.00663
O10 -0.00728 -0.00132 0.00408
O11 0.00126 -0.01269 0.00738
O12 0.00009 0.00092 0.00178
O13 0.00348 -0.00274 0.00346
O14 0.01768 0.02906 -0.01382
O15 0.00016 -0.00511 -0.00462
O16 -0.00995 0.01806 -0.01084
O17 -0.00666 0.00226 0.00806
O18 0.00036 -0.00746 0.00177
O19 -0.00460 0.00323 0.00083
O20 0.00084 -0.00103 -0.00193
O21 -0.00414 -0.00027 -0.00305
O22 0.00785 -0.00330 -0.00511
O23 0.00660 0.01021 0.01203
O24 0.00104 -0.00161 0.00003
O25 0.00297 -0.00606 0.00786
O26 0.02300 0.11942 -0.08594
O27 -0.01145 0.00046 0.02057
O28 -0.00106 0.00384 0.00220
Na1 0.00123 0.00139 0.00248
Cr1 -0.00031 0.00204 0.00413
Cr2 0.00368 0.00452 0.00162
Cr3 -0.00042 -0.00065 -0.00470
Cr4 -0.00071 0.00181 -0.00536
Cr5 0.00091 0.01120 0.01846
Cr6 0.00141 -0.00773 0.00440
Cr7 0.00048 0.00010 -0.00668
Cr8 -0.02934 -0.09687 0.05023
Cu1 -0.00376 -0.02912 0.02314

O26 moved by -0.00035 -0.00604 0.01373
Li1 -0.00104 -0.00014 0.00167
Li2 -0.00028 -0.00500 -0.00246
Li3 0.00113 -0.00023 -0.00066
Li4 0.00109 0.00387 -0.00307
Li5 -0.00333 0.00145 -0.00205
Li6 0.00607 -0.00871 -0.00370
O1 -0.00765 -0.02760 -0.01786
O2 -0.00445 0.00248 -0.00169
O3 -0.00170 -0.00150 0.00091
O4 -0.00025 0.01012 -0.00426
O5 0.00607 0.00699 -0.00084
O6 0.00219 -0.01221 -0.00741
O7 0.00112 0.00148 -0.00389
O8 0.00394 -0.00279 -0.00264
O9 0.00528 0.00940 0.00790
O10 -0.03474 -0.00626 -0.01611
O11 0.00248 -0.01254 0.00741
O12 0.00017 0.00090 0.00183
O13 0.00262 -0.00176 0.00310
O14 -0.00253 0.03977 0.01948
O15 -0.00101 -0.00436 -0.00241
O16 -0.00710 0.01273 -0.00628
O17 -0.01969 0.00210 0.04405
O18 0.00022 0.00278 -0.00180
O19 -0.00283 0.00369 0.00211
O20 -0.00916 -0.00424 -0.00766
O21 -0.00010 -0.00043 -0.00535
O22 0.00735 -0.00289 -0.00355
O23 0.01206 0.00982 0.01733
O24 -0.00278 -0.00075 -0.00075
O25 0.00718 -0.00385 0.00629
O26 0.19459 0.12718 -0.43243
O27 0.00835 -0.02746 0.03418
O28 -0.00054 0.00176 0.00147
Na1 0.00064 0.00005 0.00130
Cr1 -0.00018 0.00202 -0.00124
Cr2 0.00256 -0.00494 0.00728
Cr3 -0.00165 -0.00373 -0.00643
Cr4 0.00139 0.00353 -0.00398
Cr5 0.00347 0.01357 0.00810
Cr6 0.01650 -0.00898 0.01648
Cr7 -0.00007 -0.00182 -0.00896
Cr8 -0.17618 -0.08923 0.34684
Cu1 -0.00921 -0.02430 0.01975

O26 moved by 0.00035 0.00604 -0.01373
Li1 -0.00006 0.00065 0.00156
Li2 -0.00461 0.00415 0.00079
Li3 0.00260 -0.00154 0.00017
Li4 -0.00088 -0.00503 0.00199
Li5 0.00347 -0.00141 0.00334
Li6 -0.00552 0.00832 0.00262
O1 -0.00832 -0.03478 -0.02193
O2 -0.00210 0.00290 -0.00533
O3 -0.00029 -0.00089 -0.00344
O4 0.00320 0.00403 0.00030
O5 0.01189 0.00712 0.00005
O6 -0.00394 0.00965 -0.00051
O7 -0.00238 -0.00128 0.00584
O8 0.00420 -0.00226 -0.00433
O9 0.00542 0.00393 0.00444
O10 0.02959 -0.00023 0.01516
O11 0.00095 -0.01389 0.00740
O12 0.00033 0.00139 0.00076
O13 0.00474 -0.00400 0.00466
O14 0.00169 -0.02344 -0.00828
O15 0.00145 -0.00523 -0.00614
O16 -0.01328 0.02372 -0.01525
O17 0.00678 -0.00654 -0.03180
O18 0.00224 0.00363 -0.00187
O19 -0.00211 0.00277 0.00087
O20 0.00376 -0.00171 0.00060
O21 -0.00532 -0.00138 0.00114
O22 0.00767 -0.00412 -0.00514
O23 -0.00340 0.01020 -0.00200
O24 0.00575 -0.00294 -0.00010
O25 -0.00543 -0.00736 0.00400
O26 -0.21359 -0.12660 0.45379
O27 -0.00003 0.01815 -0.02498
O28 -0.00160 0.00631 0.00341
Na1 0.00165 0.00269 0.00183
Cr1 -0.00296 0.00193 0.00767
Cr2 -0.00476 0.00364 -0.00193
Cr3 -0.00188 0.00334 -0.00497
Cr4 -0.00523 -0.00188 -0.00727
Cr5 -0.00101 0.00780 0.02849
Cr6 -0.01583 0.00140 -0.00779
Cr7 0.00105 0.00608 -0.00480
Cr8 0.19622 0.09120 -0.38333
Cu1 0.00989 0.02150 -0.00968

O27 moved by 0.01500 -0.00001 -0.00004
Li1 -0.00089 0.00007 0.00174
Li2 -0.00396 0.00135 -0.00025
Li3 0.00168 -0.00052 -0.00012
Li4 0.00802 0.00592 -0.00659
Li5 0.01318 -0.00041 0.00552
Li6 0.00142 -0.00212 -0.00085
O1 -0.00837 -0.03199 -0.02042
O2 -0.00271 0.00275 -0.00373
O3 -0.00041 -0.00112 -0.00236
O4 0.00251 0.00723 -0.00229
O5 0.01129 0.00701 0.00019
O6 -0.00192 -0.00321 -0.00401
O7 -0.00149 -0.00016 0.00017
O8 0.00358 -0.00022 0.00434
O9 0.00554 0.00716 0.00633
O10 0.02873 -0.01548 0.01593
O11 0.00189 -0.01333 0.00768
O12 0.00102 0.00146 0.00001
O13 0.00471 -0.00428 0.00499
O14 -0.00266 -0.00562 -0.00876
O15 0.00282 -0.00628 -0.00908
O16 -0.00850 0.00977 -0.00124
O17 -0.00742 -0.00285 0.00889
O18 -0.00052 0.00057 -0.00255
O19 -0.00505 0.00347 0.00074
O20 -0.00389 -0.00353 -0.00376
O21 0.01431 0.00350 -0.01385
O22 0.00745 -0.00352 -0.00430
O23 0.00425 0.01030 0.00797
O24 -0.00157 -0.00236 -0.00105
O25 0.00145 -0.00557 0.00533
O26 -0.02651 0.01565 0.01133
O27 -0.19689 0.17843 -0.13755
O28 0.00383 -0.00223 -0.00071
Na1 0.00037 0.00055 0.00136
Cr1 -0.00081 0.00365 0.00585
Cr2 0.00271 0.00482 0.00391
Cr3 0.00161 -0.00165 -0.01036
Cr4 -0.00262 0.00703 -0.00257
Cr5 -0.00068 0.01561 0.01345
Cr6 -0.01602 -0.00049 0.01209
Cr7 -0.00095 0.00224 -0.00780
Cr8 0.17155 -0.18222 0.12373
Cu1 -0.00011 0.00060 0.00265

O27 moved by -0.01500 0.00001 0.00004
Li1 -0.00020 0.00045 0.00152
Li2 -0.00080 -0.00241 -0.00155
Li3 0.00201 -0.00126 -0.00035
Li4 -0.00772 -0.00657 0.00509
Li5 -0.01524 0.00070 -0.00548
Li6 -0.00068 0.00155 -0.00051
O1 -0.00758 -0.03032 -0.01931
O2 -0.00387 0.00256 -0.00319
O3 -0.00161 -0.00128 -0.00009
O4 0.00043 0.00701 -0.00172
O5 0.00668 0.00710 -0.00096
O6 0.00011 0.00047 -0.00396
O7 0.00033 0.00035 0.00156
O8 0.00454 -0.00482 -0.01119
O9 0.00513 0.00612 0.00597
O10 -0.03477 0.00864 -0.01742
O11 0.00156 -0.01307 0.00712
O12 -0.00052 0.00082 0.00258
O13 0.00258 -0.00140 0.00273
O14 0.00184 0.02384 0.02032
O15 -0.00242 -0.00320 0.00064
O16 -0.01174 0.02646 -0.02006
O17 -0.00538 -0.00177 0.00294
O18 0.00304 0.00605 -0.00125
O19 0.00042 0.00300 0.00237
O20 -0.00179 -0.00251 -0.00344
O21 -0.02021 -0.00540 0.00982
O22 0.00752 -0.00347 -0.00427
O23 0.00431 0.00979 0.00727
O24 0.00449 -0.00133 0.00014
O25 0.00031 -0.00557 0.00492
O26 0.02535 -0.01564 -0.01014
O27 0.20789 -0.18350 0.14499
O28 -0.00605 0.01033 0.00560
Na1 0.00190 0.00218 0.00173
Cr1 -0.00241 0.00023 0.00025
Cr2 -0.00497 -0.00606 0.00191
Cr3 -0.00531 0.00140 -0.00124
Cr4 -0.00115 -0.00541 -0.00864
Cr5 0.00318 0.00585 0.02289
Cr6 0.01757 -0.00733 -0.00323
Cr7 0.00192 0.00196 -0.00612
Cr8 -0.16944 0.17392 -0.13059
Cu1 0.00074 0.00155 0.00236

O27 moved by -0.00013 0.01500 0.00000
Li1 -0.00087 0.00116 0.00214
Li2 -0.00010 -0.00400 -0.00293
Li3 0.00147 -0.00208 0.00032
Li4 -0.00260 -0.00363 0.00384
Li5 0.00862 0.00214 0.00483
Li6 0.00029 0.00280 0.00041
O1 -0.00742 -0.02887 -0.01820
O2 -0.00311 0.00107 -0.00139
O3 -0.00067 -0.00104 -0.00228
O4 0.00131 0.00884 -0.00279
O5 0.00600 0.00713 -0.00123
O6 0.00248 0.00283 -0.00338
O7 -0.00053 0.01275 0.01065
O8 0.00469 -0.00391 -0.00626
O9 0.00515 0.00671 0.00616
O10 -0.02714 -0.02103 -0.00152
O11 0.00176 -0.01288 0.00683
O12 0.00005 0.00093 0.00222
O13 0.00233 -0.00079 0.00293
O14 -0.01586 0.04273 0.00803
O15 0.00298 -0.01012 -0.00854
O16 -0.01854 0.03308 -0.02996
O17 -0.00441 -0.00151 0.00019
O18 0.00305 0.01040 0.00018
O19 -0.00503 0.00276 0.00098
O20 -0.00280 -0.00501 -0.00493
O21 -0.00164 -0.00187 0.00052
O22 0.00888 -0.00256 -0.00673
O23 0.00384 0.00944 0.00624
O24 0.00257 -0.00099 -0.00040
O25 -0.00059 -0.00692 0.00566
O26 0.01514 -0.00587 -0.02635
O27 0.18063 -0.36478 0.22091
O28 -0.00551 0.00914 0.00550
Na1 0.00044 0.00071 0.00061
Cr1 -0.00133 0.00796 0.00487
Cr2 -0.00248 -0.01162 -0.00443
Cr3 -0.00086 0.00059 -0.00349
Cr4 -0.00088 -0.00558 -0.00834
Cr5 0.00476 0.00077 0.02635
Cr6 0.01062 -0.00689 0.00599
Cr7 0.00147 0.00238 -0.00346
Cr8 -0.16676 0.33257 -0.19356
Cu1 0.00057 0.00303 0.00384

O27 moved by 0.00013 -0.01500 0.00000
Li1 -0.00024 -0.00064 0.00113
Li2 -0.00471 0.00298 0.00119
Li3 0.00218 0.00031 -0.00080
Li4 0.00329 0.00317 -0.00556
Li5 -0.00869 -0.00197 -0.00369
Li6 0.00049 -0.00339 -0.00175
O1 -0.00853 -0.03342 -0.02151
O2 -0.00347 0.00427 -0.00554
O3 -0.00136 -0.00136 -0.00015
O4 0.00163 0.00549 -0.00126
O5 0.01198 0.00698 0.00045
O6 -0.00428 -0.00554 -0.00453
O7 -0.00052 -0.01236 -0.00883
O8 0.00340 -0.00108 -0.00037
O9 0.00553 0.00659 0.00614
O10 0.02090 0.01489 -0.00055
O11 0.00170 -0.01350 0.00794
O12 0.00045 0.00135 0.00038
O13 0.00500 -0.00492 0.00481
O14 0.01573 -0.02589 0.00360
O15 -0.00271 0.00068 0.00028
O16 -0.00177 0.00315 0.00850
O17 -0.00840 -0.00311 0.01164
O18 -0.00052 -0.00382 -0.00386
O19 0.00038 0.00372 0.00213
O20 -0.00294 -0.00113 -0.00232
O21 -0.00383 0.00015 -0.00476
O22 0.00610 -0.00443 -0.00185
O23 0.00475 0.01065 0.00903
O24 0.00024 -0.00270 -0.00052
O25 0.00237 -0.00421 0.00459
O26 -0.01660 0.00577 0.02785
O27 -0.18563 0.36813 -0.22494
O28 0.00339 -0.00119 -0.00066
Na1 0.00180 0.00197 0.00248
Cr1 -0.00186 -0.00416 0.00116
Cr2 0.00024 0.01044 0.01016
Cr3 -0.00278 -0.00089 -0.00825
Cr4 -0.00287 0.00732 -0.00285
Cr5 -0.00228 0.02070 0.00996
Cr6 -0.00920 -0.00077 0.00302
Cr7 -0.00053 0.00180 -0.01044
Cr8 0.18213 -0.34917 0.19744
Cu1 0.00004 -0.00088 0.00112

O27 moved by -0.00035 -0.00604 0.01373
Li1 -0.00032 -0.00096 0.00019
Li2 -0.00521 0.00289 0.00194
Li3 0.00189 0.00047 -0.00172
Li4 0.00288 0.00516 -0.00269
Li5 -0.00320 -0.00038 0.00122
Li6 0.00114 -0.00331 -0.00357
O1 -0.00865 -0.03392 -0.02217
O2 -0.00376 0.00548 -0.00680
O3 -0.00197 -0.00156 0.00190
O4 0.00195 0.00530 -0.00087
O5 0.01309 0.00692 0.00067
O6 -0.00274 -0.00493 -0.00452
O7 0.00086 -0.00925 -0.00821
O8 0.00405 0.00050 0.00539
O9 0.00589 0.00776 0.00699
O10 0.03157 0.00809 0.00264
O11 0.00174 -0.01348 0.00825
O12 0.00049 0.00141 0.00082
O13 0.00489 -0.00447 0.00434
O14 -0.00300 -0.01195 -0.03119
O15 -0.00725 0.00335 0.00574
O16 0.00131 -0.00456 0.01457
O17 -0.00876 -0.00341 0.01254
O18 -0.00014 0.00534 -0.00063
O19 0.00109 0.00387 0.00246
O20 -0.00267 -0.00119 -0.00187
O21 -0.00015 -0.00013 -0.00873
O22 0.00606 -0.00457 -0.00188
O23 0.00481 0.01067 0.00949
O24 -0.00085 -0.00259 -0.00076
O25 0.00259 -0.00446 0.00525
O26 -0.00401 -0.01274 0.03510
O27 -0.20136 0.35027 -0.30459
O28 0.00238 -0.00073 -0.00100
Na1 0.00146 0.00110 0.00302
Cr1 -0.00075 -0.00859 -0.00217
Cr2 -0.00070 0.00516 0.01216
Cr3 -0.00185 -0.00229 -0.01313
Cr4 -0.00207 0.00672 -0.00274
Cr5 -0.00319 0.02293 0.00822
Cr6 -0.01354 -0.00015 0.00433
Cr7 -0.00104 0.00207 -0.01101
Cr8 0.18770 -0.32613 0.28224
Cu1 -0.00065 0.00028 0.00079

O27 moved by 0.00035 0.00604 -0.01373
Li1 -0.00078 0.00149 0.00312
Li2 0.00038 -0.00387 -0.00372
Li3 0.00177 -0.00226 0.00128
Li4 -0.00197 -0.00534 0.00078
Li5 0.00264 0.00048 -0.00025
Li6 -0.00036 0.00272 0.00231
O1 -0.00731 -0.02838 -0.01754
O2 -0.00280 -0.00017 -0.00011
O3 -0.00003 -0.00084 -0.00441
O4 0.00099 0.00908 -0.00320
O5 0.00483 0.00718 -0.00146
O6 0.00091 0.00215 -0.00344
O7 -0.00204 0.00937 0.00997
O8 0.00403 -0.00552 -0.01214
O9 0.00477 0.00549 0.00527
O10 -0.03791 -0.01435 -0.00465
O11 0.00172 -0.01289 0.00651
O12 0.00002 0.00087 0.00176
O13 0.00244 -0.00126 0.00343
O14 0.00187 0.02960 0.04154
O15 0.00767 -0.01285 -0.01412
O16 -0.02176 0.04113 -0.03631
O17 -0.00402 -0.00119 -0.00076
O18 0.00260 0.00109 -0.00312
O19 -0.00579 0.00261 0.00061
O20 -0.00304 -0.00496 -0.00541
O21 -0.00528 -0.00157 0.00452
O22 0.00892 -0.00242 -0.00671
O23 0.00378 0.00942 0.00577
O24 0.00368 -0.00110 -0.00015
O25 -0.00079 -0.00663 0.00496
O26 0.00303 0.01177 -0.03294
O27 0.19492 -0.34112 0.30419
O28 -0.00445 0.00864 0.00583
Na1 0.00081 0.00159 0.00003
Cr1 -0.00247 0.01247 0.00831
Cr2 -0.00145 -0.00618 -0.00642
Cr3 -0.00177 0.00201 0.00155
Cr4 -0.00170 -0.00493 -0.00845
Cr5 0.00568 -0.00146 0.02812
Cr6 0.01500 -0.00759 0.00470
Cr7 0.00201 0.00209 -0.00285
Cr8 -0.17003 0.30368 -0.28052
Cu1 0.00127 0.00189 0.00411

O28 moved by 0.01500 -0.00001 -0.00004
Li1 0.00007 -0.00085 0.00286
Li2 -0.00441 0.00016 -0.00168
Li3 0.00069 0.00057 0.00066
Li4 -0.00249 -0.00049 -0.00117
Li5 0.00791 -0.00659 -0.00428
Li6 0.00025 -0.00035 -0.00114
O1 -0.00767 -0.03082 -0.02060
O2 -0.00323 0.00247 -0.00320
O3 -0.00067 -0.00119 -0.00218
O4 0.00112 0.00467 -0.00141
O5 0.00634 0.00704 -0.00107
O6 0.00006 -0.00055 -0.00269
O7 0.00177 0.00028 -0.00046
O8 0.00440 -0.00325 -0.00494
O9 0.00506 0.00673 0.00595
O10 -0.00120 -0.00138 -0.00140
O11 0.00171 -0.01286 0.00723
O12 0.00144 -0.01302 -0.01128
O13 0.00566 -0.02402 -0.00221
O14 0.00001 0.00801 0.00520
O15 0.00058 -0.00413 -0.00356
O16 -0.00860 0.02088 -0.01674
O17 -0.00592 -0.00202 0.00449
O18 0.00318 0.00574 -0.00160
O19 -0.00081 0.00334 0.00193
O20 -0.00417 -0.00434 -0.00399
O21 -0.00505 -0.00252 -0.00060
O22 0.00738 -0.00345 -0.00321
O23 0.00435 0.00989 0.00761
O24 -0.01391 0.01543 0.00909
O25 0.00079 -0.00550 0.00488
O26 -0.00074 -0.00012 0.00103
O27 0.00928 -0.00983 0.00723
O28 -0.07609 0.09820 0.05811
Na1 0.00224 0.00145 0.00081
Cr1 -0.00277 0.00144 0.00298
Cr2 -0.00705 -0.00523 0.00333
Cr3 -0.00271 0.00012 -0.00482
Cr4 0.07596 -0.06293 -0.04371
Cr5 0.00339 0.00736 0.02387
Cr6 0.00333 -0.00269 0.00405
Cr7 0.00211 0.00164 -0.00760
Cr8 -0.00200 0.00177 -0.00783
Cu1 0.00042 0.00094 0.00209

O28 moved by -0.01500 0.00001 0.00004
Li1 -0.00116 0.00136 0.00047
Li2 -0.00043 -0.00120 -0.00012
Li3 0.00296 -0.00233 -0.00109
Li4 0.00277 -0.00048 -0.00003
Li5 -0.00775 0.00625 0.00514
Li6 0.00052 -0.00020 -0.00020
O1 -0.00829 -0.03148 -0.01913
O2 -0.00332 0.00281 -0.00369
O3 -0.00134 -0.00121 -0.00031
O4 0.00182 0.00964 -0.00265
O5 0.01159 0.00707 0.00029
O6 -0.00183 -0.00215 -0.00522
O7 -0.00292 -0.00008 0.00217
O8 0.00370 -0.00177 -0.00184
O9 0.00559 0.00653 0.00632
O10 -0.00549 -0.00528 -0.00053
O11 0.00175 -0.01352 0.00753
O12 -0.00067 0.01570 0.01385
O13 0.00196 0.01861 0.01026
O14 -0.00075 0.01006 0.00637
O15 -0.00021 -0.00541 -0.00488
O16 -0.01168 0.01547 -0.00478
O17 -0.00688 -0.00258 0.00732
O18 -0.00068 0.00091 -0.00213
O19 -0.00383 0.00313 0.00117
O20 -0.00156 -0.00179 -0.00327
O21 -0.00063 0.00080 -0.00348
O22 0.00760 -0.00353 -0.00534
O23 0.00422 0.01020 0.00763
O24 0.01687 -0.01879 -0.00983
O25 0.00098 -0.00563 0.00535
O26 -0.00013 -0.00012 -0.00013
O27 -0.00064 -0.00099 0.00338
O28 0.07165 -0.08713 -0.05128
Na1 0.00005 0.00128 0.00226
Cr1 -0.00050 0.00252 0.00316
Cr2 0.00478 0.00390 0.00244
Cr3 -0.00096 -0.00036 -0.00679
Cr4 -0.07829 0.06098 0.03043
Cr5 -0.00083 0.01401 0.01256
Cr6 -0.00170 -0.00506 0.00487
Cr7 -0.00113 0.00253 -0.00630
Cr8 0.00457 -0.00381 -0.00293
Cu1 0.00021 0.00112 0.00297

O28 moved by -0.00013 0.01500 0.00000
Li1 -0.00205 0.00463 -0.00228
Li2 0.00245 -0.00195 0.00164
Li3 0.00307 -0.00576 -0.00350
Li4 -0.00107 0.00066 -0.00155
Li5 -0.00109 0.00353 0.00242
Li6 0.00167 0.00082 0.00042
O1 -0.00799 -0.03280 -0.02085
O2 -0.00403 0.00531 -0.00557
O3 -0.00248 -0.00137 0.00332
O4 0.00349 0.01621 -0.00533
O5 0.01158 0.00577 0.00160
O6 -0.00057 -0.00192 -0.00600
O7 -0.00045 -0.00279 -0.00127
O8 0.00181 -0.00012 0.00193
O9 0.00620 0.00682 0.00684
O10 0.00446 -0.00029 -0.00082
O11 0.00190 -0.01388 0.00738
O12 -0.01860 -0.02614 0.03616
O13 -0.01826 0.03174 -0.01099
O14 -0.00115 0.01266 0.00753
O15 0.00143 0.00060 0.00026
O16 -0.01117 0.01320 -0.00405
O17 -0.00693 -0.00263 0.00690
O18 -0.00070 -0.00141 -0.00160
O19 -0.00227 0.00333 0.00181
O20 -0.00219 -0.00027 -0.00948
O21 0.00017 0.01536 -0.01148
O22 0.00748 -0.00468 -0.00538
O23 0.00491 0.01032 0.00777
O24 0.04318 0.00923 0.01352
O25 0.00077 -0.00634 0.00639
O26 0.00056 0.00004 -0.00195
O27 -0.00209 -0.00017 0.00223
O28 0.09450 -0.53908 -0.27021
Na1 -0.00081 -0.00211 0.00328
Cr1 -0.00029 -0.00333 -0.00150
Cr2 -0.01202 0.01203 0.00126
Cr3 -0.00056 -0.00052 -0.01056
Cr4 -0.07983 0.50101 0.23628
Cr5 0.00069 0.01815 0.01202
Cr6 -0.00909 -0.01994 0.01940
Cr7 -0.00292 0.00379 -0.00716
Cr8 -0.00091 -0.00870 -0.00275
Cu1 -0.00079 0.00099 0.00390

O28 moved by 0.00013 -0.01500 0.00000
Li1 0.00093 -0.00404 0.00548
Li2 -0.00717 0.00093 -0.00339
Li3 0.00063 0.00391 0.00299
Li4 0.00133 -0.00166 0.00032
Li5 0.00203 -0.00448 -0.00219
Li6 -0.00090 -0.00136 -0.00176
O1 -0.00799 -0.02952 -0.01883
O2 -0.00255 0.00001 -0.00136
O3 0.00044 -0.00102 -0.00573
O4 -0.00057 -0.00186 0.00130
O5 0.00645 0.00832 -0.00231
O6 -0.00122 -0.00078 -0.00191
O7 -0.00067 0.00293 0.00289
O8 0.00628 -0.00489 -0.00870
O9 0.00448 0.00645 0.00547
O10 -0.01131 -0.00635 -0.00117
O11 0.00155 -0.01255 0.00743
O12 0.01856 0.02715 -0.03267
O13 0.02491 -0.03640 0.01824
O14 0.00039 0.00546 0.00406
O15 -0.00106 -0.01005 -0.00864
O16 -0.00920 0.02309 -0.01723
O17 -0.00588 -0.00200 0.00496
O18 0.00314 0.00799 -0.00217
O19 -0.00241 0.00313 0.00128
O20 -0.00346 -0.00584 0.00232
O21 -0.00577 -0.01748 0.00745
O22 0.00749 -0.00233 -0.00318
O23 0.00366 0.00979 0.00749
O24 -0.03949 -0.01295 -0.01428
O25 0.00101 -0.00479 0.00385
O26 -0.00143 -0.00028 0.00285
O27 0.01057 -0.01047 0.00833
O28 -0.09061 0.51772 0.25399
Na1 0.00304 0.00484 -0.00018
Cr1 -0.00290 0.00723 0.00758
Cr2 0.00969 -0.01304 0.00461
Cr3 -0.00311 0.00026 -0.00107
Cr4 0.06961 -0.46855 -0.22607
Cr5 0.00187 0.00333 0.02413
Cr6 0.01080 0.01211 -0.01058
Cr7 0.00382 0.00042 -0.00683
Cr8 0.00359 0.00655 -0.00795
Cu1 0.00141 0.00107 0.00115

O28 moved by -0.00035 -0.00604 0.01373
Li1 -0.00009 0.00038 0.00028
Li2 -0.00128 -0.00064 -0.00010
Li3 0.00244 -0.00139 -0.00149
Li4 -0.00013 -0.00070 -0.00024
Li5 -0.00110 0.00070 0.00393
Li6 -0.00009 0.00016 -0.00176
O1 -0.00871 -0.03137 -0.01850
O2 -0.00354 0.00352 -0.00439
O3 -0.00124 -0.00133 -0.00049
O4 0.00125 0.00659 -0.00166
O5 0.01121 0.00620 0.00243
O6 -0.00119 -0.00181 -0.00424
O7 -0.00085 -0.00033 0.00013
O8 0.00345 -0.00180 -0.00220
O9 0.00565 0.00693 0.00676
O10 -0.00675 -0.00408 -0.00149
O11 0.00165 -0.01389 0.00795
O12 -0.00136 0.03013 0.00898
O13 -0.00007 -0.01813 -0.02755
O14 -0.00044 0.00914 0.00566
O15 0.00071 -0.00311 -0.00319
O16 -0.01241 0.01618 -0.00575
O17 -0.00700 -0.00283 0.00804
O18 0.00229 0.00473 -0.00206
O19 -0.00211 0.00322 0.00168
O20 -0.00396 -0.00732 -0.00004
O21 -0.00206 -0.00523 -0.00254
O22 0.00736 -0.00380 -0.00450
O23 0.00447 0.01057 0.00823
O24 0.00648 0.00057 -0.00375
O25 0.00096 -0.00549 0.00537
O26 -0.00034 0.00002 0.00052
O27 0.00379 -0.00452 0.00422
O28 0.01311 -0.02373 -0.09184
Na1 0.00057 0.00201 0.00237
Cr1 -0.00150 0.00029 0.00226
Cr2 -0.00188 -0.00183 0.00438
Cr3 -0.00175 -0.00053 -0.00726
Cr4 -0.01163 0.01575 0.10737
Cr5 0.00212 0.01376 0.01062
Cr6 0.00337 0.00014 0.00475
Cr7 -0.00231 0.00305 -0.00905
Cr8 0.00282 -0.00131 -0.00430
Cu1 0.00009 0.00109 0.00245

O28 moved by 0.00035 0.00604 -0.01373
Li1 -0.00101 0.00013 0.00304
Li2 -0.00353 -0.00040 -0.00171
Li3 0.00122 -0.00037 0.00106
Li4 0.00042 -0.00027 -0.00099
Li5 0.00098 -0.00051 -0.00261
Li6 0.00086 -0.00072 0.00043
O1 -0.00723 -0.03093 -0.02126
O2 -0.00302 0.00177 -0.00250
O3 -0.00077 -0.00107 -0.00201
O4 0.00169 0.00772 -0.00240
O5 0.00670 0.00793 -0.00329
O6 -0.00062 -0.00092 -0.00370
O7 -0.00031 0.00053 0.00159
O8 0.00465 -0.00323 -0.00459
O9 0.00501 0.00633 0.00552
O10 0.00000 -0.00257 -0.00047
O11 0.00181 -0.01248 0.00681
O12 0.00175 -0.02720 -0.00626
O13 0.00720 0.01263 0.03552
O14 -0.00031 0.00894 0.00591
O15 -0.00034 -0.00643 -0.00524
O16 -0.00783 0.02014 -0.01573
O17 -0.00580 -0.00177 0.00377
O18 0.00021 0.00192 -0.00169
O19 -0.00253 0.00325 0.00142
O20 -0.00177 0.00110 -0.00705
O21 -0.00360 0.00334 -0.00151
O22 0.00761 -0.00319 -0.00407
O23 0.00409 0.00951 0.00700
O24 -0.00394 -0.00433 0.00276
O25 0.00081 -0.00564 0.00485
O26 -0.00052 -0.00026 0.00035
O27 0.00474 -0.00620 0.00638
O28 -0.01535 0.03433 0.09884
Na1 0.00171 0.00070 0.00069
Cr1 -0.00175 0.00367 0.00389
Cr2 -0.00025 0.00052 0.00147
Cr3 -0.00192 0.00028 -0.00433
Cr4 0.00860 -0.01731 -0.12130
Cr5 0.00036 0.00763 0.02587
Cr6 -0.00169 -0.00789 0.00414
Cr7 0.00333 0.00111 -0.00482
Cr8 -0.00021 -0.00077 -0.00641
Cu1 0.00055 0.00097 0.00262

Na1 moved by 0.01500 -0.00001 -0.00004
Li1 -0.00097 0.00102 0.00186
Li2 0.00280 0.00068 -0.00119
Li3 0.00215 -0.00165 0.00005
Li4 0.00158 -0.00097 -0.00094
Li5 -0.00216 0.00159 0.00098
Li6 0.00007 0.00013 -0.00099
O1 0.00931 -0.04555 -0.03174
O2 0.01123 0.00672 -0.00039
O3 0.00041 -0.00089 -0.00420
O4 0.00175 0.00812 -0.00172
O5 0.01371 0.00698 0.00016
O6 -0.00134 -0.00173 -0.00474
O7 -0.00104 0.00026 0.00040
O8 0.00550 0.00184 -0.00316
O9 0.00609 0.00661 0.00692
O10 -0.00726 -0.00350 -0.00165
O11 0.00142 -0.01428 0.00755
O12 -0.00045 0.00099 0.00270
O13 0.01736 0.00212 0.00077
O14 -0.00471 0.00510 0.00257
O15 -0.00102 -0.00171 -0.00205
O16 -0.01113 0.01987 -0.01198
O17 -0.00749 -0.00283 0.00828
O18 0.00122 0.00342 -0.00209
O19 -0.01190 0.00189 -0.00004
O20 -0.00248 -0.00277 -0.00298
O21 -0.00309 -0.00392 -0.00377
O22 0.00704 -0.00379 -0.00530
O23 0.00412 0.01043 0.00755
O24 0.00708 0.00146 -0.00125
O25 0.00059 -0.00600 0.00552
O26 -0.00046 -0.00021 -0.00017
O27 0.00349 -0.00605 0.00532
O28 0.00002 0.00207 0.00099
Na1 -0.04987 0.01087 0.02827
Cr1 0.00998 -0.00692 0.01177
Cr2 -0.00114 -0.00088 0.00435
Cr3 0.00383 0.00118 -0.01253
Cr4 -0.01101 0.00614 -0.01151
Cr5 -0.00134 0.00218 0.01227
Cr6 0.00220 -0.00725 0.00103
Cr7 -0.00087 0.00371 -0.00618
Cr8 0.00629 0.00440 -0.00160
Cu1 0.00050 0.00111 0.00281

Na1 moved by -0.01500 0.00001 0.00004
Li1 -0.00012 -0.00050 0.00143
Li2 -0.00763 -0.00178 -0.00059
Li3 0.00152 -0.00013 -0.00050
Li4 -0.00130 0.00000 -0.00029
Li5 0.00214 -0.00154 0.00017
Li6 0.00069 -0.00068 -0.00034
O1 -0.02488 -0.01767 -0.00870
O2 -0.01938 -0.00117 -0.00734
O3 -0.00244 -0.00153 0.00175
O4 0.00118 0.00619 -0.00233
O5 0.00421 0.00713 -0.00095
O6 -0.00046 -0.00100 -0.00322
O7 -0.00012 -0.00008 0.00129
O8 0.00255 -0.00686 -0.00367
O9 0.00458 0.00665 0.00534
O10 0.00048 -0.00312 -0.00034
O11 0.00203 -0.01210 0.00722
O12 0.00097 0.00129 -0.00011
O13 -0.01045 -0.00841 0.00741
O14 0.00392 0.01287 0.00891
O15 0.00140 -0.00782 -0.00636
O16 -0.00919 0.01643 -0.00939
O17 -0.00532 -0.00178 0.00355
O18 0.00127 0.00320 -0.00167
O19 0.00730 0.00457 0.00316
O20 -0.00324 -0.00335 -0.00427
O21 -0.00256 0.00193 -0.00043
O22 0.00792 -0.00319 -0.00325
O23 0.00445 0.00966 0.00769
O24 -0.00420 -0.00515 0.00035
O25 0.00119 -0.00511 0.00470
O26 -0.00037 -0.00003 0.00101
O27 0.00503 -0.00468 0.00527
O28 -0.00215 0.00591 0.00387
Na1 0.05390 -0.00675 -0.02379
Cr1 -0.01327 0.01092 -0.00574
Cr2 -0.00108 -0.00038 0.00151
Cr3 -0.00760 -0.00140 0.00093
Cr4 0.00727 -0.00438 0.00025
Cr5 0.00386 0.01931 0.02409
Cr6 -0.00042 -0.00056 0.00784
Cr7 0.00187 0.00045 -0.00773
Cr8 -0.00366 -0.00636 -0.00899
Cu1 0.00012 0.00096 0.00228

Na1 moved by -0.00013 0.01500 0.00000
Li1 -0.00133 0.00070 0.00107
Li2 -0.00114 -0.00187 -0.00091
Li3 0.00140 -0.00164 -0.00066
Li4 -0.00035 0.00079 -0.00081
Li5 0.00125 0.00759 0.00099
Li6 0.00131 -0.00057 -0.00013
O1 -0.02732 -0.01783 -0.00849
O2 -0.00541 0.00375 -0.00414
O3 -0.00097 -0.00138 0.00022
O4 0.00225 0.01099 -0.00381
O5 0.00543 0.00620 -0.00238
O6 -0.00021 -0.00051 -0.00344
O7 -0.00067 -0.00030 0.00162
O8 0.00434 0.01448 -0.00528
O9 0.00693 0.00959 0.00749
O10 0.00164 -0.00396 0.00029
O11 0.00182 -0.01214 0.00647
O12 -0.00139 0.00056 0.00534
O13 0.01435 0.00381 0.00118
O14 -0.00090 0.00986 0.00555
O15 0.00082 -0.00559 -0.00425
O16 -0.00901 0.01560 -0.00934
O17 -0.00515 -0.00162 0.00179
O18 0.00115 0.00184 -0.00114
O19 -0.00406 0.00366 0.00131
O20 -0.00435 -0.00625 -0.00594
O21 -0.00178 0.02491 0.01594
O22 0.00762 -0.00395 -0.00543
O23 0.00422 0.00884 0.00687
O24 0.00746 -0.00330 0.00396
O25 0.00040 -0.00798 0.00671
O26 -0.00028 -0.00015 -0.00101
O27 0.00343 -0.00598 0.00471
O28 -0.00098 0.00052 0.00161
Na1 0.00993 -0.08907 -0.01930
Cr1 -0.00406 0.00365 0.00026
Cr2 -0.00585 0.00163 0.00007
Cr3 0.00382 -0.00169 -0.01826
Cr4 -0.00135 0.01268 -0.01978
Cr5 -0.00025 0.02284 0.02899
Cr6 -0.00632 -0.00073 0.01579
Cr7 0.00314 0.00280 -0.00320
Cr8 0.00020 -0.00169 -0.00366
Cu1 0.00026 0.00090 0.00311

Na1 moved by 0.00013 -0.01500 0.00000
Li1 0.00023 -0.00017 0.00223
Li2 -0.00364 0.00085 -0.00087
Li3 0.00227 -0.00014 0.00021
Li4 0.00063 -0.00177 -0.00042
Li5 -0.00120 -0.00737 0.00017
Li6 -0.00055 0.00002 -0.00119
O1 0.01237 -0.04525 -0.03216
O2 -0.00108 0.00154 -0.00275
O3 -0.00103 -0.00101 -0.00271
O4 0.00070 0.00333 -0.00025
O5 0.01251 0.00792 0.00163
O6 -0.00160 -0.00224 -0.00453
O7 -0.00050 0.00048 0.00009
O8 0.00410 -0.01856 -0.00229
O9 0.00374 0.00369 0.00478
O10 -0.00832 -0.00266 -0.00225
O11 0.00164 -0.01425 0.00830
O12 0.00191 0.00173 -0.00276
O13 -0.00753 -0.00994 0.00703
O14 0.00016 0.00827 0.00605
O15 -0.00043 -0.00388 -0.00413
O16 -0.01131 0.02070 -0.01203
O17 -0.00766 -0.00299 0.01004
O18 0.00134 0.00479 -0.00262
O19 -0.00062 0.00282 0.00177
O20 -0.00138 0.00013 -0.00131
O21 -0.00409 -0.02545 -0.01846
O22 0.00736 -0.00304 -0.00313
O23 0.00435 0.01126 0.00838
O24 -0.00467 -0.00039 -0.00493
O25 0.00138 -0.00314 0.00351
O26 -0.00057 -0.00010 0.00188
O27 0.00506 -0.00472 0.00585
O28 -0.00113 0.00744 0.00320
Na1 -0.00839 0.09083 0.02195
Cr1 0.00082 0.00019 0.00587
Cr2 0.00369 -0.00289 0.00579
Cr3 -0.00746 0.00141 0.00665
Cr4 -0.00255 -0.01104 0.00880
Cr5 0.00289 -0.00141 0.00727
Cr6 0.00798 -0.00704 -0.00688
Cr7 -0.00219 0.00138 -0.01072
Cr8 0.00240 -0.00047 -0.00705
Cu1 0.00036 0.00116 0.00198

Na1 moved by -0.00035 -0.00604 0.01373
Li1 -0.00007 0.00054 0.00487
Li2 -0.00329 -0.00006 -0.00310
Li3 0.00137 -0.00107 0.00213
Li4 0.00029 -0.00120 -0.00202
Li5 -0.00006 -0.00267 -0.00232
Li6 0.00047 0.00023 0.00124
O1 -0.01498 -0.02529 -0.01619
O2 0.00349 0.00312 -0.00013
O3 -0.00053 -0.00085 -0.00432
O4 0.00203 0.00679 -0.00340
O5 0.00752 0.00679 -0.00058
O6 -0.00162 -0.00150 -0.00454
O7 -0.00063 0.00076 0.00079
O8 0.00334 -0.01841 0.00054
O9 0.00513 0.00582 0.00314
O10 0.00000 -0.00349 -0.00008
O11 0.00149 -0.01409 0.00700
O12 0.00217 0.00175 -0.00297
O13 -0.00920 -0.01043 0.00939
O14 -0.00135 0.00738 0.00595
O15 -0.00042 -0.00255 -0.00261
O16 -0.01021 0.01783 -0.00974
O17 -0.00593 -0.00192 0.00493
O18 0.00111 0.00444 -0.00274
O19 -0.00140 0.00301 0.00137
O20 -0.00394 -0.00476 -0.00597
O21 -0.00246 0.01070 0.00568
O22 0.00728 -0.00346 -0.00362
O23 0.00420 0.00991 0.00676
O24 -0.00792 0.00268 -0.00588
O25 0.00100 -0.00311 0.00268
O26 -0.00084 -0.00097 0.00039
O27 0.00444 -0.00594 0.00664
O28 -0.00178 0.00702 0.00431
Na1 0.02289 0.01831 -0.04793
Cr1 0.00236 -0.00342 0.00714
Cr2 0.00667 -0.00445 0.00600
Cr3 -0.00972 -0.00478 0.00988
Cr4 -0.00226 -0.01424 0.00668
Cr5 0.00150 0.01448 0.01917
Cr6 -0.00354 0.00143 0.01105
Cr7 0.00191 0.00313 -0.00631
Cr8 0.00056 0.00090 -0.00609
Cu1 0.00091 0.00161 0.00278

Na1 moved by 0.00035 0.00604 -0.01373
Li1 -0.00103 -0.00001 -0.00160
Li2 -0.00148 -0.00097 0.00130
Li3 0.00229 -0.00071 -0.00258
Li4 -0.00001 0.00022 0.00079
Li5 0.00007 0.00273 0.00348
Li6 0.00030 -0.00079 -0.00257
O1 -0.00106 -0.03706 -0.02338
O2 -0.01037 0.00223 -0.00683
O3 -0.00145 -0.00155 0.00183
O4 0.00092 0.00747 -0.00066
O5 0.01041 0.00732 -0.00021
O6 -0.00020 -0.00124 -0.00341
O7 -0.00054 -0.00057 0.00094
O8 0.00521 0.01465 -0.00818
O9 0.00548 0.00740 0.00917
O10 -0.00670 -0.00314 -0.00189
O11 0.00197 -0.01229 0.00777
O12 -0.00165 0.00054 0.00557
O13 0.01586 0.00401 -0.00122
O14 0.00061 0.01073 0.00566
O15 0.00080 -0.00695 -0.00579
O16 -0.01011 0.01846 -0.01163
O17 -0.00687 -0.00268 0.00687
O18 0.00137 0.00220 -0.00101
O19 -0.00330 0.00345 0.00171
O20 -0.00177 -0.00135 -0.00127
O21 -0.00327 -0.01225 -0.00975
O22 0.00769 -0.00354 -0.00496
O23 0.00436 0.01017 0.00847
O24 0.01067 -0.00629 0.00491
O25 0.00078 -0.00801 0.00752
O26 -0.00002 0.00072 0.00049
O27 0.00408 -0.00477 0.00395
O28 -0.00035 0.00098 0.00055
Na1 -0.01987 -0.01636 0.05131
Cr1 -0.00563 0.00732 -0.00097
Cr2 -0.00878 0.00316 -0.00016
Cr3 0.00621 0.00473 -0.02157
Cr4 -0.00169 0.01567 -0.01777
Cr5 0.00104 0.00704 0.01726
Cr6 0.00524 -0.00914 -0.00222
Cr7 -0.00094 0.00104 -0.00756
Cr8 0.00205 -0.00301 -0.00465
Cu1 -0.00028 0.00045 0.00230

Cr1 moved by 0.01500 -0.00001 -0.00004
Li1 0.00972 -0.00890 -0.00700
Li2 -0.01036 -0.00549 0.00478
Li3 0.00046 0.00809 -0.01211
Li4 -0.00147 -0.00095 0.00001
Li5 0.00431 -0.00166 -0.00088
Li6 0.00087 0.00239 0.00313
O1 -0.01034 -0.03302 -0.01898
O2 0.14956 -0.15874 0.10511
O3 0.20405 0.03058 -0.22324
O4 0.00062 0.00496 -0.00075
O5 -0.00036 0.00630 -0.00173
O6 0.00303 -0.00076 -0.00111
O7 0.00097 0.00050 -0.00215
O8 -0.02573 0.00369 0.01688
O9 -0.01290 -0.00428 -0.00340
O10 0.00189 -0.00309 0.00041
O11 0.00401 -0.00463 0.00596
O12 -0.00328 0.00107 0.00840
O13 0.00201 0.00055 0.00040
O14 0.00244 0.00725 0.00625
O15 0.06531 -0.03122 -0.02114
O16 -0.00988 0.01957 -0.01037
O17 -0.00644 -0.00281 0.00771
O18 0.00206 0.00517 -0.00442
O19 0.18960 0.08247 0.04452
O20 -0.00448 -0.00410 -0.00512
O21 -0.00329 -0.00165 -0.00538
O22 0.00903 0.00008 -0.00230
O23 0.00707 0.00912 0.00695
O24 -0.00663 -0.00225 -0.00230
O25 -0.00912 0.00028 0.00033
O26 -0.00031 -0.00141 0.00143
O27 0.00502 -0.00512 0.00642
O28 -0.00219 0.00528 0.00311
Na1 0.01273 -0.00102 0.00520
Cr1 -0.71671 0.10073 0.07688
Cr2 -0.00025 -0.00624 0.00570
Cr3 0.13657 -0.02000 0.00855
Cr4 0.00617 0.00085 -0.00667
Cr5 0.00931 0.01268 0.01711
Cr6 -0.00188 -0.00071 0.00732
Cr7 0.00136 -0.00498 -0.00671
Cr8 -0.00238 -0.00141 -0.00865
Cu1 -0.00020 0.00282 0.00186

Cr1 moved by -0.01500 0.00001 0.00004
Li1 -0.01095 0.00943 0.01020
Li2 0.00571 0.00450 -0.00668
Li3 0.00313 -0.00992 0.01165
Li4 0.00190 -0.00017 -0.00136
Li5 -0.00433 0.00176 0.00208
Li6 -0.00012 -0.00298 -0.00451
O1 -0.00558 -0.02919 -0.02073
O2 -0.15781 0.15719 -0.10882
O3 -0.20343 -0.03210 0.20750
O4 0.00233 0.00938 -0.00332
O5 0.01858 0.00779 0.00098
O6 -0.00488 -0.00198 -0.00687
O7 -0.00218 -0.00031 0.00396
O8 0.03309 -0.00862 -0.02300
O9 0.02358 0.01745 0.01561
O10 -0.00860 -0.00355 -0.00235
O11 -0.00055 -0.02169 0.00878
O12 0.00383 0.00122 -0.00587
O13 0.00532 -0.00624 0.00737
O14 -0.00326 0.01087 0.00534
O15 -0.06637 0.01921 0.01069
O16 -0.01051 0.01676 -0.01105
O17 -0.00636 -0.00181 0.00407
O18 0.00041 0.00143 0.00072
O19 -0.21668 -0.08436 -0.04841
O20 -0.00123 -0.00201 -0.00213
O21 -0.00236 -0.00012 0.00130
O22 0.00594 -0.00709 -0.00640
O23 0.00150 0.01103 0.00825
O24 0.00957 -0.00143 0.00140
O25 0.01108 -0.01107 0.00971
O26 -0.00055 0.00118 -0.00050
O27 0.00344 -0.00565 0.00423
O28 0.00008 0.00267 0.00173
Na1 -0.01049 0.00366 -0.00204
Cr1 0.73804 -0.08002 -0.05091
Cr2 -0.00194 0.00505 0.00003
Cr3 -0.14119 0.01968 -0.02102
Cr4 -0.00999 0.00086 -0.00453
Cr5 -0.00693 0.00865 0.01926
Cr6 0.00351 -0.00710 0.00159
Cr7 -0.00057 0.00909 -0.00702
Cr8 0.00507 -0.00062 -0.00220
Cu1 0.00078 -0.00087 0.00327

Cr1 moved by -0.00013 0.01500 0.00000
Li1 -0.00104 -0.00255 0.00509
Li2 0.00341 0.01284 -0.01159
Li3 0.00421 0.00152 -0.00617
Li4 -0.01202 0.01593 0.00923
Li5 0.00307 -0.00130 0.00173
Li6 0.00051 0.00100 0.00082
O1 -0.00789 -0.03700 -0.02292
O2 -0.16858 0.35272 -0.20421
O3 0.02977 0.09746 -0.05740
O4 0.00131 0.00688 -0.00144
O5 0.00618 0.00274 0.00037
O6 0.00054 -0.00066 -0.00211
O7 0.00037 -0.00192 -0.00087
O8 -0.00102 0.00342 0.00117
O9 0.00241 0.00395 0.00374
O10 -0.00491 -0.00160 -0.00422
O11 0.00149 -0.03118 0.01066
O12 -0.00136 0.00121 0.00411
O13 0.00760 -0.01066 0.01085
O14 -0.00302 0.01800 0.01305
O15 -0.01086 0.47469 0.24919
O16 -0.00417 0.01255 -0.00727
O17 -0.00703 -0.00296 0.00759
O18 0.00154 0.00485 -0.00360
O19 0.04573 0.07898 0.01202
O20 -0.00323 -0.00332 -0.00402
O21 -0.00316 0.00120 0.00111
O22 0.00692 -0.01372 -0.00357
O23 0.00008 -0.00445 0.00644
O24 0.00242 -0.00188 -0.00034
O25 0.00074 0.00013 0.00265
O26 -0.00005 -0.00020 0.00046
O27 0.00597 0.00076 -0.00357
O28 -0.00161 -0.00135 -0.00180
Na1 -0.00778 0.00306 -0.00381
Cr1 0.08973 -1.02087 -0.00603
Cr2 -0.00343 -0.00262 0.00411
Cr3 0.01989 -0.00968 0.00025
Cr4 -0.00438 0.00951 -0.00805
Cr5 0.00250 0.02149 0.01619
Cr6 0.00469 -0.00596 0.00299
Cr7 0.00634 0.04294 -0.01121
Cr8 0.00048 -0.01634 0.00068
Cu1 -0.00234 0.00235 -0.00030

Cr1 moved by 0.00013 -0.01500 0.00000
Li1 -0.00002 0.00334 -0.00174
Li2 -0.00834 -0.01410 0.01020
Li3 -0.00045 -0.00357 0.00588
Li4 0.01198 -0.01663 -0.01017
Li5 -0.00304 0.00131 -0.00060
Li6 0.00023 -0.00148 -0.00212
O1 -0.00809 -0.02534 -0.01679
O2 0.17466 -0.36430 0.21495
O3 -0.03105 -0.09994 0.05541
O4 0.00161 0.00749 -0.00263
O5 0.01147 0.01135 -0.00117
O6 -0.00239 -0.00210 -0.00595
O7 -0.00146 0.00207 0.00243
O8 0.00895 -0.00838 -0.00753
O9 0.00822 0.00903 0.00845
O10 -0.00179 -0.00500 0.00226
O11 0.00187 0.00505 0.00425
O12 0.00196 0.00107 -0.00181
O13 -0.00042 0.00514 -0.00333
O14 0.00234 -0.00002 -0.00159
O15 0.00994 -0.45458 -0.23397
O16 -0.01602 0.02371 -0.01408
O17 -0.00575 -0.00167 0.00430
O18 0.00096 0.00181 -0.00022
O19 -0.05306 -0.07203 -0.00905
O20 -0.00251 -0.00283 -0.00325
O21 -0.00251 -0.00297 -0.00520
O22 0.00801 0.00674 -0.00478
O23 0.00844 0.02431 0.00899
O24 0.00039 -0.00180 -0.00060
O25 0.00112 -0.01108 0.00751
O26 -0.00078 -0.00006 0.00043
O27 0.00259 -0.01139 0.01403
O28 -0.00052 0.00925 0.00658
Na1 0.01027 -0.00029 0.00697
Cr1 -0.10295 1.01203 -0.03057
Cr2 0.00124 0.00137 0.00194
Cr3 -0.02287 0.00906 -0.01182
Cr4 0.00065 -0.00787 -0.00283
Cr5 0.00016 0.00001 0.02006
Cr6 -0.00300 -0.00187 0.00598
Cr7 -0.00506 -0.03880 -0.00282
Cr8 0.00214 0.01423 -0.01131
Cu1 0.00290 -0.00028 0.00533

Cr1 moved by -0.00035 -0.00604 0.01373
Li1 -0.00953 0.01544 0.01239
Li2 -0.00892 -0.01830 0.01096
Li3 -0.00018 -0.01322 0.01981
Li4 -0.00166 0.00384 0.00012
Li5 0.00062 0.00140 -0.00022
Li6 0.00087 0.00142 0.00079
O1 -0.00870 -0.02736 -0.01689
O2 0.17516 -0.33444 0.30314
O3 -0.21909 -0.10069 0.38591
O4 0.00223 0.01237 -0.00573
O5 0.01201 0.00811 0.00148
O6 -0.00542 -0.00289 -0.01110
O7 0.00126 -0.00025 -0.00333
O8 -0.00069 -0.00342 0.00705
O9 0.01286 0.00717 0.00895
O10 -0.00659 -0.00397 -0.00350
O11 0.00271 -0.01581 0.01174
O12 0.00645 0.00193 -0.01295
O13 -0.00173 0.00640 -0.00447
O14 0.00524 -0.00136 -0.00824
O15 -0.00320 0.02864 0.12385
O16 -0.00924 0.01784 -0.00969
O17 -0.00660 -0.00228 0.00639
O18 0.00055 0.00311 -0.00331
O19 0.01709 -0.01098 0.05166
O20 -0.00358 -0.00627 -0.00633
O21 -0.00162 -0.00258 -0.00906
O22 0.00380 0.00083 0.00682
O23 0.00678 0.02356 0.01462
O24 -0.00045 -0.00153 -0.00135
O25 0.00136 -0.00760 0.00559
O26 0.00170 -0.00103 -0.00442
O27 0.00612 -0.00614 0.00446
O28 -0.00091 0.00202 0.00151
Na1 0.01262 -0.00176 0.00677
Cr1 0.01568 0.43168 -0.91129
Cr2 0.00149 0.00221 0.01159
Cr3 0.00462 -0.00298 -0.01272
Cr4 -0.00157 -0.00444 0.00809
Cr5 -0.00069 0.00630 0.01404
Cr6 0.00135 -0.00432 0.01565
Cr7 -0.00167 -0.01189 -0.02665
Cr8 -0.00332 0.01141 0.01294
Cu1 0.00277 -0.00018 0.00494

Cr1 moved by 0.00035 0.00604 -0.01373
Li1 0.00871 -0.01523 -0.00921
Li2 0.00391 0.01686 -0.01251
Li3 0.00386 0.01185 -0.02076
Li4 0.00214 -0.00503 -0.00148
Li5 -0.00065 -0.00138 0.00125
Li6 -0.00012 -0.00192 -0.00202
O1 -0.00728 -0.03496 -0.02280
O2 -0.16584 0.31542 -0.29602
O3 0.23823 0.10093 -0.41491
O4 0.00067 0.00187 0.00171
O5 0.00585 0.00603 -0.00231
O6 0.00377 0.00021 0.00331
O7 -0.00243 0.00048 0.00506
O8 0.00847 -0.00157 -0.01348
O9 -0.00257 0.00590 0.00312
O10 -0.00007 -0.00268 0.00157
O11 0.00075 -0.01043 0.00301
O12 -0.00610 0.00036 0.01591
O13 0.00892 -0.01189 0.01202
O14 -0.00577 0.01913 0.01934
O15 0.00495 -0.03749 -0.13289
O16 -0.01117 0.01860 -0.01174
O17 -0.00617 -0.00234 0.00540
O18 0.00197 0.00355 -0.00048
O19 -0.02235 0.01741 -0.04896
O20 -0.00218 0.00011 -0.00098
O21 -0.00408 0.00078 0.00496
O22 0.01117 -0.00760 -0.01541
O23 0.00178 -0.00388 0.00045
O24 0.00316 -0.00216 0.00039
O25 0.00040 -0.00322 0.00434
O26 -0.00253 0.00074 0.00528
O27 0.00242 -0.00467 0.00628
O28 -0.00123 0.00613 0.00347
Na1 -0.01007 0.00446 -0.00370
Cr1 -0.05819 -0.40590 0.93112
Cr2 -0.00372 -0.00363 -0.00583
Cr3 -0.00667 0.00203 0.00153
Cr4 -0.00195 0.00601 -0.01943
Cr5 0.00330 0.01505 0.02236
Cr6 0.00030 -0.00338 -0.00668
Cr7 0.00281 0.01607 0.01303
Cr8 0.00579 -0.01299 -0.02347
Cu1 -0.00223 0.00232 0.00014

Cr2 moved by 0.01500 -0.00001 -0.00004
Li1 0.00197 0.00313 -0.00213
Li2 0.00788 0.00522 -0.00708
Li3 0.01559 0.00070 0.00315
Li4 0.00077 -0.00761 -0.00894
Li5 -0.00325 0.00336 0.00392
Li6 0.00075 0.00287 -0.00279
O1 -0.00642 -0.03348 -0.02344
O2 -0.00515 0.00479 -0.00557
O3 -0.00256 -0.00046 -0.00139
O4 -0.00150 0.00959 -0.00143
O5 0.00609 0.00759 -0.00165
O6 0.16225 0.14276 0.10947
O7 0.18308 -0.03534 -0.22168
O8 0.00414 -0.00279 -0.00480
O9 0.00639 0.00909 0.01040
O10 -0.01282 -0.00294 -0.00333
O11 0.00117 -0.01527 0.00893
O12 -0.02587 -0.00462 0.02293
O13 -0.01429 0.00845 -0.00835
O14 0.00161 0.00320 0.00567
O15 -0.00065 -0.00360 -0.00362
O16 -0.00747 0.01842 -0.01045
O17 -0.00782 -0.00038 0.00921
O18 0.06507 0.04376 -0.02541
O19 -0.00208 0.00302 0.00210
O20 -0.00359 -0.00544 -0.00337
O21 -0.00436 -0.00029 0.00037
O22 0.00500 -0.00347 -0.00108
O23 0.00254 0.00814 0.00558
O24 0.17422 -0.09266 0.03158
O25 0.00462 -0.00644 0.00800
O26 0.00229 -0.00482 0.00235
O27 0.00809 -0.00670 0.00518
O28 -0.00689 -0.00695 -0.00343
Na1 0.00111 -0.00337 0.00781
Cr1 -0.00084 -0.00037 0.00488
Cr2 -0.67049 -0.09151 0.09156
Cr3 -0.00269 0.00028 -0.01317
Cr4 0.11853 0.02798 0.00308
Cr5 0.00147 0.01360 0.02029
Cr6 0.00997 -0.00536 0.00378
Cr7 0.00443 0.00364 -0.00807
Cr8 0.00089 0.00466 -0.00438
Cu1 -0.01116 0.00961 0.00531

Cr2 moved by -0.01500 0.00001 0.00004
Li1 -0.00307 -0.00265 0.00548
Li2 -0.01279 -0.00628 0.00521
Li3 -0.01190 -0.00240 -0.00346
Li4 -0.00057 0.00663 0.00770
Li5 0.00331 -0.00334 -0.00279
Li6 0.00010 -0.00324 0.00133
O1 -0.00956 -0.02883 -0.01624
O2 -0.00138 0.00047 -0.00130
O3 0.00058 -0.00192 -0.00116
O4 0.00447 0.00458 -0.00260
O5 0.01192 0.00652 0.00089
O6 -0.16339 -0.13729 -0.11244
O7 -0.18309 0.03498 0.21232
O8 0.00394 -0.00221 -0.00190
O9 0.00422 0.00422 0.00193
O10 0.00630 -0.00367 0.00140
O11 0.00230 -0.01112 0.00584
O12 0.02584 0.00692 -0.01993
O13 0.02151 -0.01404 0.01602
O14 -0.00237 0.01480 0.00590
O15 0.00103 -0.00588 -0.00477
O16 -0.01291 0.01795 -0.01096
O17 -0.00492 -0.00429 0.00253
O18 -0.06327 -0.03446 0.02000
O19 -0.00249 0.00347 0.00105
O20 -0.00222 -0.00073 -0.00393
O21 -0.00128 -0.00149 -0.00447
O22 0.01002 -0.00353 -0.00753
O23 0.00610 0.01195 0.00970
O24 -0.18997 0.09788 -0.03755
O25 -0.00290 -0.00453 0.00212
O26 -0.00317 0.00465 -0.00159
O27 0.00042 -0.00409 0.00537
O28 0.00498 0.01485 0.00825
Na1 0.00114 0.00617 -0.00486
Cr1 -0.00251 0.00429 0.00124
Cr2 0.68748 0.07145 -0.07212
Cr3 -0.00095 -0.00072 0.00150
Cr4 -0.12352 -0.02651 -0.01495
Cr5 0.00106 0.00776 0.01607
Cr6 -0.00840 -0.00229 0.00515
Cr7 -0.00350 0.00056 -0.00582
Cr8 0.00161 -0.00659 -0.00625
Cu1 0.01182 -0.00801 -0.00040

Cr2 moved by -0.00013 0.01500 0.00000
Li1 -0.00159 -0.00165 0.00205
Li2 -0.00319 -0.00276 -0.00423
Li3 0.01398 0.00146 0.00736
Li4 -0.00257 0.00143 0.00349
Li5 0.00241 0.00003 0.00097
Li6 0.01037 0.01566 -0.01066
O1 -0.00820 -0.02879 -0.01687
O2 -0.00276 0.00224 -0.00272
O3 -0.00050 0.00089 -0.00666
O4 -0.00070 -0.00112 0.00082
O5 0.00607 0.00696 -0.00059
O6 0.15722 0.25454 0.14675
O7 -0.03983 0.09643 0.07946
O8 0.00320 -0.00208 -0.00183
O9 0.00306 0.01247 0.01392
O10 0.00136 -0.00650 -0.00089
O11 0.00292 -0.01721 0.01072
O12 0.00563 0.00796 -0.00778
O13 0.00902 -0.00639 0.00737
O14 -0.00116 -0.01072 0.00263
O15 0.00062 -0.00531 -0.00470
O16 -0.01054 0.01772 -0.01127
O17 -0.00975 -0.00167 0.01107
O18 0.03206 0.47644 -0.23592
O19 0.00216 0.00466 0.00497
O20 -0.00856 -0.00813 -0.00718
O21 -0.00178 -0.00152 -0.00350
O22 0.00872 -0.00328 -0.00535
O23 0.00146 0.00346 0.00188
O24 -0.05360 0.08473 -0.01553
O25 0.00160 -0.00163 0.00096
O26 0.00167 -0.00522 -0.00642
O27 0.00966 -0.01629 0.00687
O28 -0.00548 0.01636 0.00648
Na1 0.00085 0.00360 -0.00164
Cr1 -0.00719 -0.00004 0.00520
Cr2 -0.07942 -0.93929 0.00550
Cr3 -0.00205 -0.01177 -0.01317
Cr4 -0.02563 -0.02207 -0.00778
Cr5 0.00423 0.00991 0.01319
Cr6 -0.00080 0.00743 0.00622
Cr7 0.00229 0.00808 -0.00604
Cr8 -0.00728 0.03720 0.00293
Cu1 -0.00796 0.02377 0.02995

Cr2 moved by 0.00013 -0.01500 0.00000
Li1 0.00048 0.00228 0.00114
Li2 -0.00161 0.00139 0.00264
Li3 -0.01015 -0.00338 -0.00780
Li4 0.00294 -0.00205 -0.00445
Li5 -0.00252 0.00016 0.00024
Li6 -0.00983 -0.01645 0.00956
O1 -0.00779 -0.03369 -0.02306
O2 -0.00384 0.00311 -0.00422
O3 -0.00154 -0.00328 0.00426
O4 0.00360 0.01556 -0.00489
O5 0.01199 0.00716 -0.00019
O6 -0.14847 -0.24589 -0.14149
O7 0.03948 -0.09604 -0.07812
O8 0.00493 -0.00295 -0.00498
O9 0.00766 0.00079 -0.00169
O10 -0.00836 -0.00013 -0.00112
O11 0.00052 -0.00915 0.00403
O12 -0.00533 -0.00574 0.01084
O13 -0.00178 0.00094 0.00023
O14 0.00030 0.02868 0.00914
O15 -0.00026 -0.00424 -0.00374
O16 -0.00989 0.01873 -0.01032
O17 -0.00294 -0.00291 0.00052
O18 -0.03332 -0.50144 0.25596
O19 -0.00699 0.00179 -0.00191
O20 0.00292 0.00200 -0.00004
O21 -0.00389 -0.00026 -0.00050
O22 0.00640 -0.00372 -0.00365
O23 0.00713 0.01660 0.01334
O24 0.05231 -0.08806 0.01421
O25 0.00016 -0.00948 0.00928
O26 -0.00255 0.00503 0.00742
O27 -0.00117 0.00566 0.00387
O28 0.00352 -0.00882 -0.00182
Na1 0.00137 -0.00099 0.00480
Cr1 0.00409 0.00401 0.00093
Cr2 0.07305 0.95766 -0.03673
Cr3 -0.00151 0.01152 0.00157
Cr4 0.02276 0.02443 -0.00343
Cr5 -0.00173 0.01147 0.02362
Cr6 0.00261 -0.01531 0.00267
Cr7 -0.00141 -0.00385 -0.00758
Cr8 0.01017 -0.03925 -0.01375
Cu1 0.00847 -0.02192 -0.02481

Cr2 moved by -0.00035 -0.00604 0.01373
Li1 0.00031 0.00046 0.00105
Li2 -0.01213 -0.01292 0.01353
Li3 0.00742 0.00022 0.00145
Li4 -0.00168 0.01153 0.01367
Li5 -0.00019 0.00389 0.00211
Li6 -0.00922 -0.01836 0.00937
O1 -0.00933 -0.03418 -0.02514
O2 -0.00408 0.00618 -0.00624
O3 -0.00066 -0.00130 -0.00376
O4 0.00053 0.00872 -0.00182
O5 0.00714 0.00703 -0.00134
O6 0.04193 0.03067 0.11848
O7 -0.18352 0.02725 0.36307
O8 0.00635 -0.00353 -0.00935
O9 0.00897 0.00302 -0.00208
O10 -0.00161 -0.00159 0.00114
O11 0.00073 -0.00741 0.00361
O12 -0.00866 -0.00319 0.01653
O13 0.01004 -0.00124 0.00526
O14 0.00082 0.02961 0.01303
O15 0.00083 -0.00922 -0.00732
O16 -0.01323 0.01959 -0.01642
O17 -0.00557 0.00123 0.00262
O18 -0.03310 -0.43155 0.31626
O19 -0.00838 0.00250 -0.00372
O20 0.00244 0.00125 -0.00048
O21 -0.00453 -0.00054 0.00033
O22 0.01272 -0.00434 -0.01627
O23 0.00315 0.00778 0.00609
O24 0.05352 -0.05535 0.05598
O25 0.00414 -0.00564 -0.00202
O26 -0.00395 0.00335 0.00822
O27 0.00291 -0.00751 0.01106
O28 0.00137 -0.00250 0.00159
Na1 0.00251 -0.00206 0.00466
Cr1 0.00330 0.00387 0.01137
Cr2 0.11546 0.42302 -0.89884
Cr3 -0.00591 0.00194 0.01622
Cr4 0.01535 0.01709 -0.01444
Cr5 0.00356 0.01119 0.02909
Cr6 -0.00021 -0.00736 -0.00115
Cr7 -0.00106 0.00020 0.00395
Cr8 0.00379 -0.02094 -0.02631
Cu1 -0.00225 0.00914 0.00696

Cr2 moved by 0.00035 0.00604 -0.01373
Li1 -0.00139 0.00012 0.00217
Li2 0.00771 0.01218 -0.01553
Li3 -0.00395 -0.00203 -0.00210
Li4 0.00202 -0.01278 -0.01510
Li5 0.00013 -0.00377 -0.00089
Li6 0.00973 0.01745 -0.01054
O1 -0.00656 -0.02807 -0.01451
O2 -0.00251 -0.00088 -0.00067
O3 -0.00138 -0.00114 0.00137
O4 0.00245 0.00576 -0.00228
O5 0.01090 0.00708 0.00056
O6 -0.04226 -0.03184 -0.12548
O7 0.19655 -0.03467 -0.38150
O8 0.00177 -0.00148 0.00256
O9 0.00177 0.01014 0.01419
O10 -0.00522 -0.00502 -0.00313
O11 0.00269 -0.01892 0.01112
O12 0.00908 0.00537 -0.01367
O13 -0.00315 -0.00422 0.00217
O14 -0.00164 -0.01217 -0.00162
O15 -0.00047 -0.00026 -0.00108
O16 -0.00703 0.01672 -0.00492
O17 -0.00719 -0.00586 0.00912
O18 0.03266 0.40544 -0.30481
O19 0.00370 0.00394 0.00674
O20 -0.00805 -0.00729 -0.00669
O21 -0.00113 -0.00124 -0.00439
O22 0.00210 -0.00264 0.00800
O23 0.00549 0.01249 0.00932
O24 -0.05388 0.05166 -0.05717
O25 -0.00240 -0.00558 0.01218
O26 0.00311 -0.00342 -0.00738
O27 0.00561 -0.00308 -0.00050
O28 -0.00338 0.01012 0.00303
Na1 -0.00030 0.00475 -0.00153
Cr1 -0.00644 0.00010 -0.00525
Cr2 -0.12773 -0.38502 0.90926
Cr3 0.00214 -0.00214 -0.02751
Cr4 -0.01838 -0.01492 0.00357
Cr5 -0.00118 0.01018 0.00721
Cr6 0.00191 -0.00061 0.01005
Cr7 0.00203 0.00383 -0.01800
Cr8 -0.00112 0.01904 0.01591
Cu1 0.00319 -0.00733 -0.00229

Cr3 moved by 0.01500 -0.00001 -0.00004
Li1 0.01527 0.00250 0.00572
Li2 -0.00353 -0.00484 0.00495
Li3 0.00521 0.00263 -0.00431
Li4 -0.00337 0.00347 0.00275
Li5 0.00030 -0.00749 -0.00793
Li6 -0.00627 0.00356 0.00381
O1 -0.00529 -0.03444 -0.01905
O2 -0.01955 0.01659 -0.01756
O3 -0.03384 -0.00792 0.02457
O4 0.00058 0.00493 -0.00076
O5 0.00075 0.00750 -0.00146
O6 0.00151 -0.00232 -0.00235
O7 -0.00010 0.00005 -0.00108
O8 0.19515 -0.04671 -0.21643
O9 0.16569 0.17561 0.10379
O10 -0.00616 -0.00264 -0.00235
O11 -0.00111 -0.01021 0.00735
O12 -0.00152 0.00210 0.00006
O13 0.00188 -0.00089 0.00150
O14 0.00150 0.00459 -0.00001
O15 -0.00722 -0.01897 -0.01419
O16 -0.00596 0.01802 -0.01164
O17 -0.00481 -0.00489 0.00709
O18 0.00405 0.00304 0.00044
O19 0.21839 -0.08589 0.04165
O20 -0.00471 -0.00582 -0.00631
O21 -0.00474 -0.00097 0.00076
O22 0.00621 -0.00251 -0.00122
O23 0.00462 0.00722 0.00856
O24 0.00160 -0.00159 -0.00003
O25 0.06087 0.00129 0.00058
O26 -0.00015 -0.00154 0.00003
O27 0.00777 -0.00439 0.00581
O28 -0.00195 0.00527 0.00306
Na1 0.00690 0.00707 -0.00451
Cr1 0.13778 0.02451 0.02320
Cr2 -0.00197 -0.00089 -0.00163
Cr3 -0.73831 -0.07311 0.05859
Cr4 -0.00113 -0.00114 -0.00277
Cr5 0.00181 0.01604 0.01643
Cr6 0.00511 -0.00161 0.00491
Cr7 0.00905 0.00074 -0.00812
Cr8 -0.00049 0.00316 -0.00030
Cu1 0.00021 0.01088 -0.00163

Cr3 moved by -0.01500 0.00001 0.00004
Li1 -0.01636 -0.00208 -0.00257
Li2 -0.00126 0.00372 -0.00665
Li3 -0.00152 -0.00436 0.00376
Li4 0.00359 -0.00439 -0.00394
Li5 -0.00021 0.00751 0.00909
Li6 0.00694 -0.00406 -0.00503
O1 -0.01064 -0.02781 -0.02061
O2 0.01298 -0.01132 0.01066
O3 0.03269 0.00555 -0.02761
O4 0.00235 0.00938 -0.00329
O5 0.01690 0.00660 0.00065
O6 -0.00319 -0.00047 -0.00570
O7 -0.00105 0.00012 0.00271
O8 -0.18815 0.04306 0.22152
O9 -0.15383 -0.17044 -0.09500
O10 -0.00061 -0.00398 0.00035
O11 0.00453 -0.01605 0.00739
O12 0.00200 0.00016 0.00258
O13 0.00541 -0.00478 0.00622
O14 -0.00221 0.01348 0.01151
O15 0.00745 0.00955 0.00581
O16 -0.01433 0.01833 -0.00972
O17 -0.00796 0.00033 0.00485
O18 -0.00150 0.00356 -0.00418
O19 -0.19979 0.08368 -0.03235
O20 -0.00105 -0.00029 -0.00096
O21 -0.00097 -0.00079 -0.00478
O22 0.00875 -0.00447 -0.00733
O23 0.00402 0.01287 0.00668
O24 0.00118 -0.00210 -0.00093
O25 -0.05749 -0.01392 0.01095
O26 -0.00067 0.00123 0.00098
O27 0.00082 -0.00636 0.00482
O28 -0.00019 0.00271 0.00179
Na1 -0.00453 -0.00437 0.00765
Cr1 -0.14004 -0.02058 -0.01605
Cr2 -0.00025 -0.00039 0.00754
Cr3 0.70811 0.09020 -0.08701
Cr4 -0.00253 0.00286 -0.00842
Cr5 0.00087 0.00538 0.01978
Cr6 -0.00338 -0.00618 0.00403
Cr7 -0.00788 0.00335 -0.00574
Cr8 0.00309 -0.00517 -0.01042
Cu1 -0.00007 -0.00932 0.00696

Cr3 moved by -0.00013 0.01500 0.00000
Li1 0.01388 0.00290 0.00978
Li2 -0.00215 0.00099 -0.00275
Li3 -0.00060 -0.00246 -0.00069
Li4 0.00182 -0.00050 0.00000
Li5 -0.00216 0.00338 0.00655
Li6 -0.00465 0.01314 0.01112
O1 -0.00828 -0.05061 -0.02366
O2 -0.00089 -0.00007 -0.00089
O3 0.00352 0.00551 -0.00513
O4 0.00219 0.00215 0.00163
O5 0.01105 0.00324 -0.00081
O6 -0.00214 -0.00062 0.00092
O7 -0.00069 0.00001 0.00116
O8 -0.04491 0.10206 0.08243
O9 0.17525 0.35639 0.18313
O10 -0.00602 -0.00331 -0.00152
O11 -0.00001 -0.02091 0.01130
O12 0.00044 0.00371 -0.00430
O13 0.00394 -0.00309 0.00434
O14 -0.00092 0.01129 0.00801
O15 0.00014 0.00315 -0.00035
O16 -0.00406 0.00162 -0.00794
O17 -0.00780 -0.01108 0.00775
O18 0.00432 0.01359 -0.01032
O19 -0.06048 0.07696 -0.00727
O20 -0.00735 -0.01210 -0.01179
O21 -0.00103 -0.00072 -0.00513
O22 0.00853 -0.00396 -0.00605
O23 0.00062 0.00647 0.00599
O24 0.00393 -0.00046 0.00256
O25 -0.00057 0.38632 -0.21911
O26 -0.00099 0.00043 -0.00317
O27 0.00272 -0.00466 0.00327
O28 -0.00081 0.00361 0.00183
Na1 0.00233 -0.00013 -0.00426
Cr1 -0.02304 -0.00786 -0.00459
Cr2 -0.00062 -0.01223 0.00006
Cr3 -0.07190 -0.95492 -0.02396
Cr4 -0.00669 -0.00199 -0.00298
Cr5 -0.00204 0.05467 0.01965
Cr6 0.00352 0.00453 0.00843
Cr7 -0.00054 0.01166 -0.00717
Cr8 0.00337 -0.00378 -0.00439
Cu1 0.01980 0.02763 -0.01169

Cr3 moved by 0.00013 -0.01500 0.00000
Li1 -0.01535 -0.00226 -0.00663
Li2 -0.00257 -0.00193 0.00089
Li3 0.00426 0.00058 0.00032
Li4 -0.00142 -0.00061 -0.00125
Li5 0.00206 -0.00358 -0.00556
Li6 0.00553 -0.01390 -0.01283
O1 -0.00761 -0.01139 -0.01619
O2 -0.00559 0.00496 -0.00579
O3 -0.00524 -0.00788 0.00212
O4 0.00076 0.01214 -0.00566
O5 0.00730 0.01086 0.00006
O6 0.00030 -0.00211 -0.00886
O7 -0.00051 0.00016 0.00060
O8 0.05176 -0.10753 -0.08888
O9 -0.17835 -0.36131 -0.18682
O10 -0.00068 -0.00332 -0.00043
O11 0.00352 -0.00550 0.00345
O12 0.00010 -0.00145 0.00688
O13 0.00339 -0.00266 0.00345
O14 0.00015 0.00687 0.00367
O15 0.00014 -0.01230 -0.00788
O16 -0.01620 0.03437 -0.01364
O17 -0.00506 0.00645 0.00399
O18 -0.00189 -0.00706 0.00667
O19 0.05849 -0.07020 0.01042
O20 0.00177 0.00618 0.00479
O21 -0.00473 -0.00104 0.00132
O22 0.00642 -0.00304 -0.00258
O23 0.00797 0.01369 0.00927
O24 -0.00099 -0.00322 -0.00347
O25 0.00302 -0.37306 0.20800
O26 0.00006 -0.00062 0.00412
O27 0.00584 -0.00609 0.00742
O28 -0.00130 0.00441 0.00305
Na1 -0.00012 0.00305 0.00731
Cr1 0.01901 0.01158 0.01060
Cr2 -0.00161 0.01105 0.00573
Cr3 0.08052 0.94902 0.05045
Cr4 0.00285 0.00366 -0.00827
Cr5 0.00421 -0.03323 0.01668
Cr6 -0.00186 -0.01244 0.00020
Cr7 0.00128 -0.00747 -0.00669
Cr8 -0.00073 0.00170 -0.00656
Cu1 -0.01888 -0.02555 0.01655

Cr3 moved by -0.00035 -0.00604 0.01373
Li1 0.00430 0.00159 0.00332
Li2 -0.00217 -0.00352 0.00174
Li3 0.00432 -0.00070 -0.00054
Li4 -0.00024 0.00295 0.00093
Li5 -0.00011 0.01112 0.01523
Li6 -0.00035 0.00535 0.00173
O1 -0.00625 -0.01570 -0.01325
O2 0.00205 0.00394 -0.00279
O3 -0.01001 -0.00512 0.01226
O4 0.00078 0.01308 -0.00572
O5 0.01201 0.00849 0.00195
O6 0.00324 -0.00043 -0.00888
O7 0.00150 -0.00092 -0.00384
O8 -0.19643 0.04307 0.37219
O9 0.02419 0.02243 0.10897
O10 -0.00444 -0.00367 -0.00165
O11 0.00114 -0.01209 0.00722
O12 0.00048 0.00099 -0.00198
O13 0.00271 -0.00001 0.00140
O14 -0.00124 0.00637 0.00171
O15 0.00136 -0.00923 -0.00547
O16 -0.01040 0.01244 -0.00284
O17 -0.00752 0.00000 0.01227
O18 0.00475 0.00531 -0.00978
O19 0.06380 -0.03969 0.05616
O20 -0.00431 -0.00493 -0.00540
O21 0.00199 -0.00161 -0.01276
O22 0.00600 -0.00320 -0.00178
O23 0.00774 0.01272 0.00912
O24 -0.00276 -0.00261 -0.00539
O25 0.00072 -0.33427 0.29774
O26 0.00182 -0.00131 0.00080
O27 0.00057 -0.00354 -0.00041
O28 -0.00024 -0.00021 -0.00069
Na1 -0.00578 -0.00973 0.01465
Cr1 0.01625 0.01082 0.00106
Cr2 -0.00791 -0.00275 0.02276
Cr3 0.11819 0.33131 -0.88505
Cr4 0.00186 0.00313 0.00282
Cr5 -0.00249 -0.00470 -0.00250
Cr6 -0.00140 -0.00607 0.01459
Cr7 -0.00031 0.00063 -0.01137
Cr8 0.00382 -0.00067 0.00318
Cu1 -0.02123 -0.02908 0.01829

Cr3 moved by 0.00035 0.00604 -0.01373
Li1 -0.00515 -0.00101 0.00023
Li2 -0.00255 0.00254 -0.00364
Li3 -0.00067 -0.00115 0.00020
Li4 0.00061 -0.00401 -0.00225
Li5 0.00005 -0.01082 -0.01393
Li6 0.00101 -0.00572 -0.00281
O1 -0.00967 -0.04625 -0.02634
O2 -0.00835 0.00094 -0.00377
O3 0.00814 0.00284 -0.01508
O4 0.00219 0.00118 0.00171
O5 0.00608 0.00560 -0.00270
O6 -0.00513 -0.00229 0.00101
O7 -0.00272 0.00110 0.00567
O8 0.19059 -0.03960 -0.36032
O9 -0.01422 -0.00835 -0.09652
O10 -0.00237 -0.00296 -0.00033
O11 0.00228 -0.01448 0.00762
O12 0.00008 0.00135 0.00443
O13 0.00464 -0.00572 0.00640
O14 0.00043 0.01174 0.00990
O15 -0.00108 0.00013 -0.00266
O16 -0.00998 0.02374 -0.01857
O17 -0.00526 -0.00478 -0.00053
O18 -0.00227 0.00143 0.00603
O19 -0.06527 0.04660 -0.05303
O20 -0.00152 -0.00145 -0.00211
O21 -0.00753 -0.00016 0.00847
O22 0.00896 -0.00379 -0.00680
O23 0.00083 0.00735 0.00608
O24 0.00571 -0.00103 0.00455
O25 0.00183 0.35435 -0.30663
O26 -0.00272 0.00104 0.00008
O27 0.00787 -0.00719 0.01096
O28 -0.00187 0.00820 0.00555
Na1 0.00778 0.01220 -0.01140
Cr1 -0.02034 -0.00708 0.00460
Cr2 0.00578 0.00147 -0.01719
Cr3 -0.11066 -0.37284 0.87351
Cr4 -0.00578 -0.00149 -0.01404
Cr5 0.00488 0.02610 0.03873
Cr6 0.00309 -0.00156 -0.00549
Cr7 0.00123 0.00373 -0.00255
Cr8 -0.00105 -0.00142 -0.01392
Cu1 0.02211 0.03154 -0.01313

Cr4 moved by 0.01500 -0.00001 -0.00004
Li1 -0.00188 0.00859 -0.00959
Li2 0.01342 -0.00436 0.00548
Li3 0.01154 -0.00985 -0.00952
Li4 0.00480 -0.00187 -0.00088
Li5 0.00000 -0.00287 0.00025
Li6 -0.00154 -0.00218 0.00081
O1 -0.00715 -0.03156 -0.01804
O2 -0.00567 0.00705 -0.00766
O3 -0.00408 -0.00120 0.00543
O4 0.00403 0.01742 -0.00234
O5 0.01392 0.00703 0.00069
O6 -0.01697 -0.00624 -0.00888
O7 -0.02466 0.00751 0.01682
O8 0.00490 -0.00251 -0.00511
O9 0.00943 0.00845 0.00959
O10 -0.01247 -0.00484 -0.00323
O11 0.00079 -0.01636 0.00988
O12 0.18730 0.03572 -0.19890
O13 0.21651 -0.17527 0.15232
O14 -0.00362 0.01002 0.00720
O15 -0.00055 -0.00273 -0.00305
O16 -0.01069 0.01863 -0.01007
O17 -0.00697 -0.00182 0.00694
O18 -0.00656 0.00952 -0.00413
O19 -0.01065 0.00258 -0.00082
O20 0.00040 -0.00308 -0.00363
O21 0.00062 0.00145 -0.00334
O22 0.00724 -0.00454 -0.01026
O23 0.00238 0.00934 0.00658
O24 0.19996 0.11374 0.02944
O25 0.00198 -0.00447 0.00183
O26 -0.00158 -0.00130 0.00354
O27 0.00355 -0.00438 0.00552
O28 0.07608 -0.06979 -0.03938
Na1 -0.00805 0.00193 0.00119
Cr1 0.00650 -0.00048 0.00236
Cr2 0.12035 -0.02388 0.01447
Cr3 -0.00114 -0.00495 -0.00371
Cr4 -0.77078 0.11771 0.04867
Cr5 -0.00163 0.00994 0.01539
Cr6 -0.00088 -0.01291 0.00765
Cr7 -0.00230 0.00572 -0.00373
Cr8 0.01066 -0.00038 -0.00718
Cu1 0.00346 0.00141 0.00143

Cr4 moved by -0.01500 0.00001 0.00004
Li1 0.00086 -0.00799 0.01284
Li2 -0.01821 0.00341 -0.00736
Li3 -0.00773 0.00800 0.00913
Li4 -0.00450 0.00085 -0.00038
Li5 -0.00010 0.00309 0.00101
Li6 0.00226 0.00161 -0.00214
O1 -0.00877 -0.03075 -0.02166
O2 -0.00092 -0.00178 0.00075
O3 0.00201 -0.00121 -0.00781
O4 -0.00110 -0.00318 -0.00171
O5 0.00407 0.00709 -0.00150
O6 0.01518 0.00376 0.00113
O7 0.02399 -0.00734 -0.01550
O8 0.00321 -0.00252 -0.00170
O9 0.00129 0.00486 0.00275
O10 0.00554 -0.00178 0.00122
O11 0.00265 -0.01005 0.00492
O12 -0.18856 -0.03396 0.21279
O13 -0.21149 0.18014 -0.15221
O14 0.00284 0.00798 0.00437
O15 0.00091 -0.00674 -0.00534
O16 -0.00961 0.01776 -0.01141
O17 -0.00581 -0.00280 0.00483
O18 0.00886 -0.00301 0.00046
O19 0.00589 0.00388 0.00388
O20 -0.00613 -0.00315 -0.00361
O21 -0.00626 -0.00325 -0.00069
O22 0.00773 -0.00244 0.00171
O23 0.00616 0.01073 0.00865
O24 -0.17820 -0.10661 -0.02609
O25 -0.00018 -0.00661 0.00832
O26 0.00070 0.00103 -0.00261
O27 0.00503 -0.00638 0.00510
O28 -0.07812 0.07971 0.04521
Na1 0.01021 0.00083 0.00184
Cr1 -0.00966 0.00441 0.00375
Cr2 -0.12167 0.02245 -0.00817
Cr3 -0.00253 0.00460 -0.00784
Cr4 0.75076 -0.13878 -0.06917
Cr5 0.00409 0.01138 0.02110
Cr6 0.00269 0.00523 0.00123
Cr7 0.00331 -0.00153 -0.01017
Cr8 -0.00793 -0.00159 -0.00356
Cu1 -0.00276 0.00065 0.00363

Cr4 moved by -0.00013 0.01500 0.00000
Li1 0.00147 0.00411 -0.00543
Li2 -0.01313 0.00222 -0.00724
Li3 0.00221 -0.00485 0.00250
Li4 0.00256 -0.00201 0.00089
Li5 -0.01194 0.01752 0.01181
Li6 -0.00153 0.00017 -0.00229
O1 -0.00837 -0.02693 -0.01712
O2 -0.00024 -0.00459 0.00241
O3 -0.00291 -0.00106 0.00267
O4 0.00038 -0.01210 0.00095
O5 0.00594 0.00882 -0.00341
O6 -0.00519 -0.00255 -0.00368
O7 -0.00407 0.00713 0.00417
O8 0.00527 -0.00472 -0.00604
O9 0.00735 0.00823 0.00914
O10 -0.00863 -0.00817 -0.00083
O11 0.00138 -0.01460 0.00865
O12 0.03155 0.10119 -0.06823
O13 -0.18994 0.28881 -0.19691
O14 0.00122 0.00305 0.00295
O15 -0.00115 -0.00987 -0.00860
O16 -0.00880 0.02378 -0.01914
O17 -0.00600 -0.00180 0.00520
O18 0.00407 0.01503 -0.00522
O19 -0.00304 0.00302 0.00121
O20 -0.00765 -0.01497 -0.00567
O21 -0.00458 -0.00979 0.00158
O22 0.00727 -0.00108 -0.00001
O23 0.00380 0.01049 0.00752
O24 0.07223 0.10470 0.00720
O25 0.00123 -0.00444 0.00315
O26 -0.00171 -0.00107 0.00290
O27 0.01045 -0.01176 0.00899
O28 -0.05972 0.47278 0.22106
Na1 0.00651 0.01333 -0.00959
Cr1 -0.00168 0.01069 0.00106
Cr2 0.02480 -0.02322 0.01085
Cr3 -0.00382 -0.00295 -0.00469
Cr4 0.13285 -0.97936 0.03990
Cr5 0.00120 -0.00015 0.02616
Cr6 0.00961 0.03482 -0.00348
Cr7 0.00523 0.00029 -0.00904
Cr8 0.00389 0.01041 -0.00751
Cu1 0.00161 0.00143 0.00122

Cr4 moved by 0.00013 -0.01500 0.00000
Li1 -0.00267 -0.00328 0.00853
Li2 0.00816 -0.00332 0.00533
Li3 0.00146 0.00281 -0.00303
Li4 -0.00228 0.00109 -0.00209
Li5 0.01221 -0.01770 -0.01094
Li6 0.00238 -0.00063 0.00098
O1 -0.00758 -0.03538 -0.02263
O2 -0.00626 0.00978 -0.00918
O3 0.00081 -0.00133 -0.00487
O4 0.00266 0.02618 -0.00517
O5 0.01207 0.00527 0.00263
O6 0.00348 0.00007 -0.00410
O7 0.00308 -0.00698 -0.00278
O8 0.00277 -0.00027 -0.00059
O9 0.00337 0.00506 0.00323
O10 0.00224 0.00159 -0.00110
O11 0.00208 -0.01184 0.00614
O12 -0.03149 -0.09914 0.07094
O13 0.18587 -0.28575 0.19100
O14 -0.00194 0.01507 0.00864
O15 0.00153 0.00046 0.00027
O16 -0.01155 0.01249 -0.00217
O17 -0.00679 -0.00283 0.00658
O18 -0.00173 -0.00868 0.00152
O19 -0.00164 0.00344 0.00190
O20 0.00194 0.00894 -0.00176
O21 -0.00105 0.00814 -0.00577
O22 0.00772 -0.00590 -0.00858
O23 0.00478 0.00960 0.00772
O24 -0.06422 -0.10764 -0.00784
O25 0.00053 -0.00672 0.00715
O26 0.00084 0.00082 -0.00206
O27 -0.00202 0.00106 0.00158
O28 0.06420 -0.49699 -0.23903
Na1 -0.00412 -0.01048 0.01234
Cr1 -0.00152 -0.00673 0.00481
Cr2 -0.02765 0.02243 -0.00505
Cr3 0.00018 0.00265 -0.00711
Cr4 -0.13623 1.00359 -0.01389
Cr5 0.00127 0.02164 0.01023
Cr6 -0.00820 -0.04258 0.01249
Cr7 -0.00432 0.00393 -0.00486
Cr8 -0.00142 -0.01255 -0.00320
Cu1 -0.00098 0.00058 0.00380

Cr4 moved by -0.00035 -0.00604 0.01373
Li1 -0.00267 -0.01354 0.02281
Li2 0.01222 -0.00479 0.00819
Li3 -0.00883 0.01547 0.01145
Li4 0.00090 0.00129 -0.00065
Li5 -0.00084 0.00338 0.00143
Li6 0.00223 -0.00320 0.00113
O1 -0.00511 -0.03680 -0.02844
O2 -0.00790 0.01232 -0.01122
O3 0.00556 -0.00055 -0.01637
O4 0.00241 0.00420 0.00219
O5 0.00676 0.00657 -0.00304
O6 0.00960 -0.00093 -0.00128
O7 -0.00610 -0.00169 0.00978
O8 0.00575 -0.00263 -0.00738
O9 -0.00024 0.00369 -0.00166
O10 0.00209 -0.00189 0.00139
O11 0.00255 -0.00761 0.00339
O12 -0.22733 -0.11727 0.44245
O13 0.20821 -0.27464 0.30609
O14 -0.00270 0.01457 0.00877
O15 0.00042 -0.00699 -0.00511
O16 -0.00940 0.01744 -0.01182
O17 -0.00525 -0.00151 0.00159
O18 0.00074 -0.00344 0.00266
O19 -0.00395 0.00358 0.00084
O20 -0.00007 0.00930 0.00324
O21 -0.00645 0.00078 0.00701
O22 0.00866 -0.00536 -0.01249
O23 0.00425 0.00704 0.00575
O24 0.00394 -0.03089 0.04991
O25 -0.00035 -0.00529 0.00372
O26 -0.00087 0.00009 0.00087
O27 0.00458 -0.00532 0.00563
O28 -0.01227 0.02193 0.11783
Na1 -0.00601 -0.01637 0.01217
Cr1 -0.00288 -0.00379 0.01660
Cr2 -0.00736 0.00763 -0.01036
Cr3 0.00158 0.00365 0.00329
Cr4 0.03737 0.41375 -0.95726
Cr5 -0.00073 0.01757 0.03117
Cr6 -0.00173 -0.01564 -0.01253
Cr7 0.00089 0.00169 0.00450
Cr8 -0.00185 -0.00744 -0.00964
Cu1 0.00021 0.00163 0.00341

Cr4 moved by 0.00035 0.00604 -0.01373
Li1 0.00156 0.01361 -0.01900
Li2 -0.01740 0.00379 -0.01002
Li3 0.01221 -0.01688 -0.01176
Li4 -0.00063 -0.00224 -0.00050
Li5 0.00065 -0.00312 -0.00012
Li6 -0.00141 0.00264 -0.00250
O1 -0.01093 -0.02533 -0.01108
O2 0.00144 -0.00725 0.00451
O3 -0.00739 -0.00187 0.01348
O4 0.00052 0.00996 -0.00622
O5 0.01117 0.00755 0.00226
O6 -0.01100 -0.00181 -0.00660
O7 0.00524 0.00185 -0.00833
O8 0.00235 -0.00242 0.00059
O9 0.01073 0.00948 0.01373
O10 -0.00868 -0.00475 -0.00329
O11 0.00094 -0.01865 0.01130
O12 0.20672 0.11536 -0.41019
O13 -0.22003 0.28866 -0.31268
O14 0.00200 0.00348 0.00275
O15 -0.00004 -0.00269 -0.00343
O16 -0.01091 0.01891 -0.00964
O17 -0.00755 -0.00312 0.01026
O18 0.00169 0.00980 -0.00625
O19 -0.00053 0.00290 0.00230
O20 -0.00562 -0.01505 -0.01032
O21 0.00075 -0.00273 -0.01098
O22 0.00634 -0.00159 0.00405
O23 0.00437 0.01307 0.00954
O24 -0.00077 0.02721 -0.05041
O25 0.00208 -0.00582 0.00650
O26 0.00001 -0.00030 -0.00002
O27 0.00400 -0.00545 0.00496
O28 0.00870 -0.01392 -0.11200
Na1 0.00853 0.01950 -0.00931
Cr1 -0.00061 0.00789 -0.01031
Cr2 0.00374 -0.00814 0.01593
Cr3 -0.00522 -0.00375 -0.01477
Cr4 0.00166 -0.42848 0.92919
Cr5 0.00329 0.00362 0.00508
Cr6 0.00328 0.00783 0.02110
Cr7 0.00008 0.00237 -0.01848
Cr8 0.00434 0.00540 -0.00105
Cu1 0.00033 0.00045 0.00172

Cr5 moved by 0.01500 -0.00001 -0.00004
Li1 -0.00312 -0.00293 0.00397
Li2 0.00201 -0.00277 -0.00219
Li3 0.00176 0.00209 0.00373
Li4 0.01481 -0.00264 0.00638
Li5 -0.00709 -0.00351 0.00597
Li6 -0.00083 0.00761 -0.00903
O1 0.06606 0.02169 0.01522
O2 -0.00401 0.00490 -0.00326
O3 -0.00211 -0.00264 0.00145
O4 0.00279 0.01053 -0.00599
O5 0.22149 0.06948 0.01822
O6 -0.00253 -0.00486 -0.00706
O7 -0.00131 -0.00069 -0.00232
O8 0.00530 0.00176 0.00115
O9 0.00880 0.00678 0.00685
O10 -0.00690 -0.00375 -0.00217
O11 -0.00701 -0.00285 0.00086
O12 0.00038 0.00113 0.00088
O13 0.00515 -0.00312 0.00625
O14 -0.00120 0.00971 0.00618
O15 -0.00293 -0.00594 -0.00354
O16 0.14029 -0.14384 0.09525
O17 0.14855 0.02177 -0.17391
O18 0.00061 0.00163 -0.00071
O19 -0.00943 0.00260 0.00032
O20 0.00114 -0.00352 -0.00256
O21 -0.00153 -0.00105 -0.00385
O22 -0.02540 0.00172 0.01732
O23 -0.00932 -0.00010 -0.00338
O24 0.00315 -0.00110 -0.00051
O25 0.00279 -0.00191 0.00629
O26 -0.00216 0.00023 0.00296
O27 0.00235 -0.00186 0.00195
O28 0.00100 0.00343 0.00321
Na1 -0.00141 -0.00026 0.00100
Cr1 0.00641 0.00314 0.00162
Cr2 -0.00093 0.00234 0.00677
Cr3 -0.00145 -0.00332 -0.01104
Cr4 -0.00470 0.00078 -0.00795
Cr5 -0.69919 0.06301 0.02740
Cr6 -0.00073 -0.00784 0.00857
Cr7 0.14412 -0.01947 0.00831
Cr8 0.00511 -0.00277 -0.00434
Cu1 0.01123 -0.01361 -0.01427

Cr5 moved by -0.01500 0.00001 0.00004
Li1 0.00207 0.00351 -0.00071
Li2 -0.00681 0.00178 0.00046
Li3 0.00190 -0.00392 -0.00424
Li4 -0.01452 0.00158 -0.00745
Li5 0.00722 0.00361 -0.00490
Li6 0.00152 -0.00820 0.00774
O1 -0.08549 -0.08572 -0.05630
O2 -0.00257 0.00036 -0.00365
O3 0.00012 0.00026 -0.00395
O4 0.00013 0.00373 0.00203
O5 -0.22981 -0.06194 -0.02340
O6 0.00076 0.00220 -0.00084
O7 0.00016 0.00086 0.00407
O8 0.00274 -0.00681 -0.00806
O9 0.00185 0.00655 0.00536
O10 0.00024 -0.00287 0.00023
O11 0.01063 -0.02343 0.01381
O12 0.00012 0.00115 0.00172
O13 0.00211 -0.00259 0.00147
O14 0.00047 0.00835 0.00539
O15 0.00333 -0.00342 -0.00483
O16 -0.16263 0.17348 -0.11316
O17 -0.16081 -0.02626 0.17558
O18 0.00189 0.00503 -0.00308
O19 0.00505 0.00387 0.00283
O20 -0.00691 -0.00262 -0.00470
O21 -0.00417 -0.00071 -0.00016
O22 0.03937 -0.00876 -0.02525
O23 0.01786 0.02001 0.01843
O24 -0.00028 -0.00261 -0.00037
O25 -0.00115 -0.00922 0.00392
O26 0.00134 -0.00043 -0.00220
O27 0.00620 -0.00883 0.00863
O28 -0.00319 0.00455 0.00164
Na1 0.00376 0.00299 0.00206
Cr1 -0.00983 0.00066 0.00445
Cr2 -0.00135 -0.00365 -0.00100
Cr3 -0.00236 0.00296 -0.00037
Cr4 0.00101 0.00093 -0.00327
Cr5 0.73510 -0.02715 0.02190
Cr6 0.00243 0.00012 0.00024
Cr7 -0.14435 0.02391 -0.02326
Cr8 -0.00253 0.00069 -0.00639
Cu1 -0.01063 0.01596 0.01960

Cr5 moved by -0.00013 0.01500 0.00000
Li1 -0.00180 0.00089 0.00069
Li2 0.00321 -0.00121 0.00120
Li3 0.00221 0.00015 0.00134
Li4 -0.01491 0.00015 -0.01017
Li5 0.00591 0.01359 -0.01262
Li6 0.00261 0.00094 -0.00611
O1 0.06699 0.46055 0.24034
O2 0.00001 -0.00182 -0.00072
O3 -0.00208 -0.00217 -0.00012
O4 0.00170 0.00886 -0.00372
O5 0.03452 0.06824 0.00023
O6 -0.00078 -0.00380 -0.00623
O7 -0.00100 0.00318 0.00411
O8 0.00521 -0.01339 -0.00671
O9 -0.00084 -0.01202 0.00400
O10 -0.00242 -0.00332 -0.00088
O11 0.00159 -0.00804 0.00564
O12 0.00038 0.00114 0.00115
O13 0.00410 0.00050 -0.00118
O14 -0.00157 0.00300 0.00086
O15 0.00239 -0.01177 -0.00762
O16 -0.16988 0.36856 -0.19996
O17 0.00836 0.08043 -0.03103
O18 0.00146 0.00351 -0.00198
O19 -0.00559 -0.00148 0.00216
O20 -0.00167 -0.00224 -0.00179
O21 -0.00251 -0.00254 -0.00258
O22 0.00391 0.00389 -0.00144
O23 0.00038 0.00740 0.00432
O24 0.00167 0.00007 -0.00333
O25 0.00334 -0.01838 0.00553
O26 -0.00110 -0.00063 0.00322
O27 0.00912 -0.01525 0.01433
O28 -0.00437 0.01138 0.00893
Na1 -0.00748 0.01350 0.01080
Cr1 0.00044 0.01274 0.00307
Cr2 0.00181 -0.00142 0.00315
Cr3 0.00367 0.04383 -0.00314
Cr4 -0.00261 -0.01008 -0.00280
Cr5 0.04226 -0.99524 -0.01863
Cr6 -0.00091 -0.00613 0.00485
Cr7 0.01861 -0.00414 -0.00084
Cr8 -0.00175 0.00892 -0.00749
Cu1 -0.00259 -0.00039 0.01118

Cr5 moved by 0.00013 -0.01500 0.00000
Li1 0.00058 -0.00051 0.00261
Li2 -0.00795 0.00007 -0.00306
Li3 0.00145 -0.00183 -0.00173
Li4 0.01542 -0.00098 0.00901
Li5 -0.00602 -0.01363 0.01408
Li6 -0.00175 -0.00183 0.00494
O1 -0.07631 -0.49308 -0.25624
O2 -0.00654 0.00717 -0.00618
O3 0.00007 -0.00025 -0.00228
O4 0.00125 0.00551 -0.00041
O5 -0.01876 -0.05366 -0.00094
O6 -0.00105 0.00109 -0.00173
O7 -0.00024 -0.00300 -0.00224
O8 0.00287 0.00849 0.00010
O9 0.01149 0.02504 0.00846
O10 -0.00440 -0.00331 -0.00113
O11 0.00194 -0.01800 0.00899
O12 0.00015 0.00115 0.00142
O13 0.00325 -0.00619 0.00893
O14 0.00080 0.01503 0.01066
O15 -0.00207 0.00218 -0.00081
O16 0.16290 -0.35069 0.19624
O17 -0.02002 -0.08515 0.04306
O18 0.00102 0.00320 -0.00184
O19 0.00056 0.00792 0.00088
O20 -0.00412 -0.00392 -0.00562
O21 -0.00308 0.00076 -0.00163
O22 0.01079 -0.01080 -0.00670
O23 0.00810 0.01215 0.01063
O24 0.00129 -0.00376 0.00241
O25 -0.00162 0.00749 0.00481
O26 0.00031 0.00035 -0.00258
O27 -0.00070 0.00465 -0.00390
O28 0.00227 -0.00340 -0.00408
Na1 0.00955 -0.01064 -0.00750
Cr1 -0.00345 -0.00875 0.00304
Cr2 -0.00403 0.00015 0.00263
Cr3 -0.00704 -0.04421 -0.00854
Cr4 -0.00122 0.01173 -0.00845
Cr5 -0.05931 1.00482 0.01148
Cr6 0.00262 -0.00165 0.00437
Cr7 -0.01635 0.00807 -0.01265
Cr8 0.00443 -0.01106 -0.00301
Cu1 0.00292 0.00322 -0.00549

Cr5 moved by -0.00035 -0.00604 0.01373
Li1 0.00060 -0.00274 0.00295
Li2 -0.00188 0.00066 -0.00017
Li3 0.00189 0.00072 0.00000
Li4 0.01817 -0.00334 0.01099
Li5 -0.00622 -0.01883 0.01543
Li6 -0.00099 -0.01311 0.01602
O1 0.00302 -0.00218 0.09763
O2 -0.00258 0.00272 -0.00324
O3 -0.00142 -0.00133 -0.00008
O4 0.00034 0.00609 -0.00270
O5 0.03108 -0.01197 0.04572
O6 -0.00288 0.00489 0.00178
O7 0.00129 -0.00183 -0.01020
O8 0.00052 0.00528 0.00967
O9 0.00875 0.01803 0.01249
O10 -0.00579 -0.00297 -0.00194
O11 0.00346 -0.01560 0.00925
O12 0.00233 0.00169 -0.00347
O13 0.00558 -0.00349 0.00255
O14 -0.00038 0.00574 0.00387
O15 -0.00255 0.00143 -0.00098
O16 0.15971 -0.30746 0.26554
O17 -0.18131 -0.08520 0.37658
O18 0.00121 0.00649 -0.00320
O19 0.00281 0.00364 0.00435
O20 -0.00830 -0.00476 -0.01095
O21 -0.00022 -0.00061 -0.00726
O22 -0.00073 -0.00581 0.00674
O23 0.01376 0.01079 0.01091
O24 -0.00685 -0.00257 -0.00408
O25 0.00080 -0.00832 0.01017
O26 0.00412 -0.00014 -0.01079
O27 -0.00208 0.00615 -0.00520
O28 0.00547 -0.00459 -0.01030
Na1 -0.00072 0.00636 0.00296
Cr1 -0.00357 -0.00420 -0.00188
Cr2 -0.00032 -0.00512 0.01161
Cr3 -0.00544 -0.01646 -0.02673
Cr4 -0.00415 0.01270 0.00956
Cr5 -0.01753 0.41013 -0.84429
Cr6 0.00365 -0.00083 0.01395
Cr7 -0.00331 0.00302 -0.01858
Cr8 0.00353 -0.00635 0.00792
Cu1 -0.01288 0.02322 0.01745

Cr5 moved by 0.00035 0.00604 -0.01373
Li1 -0.00178 0.00324 0.00042
Li2 -0.00297 -0.00175 -0.00176
Li3 0.00175 -0.00247 -0.00035
Li4 -0.01747 0.00237 -0.01218
Li5 0.00601 0.01853 -0.01400
Li6 0.00179 0.01303 -0.01779
O1 -0.01753 -0.06055 -0.13916
O2 -0.00402 0.00264 -0.00365
O3 -0.00056 -0.00108 -0.00240
O4 0.00265 0.00831 -0.00141
O5 -0.01331 0.02595 -0.04678
O6 0.00110 -0.00765 -0.00978
O7 -0.00249 0.00195 0.01189
O8 0.00754 -0.01003 -0.01635
O9 0.00190 -0.00509 -0.00038
O10 -0.00092 -0.00367 -0.00002
O11 -0.00001 -0.01045 0.00529
O12 -0.00179 0.00059 0.00600
O13 0.00178 -0.00227 0.00532
O14 -0.00036 0.01253 0.00786
O15 0.00288 -0.01091 -0.00738
O16 -0.16526 0.32059 -0.27523
O17 0.18695 0.08182 -0.39288
O18 0.00124 0.00005 -0.00050
O19 -0.00762 0.00289 -0.00132
O20 0.00277 -0.00133 0.00387
O21 -0.00546 -0.00113 0.00322
O22 0.01542 -0.00127 -0.01497
O23 -0.00546 0.00902 0.00406
O24 0.00965 -0.00115 0.00315
O25 0.00093 -0.00262 0.00004
O26 -0.00515 -0.00010 0.01203
O27 0.01044 -0.01660 0.01552
O28 -0.00739 0.01231 0.01480
Na1 0.00307 -0.00379 -0.00004
Cr1 0.00042 0.00807 0.00799
Cr2 -0.00186 0.00391 -0.00577
Cr3 0.00206 0.01611 0.01528
Cr4 0.00028 -0.01060 -0.02063
Cr5 -0.01567 -0.36561 0.89933
Cr6 -0.00212 -0.00712 -0.00512
Cr7 0.00567 0.00074 0.00505
Cr8 -0.00075 0.00405 -0.01877
Cu1 0.01365 -0.02146 -0.01247

Cr6 moved by 0.01500 -0.00001 -0.00004
Li1 -0.00724 0.00597 0.00773
Li2 -0.00474 0.00200 0.00075
Li3 0.00107 0.00076 0.00009
Li4 -0.00006 -0.00332 0.00344
Li5 0.01091 0.00852 -0.00838
Li6 0.01629 0.00445 0.00508
O1 -0.00869 -0.02961 -0.01866
O2 0.00025 0.00176 -0.00161
O3 0.00010 -0.00149 -0.00266
O4 0.06984 0.04780 -0.02520
O5 0.01153 0.00681 -0.00006
O6 -0.00168 -0.00256 -0.00314
O7 -0.00160 0.00173 0.00254
O8 0.00089 -0.00179 0.00330
O9 0.00274 0.00144 0.00182
O10 0.18536 -0.09485 0.04143
O11 0.00494 -0.01155 0.00750
O12 0.00323 -0.00227 0.00189
O13 0.00725 -0.00444 0.00475
O14 -0.00746 0.00036 -0.00036
O15 0.00175 -0.00725 -0.00805
O16 -0.01111 0.01859 -0.01126
O17 -0.00806 -0.00085 0.00327
O18 -0.00213 0.00260 -0.00035
O19 -0.00405 0.00370 0.00084
O20 0.15334 0.14472 0.12309
O21 0.22881 -0.02366 -0.24909
O22 0.00746 -0.00342 -0.00449
O23 0.00501 0.01092 0.00933
O24 -0.00734 -0.00049 -0.00240
O25 0.00128 -0.00518 0.00535
O26 -0.02664 -0.00103 0.01733
O27 -0.01261 0.00446 -0.00644
O28 0.00146 -0.00602 0.00086
Na1 0.00239 -0.00582 -0.00641
Cr1 -0.00428 0.00576 0.00518
Cr2 0.00803 -0.00220 0.00129
Cr3 0.00240 0.00256 -0.00699
Cr4 -0.00375 0.00981 -0.00435
Cr5 -0.00036 0.00893 0.02049
Cr6 -0.74534 -0.10401 0.08721
Cr7 -0.00265 0.00060 -0.01047
Cr8 0.12959 0.02075 0.01249
Cu1 0.00387 -0.00322 0.00332

Cr6 moved by -0.01500 0.00001 0.00004
Li1 0.00625 -0.00551 -0.00456
Li2 0.00000 -0.00308 -0.00255
Li3 0.00269 -0.00241 -0.00067
Li4 0.00034 0.00238 -0.00473
Li5 -0.01104 -0.00845 0.00948
Li6 -0.01554 -0.00489 -0.00630
O1 -0.00726 -0.03271 -0.02107
O2 -0.00685 0.00356 -0.00531
O3 -0.00214 -0.00092 0.00026
O4 -0.06778 -0.03096 0.01935
O5 0.00651 0.00731 -0.00068
O6 -0.00019 -0.00020 -0.00486
O7 0.00044 -0.00158 -0.00083
O8 0.00723 -0.00324 -0.01009
O9 0.00797 0.01185 0.01051
O10 -0.21288 0.09731 -0.05022
O11 -0.00155 -0.01483 0.00725
O12 -0.00274 0.00456 0.00059
O13 0.00006 -0.00135 0.00295
O14 0.00684 0.01759 0.01190
O15 -0.00139 -0.00220 -0.00027
O16 -0.00921 0.01772 -0.01012
O17 -0.00473 -0.00373 0.00850
O18 0.00464 0.00394 -0.00340
O19 -0.00061 0.00277 0.00225
O20 -0.16014 -0.14397 -0.12610
O21 -0.23028 0.02166 0.22987
O22 0.00750 -0.00357 -0.00405
O23 0.00350 0.00920 0.00597
O24 0.01041 -0.00319 0.00151
O25 0.00050 -0.00593 0.00486
O26 0.02511 0.00063 -0.01589
O27 0.02107 -0.01507 0.01701
O28 -0.00357 0.01388 0.00397
Na1 -0.00020 0.00851 0.00946
Cr1 0.00111 -0.00189 0.00086
Cr2 -0.01033 0.00107 0.00455
Cr3 -0.00608 -0.00287 -0.00463
Cr4 -0.00018 -0.00798 -0.00670
Cr5 0.00280 0.01249 0.01589
Cr6 0.76725 0.07815 -0.05808
Cr7 0.00366 0.00353 -0.00353
Cr8 -0.12791 -0.02290 -0.02413
Cu1 -0.00328 0.00532 0.00180

Cr6 moved by -0.00013 0.01500 0.00000
Li1 -0.00477 0.01217 0.01144
Li2 -0.00089 -0.00008 0.00022
Li3 0.01335 0.01706 -0.01080
Li4 0.00019 0.00065 -0.00217
Li5 -0.00053 -0.00275 -0.00058
Li6 0.01306 0.00217 0.00547
O1 -0.00791 -0.03157 -0.02029
O2 -0.00461 0.00351 -0.00544
O3 -0.00211 -0.00350 0.00109
O4 0.02460 0.49846 -0.20678
O5 0.01194 0.00830 0.00189
O6 -0.00714 -0.00643 -0.00719
O7 0.00045 -0.00088 -0.00048
O8 0.00548 -0.00260 -0.00568
O9 0.00144 -0.00159 -0.00002
O10 -0.07047 0.08258 -0.01675
O11 0.00431 -0.00499 -0.00009
O12 0.00086 -0.00891 0.00085
O13 0.00931 -0.01652 0.00620
O14 -0.00176 0.01628 0.00872
O15 -0.00023 -0.00294 -0.00220
O16 -0.01004 0.01849 -0.01063
O17 -0.00657 0.00021 0.00140
O18 -0.00097 -0.00387 0.00129
O19 -0.00442 0.00306 0.00120
O20 0.15811 0.30856 0.21673
O21 -0.02519 0.09183 0.03929
O22 0.00725 -0.00319 -0.00393
O23 0.00128 0.01650 0.01688
O24 0.00514 -0.00669 -0.00152
O25 0.00220 -0.01009 0.00921
O26 0.00414 0.00374 -0.00338
O27 0.00782 -0.00835 0.00816
O28 0.00003 -0.01205 -0.00010
Na1 -0.00217 0.00464 0.00867
Cr1 0.00158 -0.00009 0.00183
Cr2 -0.00260 0.01068 0.00417
Cr3 0.00043 0.00839 -0.00433
Cr4 -0.01075 0.03947 -0.00177
Cr5 -0.00267 0.00847 0.02050
Cr6 -0.08636 -1.00317 -0.03840
Cr7 -0.00073 -0.01356 -0.01192
Cr8 -0.01953 -0.01192 -0.01226
Cu1 -0.00055 0.00049 0.00151

Cr6 moved by 0.00013 -0.01500 0.00000
Li1 0.00359 -0.01149 -0.00783
Li2 -0.00398 -0.00088 -0.00202
Li3 -0.01002 -0.01918 0.01068
Li4 0.00006 -0.00170 0.00098
Li5 0.00056 0.00257 0.00182
Li6 -0.01204 -0.00280 -0.00671
O1 -0.00806 -0.03077 -0.01944
O2 -0.00199 0.00181 -0.00153
O3 0.00017 0.00114 -0.00373
O4 -0.02494 -0.51998 0.22507
O5 0.00598 0.00580 -0.00267
O6 0.00544 0.00374 -0.00071
O7 -0.00161 0.00108 0.00222
O8 0.00268 -0.00243 -0.00133
O9 0.00912 0.01470 0.01213
O10 0.06021 -0.08952 0.01438
O11 -0.00080 -0.02132 0.01477
O12 -0.00040 0.01119 0.00192
O13 -0.00199 0.01096 0.00168
O14 0.00115 0.00157 0.00277
O15 0.00061 -0.00661 -0.00627
O16 -0.01029 0.01784 -0.01076
O17 -0.00627 -0.00480 0.01044
O18 0.00340 0.01050 -0.00502
O19 -0.00024 0.00342 0.00188
O20 -0.15365 -0.30373 -0.20807
O21 0.01952 -0.09402 -0.04211
O22 0.00773 -0.00380 -0.00464
O23 0.00735 0.00351 -0.00180
O24 -0.00270 0.00303 0.00057
O25 -0.00043 -0.00095 0.00095
O26 -0.00514 -0.00401 0.00462
O27 0.00068 -0.00212 0.00233
O28 -0.00227 0.01981 0.00512
Na1 0.00451 -0.00173 -0.00560
Cr1 -0.00485 0.00401 0.00450
Cr2 0.00061 -0.01206 0.00161
Cr3 -0.00409 -0.00858 -0.00702
Cr4 0.00732 -0.03763 -0.00961
Cr5 0.00526 0.01299 0.01587
Cr6 0.08426 1.02087 0.00738
Cr7 0.00173 0.01778 -0.00189
Cr8 0.02265 0.01019 0.00155
Cu1 0.00116 0.00160 0.00352

Cr6 moved by -0.00035 -0.00604 0.01373
Li1 -0.00238 0.00815 0.00518
Li2 -0.00259 0.00286 0.00081
Li3 -0.00767 -0.01822 0.00847
Li4 0.00041 -0.00368 0.00255
Li5 -0.00814 -0.01152 0.01481
Li6 0.00816 0.00159 0.00181
O1 -0.00772 -0.03476 -0.02247
O2 -0.00649 0.00418 -0.00896
O3 0.00183 0.00066 -0.00746
O4 -0.02531 -0.41357 0.27887
O5 0.00206 0.00676 -0.00542
O6 0.00414 0.00170 -0.00152
O7 -0.00199 0.00103 0.00290
O8 0.00845 -0.00357 -0.01448
O9 0.00289 0.00254 0.00312
O10 0.06001 -0.05831 0.06087
O11 0.00481 -0.01130 0.00030
O12 -0.00350 0.00400 0.01263
O13 0.00205 -0.00072 0.00722
O14 0.00151 0.00450 0.00463
O15 -0.00052 -0.00630 -0.00788
O16 -0.01079 0.02136 -0.01360
O17 -0.00640 -0.00196 0.00323
O18 0.00007 0.00343 -0.00100
O19 -0.00483 0.00298 0.00026
O20 0.05263 0.06097 0.16043
O21 -0.22313 0.00186 0.36323
O22 0.00983 -0.00449 -0.01046
O23 0.00882 0.00767 0.00072
O24 0.00185 0.00049 0.00248
O25 0.00007 -0.00085 0.00182
O26 -0.00860 -0.00168 0.01369
O27 0.01011 -0.00282 0.00493
O28 -0.00197 0.02407 0.00977
Na1 -0.00060 0.01049 0.00991
Cr1 -0.00026 0.00133 0.01415
Cr2 -0.00131 -0.00362 -0.00246
Cr3 -0.00242 0.00007 0.00531
Cr4 0.00469 -0.02202 -0.02699
Cr5 0.00679 0.01195 0.02691
Cr6 0.11285 0.40253 -0.90686
Cr7 -0.00302 0.00209 0.01437
Cr8 0.02473 0.01041 -0.00835
Cu1 0.00085 -0.00028 0.00255

Cr6 moved by 0.00035 0.00604 -0.01373
Li1 0.00136 -0.00779 -0.00207
Li2 -0.00225 -0.00386 -0.00255
Li3 0.01112 0.01616 -0.00882
Li4 -0.00018 0.00267 -0.00372
Li5 0.00847 0.01190 -0.01388
Li6 -0.00763 -0.00220 -0.00330
O1 -0.00825 -0.02754 -0.01724
O2 0.00000 0.00112 0.00212
O3 -0.00384 -0.00302 0.00497
O4 0.02620 0.39729 -0.27150
O5 0.01585 0.00732 0.00459
O6 -0.00587 -0.00439 -0.00638
O7 0.00083 -0.00086 -0.00119
O8 -0.00049 -0.00140 0.00799
O9 0.00785 0.01093 0.00932
O10 -0.07070 0.05179 -0.06332
O11 -0.00134 -0.01515 0.01443
O12 0.00405 -0.00160 -0.01015
O13 0.00528 -0.00498 0.00054
O14 -0.00221 0.01327 0.00675
O15 0.00096 -0.00318 -0.00051
O16 -0.00954 0.01494 -0.00779
O17 -0.00642 -0.00271 0.00868
O18 0.00245 0.00334 -0.00282
O19 0.00026 0.00350 0.00285
O20 -0.05605 -0.06450 -0.16670
O21 0.23425 -0.00928 -0.38684
O22 0.00516 -0.00251 0.00187
O23 -0.00018 0.01235 0.01438
O24 0.00086 -0.00418 -0.00344
O25 0.00169 -0.01022 0.00837
O26 0.00765 0.00134 -0.01258
O27 -0.00193 -0.00765 0.00541
O28 -0.00021 -0.01672 -0.00507
Na1 0.00294 -0.00802 -0.00698
Cr1 -0.00311 0.00258 -0.00809
Cr2 -0.00083 0.00221 0.00830
Cr3 -0.00125 -0.00050 -0.01708
Cr4 -0.00845 0.02404 0.01611
Cr5 -0.00417 0.00954 0.00942
Cr6 -0.12469 -0.37646 0.92355
Cr7 0.00392 0.00218 -0.02804
Cr8 -0.02130 -0.01215 -0.00208
Cu1 -0.00027 0.00239 0.00249

Cr7 moved by 0.01500 -0.00001 -0.00004
Li1 -0.00189 0.00151 0.00153
Li2 -0.00124 -0.00884 -0.01070
Li3 -0.00346 0.00293 0.00457
Li4 0.01033 0.00736 -0.00775
Li5 -0.00015 -0.00293 0.00512
Li6 0.00374 0.00241 -0.00282
O1 -0.01911 -0.04243 -0.02651
O2 -0.00035 0.00274 -0.00351
O3 0.00134 -0.00429 -0.00012
O4 0.00410 0.00854 -0.00178
O5 0.20777 -0.06409 0.04636
O6 -0.00206 -0.00451 -0.00704
O7 -0.00381 0.00038 0.00580
O8 0.00295 -0.00067 -0.00037
O9 0.00438 0.00350 0.00604
O10 -0.00064 -0.00366 -0.00025
O11 0.06645 -0.01550 0.01027
O12 0.00107 0.00097 0.00037
O13 0.00805 -0.00338 0.00678
O14 -0.00122 0.01080 0.00686
O15 0.00223 -0.01124 -0.00462
O16 -0.02531 0.02791 -0.02101
O17 -0.03233 -0.01036 0.02712
O18 0.00047 0.00199 -0.00125
O19 -0.01127 0.00354 -0.00017
O20 -0.00079 -0.00256 -0.00097
O21 -0.00285 -0.00088 -0.00236
O22 0.21081 -0.03379 -0.22288
O23 0.14080 0.14735 0.09960
O24 -0.00098 -0.00150 -0.00173
O25 -0.00007 -0.00226 0.00434
O26 -0.00200 -0.00012 -0.00023
O27 0.00282 -0.00438 0.00404
O28 0.00055 0.00062 -0.00212
Na1 -0.00025 0.00402 0.00423
Cr1 -0.00054 0.00763 0.00313
Cr2 0.00286 0.00125 0.00211
Cr3 0.00672 -0.00104 -0.00676
Cr4 -0.00476 0.00563 -0.00314
Cr5 0.14588 0.02950 0.02555
Cr6 -0.00235 -0.00513 0.00005
Cr7 -0.72223 -0.05075 0.05516
Cr8 0.00024 -0.00342 -0.00433
Cu1 0.01610 0.00711 0.01337

Cr7 moved by -0.01500 0.00001 0.00004
Li1 0.00061 -0.00115 0.00189
Li2 -0.00343 0.00776 0.00886
Li3 0.00703 -0.00462 -0.00485
Li4 -0.00991 -0.00834 0.00655
Li5 0.00017 0.00296 -0.00393
Li6 -0.00297 -0.00293 0.00145
O1 0.00307 -0.01973 -0.01309
O2 -0.00622 0.00265 -0.00333
O3 -0.00332 0.00186 -0.00223
O4 -0.00107 0.00579 -0.00229
O5 -0.16700 0.07104 -0.04052
O6 0.00019 0.00178 -0.00097
O7 0.00256 -0.00019 -0.00395
O8 0.00514 -0.00433 -0.00639
O9 0.00635 0.00979 0.00627
O10 -0.00616 -0.00297 -0.00176
O11 -0.06089 -0.01344 0.00653
O12 -0.00052 0.00134 0.00211
O13 -0.00067 -0.00237 0.00104
O14 0.00045 0.00732 0.00475
O15 -0.00185 0.00179 -0.00374
O16 0.00511 0.00822 -0.00026
O17 0.02025 0.00573 -0.01580
O18 0.00201 0.00469 -0.00257
O19 0.00629 0.00292 0.00320
O20 -0.00483 -0.00362 -0.00634
O21 -0.00279 -0.00089 -0.00175
O22 -0.19828 0.02760 0.22779
O23 -0.13123 -0.13407 -0.08794
O24 0.00396 -0.00217 0.00083
O25 0.00179 -0.00880 0.00585
O26 0.00110 -0.00011 0.00107
O27 0.00569 -0.00633 0.00656
O28 -0.00266 0.00733 0.00690
Na1 0.00248 -0.00127 -0.00114
Cr1 -0.00248 -0.00378 0.00284
Cr2 -0.00506 -0.00250 0.00370
Cr3 -0.01021 0.00065 -0.00480
Cr4 0.00085 -0.00388 -0.00800
Cr5 -0.14257 -0.00787 0.01157
Cr6 0.00396 -0.00265 0.00900
Cr7 0.69769 0.07052 -0.08849
Cr8 0.00247 0.00134 -0.00641
Cu1 -0.01508 -0.00508 -0.00821

Cr7 moved by -0.00013 0.01500 0.00000
Li1 0.01212 0.01720 -0.00874
Li2 -0.00532 0.00187 0.00463
Li3 -0.00235 0.01092 0.00949
Li4 0.00035 -0.00343 -0.00294
Li5 0.00002 0.00121 -0.00103
Li6 -0.00281 -0.00120 -0.00200
O1 -0.00619 -0.02475 -0.01712
O2 0.00291 -0.01372 -0.00080
O3 -0.00045 -0.01129 -0.00155
O4 0.00467 0.01579 -0.00934
O5 -0.03434 0.07044 -0.01133
O6 -0.00451 -0.00627 -0.00860
O7 0.00091 0.00018 -0.00158
O8 0.00515 -0.00347 -0.00505
O9 -0.00044 0.00026 0.00278
O10 -0.00027 -0.00194 0.00225
O11 -0.01335 0.47648 -0.24941
O12 -0.00098 -0.00130 0.00379
O13 0.00212 -0.00184 0.00133
O14 -0.00045 0.00845 0.00528
O15 0.00041 -0.02192 -0.00703
O16 -0.00817 0.01605 -0.00810
O17 -0.00290 0.00415 -0.00034
O18 0.00195 -0.00180 0.00236
O19 0.00140 -0.00094 0.00104
O20 -0.00485 0.00341 0.00643
O21 -0.00300 -0.00056 -0.00144
O22 -0.02523 0.09113 0.05117
O23 0.13774 0.31733 0.17514
O24 -0.00090 -0.00192 -0.00075
O25 -0.00023 -0.00861 0.00625
O26 -0.00159 0.00191 -0.00307
O27 0.00442 -0.00509 0.00544
O28 -0.00153 0.00572 0.00429
Na1 0.00281 0.00201 0.00301
Cr1 -0.00880 0.04271 0.00559
Cr2 0.00041 0.00529 0.00345
Cr3 -0.00328 0.00945 -0.00328
Cr4 0.00176 -0.00097 -0.00681
Cr5 -0.02207 0.00411 0.01614
Cr6 -0.00064 -0.01957 -0.00250
Cr7 -0.04914 -0.97606 0.02802
Cr8 -0.00219 -0.00287 -0.00533
Cu1 0.02685 0.00342 0.02027

Cr7 moved by 0.00013 -0.01500 0.00000
Li1 -0.01292 -0.01643 0.01176
Li2 0.00045 -0.00323 -0.00661
Li3 0.00609 -0.01285 -0.01025
Li4 -0.00009 0.00275 0.00157
Li5 0.00002 -0.00105 0.00212
Li6 0.00357 0.00056 0.00072
O1 -0.00989 -0.03734 -0.02254
O2 -0.00941 0.01882 -0.00627
O3 -0.00153 0.00892 -0.00108
O4 -0.00176 -0.00154 0.00536
O5 0.05500 -0.05590 0.01060
O6 0.00283 0.00366 0.00079
O7 -0.00220 0.00001 0.00367
O8 0.00293 -0.00157 -0.00179
O9 0.01102 0.01301 0.00948
O10 -0.00642 -0.00468 -0.00423
O11 0.01601 -0.47244 0.24005
O12 0.00141 0.00355 -0.00105
O13 0.00528 -0.00389 0.00656
O14 -0.00029 0.00969 0.00632
O15 0.00008 0.01258 -0.00156
O16 -0.01220 0.01995 -0.01313
O17 -0.00967 -0.00869 0.01155
O18 0.00055 0.00837 -0.00608
O19 -0.00571 0.00739 0.00210
O20 -0.00095 -0.00947 -0.01358
O21 -0.00269 -0.00121 -0.00262
O22 0.03951 -0.09833 -0.06032
O23 -0.14083 -0.31284 -0.17601
O24 0.00380 -0.00176 -0.00013
O25 0.00198 -0.00257 0.00399
O26 0.00073 -0.00210 0.00384
O27 0.00412 -0.00566 0.00518
O28 -0.00062 0.00230 0.00063
Na1 -0.00048 0.00061 0.00005
Cr1 0.00524 -0.03881 0.00062
Cr2 -0.00261 -0.00663 0.00206
Cr3 -0.00055 -0.00967 -0.00826
Cr4 -0.00553 0.00270 -0.00464
Cr5 0.02374 0.01701 0.02039
Cr6 0.00228 0.01177 0.01139
Cr7 0.06112 0.96540 -0.00025
Cr8 0.00477 0.00076 -0.00539
Cu1 -0.02619 -0.00121 -0.01505

Cr7 moved by -0.00035 -0.00604 0.01373
Li1 -0.01196 -0.01773 0.01007
Li2 -0.00376 0.01131 0.01391
Li3 0.00113 0.00521 0.00212
Li4 -0.00978 -0.01323 0.01381
Li5 0.00040 -0.00320 0.00361
Li6 0.00271 -0.00024 -0.00076
O1 -0.00546 -0.03436 -0.01998
O2 -0.00491 0.00173 0.00157
O3 -0.00487 0.00214 0.01014
O4 0.00411 0.00714 -0.00679
O5 0.06146 -0.03098 0.05602
O6 -0.00301 -0.00335 -0.00556
O7 0.00446 -0.00106 -0.01118
O8 0.00256 -0.00136 -0.00095
O9 0.01043 0.01140 0.00937
O10 -0.01254 -0.00374 -0.00712
O11 0.01149 -0.41029 0.31937
O12 0.00338 0.00329 -0.00526
O13 -0.00079 -0.00104 -0.00319
O14 0.00042 0.00495 0.00266
O15 0.00068 0.01472 0.00323
O16 -0.00324 0.01888 -0.01034
O17 -0.01531 -0.00678 0.02049
O18 0.00070 0.00929 -0.00575
O19 -0.00055 0.00594 0.00435
O20 0.00125 -0.00665 -0.01203
O21 0.00012 -0.00134 -0.00869
O22 -0.20588 0.01699 0.36994
O23 0.02795 0.03990 0.12857
O24 -0.00031 -0.00261 -0.00128
O25 0.00018 -0.00500 0.00509
O26 0.00002 -0.00117 -0.00037
O27 0.00347 -0.00230 0.00258
O28 -0.00155 0.00322 -0.00039
Na1 0.00125 0.00443 0.00301
Cr1 0.00121 -0.01851 -0.01962
Cr2 -0.00280 -0.00232 0.01399
Cr3 -0.00265 -0.00409 -0.01133
Cr4 -0.00019 -0.00042 0.00554
Cr5 0.02066 0.01832 0.00971
Cr6 -0.00161 -0.00224 0.02633
Cr7 0.11289 0.38800 -0.91302
Cr8 0.00743 0.00120 0.00327
Cu1 0.01080 0.00593 0.00487

Cr7 moved by 0.00035 0.00604 -0.01373
Li1 0.01119 0.01863 -0.00691
Li2 -0.00109 -0.01208 -0.01547
Li3 0.00245 -0.00685 -0.00242
Li4 0.00970 0.01192 -0.01480
Li5 -0.00034 0.00331 -0.00252
Li6 -0.00197 -0.00034 -0.00052
O1 -0.01044 -0.02765 -0.01955
O2 -0.00167 0.00347 -0.00848
O3 0.00283 -0.00468 -0.01254
O4 -0.00117 0.00727 0.00274
O5 -0.04067 0.04547 -0.05666
O6 0.00115 0.00042 -0.00257
O7 -0.00545 0.00121 0.01252
O8 0.00551 -0.00366 -0.00581
O9 0.00014 0.00177 0.00282
O10 0.00598 -0.00284 0.00528
O11 -0.00914 0.41727 -0.32111
O12 -0.00290 -0.00106 0.00789
O13 0.00799 -0.00463 0.01078
O14 -0.00115 0.01312 0.00890
O15 -0.00023 -0.02365 -0.01147
O16 -0.01677 0.01711 -0.01077
O17 0.00257 0.00229 -0.00892
O18 0.00180 -0.00277 0.00209
O19 -0.00391 0.00052 -0.00121
O20 -0.00708 0.00062 0.00499
O21 -0.00582 -0.00042 0.00467
O22 0.20551 -0.01721 -0.35923
O23 -0.02094 -0.02061 -0.11371
O24 0.00295 -0.00108 0.00033
O25 0.00154 -0.00624 0.00516
O26 -0.00090 0.00092 0.00119
O27 0.00507 -0.00839 0.00801
O28 -0.00063 0.00473 0.00523
Na1 0.00107 -0.00175 0.00002
Cr1 -0.00456 0.02227 0.02543
Cr2 0.00063 0.00119 -0.00800
Cr3 -0.00110 0.00402 -0.00030
Cr4 -0.00334 0.00214 -0.01666
Cr5 -0.01897 0.00306 0.02641
Cr6 0.00330 -0.00569 -0.01770
Cr7 -0.09651 -0.42401 0.89629
Cr8 -0.00499 -0.00336 -0.01403
Cu1 -0.00963 -0.00378 0.00059

Cr8 moved by 0.01500 -0.00001 -0.00004
Li1 -0.00106 0.00413 0.00679
Li2 -0.00332 -0.00221 -0.00138
Li3 -0.00129 -0.00454 0.00288
Li4 -0.00745 -0.00473 0.00435
Li5 0.01593 -0.00208 0.00446
Li6 0.01082 -0.00574 -0.00663
O1 -0.00808 -0.02944 -0.01872
O2 -0.00200 0.00177 -0.00119
O3 -0.00085 -0.00113 -0.00196
O4 -0.00520 0.01967 -0.00984
O5 0.00513 0.00666 -0.00166
O6 0.00303 0.00135 -0.00208
O7 0.00150 0.00381 0.00209
O8 0.00280 -0.00307 -0.00533
O9 0.00307 0.00366 0.00332
O10 0.21827 0.09813 0.04252
O11 0.00341 -0.00901 0.00190
O12 -0.00141 -0.00048 0.00435
O13 0.00311 -0.00062 0.00413
O14 0.06561 -0.01111 -0.00373
O15 0.00268 -0.00460 -0.00146
O16 -0.01194 0.02138 -0.01396
O17 -0.00784 -0.00318 0.00758
O18 0.00233 0.00948 -0.00240
O19 0.00261 0.00350 0.00293
O20 -0.01931 -0.01626 -0.01907
O21 -0.03460 0.00372 0.02276
O22 0.00834 -0.00357 -0.00519
O23 0.00782 0.00917 0.00822
O24 -0.00759 -0.00286 -0.00181
O25 0.00162 -0.00388 0.00461
O26 0.17354 0.03082 -0.17968
O27 0.17496 -0.17372 0.12606
O28 -0.00436 0.00164 0.00298
Na1 0.00611 0.00027 0.00035
Cr1 -0.00537 0.00105 -0.00239
Cr2 -0.00139 -0.00935 0.00169
Cr3 -0.00358 0.00188 -0.00229
Cr4 0.00746 0.00366 -0.00754
Cr5 0.00508 0.00766 0.01926
Cr6 0.12999 -0.02392 0.02455
Cr7 -0.00065 -0.00143 -0.00169
Cr8 -0.72555 0.07137 0.00611
Cu1 -0.00241 0.01213 -0.01394

Cr8 moved by -0.01500 0.00001 0.00004
Li1 -0.00004 -0.00354 -0.00344
Li2 -0.00159 0.00136 -0.00028
Li3 0.00491 0.00270 -0.00330
Li4 0.00764 0.00370 -0.00548
Li5 -0.01592 0.00224 -0.00342
Li6 -0.00990 0.00516 0.00535
O1 -0.00789 -0.03289 -0.02102
O2 -0.00449 0.00359 -0.00579
O3 -0.00114 -0.00126 -0.00057
O4 0.00796 -0.00541 0.00577
O5 0.01283 0.00744 0.00088
O6 -0.00480 -0.00412 -0.00580
O7 -0.00269 -0.00359 -0.00021
O8 0.00527 -0.00194 -0.00143
O9 0.00757 0.00959 0.00895
O10 -0.20309 -0.09526 -0.03824
O11 0.00008 -0.01732 0.01276
O12 0.00189 0.00273 -0.00173
O13 0.00428 -0.00511 0.00366
O14 -0.06504 0.03164 0.01711
O15 -0.00223 -0.00488 -0.00690
O16 -0.00840 0.01491 -0.00744
O17 -0.00499 -0.00145 0.00424
O18 0.00013 -0.00291 -0.00134
O19 -0.00737 0.00299 0.00011
O20 0.01361 0.01017 0.01182
O21 0.02979 -0.00551 -0.02736
O22 0.00666 -0.00344 -0.00346
O23 0.00084 0.01092 0.00708
O24 0.01025 -0.00084 0.00086
O25 0.00015 -0.00720 0.00560
O26 -0.17646 -0.03214 0.19215
O27 -0.16598 0.17152 -0.12012
O28 0.00220 0.00620 0.00185
Na1 -0.00381 0.00239 0.00266
Cr1 0.00209 0.00279 0.00863
Cr2 -0.00065 0.00817 0.00392
Cr3 0.00001 -0.00219 -0.00927
Cr4 -0.01112 -0.00180 -0.00368
Cr5 -0.00255 0.01377 0.01715
Cr6 -0.12749 0.01606 -0.01469
Cr7 0.00155 0.00555 -0.01209
Cr8 0.70483 -0.09310 -0.03213
Cu1 0.00310 -0.00971 0.01865

Cr8 moved by -0.00013 0.01500 0.00000
Li1 -0.00062 0.00195 0.00362
Li2 -0.01312 0.01705 0.00957
Li3 0.00016 -0.00087 -0.00098
Li4 0.00507 0.01243 -0.01248
Li5 -0.01329 0.00215 -0.00725
Li6 0.00127 -0.00342 0.00151
O1 -0.00987 -0.03780 -0.02506
O2 -0.00135 0.00899 -0.01276
O3 -0.00046 -0.00097 -0.00219
O4 0.00310 0.01621 -0.00535
O5 0.01042 0.00694 -0.00028
O6 -0.00697 -0.01210 -0.00305
O7 -0.00083 -0.01045 0.00146
O8 0.00377 0.00009 0.00131
O9 0.00497 0.00599 0.00521
O10 0.06031 0.08030 0.01035
O11 0.00206 -0.01157 0.00528
O12 -0.00121 0.00000 0.00303
O13 0.00950 -0.00868 0.00766
O14 -0.00963 0.45950 0.23184
O15 -0.00259 0.00430 0.00311
O16 -0.00585 0.00946 -0.00235
O17 -0.00738 -0.00314 0.00720
O18 0.00101 -0.01306 0.00085
O19 -0.00457 0.00460 -0.00153
O20 -0.00675 -0.00740 -0.00773
O21 -0.00701 0.00455 0.00218
O22 0.00813 -0.00559 -0.00567
O23 0.00576 0.01073 0.00924
O24 -0.00157 -0.00685 0.00068
O25 0.00095 -0.00423 0.00425
O26 0.03035 0.09513 -0.05338
O27 -0.18219 0.34291 -0.20313
O28 0.00178 -0.00357 -0.00115
Na1 0.00645 0.00083 0.00358
Cr1 -0.00198 -0.01329 0.00967
Cr2 0.00441 0.03769 -0.00187
Cr3 0.00233 -0.00286 -0.00652
Cr4 -0.00140 0.01230 -0.00748
Cr5 -0.00052 0.02075 0.01671
Cr6 0.02123 -0.01444 0.01232
Cr7 -0.00187 0.00030 -0.00547
Cr8 0.09443 -0.99870 0.02425
Cu1 0.00360 0.00384 -0.00917

Cr8 moved by 0.00013 -0.01500 0.00000
Li1 -0.00044 -0.00151 -0.00039
Li2 0.00861 -0.01840 -0.01164
Li3 0.00360 -0.00081 0.00052
Li4 -0.00468 -0.01322 0.01090
Li5 0.01299 -0.00219 0.00829
Li6 -0.00054 0.00265 -0.00293
O1 -0.00606 -0.02442 -0.01458
O2 -0.00528 -0.00376 0.00599
O3 -0.00158 -0.00143 -0.00026
O4 -0.00028 -0.00226 0.00143
O5 0.00758 0.00717 -0.00047
O6 0.00520 0.00958 -0.00504
O7 -0.00026 0.01062 0.00002
O8 0.00434 -0.00510 -0.00807
O9 0.00573 0.00733 0.00711
O10 -0.06377 -0.08700 -0.01203
O11 0.00138 -0.01487 0.00958
O12 0.00172 0.00230 -0.00052
O13 -0.00228 0.00301 0.00004
O14 0.01005 -0.47141 -0.24367
O15 0.00291 -0.01373 -0.01145
O16 -0.01437 0.02672 -0.01886
O17 -0.00550 -0.00148 0.00491
O18 0.00157 0.01947 -0.00472
O19 -0.00005 0.00185 0.00464
O20 0.00112 0.00160 0.00070
O21 0.00162 -0.00631 -0.00669
O22 0.00678 -0.00138 -0.00277
O23 0.00281 0.00935 0.00608
O24 0.00461 0.00322 -0.00159
O25 0.00087 -0.00692 0.00600
O26 -0.03211 -0.09546 0.05474
O27 0.17766 -0.33872 0.19752
O28 -0.00384 0.01159 0.00599
Na1 -0.00424 0.00195 -0.00049
Cr1 -0.00128 0.01727 -0.00361
Cr2 -0.00686 -0.03902 0.00785
Cr3 -0.00604 0.00258 -0.00511
Cr4 -0.00245 -0.01063 -0.00362
Cr5 0.00300 0.00074 0.01939
Cr6 -0.02028 0.00697 -0.00354
Cr7 0.00286 0.00391 -0.00864
Cr8 -0.08173 1.01140 0.00522
Cu1 -0.00310 -0.00127 0.01376

Cr8 moved by -0.00035 -0.00604 0.01373
Li1 -0.00036 0.00230 0.00308
Li2 -0.00351 0.00434 -0.00001
Li3 0.00297 -0.00427 0.00236
Li4 -0.00468 -0.01852 0.01169
Li5 0.01626 -0.00343 0.00926
Li6 -0.00865 0.01272 0.00991
O1 -0.00830 -0.03347 -0.02117
O2 -0.00117 0.00103 -0.00402
O3 0.00141 -0.00031 -0.00776
O4 0.00137 0.00589 -0.00045
O5 0.00660 0.00757 -0.00140
O6 0.00266 0.00664 -0.00075
O7 -0.00474 0.00391 0.01267
O8 0.00511 -0.00450 -0.01179
O9 0.00482 0.00389 0.00453
O10 0.01017 -0.01943 0.04548
O11 0.00060 -0.01317 0.00552
O12 -0.00026 0.00111 0.00182
O13 0.00422 -0.00301 0.00463
O14 -0.00312 0.04074 0.12774
O15 0.00612 -0.01274 -0.01718
O16 -0.01561 0.02848 -0.02022
O17 -0.00231 0.00054 -0.00508
O18 0.00262 0.00126 0.00134
O19 -0.01017 0.00231 -0.00230
O20 0.00485 -0.00261 -0.00109
O21 -0.01003 -0.00240 0.00956
O22 0.00946 -0.00352 -0.00878
O23 0.00192 0.00983 0.00218
O24 0.00592 -0.00118 0.00105
O25 -0.00245 -0.00718 0.00475
O26 -0.21063 -0.09252 0.37858
O27 0.18069 -0.30477 0.28236
O28 -0.00431 0.00948 0.00587
Na1 0.00227 0.00322 0.00088
Cr1 -0.00421 0.01336 0.02102
Cr2 -0.00264 -0.00813 -0.01294
Cr3 0.00119 0.00190 0.00349
Cr4 -0.00409 -0.00581 -0.00997
Cr5 0.00277 0.00483 0.03123
Cr6 0.00502 -0.00492 -0.00495
Cr7 0.00245 0.00300 0.00098
Cr8 0.01993 0.40105 -0.88773
Cu1 -0.00016 -0.02352 0.03561

Cr8 moved by 0.00035 0.00604 -0.01373
Li1 -0.00070 -0.00185 0.00006
Li2 -0.00146 -0.00514 -0.00158
Li3 0.00080 0.00254 -0.00292
Li4 0.00515 0.01787 -0.01310
Li5 -0.01662 0.00347 -0.00804
Li6 0.00913 -0.01306 -0.01118
O1 -0.00769 -0.02906 -0.01874
O2 -0.00543 0.00441 -0.00308
O3 -0.00345 -0.00209 0.00536
O4 0.00152 0.00795 -0.00329
O5 0.01145 0.00654 0.00065
O6 -0.00441 -0.00924 -0.00717
O7 0.00355 -0.00401 -0.01088
O8 0.00304 -0.00048 0.00502
O9 0.00590 0.00947 0.00784
O10 -0.01659 0.01289 -0.04702
O11 0.00279 -0.01329 0.00932
O12 0.00077 0.00119 0.00075
O13 0.00315 -0.00279 0.00312
O14 0.00090 -0.02306 -0.11511
O15 -0.00595 0.00348 0.00918
O16 -0.00460 0.00764 -0.00098
O17 -0.01035 -0.00516 0.01657
O18 -0.00011 0.00530 -0.00514
O19 0.00547 0.00418 0.00537
O20 -0.01018 -0.00322 -0.00578
O21 0.00473 0.00067 -0.01402
O22 0.00553 -0.00351 0.00014
O23 0.00658 0.01026 0.01302
O24 -0.00285 -0.00258 -0.00190
O25 0.00414 -0.00398 0.00551
O26 0.18991 0.08859 -0.35055
O27 -0.18894 0.31645 -0.28445
O28 0.00224 -0.00146 -0.00105
Na1 0.00006 -0.00045 0.00234
Cr1 0.00110 -0.00991 -0.01499
Cr2 0.00024 0.00700 0.01855
Cr3 -0.00484 -0.00225 -0.01514
Cr4 0.00017 0.00753 -0.00122
Cr5 -0.00039 0.01681 0.00526
Cr6 -0.00491 -0.00224 0.01334
Cr7 -0.00145 0.00129 -0.01485
Cr8 0.02181 -0.42207 0.86092
Cu1 0.00078 0.02538 -0.03015

Cu1 moved by 0.01500 -0.00001 -0.00004
Li1 0.00042 0.00081 0.00079
Li2 -0.00251 -0.00045 -0.00002
Li3 0.00869 -0.00486 -0.00226
Li4 -0.00017 -0.00057 0.00068
Li5 -0.00017 0.00010 0.00107
Li6 -0.00033 -0.00208 -0.00052
O1 -0.00831 -0.03248 -0.02042
O2 -0.00371 0.00355 -0.00448
O3 -0.00199 -0.00027 -0.00170
O4 -0.00183 0.00774 -0.00193
O5 0.00500 0.00711 -0.00086
O6 0.03164 -0.01017 -0.00863
O7 0.00009 0.00114 -0.00063
O8 0.00345 -0.00291 -0.00305
O9 0.00467 0.00695 0.00690
O10 -0.00387 -0.00322 -0.00053
O11 0.00111 -0.01483 0.00706
O12 -0.00069 0.00082 0.00283
O13 0.00289 -0.00185 0.00275
O14 -0.00038 0.00735 0.00523
O15 0.00008 -0.00389 -0.00493
O16 -0.01071 0.02009 -0.01108
O17 -0.00029 -0.01478 0.00802
O18 0.00098 0.00286 -0.00057
O19 0.00006 0.00308 0.00216
O20 -0.00428 -0.00320 -0.00408
O21 -0.00329 -0.00068 -0.00178
O22 0.00833 -0.00411 -0.00679
O23 0.01898 -0.01065 0.00333
O24 -0.00130 -0.00372 -0.00203
O25 0.01735 -0.00443 0.00645
O26 0.00360 0.00383 -0.00794
O27 0.00386 -0.00514 0.00439
O28 -0.00097 0.00292 0.00173
Na1 0.00133 0.00130 0.00214
Cr1 -0.00212 -0.00067 0.00463
Cr2 -0.01256 -0.00881 -0.00395
Cr3 -0.00164 0.01934 -0.02112
Cr4 0.00121 0.00215 -0.00505
Cr5 0.01227 0.00808 0.00265
Cr6 0.00443 -0.00467 0.00480
Cr7 0.01616 0.02873 0.01638
Cr8 -0.00150 0.00226 -0.00446
Cu1 -0.08396 0.00822 0.03480

Cu1 moved by -0.01500 0.00001 0.00004
Li1 -0.00154 -0.00031 0.00255
Li2 -0.00226 -0.00064 -0.00185
Li3 -0.00492 0.00299 0.00182
Li4 0.00044 -0.00036 -0.00199
Li5 0.00017 -0.00002 0.00002
Li6 0.00113 0.00150 -0.00075
O1 -0.00767 -0.02967 -0.01919
O2 -0.00287 0.00178 -0.00241
O3 -0.00002 -0.00210 -0.00081
O4 0.00477 0.00652 -0.00208
O5 0.01306 0.00697 0.00007
O6 -0.03282 0.00567 -0.00070
O7 -0.00129 -0.00099 0.00244
O8 0.00457 -0.00205 -0.00362
O9 0.00596 0.00634 0.00537
O10 -0.00289 -0.00341 -0.00146
O11 0.00239 -0.01136 0.00755
O12 0.00121 0.00148 -0.00029
O13 0.00445 -0.00388 0.00507
O14 -0.00036 0.01089 0.00642
O15 0.00030 -0.00564 -0.00348
O16 -0.00957 0.01609 -0.01026
O17 -0.01281 0.01089 0.00447
O18 0.00152 0.00376 -0.00323
O19 -0.00464 0.00338 0.00097
O20 -0.00147 -0.00298 -0.00324
O21 -0.00240 -0.00108 -0.00225
O22 0.00655 -0.00287 -0.00158
O23 -0.00740 0.03094 0.01356
O24 0.00419 0.00004 0.00112
O25 -0.01675 -0.00866 0.00492
O26 -0.00465 -0.00455 0.00909
O27 0.00472 -0.00566 0.00626
O28 -0.00117 0.00512 0.00319
Na1 0.00095 0.00140 0.00088
Cr1 -0.00116 0.00456 0.00150
Cr2 0.01049 0.00798 0.01000
Cr3 -0.00187 -0.01939 0.00923
Cr4 -0.00501 -0.00050 -0.00623
Cr5 -0.00961 0.01343 0.03354
Cr6 -0.00272 -0.00303 0.00411
Cr7 -0.01511 -0.02447 -0.03012
Cr8 0.00393 -0.00445 -0.00608
Cu1 0.08220 -0.00369 -0.03254

Cu1 moved by -0.00013 0.01500 0.00000
Li1 -0.00075 0.00046 0.00105
Li2 -0.00271 -0.00051 -0.00002
Li3 -0.00174 -0.00108 -0.00084
Li4 -0.00011 -0.00046 -0.00025
Li5 0.00021 0.00027 0.00091
Li6 -0.00213 0.00587 -0.00202
O1 -0.00748 -0.03119 -0.02045
O2 -0.00374 0.00372 -0.00438
O3 -0.00140 -0.00187 0.00113
O4 0.00156 0.00760 -0.00196
O5 0.00988 0.00645 -0.00091
O6 -0.02471 0.01134 -0.00080
O7 -0.00094 -0.00054 0.00191
O8 0.00391 -0.00390 -0.00468
O9 0.00457 0.00719 0.00896
O10 0.00074 -0.00344 0.00124
O11 0.00078 -0.01197 0.00553
O12 0.00093 0.00086 0.00037
O13 0.00388 -0.00300 0.00398
O14 -0.00023 0.00795 0.00516
O15 0.00068 -0.00559 -0.00476
O16 -0.00979 0.01693 -0.00919
O17 -0.00939 0.03226 0.00444
O18 0.00019 0.00134 -0.00211
O19 -0.00738 0.00176 0.00155
O20 -0.00065 -0.00175 -0.00144
O21 -0.00168 -0.00105 -0.00293
O22 0.00675 -0.00340 -0.00391
O23 0.00351 0.00922 0.00705
O24 0.00226 -0.00300 -0.00048
O25 0.02221 0.00520 0.00345
O26 -0.01585 0.03005 -0.01354
O27 0.00378 -0.00334 0.00527
O28 -0.00116 0.00400 0.00250
Na1 0.00122 0.00124 0.00210
Cr1 0.00018 0.00331 0.00234
Cr2 0.00787 0.02250 0.02228
Cr3 0.00816 0.02641 -0.02677
Cr4 -0.00155 0.00124 -0.00479
Cr5 -0.01345 0.00887 0.04151
Cr6 -0.00354 -0.00447 0.00261
Cr7 0.00660 0.00414 -0.00064
Cr8 0.01210 0.00153 -0.03069
Cu1 0.00843 -0.14116 0.01221

Cu1 moved by 0.00013 -0.01500 0.00000
Li1 -0.00031 0.00007 0.00225
Li2 -0.00208 -0.00050 -0.00178
Li3 0.00549 -0.00068 0.00041
Li4 0.00036 -0.00055 -0.00099
Li5 -0.00018 -0.00022 0.00022
Li6 0.00280 -0.00630 0.00070
O1 -0.00851 -0.03107 -0.01925
O2 -0.00282 0.00157 -0.00252
O3 -0.00062 -0.00052 -0.00366
O4 0.00135 0.00667 -0.00209
O5 0.00763 0.00769 0.00005
O6 0.02448 -0.01622 -0.00930
O7 -0.00020 0.00065 -0.00019
O8 0.00412 -0.00108 -0.00195
O9 0.00603 0.00602 0.00316
O10 -0.00717 -0.00315 -0.00311
O11 0.00264 -0.01446 0.00929
O12 -0.00042 0.00144 0.00218
O13 0.00345 -0.00274 0.00381
O14 -0.00048 0.01006 0.00644
O15 -0.00029 -0.00391 -0.00365
O16 -0.01050 0.01927 -0.01217
O17 -0.00491 -0.03444 0.00952
O18 0.00237 0.00529 -0.00167
O19 0.00298 0.00468 0.00160
O20 -0.00503 -0.00434 -0.00578
O21 -0.00397 -0.00073 -0.00115
O22 0.00825 -0.00357 -0.00471
O23 0.00480 0.01092 0.00816
O24 0.00066 -0.00071 -0.00047
O25 -0.02305 -0.01894 0.00870
O26 0.01472 -0.02817 0.01139
O27 0.00472 -0.00724 0.00532
O28 -0.00099 0.00406 0.00240
Na1 0.00107 0.00150 0.00095
Cr1 -0.00351 0.00060 0.00384
Cr2 -0.01006 -0.02347 -0.01646
Cr3 -0.01195 -0.02661 0.01523
Cr4 -0.00226 0.00041 -0.00646
Cr5 0.01620 0.01269 -0.00513
Cr6 0.00506 -0.00329 0.00626
Cr7 -0.00535 -0.00015 -0.01326
Cr8 -0.00965 -0.00371 0.01985
Cu1 -0.00486 0.14317 -0.00597

Cu1 moved by -0.00035 -0.00604 0.01373
Li1 -0.00032 0.00001 0.00161
Li2 -0.00252 0.00025 -0.00076
Li3 0.00221 -0.00052 -0.00191
Li4 0.00014 -0.00112 0.00016
Li5 0.00033 -0.00082 0.00111
Li6 0.00174 -0.00392 -0.00300
O1 -0.00722 -0.03128 -0.01929
O2 -0.00282 0.00208 -0.00329
O3 -0.00053 -0.00046 -0.00302
O4 0.00112 0.00697 -0.00178
O5 0.01030 0.00598 -0.00100
O6 -0.00889 -0.00845 0.00151
O7 -0.00069 -0.00188 0.00150
O8 0.00405 -0.00073 -0.00246
O9 0.00573 0.00493 0.00342
O10 -0.00314 -0.00276 -0.00231
O11 0.00154 -0.01511 0.00828
O12 0.00081 0.00137 0.00021
O13 0.00397 -0.00360 0.00442
O14 0.00014 0.01083 0.00504
O15 -0.00053 -0.00305 -0.00445
O16 -0.00782 0.01485 -0.01049
O17 -0.00711 -0.00012 0.01140
O18 0.00292 0.00532 -0.00428
O19 0.00257 0.00461 0.00166
O20 -0.00395 -0.00274 -0.00372
O21 -0.00426 -0.00059 -0.00185
O22 0.00644 -0.00418 -0.00387
O23 0.00550 0.00042 0.00373
O24 0.00576 -0.00425 -0.00015
O25 -0.02619 -0.02125 0.01334
O26 0.01772 -0.02719 0.01051
O27 0.00451 -0.00477 0.00412
O28 -0.00144 0.00532 0.00290
Na1 0.00136 0.00194 0.00176
Cr1 -0.00301 -0.00113 0.00463
Cr2 -0.00161 0.01556 0.01107
Cr3 -0.00981 -0.02425 0.01291
Cr4 -0.00314 -0.00055 -0.00567
Cr5 -0.00846 0.01918 0.02693
Cr6 0.00305 -0.00453 0.00479
Cr7 0.00763 0.01676 -0.00059
Cr8 -0.01786 -0.01272 0.03260
Cu1 0.03177 0.06556 -0.09571

Cu1 moved by 0.00035 0.00604 -0.01373
Li1 -0.00077 0.00051 0.00168
Li2 -0.00229 -0.00123 -0.00102
Li3 0.00146 -0.00123 0.00145
Li4 0.00011 0.00008 -0.00135
Li5 -0.00029 0.00085 0.00008
Li6 -0.00101 0.00337 0.00170
O1 -0.00876 -0.03103 -0.02040
O2 -0.00374 0.00325 -0.00364
O3 -0.00149 -0.00192 0.00050
O4 0.00181 0.00732 -0.00226
O5 0.00753 0.00814 0.00020
O6 0.00709 0.00500 -0.01007
O7 -0.00049 0.00202 0.00038
O8 0.00397 -0.00424 -0.00426
O9 0.00489 0.00832 0.00882
O10 -0.00318 -0.00382 0.00049
O11 0.00190 -0.01132 0.00655
O12 -0.00029 0.00092 0.00232
O13 0.00337 -0.00216 0.00337
O14 -0.00092 0.00693 0.00641
O15 0.00092 -0.00645 -0.00400
O16 -0.01246 0.02142 -0.01093
O17 -0.00596 -0.00417 0.00091
O18 -0.00047 0.00130 0.00051
O19 -0.00710 0.00184 0.00145
O20 -0.00173 -0.00334 -0.00349
O21 -0.00139 -0.00119 -0.00223
O22 0.00853 -0.00282 -0.00472
O23 0.00311 0.01979 0.01144
O24 -0.00281 0.00057 -0.00071
O25 0.02555 0.00736 -0.00197
O26 -0.01885 0.03173 -0.01455
O27 0.00384 -0.00567 0.00626
O28 -0.00071 0.00274 0.00200
Na1 0.00093 0.00080 0.00131
Cr1 -0.00026 0.00498 0.00161
Cr2 -0.00033 -0.01654 -0.00515
Cr3 0.00611 0.02403 -0.02462
Cr4 -0.00068 0.00222 -0.00556
Cr5 0.01108 0.00251 0.00915
Cr6 -0.00160 -0.00322 0.00405
Cr7 -0.00653 -0.01258 -0.01335
Cr8 0.02045 0.01083 -0.04335
Cu1 -0.02854 -0.06591 0.10498
```

### The stretched cell

Its vectors, as rows in Å, are:

```
 7.3938   0.0064   0.0129
-0.0600   8.3040   0.0004
-0.2027  -4.0743   9.2673
```

It returned this stress in GPa, positive in tension:

```
0.3936  0.0006  0.0085
0.0006  0.4203  0.0037
0.0085  0.0037  0.3982
```

So its pressure is -0.4019 GPa from the relaxed cell's -0.0022, at a volume +1.20% from it. The largest force left on an atom is 37.8 meV/Å. Its displaced cells returned these forces in eV/Å, with the shifts in Å:

```
at rest
Li1 -0.00051 0.00030 0.00161
Li2 -0.00225 -0.00052 -0.00086
Li3 0.00186 -0.00085 -0.00019
Li4 0.00012 -0.00042 -0.00060
Li5 -0.00002 0.00005 0.00055
Li6 0.00038 -0.00028 -0.00063
O1 -0.00499 -0.03218 -0.01915
O2 -0.00322 0.00237 -0.00374
O3 -0.00086 -0.00118 -0.00100
O4 0.00158 0.00729 -0.00175
O5 0.00867 0.00819 -0.00006
O6 -0.00086 -0.00133 -0.00400
O7 -0.00046 0.00011 0.00082
O8 0.00362 -0.00258 -0.00349
O9 0.00558 0.00632 0.00629
O10 -0.00335 -0.00324 -0.00098
O11 0.00112 -0.01390 0.00677
O12 0.00026 0.00112 0.00116
O13 0.00356 -0.00258 0.00408
O14 -0.00068 0.00900 0.00535
O15 0.00032 -0.00489 -0.00412
O16 -0.01094 0.01679 -0.01181
O17 -0.00650 -0.00229 0.00601
O18 0.00124 0.00343 -0.00164
O19 -0.00223 0.00333 0.00153
O20 -0.00296 -0.00291 -0.00365
O21 -0.00275 -0.00077 -0.00186
O22 0.00624 -0.00320 -0.00419
O23 0.00496 0.00943 0.00789
O24 0.00130 -0.00160 -0.00054
O25 0.00057 -0.00603 0.00477
O26 -0.00056 -0.00008 0.00022
O27 0.00441 -0.00495 0.00573
O28 -0.00111 0.00402 0.00231
Na1 0.00133 0.00111 0.00162
Cr1 -0.00149 0.00256 0.00342
Cr2 -0.00115 -0.00090 0.00271
Cr3 -0.00198 0.00045 -0.00571
Cr4 -0.00192 0.00037 -0.00575
Cr5 0.00109 0.01249 0.01884
Cr6 0.00095 -0.00433 0.00429
Cr7 0.00007 0.00315 -0.00687
Cr8 0.00121 -0.00188 -0.00583
Cu1 0.00030 0.00101 0.00247

Li1 moved by 0.01500 0.00001 0.00003
Li1 -0.04968 -0.00589 -0.00112
Li2 -0.00208 -0.00090 -0.00180
Li3 0.00040 -0.00303 0.00085
Li4 0.00088 -0.00008 -0.00123
Li5 0.00001 0.00109 0.00080
Li6 0.00512 -0.00232 -0.00113
O1 -0.00513 -0.03128 -0.01912
O2 -0.00226 0.00187 -0.00242
O3 0.00011 -0.00246 0.00574
O4 0.00256 0.00988 -0.00350
O5 0.01508 0.00781 0.00111
O6 -0.00170 -0.00124 -0.00448
O7 -0.00097 0.00022 0.00150
O8 0.00571 -0.00295 -0.00749
O9 0.02127 -0.00278 0.00727
O10 0.00088 -0.00528 -0.00088
O11 0.00940 -0.01454 0.00782
O12 0.00464 0.00100 0.00172
O13 0.00372 -0.00267 0.00477
O14 -0.00090 0.00942 0.00570
O15 -0.00065 -0.00337 -0.00273
O16 -0.01110 0.01612 -0.01175
O17 -0.00710 -0.00195 0.00501
O18 -0.00097 0.00405 -0.00216
O19 -0.01511 0.00458 -0.00110
O20 0.00381 -0.00020 -0.00091
O21 -0.00363 -0.00083 -0.00029
O22 0.00473 -0.00245 -0.00133
O23 0.00348 0.00666 0.00537
O24 0.00100 -0.00151 -0.00037
O25 -0.00058 -0.00905 0.00749
O26 -0.00094 -0.00011 -0.00031
O27 0.00406 -0.00524 0.00584
O28 -0.00049 0.00255 0.00219
Na1 0.00081 0.00036 0.00178
Cr1 0.00953 0.00241 -0.00696
Cr2 0.00128 -0.00170 0.00310
Cr3 0.01422 0.01458 0.00664
Cr4 -0.00337 0.00242 -0.00718
Cr5 -0.00152 0.01112 0.01949
Cr6 -0.00588 -0.00820 0.00040
Cr7 -0.00078 0.01514 -0.01326
Cr8 0.00078 -0.00198 -0.00573
Cu1 0.00131 0.00076 0.00268

Li1 moved by -0.01500 -0.00001 -0.00003
Li1 0.04657 0.00684 0.00268
Li2 -0.00242 -0.00013 0.00008
Li3 0.00335 0.00134 -0.00123
Li4 -0.00064 -0.00076 0.00003
Li5 -0.00005 -0.00098 0.00030
Li6 -0.00430 0.00171 -0.00014
O1 -0.00484 -0.03308 -0.01918
O2 -0.00417 0.00285 -0.00505
O3 -0.00193 0.00020 -0.00761
O4 0.00059 0.00470 0.00000
O5 0.00231 0.00857 -0.00122
O6 -0.00002 -0.00143 -0.00352
O7 0.00004 0.00000 0.00016
O8 0.00155 -0.00224 0.00048
O9 -0.00800 0.01564 0.00633
O10 -0.00763 -0.00119 -0.00108
O11 -0.00744 -0.01382 0.00604
O12 -0.00403 0.00114 0.00065
O13 0.00338 -0.00247 0.00337
O14 -0.00046 0.00859 0.00501
O15 0.00129 -0.00640 -0.00549
O16 -0.01077 0.01746 -0.01187
O17 -0.00589 -0.00261 0.00699
O18 0.00346 0.00274 -0.00106
O19 0.01060 0.00207 0.00414
O20 -0.00964 -0.00580 -0.00651
O21 -0.00187 -0.00071 -0.00345
O22 0.00775 -0.00395 -0.00706
O23 0.00642 0.01219 0.01039
O24 0.00170 -0.00168 -0.00069
O25 0.00173 -0.00303 0.00205
O26 -0.00019 -0.00004 0.00076
O27 0.00476 -0.00465 0.00563
O28 -0.00172 0.00545 0.00241
Na1 0.00184 0.00185 0.00147
Cr1 -0.01246 0.00275 0.01380
Cr2 -0.00362 0.00000 0.00224
Cr3 -0.01811 -0.01354 -0.01794
Cr4 -0.00059 -0.00169 -0.00420
Cr5 0.00367 0.01386 0.01821
Cr6 0.00785 -0.00042 0.00826
Cr7 0.00093 -0.00881 -0.00049
Cr8 0.00167 -0.00178 -0.00595
Cu1 -0.00071 0.00126 0.00226

Li1 moved by -0.00011 0.01500 0.00000
Li1 -0.00599 -0.04770 0.01447
Li2 -0.00342 -0.00138 -0.00139
Li3 0.00001 0.00583 -0.00128
Li4 -0.00041 0.00058 -0.00074
Li5 0.00046 -0.00086 0.00109
Li6 -0.00179 -0.00141 -0.00049
O1 -0.00493 -0.03126 -0.01838
O2 -0.00555 0.00707 -0.00664
O3 0.00392 0.00666 -0.00956
O4 0.00119 0.00251 0.00019
O5 0.01476 0.00713 0.00212
O6 -0.00091 -0.00145 -0.00303
O7 -0.00061 0.00050 0.00161
O8 0.00327 -0.00265 -0.00458
O9 0.00605 0.00865 0.00571
O10 -0.01091 -0.00287 -0.00400
O11 0.00853 -0.01200 0.00732
O12 -0.00485 0.01167 -0.00075
O13 0.00560 -0.00581 0.00642
O14 -0.00035 0.00744 0.00411
O15 0.00135 -0.00984 -0.00697
O16 -0.01061 0.01552 -0.01092
O17 -0.00666 -0.00274 0.00669
O18 0.00110 0.00434 -0.00153
O19 0.00334 0.00409 0.00307
O20 -0.00844 -0.00608 -0.00926
O21 -0.00048 -0.00080 -0.00733
O22 0.00438 -0.00229 0.00098
O23 0.00311 0.00529 0.00542
O24 -0.00541 -0.00279 -0.00203
O25 0.00009 -0.00639 0.00476
O26 -0.00034 0.00001 -0.00017
O27 0.00418 -0.00404 0.00474
O28 -0.00222 0.00839 0.00429
Na1 0.00208 0.00152 0.00218
Cr1 -0.01056 -0.00059 0.01841
Cr2 0.00178 -0.00286 0.00212
Cr3 0.00025 0.00321 -0.00314
Cr4 0.00635 0.00396 -0.01856
Cr5 -0.00210 0.01316 0.01577
Cr6 0.00703 0.00717 0.01831
Cr7 0.00168 0.02004 -0.01861
Cr8 0.00518 -0.00008 -0.00276
Cu1 0.00085 0.00116 0.00235

Li1 moved by 0.00011 -0.01500 0.00000
Li1 0.00599 0.04845 -0.01098
Li2 -0.00108 0.00034 -0.00032
Li3 0.00366 -0.00744 0.00087
Li4 0.00065 -0.00141 -0.00045
Li5 -0.00049 0.00096 -0.00001
Li6 0.00256 0.00089 -0.00077
O1 -0.00505 -0.03311 -0.01993
O2 -0.00089 -0.00231 -0.00084
O3 -0.00595 -0.00837 0.00795
O4 0.00195 0.01207 -0.00369
O5 0.00258 0.00925 -0.00225
O6 -0.00080 -0.00120 -0.00496
O7 -0.00031 -0.00028 0.00002
O8 0.00395 -0.00251 -0.00235
O9 0.00502 0.00404 0.00686
O10 0.00423 -0.00362 0.00206
O11 -0.00705 -0.01659 0.00680
O12 0.00537 -0.00890 0.00222
O13 0.00152 0.00066 0.00173
O14 -0.00100 0.01056 0.00660
O15 -0.00072 0.00006 -0.00125
O16 -0.01126 0.01808 -0.01270
O17 -0.00633 -0.00183 0.00532
O18 0.00138 0.00254 -0.00178
O19 -0.00773 0.00258 0.00001
O20 0.00283 -0.00019 0.00164
O21 -0.00504 -0.00073 0.00364
O22 0.00810 -0.00412 -0.00938
O23 0.00681 0.01356 0.01035
O24 0.00799 -0.00040 0.00094
O25 0.00105 -0.00563 0.00473
O26 -0.00079 -0.00016 0.00061
O27 0.00464 -0.00586 0.00673
O28 -0.00001 -0.00037 0.00032
Na1 0.00058 0.00069 0.00106
Cr1 0.00752 0.00564 -0.01157
Cr2 -0.00408 0.00104 0.00331
Cr3 -0.00426 -0.00246 -0.00834
Cr4 -0.01019 -0.00319 0.00711
Cr5 0.00431 0.01182 0.02193
Cr6 -0.00511 -0.01591 -0.00985
Cr7 -0.00156 -0.01382 0.00496
Cr8 -0.00276 -0.00368 -0.00891
Cu1 -0.00025 0.00087 0.00258

Li1 moved by -0.00030 -0.00604 0.01373
Li1 0.00167 0.03098 -0.04376
Li2 -0.00126 -0.00069 0.00194
Li3 0.00362 -0.00411 -0.00310
Li4 -0.00018 -0.00047 0.00142
Li5 -0.00100 0.00108 0.00295
Li6 0.00017 0.00042 -0.00312
O1 -0.00512 -0.03190 -0.02008
O2 -0.00243 0.00197 -0.00565
O3 0.00034 -0.00273 0.00142
O4 0.00059 0.00676 -0.00038
O5 0.00249 0.00906 -0.00194
O6 -0.00053 -0.00117 -0.00407
O7 -0.00065 -0.00035 0.00017
O8 0.00453 -0.00263 -0.00598
O9 0.01007 0.00205 0.00949
O10 -0.00814 -0.00423 -0.00238
O11 -0.00618 -0.01535 0.00896
O12 0.00895 -0.01002 0.00506
O13 0.00000 0.00244 -0.00111
O14 -0.00072 0.00898 0.00468
O15 0.00041 -0.00628 -0.00582
O16 -0.01088 0.01750 -0.01311
O17 -0.00659 -0.00229 0.00672
O18 0.00129 0.00404 -0.00205
O19 -0.00150 0.00350 0.00162
O20 -0.00446 -0.00554 -0.00191
O21 -0.00217 -0.00098 -0.00289
O22 0.00804 -0.00413 -0.00854
O23 0.00632 0.01313 0.01122
O24 0.01241 -0.00029 0.00183
O25 0.00060 -0.00690 0.00615
O26 -0.00066 0.00034 0.00074
O27 0.00458 -0.00483 0.00485
O28 0.00044 -0.00117 -0.00127
Na1 0.00128 0.00043 0.00450
Cr1 -0.00600 0.00661 0.00909
Cr2 -0.00601 0.00038 0.00248
Cr3 0.00031 0.00613 -0.00205
Cr4 -0.01554 -0.00738 0.01681
Cr5 0.00457 0.01135 0.02094
Cr6 0.00444 -0.00021 0.00643
Cr7 -0.00085 -0.01329 0.00229
Cr8 0.00440 -0.00070 -0.00475
Cu1 -0.00067 0.00046 0.00219

Li1 moved by 0.00030 0.00604 -0.01373
Li1 -0.00204 -0.03132 0.04866
Li2 -0.00325 -0.00034 -0.00367
Li3 0.00011 0.00243 0.00273
Li4 0.00042 -0.00038 -0.00261
Li5 0.00098 -0.00100 -0.00187
Li6 0.00058 -0.00096 0.00187
O1 -0.00487 -0.03244 -0.01822
O2 -0.00393 0.00267 -0.00180
O3 -0.00211 0.00031 -0.00334
O4 0.00256 0.00778 -0.00312
O5 0.01488 0.00733 0.00183
O6 -0.00120 -0.00149 -0.00391
O7 -0.00026 0.00057 0.00146
O8 0.00270 -0.00254 -0.00097
O9 0.00128 0.01070 0.00310
O10 0.00139 -0.00224 0.00040
O11 0.00772 -0.01330 0.00495
O12 -0.00854 0.01392 -0.00463
O13 0.00714 -0.00764 0.00929
O14 -0.00064 0.00901 0.00602
O15 0.00022 -0.00347 -0.00239
O16 -0.01100 0.01609 -0.01051
O17 -0.00641 -0.00229 0.00530
O18 0.00119 0.00283 -0.00125
O19 -0.00295 0.00316 0.00145
O20 -0.00149 -0.00032 -0.00541
O21 -0.00332 -0.00056 -0.00087
O22 0.00444 -0.00227 0.00017
O23 0.00359 0.00574 0.00455
O24 -0.00991 -0.00292 -0.00293
O25 0.00056 -0.00514 0.00335
O26 -0.00047 -0.00050 -0.00029
O27 0.00424 -0.00506 0.00661
O28 -0.00269 0.00923 0.00591
Na1 0.00139 0.00180 -0.00124
Cr1 0.00300 -0.00138 -0.00239
Cr2 0.00373 -0.00220 0.00295
Cr3 -0.00433 -0.00530 -0.00943
Cr4 0.01183 0.00830 -0.02853
Cr5 -0.00236 0.01359 0.01674
Cr6 -0.00249 -0.00841 0.00225
Cr7 0.00095 0.01948 -0.01601
Cr8 -0.00195 -0.00305 -0.00691
Cu1 0.00128 0.00156 0.00274

Li2 moved by 0.01500 0.00001 0.00003
Li1 -0.00035 -0.00087 0.00219
Li2 -0.04743 0.00447 -0.00198
Li3 0.00100 0.00030 0.00007
Li4 -0.00174 0.00146 -0.00003
Li5 0.00174 -0.00080 0.00009
Li6 0.00107 -0.00062 -0.00085
O1 -0.00830 -0.03523 -0.02159
O2 0.00422 -0.00122 -0.00100
O3 -0.00164 -0.00134 0.00046
O4 0.00145 0.00598 -0.00169
O5 0.00600 0.00810 -0.00019
O6 0.00053 -0.00065 -0.00262
O7 0.00048 0.00270 0.00813
O8 0.00314 -0.00245 -0.00353
O9 0.00504 0.00627 0.00592
O10 0.00210 -0.00272 0.00020
O11 0.00159 -0.01250 0.00658
O12 0.00277 0.00152 -0.00347
O13 0.01702 0.00282 0.00480
O14 0.00578 0.01060 0.00632
O15 0.00115 -0.00733 -0.00605
O16 -0.01137 0.01611 -0.01141
O17 -0.00653 -0.00227 0.00572
O18 0.00022 0.00181 -0.00041
O19 0.00311 0.00530 0.00195
O20 -0.00310 -0.00232 -0.00376
O21 -0.00300 -0.00089 -0.00293
O22 0.00995 -0.00353 -0.00322
O23 0.00510 0.00956 0.00839
O24 -0.01212 -0.00388 -0.00297
O25 0.00054 -0.00593 0.00478
O26 -0.00189 -0.00011 0.00249
O27 0.00281 -0.00276 0.00359
O28 -0.00317 0.00890 0.00555
Na1 0.00683 0.00283 0.00121
Cr1 -0.00898 0.00749 -0.00049
Cr2 0.00985 -0.00175 -0.00875
Cr3 -0.00281 0.00068 -0.00546
Cr4 0.01445 -0.01005 0.00681
Cr5 0.00472 0.01649 0.02077
Cr6 -0.00150 -0.00279 0.00472
Cr7 0.00045 0.00047 -0.00919
Cr8 0.00058 -0.01254 -0.01133
Cu1 0.00018 0.00071 0.00220

Li2 moved by -0.01500 -0.00001 -0.00003
Li1 -0.00068 0.00147 0.00103
Li2 0.04102 -0.00552 -0.00128
Li3 0.00271 -0.00199 -0.00045
Li4 0.00201 -0.00229 -0.00116
Li5 -0.00177 0.00089 0.00100
Li6 -0.00029 0.00007 -0.00042
O1 -0.00163 -0.02902 -0.01661
O2 -0.01055 0.00616 -0.00663
O3 -0.00009 -0.00103 -0.00248
O4 0.00170 0.00859 -0.00182
O5 0.01145 0.00829 0.00011
O6 -0.00225 -0.00201 -0.00536
O7 -0.00153 -0.00265 -0.00631
O8 0.00409 -0.00271 -0.00342
O9 0.00613 0.00636 0.00665
O10 -0.00876 -0.00376 -0.00215
O11 0.00066 -0.01526 0.00694
O12 -0.00222 0.00074 0.00575
O13 -0.00809 -0.00834 0.00437
O14 -0.00730 0.00778 0.00464
O15 -0.00052 -0.00246 -0.00218
O16 -0.01050 0.01748 -0.01221
O17 -0.00648 -0.00231 0.00633
O18 0.00225 0.00504 -0.00287
O19 -0.00762 0.00135 0.00110
O20 -0.00281 -0.00350 -0.00355
O21 -0.00249 -0.00065 -0.00081
O22 0.00260 -0.00279 -0.00516
O23 0.00480 0.00928 0.00737
O24 0.01466 0.00068 0.00186
O25 0.00060 -0.00612 0.00476
O26 0.00075 -0.00004 -0.00204
O27 0.00600 -0.00712 0.00786
O28 0.00094 -0.00081 -0.00092
Na1 -0.00411 -0.00056 0.00203
Cr1 0.00605 -0.00242 0.00741
Cr2 -0.01210 -0.00010 0.01417
Cr3 -0.00113 0.00022 -0.00597
Cr4 -0.01819 0.01067 -0.01819
Cr5 -0.00258 0.00838 0.01681
Cr6 0.00337 -0.00587 0.00388
Cr7 -0.00042 0.00583 -0.00445
Cr8 0.00185 0.00874 -0.00035
Cu1 0.00043 0.00131 0.00273

Li2 moved by -0.00011 0.01500 0.00000
Li1 -0.00090 -0.00055 0.00102
Li2 0.00351 -0.04788 -0.00783
Li3 0.00112 -0.00042 -0.00097
Li4 0.00176 0.00618 -0.00004
Li5 -0.00077 0.00143 0.00032
Li6 0.00070 0.00037 -0.00034
O1 -0.00500 -0.03110 -0.01911
O2 0.00257 -0.00091 0.00093
O3 -0.00295 -0.00175 0.00447
O4 0.00167 0.00854 -0.00279
O5 0.01445 0.00762 0.00114
O6 0.00200 0.00162 -0.00248
O7 -0.00427 0.00848 0.00967
O8 0.00335 -0.00267 -0.00272
O9 0.00592 0.00709 0.00676
O10 -0.00861 -0.00425 -0.00298
O11 0.00161 -0.00945 0.00480
O12 -0.00008 0.00113 0.00317
O13 0.00195 -0.00042 0.00430
O14 -0.00626 0.00930 0.00446
O15 0.00044 -0.00923 -0.00614
O16 -0.01107 0.01587 -0.01176
O17 -0.00633 -0.00217 0.00444
O18 0.00055 -0.00027 -0.00005
O19 0.00544 0.00349 0.00453
O20 -0.00343 -0.00433 -0.00492
O21 -0.00257 -0.00128 -0.00282
O22 0.01146 0.00571 -0.00695
O23 0.00376 0.00565 0.00576
O24 0.00041 -0.00099 -0.00108
O25 0.00018 -0.00705 0.00564
O26 0.00144 0.00012 -0.00464
O27 0.00638 -0.00839 0.00800
O28 -0.00042 0.00258 0.00155
Na1 0.00295 -0.00017 0.00147
Cr1 -0.00708 0.01550 -0.00994
Cr2 0.00443 -0.00284 -0.01145
Cr3 -0.00617 0.00197 -0.00843
Cr4 -0.00595 0.00312 -0.00951
Cr5 -0.00140 0.01150 0.01966
Cr6 0.00354 -0.00390 0.00813
Cr7 -0.00797 0.00585 0.00681
Cr8 -0.00092 0.01585 0.00664
Cu1 0.00048 0.00103 0.00327

Li2 moved by 0.00011 -0.01500 0.00000
Li1 -0.00013 0.00115 0.00218
Li2 -0.00721 0.04670 0.00624
Li3 0.00261 -0.00128 0.00057
Li4 -0.00158 -0.00712 -0.00118
Li5 0.00073 -0.00132 0.00077
Li6 0.00007 -0.00092 -0.00091
O1 -0.00500 -0.03330 -0.01923
O2 -0.00872 0.00605 -0.00874
O3 0.00121 -0.00063 -0.00644
O4 0.00148 0.00604 -0.00072
O5 0.00286 0.00876 -0.00126
O6 -0.00373 -0.00429 -0.00551
O7 0.00301 -0.00884 -0.00761
O8 0.00389 -0.00250 -0.00426
O9 0.00525 0.00555 0.00582
O10 0.00190 -0.00224 0.00101
O11 0.00062 -0.01834 0.00873
O12 0.00058 0.00111 -0.00081
O13 0.00513 -0.00474 0.00388
O14 0.00425 0.00951 0.00685
O15 0.00018 -0.00056 -0.00207
O16 -0.01079 0.01771 -0.01184
O17 -0.00666 -0.00241 0.00757
O18 0.00192 0.00712 -0.00323
O19 -0.00990 0.00317 -0.00146
O20 -0.00248 -0.00150 -0.00239
O21 -0.00293 -0.00027 -0.00091
O22 0.00106 -0.01274 -0.00220
O23 0.00615 0.01321 0.01000
O24 0.00226 -0.00220 0.00002
O25 0.00096 -0.00500 0.00389
O26 -0.00256 -0.00028 0.00507
O27 0.00245 -0.00151 0.00346
O28 -0.00180 0.00542 0.00304
Na1 -0.00029 0.00236 0.00177
Cr1 0.00412 -0.01032 0.01666
Cr2 -0.00677 0.00109 0.01683
Cr3 0.00220 -0.00108 -0.00300
Cr4 0.00205 -0.00227 -0.00206
Cr5 0.00360 0.01353 0.01805
Cr6 -0.00161 -0.00476 0.00048
Cr7 0.00815 0.00043 -0.02054
Cr8 0.00332 -0.01950 -0.01820
Cu1 0.00012 0.00100 0.00165

Li2 moved by -0.00030 -0.00604 0.01373
Li1 -0.00122 0.00017 0.00439
Li2 -0.00389 0.01220 -0.03553
Li3 0.00222 -0.00052 0.00343
Li4 0.00026 -0.00266 -0.00374
Li5 0.00016 -0.00080 -0.00099
Li6 0.00013 -0.00075 0.00111
O1 -0.00624 -0.03412 -0.01973
O2 -0.00971 0.00862 -0.00618
O3 0.00161 -0.00072 -0.00700
O4 0.00137 0.00628 -0.00228
O5 0.01204 0.00806 0.00060
O6 -0.00302 -0.00296 -0.00632
O7 0.00374 -0.00633 -0.00509
O8 0.00373 -0.00250 -0.00353
O9 0.00530 0.00568 0.00526
O10 -0.00390 -0.00317 -0.00096
O11 0.00134 -0.01299 0.00538
O12 0.00179 0.00129 -0.00347
O13 0.00914 -0.00151 0.00698
O14 -0.00148 0.00822 0.00801
O15 -0.00063 -0.00083 -0.00095
O16 -0.01116 0.01653 -0.01091
O17 -0.00672 -0.00192 0.00504
O18 0.00182 0.00729 -0.00390
O19 -0.01360 0.00393 -0.00221
O20 -0.00293 -0.00307 -0.00470
O21 -0.00288 -0.00059 -0.00121
O22 0.01038 -0.00152 -0.00382
O23 0.00362 0.00740 0.00529
O24 -0.00021 -0.00225 -0.00067
O25 0.00066 -0.00552 0.00353
O26 -0.00028 -0.00070 0.00018
O27 0.00430 -0.00543 0.00694
O28 -0.00204 0.00671 0.00421
Na1 0.00016 0.00148 -0.00057
Cr1 0.00675 -0.01239 0.01678
Cr2 -0.00930 -0.00312 0.02125
Cr3 0.00490 -0.00185 -0.00257
Cr4 0.00518 -0.00594 0.00224
Cr5 0.00029 0.01410 0.01968
Cr6 0.00149 -0.00347 0.00483
Cr7 -0.00563 0.00717 0.00436
Cr8 0.00138 0.00072 -0.00590
Cu1 0.00103 0.00176 0.00274

Li2 moved by 0.00030 0.00604 -0.01373
Li1 0.00020 0.00042 -0.00119
Li2 -0.00114 -0.01278 0.03384
Li3 0.00151 -0.00116 -0.00380
Li4 -0.00002 0.00185 0.00254
Li5 -0.00019 0.00091 0.00209
Li6 0.00063 0.00019 -0.00238
O1 -0.00374 -0.03024 -0.01859
O2 0.00373 -0.00330 -0.00175
O3 -0.00334 -0.00165 0.00501
O4 0.00178 0.00827 -0.00122
O5 0.00534 0.00832 -0.00071
O6 0.00133 0.00032 -0.00167
O7 -0.00508 0.00582 0.00726
O8 0.00351 -0.00266 -0.00345
O9 0.00587 0.00697 0.00732
O10 -0.00276 -0.00331 -0.00098
O11 0.00090 -0.01476 0.00814
O12 -0.00129 0.00095 0.00582
O13 -0.00155 -0.00373 0.00131
O14 0.00017 0.00978 0.00266
O15 0.00128 -0.00899 -0.00730
O16 -0.01071 0.01705 -0.01271
O17 -0.00626 -0.00265 0.00696
O18 0.00066 -0.00042 0.00062
O19 0.00922 0.00270 0.00530
O20 -0.00298 -0.00275 -0.00259
O21 -0.00263 -0.00094 -0.00251
O22 0.00216 -0.00508 -0.00476
O23 0.00628 0.01142 0.01046
O24 0.00286 -0.00094 -0.00040
O25 0.00050 -0.00652 0.00600
O26 -0.00086 0.00054 0.00029
O27 0.00451 -0.00445 0.00450
O28 -0.00017 0.00132 0.00039
Na1 0.00248 0.00072 0.00383
Cr1 -0.00974 0.01769 -0.01004
Cr2 0.00682 0.00124 -0.01575
Cr3 -0.00893 0.00275 -0.00886
Cr4 -0.00901 0.00672 -0.01377
Cr5 0.00189 0.01088 0.01803
Cr6 0.00040 -0.00518 0.00374
Cr7 0.00575 -0.00092 -0.01804
Cr8 0.00104 -0.00460 -0.00584
Cu1 -0.00043 0.00025 0.00220

Li3 moved by 0.01500 0.00001 0.00003
Li1 -0.00200 -0.00153 0.00268
Li2 -0.00310 -0.00127 -0.00081
Li3 -0.03866 -0.00465 0.00155
Li4 -0.00003 0.00050 -0.00045
Li5 0.00084 0.00043 -0.00023
Li6 0.00202 0.00047 -0.00057
O1 -0.00517 -0.03173 -0.01882
O2 -0.00310 0.00217 -0.00322
O3 0.00365 -0.00143 -0.00050
O4 0.00858 0.00724 -0.00244
O5 0.01155 0.00651 -0.00034
O6 0.00723 -0.00854 -0.00619
O7 0.00132 -0.00037 -0.00250
O8 0.00311 -0.00235 -0.00290
O9 0.00445 0.00609 0.00546
O10 0.00391 -0.00367 0.00088
O11 0.00180 -0.01182 0.00517
O12 0.00162 -0.00056 0.00768
O13 0.00497 -0.00317 0.00562
O14 -0.00080 0.00972 0.00535
O15 0.00074 -0.00624 -0.00423
O16 -0.01112 0.01631 -0.01148
O17 -0.00670 -0.00260 0.00530
O18 -0.00031 -0.00038 0.00058
O19 -0.00267 0.00351 0.00186
O20 -0.00474 -0.00559 -0.00673
O21 -0.00461 -0.00027 0.00116
O22 0.00568 -0.00309 -0.00289
O23 0.01011 0.01288 0.01043
O24 -0.01002 -0.00131 -0.00270
O25 -0.00196 -0.00428 0.00350
O26 -0.00087 -0.00009 -0.00062
O27 0.00423 -0.00527 0.00562
O28 -0.00233 0.00537 0.00353
Na1 0.00160 0.00073 0.00088
Cr1 -0.00273 0.00488 0.00201
Cr2 0.01288 0.01102 0.01470
Cr3 0.00135 -0.00149 -0.00428
Cr4 0.00826 0.00095 -0.01700
Cr5 0.00114 0.01279 0.01901
Cr6 0.00031 0.00710 -0.00061
Cr7 -0.00546 -0.00068 -0.00947
Cr8 -0.00194 -0.00368 -0.00548
Cu1 0.00693 -0.00259 0.00148

Li3 moved by -0.01500 -0.00001 -0.00003
Li1 0.00095 0.00213 0.00053
Li2 -0.00139 0.00024 -0.00091
Li3 0.04423 0.00259 -0.00055
Li4 0.00029 -0.00134 -0.00075
Li5 -0.00088 -0.00033 0.00133
Li6 -0.00125 -0.00103 -0.00069
O1 -0.00480 -0.03263 -0.01949
O2 -0.00333 0.00253 -0.00425
O3 -0.00547 -0.00085 -0.00153
O4 -0.00525 0.00779 -0.00136
O5 0.00585 0.00985 0.00022
O6 -0.01069 0.00578 -0.00262
O7 -0.00226 0.00060 0.00416
O8 0.00413 -0.00282 -0.00410
O9 0.00672 0.00657 0.00712
O10 -0.01066 -0.00281 -0.00285
O11 0.00045 -0.01598 0.00838
O12 -0.00099 0.00267 -0.00552
O13 0.00214 -0.00199 0.00252
O14 -0.00056 0.00828 0.00536
O15 -0.00011 -0.00351 -0.00398
O16 -0.01076 0.01728 -0.01214
O17 -0.00630 -0.00197 0.00671
O18 0.00279 0.00728 -0.00388
O19 -0.00190 0.00315 0.00116
O20 -0.00116 -0.00022 -0.00056
O21 -0.00089 -0.00127 -0.00490
O22 0.00680 -0.00332 -0.00548
O23 -0.00027 0.00613 0.00546
O24 0.01265 -0.00187 0.00163
O25 0.00307 -0.00772 0.00598
O26 -0.00026 -0.00006 0.00107
O27 0.00459 -0.00462 0.00585
O28 0.00011 0.00267 0.00107
Na1 0.00105 0.00148 0.00237
Cr1 -0.00013 0.00025 0.00473
Cr2 -0.01524 -0.01293 -0.00939
Cr3 -0.00526 0.00230 -0.00705
Cr4 -0.01217 -0.00026 0.00552
Cr5 0.00103 0.01220 0.01868
Cr6 0.00158 -0.01580 0.00921
Cr7 0.00554 0.00693 -0.00435
Cr8 0.00440 -0.00007 -0.00620
Cu1 -0.00641 0.00471 0.00347

Li3 moved by -0.00011 0.01500 0.00000
Li1 -0.00266 0.00689 0.00090
Li2 -0.00110 -0.00007 -0.00028
Li3 -0.00197 -0.04619 0.01361
Li4 0.00066 -0.00118 -0.00031
Li5 -0.00047 0.00121 0.00015
Li6 0.00137 0.00105 -0.00024
O1 -0.00496 -0.03344 -0.01997
O2 -0.00189 -0.00129 -0.00156
O3 -0.00622 0.00805 -0.00115
O4 0.00779 0.01016 -0.00355
O5 0.00324 0.00830 -0.00224
O6 -0.00096 0.00111 -0.00563
O7 -0.00092 -0.00023 0.00022
O8 0.00339 -0.00238 -0.00239
O9 0.00575 0.00546 0.00645
O10 0.00420 -0.00444 0.00189
O11 0.00126 -0.01757 0.00798
O12 0.00511 0.00880 -0.00812
O13 0.00070 0.00129 0.00116
O14 -0.00087 0.01021 0.00657
O15 -0.00049 -0.00043 -0.00191
O16 -0.01114 0.01767 -0.01259
O17 -0.00625 -0.00228 0.00567
O18 0.00063 0.00282 -0.00190
O19 -0.00947 0.00280 -0.00027
O20 -0.00526 -0.00732 -0.00709
O21 -0.00538 -0.00053 0.00387
O22 0.00788 -0.00379 -0.00896
O23 0.00200 0.00539 0.00265
O24 0.00696 -0.00033 0.00075
O25 0.00012 -0.00554 0.00491
O26 -0.00059 -0.00050 0.00075
O27 0.00481 -0.00615 0.00676
O28 0.00035 -0.00081 -0.00028
Na1 0.00057 0.00036 0.00105
Cr1 0.00747 0.00521 -0.00893
Cr2 0.00034 0.00154 0.00503
Cr3 0.00153 -0.00118 -0.00605
Cr4 -0.01084 -0.00344 0.00973
Cr5 0.00424 0.01360 0.02111
Cr6 0.00284 0.01360 -0.00606
Cr7 0.00437 0.01455 0.00525
Cr8 -0.00247 -0.00185 -0.00963
Cu1 -0.00374 0.00087 0.00264

Li3 moved by 0.00011 -0.01500 0.00000
Li1 0.00170 -0.00638 0.00234
Li2 -0.00341 -0.00097 -0.00142
Li3 0.00464 0.04437 -0.01402
Li4 -0.00041 0.00034 -0.00088
Li5 0.00043 -0.00111 0.00094
Li6 -0.00060 -0.00159 -0.00102
O1 -0.00502 -0.03092 -0.01833
O2 -0.00455 0.00601 -0.00591
O3 0.00452 -0.01089 -0.00008
O4 -0.00393 0.00522 -0.00060
O5 0.01410 0.00809 0.00210
O6 -0.00070 -0.00384 -0.00238
O7 0.00002 0.00045 0.00138
O8 0.00385 -0.00279 -0.00457
O9 0.00541 0.00717 0.00611
O10 -0.01089 -0.00205 -0.00383
O11 0.00099 -0.01022 0.00555
O12 -0.00425 -0.00723 0.01004
O13 0.00643 -0.00648 0.00700
O14 -0.00049 0.00780 0.00414
O15 0.00113 -0.00934 -0.00631
O16 -0.01074 0.01592 -0.01102
O17 -0.00674 -0.00230 0.00634
O18 0.00185 0.00399 -0.00135
O19 0.00502 0.00386 0.00333
O20 -0.00066 0.00149 -0.00021
O21 -0.00014 -0.00101 -0.00757
O22 0.00461 -0.00262 0.00055
O23 0.00771 0.01380 0.01336
O24 -0.00443 -0.00287 -0.00185
O25 0.00103 -0.00653 0.00464
O26 -0.00054 0.00035 -0.00031
O27 0.00401 -0.00375 0.00471
O28 -0.00257 0.00885 0.00489
Na1 0.00209 0.00185 0.00220
Cr1 -0.01047 -0.00011 0.01573
Cr2 -0.00258 -0.00320 0.00045
Cr3 -0.00551 0.00212 -0.00539
Cr4 0.00702 0.00425 -0.02121
Cr5 -0.00204 0.01138 0.01658
Cr6 -0.00090 -0.02216 0.01456
Cr7 -0.00424 -0.00818 -0.01888
Cr8 0.00488 -0.00190 -0.00206
Cu1 0.00433 0.00111 0.00230

Li3 moved by -0.00030 -0.00604 0.01373
Li1 0.00136 -0.00331 -0.00146
Li2 -0.00247 -0.00140 0.00222
Li3 0.00483 0.03046 -0.04475
Li4 -0.00097 0.00059 0.00165
Li5 -0.00032 -0.00011 0.00283
Li6 -0.00054 -0.00077 -0.00249
O1 -0.00496 -0.03220 -0.01964
O2 -0.00571 0.00824 -0.00866
O3 0.00843 -0.01273 0.00353
O4 -0.00360 0.00632 0.00200
O5 0.00496 0.00743 -0.00079
O6 0.00132 -0.00565 -0.00171
O7 0.00010 -0.00022 -0.00104
O8 0.00358 -0.00255 -0.00475
O9 0.00575 0.00776 0.00729
O10 -0.01180 -0.00237 -0.00390
O11 0.00033 -0.01411 0.00803
O12 0.00136 -0.00044 0.00326
O13 0.00406 -0.00308 0.00208
O14 -0.00075 0.00908 0.00385
O15 0.00133 -0.01055 -0.00816
O16 -0.01062 0.01662 -0.01238
O17 -0.00648 -0.00277 0.00728
O18 0.00124 0.00231 -0.00069
O19 0.00928 0.00413 0.00436
O20 -0.00106 0.00121 0.00072
O21 -0.00029 -0.00140 -0.00701
O22 0.00675 -0.00335 -0.00509
O23 0.00365 0.00588 0.00915
O24 0.00290 -0.00181 -0.00043
O25 0.00027 -0.00555 0.00503
O26 -0.00064 0.00089 0.00005
O27 0.00432 -0.00392 0.00400
O28 -0.00084 0.00306 0.00088
Na1 0.00193 0.00100 0.00407
Cr1 -0.01600 -0.00420 0.02566
Cr2 0.00096 0.00474 0.00647
Cr3 -0.00724 0.00091 -0.00635
Cr4 -0.00708 0.00410 0.00032
Cr5 0.00359 0.01358 0.01880
Cr6 0.00035 -0.02131 0.01262
Cr7 0.00310 0.00747 -0.00521
Cr8 0.00562 -0.00260 -0.00204
Cu1 -0.00005 0.00063 0.00041

Li3 moved by 0.00030 0.00604 -0.01373
Li1 -0.00238 0.00390 0.00465
Li2 -0.00204 0.00034 -0.00394
Li3 -0.00180 -0.03150 0.04290
Li4 0.00121 -0.00141 -0.00284
Li5 0.00028 0.00022 -0.00173
Li6 0.00131 0.00023 0.00123
O1 -0.00502 -0.03215 -0.01866
O2 -0.00075 -0.00347 0.00116
O3 -0.00998 0.00883 -0.00374
O4 0.00746 0.00921 -0.00598
O5 0.01242 0.00894 0.00069
O6 -0.00324 0.00292 -0.00633
O7 -0.00100 0.00045 0.00266
O8 0.00365 -0.00261 -0.00222
O9 0.00542 0.00488 0.00529
O10 0.00511 -0.00413 0.00194
O11 0.00191 -0.01366 0.00549
O12 -0.00079 0.00274 -0.00103
O13 0.00299 -0.00200 0.00605
O14 -0.00060 0.00890 0.00685
O15 -0.00067 0.00074 -0.00010
O16 -0.01125 0.01696 -0.01123
O17 -0.00650 -0.00181 0.00473
O18 0.00123 0.00452 -0.00258
O19 -0.01364 0.00254 -0.00128
O20 -0.00486 -0.00706 -0.00803
O21 -0.00523 -0.00014 0.00329
O22 0.00572 -0.00305 -0.00326
O23 0.00627 0.01303 0.00666
O24 -0.00031 -0.00138 -0.00065
O25 0.00088 -0.00652 0.00452
O26 -0.00048 -0.00105 0.00038
O27 0.00450 -0.00598 0.00746
O28 -0.00137 0.00496 0.00371
Na1 0.00073 0.00120 -0.00082
Cr1 0.01286 0.00916 -0.01859
Cr2 -0.00323 -0.00647 -0.00100
Cr3 0.00324 0.00000 -0.00510
Cr4 0.00325 -0.00347 -0.01165
Cr5 -0.00141 0.01140 0.01889
Cr6 0.00158 0.01277 -0.00408
Cr7 -0.00298 -0.00122 -0.00861
Cr8 -0.00322 -0.00112 -0.00962
Cu1 0.00068 0.00137 0.00453

Li4 moved by 0.01500 0.00001 0.00003
Li1 0.00025 -0.00022 0.00107
Li2 -0.00415 0.00114 -0.00002
Li3 0.00170 -0.00031 -0.00115
Li4 -0.04363 0.00196 -0.00054
Li5 0.00504 0.00230 0.00004
Li6 0.00052 -0.00112 -0.00039
O1 -0.00576 -0.02853 -0.01693
O2 -0.00458 0.00520 -0.00639
O3 -0.00264 -0.00191 0.00242
O4 0.00139 0.00693 -0.00154
O5 -0.00402 0.00745 -0.00211
O6 -0.00052 -0.00034 -0.00257
O7 0.00368 -0.00074 0.00140
O8 0.00320 -0.00282 -0.00442
O9 0.00545 0.00676 0.00612
O10 0.00046 -0.00099 -0.00126
O11 0.00036 -0.01501 0.00777
O12 -0.00018 0.00094 0.00150
O13 0.00217 -0.00259 0.00305
O14 0.00013 0.00687 0.00347
O15 0.00737 -0.00364 -0.00294
O16 -0.00010 0.02729 -0.01226
O17 -0.00454 -0.00165 0.00188
O18 0.00162 0.00402 -0.00130
O19 0.00563 0.00382 0.00345
O20 -0.00342 -0.00272 -0.00371
O21 -0.00311 -0.00070 -0.00220
O22 0.00727 -0.00048 0.00243
O23 0.00611 0.00984 0.00918
O24 -0.00134 -0.00195 -0.00085
O25 0.00050 -0.00665 0.00481
O26 -0.00118 0.00015 0.00122
O27 0.01188 -0.00827 0.00808
O28 -0.00353 0.00319 0.00176
Na1 0.00271 0.00058 0.00161
Cr1 -0.00298 -0.00892 -0.00333
Cr2 -0.00073 -0.00354 -0.00029
Cr3 -0.00535 0.00213 -0.00553
Cr4 0.00252 0.00222 -0.00419
Cr5 0.01642 -0.00155 0.03245
Cr6 0.00088 -0.00428 0.00460
Cr7 0.01069 0.00299 -0.01782
Cr8 -0.00619 0.00232 -0.00895
Cu1 -0.00004 0.00081 0.00241

Li4 moved by -0.01500 -0.00001 -0.00003
Li1 -0.00127 0.00082 0.00215
Li2 -0.00039 -0.00218 -0.00170
Li3 0.00202 -0.00138 0.00077
Li4 0.04563 -0.00237 0.00092
Li5 -0.00515 -0.00227 0.00106
Li6 0.00025 0.00057 -0.00088
O1 -0.00422 -0.03586 -0.02136
O2 -0.00185 -0.00048 -0.00108
O3 0.00092 -0.00046 -0.00443
O4 0.00177 0.00764 -0.00197
O5 0.02140 0.00892 0.00201
O6 -0.00119 -0.00231 -0.00541
O7 -0.00465 0.00089 0.00027
O8 0.00403 -0.00233 -0.00253
O9 0.00572 0.00588 0.00646
O10 -0.00711 -0.00548 -0.00070
O11 0.00188 -0.01278 0.00575
O12 0.00072 0.00131 0.00079
O13 0.00494 -0.00259 0.00511
O14 -0.00149 0.01113 0.00724
O15 -0.00649 -0.00660 -0.00557
O16 -0.02354 0.00630 -0.01238
O17 -0.00847 -0.00295 0.01016
O18 0.00085 0.00280 -0.00197
O19 -0.01013 0.00284 -0.00040
O20 -0.00249 -0.00310 -0.00359
O21 -0.00239 -0.00084 -0.00154
O22 0.00531 -0.00579 -0.01098
O23 0.00379 0.00901 0.00658
O24 0.00384 -0.00125 -0.00026
O25 0.00064 -0.00541 0.00473
O26 0.00005 -0.00030 -0.00076
O27 -0.00316 -0.00181 0.00353
O28 0.00130 0.00479 0.00280
Na1 -0.00005 0.00164 0.00164
Cr1 -0.00001 0.01405 0.01018
Cr2 -0.00147 0.00176 0.00560
Cr3 0.00142 -0.00123 -0.00590
Cr4 -0.00632 -0.00138 -0.00722
Cr5 -0.01429 0.02665 0.00509
Cr6 0.00100 -0.00439 0.00400
Cr7 -0.01059 0.00336 0.00408
Cr8 0.00855 -0.00603 -0.00280
Cu1 0.00065 0.00122 0.00253

Li4 moved by -0.00011 0.01500 0.00000
Li1 -0.00018 0.00130 0.00201
Li2 -0.00034 0.00619 -0.00035
Li3 0.00278 -0.00160 0.00059
Li4 0.00221 -0.04563 -0.00545
Li5 0.00203 -0.00116 0.00031
Li6 -0.00005 -0.00089 -0.00100
O1 -0.00420 -0.03240 -0.01873
O2 -0.00149 -0.00195 -0.00087
O3 0.00125 -0.00031 -0.00657
O4 0.00132 0.00568 -0.00077
O5 0.00476 0.00878 -0.00103
O6 -0.00308 -0.00388 -0.00547
O7 0.00435 0.00848 -0.00378
O8 0.00375 -0.00307 -0.00490
O9 0.00517 0.00522 0.00576
O10 0.00148 -0.00315 0.00126
O11 0.00038 -0.01827 0.00897
O12 0.00071 0.00128 -0.00029
O13 0.00303 -0.00325 0.00362
O14 -0.00072 0.00627 0.00428
O15 -0.00473 -0.00422 -0.00547
O16 -0.01058 0.01971 -0.01143
O17 -0.00614 -0.00249 0.00724
O18 0.00180 0.00758 -0.00324
O19 -0.01039 0.00235 -0.00139
O20 -0.00259 -0.00182 -0.00247
O21 -0.00304 -0.00079 -0.00135
O22 0.00253 0.00648 0.00297
O23 0.00696 0.01384 0.01031
O24 0.00536 -0.00175 0.00057
O25 0.00087 -0.00516 0.00390
O26 -0.00248 -0.00001 0.00509
O27 0.01033 -0.00896 0.01112
O28 -0.00105 0.00516 0.00260
Na1 0.00076 0.00236 0.00140
Cr1 -0.00200 0.01892 0.01502
Cr2 -0.00825 0.00067 0.01650
Cr3 0.00193 0.00038 -0.00186
Cr4 -0.00357 -0.00122 -0.00469
Cr5 -0.00105 0.01328 0.01600
Cr6 -0.00194 -0.00316 0.00133
Cr7 0.00757 -0.00014 -0.02153
Cr8 -0.00361 0.01027 -0.02006
Cu1 0.00010 0.00106 0.00182

Li4 moved by 0.00011 -0.01500 0.00000
Li1 -0.00084 -0.00070 0.00120
Li2 -0.00411 -0.00712 -0.00134
Li3 0.00094 -0.00009 -0.00098
Li4 -0.00286 0.04470 0.00411
Li5 -0.00207 0.00129 0.00079
Li6 0.00081 0.00034 -0.00026
O1 -0.00577 -0.03190 -0.01953
O2 -0.00496 0.00669 -0.00661
O3 -0.00298 -0.00206 0.00460
O4 0.00183 0.00889 -0.00273
O5 0.01252 0.00760 0.00089
O6 0.00135 0.00122 -0.00251
O7 -0.00534 -0.00765 0.00611
O8 0.00349 -0.00209 -0.00206
O9 0.00600 0.00742 0.00682
O10 -0.00818 -0.00334 -0.00323
O11 0.00186 -0.00953 0.00455
O12 -0.00018 0.00096 0.00261
O13 0.00407 -0.00190 0.00453
O14 -0.00063 0.01172 0.00640
O15 0.00603 -0.00628 -0.00330
O16 -0.01119 0.01396 -0.01218
O17 -0.00684 -0.00208 0.00473
O18 0.00068 -0.00074 -0.00004
O19 0.00594 0.00431 0.00446
O20 -0.00332 -0.00400 -0.00483
O21 -0.00246 -0.00075 -0.00238
O22 0.01031 -0.01223 -0.01183
O23 0.00295 0.00503 0.00545
O24 -0.00274 -0.00144 -0.00165
O25 0.00027 -0.00691 0.00564
O26 0.00136 -0.00014 -0.00466
O27 -0.00179 -0.00133 0.00066
O28 -0.00117 0.00291 0.00204
Na1 0.00190 -0.00015 0.00185
Cr1 -0.00096 -0.01390 -0.00827
Cr2 0.00592 -0.00245 -0.01110
Cr3 -0.00590 0.00052 -0.00959
Cr4 -0.00028 0.00192 -0.00681
Cr5 0.00331 0.01153 0.02175
Cr6 0.00384 -0.00550 0.00726
Cr7 -0.00738 0.00640 0.00782
Cr8 0.00601 -0.01411 0.00853
Cu1 0.00050 0.00097 0.00311

Li4 moved by -0.00030 -0.00604 0.01373
Li1 -0.00124 -0.00022 0.00340
Li2 -0.00244 -0.00272 -0.00398
Li3 0.00163 -0.00030 0.00188
Li4 -0.00023 0.01313 -0.03530
Li5 -0.00165 0.00020 -0.00162
Li6 0.00019 -0.00046 0.00179
O1 -0.00578 -0.03055 -0.01810
O2 -0.00335 0.00186 -0.00253
O3 -0.00046 -0.00106 -0.00142
O4 0.00182 0.00912 -0.00337
O5 0.01099 0.00780 0.00043
O6 -0.00239 -0.00186 -0.00514
O7 0.00345 0.00116 0.00035
O8 0.00343 -0.00264 -0.00285
O9 0.00571 0.00645 0.00569
O10 -0.01051 -0.00236 -0.00373
O11 0.00176 -0.00940 0.00367
O12 0.00006 0.00096 0.00051
O13 0.00377 -0.00316 0.00527
O14 -0.00156 0.01189 0.00787
O15 -0.00042 -0.00557 -0.00155
O16 -0.00763 0.02066 -0.00927
O17 -0.00604 -0.00157 0.00172
O18 0.00150 0.00408 -0.00258
O19 -0.00441 0.00332 0.00108
O20 -0.00343 -0.00434 -0.00589
O21 -0.00260 -0.00055 -0.00144
O22 0.01107 -0.00984 -0.00934
O23 0.00330 0.00587 0.00403
O24 0.00230 -0.00152 -0.00030
O25 0.00030 -0.00712 0.00448
O26 0.00163 -0.00087 -0.00469
O27 -0.00344 0.00113 0.00322
O28 -0.00141 0.00279 0.00221
Na1 0.00123 0.00043 0.00024
Cr1 -0.00067 0.00518 0.00368
Cr2 -0.00591 0.00202 0.01287
Cr3 -0.00043 0.00099 -0.00538
Cr4 -0.00189 0.00213 -0.00582
Cr5 0.00770 0.00446 0.02779
Cr6 0.00587 -0.00621 0.00804
Cr7 -0.00963 0.00262 0.01220
Cr8 0.00825 -0.01723 0.00812
Cu1 0.00153 0.00132 0.00375

Li4 moved by 0.00030 0.00604 -0.01373
Li1 0.00022 0.00084 -0.00018
Li2 -0.00206 0.00166 0.00227
Li3 0.00210 -0.00141 -0.00226
Li4 0.00091 -0.01438 0.03409
Li5 0.00164 -0.00008 0.00268
Li6 0.00058 -0.00008 -0.00304
O1 -0.00419 -0.03378 -0.02018
O2 -0.00307 0.00284 -0.00492
O3 -0.00125 -0.00130 -0.00062
O4 0.00133 0.00547 -0.00014
O5 0.00628 0.00859 -0.00056
O6 0.00068 -0.00078 -0.00284
O7 -0.00443 -0.00077 0.00148
O8 0.00381 -0.00253 -0.00413
O9 0.00546 0.00619 0.00688
O10 0.00374 -0.00409 0.00174
O11 0.00049 -0.01842 0.00985
O12 0.00046 0.00127 0.00181
O13 0.00335 -0.00200 0.00290
O14 0.00018 0.00614 0.00285
O15 0.00099 -0.00420 -0.00664
O16 -0.01463 0.01296 -0.01447
O17 -0.00691 -0.00301 0.01024
O18 0.00098 0.00273 -0.00070
O19 -0.00014 0.00333 0.00195
O20 -0.00248 -0.00150 -0.00142
O21 -0.00291 -0.00098 -0.00227
O22 0.00184 0.00425 0.00038
O23 0.00657 0.01298 0.01174
O24 0.00029 -0.00167 -0.00079
O25 0.00084 -0.00494 0.00505
O26 -0.00276 0.00070 0.00513
O27 0.01180 -0.01162 0.00874
O28 -0.00082 0.00526 0.00242
Na1 0.00142 0.00178 0.00300
Cr1 -0.00230 0.00005 0.00325
Cr2 0.00363 -0.00376 -0.00754
Cr3 -0.00350 -0.00011 -0.00602
Cr4 -0.00195 -0.00138 -0.00569
Cr5 -0.00555 0.02047 0.00993
Cr6 -0.00391 -0.00246 0.00056
Cr7 0.00995 0.00376 -0.02603
Cr8 -0.00582 0.01327 -0.01968
Cu1 -0.00093 0.00072 0.00118

Li5 moved by 0.01500 0.00001 0.00003
Li1 -0.00047 0.00077 0.00074
Li2 -0.00050 -0.00126 -0.00095
Li3 0.00272 -0.00129 -0.00069
Li4 0.00525 0.00170 -0.00138
Li5 -0.04672 0.00505 0.00010
Li6 -0.00051 0.00052 -0.00049
O1 -0.00460 -0.03415 -0.02063
O2 -0.00424 0.00215 -0.00398
O3 -0.00129 -0.00126 -0.00074
O4 0.00053 0.00587 -0.00069
O5 0.01257 0.01005 -0.00054
O6 -0.00091 -0.00149 -0.00483
O7 -0.00091 -0.00052 -0.00011
O8 0.00808 -0.00310 -0.00357
O9 0.00579 0.00659 0.00689
O10 -0.01669 -0.00451 -0.00391
O11 0.00089 -0.01436 0.00709
O12 -0.00138 0.00050 0.00432
O13 0.00143 -0.00016 0.00148
O14 -0.00220 0.01292 0.00826
O15 -0.00232 -0.00609 -0.00509
O16 -0.00290 0.01371 -0.00956
O17 -0.00707 -0.00259 0.00753
O18 0.00135 0.00269 -0.00187
O19 -0.00420 0.00312 0.00132
O20 -0.00183 -0.00235 -0.00236
O21 -0.00246 0.00113 0.00482
O22 0.00590 -0.00314 -0.00470
O23 0.00455 0.00961 0.00783
O24 0.00867 -0.00067 0.00094
O25 0.00072 -0.00517 0.00467
O26 0.00170 -0.00024 -0.00361
O27 0.01819 0.00357 0.00603
O28 0.00571 0.00409 0.00172
Na1 -0.00059 0.00270 0.00213
Cr1 0.00226 0.00460 0.00466
Cr2 -0.00452 0.00153 0.00353
Cr3 -0.00234 -0.00145 -0.00635
Cr4 -0.00182 -0.01156 -0.01159
Cr5 -0.00608 0.01757 0.01499
Cr6 0.01241 -0.00503 -0.00500
Cr7 0.00006 0.00321 -0.00648
Cr8 0.01756 -0.01445 0.00724
Cu1 0.00018 0.00121 0.00286

Li5 moved by -0.01500 -0.00001 -0.00003
Li1 -0.00054 -0.00017 0.00247
Li2 -0.00401 0.00022 -0.00076
Li3 0.00101 -0.00041 0.00030
Li4 -0.00494 -0.00247 0.00017
Li5 0.04465 -0.00525 -0.00054
Li6 0.00127 -0.00106 -0.00077
O1 -0.00538 -0.03022 -0.01768
O2 -0.00219 0.00260 -0.00350
O3 -0.00044 -0.00111 -0.00123
O4 0.00262 0.00869 -0.00281
O5 0.00473 0.00632 0.00043
O6 -0.00081 -0.00117 -0.00317
O7 0.00000 0.00073 0.00172
O8 -0.00077 -0.00199 -0.00340
O9 0.00536 0.00603 0.00567
O10 0.00993 -0.00198 0.00193
O11 0.00135 -0.01344 0.00645
O12 0.00190 0.00174 -0.00199
O13 0.00567 -0.00498 0.00666
O14 0.00085 0.00511 0.00245
O15 0.00298 -0.00362 -0.00307
O16 -0.01885 0.02007 -0.01424
O17 -0.00593 -0.00199 0.00447
O18 0.00113 0.00418 -0.00142
O19 -0.00016 0.00354 0.00178
O20 -0.00407 -0.00347 -0.00493
O21 -0.00313 -0.00277 -0.00839
O22 0.00658 -0.00327 -0.00367
O23 0.00536 0.00924 0.00795
O24 -0.00604 -0.00252 -0.00202
O25 0.00043 -0.00686 0.00485
O26 -0.00281 0.00010 0.00403
O27 -0.00742 -0.01365 0.00642
O28 -0.00814 0.00441 0.00323
Na1 0.00327 -0.00048 0.00112
Cr1 -0.00529 0.00042 0.00210
Cr2 0.00218 -0.00332 0.00190
Cr3 -0.00173 0.00237 -0.00497
Cr4 -0.00201 0.01228 0.00009
Cr5 0.00833 0.00737 0.02278
Cr6 -0.01045 -0.00367 0.01358
Cr7 0.00010 0.00309 -0.00728
Cr8 -0.01505 0.01056 -0.01878
Cu1 0.00042 0.00082 0.00207

Li5 moved by -0.00011 0.01500 0.00000
Li1 0.00052 -0.00061 0.00238
Li2 -0.00311 0.00086 -0.00121
Li3 0.00224 0.00032 0.00015
Li4 0.00238 -0.00166 -0.00092
Li5 0.00598 -0.04795 -0.00850
Li6 -0.00068 -0.00007 -0.00127
O1 -0.00536 -0.03505 -0.01984
O2 -0.00356 0.00170 -0.00395
O3 -0.00059 -0.00098 -0.00235
O4 0.00048 0.00224 0.00051
O5 0.01375 0.00786 0.00230
O6 -0.00156 -0.00242 -0.00458
O7 -0.00036 -0.00037 -0.00097
O8 0.00889 0.00465 -0.00734
O9 0.00397 0.00332 0.00489
O10 -0.00811 -0.00224 -0.00252
O11 0.00088 -0.01545 0.00785
O12 0.00252 0.00189 -0.00462
O13 0.00616 -0.00660 0.00713
O14 0.00018 0.00832 0.00518
O15 0.00035 -0.00379 -0.00397
O16 -0.00540 0.01350 -0.00652
O17 -0.00792 -0.00318 0.01099
O18 0.00121 0.00456 -0.00255
O19 0.00219 0.00282 0.00250
O20 -0.00049 0.00141 -0.00037
O21 -0.00752 0.00672 0.00611
O22 0.00591 -0.00325 -0.00344
O23 0.00489 0.01043 0.00865
O24 -0.00576 -0.00332 -0.00274
O25 0.00112 -0.00306 0.00325
O26 -0.00052 -0.00001 0.00198
O27 0.00384 -0.00278 0.00619
O28 -0.00658 0.00703 0.00407
Na1 0.00321 0.00845 0.00219
Cr1 -0.00345 0.00124 0.00428
Cr2 0.00227 -0.00093 0.00688
Cr3 -0.00926 0.00393 0.00742
Cr4 -0.00507 0.01791 0.00518
Cr5 -0.00321 0.02546 0.00403
Cr6 0.00923 -0.00698 -0.00920
Cr7 -0.00288 0.00434 -0.00991
Cr8 -0.00109 0.00049 -0.00897
Cu1 0.00030 0.00124 0.00162

Li5 moved by 0.00011 -0.01500 0.00000
Li1 -0.00154 0.00121 0.00084
Li2 -0.00140 -0.00189 -0.00051
Li3 0.00149 -0.00201 -0.00053
Li4 -0.00212 0.00079 -0.00028
Li5 -0.00508 0.04797 0.00958
Li6 0.00145 -0.00049 0.00000
O1 -0.00463 -0.02929 -0.01843
O2 -0.00287 0.00302 -0.00352
O3 -0.00113 -0.00139 0.00034
O4 0.00266 0.01233 -0.00400
O5 0.00360 0.00851 -0.00240
O6 -0.00017 -0.00025 -0.00342
O7 -0.00056 0.00059 0.00259
O8 -0.00165 -0.01026 -0.00032
O9 0.00720 0.00931 0.00768
O10 0.00147 -0.00425 0.00058
O11 0.00137 -0.01235 0.00569
O12 -0.00198 0.00035 0.00691
O13 0.00097 0.00143 0.00102
O14 -0.00154 0.00963 0.00549
O15 0.00027 -0.00602 -0.00428
O16 -0.01624 0.02039 -0.01739
O17 -0.00507 -0.00140 0.00103
O18 0.00127 0.00231 -0.00074
O19 -0.00668 0.00384 0.00056
O20 -0.00542 -0.00724 -0.00693
O21 0.00174 -0.00877 -0.00941
O22 0.00657 -0.00315 -0.00493
O23 0.00503 0.00843 0.00712
O24 0.00834 0.00013 0.00164
O25 0.00001 -0.00898 0.00627
O26 -0.00063 -0.00015 -0.00150
O27 0.00489 -0.00716 0.00528
O28 0.00366 0.00174 0.00123
Na1 -0.00061 -0.00638 0.00104
Cr1 0.00047 0.00390 0.00258
Cr2 -0.00455 -0.00086 -0.00142
Cr3 0.00532 -0.00305 -0.01883
Cr4 0.00119 -0.01707 -0.01657
Cr5 0.00545 -0.00043 0.03352
Cr6 -0.00736 -0.00165 0.01777
Cr7 0.00303 0.00195 -0.00384
Cr8 0.00347 -0.00411 -0.00277
Cu1 0.00029 0.00079 0.00331

Li5 moved by -0.00030 -0.00604 0.01373
Li1 -0.00070 0.00117 0.00395
Li2 -0.00236 -0.00126 -0.00235
Li3 0.00098 -0.00168 0.00178
Li4 -0.00137 -0.00021 -0.00270
Li5 -0.00105 0.01120 -0.03482
Li6 0.00143 0.00028 0.00284
O1 -0.00533 -0.02921 -0.01720
O2 -0.00291 0.00143 -0.00224
O3 -0.00101 -0.00120 -0.00180
O4 0.00287 0.01310 -0.00545
O5 0.00040 0.00934 -0.00290
O6 -0.00074 -0.00036 -0.00382
O7 -0.00048 0.00037 0.00114
O8 0.00834 -0.00054 -0.00223
O9 0.00389 0.00376 0.00377
O10 0.00217 -0.00415 0.00073
O11 0.00135 -0.01228 0.00512
O12 0.00074 0.00137 0.00037
O13 0.00383 -0.00299 0.00534
O14 -0.00144 0.01055 0.00685
O15 -0.00019 -0.00560 -0.00382
O16 -0.01870 0.02331 -0.01529
O17 -0.00471 -0.00094 -0.00003
O18 0.00073 0.00164 -0.00144
O19 0.00036 0.00307 0.00212
O20 -0.00552 -0.00723 -0.00888
O21 0.00272 -0.00722 -0.00716
O22 0.00641 -0.00293 -0.00387
O23 0.00490 0.00831 0.00621
O24 -0.00203 -0.00149 -0.00119
O25 0.00044 -0.00522 0.00309
O26 0.00039 -0.00096 -0.00350
O27 0.00883 -0.00239 0.00798
O28 -0.00257 0.00405 0.00540
Na1 0.00103 -0.00137 -0.00135
Cr1 -0.00255 0.00379 0.00266
Cr2 0.00064 -0.00053 0.00266
Cr3 -0.00683 0.00458 0.00580
Cr4 -0.00106 0.00389 -0.00481
Cr5 0.00850 -0.00434 0.03474
Cr6 -0.01078 -0.00427 0.02318
Cr7 0.00535 0.00115 -0.00329
Cr8 0.00529 -0.00921 0.00093
Cu1 0.00071 0.00122 0.00346

Li5 moved by 0.00030 0.00604 -0.01373
Li1 -0.00032 -0.00055 -0.00074
Li2 -0.00215 0.00023 0.00065
Li3 0.00275 -0.00003 -0.00217
Li4 0.00160 -0.00065 0.00152
Li5 0.00053 -0.01065 0.03622
Li6 -0.00066 -0.00082 -0.00409
O1 -0.00463 -0.03519 -0.02112
O2 -0.00353 0.00330 -0.00525
O3 -0.00071 -0.00117 -0.00021
O4 0.00028 0.00150 0.00194
O5 0.01701 0.00700 0.00281
O6 -0.00098 -0.00230 -0.00418
O7 -0.00044 -0.00015 0.00051
O8 -0.00107 -0.00490 -0.00506
O9 0.00727 0.00886 0.00880
O10 -0.00879 -0.00234 -0.00267
O11 0.00090 -0.01553 0.00842
O12 -0.00023 0.00086 0.00198
O13 0.00327 -0.00215 0.00279
O14 0.00009 0.00743 0.00384
O15 0.00082 -0.00419 -0.00442
O16 -0.00264 0.01085 -0.00892
O17 -0.00828 -0.00365 0.01204
O18 0.00174 0.00520 -0.00185
O19 -0.00481 0.00358 0.00094
O20 -0.00037 0.00139 0.00157
O21 -0.00860 0.00492 0.00405
O22 0.00608 -0.00348 -0.00453
O23 0.00502 0.01056 0.00957
O24 0.00470 -0.00169 0.00012
O25 0.00070 -0.00679 0.00644
O26 -0.00156 0.00080 0.00400
O27 0.00034 -0.00756 0.00357
O28 0.00038 0.00401 -0.00083
Na1 0.00163 0.00361 0.00459
Cr1 -0.00044 0.00132 0.00421
Cr2 -0.00297 -0.00124 0.00272
Cr3 0.00285 -0.00372 -0.01718
Cr4 -0.00279 -0.00327 -0.00675
Cr5 -0.00632 0.02955 0.00280
Cr6 0.01253 -0.00444 -0.01447
Cr7 -0.00526 0.00517 -0.01046
Cr8 -0.00285 0.00550 -0.01266
Cu1 -0.00012 0.00082 0.00146

Li6 moved by 0.01500 0.00001 0.00003
Li1 0.00417 -0.00181 0.00055
Li2 -0.00158 -0.00020 -0.00097
Li3 0.00350 0.00015 -0.00073
Li4 0.00025 -0.00085 -0.00099
Li5 -0.00090 -0.00102 0.00120
Li6 -0.04583 -0.00970 -0.00359
O1 -0.00457 -0.03356 -0.01944
O2 -0.00370 0.00239 -0.00403
O3 -0.00135 -0.00130 -0.00106
O4 -0.00023 0.00187 0.00145
O5 0.00769 0.00827 0.00013
O6 -0.00282 -0.00324 -0.00581
O7 -0.00177 0.00092 0.00310
O8 0.00318 -0.00250 -0.00259
O9 0.01254 0.01169 0.00983
O10 -0.01778 -0.00182 -0.00421
O11 -0.00158 -0.01250 0.00568
O12 -0.00014 0.00148 0.00003
O13 0.00335 -0.00293 0.00372
O14 -0.00154 0.00997 0.00635
O15 0.00015 -0.00480 -0.00415
O16 -0.01095 0.01701 -0.01173
O17 -0.00196 -0.00264 0.00671
O18 0.00810 0.00353 -0.00151
O19 0.00063 0.00119 0.00111
O20 0.01369 -0.00876 -0.00456
O21 0.00009 -0.00082 -0.00688
O22 0.00585 -0.00312 -0.00411
O23 0.00430 0.00999 0.00816
O24 0.00604 -0.00171 0.00044
O25 0.00098 -0.00504 0.00351
O26 -0.00036 0.00058 0.00719
O27 0.00550 -0.00514 0.00664
O28 -0.00124 0.00534 0.00236
Na1 0.00110 0.00200 0.00216
Cr1 -0.00097 0.00273 0.00403
Cr2 -0.00089 0.00913 -0.00303
Cr3 -0.00879 -0.00420 -0.00889
Cr4 -0.00391 -0.00166 -0.00476
Cr5 -0.00020 0.01472 0.01815
Cr6 0.01709 0.00785 0.01893
Cr7 0.00315 0.00068 -0.00615
Cr8 0.01207 -0.00066 -0.01515
Cu1 -0.00040 -0.00149 0.00292

Li6 moved by -0.01500 -0.00001 -0.00003
Li1 -0.00525 0.00247 0.00268
Li2 -0.00294 -0.00084 -0.00074
Li3 0.00022 -0.00186 0.00035
Li4 -0.00002 0.00001 -0.00020
Li5 0.00088 0.00113 -0.00012
Li6 0.04913 0.00912 0.00378
O1 -0.00541 -0.03077 -0.01884
O2 -0.00274 0.00233 -0.00345
O3 -0.00038 -0.00108 -0.00096
O4 0.00339 0.01276 -0.00497
O5 0.00956 0.00811 -0.00028
O6 0.00111 0.00059 -0.00217
O7 0.00086 -0.00071 -0.00147
O8 0.00406 -0.00266 -0.00436
O9 -0.00147 0.00111 0.00287
O10 0.01115 -0.00467 0.00227
O11 0.00380 -0.01521 0.00779
O12 0.00066 0.00075 0.00231
O13 0.00377 -0.00223 0.00444
O14 0.00019 0.00802 0.00435
O15 0.00048 -0.00498 -0.00408
O16 -0.01092 0.01656 -0.01186
O17 -0.01111 -0.00186 0.00530
O18 -0.00550 0.00373 -0.00205
O19 -0.00505 0.00545 0.00194
O20 -0.02197 0.00258 -0.00372
O21 -0.00562 -0.00070 0.00320
O22 0.00664 -0.00329 -0.00429
O23 0.00561 0.00888 0.00762
O24 -0.00349 -0.00148 -0.00154
O25 0.00016 -0.00702 0.00602
O26 -0.00066 -0.00082 -0.00685
O27 0.00331 -0.00475 0.00482
O28 -0.00099 0.00271 0.00226
Na1 0.00157 0.00021 0.00108
Cr1 -0.00204 0.00238 0.00283
Cr2 -0.00142 -0.01096 0.00847
Cr3 0.00476 0.00505 -0.00260
Cr4 0.00010 0.00241 -0.00676
Cr5 0.00249 0.01027 0.01942
Cr6 -0.01528 -0.01666 -0.01045
Cr7 -0.00296 0.00552 -0.00751
Cr8 -0.00969 -0.00315 0.00348
Cu1 0.00097 0.00353 0.00201

Li6 moved by -0.00011 0.01500 0.00000
Li1 -0.00256 -0.00086 0.00181
Li2 -0.00261 0.00012 -0.00109
Li3 0.00261 0.00048 -0.00014
Li4 -0.00072 -0.00104 -0.00109
Li5 0.00078 0.00027 0.00126
Li6 -0.00913 -0.04434 0.01373
O1 -0.00507 -0.02867 -0.01758
O2 -0.00347 0.00328 -0.00461
O3 -0.00062 -0.00139 -0.00128
O4 0.00077 0.00571 -0.00106
O5 0.00304 0.00791 -0.00095
O6 -0.00372 -0.00304 -0.00468
O7 -0.00226 0.00131 0.00526
O8 0.00524 -0.00333 -0.00825
O9 0.00101 0.00104 0.00057
O10 -0.00235 -0.00247 -0.00089
O11 0.00107 -0.01296 0.00682
O12 0.00035 0.00063 0.00228
O13 0.00399 -0.00354 0.00472
O14 0.00025 0.00599 0.00333
O15 0.00052 -0.00643 -0.00519
O16 -0.01007 0.01386 -0.00999
O17 -0.01137 0.00698 0.00686
O18 0.00753 0.00620 -0.00264
O19 -0.00676 0.00323 -0.00065
O20 -0.00157 -0.00062 -0.00404
O21 -0.00293 -0.00061 -0.00329
O22 0.00612 -0.00301 -0.00322
O23 0.00459 0.00849 0.00768
O24 0.00518 -0.00216 0.00109
O25 0.00125 -0.00803 0.00568
O26 0.00463 0.00332 -0.00756
O27 0.00253 -0.00193 0.00368
O28 -0.00116 0.00510 0.00328
Na1 0.00167 0.00078 0.00210
Cr1 0.00134 0.00386 0.00588
Cr2 0.00188 0.01495 -0.00930
Cr3 0.00240 0.01362 0.00654
Cr4 -0.00392 0.00082 -0.00890
Cr5 0.00899 0.01435 0.00572
Cr6 0.00549 -0.00189 0.00759
Cr7 0.00278 0.00223 -0.00723
Cr8 -0.00420 -0.00498 0.00657
Cu1 -0.00156 0.00680 0.00117

Li6 moved by 0.00011 -0.01500 0.00000
Li1 0.00153 0.00144 0.00140
Li2 -0.00190 -0.00116 -0.00063
Li3 0.00113 -0.00216 -0.00025
Li4 0.00097 0.00020 -0.00010
Li5 -0.00082 -0.00018 -0.00016
Li6 0.00896 0.04359 -0.01522
O1 -0.00489 -0.03569 -0.02072
O2 -0.00297 0.00146 -0.00288
O3 -0.00110 -0.00097 -0.00072
O4 0.00238 0.00881 -0.00242
O5 0.01434 0.00847 0.00084
O6 0.00199 0.00038 -0.00330
O7 0.00133 -0.00109 -0.00360
O8 0.00202 -0.00184 0.00125
O9 0.00995 0.01195 0.01226
O10 -0.00444 -0.00401 -0.00109
O11 0.00118 -0.01487 0.00674
O12 0.00018 0.00161 0.00005
O13 0.00313 -0.00163 0.00344
O14 -0.00161 0.01201 0.00736
O15 0.00011 -0.00336 -0.00305
O16 -0.01180 0.01973 -0.01361
O17 -0.00157 -0.01235 0.00601
O18 -0.00434 0.00155 -0.00139
O19 0.00228 0.00343 0.00369
O20 -0.00425 -0.00521 -0.00327
O21 -0.00255 -0.00093 -0.00048
O22 0.00637 -0.00339 -0.00516
O23 0.00532 0.01037 0.00809
O24 -0.00258 -0.00103 -0.00217
O25 -0.00010 -0.00403 0.00384
O26 -0.00556 -0.00388 0.00776
O27 0.00630 -0.00799 0.00778
O28 -0.00107 0.00296 0.00134
Na1 0.00099 0.00143 0.00116
Cr1 -0.00432 0.00125 0.00097
Cr2 -0.00415 -0.01665 0.01462
Cr3 -0.00639 -0.01263 -0.01784
Cr4 0.00006 -0.00007 -0.00262
Cr5 -0.00683 0.01064 0.03195
Cr6 -0.00353 -0.00664 0.00109
Cr7 -0.00265 0.00411 -0.00654
Cr8 0.00667 0.00128 -0.01822
Cu1 0.00221 -0.00487 0.00377

Li6 moved by -0.00030 -0.00604 0.01373
Li1 -0.00024 0.00093 -0.00091
Li2 -0.00233 -0.00052 0.00110
Li3 0.00159 -0.00104 -0.00191
Li4 0.00068 -0.00050 0.00189
Li5 -0.00020 -0.00060 0.00346
Li6 0.00138 0.03106 -0.04022
O1 -0.00475 -0.03503 -0.02163
O2 -0.00329 0.00272 -0.00472
O3 -0.00100 -0.00136 -0.00006
O4 0.00144 0.00555 -0.00051
O5 0.01643 0.00854 0.00115
O6 0.00157 -0.00007 -0.00257
O7 0.00135 -0.00122 -0.00307
O8 0.00431 -0.00235 -0.00463
O9 0.00359 0.00143 0.00737
O10 -0.00443 -0.00311 -0.00149
O11 0.00053 -0.01375 0.00690
O12 -0.00007 0.00145 0.00125
O13 0.00316 -0.00177 0.00278
O14 -0.00052 0.00809 0.00392
O15 0.00028 -0.00524 -0.00491
O16 -0.01246 0.02060 -0.01537
O17 0.00015 -0.01185 0.00803
O18 -0.00396 0.00269 0.00088
O19 -0.00496 0.00248 0.00078
O20 0.00140 -0.00525 -0.00081
O21 -0.00211 -0.00089 -0.00410
O22 0.00606 -0.00330 -0.00544
O23 0.00523 0.01095 0.00945
O24 -0.00190 -0.00137 -0.00183
O25 -0.00001 -0.00582 0.00618
O26 0.00136 -0.00135 0.00042
O27 0.00498 -0.00520 0.00404
O28 -0.00156 0.00467 0.00127
Na1 0.00086 0.00172 0.00352
Cr1 0.00089 0.00341 0.00443
Cr2 -0.00423 -0.01645 0.01325
Cr3 0.00059 0.00571 -0.00337
Cr4 0.00029 -0.00135 -0.00332
Cr5 -0.00994 0.00631 0.03822
Cr6 0.00396 -0.00012 0.00784
Cr7 -0.00324 0.00263 -0.00753
Cr8 -0.00224 0.00113 0.00015
Cu1 0.00128 -0.00252 0.00009

Li6 moved by 0.00030 0.00604 -0.01373
Li1 -0.00076 -0.00034 0.00411
Li2 -0.00218 -0.00051 -0.00281
Li3 0.00214 -0.00065 0.00152
Li4 -0.00043 -0.00035 -0.00308
Li5 0.00016 0.00068 -0.00237
Li6 -0.00147 -0.03124 0.03815
O1 -0.00521 -0.02931 -0.01668
O2 -0.00314 0.00201 -0.00276
O3 -0.00073 -0.00101 -0.00194
O4 0.00169 0.00898 -0.00297
O5 0.00099 0.00784 -0.00127
O6 -0.00330 -0.00261 -0.00543
O7 -0.00227 0.00144 0.00471
O8 0.00292 -0.00281 -0.00231
O9 0.00759 0.01130 0.00527
O10 -0.00232 -0.00337 -0.00049
O11 0.00171 -0.01408 0.00665
O12 0.00061 0.00079 0.00106
O13 0.00396 -0.00341 0.00539
O14 -0.00083 0.00989 0.00676
O15 0.00036 -0.00454 -0.00332
O16 -0.00942 0.01301 -0.00824
O17 -0.01301 0.00586 0.00517
O18 0.00719 0.00528 -0.00475
O19 0.00051 0.00417 0.00229
O20 -0.00738 -0.00065 -0.00646
O21 -0.00337 -0.00064 0.00033
O22 0.00642 -0.00310 -0.00294
O23 0.00467 0.00792 0.00632
O24 0.00449 -0.00183 0.00074
O25 0.00115 -0.00622 0.00334
O26 -0.00244 0.00122 -0.00008
O27 0.00378 -0.00463 0.00740
O28 -0.00065 0.00335 0.00334
Na1 0.00180 0.00051 -0.00027
Cr1 -0.00389 0.00170 0.00242
Cr2 0.00197 0.01479 -0.00789
Cr3 -0.00459 -0.00488 -0.00813
Cr4 -0.00416 0.00215 -0.00817
Cr5 0.01202 0.01849 -0.00036
Cr6 -0.00200 -0.00850 0.00085
Cr7 0.00336 0.00369 -0.00625
Cr8 0.00470 -0.00499 -0.01169
Cu1 -0.00068 0.00456 0.00481

O1 moved by 0.01500 0.00001 0.00003
Li1 -0.00066 0.00036 0.00150
Li2 -0.00562 -0.00054 -0.00233
Li3 0.00168 -0.00082 -0.00015
Li4 -0.00062 0.00036 -0.00113
Li5 0.00036 -0.00032 0.00002
Li6 0.00080 -0.00035 -0.00042
O1 -0.07062 -0.04694 -0.02531
O2 -0.00145 0.00101 -0.00287
O3 -0.00068 -0.00110 -0.00120
O4 0.00157 0.00723 -0.00180
O5 0.00697 0.02605 0.01150
O6 -0.00061 -0.00116 -0.00381
O7 -0.00071 -0.00025 0.00255
O8 0.00301 -0.00325 -0.00345
O9 0.00389 0.00410 0.00629
O10 -0.00230 -0.00318 -0.00072
O11 0.00180 -0.01297 0.00666
O12 0.00065 0.00125 0.00027
O13 0.00425 -0.00146 0.00153
O14 -0.00032 0.01063 0.00675
O15 0.00048 -0.00498 -0.00418
O16 -0.01812 0.00265 -0.02305
O17 -0.01364 -0.02070 -0.00128
O18 0.00109 0.00333 -0.00164
O19 -0.00063 0.00559 0.00083
O20 -0.00299 -0.00278 -0.00366
O21 -0.00259 -0.00108 -0.00251
O22 0.01142 -0.00457 -0.00748
O23 0.00541 0.00932 0.00810
O24 -0.00062 -0.00190 -0.00119
O25 0.00029 -0.00661 0.00494
O26 -0.00062 -0.00002 0.00034
O27 0.00415 -0.00462 0.00548
O28 -0.00091 0.00411 0.00162
Na1 0.01592 -0.01696 -0.01247
Cr1 -0.00404 0.00288 0.00245
Cr2 0.00018 -0.00115 0.00140
Cr3 0.00040 0.00039 -0.00407
Cr4 -0.00061 -0.00028 -0.00244
Cr5 0.07219 0.06048 0.04814
Cr6 0.00023 -0.00426 0.00461
Cr7 -0.00933 0.00419 -0.00464
Cr8 0.00092 -0.00324 -0.00667
Cu1 -0.00002 0.00154 0.00350

O1 moved by -0.01500 -0.00001 -0.00003
Li1 -0.00037 0.00024 0.00173
Li2 0.00106 -0.00050 0.00057
Li3 0.00205 -0.00087 -0.00023
Li4 0.00091 -0.00120 -0.00006
Li5 -0.00041 0.00041 0.00108
Li6 -0.00004 -0.00018 -0.00086
O1 0.06003 -0.02211 -0.01589
O2 -0.00502 0.00377 -0.00463
O3 -0.00104 -0.00127 -0.00081
O4 0.00159 0.00734 -0.00171
O5 0.01015 -0.01010 -0.01191
O6 -0.00111 -0.00153 -0.00421
O7 -0.00022 0.00045 -0.00087
O8 0.00424 -0.00189 -0.00353
O9 0.00730 0.00857 0.00629
O10 -0.00443 -0.00331 -0.00125
O11 0.00046 -0.01482 0.00688
O12 -0.00013 0.00099 0.00205
O13 0.00285 -0.00374 0.00670
O14 -0.00103 0.00743 0.00400
O15 0.00014 -0.00479 -0.00403
O16 -0.00406 0.03092 -0.00071
O17 0.00043 0.01593 0.01331
O18 0.00139 0.00353 -0.00166
O19 -0.00386 0.00112 0.00219
O20 -0.00291 -0.00304 -0.00364
O21 -0.00293 -0.00045 -0.00119
O22 0.00113 -0.00188 -0.00093
O23 0.00446 0.00949 0.00763
O24 0.00326 -0.00130 0.00011
O25 0.00086 -0.00542 0.00459
O26 -0.00052 -0.00013 0.00014
O27 0.00466 -0.00526 0.00598
O28 -0.00131 0.00393 0.00300
Na1 -0.01347 0.01990 0.01628
Cr1 0.00107 0.00219 0.00442
Cr2 -0.00249 -0.00062 0.00400
Cr3 -0.00433 0.00042 -0.00734
Cr4 -0.00327 0.00105 -0.00912
Cr5 -0.06852 -0.03093 -0.00773
Cr6 0.00168 -0.00441 0.00397
Cr7 0.00957 0.00212 -0.00903
Cr8 0.00154 -0.00056 -0.00503
Cu1 0.00058 0.00051 0.00145

O1 moved by -0.00011 0.01500 0.00000
Li1 0.00038 0.00123 0.00234
Li2 -0.00532 0.00057 -0.00256
Li3 0.00232 -0.00210 -0.00075
Li4 0.00377 -0.00068 0.00113
Li5 -0.00197 -0.00284 0.00247
Li6 -0.00100 0.00319 -0.00222
O1 -0.01405 -0.55773 -0.29036
O2 -0.00678 0.00538 -0.00594
O3 -0.00016 -0.00061 -0.00269
O4 0.00146 0.00655 -0.00080
O5 0.04621 0.00826 0.00816
O6 -0.00018 -0.00324 -0.00620
O7 -0.00091 -0.00128 0.00332
O8 0.00469 0.00507 -0.00819
O9 0.00723 0.01672 0.00136
O10 -0.00471 -0.00320 -0.00116
O11 0.00021 -0.01734 0.00786
O12 -0.00026 0.00105 0.00175
O13 0.00285 -0.00600 0.00880
O14 0.00041 0.01553 0.01037
O15 -0.00029 -0.00158 -0.00254
O16 -0.02247 0.05553 -0.01923
O17 -0.02247 -0.02405 0.03755
O18 0.00159 0.00335 -0.00239
O19 0.00080 0.00773 -0.00060
O20 -0.00205 -0.00264 -0.00245
O21 -0.00464 0.00091 0.00191
O22 0.00907 -0.00587 -0.00832
O23 0.00491 0.01026 0.00854
O24 0.00543 -0.00308 0.00250
O25 0.00181 -0.00065 0.00291
O26 -0.00181 0.00002 0.00404
O27 0.00375 -0.00304 0.00412
O28 -0.00074 0.00223 0.00132
Na1 -0.01200 0.01556 0.01411
Cr1 -0.00302 -0.00347 0.00516
Cr2 -0.00384 0.00162 0.00081
Cr3 -0.00624 -0.01902 0.00228
Cr4 -0.00295 0.00494 -0.01087
Cr5 0.02670 0.49319 0.25031
Cr6 0.00283 -0.00475 0.00029
Cr7 -0.01061 0.01057 -0.00793
Cr8 0.00309 -0.00740 -0.01059
Cu1 -0.00114 0.00116 0.00237

O1 moved by 0.00011 -0.01500 0.00000
Li1 -0.00141 -0.00063 0.00089
Li2 0.00085 -0.00158 0.00084
Li3 0.00141 0.00042 0.00040
Li4 -0.00357 -0.00021 -0.00237
Li5 0.00198 0.00294 -0.00144
Li6 0.00179 -0.00381 0.00102
O1 0.00799 0.52376 0.27408
O2 0.00036 -0.00070 -0.00150
O3 -0.00156 -0.00176 0.00067
O4 0.00168 0.00802 -0.00271
O5 -0.02979 0.00836 -0.00834
O6 -0.00155 0.00059 -0.00180
O7 -0.00002 0.00151 -0.00174
O8 0.00250 -0.01014 0.00117
O9 0.00387 -0.00410 0.01109
O10 -0.00200 -0.00328 -0.00081
O11 0.00205 -0.01043 0.00567
O12 0.00081 0.00120 0.00050
O13 0.00430 0.00086 -0.00071
O14 -0.00176 0.00244 0.00033
O15 0.00093 -0.00822 -0.00569
O16 0.00113 -0.02337 -0.00403
O17 0.01025 0.02049 -0.02639
O18 0.00089 0.00356 -0.00094
O19 -0.00516 -0.00103 0.00364
O20 -0.00388 -0.00318 -0.00488
O21 -0.00087 -0.00245 -0.00564
O22 0.00329 -0.00048 0.00006
O23 0.00499 0.00856 0.00719
O24 -0.00285 -0.00011 -0.00365
O25 -0.00064 -0.01139 0.00659
O26 0.00069 -0.00019 -0.00362
O27 0.00508 -0.00688 0.00739
O28 -0.00147 0.00584 0.00327
Na1 0.01351 -0.01229 -0.00979
Cr1 -0.00001 0.00863 0.00166
Cr2 0.00156 -0.00343 0.00471
Cr3 0.00226 0.01986 -0.01351
Cr4 -0.00096 -0.00423 -0.00044
Cr5 -0.02766 -0.49947 -0.23523
Cr6 -0.00091 -0.00391 0.00833
Cr7 0.01095 -0.00436 -0.00585
Cr8 -0.00068 0.00367 -0.00108
Cu1 0.00159 0.00096 0.00268

O1 moved by -0.00030 -0.00604 0.01373
Li1 -0.00084 0.00064 0.00069
Li2 -0.00322 -0.00092 -0.00074
Li3 0.00200 -0.00110 -0.00078
Li4 0.00070 0.00004 -0.00003
Li5 -0.00059 0.00057 0.00142
Li6 0.00066 -0.00024 -0.00184
O1 -0.00310 -0.07374 -0.12056
O2 -0.00381 0.00336 -0.00468
O3 -0.00088 -0.00123 -0.00070
O4 0.00159 0.00741 -0.00157
O5 0.01266 0.01043 -0.00274
O6 -0.00040 -0.00194 -0.00457
O7 -0.00084 -0.00052 0.00262
O8 0.00450 -0.00310 -0.00442
O9 0.00504 0.00001 0.01013
O10 -0.00385 -0.00331 -0.00108
O11 0.00134 -0.01350 0.00678
O12 -0.00046 0.00089 0.00288
O13 0.00218 -0.00356 0.00666
O14 -0.00026 0.01110 0.00661
O15 0.00022 -0.00502 -0.00430
O16 -0.01886 -0.00137 -0.04246
O17 -0.00376 0.02627 0.01660
O18 0.00123 0.00290 -0.00147
O19 -0.00503 0.00256 0.00129
O20 -0.00271 -0.00270 -0.00303
O21 -0.00324 -0.00037 -0.00105
O22 0.00684 -0.00359 -0.00549
O23 0.00440 0.00922 0.00787
O24 0.00435 -0.00249 0.00254
O25 0.00098 -0.00620 0.00464
O26 -0.00071 0.00001 0.00062
O27 0.00430 -0.00452 0.00510
O28 -0.00185 0.00372 0.00370
Na1 -0.00319 0.00651 0.00489
Cr1 0.00000 0.00223 0.00446
Cr2 -0.00369 0.00090 -0.00002
Cr3 0.00001 0.00474 -0.00396
Cr4 -0.00056 0.00131 -0.01199
Cr5 0.00615 0.03943 0.13437
Cr6 0.00148 -0.00462 0.00320
Cr7 -0.00083 0.00286 -0.00557
Cr8 0.00159 -0.00351 -0.00676
Cu1 0.00042 0.00045 0.00274

O1 moved by 0.00030 0.00604 -0.01373
Li1 -0.00018 -0.00003 0.00251
Li2 -0.00131 -0.00012 -0.00097
Li3 0.00173 -0.00061 0.00039
Li4 -0.00044 -0.00087 -0.00115
Li5 0.00055 -0.00047 -0.00031
Li6 0.00010 -0.00030 0.00056
O1 -0.00750 0.00686 0.07999
O2 -0.00264 0.00139 -0.00281
O3 -0.00084 -0.00114 -0.00130
O4 0.00156 0.00717 -0.00193
O5 0.00498 0.00595 0.00268
O6 -0.00131 -0.00073 -0.00343
O7 -0.00009 0.00072 -0.00093
O8 0.00273 -0.00202 -0.00257
O9 0.00611 0.01280 0.00228
O10 -0.00286 -0.00318 -0.00088
O11 0.00090 -0.01431 0.00677
O12 0.00098 0.00135 -0.00054
O13 0.00489 -0.00162 0.00154
O14 -0.00109 0.00694 0.00412
O15 0.00041 -0.00476 -0.00393
O16 -0.00285 0.03468 0.01861
O17 -0.00906 -0.03149 -0.00491
O18 0.00124 0.00395 -0.00182
O19 0.00060 0.00415 0.00175
O20 -0.00319 -0.00312 -0.00426
O21 -0.00228 -0.00116 -0.00265
O22 0.00565 -0.00283 -0.00292
O23 0.00551 0.00964 0.00790
O24 -0.00168 -0.00072 -0.00354
O25 0.00017 -0.00585 0.00489
O26 -0.00043 -0.00016 -0.00015
O27 0.00451 -0.00538 0.00636
O28 -0.00039 0.00431 0.00094
Na1 0.00599 -0.00440 -0.00187
Cr1 -0.00299 0.00286 0.00239
Cr2 0.00133 -0.00266 0.00539
Cr3 -0.00396 -0.00389 -0.00746
Cr4 -0.00325 -0.00055 0.00038
Cr5 -0.00396 -0.01116 -0.09356
Cr6 0.00044 -0.00405 0.00537
Cr7 0.00090 0.00349 -0.00819
Cr8 0.00085 -0.00028 -0.00494
Cu1 0.00012 0.00161 0.00224

O2 moved by 0.01500 0.00001 0.00003
Li1 0.00046 -0.00203 0.00143
Li2 0.00513 0.00505 -0.00541
Li3 0.00199 0.00049 -0.00233
Li4 -0.00126 0.00133 0.00000
Li5 -0.00105 -0.00031 0.00070
Li6 -0.00010 -0.00053 -0.00083
O1 -0.00319 -0.03576 -0.02133
O2 -0.18513 0.17133 -0.13712
O3 -0.02891 0.01588 0.00853
O4 0.00143 0.00643 -0.00110
O5 0.00791 0.00753 -0.00042
O6 -0.00063 -0.00101 -0.00347
O7 -0.00047 -0.00002 0.00091
O8 0.01293 -0.00107 -0.01186
O9 0.00559 0.00720 0.00651
O10 -0.00681 -0.00301 -0.00199
O11 -0.00057 -0.01598 0.00600
O12 -0.00099 0.00095 0.00419
O13 0.00519 -0.00888 0.01028
O14 0.00202 0.00741 -0.00028
O15 -0.00207 -0.01911 -0.01730
O16 -0.01047 0.01602 -0.01136
O17 -0.00606 -0.00221 0.00500
O18 0.00141 0.00336 -0.00152
O19 0.02831 -0.00855 0.01875
O20 -0.00260 -0.00211 -0.00287
O21 -0.00334 0.00087 0.00317
O22 0.00521 -0.00347 -0.00401
O23 0.00462 0.00725 0.00758
O24 0.00423 -0.00152 0.00015
O25 0.00174 -0.00522 0.00420
O26 -0.00008 0.00025 -0.00084
O27 0.00498 -0.00466 0.00517
O28 -0.00100 0.00335 0.00175
Na1 0.01930 -0.00105 0.00996
Cr1 0.15776 -0.16415 0.12207
Cr2 -0.00306 -0.00034 0.00194
Cr3 -0.01817 0.00280 0.00026
Cr4 -0.00447 0.00331 -0.00983
Cr5 0.00040 0.01610 0.02117
Cr6 0.00441 -0.00568 0.00018
Cr7 0.00299 0.00944 -0.00593
Cr8 0.00253 -0.00020 -0.00285
Cu1 -0.00013 0.00053 0.00275

O2 moved by -0.01500 -0.00001 -0.00003
Li1 -0.00146 0.00262 0.00180
Li2 -0.00965 -0.00636 0.00391
Li3 0.00175 -0.00217 0.00192
Li4 0.00148 -0.00213 -0.00116
Li5 0.00101 0.00040 0.00038
Li6 0.00086 -0.00002 -0.00042
O1 -0.00677 -0.02865 -0.01700
O2 0.17585 -0.17076 0.13198
O3 0.02735 -0.01856 -0.01066
O4 0.00171 0.00813 -0.00241
O5 0.00941 0.00885 0.00030
O6 -0.00108 -0.00165 -0.00451
O7 -0.00045 0.00024 0.00072
O8 -0.00559 -0.00403 0.00486
O9 0.00558 0.00541 0.00604
O10 0.00008 -0.00347 0.00002
O11 0.00279 -0.01179 0.00756
O12 0.00151 0.00130 -0.00187
O13 0.00188 0.00377 -0.00217
O14 -0.00341 0.01057 0.01104
O15 0.00275 0.00916 0.00904
O16 -0.01138 0.01754 -0.01224
O17 -0.00692 -0.00237 0.00700
O18 0.00107 0.00350 -0.00178
O19 -0.03331 0.01548 -0.01615
O20 -0.00331 -0.00371 -0.00443
O21 -0.00218 -0.00240 -0.00685
O22 0.00726 -0.00295 -0.00436
O23 0.00529 0.01159 0.00818
O24 -0.00164 -0.00167 -0.00124
O25 -0.00060 -0.00677 0.00530
O26 -0.00104 -0.00040 0.00128
O27 0.00385 -0.00524 0.00628
O28 -0.00122 0.00469 0.00286
Na1 -0.01489 0.00299 -0.00578
Cr1 -0.15942 0.17401 -0.11817
Cr2 0.00074 -0.00146 0.00349
Cr3 0.01427 -0.00192 -0.01165
Cr4 0.00064 -0.00256 -0.00166
Cr5 0.00179 0.00895 0.01653
Cr6 -0.00246 -0.00298 0.00839
Cr7 -0.00278 -0.00312 -0.00780
Cr8 -0.00010 -0.00353 -0.00877
Cu1 0.00071 0.00149 0.00218

O2 moved by -0.00011 0.01500 0.00000
Li1 -0.00102 0.00503 0.00328
Li2 -0.00619 -0.00433 0.00430
Li3 0.00168 -0.00454 0.00464
Li4 0.00300 -0.00475 -0.00299
Li5 -0.00023 -0.00060 -0.00078
Li6 0.00042 0.00065 0.00017
O1 -0.00639 -0.02912 -0.01675
O2 0.17546 -0.37428 0.23735
O3 0.01920 -0.00402 -0.03414
O4 0.00149 0.00792 -0.00238
O5 0.00604 0.00985 -0.00036
O6 -0.00198 -0.00194 -0.00590
O7 0.00093 0.00116 -0.00189
O8 0.00327 -0.00343 -0.00085
O9 0.00486 0.00412 0.00599
O10 -0.00318 -0.00368 -0.00058
O11 0.00275 -0.00750 0.00987
O12 0.00295 0.00137 -0.00523
O13 -0.00348 0.00975 -0.00971
O14 0.00224 0.00232 0.00038
O15 -0.01496 0.03433 -0.00144
O16 -0.01231 0.01898 -0.01268
O17 -0.00635 -0.00229 0.00683
O18 0.00122 0.00376 -0.00221
O19 -0.03636 -0.01507 -0.00198
O20 -0.00334 -0.00353 -0.00424
O21 -0.00249 -0.00179 -0.00339
O22 0.00654 0.00849 0.00310
O23 0.00702 0.01609 0.01030
O24 -0.00288 -0.00187 -0.00153
O25 -0.00044 -0.00681 0.00490
O26 -0.00021 -0.00062 -0.00040
O27 0.00466 -0.00669 0.00834
O28 -0.00135 0.00629 0.00409
Na1 0.00523 0.00231 0.00248
Cr1 -0.16589 0.35521 -0.20680
Cr2 0.00087 -0.00125 0.00648
Cr3 0.01234 -0.00263 -0.00474
Cr4 0.00239 -0.00617 0.00190
Cr5 0.00323 0.00792 0.01707
Cr6 0.00020 -0.00350 0.00628
Cr7 -0.00002 -0.01206 -0.01434
Cr8 -0.00006 0.00488 -0.00480
Cu1 0.00112 0.00204 0.00235

O2 moved by 0.00011 -0.01500 0.00000
Li1 -0.00001 -0.00438 -0.00006
Li2 0.00130 0.00277 -0.00554
Li3 0.00205 0.00279 -0.00497
Li4 -0.00271 0.00387 0.00174
Li5 0.00020 0.00072 0.00186
Li6 0.00035 -0.00118 -0.00141
O1 -0.00359 -0.03523 -0.02154
O2 -0.16926 0.36436 -0.22927
O3 -0.02034 0.00138 0.03159
O4 0.00167 0.00668 -0.00115
O5 0.01138 0.00653 0.00025
O6 0.00024 -0.00071 -0.00211
O7 -0.00186 -0.00095 0.00356
O8 0.00385 -0.00174 -0.00598
O9 0.00633 0.00851 0.00656
O10 -0.00352 -0.00282 -0.00139
O11 -0.00054 -0.02026 0.00359
O12 -0.00241 0.00087 0.00751
O13 0.01060 -0.01491 0.01794
O14 -0.00348 0.01558 0.01015
O15 0.01492 -0.04283 -0.00687
O16 -0.00959 0.01462 -0.01094
O17 -0.00663 -0.00229 0.00514
O18 0.00126 0.00310 -0.00110
O19 0.03136 0.02135 0.00513
O20 -0.00259 -0.00233 -0.00309
O21 -0.00301 0.00022 -0.00042
O22 0.00584 -0.01505 -0.01155
O23 0.00290 0.00276 0.00545
O24 0.00552 -0.00132 0.00045
O25 0.00162 -0.00517 0.00458
O26 -0.00090 0.00047 0.00081
O27 0.00417 -0.00324 0.00315
O28 -0.00087 0.00173 0.00051
Na1 -0.00251 -0.00013 0.00077
Cr1 0.15106 -0.33510 0.19814
Cr2 -0.00319 -0.00053 -0.00106
Cr3 -0.01607 0.00333 -0.00668
Cr4 -0.00624 0.00689 -0.01335
Cr5 -0.00108 0.01703 0.02065
Cr6 0.00169 -0.00514 0.00243
Cr7 0.00018 0.01829 0.00068
Cr8 0.00243 -0.00849 -0.00677
Cu1 -0.00054 -0.00005 0.00262

O2 moved by -0.00030 -0.00604 0.01373
Li1 0.00088 -0.00415 -0.00215
Li2 0.00138 0.00483 -0.00262
Li3 0.00241 0.00256 -0.00607
Li4 -0.00340 0.00384 0.00262
Li5 -0.00013 0.00013 0.00250
Li6 0.00012 -0.00143 -0.00228
O1 -0.00366 -0.03534 -0.02187
O2 -0.18409 0.34877 -0.31880
O3 -0.00710 -0.01635 0.03726
O4 0.00149 0.00582 -0.00025
O5 0.00880 0.00685 -0.00019
O6 0.00026 -0.00083 -0.00196
O7 -0.00189 -0.00113 0.00353
O8 0.00639 -0.00186 -0.00896
O9 0.00657 0.00811 0.00687
O10 -0.00369 -0.00269 -0.00128
O11 -0.00007 -0.01112 0.00718
O12 -0.00284 0.00079 0.00822
O13 0.01227 -0.01944 0.02033
O14 -0.00912 0.01960 0.01753
O15 -0.00059 -0.03114 -0.04310
O16 -0.00949 0.01487 -0.01130
O17 -0.00652 -0.00239 0.00564
O18 0.00133 0.00327 -0.00100
O19 0.04199 0.01452 0.00844
O20 -0.00215 -0.00108 -0.00166
O21 -0.00288 0.00130 0.00324
O22 0.00728 -0.01214 -0.01118
O23 0.00397 0.00432 0.00651
O24 0.00701 -0.00128 0.00078
O25 0.00214 -0.00488 0.00490
O26 -0.00162 0.00068 0.00283
O27 0.00389 -0.00219 0.00186
O28 -0.00073 0.00148 0.00007
Na1 0.00317 -0.00006 0.00454
Cr1 0.15425 -0.31199 0.29898
Cr2 -0.00385 -0.00014 -0.00143
Cr3 -0.02049 0.00397 -0.00515
Cr4 -0.00748 0.00785 -0.01455
Cr5 0.00037 0.01686 0.02080
Cr6 0.00263 -0.00638 -0.00260
Cr7 -0.00011 0.01169 0.00219
Cr8 0.00426 -0.01383 -0.01070
Cu1 -0.00099 -0.00027 0.00228

O2 moved by 0.00030 0.00604 -0.01373
Li1 -0.00190 0.00482 0.00531
Li2 -0.00643 -0.00665 0.00154
Li3 0.00132 -0.00431 0.00575
Li4 0.00371 -0.00476 -0.00383
Li5 0.00009 -0.00002 -0.00139
Li6 0.00064 0.00088 0.00101
O1 -0.00633 -0.02899 -0.01642
O2 0.19240 -0.36605 0.32464
O3 0.00552 0.01460 -0.04053
O4 0.00166 0.00875 -0.00325
O5 0.00855 0.00955 0.00007
O6 -0.00201 -0.00182 -0.00605
O7 0.00095 0.00135 -0.00185
O8 0.00070 -0.00332 0.00211
O9 0.00457 0.00450 0.00569
O10 -0.00300 -0.00382 -0.00066
O11 0.00233 -0.01649 0.00636
O12 0.00337 0.00146 -0.00591
O13 -0.00510 0.01410 -0.01202
O14 0.00772 -0.00161 -0.00685
O15 0.00149 0.02187 0.03624
O16 -0.01243 0.01876 -0.01235
O17 -0.00646 -0.00220 0.00635
O18 0.00115 0.00360 -0.00231
O19 -0.04697 -0.00814 -0.00537
O20 -0.00375 -0.00473 -0.00562
O21 -0.00261 -0.00284 -0.00698
O22 0.00521 0.00580 0.00276
O23 0.00597 0.01462 0.00930
O24 -0.00431 -0.00191 -0.00185
O25 -0.00095 -0.00709 0.00458
O26 0.00048 -0.00083 -0.00233
O27 0.00492 -0.00772 0.00962
O28 -0.00148 0.00656 0.00453
Na1 -0.00005 0.00224 -0.00114
Cr1 -0.17190 0.33942 -0.30664
Cr2 0.00151 -0.00163 0.00683
Cr3 0.01675 -0.00322 -0.00626
Cr4 0.00360 -0.00714 0.00308
Cr5 0.00183 0.00804 0.01692
Cr6 -0.00075 -0.00230 0.01115
Cr7 0.00022 -0.00569 -0.01588
Cr8 -0.00183 0.01014 -0.00101
Cu1 0.00155 0.00225 0.00266

O3 moved by 0.01500 0.00001 0.00003
Li1 0.00057 0.00514 0.00508
Li2 -0.00303 -0.00260 0.00091
Li3 0.00646 -0.00620 0.00763
Li4 -0.00166 0.00168 0.00071
Li5 -0.00044 0.00031 0.00048
Li6 -0.00011 -0.00004 -0.00068
O1 -0.00481 -0.03149 -0.01886
O2 -0.03111 0.02168 -0.00272
O3 -0.21317 -0.03133 0.23326
O4 0.00174 0.00957 -0.00319
O5 0.00856 0.00918 0.00050
O6 -0.00099 -0.00159 -0.00367
O7 -0.00021 -0.00011 0.00028
O8 0.01131 -0.00496 -0.00185
O9 0.01993 0.00612 0.01008
O10 -0.00563 -0.00315 -0.00211
O11 -0.00015 -0.01598 0.00851
O12 0.00280 0.00070 -0.01072
O13 0.00195 -0.00018 0.00174
O14 -0.00001 0.00809 0.00397
O15 -0.00207 -0.02624 -0.01272
O16 -0.01021 0.01664 -0.01161
O17 -0.00628 -0.00230 0.00607
O18 0.00128 0.00349 -0.00191
O19 0.03938 0.00816 -0.00525
O20 -0.00290 -0.00401 -0.00431
O21 -0.00237 -0.00107 -0.00310
O22 0.00543 -0.00338 -0.00179
O23 0.00400 0.00768 0.00889
O24 0.00437 -0.00137 0.00006
O25 0.00399 -0.00671 0.00508
O26 -0.00016 0.00008 -0.00054
O27 0.00499 -0.00455 0.00471
O28 -0.00071 0.00256 0.00146
Na1 0.00276 0.00117 0.00212
Cr1 0.20211 0.03336 -0.21936
Cr2 -0.00286 -0.00032 0.00320
Cr3 -0.03301 0.00437 -0.01463
Cr4 -0.00522 -0.00159 0.00047
Cr5 -0.00029 0.01141 0.01791
Cr6 0.00212 -0.00544 0.00686
Cr7 0.00264 0.00378 -0.01090
Cr8 0.00154 -0.00125 -0.00280
Cu1 -0.00058 0.00069 0.00275

O3 moved by -0.01500 -0.00001 -0.00003
Li1 -0.00147 -0.00474 -0.00200
Li2 -0.00148 0.00155 -0.00262
Li3 -0.00264 0.00446 -0.00798
Li4 0.00190 -0.00251 -0.00191
Li5 0.00041 -0.00022 0.00059
Li6 0.00086 -0.00051 -0.00058
O1 -0.00517 -0.03289 -0.01945
O2 0.02513 -0.01734 -0.00497
O3 0.21373 0.03114 -0.24607
O4 0.00140 0.00499 -0.00031
O5 0.00874 0.00722 -0.00062
O6 -0.00071 -0.00106 -0.00431
O7 -0.00070 0.00033 0.00135
O8 -0.00401 -0.00021 -0.00498
O9 -0.00851 0.00637 0.00250
O10 -0.00108 -0.00333 0.00015
O11 0.00238 -0.01175 0.00500
O12 -0.00235 0.00153 0.01314
O13 0.00516 -0.00499 0.00642
O14 -0.00134 0.00990 0.00673
O15 0.00280 0.01666 0.00444
O16 -0.01166 0.01695 -0.01200
O17 -0.00670 -0.00227 0.00595
O18 0.00121 0.00336 -0.00137
O19 -0.04450 -0.00172 0.00869
O20 -0.00301 -0.00181 -0.00299
O21 -0.00315 -0.00046 -0.00061
O22 0.00705 -0.00304 -0.00661
O23 0.00593 0.01111 0.00685
O24 -0.00177 -0.00183 -0.00115
O25 -0.00276 -0.00528 0.00442
O26 -0.00096 -0.00024 0.00099
O27 0.00383 -0.00534 0.00674
O28 -0.00151 0.00549 0.00316
Na1 -0.00009 0.00105 0.00111
Cr1 -0.20776 -0.02962 0.23686
Cr2 0.00052 -0.00148 0.00218
Cr3 0.02896 -0.00355 0.00320
Cr4 0.00140 0.00235 -0.01201
Cr5 0.00250 0.01358 0.01977
Cr6 -0.00020 -0.00323 0.00172
Cr7 -0.00244 0.00253 -0.00277
Cr8 0.00089 -0.00252 -0.00886
Cu1 0.00115 0.00135 0.00218

O3 moved by -0.00011 0.01500 0.00000
Li1 -0.00169 0.00749 0.00295
Li2 -0.00241 -0.00109 -0.00059
Li3 0.00153 0.00883 -0.00823
Li4 -0.00060 0.00045 -0.00011
Li5 -0.00009 0.00026 0.00062
Li6 0.00028 -0.00049 -0.00092
O1 -0.00490 -0.03160 -0.01894
O2 0.01410 -0.00022 -0.02122
O3 -0.03146 -0.10365 0.07368
O4 0.00217 0.00977 -0.00337
O5 0.00946 0.00854 0.00016
O6 -0.00298 -0.00225 -0.00627
O7 -0.00023 -0.00002 0.00040
O8 0.00624 -0.00347 -0.00411
O9 0.00234 0.00564 0.00582
O10 -0.00399 -0.00312 -0.00126
O11 0.00213 -0.00180 0.00339
O12 -0.00014 -0.00057 0.00213
O13 0.00336 -0.00234 0.00381
O14 -0.00033 0.00859 0.00465
O15 -0.01718 -0.02997 0.01367
O16 -0.01055 0.01646 -0.01153
O17 -0.00645 -0.00205 0.00593
O18 0.00127 0.00254 -0.00100
O19 0.00993 0.00085 0.00022
O20 -0.00280 -0.00190 -0.00275
O21 -0.00254 -0.00084 -0.00248
O22 0.00626 -0.00409 -0.00383
O23 0.00402 0.02160 0.01196
O24 0.00106 -0.00168 -0.00065
O25 0.00118 -0.00772 0.00599
O26 -0.00047 -0.00004 -0.00010
O27 0.00449 -0.00479 0.00541
O28 -0.00107 0.00388 0.00212
Na1 0.00165 0.00093 0.00196
Cr1 0.02935 0.10239 -0.06277
Cr2 -0.00042 0.00129 0.00360
Cr3 -0.00833 0.00669 -0.00733
Cr4 -0.00198 0.00043 -0.00495
Cr5 -0.00039 0.01156 0.01825
Cr6 0.00067 -0.00660 0.00516
Cr7 -0.00306 -0.00658 -0.00769
Cr8 0.00128 -0.00161 -0.00478
Cu1 0.00126 0.00031 0.00299

O3 moved by 0.00011 -0.01500 0.00000
Li1 0.00101 -0.00744 -0.00022
Li2 -0.00211 0.00000 -0.00109
Li3 0.00217 -0.01018 0.00710
Li4 0.00083 -0.00125 -0.00108
Li5 0.00006 -0.00015 0.00048
Li6 0.00049 -0.00007 -0.00035
O1 -0.00507 -0.03274 -0.01935
O2 -0.02081 0.00522 0.01412
O3 0.02793 0.09978 -0.07237
O4 0.00099 0.00484 -0.00016
O5 0.00798 0.00785 -0.00027
O6 0.00123 -0.00042 -0.00175
O7 -0.00068 0.00023 0.00124
O8 0.00098 -0.00170 -0.00285
O9 0.00892 0.00703 0.00678
O10 -0.00275 -0.00337 -0.00071
O11 0.00011 -0.02618 0.01016
O12 0.00069 0.00283 0.00017
O13 0.00374 -0.00279 0.00432
O14 -0.00102 0.00939 0.00604
O15 0.01775 0.02025 -0.02155
O16 -0.01132 0.01711 -0.01208
O17 -0.00654 -0.00253 0.00607
O18 0.00120 0.00431 -0.00228
O19 -0.01397 0.00590 0.00303
O20 -0.00310 -0.00394 -0.00456
O21 -0.00295 -0.00070 -0.00127
O22 0.00618 -0.00230 -0.00449
O23 0.00580 -0.00251 0.00384
O24 0.00156 -0.00151 -0.00043
O25 -0.00001 -0.00435 0.00356
O26 -0.00066 -0.00011 0.00053
O27 0.00433 -0.00510 0.00604
O28 -0.00115 0.00415 0.00249
Na1 0.00103 0.00126 0.00131
Cr1 -0.03069 -0.09614 0.06662
Cr2 -0.00188 -0.00305 0.00183
Cr3 0.00414 -0.00571 -0.00419
Cr4 -0.00189 0.00029 -0.00649
Cr5 0.00251 0.01340 0.01940
Cr6 0.00124 -0.00208 0.00348
Cr7 0.00318 0.01290 -0.00615
Cr8 0.00116 -0.00213 -0.00684
Cu1 -0.00066 0.00170 0.00195

O3 moved by -0.00030 -0.00604 0.01373
Li1 0.00621 -0.01088 -0.00025
Li2 -0.00081 0.00479 -0.00479
Li3 0.00228 -0.00416 0.00510
Li4 0.00362 -0.00594 -0.00341
Li5 0.00025 -0.00127 -0.00080
Li6 0.00039 -0.00046 0.00031
O1 -0.00520 -0.03397 -0.01963
O2 -0.00083 -0.02752 0.02980
O3 0.24614 0.10960 -0.46383
O4 0.00028 0.00153 0.00159
O5 0.00512 0.00824 -0.00147
O6 0.00579 0.00013 0.00342
O7 -0.00136 0.00105 0.00279
O8 0.00336 -0.00192 -0.00577
O9 -0.00316 0.00363 0.00146
O10 0.00087 -0.00313 0.00126
O11 0.00114 -0.01300 0.00471
O12 -0.01072 0.00257 0.02864
O13 0.00713 -0.00790 0.00895
O14 -0.00232 0.01101 0.00894
O15 -0.00206 0.03746 0.01177
O16 -0.01244 0.01822 -0.01249
O17 -0.00642 -0.00224 0.00594
O18 0.00183 0.00420 -0.00165
O19 -0.04836 0.00045 -0.02153
O20 -0.00330 -0.00169 -0.00325
O21 -0.00377 -0.00017 0.00137
O22 0.00840 -0.00274 -0.00966
O23 0.00588 -0.00181 0.00202
O24 -0.00364 -0.00206 -0.00150
O25 -0.00226 -0.00372 0.00263
O26 -0.00131 -0.00046 0.00245
O27 0.00339 -0.00608 0.00879
O28 -0.00205 0.00809 0.00477
Na1 -0.00166 0.00249 -0.00109
Cr1 -0.22311 -0.09301 0.41658
Cr2 -0.00154 -0.00681 -0.00255
Cr3 0.02430 -0.00578 0.00726
Cr4 0.00430 0.00388 -0.01918
Cr5 0.00423 0.01392 0.02076
Cr6 -0.00031 -0.00135 -0.00118
Cr7 0.00194 0.00641 0.00462
Cr8 0.00035 -0.00305 -0.01339
Cu1 -0.00062 0.00343 0.00149

O3 moved by 0.00030 0.00604 -0.01373
Li1 -0.00707 0.01130 0.00316
Li2 -0.00366 -0.00575 0.00304
Li3 0.00129 0.00424 -0.00758
Li4 -0.00332 0.00502 0.00219
Li5 -0.00028 0.00137 0.00191
Li6 0.00038 -0.00010 -0.00158
O1 -0.00478 -0.03040 -0.01869
O2 -0.00559 0.03124 -0.03615
O3 -0.22798 -0.11065 0.43867
O4 0.00288 0.01307 -0.00510
O5 0.01222 0.00813 0.00133
O6 -0.00755 -0.00279 -0.01142
O7 0.00043 -0.00083 -0.00113
O8 0.00375 -0.00322 -0.00115
O9 0.01412 0.00897 0.01107
O10 -0.00757 -0.00336 -0.00321
O11 0.00114 -0.01451 0.00873
O12 0.01127 -0.00042 -0.02645
O13 -0.00001 0.00273 -0.00078
O14 0.00094 0.00703 0.00181
O15 0.00281 -0.04599 -0.01981
O16 -0.00947 0.01539 -0.01115
O17 -0.00656 -0.00234 0.00605
O18 0.00065 0.00264 -0.00162
O19 0.04332 0.00618 0.02390
O20 -0.00261 -0.00410 -0.00401
O21 -0.00174 -0.00137 -0.00508
O22 0.00413 -0.00366 0.00118
O23 0.00404 0.02061 0.01376
O24 0.00630 -0.00113 0.00043
O25 0.00341 -0.00830 0.00687
O26 0.00017 0.00031 -0.00198
O27 0.00541 -0.00383 0.00270
O28 -0.00015 -0.00006 -0.00016
Na1 0.00428 -0.00028 0.00435
Cr1 0.20051 0.09496 -0.38454
Cr2 -0.00079 0.00507 0.00791
Cr3 -0.02785 0.00663 -0.01866
Cr4 -0.00814 -0.00312 0.00760
Cr5 -0.00202 0.01105 0.01698
Cr6 0.00220 -0.00735 0.00972
Cr7 -0.00184 -0.00022 -0.01815
Cr8 0.00211 -0.00072 0.00162
Cu1 0.00119 -0.00142 0.00343

O4 moved by 0.01500 0.00001 0.00003
Li1 0.00046 -0.00006 0.00040
Li2 -0.00238 -0.00043 -0.00104
Li3 0.00872 0.00488 -0.00337
Li4 -0.00007 -0.00068 -0.00045
Li5 -0.00105 -0.00103 0.00143
Li6 -0.00139 -0.00109 -0.00116
O1 -0.00500 -0.03228 -0.01918
O2 -0.00336 0.00227 -0.00387
O3 -0.00069 -0.00060 -0.00215
O4 -0.06412 -0.05460 0.03492
O5 0.00608 0.00854 -0.00044
O6 0.00340 0.00208 -0.00236
O7 -0.00052 0.00012 0.00098
O8 0.00383 -0.00264 -0.00401
O9 0.00569 0.00665 0.00667
O10 -0.01545 -0.02130 0.00715
O11 0.00110 -0.01463 0.00661
O12 -0.00115 0.00241 0.00161
O13 0.00171 -0.00094 0.00363
O14 0.00044 0.00737 0.00525
O15 0.00025 -0.00488 -0.00430
O16 -0.01077 0.01687 -0.01182
O17 -0.00642 -0.00242 0.00722
O18 0.00160 0.00429 -0.00206
O19 -0.00097 0.00325 0.00183
O20 -0.00344 0.01434 -0.00838
O21 -0.00369 0.01882 -0.01371
O22 0.00673 -0.00355 -0.00554
O23 0.00756 0.00654 0.00025
O24 0.00371 -0.00362 -0.00103
O25 0.00096 -0.00687 0.00550
O26 0.00178 0.00030 -0.00102
O27 0.00549 -0.00514 0.00625
O28 -0.00144 0.00616 0.00297
Na1 0.00168 0.00192 0.00258
Cr1 -0.00233 0.00239 0.00415
Cr2 -0.00416 -0.00305 0.00067
Cr3 -0.00292 0.00103 -0.00607
Cr4 0.00051 -0.00078 -0.00517
Cr5 0.00247 0.01282 0.01778
Cr6 0.07183 0.02997 -0.01478
Cr7 0.00288 0.00625 -0.00249
Cr8 -0.00476 0.00031 -0.00561
Cu1 -0.00283 0.00103 0.00217

O4 moved by -0.01500 -0.00001 -0.00003
Li1 -0.00151 0.00069 0.00283
Li2 -0.00213 -0.00062 -0.00067
Li3 -0.00511 -0.00693 0.00319
Li4 0.00031 -0.00016 -0.00075
Li5 0.00104 0.00116 -0.00038
Li6 0.00222 0.00055 -0.00008
O1 -0.00498 -0.03207 -0.01911
O2 -0.00307 0.00246 -0.00360
O3 -0.00103 -0.00177 0.00016
O4 0.06899 0.07313 -0.04047
O5 0.01130 0.00783 0.00032
O6 -0.00524 -0.00483 -0.00566
O7 -0.00038 0.00010 0.00064
O8 0.00340 -0.00252 -0.00294
O9 0.00546 0.00596 0.00588
O10 0.00865 0.01517 -0.00933
O11 0.00115 -0.01313 0.00690
O12 0.00168 -0.00016 0.00072
O13 0.00542 -0.00424 0.00455
O14 -0.00181 0.01064 0.00545
O15 0.00039 -0.00490 -0.00393
O16 -0.01110 0.01671 -0.01179
O17 -0.00658 -0.00215 0.00477
O18 0.00086 0.00253 -0.00121
O19 -0.00350 0.00342 0.00123
O20 -0.00277 -0.02005 0.00078
O21 -0.00211 -0.01994 0.00994
O22 0.00575 -0.00284 -0.00282
O23 0.00229 0.01237 0.01569
O24 -0.00110 0.00039 -0.00010
O25 0.00020 -0.00522 0.00407
O26 -0.00291 -0.00044 0.00146
O27 0.00329 -0.00473 0.00519
O28 -0.00078 0.00185 0.00165
Na1 0.00098 0.00028 0.00064
Cr1 -0.00066 0.00273 0.00268
Cr2 0.00188 0.00132 0.00478
Cr3 -0.00102 -0.00010 -0.00537
Cr4 -0.00434 0.00160 -0.00632
Cr5 -0.00030 0.01216 0.01990
Cr6 -0.07077 -0.04311 0.02567
Cr7 -0.00277 -0.00003 -0.01129
Cr8 0.00724 -0.00410 -0.00601
Cu1 0.00342 0.00100 0.00275

O4 moved by -0.00011 0.01500 0.00000
Li1 0.00210 -0.00446 -0.00100
Li2 -0.00356 0.00073 -0.00142
Li3 0.00110 0.00103 -0.00026
Li4 -0.00023 -0.00203 0.00070
Li5 -0.00144 -0.00503 0.00465
Li6 -0.00508 -0.00185 -0.00334
O1 -0.00504 -0.03293 -0.01936
O2 -0.00407 0.00298 -0.00509
O3 0.00144 0.00129 -0.00615
O4 -0.06393 -0.55754 0.25110
O5 0.00556 0.00731 -0.00187
O6 0.00531 0.00277 -0.00077
O7 -0.00115 0.00092 0.00209
O8 0.00487 -0.00293 -0.00772
O9 0.00681 0.00967 0.00880
O10 -0.04830 0.00223 -0.01675
O11 0.00025 -0.01769 0.00990
O12 -0.00217 0.01384 0.00671
O13 0.00186 0.00422 0.00862
O14 0.00136 0.00474 0.00397
O15 0.00050 -0.00627 -0.00584
O16 -0.01114 0.01733 -0.01226
O17 -0.00669 -0.00348 0.00826
O18 0.00214 0.00783 -0.00321
O19 -0.00080 0.00339 0.00161
O20 0.01534 0.03410 0.01692
O21 0.02161 -0.02513 -0.03869
O22 0.00673 -0.00342 -0.00512
O23 0.00702 0.00409 0.00119
O24 -0.00673 0.00149 0.00036
O25 -0.00046 -0.00198 0.00121
O26 -0.00115 -0.00049 0.00346
O27 0.00450 -0.00334 0.00445
O28 -0.00358 0.01310 0.00558
Na1 0.00239 0.00493 0.00312
Cr1 -0.00370 0.00219 0.00870
Cr2 0.00117 -0.00906 0.00070
Cr3 -0.00421 -0.00403 -0.00179
Cr4 0.00859 -0.01815 -0.01669
Cr5 0.00462 0.01433 0.01841
Cr6 0.05211 0.52370 -0.22008
Cr7 0.00160 0.01181 -0.00265
Cr8 0.01394 0.00834 -0.00288
Cu1 0.00046 0.00144 0.00247

O4 moved by 0.00011 -0.01500 0.00000
Li1 -0.00308 0.00505 0.00417
Li2 -0.00095 -0.00176 -0.00029
Li3 0.00174 -0.00383 0.00070
Li4 0.00047 0.00118 -0.00187
Li5 0.00137 0.00507 -0.00350
Li6 0.00578 0.00132 0.00204
O1 -0.00494 -0.03146 -0.01897
O2 -0.00238 0.00175 -0.00240
O3 -0.00316 -0.00366 0.00416
O4 0.06291 0.53861 -0.23421
O5 0.01172 0.00906 0.00169
O6 -0.00699 -0.00538 -0.00721
O7 0.00023 -0.00070 -0.00045
O8 0.00238 -0.00224 0.00069
O9 0.00437 0.00300 0.00381
O10 0.04082 -0.00881 0.01463
O11 0.00200 -0.01014 0.00360
O12 0.00267 -0.01181 -0.00441
O13 0.00519 -0.00936 -0.00058
O14 -0.00267 0.01319 0.00673
O15 0.00013 -0.00351 -0.00240
O16 -0.01074 0.01628 -0.01137
O17 -0.00630 -0.00111 0.00374
O18 0.00035 -0.00095 -0.00009
O19 -0.00366 0.00327 0.00144
O20 -0.02070 -0.03881 -0.02360
O21 -0.02636 0.02238 0.03408
O22 0.00577 -0.00299 -0.00331
O23 0.00299 0.01473 0.01441
O24 0.00947 -0.00470 -0.00143
O25 0.00161 -0.01004 0.00831
O26 -0.00003 0.00028 -0.00290
O27 0.00434 -0.00654 0.00701
O28 0.00138 -0.00504 -0.00097
Na1 0.00029 -0.00267 0.00015
Cr1 0.00072 0.00292 -0.00184
Cr2 -0.00353 0.00722 0.00469
Cr3 0.00022 0.00489 -0.00960
Cr4 -0.01250 0.01891 0.00532
Cr5 -0.00237 0.01069 0.01935
Cr6 -0.04576 -0.49752 0.20794
Cr7 -0.00150 -0.00542 -0.01083
Cr8 -0.01146 -0.01191 -0.00888
Cu1 0.00011 0.00058 0.00247

O4 moved by -0.00030 -0.00604 0.01373
Li1 -0.00317 0.00397 0.00478
Li2 -0.00167 -0.00197 -0.00158
Li3 0.00093 -0.00389 0.00375
Li4 0.00047 0.00113 -0.00234
Li5 0.00154 0.00416 -0.00386
Li6 0.00551 0.00102 0.00205
O1 -0.00501 -0.03100 -0.01850
O2 -0.00228 0.00155 -0.00192
O3 -0.00312 -0.00368 0.00378
O4 0.06187 0.43805 -0.27252
O5 0.01341 0.00935 0.00353
O6 -0.00576 -0.00449 -0.00687
O7 0.00014 -0.00037 -0.00007
O8 0.00256 -0.00229 0.00014
O9 0.00429 0.00289 0.00353
O10 0.03531 -0.01141 0.00950
O11 0.00155 -0.00999 0.00499
O12 0.00274 -0.00688 -0.00410
O13 0.00375 -0.00221 0.00363
O14 -0.00157 0.01139 0.00644
O15 0.00016 -0.00386 -0.00252
O16 -0.01067 0.01598 -0.01093
O17 -0.00647 -0.00103 0.00382
O18 0.00044 -0.00004 -0.00041
O19 -0.00362 0.00331 0.00148
O20 -0.02072 -0.01426 -0.04859
O21 -0.02058 -0.01220 0.03134
O22 0.00522 -0.00255 -0.00157
O23 -0.00121 0.01522 0.01923
O24 0.00367 -0.00328 -0.00151
O25 0.00181 -0.01026 0.00815
O26 -0.00003 0.00038 -0.00313
O27 0.00412 -0.00627 0.00706
O28 0.00044 -0.00269 0.00002
Na1 0.00113 -0.00201 -0.00111
Cr1 0.00058 0.00327 -0.00194
Cr2 -0.00150 0.00492 0.00488
Cr3 0.00006 0.00517 -0.00922
Cr4 -0.00661 0.01049 0.00402
Cr5 -0.00410 0.01012 0.01779
Cr6 -0.04303 -0.39073 0.26951
Cr7 -0.00055 -0.00673 -0.01651
Cr8 -0.01069 -0.00914 -0.00697
Cu1 0.00061 0.00089 0.00277

O4 moved by 0.00030 0.00604 -0.01373
Li1 0.00218 -0.00341 -0.00158
Li2 -0.00285 0.00093 -0.00016
Li3 0.00199 0.00104 -0.00356
Li4 -0.00022 -0.00197 0.00113
Li5 -0.00159 -0.00410 0.00498
Li6 -0.00481 -0.00158 -0.00330
O1 -0.00497 -0.03335 -0.01979
O2 -0.00416 0.00316 -0.00554
O3 0.00138 0.00130 -0.00575
O4 -0.06149 -0.45045 0.27830
O5 0.00396 0.00705 -0.00359
O6 0.00407 0.00187 -0.00112
O7 -0.00106 0.00060 0.00172
O8 0.00468 -0.00288 -0.00712
O9 0.00690 0.00979 0.00907
O10 -0.04249 0.00496 -0.01146
O11 0.00067 -0.01780 0.00855
O12 -0.00220 0.00916 0.00636
O13 0.00331 -0.00280 0.00454
O14 0.00025 0.00653 0.00425
O15 0.00047 -0.00591 -0.00571
O16 -0.01120 0.01760 -0.01268
O17 -0.00651 -0.00356 0.00820
O18 0.00204 0.00693 -0.00289
O19 -0.00084 0.00335 0.00158
O20 0.01529 0.00842 0.04266
O21 0.01562 0.01115 -0.03602
O22 0.00726 -0.00385 -0.00679
O23 0.01102 0.00364 -0.00346
O24 -0.00115 0.00014 0.00042
O25 -0.00065 -0.00181 0.00138
O26 -0.00111 -0.00058 0.00362
O27 0.00471 -0.00363 0.00440
O28 -0.00269 0.01081 0.00463
Na1 0.00155 0.00425 0.00431
Cr1 -0.00355 0.00185 0.00876
Cr2 -0.00076 -0.00679 0.00054
Cr3 -0.00404 -0.00428 -0.00221
Cr4 0.00285 -0.01001 -0.01546
Cr5 0.00626 0.01485 0.01987
Cr6 0.04804 0.40964 -0.27126
Cr7 0.00076 0.01303 0.00275
Cr8 0.01311 0.00554 -0.00475
Cu1 -0.00004 0.00116 0.00218

O5 moved by 0.01500 0.00001 0.00003
Li1 0.00581 0.00638 -0.00229
Li2 -0.00504 0.00521 0.00520
Li3 0.00466 -0.00623 -0.00656
Li4 -0.01266 -0.00432 -0.00017
Li5 0.00402 0.00517 -0.00622
Li6 -0.00051 -0.00599 0.00536
O1 -0.00699 0.00659 0.00219
O2 -0.00397 -0.00028 -0.00480
O3 -0.00090 -0.00042 -0.00456
O4 -0.00102 0.00413 0.00206
O5 -0.49910 0.00626 -0.09113
O6 0.00109 0.00410 0.00125
O7 0.00217 0.00038 -0.00085
O8 0.00350 -0.00439 -0.00805
O9 0.00360 0.00820 0.00493
O10 0.00037 -0.00259 0.00080
O11 -0.00333 -0.05129 0.02601
O12 -0.00143 0.00064 0.00412
O13 0.00003 -0.00222 0.00218
O14 0.00050 0.00786 0.00470
O15 0.00272 0.00031 -0.00462
O16 0.01486 -0.00910 0.01522
O17 0.02782 0.01061 -0.03989
O18 0.00216 0.00405 -0.00185
O19 0.01160 0.00354 0.00392
O20 -0.00699 -0.00191 -0.00334
O21 -0.00457 -0.00042 0.00138
O22 0.04205 -0.01456 -0.03934
O23 0.03096 0.03851 0.03588
O24 0.00188 -0.00213 0.00087
O25 0.00009 -0.01135 0.00467
O26 0.00131 0.00036 -0.00284
O27 0.00682 -0.00791 0.00894
O28 -0.00367 0.00649 0.00572
Na1 0.00600 -0.00245 -0.00123
Cr1 -0.01105 -0.00048 0.00503
Cr2 -0.00413 -0.00387 -0.00040
Cr3 -0.00978 0.00276 -0.00231
Cr4 0.00289 -0.00246 -0.00951
Cr5 0.22916 0.05373 0.06527
Cr6 0.00360 -0.00125 -0.00191
Cr7 0.17190 -0.04190 0.02911
Cr8 -0.00268 -0.00022 -0.00758
Cu1 -0.00381 0.00251 0.00465

O5 moved by -0.01500 -0.00001 -0.00003
Li1 -0.00696 -0.00589 0.00558
Li2 0.00045 -0.00635 -0.00709
Li3 -0.00107 0.00459 0.00622
Li4 0.01277 0.00362 -0.00126
Li5 -0.00384 -0.00504 0.00727
Li6 0.00136 0.00532 -0.00649
O1 -0.00373 -0.06943 -0.03954
O2 -0.00247 0.00507 -0.00268
O3 -0.00074 -0.00190 0.00255
O4 0.00421 0.01033 -0.00544
O5 0.51356 -0.00303 0.09187
O6 -0.00281 -0.00676 -0.00930
O7 -0.00319 -0.00016 0.00283
O8 0.00365 -0.00076 0.00099
O9 0.00758 0.00451 0.00766
O10 -0.00702 -0.00390 -0.00276
O11 0.00655 0.02492 -0.01340
O12 0.00199 0.00163 -0.00188
O13 0.00713 -0.00300 0.00604
O14 -0.00185 0.01019 0.00605
O15 -0.00198 -0.01009 -0.00357
O16 -0.03584 0.04139 -0.03766
O17 -0.03962 -0.01535 0.04995
O18 0.00033 0.00292 -0.00155
O19 -0.01619 0.00319 -0.00090
O20 0.00109 -0.00395 -0.00399
O21 -0.00096 -0.00111 -0.00509
O22 -0.03048 0.00836 0.03227
O23 -0.02223 -0.02127 -0.02165
O24 0.00084 -0.00109 -0.00191
O25 0.00091 -0.00071 0.00479
O26 -0.00247 -0.00046 0.00308
O27 0.00203 -0.00206 0.00262
O28 0.00142 0.00152 -0.00120
Na1 -0.00325 0.00464 0.00444
Cr1 0.00800 0.00546 0.00179
Cr2 0.00181 0.00203 0.00564
Cr3 0.00598 -0.00206 -0.00895
Cr4 -0.00683 0.00327 -0.00197
Cr5 -0.20391 -0.02286 -0.02327
Cr6 -0.00173 -0.00726 0.01047
Cr7 -0.19234 0.05489 -0.04754
Cr8 0.00507 -0.00354 -0.00413
Cu1 0.00476 0.00017 0.00108

O5 moved by -0.00011 0.01500 0.00000
Li1 -0.00094 -0.00080 0.00211
Li2 -0.00233 -0.00113 -0.00130
Li3 0.00018 -0.00071 -0.00095
Li4 -0.00051 0.00019 -0.00079
Li5 0.00181 -0.00030 0.00177
Li6 0.00047 -0.00051 -0.00041
O1 0.01327 -0.03238 -0.01638
O2 -0.00387 0.00404 -0.00449
O3 0.00011 -0.00084 -0.00074
O4 0.00195 0.00645 -0.00090
O5 0.01746 -0.09940 0.00844
O6 -0.00106 -0.00123 -0.00381
O7 -0.00049 0.00011 0.00096
O8 0.00224 -0.00217 -0.00309
O9 0.00629 0.00765 0.00672
O10 -0.00265 -0.00326 -0.00094
O11 -0.01708 -0.00994 0.00074
O12 0.00035 0.00122 0.00132
O13 0.00390 -0.00287 0.00453
O14 -0.00060 0.00888 0.00520
O15 0.00192 -0.00220 -0.00336
O16 -0.02434 0.00331 -0.00840
O17 -0.00425 -0.00464 0.00465
O18 0.00108 0.00329 -0.00144
O19 -0.00174 0.00358 0.00177
O20 -0.00315 -0.00329 -0.00397
O21 -0.00275 -0.00070 -0.00220
O22 0.00141 -0.00501 -0.00046
O23 0.01578 -0.00522 0.00485
O24 0.00027 -0.00166 -0.00071
O25 -0.00105 -0.00347 0.00424
O26 -0.00052 -0.00020 -0.00001
O27 0.00437 -0.00489 0.00561
O28 -0.00118 0.00281 0.00099
Na1 0.00137 0.00035 0.00120
Cr1 -0.00246 -0.00150 0.00270
Cr2 -0.00056 -0.00099 0.00254
Cr3 -0.00115 -0.00334 -0.00577
Cr4 -0.00184 0.00202 -0.00557
Cr5 0.07573 0.08019 0.02897
Cr6 0.00065 -0.00308 0.00464
Cr7 -0.07743 0.07322 -0.02409
Cr8 0.00075 -0.00201 -0.00527
Cu1 0.00054 0.00043 0.00111

O5 moved by 0.00011 -0.01500 0.00000
Li1 -0.00009 0.00140 0.00111
Li2 -0.00218 0.00010 -0.00043
Li3 0.00356 -0.00098 0.00059
Li4 0.00078 -0.00104 -0.00040
Li5 -0.00187 0.00040 -0.00069
Li6 0.00030 -0.00003 -0.00085
O1 -0.02289 -0.03199 -0.02183
O2 -0.00256 0.00069 -0.00298
O3 -0.00185 -0.00154 -0.00126
O4 0.00121 0.00814 -0.00261
O5 0.00072 0.11794 -0.00836
O6 -0.00067 -0.00145 -0.00420
O7 -0.00044 0.00011 0.00068
O8 0.00502 -0.00300 -0.00388
O9 0.00489 0.00499 0.00586
O10 -0.00407 -0.00323 -0.00103
O11 0.01892 -0.01774 0.01258
O12 0.00018 0.00102 0.00098
O13 0.00321 -0.00229 0.00363
O14 -0.00076 0.00913 0.00551
O15 -0.00131 -0.00760 -0.00487
O16 0.00241 0.03028 -0.01523
O17 -0.00879 0.00000 0.00739
O18 0.00140 0.00357 -0.00186
O19 -0.00275 0.00308 0.00128
O20 -0.00276 -0.00254 -0.00333
O21 -0.00276 -0.00084 -0.00152
O22 0.01107 -0.00145 -0.00791
O23 -0.00580 0.02401 0.01088
O24 0.00234 -0.00153 -0.00037
O25 0.00222 -0.00861 0.00530
O26 -0.00061 0.00005 0.00046
O27 0.00445 -0.00501 0.00586
O28 -0.00104 0.00525 0.00363
Na1 0.00128 0.00187 0.00204
Cr1 -0.00049 0.00663 0.00414
Cr2 -0.00174 -0.00080 0.00289
Cr3 -0.00282 0.00425 -0.00565
Cr4 -0.00202 -0.00129 -0.00591
Cr5 -0.07355 -0.05634 0.00877
Cr6 0.00126 -0.00560 0.00395
Cr7 0.07681 -0.06786 0.01018
Cr8 0.00170 -0.00175 -0.00640
Cu1 0.00007 0.00160 0.00384

O5 moved by -0.00030 -0.00604 0.01373
Li1 0.00057 0.00260 0.00052
Li2 -0.00230 0.00069 0.00031
Li3 0.00223 -0.00276 -0.00135
Li4 -0.00119 -0.00147 -0.00047
Li5 -0.00131 0.00223 -0.00171
Li6 0.00056 -0.00086 0.00000
O1 -0.00153 -0.02536 -0.01988
O2 -0.00327 0.00147 -0.00368
O3 -0.00074 -0.00114 -0.00232
O4 0.00114 0.00607 0.00064
O5 -0.06526 0.05930 -0.07329
O6 -0.00038 -0.00043 -0.00319
O7 -0.00005 0.00014 0.00038
O8 0.00474 -0.00302 -0.00477
O9 0.00483 0.00565 0.00578
O10 -0.00188 -0.00329 -0.00024
O11 0.01803 -0.02463 0.01107
O12 -0.00055 0.00087 0.00270
O13 0.00267 -0.00231 0.00392
O14 -0.00056 0.00910 0.00550
O15 -0.00078 -0.00689 -0.00504
O16 0.00713 0.02279 -0.01233
O17 -0.01761 -0.00233 -0.00981
O18 0.00144 0.00330 -0.00156
O19 -0.00138 0.00324 0.00139
O20 -0.00347 -0.00264 -0.00310
O21 -0.00360 -0.00074 -0.00011
O22 -0.00063 -0.00032 -0.02414
O23 0.01313 0.01691 0.01212
O24 0.00295 -0.00141 0.00014
O25 0.00054 -0.00644 0.00458
O26 -0.00038 -0.00004 -0.00011
O27 0.00490 -0.00563 0.00642
O28 -0.00156 0.00622 0.00601
Na1 0.00179 -0.00010 0.00102
Cr1 -0.00219 0.00504 0.00565
Cr2 -0.00242 -0.00101 0.00190
Cr3 -0.00314 0.00141 -0.00370
Cr4 -0.00109 -0.00282 -0.00930
Cr5 -0.01255 -0.01374 0.06281
Cr6 0.00136 -0.00264 0.00030
Cr7 0.06163 -0.03416 0.05161
Cr8 0.00030 -0.00175 -0.00691
Cu1 -0.00015 0.00089 0.00225

O5 moved by 0.00030 0.00604 -0.01373
Li1 -0.00161 -0.00202 0.00270
Li2 -0.00220 -0.00173 -0.00203
Li3 0.00150 0.00107 0.00097
Li4 0.00147 0.00062 -0.00072
Li5 0.00123 -0.00212 0.00280
Li6 0.00021 0.00032 -0.00127
O1 -0.00846 -0.03904 -0.01850
O2 -0.00317 0.00326 -0.00380
O3 -0.00098 -0.00123 0.00032
O4 0.00202 0.00851 -0.00417
O5 0.08526 -0.04213 0.07266
O6 -0.00135 -0.00225 -0.00482
O7 -0.00088 0.00007 0.00127
O8 0.00251 -0.00214 -0.00221
O9 0.00635 0.00700 0.00681
O10 -0.00485 -0.00320 -0.00173
O11 -0.01628 -0.00290 0.00239
O12 0.00108 0.00137 -0.00038
O13 0.00445 -0.00285 0.00425
O14 -0.00080 0.00891 0.00521
O15 0.00140 -0.00292 -0.00320
O16 -0.02873 0.01092 -0.01138
O17 0.00474 -0.00229 0.02187
O18 0.00104 0.00356 -0.00174
O19 -0.00313 0.00342 0.00166
O20 -0.00243 -0.00319 -0.00420
O21 -0.00190 -0.00081 -0.00361
O22 0.01316 -0.00608 0.01590
O23 -0.00335 0.00189 0.00361
O24 -0.00031 -0.00178 -0.00122
O25 0.00060 -0.00561 0.00496
O26 -0.00075 -0.00011 0.00056
O27 0.00392 -0.00426 0.00505
O28 -0.00066 0.00185 -0.00133
Na1 0.00086 0.00231 0.00223
Cr1 -0.00077 0.00008 0.00120
Cr2 0.00010 -0.00077 0.00353
Cr3 -0.00080 -0.00052 -0.00772
Cr4 -0.00277 0.00352 -0.00222
Cr5 0.01265 0.03788 -0.02521
Cr6 0.00055 -0.00603 0.00831
Cr7 -0.06186 0.04025 -0.06472
Cr8 0.00215 -0.00201 -0.00476
Cu1 0.00077 0.00118 0.00273

O6 moved by 0.01500 0.00001 0.00003
Li1 -0.00135 0.00024 0.00194
Li2 -0.00085 0.00237 -0.00196
Li3 0.01173 -0.00084 0.00296
Li4 0.00047 -0.00266 -0.00328
Li5 -0.00007 -0.00065 0.00036
Li6 -0.00161 -0.00318 0.00076
O1 -0.00474 -0.03148 -0.01833
O2 -0.00299 0.00124 -0.00297
O3 -0.00101 -0.00330 0.00538
O4 0.00593 0.01351 -0.00433
O5 0.01064 0.00801 0.00044
O6 -0.21143 -0.13656 -0.11946
O7 -0.02828 -0.01245 0.01570
O8 0.00379 -0.00262 -0.00445
O9 0.00589 0.00573 0.00505
O10 -0.00570 -0.00258 -0.00163
O11 0.00093 -0.01331 0.00637
O12 0.01174 -0.00122 -0.00866
O13 0.00302 -0.00342 0.00409
O14 -0.00215 0.00985 0.00431
O15 0.00014 -0.00390 -0.00339
O16 -0.01024 0.01602 -0.01081
O17 -0.00856 -0.00166 0.00637
O18 0.00155 0.02259 -0.01595
O19 -0.00615 0.00305 0.00024
O20 -0.00170 -0.00098 -0.00225
O21 -0.00179 -0.00100 -0.00338
O22 0.00472 -0.00281 -0.00071
O23 0.00444 0.01700 0.01477
O24 0.03148 0.00774 0.01314
O25 0.00720 -0.00377 -0.00488
O26 -0.00146 -0.00260 0.00215
O27 0.00326 -0.00161 0.00512
O28 -0.00006 0.00425 0.00212
Na1 0.00086 0.00175 0.00121
Cr1 0.00267 0.00421 -0.00099
Cr2 0.16360 0.14764 0.11994
Cr3 0.00034 -0.00100 -0.00164
Cr4 -0.01809 -0.00375 0.00262
Cr5 -0.00071 0.01248 0.01703
Cr6 0.00006 -0.01053 0.00690
Cr7 -0.00138 -0.00034 -0.01092
Cr8 0.00518 -0.00792 -0.00477
Cu1 0.03066 -0.02153 -0.01420

O6 moved by -0.01500 -0.00001 -0.00003
Li1 0.00033 0.00036 0.00129
Li2 -0.00364 -0.00338 0.00021
Li3 -0.00616 -0.00071 -0.00239
Li4 -0.00022 0.00177 0.00203
Li5 0.00004 0.00074 0.00071
Li6 0.00233 0.00256 -0.00196
O1 -0.00524 -0.03285 -0.01993
O2 -0.00344 0.00347 -0.00449
O3 -0.00071 0.00092 -0.00737
O4 -0.00272 0.00113 0.00079
O5 0.00672 0.00837 -0.00055
O6 0.20841 0.13833 0.11413
O7 0.02761 0.01295 -0.01413
O8 0.00346 -0.00253 -0.00249
O9 0.00528 0.00688 0.00746
O10 -0.00103 -0.00389 -0.00033
O11 0.00131 -0.01447 0.00714
O12 -0.01109 0.00341 0.01091
O13 0.00411 -0.00176 0.00411
O14 0.00075 0.00803 0.00641
O15 0.00049 -0.00587 -0.00483
O16 -0.01161 0.01754 -0.01275
O17 -0.00443 -0.00288 0.00566
O18 0.00102 -0.01554 0.01256
O19 0.00173 0.00361 0.00281
O20 -0.00418 -0.00480 -0.00502
O21 -0.00370 -0.00055 -0.00035
O22 0.00775 -0.00359 -0.00762
O23 0.00552 0.00187 0.00105
O24 -0.02915 -0.01118 -0.01456
O25 -0.00621 -0.00831 0.01458
O26 0.00034 0.00253 -0.00181
O27 0.00554 -0.00823 0.00632
O28 -0.00217 0.00381 0.00252
Na1 0.00180 0.00048 0.00202
Cr1 -0.00566 0.00091 0.00783
Cr2 -0.16632 -0.15506 -0.11860
Cr3 -0.00435 0.00190 -0.00971
Cr4 0.01414 0.00443 -0.01417
Cr5 0.00285 0.01251 0.02059
Cr6 0.00183 0.00180 0.00170
Cr7 0.00154 0.00660 -0.00285
Cr8 -0.00271 0.00420 -0.00681
Cu1 -0.03023 0.02450 0.01991

O6 moved by -0.00011 0.01500 0.00000
Li1 -0.00040 0.00017 0.00171
Li2 -0.00159 0.00239 -0.00131
Li3 -0.00532 0.00163 -0.00397
Li4 0.00111 -0.00291 -0.00223
Li5 -0.00018 -0.00103 0.00115
Li6 -0.00151 -0.00195 -0.00009
O1 -0.00480 -0.03412 -0.02068
O2 -0.00290 0.00177 -0.00348
O3 -0.00113 -0.00207 0.00009
O4 0.00500 0.01132 -0.00332
O5 0.01412 0.00834 0.00112
O6 -0.13063 -0.28369 -0.17156
O7 -0.01339 0.00100 0.02073
O8 0.00413 -0.00265 -0.00344
O9 0.00606 0.00510 0.00572
O10 -0.00431 -0.00260 -0.00145
O11 0.00090 -0.01306 0.00591
O12 -0.00151 0.00061 0.00182
O13 0.00282 -0.00282 0.00291
O14 -0.00224 0.01543 0.00229
O15 0.00026 -0.00419 -0.00372
O16 -0.01218 0.01917 -0.01287
O17 -0.00078 -0.00860 -0.00206
O18 0.01659 0.03165 0.00478
O19 -0.00295 0.00313 0.00120
O20 -0.00161 -0.00108 -0.00209
O21 -0.00246 -0.00085 -0.00272
O22 0.00463 -0.00311 -0.00164
O23 0.01686 0.02315 0.02611
O24 0.01319 -0.01426 -0.00177
O25 -0.00430 -0.00939 0.00895
O26 -0.00456 0.01582 -0.00458
O27 0.00252 -0.00114 0.00366
O28 -0.00024 0.00333 0.00154
Na1 0.00093 0.00189 0.00192
Cr1 -0.00091 0.00329 0.00214
Cr2 0.13060 0.23865 0.14318
Cr3 -0.00272 0.00132 -0.00455
Cr4 -0.00679 -0.00093 -0.00604
Cr5 -0.00247 0.01010 0.02457
Cr6 -0.00019 -0.00923 0.00527
Cr7 -0.00320 -0.00145 -0.01121
Cr8 0.00398 -0.01195 -0.00229
Cu1 -0.00846 0.01382 0.00030

O6 moved by 0.00011 -0.01500 0.00000
Li1 -0.00061 0.00042 0.00147
Li2 -0.00292 -0.00349 -0.00038
Li3 0.00912 -0.00322 0.00361
Li4 -0.00086 0.00214 0.00111
Li5 0.00014 0.00115 -0.00001
Li6 0.00230 0.00146 -0.00124
O1 -0.00518 -0.03029 -0.01768
O2 -0.00355 0.00299 -0.00403
O3 -0.00060 -0.00027 -0.00218
O4 -0.00186 0.00322 -0.00016
O5 0.00329 0.00804 -0.00123
O6 0.14024 0.28870 0.17348
O7 0.01286 -0.00063 -0.01966
O8 0.00313 -0.00250 -0.00358
O9 0.00514 0.00759 0.00689
O10 -0.00243 -0.00391 -0.00053
O11 0.00134 -0.01474 0.00763
O12 0.00189 0.00165 0.00069
O13 0.00428 -0.00229 0.00521
O14 0.00084 0.00257 0.00836
O15 0.00037 -0.00562 -0.00453
O16 -0.00974 0.01447 -0.01081
O17 -0.01219 0.00397 0.01405
O18 -0.01478 -0.02591 -0.00824
O19 -0.00152 0.00354 0.00183
O20 -0.00432 -0.00476 -0.00520
O21 -0.00304 -0.00069 -0.00102
O22 0.00788 -0.00330 -0.00682
O23 -0.00685 -0.00431 -0.01019
O24 -0.01116 0.01151 0.00076
O25 0.00560 -0.00254 0.00031
O26 0.00318 -0.01575 0.00509
O27 0.00634 -0.00880 0.00783
O28 -0.00198 0.00467 0.00305
Na1 0.00172 0.00031 0.00137
Cr1 -0.00209 0.00181 0.00482
Cr2 -0.14223 -0.25036 -0.14860
Cr3 -0.00131 -0.00065 -0.00670
Cr4 0.00326 0.00183 -0.00554
Cr5 0.00464 0.01486 0.01328
Cr6 0.00211 0.00061 0.00331
Cr7 0.00333 0.00781 -0.00247
Cr8 -0.00144 0.00824 -0.00943
Cu1 0.00760 -0.00950 0.00610

O6 moved by -0.00030 -0.00604 0.01373
Li1 -0.00098 0.00123 0.00186
Li2 -0.00130 -0.00035 -0.00236
Li3 0.00295 -0.00330 0.00290
Li4 0.00102 -0.00072 -0.00160
Li5 -0.00071 -0.00004 0.00023
Li6 -0.00048 -0.00018 0.00024
O1 -0.00488 -0.03343 -0.02000
O2 -0.00287 0.00089 -0.00256
O3 -0.00045 -0.00286 0.00495
O4 0.00161 0.00846 -0.00260
O5 0.01129 0.00835 0.00047
O6 -0.04816 -0.04157 -0.13453
O7 0.00905 0.01557 0.00976
O8 0.00341 -0.00258 -0.00200
O9 0.00527 0.00520 0.00574
O10 -0.00609 -0.00349 -0.00165
O11 0.00102 -0.01385 0.00646
O12 0.00271 0.00060 -0.00089
O13 0.00325 -0.00164 0.00336
O14 -0.00051 0.00123 0.00876
O15 -0.00001 -0.00361 -0.00303
O16 -0.01158 0.01803 -0.01242
O17 -0.00474 -0.00326 0.00161
O18 -0.01363 0.00095 -0.03288
O19 -0.00395 0.00319 0.00120
O20 -0.00272 -0.00326 -0.00385
O21 -0.00270 -0.00086 -0.00152
O22 0.00570 -0.00312 -0.00377
O23 0.01025 0.01899 0.01601
O24 0.00906 0.00183 0.00178
O25 -0.00963 -0.01003 0.01515
O26 0.00099 -0.00240 0.00036
O27 0.00514 -0.00601 0.00630
O28 -0.00026 0.00242 0.00161
Na1 0.00084 0.00128 0.00118
Cr1 0.00088 0.00410 -0.00239
Cr2 0.04372 0.02907 0.12698
Cr3 0.00021 0.00501 -0.00933
Cr4 -0.00442 0.00124 -0.00340
Cr5 -0.00033 0.01141 0.02129
Cr6 0.00216 -0.00514 0.00492
Cr7 -0.00157 0.00105 -0.00860
Cr8 0.00163 0.00312 -0.00372
Cu1 -0.00027 -0.00151 0.00998

O6 moved by 0.00030 0.00604 -0.01373
Li1 -0.00005 -0.00063 0.00138
Li2 -0.00320 -0.00064 0.00058
Li3 0.00085 0.00165 -0.00327
Li4 -0.00078 -0.00016 0.00036
Li5 0.00068 0.00012 0.00084
Li6 0.00123 -0.00040 -0.00146
O1 -0.00510 -0.03092 -0.01828
O2 -0.00356 0.00381 -0.00490
O3 -0.00124 0.00046 -0.00687
O4 0.00154 0.00609 -0.00091
O5 0.00608 0.00803 -0.00059
O6 0.04604 0.03896 0.12514
O7 -0.01026 -0.01579 -0.00812
O8 0.00381 -0.00257 -0.00493
O9 0.00588 0.00742 0.00680
O10 -0.00058 -0.00300 -0.00029
O11 0.00122 -0.01395 0.00707
O12 -0.00220 0.00166 0.00317
O13 0.00384 -0.00354 0.00482
O14 -0.00086 0.01686 0.00178
O15 0.00064 -0.00615 -0.00519
O16 -0.01027 0.01555 -0.01117
O17 -0.00828 -0.00127 0.01040
O18 0.01616 0.00575 0.02960
O19 -0.00051 0.00348 0.00185
O20 -0.00318 -0.00256 -0.00345
O21 -0.00281 -0.00068 -0.00219
O22 0.00676 -0.00329 -0.00456
O23 -0.00033 -0.00005 -0.00024
O24 -0.00634 -0.00514 -0.00282
O25 0.01059 -0.00198 -0.00553
O26 -0.00213 0.00228 0.00003
O27 0.00365 -0.00385 0.00515
O28 -0.00196 0.00565 0.00303
Na1 0.00182 0.00095 0.00205
Cr1 -0.00386 0.00104 0.00918
Cr2 -0.04544 -0.03041 -0.12018
Cr3 -0.00412 -0.00407 -0.00210
Cr4 0.00049 -0.00055 -0.00810
Cr5 0.00250 0.01358 0.01634
Cr6 -0.00027 -0.00351 0.00366
Cr7 0.00172 0.00525 -0.00518
Cr8 0.00082 -0.00682 -0.00798
Cu1 0.00097 0.00334 -0.00492

O7 moved by 0.01500 0.00001 0.00003
Li1 -0.00102 0.00015 0.00130
Li2 -0.00117 -0.00403 0.00231
Li3 0.00365 -0.00132 0.00023
Li4 0.00429 0.00448 0.00597
Li5 -0.00049 0.00015 0.00057
Li6 -0.00093 -0.00207 0.00052
O1 -0.00522 -0.03262 -0.01975
O2 -0.00323 0.00376 -0.00468
O3 -0.00062 -0.00096 -0.00185
O4 0.00151 0.00661 -0.00140
O5 0.01137 0.00819 0.00045
O6 -0.02859 -0.01441 0.00009
O7 -0.18915 0.03003 0.22729
O8 0.00404 -0.00285 -0.00455
O9 0.00625 0.00631 0.00576
O10 -0.00353 -0.00435 -0.00063
O11 0.00125 -0.01279 0.00638
O12 0.00460 0.00345 0.00214
O13 0.01975 -0.00246 0.00888
O14 -0.00192 0.01290 0.00752
O15 0.00055 -0.00703 -0.00558
O16 -0.01178 0.01754 -0.01200
O17 -0.00647 -0.00181 0.00537
O18 0.00007 0.02313 -0.01009
O19 -0.00492 0.00318 0.00042
O20 -0.00229 -0.00278 -0.00342
O21 -0.00267 -0.00089 -0.00168
O22 0.01010 -0.00329 -0.01737
O23 0.00376 0.00732 0.00610
O24 0.03310 -0.00414 -0.00932
O25 0.00091 -0.00589 0.00405
O26 -0.00150 0.00014 0.00233
O27 0.00351 -0.00531 0.00720
O28 0.00103 0.00407 0.00215
Na1 0.00085 0.00100 0.00157
Cr1 0.00010 0.00339 0.00589
Cr2 0.18048 -0.03599 -0.20921
Cr3 -0.00146 0.00032 -0.00342
Cr4 -0.02536 -0.00296 -0.01423
Cr5 0.00016 0.01209 0.02057
Cr6 -0.00018 -0.00336 0.00324
Cr7 -0.00322 0.00480 -0.00072
Cr8 0.00341 -0.00234 -0.01053
Cu1 0.00093 0.00060 0.00217

O7 moved by -0.01500 -0.00001 -0.00003
Li1 -0.00001 0.00046 0.00188
Li2 -0.00321 0.00321 -0.00417
Li3 0.00008 -0.00040 -0.00065
Li4 -0.00400 -0.00527 -0.00711
Li5 0.00043 -0.00003 0.00054
Li6 0.00169 0.00152 -0.00178
O1 -0.00475 -0.03173 -0.01854
O2 -0.00321 0.00098 -0.00281
O3 -0.00111 -0.00141 -0.00012
O4 0.00165 0.00799 -0.00211
O5 0.00601 0.00820 -0.00057
O6 0.02726 0.01218 -0.00816
O7 0.18892 -0.03183 -0.23430
O8 0.00320 -0.00231 -0.00244
O9 0.00493 0.00633 0.00683
O10 -0.00323 -0.00216 -0.00134
O11 0.00099 -0.01502 0.00717
O12 -0.00407 -0.00120 0.00029
O13 -0.01234 -0.00255 -0.00071
O14 0.00053 0.00504 0.00318
O15 0.00008 -0.00276 -0.00266
O16 -0.01009 0.01605 -0.01162
O17 -0.00652 -0.00277 0.00664
O18 0.00248 -0.01640 0.00680
O19 0.00042 0.00348 0.00263
O20 -0.00362 -0.00305 -0.00387
O21 -0.00283 -0.00065 -0.00204
O22 0.00233 -0.00311 0.00901
O23 0.00614 0.01154 0.00968
O24 -0.03104 0.00121 0.00866
O25 0.00025 -0.00616 0.00548
O26 0.00036 -0.00030 -0.00191
O27 0.00531 -0.00453 0.00424
O28 -0.00318 0.00391 0.00241
Na1 0.00180 0.00121 0.00169
Cr1 -0.00306 0.00172 0.00095
Cr2 -0.18385 0.03529 0.22305
Cr3 -0.00248 0.00057 -0.00801
Cr4 0.02148 0.00377 0.00272
Cr5 0.00199 0.01287 0.01710
Cr6 0.00211 -0.00531 0.00535
Cr7 0.00337 0.00151 -0.01304
Cr8 -0.00091 -0.00142 -0.00109
Cu1 -0.00032 0.00133 0.00274

O7 moved by -0.00011 0.01500 0.00000
Li1 -0.00040 0.00069 0.00128
Li2 0.00060 0.00841 -0.00388
Li3 0.00138 -0.00119 -0.00071
Li4 -0.00069 0.00737 0.00360
Li5 -0.00063 -0.00043 0.00061
Li6 0.00121 0.00094 -0.00155
O1 -0.00534 -0.03358 -0.02045
O2 -0.00335 0.00342 -0.00464
O3 -0.00108 -0.00131 -0.00003
O4 0.00158 0.00809 -0.00192
O5 0.00893 0.00819 -0.00002
O6 -0.01352 -0.00057 0.01333
O7 0.03120 -0.09985 -0.07582
O8 0.00353 -0.00254 -0.00332
O9 0.00550 0.00661 0.00701
O10 -0.00450 -0.00304 -0.00138
O11 0.00106 -0.01441 0.00718
O12 -0.00244 0.00009 0.00248
O13 0.00608 -0.00309 0.00402
O14 -0.00050 0.02339 0.00862
O15 -0.00026 -0.00265 -0.00259
O16 -0.00872 0.01587 -0.00899
O17 -0.00659 -0.00266 0.00642
O18 0.01639 -0.02375 -0.01924
O19 -0.00206 0.00340 0.00172
O20 -0.00337 -0.00338 -0.00386
O21 -0.00290 -0.00059 -0.00165
O22 0.00605 -0.00479 -0.00335
O23 0.00507 0.00992 0.00825
O24 -0.01268 -0.00323 0.00290
O25 0.00029 -0.00639 0.00548
O26 -0.00054 -0.00122 0.00140
O27 0.00377 0.00632 0.00105
O28 -0.00075 0.00124 0.00067
Na1 0.00149 0.00076 0.00218
Cr1 -0.00103 0.00061 0.00232
Cr2 -0.03513 0.09454 0.07498
Cr3 -0.00196 0.00036 -0.00680
Cr4 0.00521 0.00712 -0.00424
Cr5 0.00023 0.01536 0.01812
Cr6 0.00251 -0.00525 0.00484
Cr7 0.00032 0.00320 -0.00805
Cr8 0.00480 -0.01222 -0.00601
Cu1 0.00123 0.00026 0.00005

O7 moved by 0.00011 -0.01500 0.00000
Li1 -0.00062 -0.00010 0.00192
Li2 -0.00473 -0.00900 0.00168
Li3 0.00237 -0.00051 0.00035
Li4 0.00102 -0.00868 -0.00548
Li5 0.00061 0.00054 0.00050
Li6 -0.00044 -0.00151 0.00027
O1 -0.00465 -0.03079 -0.01787
O2 -0.00309 0.00133 -0.00286
O3 -0.00064 -0.00105 -0.00198
O4 0.00157 0.00646 -0.00157
O5 0.00843 0.00819 -0.00010
O6 0.01154 -0.00221 -0.02095
O7 -0.03382 0.10197 0.08063
O8 0.00371 -0.00263 -0.00367
O9 0.00568 0.00604 0.00557
O10 -0.00214 -0.00345 -0.00058
O11 0.00119 -0.01339 0.00637
O12 0.00295 0.00216 -0.00013
O13 0.00109 -0.00209 0.00415
O14 -0.00082 -0.00512 0.00209
O15 0.00090 -0.00717 -0.00567
O16 -0.01319 0.01775 -0.01467
O17 -0.00640 -0.00191 0.00560
O18 -0.01400 0.03046 0.01634
O19 -0.00246 0.00326 0.00132
O20 -0.00254 -0.00243 -0.00343
O21 -0.00261 -0.00095 -0.00208
O22 0.00645 -0.00162 -0.00506
O23 0.00482 0.00892 0.00749
O24 0.01543 -0.00003 -0.00385
O25 0.00086 -0.00566 0.00405
O26 -0.00063 0.00106 -0.00088
O27 0.00499 -0.01648 0.01047
O28 -0.00145 0.00682 0.00396
Na1 0.00117 0.00146 0.00107
Cr1 -0.00194 0.00452 0.00458
Cr2 0.03435 -0.09772 -0.07242
Cr3 -0.00198 0.00053 -0.00461
Cr4 -0.00916 -0.00644 -0.00732
Cr5 0.00197 0.00960 0.01961
Cr6 -0.00064 -0.00338 0.00372
Cr7 -0.00019 0.00312 -0.00564
Cr8 -0.00242 0.00844 -0.00576
Cu1 -0.00059 0.00171 0.00484

O7 moved by -0.00030 -0.00604 0.01373
Li1 0.00007 0.00087 0.00144
Li2 0.00353 0.00447 -0.00268
Li3 -0.00104 -0.00125 -0.00215
Li4 0.00091 -0.00844 -0.00530
Li5 -0.00060 -0.00140 0.00009
Li6 0.00219 0.00337 -0.00235
O1 -0.00329 -0.02929 -0.01578
O2 -0.00308 -0.00057 -0.00177
O3 -0.00127 -0.00153 0.00040
O4 0.00173 0.00815 -0.00208
O5 0.00685 0.00830 -0.00051
O6 0.01865 0.01754 0.00654
O7 0.20969 -0.03368 -0.41192
O8 0.00287 -0.00187 -0.00046
O9 0.00445 0.00594 0.00704
O10 -0.00500 -0.00319 -0.00166
O11 0.00097 -0.01674 0.00774
O12 0.00234 0.00113 -0.00247
O13 -0.00793 -0.00050 -0.00139
O14 -0.00064 -0.00603 -0.00033
O15 -0.00045 -0.00150 -0.00198
O16 -0.00516 0.01408 -0.00436
O17 -0.00709 -0.00386 0.00861
O18 -0.01440 -0.01573 0.02478
O19 0.00333 0.00324 0.00372
O20 -0.00372 -0.00331 -0.00387
O21 -0.00246 -0.00074 -0.00229
O22 -0.00634 -0.00192 0.02335
O23 0.00793 0.01394 0.01145
O24 -0.01948 0.00084 -0.02024
O25 -0.00140 -0.00638 0.00647
O26 0.00179 0.00029 -0.00508
O27 0.00387 -0.00098 0.00248
O28 -0.00226 0.00319 0.00128
Na1 0.00093 0.00194 0.00157
Cr1 -0.00450 0.00188 -0.00118
Cr2 -0.19301 0.03210 0.38246
Cr3 -0.00370 0.00083 -0.01008
Cr4 0.01017 0.00116 0.00446
Cr5 -0.00147 0.01463 0.00939
Cr6 0.00194 -0.00517 0.00557
Cr7 0.00471 0.00058 -0.01944
Cr8 0.00056 0.00338 0.00639
Cu1 -0.00123 0.00223 0.00414

O7 moved by 0.00030 0.00604 -0.01373
Li1 -0.00109 -0.00028 0.00179
Li2 -0.00748 -0.00460 0.00029
Li3 0.00473 -0.00043 0.00177
Li4 -0.00064 0.00730 0.00374
Li5 0.00055 0.00148 0.00097
Li6 -0.00140 -0.00387 0.00109
O1 -0.00670 -0.03509 -0.02252
O2 -0.00336 0.00532 -0.00572
O3 -0.00045 -0.00084 -0.00241
O4 0.00142 0.00644 -0.00144
O5 0.01055 0.00808 0.00041
O6 -0.01993 -0.01958 -0.01430
O7 -0.19717 0.02684 0.39524
O8 0.00436 -0.00329 -0.00649
O9 0.00671 0.00673 0.00556
O10 -0.00175 -0.00327 -0.00031
O11 0.00128 -0.01102 0.00577
O12 -0.00189 0.00111 0.00480
O13 0.01489 -0.00470 0.00956
O14 -0.00073 0.02397 0.01105
O15 0.00108 -0.00826 -0.00622
O16 -0.01669 0.01947 -0.01919
O17 -0.00584 -0.00075 0.00331
O18 0.01624 0.02216 -0.02710
O19 -0.00779 0.00343 -0.00065
O20 -0.00220 -0.00253 -0.00346
O21 -0.00304 -0.00080 -0.00143
O22 0.01894 -0.00451 -0.03197
O23 0.00198 0.00488 0.00430
O24 0.02167 -0.00399 0.01864
O25 0.00252 -0.00567 0.00307
O26 -0.00290 -0.00045 0.00547
O27 0.00492 -0.00865 0.00889
O28 0.00002 0.00483 0.00332
Na1 0.00173 0.00027 0.00167
Cr1 0.00151 0.00320 0.00801
Cr2 0.17709 -0.02775 -0.35811
Cr3 -0.00025 0.00003 -0.00138
Cr4 -0.01375 -0.00033 -0.01596
Cr5 0.00360 0.01037 0.02828
Cr6 0.00001 -0.00351 0.00306
Cr7 -0.00455 0.00572 0.00569
Cr8 0.00194 -0.00725 -0.01790
Cu1 0.00183 -0.00024 0.00082

O8 moved by 0.01500 0.00001 0.00003
Li1 0.00156 -0.00002 0.00252
Li2 -0.00272 -0.00078 -0.00087
Li3 0.00136 -0.00109 -0.00034
Li4 -0.00028 -0.00030 -0.00077
Li5 0.00435 0.00532 0.00809
Li6 -0.00006 0.00132 0.00083
O1 -0.00560 -0.03108 -0.01772
O2 0.00594 0.00209 -0.00053
O3 0.00677 0.00150 0.00005
O4 0.00179 0.00853 -0.00236
O5 0.00861 0.00681 0.00054
O6 -0.00070 -0.00082 -0.00399
O7 -0.00004 0.00002 -0.00001
O8 -0.18793 0.03923 0.23421
O9 -0.02290 -0.01103 0.01151
O10 -0.00067 -0.00331 -0.00031
O11 0.00111 -0.01454 0.00696
O12 0.00051 0.00141 -0.00009
O13 0.00359 -0.00171 0.00349
O14 -0.00078 0.00867 0.00506
O15 0.00325 -0.00341 -0.00296
O16 -0.01175 0.01954 -0.01003
O17 -0.00663 -0.00231 0.00732
O18 0.00169 0.00396 -0.00263
O19 0.03278 -0.00237 -0.00762
O20 -0.00421 -0.00518 -0.00591
O21 -0.00015 -0.00066 -0.01079
O22 0.00623 -0.00332 -0.00373
O23 0.00547 0.00941 0.00791
O24 -0.00067 -0.00167 -0.00141
O25 -0.00300 0.01119 -0.00196
O26 -0.00018 -0.00046 -0.00004
O27 0.00393 -0.00442 0.00604
O28 -0.00079 0.00180 0.00072
Na1 0.00316 0.00201 0.00014
Cr1 -0.02869 -0.00246 -0.00438
Cr2 -0.00099 -0.00175 0.00486
Cr3 0.18913 -0.04525 -0.23298
Cr4 -0.00107 0.00160 -0.00328
Cr5 0.00266 0.01347 0.01539
Cr6 -0.00230 -0.00290 0.00967
Cr7 -0.00134 0.00431 -0.00803
Cr8 -0.00013 -0.00215 -0.00500
Cu1 -0.00033 0.00080 0.00243

O8 moved by -0.01500 -0.00001 -0.00003
Li1 -0.00258 0.00063 0.00072
Li2 -0.00177 -0.00024 -0.00086
Li3 0.00238 -0.00063 -0.00002
Li4 0.00055 -0.00055 -0.00044
Li5 -0.00447 -0.00528 -0.00706
Li6 0.00083 -0.00188 -0.00208
O1 -0.00437 -0.03326 -0.02057
O2 -0.01254 0.00253 -0.00694
O3 -0.00854 -0.00387 -0.00221
O4 0.00136 0.00605 -0.00115
O5 0.00878 0.00959 -0.00066
O6 -0.00103 -0.00183 -0.00401
O7 -0.00088 0.00020 0.00166
O8 0.19420 -0.04208 -0.23209
O9 0.03370 0.02336 0.00130
O10 -0.00606 -0.00318 -0.00165
O11 0.00113 -0.01329 0.00659
O12 0.00002 0.00084 0.00238
O13 0.00353 -0.00346 0.00468
O14 -0.00059 0.00934 0.00564
O15 -0.00271 -0.00630 -0.00523
O16 -0.01013 0.01397 -0.01355
O17 -0.00636 -0.00227 0.00470
O18 0.00079 0.00291 -0.00067
O19 -0.03666 0.00879 0.01026
O20 -0.00170 -0.00065 -0.00140
O21 -0.00532 -0.00088 0.00704
O22 0.00625 -0.00308 -0.00466
O23 0.00444 0.00945 0.00786
O24 0.00330 -0.00152 0.00033
O25 0.00412 -0.02305 0.01149
O26 -0.00095 0.00031 0.00048
O27 0.00487 -0.00547 0.00543
O28 -0.00142 0.00625 0.00391
Na1 -0.00050 0.00011 0.00318
Cr1 0.02581 0.00749 0.01123
Cr2 -0.00133 -0.00004 0.00056
Cr3 -0.19198 0.04451 0.21271
Cr4 -0.00280 -0.00087 -0.00821
Cr5 -0.00054 0.01156 0.02223
Cr6 0.00420 -0.00576 -0.00107
Cr7 0.00148 0.00199 -0.00572
Cr8 0.00261 -0.00161 -0.00665
Cu1 0.00090 0.00118 0.00253

O8 moved by -0.00011 0.01500 0.00000
Li1 -0.00090 0.00022 0.00149
Li2 -0.00212 -0.00060 -0.00081
Li3 0.00210 -0.00064 -0.00006
Li4 -0.00012 -0.00091 -0.00087
Li5 -0.00062 0.00763 0.00648
Li6 0.00047 -0.00105 -0.00072
O1 -0.00568 -0.02462 -0.01642
O2 -0.00183 0.00155 -0.00331
O3 -0.00328 -0.00211 -0.00075
O4 0.00151 0.00693 -0.00158
O5 0.00681 0.00860 -0.00041
O6 -0.00091 -0.00141 -0.00403
O7 -0.00074 0.00015 0.00162
O8 0.04649 -0.12399 -0.10163
O9 -0.00892 0.00595 0.02481
O10 -0.00386 -0.00324 -0.00114
O11 0.00104 -0.01349 0.00665
O12 0.00018 0.00104 0.00162
O13 0.00342 -0.00198 0.00353
O14 -0.00079 0.00837 0.00483
O15 -0.00030 -0.00691 -0.00544
O16 -0.00938 0.03617 -0.01731
O17 -0.00612 -0.00232 0.00457
O18 0.00102 0.00327 -0.00137
O19 -0.01401 0.00160 0.00391
O20 -0.00265 -0.00246 -0.00332
O21 -0.00326 -0.00181 -0.00042
O22 0.00626 -0.00296 -0.00416
O23 0.00461 0.00905 0.00755
O24 0.00243 -0.00149 -0.00024
O25 0.01607 -0.02896 -0.01243
O26 -0.00086 0.00031 0.00016
O27 0.00671 -0.00632 0.00839
O28 -0.00181 0.00641 0.00409
Na1 0.00641 0.01750 -0.00865
Cr1 0.00458 0.00826 0.00532
Cr2 -0.00145 -0.00043 0.00183
Cr3 -0.04845 0.10665 0.08852
Cr4 -0.00191 -0.00185 -0.00682
Cr5 0.00554 0.00217 0.02265
Cr6 0.00171 -0.00446 0.00307
Cr7 0.00200 0.00213 -0.00601
Cr8 0.00066 0.00053 -0.00698
Cu1 -0.00010 -0.00044 0.00381

O8 moved by 0.00011 -0.01500 0.00000
Li1 -0.00016 0.00037 0.00169
Li2 -0.00239 -0.00044 -0.00091
Li3 0.00163 -0.00105 -0.00033
Li4 0.00036 0.00007 -0.00032
Li5 0.00058 -0.00720 -0.00472
Li6 0.00031 0.00047 -0.00056
O1 -0.00430 -0.03980 -0.02187
O2 -0.00465 0.00321 -0.00419
O3 0.00158 -0.00027 -0.00126
O4 0.00164 0.00764 -0.00193
O5 0.01044 0.00778 0.00028
O6 -0.00082 -0.00125 -0.00395
O7 -0.00019 0.00007 0.00003
O8 -0.03810 0.11696 0.09210
O9 0.02040 0.00691 -0.01273
O10 -0.00286 -0.00324 -0.00082
O11 0.00121 -0.01428 0.00688
O12 0.00034 0.00120 0.00072
O13 0.00369 -0.00319 0.00464
O14 -0.00056 0.00963 0.00587
O15 0.00091 -0.00292 -0.00282
O16 -0.01234 -0.00217 -0.00634
O17 -0.00685 -0.00223 0.00738
O18 0.00146 0.00358 -0.00191
O19 0.00931 0.00515 -0.00100
O20 -0.00325 -0.00334 -0.00396
O21 -0.00226 0.00027 -0.00328
O22 0.00622 -0.00344 -0.00422
O23 0.00530 0.00980 0.00822
O24 0.00019 -0.00170 -0.00084
O25 -0.01486 0.01712 0.02160
O26 -0.00027 -0.00046 0.00028
O27 0.00213 -0.00359 0.00310
O28 -0.00042 0.00167 0.00056
Na1 -0.00417 -0.01613 0.01273
Cr1 -0.00744 -0.00308 0.00160
Cr2 -0.00087 -0.00135 0.00356
Cr3 0.04336 -0.10423 -0.09789
Cr4 -0.00194 0.00257 -0.00472
Cr5 -0.00326 0.02284 0.01509
Cr6 0.00021 -0.00421 0.00548
Cr7 -0.00179 0.00413 -0.00771
Cr8 0.00177 -0.00427 -0.00470
Cu1 0.00067 0.00241 0.00116

O8 moved by -0.00030 -0.00604 0.01373
Li1 -0.00403 -0.00071 -0.00142
Li2 -0.00235 0.00023 -0.00061
Li3 0.00233 0.00008 -0.00106
Li4 -0.00063 -0.00153 -0.00042
Li5 0.00006 -0.00608 -0.00166
Li6 0.00117 -0.00432 -0.00367
O1 -0.00465 -0.03955 -0.02310
O2 -0.01161 0.00500 -0.00869
O3 0.00143 -0.00143 -0.00368
O4 0.00110 0.00353 0.00013
O5 0.00532 0.00838 -0.00115
O6 -0.00174 -0.00126 -0.00253
O7 -0.00133 0.00024 0.00357
O8 0.19902 -0.03814 -0.39497
O9 0.02506 0.03602 0.01975
O10 -0.00692 -0.00272 -0.00219
O11 0.00118 -0.01287 0.00673
O12 -0.00035 0.00071 0.00357
O13 0.00353 -0.00458 0.00542
O14 0.00036 0.00995 0.00605
O15 -0.00140 -0.00760 -0.00648
O16 -0.01221 0.01964 -0.01650
O17 -0.00528 -0.00198 0.00225
O18 0.00035 0.00312 -0.00016
O19 -0.02955 0.00732 -0.01891
O20 -0.00030 0.00192 0.00086
O21 -0.01168 -0.00035 0.01863
O22 0.00661 -0.00315 -0.00483
O23 0.00468 0.00892 0.00815
O24 0.00559 -0.00214 0.00128
O25 -0.01237 -0.01941 0.03095
O26 -0.00166 0.00108 0.00171
O27 0.01078 -0.00697 0.01247
O28 -0.00220 0.00802 0.00491
Na1 -0.00093 -0.00769 0.01029
Cr1 0.01376 0.00480 0.01460
Cr2 -0.00252 0.00044 -0.00230
Cr3 -0.17792 0.03251 0.34648
Cr4 -0.00362 -0.00132 -0.01060
Cr5 0.00315 0.01434 0.02927
Cr6 0.00701 -0.00637 -0.00721
Cr7 0.00214 0.00207 -0.00545
Cr8 -0.00022 0.00149 -0.01188
Cu1 0.00079 0.00038 0.00241

O8 moved by 0.00030 0.00604 -0.01373
Li1 0.00305 0.00131 0.00464
Li2 -0.00216 -0.00126 -0.00110
Li3 0.00140 -0.00177 0.00066
Li4 0.00089 0.00069 -0.00075
Li5 -0.00007 0.00656 0.00319
Li6 -0.00042 0.00381 0.00243
O1 -0.00532 -0.02483 -0.01523
O2 0.00524 -0.00026 0.00121
O3 -0.00305 -0.00092 0.00163
O4 0.00204 0.01100 -0.00361
O5 0.01212 0.00798 0.00105
O6 0.00003 -0.00141 -0.00550
O7 0.00041 -0.00003 -0.00194
O8 -0.20436 0.04118 0.40410
O9 -0.01440 -0.02398 -0.00723
O10 0.00017 -0.00377 0.00021
O11 0.00106 -0.01496 0.00684
O12 0.00088 0.00154 -0.00127
O13 0.00359 -0.00059 0.00275
O14 -0.00171 0.00806 0.00465
O15 0.00205 -0.00215 -0.00173
O16 -0.00966 0.01365 -0.00701
O17 -0.00772 -0.00262 0.00979
O18 0.00214 0.00376 -0.00316
O19 0.02560 -0.00068 0.02253
O20 -0.00560 -0.00773 -0.00815
O21 0.00611 -0.00119 -0.02217
O22 0.00587 -0.00325 -0.00355
O23 0.00524 0.00995 0.00763
O24 -0.00297 -0.00106 -0.00238
O25 0.01419 0.00780 -0.02249
O26 0.00052 -0.00125 -0.00121
O27 -0.00196 -0.00290 -0.00102
O28 -0.00002 0.00001 -0.00031
Na1 0.00302 0.00852 -0.00614
Cr1 -0.01703 0.00021 -0.00770
Cr2 0.00019 -0.00222 0.00778
Cr3 0.18665 -0.03835 -0.37499
Cr4 -0.00024 0.00208 -0.00088
Cr5 -0.00105 0.01083 0.00828
Cr6 -0.00509 -0.00229 0.01578
Cr7 -0.00205 0.00428 -0.00834
Cr8 0.00268 -0.00526 0.00019
Cu1 -0.00030 0.00155 0.00255

O9 moved by 0.01500 0.00001 0.00003
Li1 0.01303 0.00080 0.00647
Li2 -0.00279 -0.00018 -0.00105
Li3 0.00073 -0.00069 0.00005
Li4 0.00000 -0.00085 -0.00066
Li5 0.00020 -0.00157 -0.00201
Li6 0.00741 -0.00483 -0.00471
O1 -0.00669 -0.03050 -0.01905
O2 -0.00321 0.00160 -0.00295
O3 0.01330 -0.00432 -0.01154
O4 0.00169 0.00851 -0.00265
O5 0.00671 0.00888 -0.00063
O6 -0.00057 -0.00087 -0.00413
O7 0.00019 0.00003 -0.00042
O8 -0.02482 -0.01758 0.01109
O9 -0.19113 -0.18045 -0.12540
O10 0.00066 -0.00339 0.00016
O11 0.00473 -0.00769 0.00380
O12 0.00036 -0.00136 0.00880
O13 0.00410 -0.00355 0.00496
O14 -0.00052 0.00899 0.00567
O15 0.00133 -0.00474 -0.00415
O16 -0.01135 0.01933 -0.01224
O17 -0.00708 -0.00190 0.00591
O18 0.00315 0.00476 -0.00712
O19 0.03167 0.01534 0.01866
O20 -0.00090 0.00588 0.00487
O21 -0.00427 -0.00064 0.00128
O22 0.00684 -0.00350 -0.00512
O23 0.00545 0.01071 0.00849
O24 -0.00265 -0.00209 -0.00156
O25 -0.00144 0.00757 -0.01001
O26 -0.00038 -0.00014 0.00021
O27 0.00465 -0.00513 0.00632
O28 -0.00140 0.00494 0.00307
Na1 0.00211 0.00277 0.00217
Cr1 -0.01980 -0.00056 0.00998
Cr2 0.00030 -0.00302 0.00554
Cr3 0.16773 0.18336 0.10764
Cr4 0.00240 0.00255 -0.01109
Cr5 0.00444 0.00622 0.01971
Cr6 -0.00181 -0.00803 -0.00032
Cr7 -0.00084 -0.00266 -0.00386
Cr8 -0.00109 -0.00227 -0.00668
Cu1 -0.00046 0.00028 0.00251

O9 moved by -0.01500 -0.00001 -0.00003
Li1 -0.01621 -0.00046 -0.00435
Li2 -0.00170 -0.00085 -0.00069
Li3 0.00300 -0.00102 -0.00041
Li4 0.00027 -0.00001 -0.00055
Li5 -0.00025 0.00168 0.00311
Li6 -0.00664 0.00403 0.00325
O1 -0.00328 -0.03382 -0.01928
O2 -0.00321 0.00307 -0.00449
O3 -0.01519 0.00206 0.00955
O4 0.00146 0.00606 -0.00086
O5 0.01069 0.00750 0.00052
O6 -0.00117 -0.00180 -0.00388
O7 -0.00113 0.00019 0.00209
O8 0.03181 0.01208 -0.01786
O9 0.20475 0.18730 0.13523
O10 -0.00740 -0.00311 -0.00213
O11 -0.00255 -0.02022 0.00978
O12 0.00018 0.00362 -0.00657
O13 0.00302 -0.00161 0.00321
O14 -0.00085 0.00904 0.00506
O15 -0.00069 -0.00496 -0.00402
O16 -0.01054 0.01426 -0.01138
O17 -0.00590 -0.00269 0.00608
O18 -0.00068 0.00207 0.00380
O19 -0.03543 -0.00844 -0.01516
O20 -0.00494 -0.01165 -0.01211
O21 -0.00124 -0.00089 -0.00499
O22 0.00564 -0.00290 -0.00326
O23 0.00443 0.00813 0.00725
O24 0.00532 -0.00109 0.00050
O25 0.00260 -0.01963 0.01947
O26 -0.00075 0.00001 0.00023
O27 0.00416 -0.00478 0.00516
O28 -0.00082 0.00309 0.00155
Na1 0.00052 -0.00056 0.00106
Cr1 0.01673 0.00568 -0.00320
Cr2 -0.00260 0.00129 -0.00016
Cr3 -0.17214 -0.17618 -0.11558
Cr4 -0.00632 -0.00183 -0.00038
Cr5 -0.00230 0.01874 0.01798
Cr6 0.00372 -0.00064 0.00890
Cr7 0.00099 0.00905 -0.00991
Cr8 0.00355 -0.00150 -0.00501
Cu1 0.00103 0.00167 0.00247

O9 moved by -0.00011 0.01500 0.00000
Li1 -0.00987 0.00249 -0.00239
Li2 -0.00229 0.00025 -0.00124
Li3 0.00162 -0.00169 0.00100
Li4 0.00056 -0.00152 -0.00094
Li5 0.00027 -0.00296 -0.00356
Li6 0.00579 -0.00590 -0.00844
O1 -0.00719 -0.02178 -0.02157
O2 -0.00233 0.00018 -0.00270
O3 -0.00099 -0.00188 -0.00423
O4 0.00192 0.01060 -0.00403
O5 0.01051 0.00953 -0.00016
O6 -0.00144 -0.00257 -0.00576
O7 -0.00049 0.00040 0.00055
O8 -0.01368 -0.00318 0.02881
O9 -0.18314 -0.36336 -0.20584
O10 0.00343 -0.00353 0.00108
O11 0.00436 -0.00842 0.00356
O12 0.00007 -0.00030 0.00374
O13 0.00388 -0.00301 0.00455
O14 -0.00064 0.00881 0.00583
O15 0.00066 -0.00348 -0.00348
O16 -0.01241 0.02278 -0.01399
O17 -0.00785 0.00688 0.00320
O18 -0.00204 -0.00428 0.00481
O19 0.02298 -0.01461 0.00236
O20 0.00612 0.01312 0.01444
O21 -0.00546 -0.00073 0.00366
O22 0.00619 -0.00344 -0.00480
O23 0.00605 0.01162 0.00875
O24 -0.00072 -0.00154 -0.00101
O25 0.01284 0.02212 0.00124
O26 -0.00164 -0.00045 0.00289
O27 0.00496 -0.00490 0.00703
O28 -0.00103 0.00421 0.00274
Na1 0.00140 0.00400 0.00196
Cr1 -0.01261 -0.00037 0.00282
Cr2 0.00148 0.00507 0.00122
Cr3 0.17765 0.35042 0.18059
Cr4 -0.00014 0.00204 -0.00832
Cr5 0.00151 -0.00462 0.02219
Cr6 -0.00430 -0.01196 -0.00391
Cr7 -0.00267 -0.00319 -0.00451
Cr8 -0.00172 -0.00251 -0.00904
Cu1 0.00037 0.00166 0.00093

O9 moved by 0.00011 -0.01500 0.00000
Li1 0.00875 -0.00199 0.00558
Li2 -0.00222 -0.00128 -0.00050
Li3 0.00209 0.00003 -0.00137
Li4 -0.00032 0.00067 -0.00028
Li5 -0.00030 0.00301 0.00459
Li6 -0.00472 0.00487 0.00680
O1 -0.00274 -0.04254 -0.01664
O2 -0.00411 0.00455 -0.00476
O3 -0.00056 -0.00053 0.00207
O4 0.00123 0.00394 0.00055
O5 0.00679 0.00685 0.00005
O6 -0.00030 -0.00007 -0.00222
O7 -0.00045 -0.00018 0.00114
O8 0.02040 -0.00218 -0.03525
O9 0.18063 0.36077 0.20438
O10 -0.01016 -0.00295 -0.00305
O11 -0.00211 -0.01935 0.00996
O12 0.00047 0.00251 -0.00130
O13 0.00326 -0.00219 0.00364
O14 -0.00071 0.00918 0.00488
O15 -0.00004 -0.00630 -0.00474
O16 -0.00948 0.01081 -0.00961
O17 -0.00504 -0.01160 0.00879
O18 0.00440 0.01105 -0.00791
O19 -0.02700 0.02077 0.00057
O20 -0.01205 -0.01893 -0.02185
O21 -0.00005 -0.00081 -0.00737
O22 0.00629 -0.00296 -0.00357
O23 0.00389 0.00724 0.00702
O24 0.00330 -0.00167 -0.00006
O25 -0.01108 -0.03297 0.00811
O26 0.00052 0.00028 -0.00241
O27 0.00387 -0.00501 0.00447
O28 -0.00121 0.00388 0.00191
Na1 0.00126 -0.00176 0.00130
Cr1 0.00939 0.00536 0.00409
Cr2 -0.00373 -0.00675 0.00407
Cr3 -0.16850 -0.33384 -0.17783
Cr4 -0.00367 -0.00127 -0.00332
Cr5 0.00066 0.02959 0.01543
Cr6 0.00619 0.00328 0.01245
Cr7 0.00285 0.00946 -0.00922
Cr8 0.00416 -0.00123 -0.00266
Cu1 0.00012 0.00028 0.00408

O9 moved by -0.00030 -0.00604 0.01373
Li1 0.00331 -0.00116 0.00610
Li2 -0.00256 -0.00041 -0.00155
Li3 0.00122 -0.00036 0.00037
Li4 -0.00021 -0.00045 -0.00127
Li5 0.00043 0.00003 -0.00080
Li6 0.00129 -0.00333 0.00133
O1 -0.00402 -0.04095 -0.01612
O2 -0.00336 0.00301 -0.00369
O3 0.00238 -0.00126 -0.00438
O4 0.00179 0.00820 -0.00257
O5 0.00672 0.00802 -0.00038
O6 -0.00173 -0.00139 -0.00408
O7 -0.00096 0.00064 0.00198
O8 0.01588 0.01543 0.00444
O9 -0.03487 -0.03154 -0.10289
O10 -0.00064 -0.00331 -0.00025
O11 0.00104 -0.01305 0.00580
O12 0.00133 -0.00080 0.00755
O13 0.00412 -0.00364 0.00522
O14 -0.00050 0.00883 0.00554
O15 0.00075 -0.00507 -0.00393
O16 -0.01029 0.01634 -0.01154
O17 -0.00499 -0.00254 0.00413
O18 -0.00529 -0.00211 0.00758
O19 0.00843 0.00747 0.00359
O20 0.00048 0.00528 0.00207
O21 -0.00355 -0.00070 -0.00055
O22 0.00621 -0.00325 -0.00386
O23 0.00523 0.00923 0.00761
O24 -0.00074 -0.00162 -0.00074
O25 -0.01344 -0.01696 -0.02511
O26 -0.00057 -0.00036 0.00062
O27 0.00438 -0.00494 0.00608
O28 -0.00132 0.00460 0.00304
Na1 0.00208 0.00123 -0.00092
Cr1 -0.00561 0.00154 0.00531
Cr2 0.00193 0.00402 -0.00172
Cr3 0.02302 0.02838 0.10584
Cr4 0.00057 0.00254 -0.01131
Cr5 0.00139 0.01725 0.02257
Cr6 -0.00097 -0.00647 0.00198
Cr7 0.00105 0.00270 -0.00611
Cr8 -0.00015 -0.00247 -0.00651
Cu1 0.00068 0.00340 0.00152

O9 moved by 0.00030 0.00604 -0.01373
Li1 -0.00434 0.00172 -0.00280
Li2 -0.00194 -0.00063 -0.00016
Li3 0.00251 -0.00134 -0.00077
Li4 0.00045 -0.00038 0.00008
Li5 -0.00047 0.00010 0.00192
Li6 -0.00055 0.00279 -0.00255
O1 -0.00590 -0.02360 -0.02204
O2 -0.00307 0.00173 -0.00379
O3 -0.00409 -0.00112 0.00242
O4 0.00136 0.00637 -0.00093
O5 0.01062 0.00836 0.00026
O6 0.00003 -0.00129 -0.00392
O7 0.00004 -0.00043 -0.00036
O8 -0.00837 -0.02008 -0.01143
O9 0.04727 0.04561 0.11762
O10 -0.00611 -0.00318 -0.00172
O11 0.00119 -0.01476 0.00775
O12 -0.00086 0.00309 -0.00537
O13 0.00299 -0.00149 0.00292
O14 -0.00086 0.00918 0.00516
O15 -0.00013 -0.00472 -0.00431
O16 -0.01158 0.01722 -0.01207
O17 -0.00798 -0.00206 0.00787
O18 0.00791 0.00902 -0.01100
O19 -0.01300 -0.00070 -0.00058
O20 -0.00643 -0.01121 -0.00939
O21 -0.00193 -0.00084 -0.00320
O22 0.00628 -0.00315 -0.00453
O23 0.00468 0.00962 0.00816
O24 0.00338 -0.00157 -0.00034
O25 0.01470 0.00534 0.03468
O26 -0.00056 0.00021 -0.00019
O27 0.00443 -0.00497 0.00538
O28 -0.00090 0.00343 0.00157
Na1 0.00058 0.00096 0.00417
Cr1 0.00269 0.00361 0.00152
Cr2 -0.00427 -0.00584 0.00716
Cr3 -0.02861 -0.02960 -0.11959
Cr4 -0.00446 -0.00184 -0.00010
Cr5 0.00079 0.00776 0.01516
Cr6 0.00289 -0.00217 0.00665
Cr7 -0.00089 0.00362 -0.00764
Cr8 0.00260 -0.00129 -0.00514
Cu1 -0.00014 -0.00144 0.00346

O10 moved by 0.01500 0.00001 0.00003
Li1 0.00384 -0.00725 -0.00681
Li2 0.00315 -0.00569 -0.00362
Li3 0.00919 0.00679 -0.00596
Li4 0.00383 0.00443 -0.00618
Li5 -0.01328 -0.00489 0.00415
Li6 -0.01414 0.00060 -0.00174
O1 -0.00393 -0.03354 -0.02027
O2 -0.00666 0.00254 -0.00416
O3 -0.00316 -0.00183 0.00329
O4 -0.01099 -0.03806 0.02119
O5 0.01233 0.00893 0.00197
O6 -0.00318 -0.00229 -0.00747
O7 -0.00058 -0.00110 -0.00146
O8 0.00633 -0.00307 -0.00759
O9 0.00960 0.01318 0.01239
O10 -0.50502 0.00549 -0.11795
O11 -0.00212 -0.01844 0.01266
O12 0.00054 0.00181 -0.00294
O13 0.00141 -0.00422 0.00185
O14 -0.01033 0.04075 0.02447
O15 -0.00204 -0.00330 -0.00136
O16 -0.00943 0.01502 -0.00987
O17 -0.00448 -0.00294 0.00579
O18 0.00405 0.00138 -0.00331
O19 -0.00275 0.00264 0.00212
O20 0.02836 0.02982 0.03443
O21 0.04117 -0.00881 -0.04385
O22 0.00484 -0.00261 -0.00158
O23 0.00144 0.01041 0.00985
O24 0.01740 -0.00230 0.00178
O25 0.00006 -0.00847 0.00583
O26 0.03392 0.00383 -0.03113
O27 0.03526 -0.02731 0.03340
O28 0.00102 0.01194 0.00231
Na1 -0.00163 0.00611 0.00774
Cr1 0.00340 0.00098 -0.00097
Cr2 -0.01093 0.00395 0.00616
Cr3 -0.00514 -0.00203 -0.00783
Cr4 -0.01100 -0.00522 -0.00284
Cr5 -0.00245 0.01365 0.01675
Cr6 0.20377 -0.07262 0.05395
Cr7 0.00300 0.00643 -0.01534
Cr8 0.19517 0.06035 0.03802
Cu1 0.00010 0.00500 0.00415

O10 moved by -0.01500 -0.00001 -0.00003
Li1 -0.00471 0.00784 0.01005
Li2 -0.00774 0.00475 0.00197
Li3 -0.00539 -0.00841 0.00552
Li4 -0.00375 -0.00528 0.00496
Li5 0.01335 0.00488 -0.00294
Li6 0.01481 -0.00127 0.00038
O1 -0.00606 -0.03085 -0.01806
O2 0.00023 0.00224 -0.00338
O3 0.00141 -0.00055 -0.00527
O4 0.01314 0.05129 -0.02403
O5 0.00494 0.00746 -0.00209
O6 0.00148 -0.00038 -0.00051
O7 -0.00028 0.00126 0.00314
O8 0.00092 -0.00211 0.00047
O9 0.00158 -0.00048 0.00023
O10 0.49887 0.00413 0.11543
O11 0.00435 -0.00925 0.00071
O12 -0.00011 0.00036 0.00527
O13 0.00572 -0.00098 0.00631
O14 0.00991 -0.02407 -0.01452
O15 0.00270 -0.00638 -0.00672
O16 -0.01247 0.01862 -0.01380
O17 -0.00850 -0.00165 0.00629
O18 -0.00151 0.00547 0.00003
O19 -0.00168 0.00402 0.00093
O20 -0.03354 -0.03480 -0.04070
O21 -0.04561 0.00701 0.03905
O22 0.00766 -0.00380 -0.00682
O23 0.00849 0.00845 0.00596
O24 -0.01476 -0.00098 -0.00285
O25 0.00113 -0.00354 0.00367
O26 -0.03602 -0.00462 0.03307
O27 -0.02727 0.01824 -0.02279
O28 -0.00332 -0.00396 0.00227
Na1 0.00436 -0.00383 -0.00442
Cr1 -0.00640 0.00398 0.00779
Cr2 0.00849 -0.00562 -0.00083
Cr3 0.00113 0.00288 -0.00350
Cr4 0.00724 0.00614 -0.00862
Cr5 0.00469 0.01133 0.02096
Cr6 -0.18286 0.05681 -0.03963
Cr7 -0.00281 -0.00026 0.00167
Cr8 -0.21224 -0.07142 -0.05518
Cu1 0.00038 -0.00266 0.00052

O10 moved by -0.00011 0.01500 0.00000
Li1 -0.00259 0.00072 0.00069
Li2 -0.00177 -0.00148 -0.00118
Li3 0.00138 -0.00211 0.00027
Li4 0.00235 -0.00035 0.00050
Li5 -0.00119 0.00109 -0.00006
Li6 0.00192 0.00051 -0.00010
O1 -0.00493 -0.03213 -0.01920
O2 -0.00296 0.00194 -0.00330
O3 -0.00076 -0.00105 -0.00084
O4 -0.01637 0.01290 -0.00878
O5 0.00930 0.00817 -0.00012
O6 -0.00019 -0.00067 -0.00394
O7 -0.00157 0.00032 0.00095
O8 0.00353 -0.00258 -0.00288
O9 0.00542 0.00598 0.00605
O10 0.00098 -0.14936 0.00475
O11 0.00167 -0.01492 0.00779
O12 0.00174 0.00194 0.00131
O13 0.00296 -0.00115 0.00339
O14 0.01539 0.01285 0.01060
O15 -0.00005 -0.00609 -0.00543
O16 -0.01084 0.01658 -0.01165
O17 -0.00654 -0.00217 0.00550
O18 -0.00020 0.00570 -0.00247
O19 -0.00311 0.00333 0.00145
O20 0.00649 -0.02080 -0.00921
O21 -0.00748 -0.00322 0.00356
O22 0.00621 -0.00310 -0.00454
O23 0.00489 0.00913 0.00752
O24 0.00239 -0.00097 -0.00030
O25 0.00030 -0.00622 0.00498
O26 0.00355 -0.00200 -0.00391
O27 -0.00645 -0.02295 0.01019
O28 0.00079 0.00680 0.00287
Na1 0.00117 0.00042 0.00109
Cr1 -0.00125 0.00410 0.00335
Cr2 -0.00059 -0.00408 0.00313
Cr3 -0.00129 0.00046 -0.00610
Cr4 -0.00360 -0.00444 -0.00626
Cr5 0.00066 0.01246 0.01927
Cr6 -0.09587 0.08507 -0.02124
Cr7 -0.00028 0.00444 -0.00657
Cr8 0.09631 0.08602 0.01591
Cu1 0.00042 0.00087 0.00295

O10 moved by 0.00011 -0.01500 0.00000
Li1 0.00155 -0.00012 0.00251
Li2 -0.00274 0.00044 -0.00053
Li3 0.00235 0.00040 -0.00066
Li4 -0.00208 -0.00050 -0.00167
Li5 0.00114 -0.00097 0.00114
Li6 -0.00113 -0.00104 -0.00115
O1 -0.00505 -0.03223 -0.01911
O2 -0.00347 0.00279 -0.00418
O3 -0.00097 -0.00132 -0.00115
O4 0.01991 0.00148 0.00550
O5 0.00805 0.00821 0.00000
O6 -0.00153 -0.00200 -0.00406
O7 0.00063 -0.00009 0.00070
O8 0.00370 -0.00258 -0.00408
O9 0.00575 0.00666 0.00654
O10 -0.00786 0.14122 -0.00686
O11 0.00057 -0.01290 0.00575
O12 -0.00118 0.00033 0.00100
O13 0.00416 -0.00400 0.00476
O14 -0.01709 0.00500 -0.00007
O15 0.00069 -0.00371 -0.00280
O16 -0.01104 0.01701 -0.01197
O17 -0.00645 -0.00240 0.00649
O18 0.00266 0.00117 -0.00082
O19 -0.00136 0.00334 0.00160
O20 -0.01256 0.01506 0.00192
O21 0.00192 0.00174 -0.00728
O22 0.00628 -0.00330 -0.00386
O23 0.00502 0.00972 0.00823
O24 0.00022 -0.00222 -0.00078
O25 0.00084 -0.00584 0.00456
O26 -0.00464 0.00188 0.00436
O27 0.01543 0.01318 0.00125
O28 -0.00298 0.00126 0.00175
Na1 0.00149 0.00178 0.00215
Cr1 -0.00174 0.00101 0.00348
Cr2 -0.00170 0.00228 0.00228
Cr3 -0.00266 0.00044 -0.00534
Cr4 -0.00028 0.00516 -0.00523
Cr5 0.00152 0.01252 0.01843
Cr6 0.09992 -0.09288 0.03038
Cr7 0.00043 0.00187 -0.00715
Cr8 -0.09589 -0.08901 -0.02802
Cu1 0.00017 0.00117 0.00198

O10 moved by -0.00030 -0.00604 0.01373
Li1 0.00033 -0.00247 -0.00044
Li2 -0.00149 -0.00184 -0.00143
Li3 0.00361 0.00212 -0.00198
Li4 -0.00109 0.00149 -0.00274
Li5 -0.00193 -0.00169 0.00172
Li6 -0.00288 -0.00053 -0.00135
O1 -0.00479 -0.03233 -0.01928
O2 -0.00416 0.00290 -0.00408
O3 -0.00189 -0.00148 0.00094
O4 0.01692 -0.00850 0.00501
O5 0.00997 0.00824 0.00073
O6 -0.00168 -0.00201 -0.00483
O7 0.00031 -0.00031 -0.00001
O8 0.00421 -0.00271 -0.00489
O9 0.00661 0.00820 0.00785
O10 -0.10192 0.05945 -0.08439
O11 0.00047 -0.01603 0.01066
O12 0.00029 0.00106 -0.00042
O13 0.00329 -0.00346 0.00385
O14 0.00176 0.01672 0.00558
O15 0.00014 -0.00263 0.00010
O16 -0.01062 0.01639 -0.01145
O17 -0.00615 -0.00255 0.00615
O18 0.00186 0.00379 -0.00233
O19 -0.00087 0.00335 0.00208
O20 0.00909 0.00589 0.00481
O21 -0.00637 0.00397 -0.02747
O22 0.00556 -0.00298 -0.00256
O23 0.00397 0.00963 0.00839
O24 0.00367 -0.00222 -0.00045
O25 0.00058 -0.00667 0.00507
O26 -0.01081 -0.00448 -0.01524
O27 0.02292 0.00302 0.00703
O28 -0.00224 0.00295 0.00165
Na1 0.00112 0.00240 0.00316
Cr1 -0.00056 -0.00073 -0.00010
Cr2 -0.00334 0.00033 0.00452
Cr3 -0.00346 0.00006 -0.00635
Cr4 -0.00312 0.00255 -0.00340
Cr5 0.00026 0.01264 0.01784
Cr6 0.07701 -0.05308 0.07102
Cr7 0.00093 0.00554 -0.01147
Cr8 -0.00630 -0.02695 0.03674
Cu1 0.00078 0.00295 0.00178

O10 moved by 0.00030 0.00604 -0.01373
Li1 -0.00135 0.00306 0.00364
Li2 -0.00300 0.00079 -0.00029
Li3 0.00014 -0.00380 0.00159
Li4 0.00137 -0.00233 0.00155
Li5 0.00186 0.00179 -0.00063
Li6 0.00362 -0.00001 0.00009
O1 -0.00518 -0.03203 -0.01903
O2 -0.00227 0.00183 -0.00340
O3 0.00017 -0.00089 -0.00294
O4 -0.01332 0.02267 -0.00841
O5 0.00739 0.00815 -0.00084
O6 -0.00006 -0.00067 -0.00318
O7 -0.00123 0.00053 0.00165
O8 0.00303 -0.00245 -0.00209
O9 0.00457 0.00445 0.00474
O10 0.09167 -0.06655 0.08274
O11 0.00178 -0.01179 0.00291
O12 0.00024 0.00118 0.00273
O13 0.00383 -0.00171 0.00430
O14 -0.00312 0.00131 0.00522
O15 0.00048 -0.00718 -0.00839
O16 -0.01125 0.01719 -0.01216
O17 -0.00684 -0.00202 0.00586
O18 0.00063 0.00306 -0.00096
O19 -0.00363 0.00331 0.00097
O20 -0.01482 -0.01167 -0.01207
O21 0.00080 -0.00548 0.02351
O22 0.00692 -0.00342 -0.00582
O23 0.00592 0.00922 0.00737
O24 -0.00104 -0.00098 -0.00063
O25 0.00057 -0.00539 0.00447
O26 0.00961 0.00426 0.01566
O27 -0.01434 -0.01307 0.00453
O28 0.00005 0.00512 0.00297
Na1 0.00153 -0.00018 0.00009
Cr1 -0.00241 0.00588 0.00697
Cr2 0.00102 -0.00210 0.00090
Cr3 -0.00049 0.00084 -0.00507
Cr4 -0.00075 -0.00182 -0.00809
Cr5 0.00191 0.01235 0.01984
Cr6 -0.07363 0.04443 -0.06292
Cr7 -0.00078 0.00078 -0.00230
Cr8 0.01055 0.02421 -0.04823
Cu1 -0.00018 -0.00088 0.00314

O11 moved by 0.01500 0.00001 0.00003
Li1 0.00800 0.00838 -0.00247
Li2 -0.00178 -0.00001 -0.00037
Li3 0.00255 -0.00072 -0.00099
Li4 -0.00065 -0.00118 -0.00024
Li5 -0.00025 -0.00020 0.00067
Li6 -0.00229 -0.00035 -0.00135
O1 -0.00432 -0.03309 -0.01929
O2 -0.00491 0.00401 -0.00437
O3 -0.00213 -0.00018 -0.00059
O4 0.00155 0.00639 -0.00164
O5 0.00386 -0.01005 0.01078
O6 -0.00105 -0.00155 -0.00420
O7 -0.00032 0.00004 0.00061
O8 0.00360 -0.00267 -0.00346
O9 0.00926 0.00962 0.00773
O10 -0.00660 -0.00271 -0.00154
O11 -0.06091 -0.04349 0.02936
O12 0.00044 0.00165 -0.00001
O13 0.00340 -0.00275 0.00398
O14 -0.00077 0.00898 0.00534
O15 0.00018 -0.00349 -0.00367
O16 -0.01006 0.01666 -0.01137
O17 -0.00362 -0.00136 0.00439
O18 0.00160 0.00263 -0.00095
O19 -0.00055 0.00163 0.00106
O20 0.00072 -0.00588 -0.01220
O21 -0.00208 -0.00101 -0.00354
O22 0.00231 0.01486 -0.01360
O23 0.00214 0.02334 -0.00028
O24 0.00268 -0.00162 -0.00022
O25 0.00061 -0.00587 0.00463
O26 -0.00061 0.00029 0.00123
O27 0.00458 -0.00492 0.00576
O28 -0.00113 0.00421 0.00230
Na1 0.00104 0.00115 0.00131
Cr1 0.00050 0.00227 0.00449
Cr2 -0.00182 0.00002 0.00234
Cr3 -0.00485 -0.00147 -0.00734
Cr4 -0.00282 0.00003 -0.00509
Cr5 -0.00697 0.01273 0.01980
Cr6 0.00438 -0.00167 0.00892
Cr7 0.06453 0.00849 -0.01100
Cr8 0.00294 -0.00145 -0.00669
Cu1 -0.00045 0.00028 0.00178

O11 moved by -0.01500 -0.00001 -0.00003
Li1 -0.00884 -0.00732 0.00543
Li2 -0.00272 -0.00101 -0.00131
Li3 0.00120 -0.00100 0.00059
Li4 0.00087 0.00031 -0.00093
Li5 0.00021 0.00029 0.00041
Li6 0.00309 -0.00021 0.00012
O1 -0.00566 -0.03126 -0.01900
O2 -0.00154 0.00073 -0.00312
O3 0.00039 -0.00219 -0.00142
O4 0.00160 0.00814 -0.00184
O5 0.01373 0.02603 -0.01061
O6 -0.00067 -0.00110 -0.00378
O7 -0.00059 0.00017 0.00101
O8 0.00363 -0.00249 -0.00351
O9 0.00199 0.00310 0.00488
O10 -0.00015 -0.00377 -0.00044
O11 0.06222 0.01117 -0.01303
O12 0.00009 0.00060 0.00230
O13 0.00371 -0.00241 0.00418
O14 -0.00059 0.00901 0.00537
O15 0.00045 -0.00626 -0.00456
O16 -0.01177 0.01690 -0.01221
O17 -0.00938 -0.00324 0.00763
O18 0.00087 0.00427 -0.00238
O19 -0.00393 0.00507 0.00201
O20 -0.00653 -0.00001 0.00469
O21 -0.00342 -0.00053 -0.00021
O22 0.01048 -0.02160 0.00523
O23 0.00801 -0.00456 0.01628
O24 -0.00007 -0.00157 -0.00087
O25 0.00053 -0.00619 0.00490
O26 -0.00052 -0.00045 -0.00079
O27 0.00424 -0.00498 0.00571
O28 -0.00109 0.00384 0.00233
Na1 0.00162 0.00106 0.00193
Cr1 -0.00351 0.00276 0.00234
Cr2 -0.00050 -0.00184 0.00309
Cr3 0.00088 0.00230 -0.00411
Cr4 -0.00104 0.00070 -0.00640
Cr5 0.00905 0.01226 0.01783
Cr6 -0.00243 -0.00692 -0.00028
Cr7 -0.06453 0.00269 -0.00566
Cr8 -0.00048 -0.00229 -0.00496
Cu1 0.00107 0.00178 0.00316

O11 moved by -0.00011 0.01500 0.00000
Li1 -0.00046 0.00306 0.00114
Li2 -0.00089 0.00390 0.00206
Li3 0.00393 -0.00451 -0.00197
Li4 -0.00097 -0.00477 0.00236
Li5 -0.00048 -0.00149 0.00162
Li6 0.00175 0.00070 0.00000
O1 -0.00408 -0.03562 -0.02021
O2 -0.00528 0.00870 0.00201
O3 -0.00297 0.01108 0.00515
O4 0.00082 0.00353 0.00085
O5 -0.02901 0.01201 -0.01121
O6 -0.00028 -0.00049 -0.00357
O7 0.00065 -0.00039 -0.00246
O8 0.00299 -0.00219 -0.00219
O9 0.01180 0.01178 0.00976
O10 -0.00789 -0.00429 -0.00381
O11 -0.02547 -0.51615 0.26286
O12 0.00294 0.00383 -0.00469
O13 0.00242 -0.00236 0.00277
O14 -0.00084 0.00887 0.00548
O15 -0.00133 0.00335 -0.00110
O16 -0.01068 0.01848 -0.01281
O17 -0.00721 -0.00474 0.01020
O18 0.00076 0.00865 -0.00584
O19 -0.01045 0.00634 0.00135
O20 -0.00121 -0.00882 -0.01088
O21 -0.00194 -0.00096 -0.00345
O22 0.02604 -0.02762 -0.03582
O23 0.01686 0.04576 0.01895
O24 0.00433 -0.00150 0.00001
O25 0.00045 -0.00421 0.00382
O26 -0.00080 -0.00064 0.00098
O27 0.00429 -0.00469 0.00563
O28 -0.00080 0.00342 0.00134
Na1 0.00020 0.00207 0.00088
Cr1 0.00758 -0.01517 -0.00704
Cr2 -0.00323 -0.00449 0.00685
Cr3 0.00070 -0.00738 -0.00783
Cr4 -0.00507 -0.00099 -0.00069
Cr5 0.01168 0.01903 0.01903
Cr6 0.00290 0.00391 0.01038
Cr7 0.01408 0.47279 -0.23562
Cr8 0.00548 -0.00018 -0.00517
Cu1 -0.00132 0.00237 0.00089

O11 moved by 0.00011 -0.01500 0.00000
Li1 0.00037 -0.00141 0.00133
Li2 -0.00363 -0.00500 -0.00385
Li3 -0.00024 0.00281 0.00163
Li4 0.00125 0.00398 -0.00360
Li5 0.00045 0.00161 -0.00055
Li6 -0.00100 -0.00123 -0.00126
O1 -0.00593 -0.02873 -0.01810
O2 -0.00109 -0.00400 -0.00937
O3 0.00129 -0.01325 -0.00711
O4 0.00232 0.01107 -0.00432
O5 0.04708 0.00451 0.01116
O6 -0.00144 -0.00219 -0.00445
O7 -0.00160 0.00061 0.00417
O8 0.00425 -0.00297 -0.00478
O9 -0.00065 0.00081 0.00279
O10 0.00125 -0.00220 0.00193
O11 0.02839 0.51781 -0.27128
O12 -0.00240 -0.00158 0.00700
O13 0.00472 -0.00280 0.00542
O14 -0.00052 0.00917 0.00525
O15 0.00195 -0.01314 -0.00711
O16 -0.01120 0.01509 -0.01079
O17 -0.00571 0.00021 0.00170
O18 0.00171 -0.00183 0.00257
O19 0.00584 0.00034 0.00170
O20 -0.00480 0.00302 0.00377
O21 -0.00359 -0.00058 -0.00021
O22 -0.01426 0.02239 0.02817
O23 -0.00756 -0.02817 -0.00356
O24 -0.00173 -0.00169 -0.00110
O25 0.00068 -0.00784 0.00571
O26 -0.00034 0.00050 -0.00050
O27 0.00453 -0.00523 0.00586
O28 -0.00142 0.00461 0.00328
Na1 0.00246 0.00014 0.00236
Cr1 -0.01051 0.02029 0.01376
Cr2 0.00095 0.00272 -0.00147
Cr3 -0.00459 0.00829 -0.00355
Cr4 0.00120 0.00173 -0.01082
Cr5 -0.00957 0.00587 0.01876
Cr6 -0.00094 -0.01265 -0.00206
Cr7 -0.01494 -0.49711 0.24406
Cr8 -0.00310 -0.00360 -0.00660
Cu1 0.00205 -0.00037 0.00412

O11 moved by -0.00030 -0.00604 0.01373
Li1 0.00068 0.00001 0.00361
Li2 -0.00298 -0.00415 -0.00422
Li3 -0.00048 0.00174 0.00228
Li4 0.00153 0.00341 -0.00400
Li5 0.00047 0.00168 -0.00110
Li6 -0.00107 -0.00063 -0.00077
O1 -0.00548 -0.02975 -0.01827
O2 -0.00303 0.00254 -0.00437
O3 0.00163 -0.00922 -0.00678
O4 0.00176 0.01170 -0.00332
O5 0.04243 0.00182 0.00659
O6 -0.00144 -0.00248 -0.00484
O7 -0.00129 0.00068 0.00331
O8 0.00404 -0.00284 -0.00412
O9 0.00024 0.00106 0.00252
O10 0.00401 -0.00187 0.00458
O11 0.03315 0.45439 -0.31780
O12 -0.00250 -0.00172 0.00689
O13 0.00467 -0.00285 0.00565
O14 -0.00073 0.00970 0.00583
O15 0.00155 -0.01071 -0.00621
O16 -0.01117 0.01538 -0.01075
O17 -0.00580 0.00028 0.00183
O18 0.00179 -0.00257 0.00292
O19 0.00200 0.00126 0.00128
O20 -0.00996 0.00367 0.00935
O21 -0.00433 -0.00027 0.00172
O22 -0.00866 -0.01149 0.03080
O23 -0.01001 -0.00497 -0.03134
O24 -0.00235 -0.00155 -0.00123
O25 0.00078 -0.00739 0.00537
O26 -0.00065 0.00019 -0.00039
O27 0.00469 -0.00552 0.00636
O28 -0.00137 0.00417 0.00318
Na1 0.00194 -0.00012 0.00121
Cr1 -0.00683 0.01289 0.01306
Cr2 0.00108 0.00317 -0.00108
Cr3 -0.00302 0.00718 -0.00345
Cr4 0.00153 0.00206 -0.01093
Cr5 -0.00847 0.00778 0.01978
Cr6 -0.00020 -0.01421 -0.00850
Cr7 -0.01367 -0.42675 0.31061
Cr8 -0.00543 -0.00451 -0.00860
Cu1 0.00088 -0.00121 0.00333

O11 moved by 0.00030 0.00604 -0.01373
Li1 -0.00088 0.00168 -0.00090
Li2 -0.00155 0.00306 0.00252
Li3 0.00417 -0.00340 -0.00265
Li4 -0.00126 -0.00420 0.00277
Li5 -0.00050 -0.00157 0.00220
Li6 0.00184 0.00008 -0.00052
O1 -0.00451 -0.03456 -0.02002
O2 -0.00334 0.00199 -0.00313
O3 -0.00336 0.00679 0.00484
O4 0.00142 0.00286 -0.00019
O5 -0.02448 0.01460 -0.00674
O6 -0.00028 -0.00022 -0.00317
O7 0.00036 -0.00046 -0.00165
O8 0.00320 -0.00233 -0.00288
O9 0.01088 0.01152 0.01005
O10 -0.01073 -0.00463 -0.00660
O11 -0.03047 -0.45204 0.31743
O12 0.00304 0.00397 -0.00459
O13 0.00244 -0.00229 0.00250
O14 -0.00063 0.00828 0.00486
O15 -0.00089 0.00082 -0.00207
O16 -0.01070 0.01819 -0.01285
O17 -0.00717 -0.00482 0.01014
O18 0.00067 0.00941 -0.00620
O19 -0.00639 0.00536 0.00178
O20 0.00416 -0.00947 -0.01659
O21 -0.00118 -0.00128 -0.00546
O22 0.02063 0.00471 -0.03806
O23 0.01924 0.02366 0.04575
O24 0.00494 -0.00164 0.00014
O25 0.00036 -0.00467 0.00417
O26 -0.00050 -0.00033 0.00081
O27 0.00412 -0.00438 0.00509
O28 -0.00085 0.00387 0.00144
Na1 0.00074 0.00234 0.00207
Cr1 0.00375 -0.00744 -0.00627
Cr2 -0.00336 -0.00495 0.00648
Cr3 -0.00098 -0.00621 -0.00796
Cr4 -0.00539 -0.00133 -0.00054
Cr5 0.01060 0.01712 0.01795
Cr6 0.00202 0.00553 0.01707
Cr7 0.01302 0.40238 -0.30959
Cr8 0.00789 0.00077 -0.00305
Cu1 -0.00012 0.00323 0.00165

O12 moved by 0.01500 0.00001 0.00003
Li1 0.00378 -0.00473 0.00898
Li2 0.00023 -0.00083 0.00075
Li3 0.00311 0.00393 0.00313
Li4 -0.00033 0.00002 -0.00063
Li5 -0.00165 0.00228 0.00202
Li6 -0.00001 -0.00019 -0.00097
O1 -0.00460 -0.03271 -0.02016
O2 -0.00446 0.00503 -0.00598
O3 0.00175 -0.00158 -0.01312
O4 0.00017 0.00484 -0.00016
O5 0.00697 0.00826 -0.00096
O6 0.01043 -0.00288 -0.00176
O7 0.00386 -0.00255 0.00201
O8 0.00386 -0.00266 -0.00418
O9 0.00567 0.00611 0.00741
O10 -0.00301 -0.00179 -0.00030
O11 0.00130 -0.01123 0.00492
O12 -0.18999 -0.03313 0.23552
O13 -0.02860 0.01336 0.00663
O14 -0.00080 0.01014 0.00581
O15 0.00061 -0.00652 -0.00504
O16 -0.01049 0.01710 -0.01274
O17 -0.00626 -0.00206 0.00542
O18 0.00410 0.00205 -0.00084
O19 0.00107 0.00344 0.00225
O20 -0.00387 -0.00382 -0.00281
O21 -0.00398 -0.00147 0.00068
O22 0.00661 -0.00362 -0.00578
O23 0.00516 0.00837 0.00731
O24 0.03434 0.00478 -0.00926
O25 0.00051 -0.00608 0.00469
O26 -0.00038 0.00010 0.00014
O27 0.00520 -0.00519 0.00592
O28 0.00024 -0.01468 -0.00783
Na1 0.00069 -0.00062 0.00301
Cr1 -0.00531 0.00078 0.00957
Cr2 -0.02625 0.00430 -0.00521
Cr3 -0.00384 0.00069 -0.00547
Cr4 0.18924 0.03331 -0.22687
Cr5 0.00133 0.01270 0.02126
Cr6 0.00396 -0.00364 0.00036
Cr7 0.00085 0.00204 -0.00401
Cr8 -0.00063 -0.00334 -0.00700
Cu1 -0.00063 0.00167 0.00331

O12 moved by -0.01500 -0.00001 -0.00003
Li1 -0.00489 0.00542 -0.00584
Li2 -0.00474 -0.00022 -0.00244
Li3 0.00050 -0.00544 -0.00340
Li4 0.00057 -0.00085 -0.00055
Li5 0.00163 -0.00218 -0.00093
Li6 0.00080 -0.00036 -0.00029
O1 -0.00538 -0.03165 -0.01814
O2 -0.00197 -0.00030 -0.00151
O3 -0.00340 -0.00079 0.01104
O4 0.00300 0.00966 -0.00333
O5 0.01038 0.00812 0.00084
O6 -0.01234 0.00035 -0.00620
O7 -0.00482 0.00277 -0.00046
O8 0.00337 -0.00250 -0.00279
O9 0.00548 0.00651 0.00516
O10 -0.00364 -0.00472 -0.00166
O11 0.00095 -0.01656 0.00861
O12 0.18947 0.03332 -0.22406
O13 0.03521 -0.01818 0.00170
O14 -0.00056 0.00788 0.00490
O15 0.00003 -0.00327 -0.00319
O16 -0.01139 0.01648 -0.01087
O17 -0.00673 -0.00251 0.00659
O18 -0.00171 0.00477 -0.00243
O19 -0.00555 0.00322 0.00081
O20 -0.00204 -0.00194 -0.00447
O21 -0.00153 -0.00007 -0.00438
O22 0.00588 -0.00278 -0.00261
O23 0.00476 0.01049 0.00846
O24 -0.03131 -0.00778 0.00778
O25 0.00061 -0.00598 0.00482
O26 -0.00076 -0.00025 0.00030
O27 0.00361 -0.00472 0.00554
O28 -0.00252 0.02260 0.01242
Na1 0.00197 0.00283 0.00024
Cr1 0.00231 0.00432 -0.00269
Cr2 0.02406 -0.00604 0.01064
Cr3 -0.00008 0.00021 -0.00591
Cr4 -0.19159 -0.03132 0.20652
Cr5 0.00086 0.01229 0.01643
Cr6 -0.00210 -0.00504 0.00816
Cr7 -0.00071 0.00426 -0.00973
Cr8 0.00305 -0.00044 -0.00467
Cu1 0.00123 0.00035 0.00161

O12 moved by -0.00011 0.01500 0.00000
Li1 -0.00060 0.01043 -0.00658
Li2 -0.00191 -0.00050 -0.00069
Li3 0.00004 0.00740 0.00178
Li4 -0.00006 -0.00027 -0.00070
Li5 -0.00062 0.00078 0.00114
Li6 0.00075 -0.00076 -0.00047
O1 -0.00487 -0.03225 -0.01942
O2 -0.00338 0.00257 -0.00397
O3 -0.00130 -0.00290 -0.00003
O4 0.00286 0.02023 -0.00486
O5 0.00820 0.00829 -0.00029
O6 -0.00330 -0.00185 -0.00487
O7 0.00184 -0.00088 0.00041
O8 0.00390 -0.00266 -0.00396
O9 0.00311 0.00491 0.00349
O10 -0.00269 -0.00245 -0.00069
O11 0.00164 -0.01123 0.00490
O12 -0.03083 -0.10290 0.08677
O13 0.01711 -0.00456 -0.01218
O14 -0.00067 0.00949 0.00553
O15 0.00037 -0.00502 -0.00427
O16 -0.01085 0.01679 -0.01196
O17 -0.00639 -0.00220 0.00578
O18 0.00137 0.00109 -0.00023
O19 -0.00252 0.00333 0.00140
O20 -0.00279 0.00798 0.00085
O21 -0.00275 -0.00187 -0.00163
O22 0.00635 -0.00335 -0.00473
O23 0.00512 0.01036 0.00870
O24 0.01265 -0.00231 -0.00487
O25 0.00066 -0.00675 0.00536
O26 -0.00048 0.00014 0.00003
O27 0.00471 -0.00514 0.00593
O28 -0.01556 -0.02254 0.02201
Na1 0.00122 0.00059 0.00200
Cr1 -0.00158 0.00259 0.00423
Cr2 -0.00634 0.00536 0.00092
Cr3 -0.00098 0.00300 -0.00472
Cr4 0.03025 0.10008 -0.08289
Cr5 0.00108 0.01253 0.01937
Cr6 -0.00238 -0.01415 0.00296
Cr7 -0.00015 0.00084 -0.00580
Cr8 -0.00032 -0.00298 -0.00635
Cu1 0.00003 0.00075 0.00259

O12 moved by 0.00011 -0.01500 0.00000
Li1 -0.00041 -0.01022 0.01061
Li2 -0.00264 -0.00052 -0.00107
Li3 0.00332 -0.00854 -0.00168
Li4 0.00031 -0.00058 -0.00050
Li5 0.00059 -0.00072 -0.00004
Li6 0.00001 0.00021 -0.00079
O1 -0.00512 -0.03210 -0.01887
O2 -0.00305 0.00212 -0.00348
O3 -0.00043 0.00051 -0.00196
O4 0.00028 -0.00548 0.00136
O5 0.00917 0.00809 0.00018
O6 0.00150 -0.00081 -0.00312
O7 -0.00274 0.00112 0.00120
O8 0.00333 -0.00250 -0.00301
O9 0.00809 0.00775 0.00911
O10 -0.00413 -0.00405 -0.00130
O11 0.00059 -0.01661 0.00868
O12 0.03294 0.10694 -0.08771
O13 -0.00971 -0.00089 0.02007
O14 -0.00068 0.00848 0.00516
O15 0.00026 -0.00475 -0.00396
O16 -0.01103 0.01679 -0.01165
O17 -0.00661 -0.00238 0.00624
O18 0.00109 0.00581 -0.00308
O19 -0.00196 0.00333 0.00165
O20 -0.00305 -0.01401 -0.00817
O21 -0.00272 0.00032 -0.00216
O22 0.00612 -0.00304 -0.00362
O23 0.00478 0.00851 0.00708
O24 -0.01036 -0.00101 0.00359
O25 0.00049 -0.00531 0.00416
O26 -0.00065 -0.00030 0.00042
O27 0.00410 -0.00475 0.00553
O28 0.01346 0.03044 -0.01773
Na1 0.00146 0.00166 0.00123
Cr1 -0.00139 0.00254 0.00257
Cr2 0.00420 -0.00727 0.00456
Cr3 -0.00299 -0.00212 -0.00671
Cr4 -0.03561 -0.10060 0.07417
Cr5 0.00110 0.01245 0.01828
Cr6 0.00434 0.00547 0.00572
Cr7 0.00030 0.00548 -0.00801
Cr8 0.00282 -0.00073 -0.00529
Cu1 0.00058 0.00127 0.00233

O12 moved by -0.00030 -0.00604 0.01373
Li1 -0.00002 -0.00607 0.01026
Li2 -0.00663 0.00128 -0.00492
Li3 0.00846 -0.01234 -0.00216
Li4 0.00054 -0.00182 -0.00179
Li5 0.00314 -0.00552 -0.00276
Li6 -0.00080 0.00093 -0.00016
O1 -0.00586 -0.03159 -0.01710
O2 -0.00036 -0.00359 0.00098
O3 -0.01172 0.00038 0.02660
O4 0.00148 0.00712 -0.00348
O5 0.01165 0.00833 0.00172
O6 -0.00901 -0.00060 -0.00567
O7 -0.00057 0.00177 -0.00214
O8 0.00236 -0.00215 -0.00072
O9 0.01362 0.00925 0.01505
O10 -0.00740 -0.00348 -0.00272
O11 -0.00016 -0.02041 0.01094
O12 0.21877 0.12442 -0.46537
O13 0.01110 -0.02767 0.03870
O14 -0.00049 0.00711 0.00497
O15 -0.00031 -0.00032 -0.00142
O16 -0.01185 0.01648 -0.00955
O17 -0.00688 -0.00268 0.00742
O18 -0.00041 0.00821 -0.00481
O19 -0.00664 0.00275 0.00035
O20 -0.00285 -0.01391 -0.00966
O21 -0.00006 0.00085 -0.00723
O22 0.00548 -0.00241 -0.00091
O23 0.00416 0.01075 0.00813
O24 -0.04199 -0.00868 -0.01891
O25 0.00164 -0.00545 0.00432
O26 -0.00053 -0.00061 0.00066
O27 0.00310 -0.00406 0.00556
O28 -0.00713 0.04580 0.01497
Na1 0.00251 0.00510 -0.00122
Cr1 0.00511 0.00536 -0.00974
Cr2 0.02056 -0.01175 0.01470
Cr3 -0.00372 -0.00602 -0.01156
Cr4 -0.19726 -0.10239 0.40524
Cr5 0.00051 0.01209 0.01373
Cr6 0.00263 -0.00107 0.01579
Cr7 -0.00061 0.00617 -0.01275
Cr8 0.00467 0.00017 -0.00443
Cu1 0.00173 0.00027 0.00106

O12 moved by 0.00030 0.00604 -0.01373
Li1 -0.00088 0.00475 -0.00483
Li2 0.00220 -0.00231 0.00321
Li3 -0.00491 0.01083 0.00209
Li4 -0.00029 0.00098 0.00058
Li5 -0.00323 0.00570 0.00389
Li6 0.00157 -0.00148 -0.00108
O1 -0.00411 -0.03281 -0.02125
O2 -0.00609 0.00834 -0.00847
O3 0.00999 -0.00265 -0.02851
O4 0.00163 0.00716 0.00006
O5 0.00570 0.00806 -0.00186
O6 0.00750 -0.00200 -0.00221
O7 -0.00023 -0.00156 0.00377
O8 0.00488 -0.00302 -0.00628
O9 -0.00242 0.00338 -0.00247
O10 0.00071 -0.00300 0.00078
O11 0.00239 -0.00741 0.00261
O12 -0.23806 -0.12442 0.49366
O13 -0.00421 0.02341 -0.03177
O14 -0.00087 0.01092 0.00575
O15 0.00093 -0.00944 -0.00680
O16 -0.01002 0.01713 -0.01410
O17 -0.00609 -0.00189 0.00454
O18 0.00291 -0.00137 0.00153
O19 0.00213 0.00391 0.00268
O20 -0.00307 0.00812 0.00236
O21 -0.00550 -0.00240 0.00362
O22 0.00701 -0.00400 -0.00751
O23 0.00575 0.00807 0.00761
O24 0.04538 0.00563 0.01847
O25 -0.00050 -0.00657 0.00518
O26 -0.00060 0.00046 -0.00021
O27 0.00575 -0.00586 0.00593
O28 0.00491 -0.03919 -0.01045
Na1 0.00011 -0.00295 0.00448
Cr1 -0.00812 -0.00028 0.01669
Cr2 -0.02339 0.00999 -0.00942
Cr3 -0.00022 0.00688 0.00021
Cr4 0.21293 0.10749 -0.44477
Cr5 0.00166 0.01289 0.02408
Cr6 -0.00064 -0.00747 -0.00742
Cr7 0.00077 0.00018 -0.00094
Cr8 -0.00227 -0.00395 -0.00730
Cu1 -0.00112 0.00175 0.00387

O13 moved by 0.01500 0.00001 0.00003
Li1 -0.00034 0.00234 -0.00139
Li2 0.00936 -0.00182 0.00406
Li3 0.00327 -0.00371 -0.00084
Li4 -0.00127 -0.00094 -0.00062
Li5 -0.00213 0.00262 0.00193
Li6 0.00018 0.00015 -0.00089
O1 -0.00430 -0.03288 -0.02091
O2 -0.00154 -0.00471 0.00273
O3 -0.00248 -0.00139 0.00279
O4 -0.00027 0.00559 -0.00230
O5 0.00514 0.00851 -0.00095
O6 -0.00139 -0.00204 -0.00464
O7 0.01549 0.00266 -0.01015
O8 0.00364 -0.00272 -0.00357
O9 0.00612 0.00663 0.00705
O10 -0.00548 -0.00386 -0.00159
O11 0.00097 -0.01505 0.00748
O12 -0.03188 0.01446 0.01476
O13 -0.24722 0.18261 -0.17669
O14 0.00311 0.00255 0.00237
O15 0.00023 -0.00560 -0.00482
O16 -0.01041 0.01733 -0.01278
O17 -0.00623 -0.00223 0.00565
O18 0.00226 0.00398 -0.00231
O19 0.00064 0.00342 0.00231
O20 -0.00375 -0.00569 -0.00421
O21 -0.00372 -0.00225 -0.00154
O22 0.00587 -0.00071 0.00453
O23 0.00545 0.01075 0.00886
O24 0.03986 -0.00820 0.01759
O25 0.00068 -0.00621 0.00525
O26 0.00009 0.00012 -0.00089
O27 0.00554 -0.00627 0.00655
O28 0.00109 -0.01791 -0.01070
Na1 0.01428 0.01292 -0.00730
Cr1 -0.00336 0.00645 -0.00093
Cr2 -0.01960 0.00415 0.01145
Cr3 -0.00379 0.00072 -0.00679
Cr4 0.21402 -0.18491 0.15754
Cr5 0.00280 0.01304 0.02116
Cr6 0.00464 0.00134 0.00510
Cr7 0.00437 0.00141 -0.01255
Cr8 0.00048 0.00407 -0.00264
Cu1 -0.00045 0.00125 0.00284

O13 moved by -0.01500 -0.00001 -0.00003
Li1 -0.00069 -0.00175 0.00461
Li2 -0.01575 0.00120 -0.00689
Li3 0.00043 0.00200 0.00044
Li4 0.00151 0.00012 -0.00056
Li5 0.00212 -0.00254 -0.00086
Li6 0.00060 -0.00069 -0.00038
O1 -0.00570 -0.03145 -0.01737
O2 -0.00485 0.00938 -0.01016
O3 0.00075 -0.00099 -0.00478
O4 0.00344 0.00892 -0.00124
O5 0.01225 0.00787 0.00086
O6 -0.00030 -0.00057 -0.00332
O7 -0.01666 -0.00256 0.01181
O8 0.00359 -0.00245 -0.00339
O9 0.00504 0.00601 0.00552
O10 -0.00116 -0.00263 -0.00036
O11 0.00128 -0.01274 0.00605
O12 0.03196 -0.01184 -0.01222
O13 0.25405 -0.18045 0.17883
O14 -0.00452 0.01554 0.00836
O15 0.00041 -0.00418 -0.00340
O16 -0.01147 0.01626 -0.01083
O17 -0.00676 -0.00235 0.00637
O18 0.00022 0.00282 -0.00096
O19 -0.00510 0.00325 0.00074
O20 -0.00216 -0.00014 -0.00310
O21 -0.00177 0.00070 -0.00220
O22 0.00663 -0.00571 -0.01296
O23 0.00446 0.00811 0.00691
O24 -0.03661 0.00484 -0.01822
O25 0.00046 -0.00585 0.00430
O26 -0.00123 -0.00027 0.00134
O27 0.00326 -0.00360 0.00490
O28 -0.00337 0.02592 0.01524
Na1 -0.01136 -0.01011 0.01010
Cr1 0.00036 -0.00132 0.00776
Cr2 0.01719 -0.00593 -0.00605
Cr3 -0.00015 0.00018 -0.00465
Cr4 -0.21575 0.17730 -0.16207
Cr5 -0.00061 0.01190 0.01648
Cr6 -0.00278 -0.00995 0.00350
Cr7 -0.00427 0.00490 -0.00121
Cr8 0.00193 -0.00790 -0.00904
Cu1 0.00105 0.00076 0.00208

O13 moved by -0.00011 0.01500 0.00000
Li1 -0.00061 -0.00293 0.00569
Li2 0.00321 0.00170 0.00140
Li3 0.00127 0.00304 0.00091
Li4 0.00012 -0.00110 -0.00152
Li5 0.00240 -0.00396 -0.00160
Li6 0.00003 -0.00123 -0.00017
O1 -0.00386 -0.03558 -0.02165
O2 -0.00956 0.01471 -0.01690
O3 0.00156 -0.00094 -0.00667
O4 0.00324 0.01409 0.00163
O5 0.00908 0.00790 0.00013
O6 -0.00169 -0.00159 -0.00308
O7 -0.00048 -0.00041 0.00292
O8 0.00450 -0.00197 -0.00539
O9 0.00462 0.00591 0.00492
O10 -0.00499 -0.00182 -0.00135
O11 0.00095 -0.01369 0.00657
O12 0.01613 -0.00063 -0.02705
O13 0.18099 -0.29867 0.21785
O14 -0.00416 0.01437 0.00818
O15 0.00029 -0.00259 -0.00222
O16 -0.01124 0.01606 -0.01049
O17 -0.00633 -0.00223 0.00551
O18 0.00078 0.00379 -0.00140
O19 -0.00648 0.00310 0.00029
O20 -0.00071 0.00249 -0.00113
O21 -0.00211 0.00433 0.00111
O22 0.00684 -0.00436 -0.00604
O23 0.00440 0.00895 0.00737
O24 -0.02223 -0.02302 0.00210
O25 0.00064 -0.00573 0.00411
O26 -0.00090 -0.00019 0.00141
O27 0.00296 -0.00293 0.00482
O28 -0.02224 0.03677 -0.00108
Na1 0.00693 0.00902 -0.00383
Cr1 0.00192 -0.00471 0.01010
Cr2 0.01051 -0.00471 0.00305
Cr3 -0.00011 0.00031 -0.00257
Cr4 -0.17017 0.27251 -0.18487
Cr5 0.00070 0.01619 0.01975
Cr6 -0.00060 -0.01757 0.00056
Cr7 -0.00040 0.00422 -0.00458
Cr8 0.00355 -0.00773 -0.00848
Cu1 0.00121 0.00083 0.00170

O13 moved by 0.00011 -0.01500 0.00000
Li1 -0.00040 0.00357 -0.00252
Li2 -0.00777 -0.00273 -0.00313
Li3 0.00247 -0.00476 -0.00130
Li4 0.00010 0.00023 0.00033
Li5 -0.00246 0.00407 0.00274
Li6 0.00073 0.00069 -0.00111
O1 -0.00615 -0.02875 -0.01660
O2 0.00310 -0.00996 0.00932
O3 -0.00329 -0.00143 0.00468
O4 -0.00007 0.00047 -0.00506
O5 0.00825 0.00848 -0.00023
O6 -0.00003 -0.00106 -0.00489
O7 -0.00032 0.00064 -0.00138
O8 0.00274 -0.00319 -0.00160
O9 0.00657 0.00674 0.00769
O10 -0.00178 -0.00466 -0.00062
O11 0.00129 -0.01415 0.00700
O12 -0.01597 0.00300 0.02976
O13 -0.18549 0.30066 -0.22088
O14 0.00279 0.00363 0.00252
O15 0.00034 -0.00716 -0.00599
O16 -0.01064 0.01754 -0.01314
O17 -0.00666 -0.00236 0.00652
O18 0.00170 0.00308 -0.00189
O19 0.00199 0.00356 0.00276
O20 -0.00520 -0.00829 -0.00614
O21 -0.00336 -0.00581 -0.00479
O22 0.00564 -0.00202 -0.00225
O23 0.00552 0.00994 0.00842
O24 0.02508 0.02015 -0.00336
O25 0.00051 -0.00632 0.00543
O26 -0.00023 0.00004 -0.00095
O27 0.00587 -0.00698 0.00664
O28 0.02086 -0.02976 0.00598
Na1 -0.00360 -0.00621 0.00652
Cr1 -0.00490 0.00982 -0.00328
Cr2 -0.01299 0.00303 0.00241
Cr3 -0.00385 0.00057 -0.00886
Cr4 0.17667 -0.27917 0.18469
Cr5 0.00153 0.00874 0.01788
Cr6 0.00252 0.00889 0.00794
Cr7 0.00056 0.00206 -0.00929
Cr8 -0.00109 0.00398 -0.00320
Cu1 -0.00062 0.00119 0.00321

O13 moved by -0.00030 -0.00604 0.01373
Li1 0.00018 0.00374 -0.00425
Li2 -0.00491 -0.00114 0.00091
Li3 0.00351 -0.00504 -0.00372
Li4 -0.00080 -0.00057 0.00075
Li5 -0.00335 0.00442 0.00385
Li6 0.00020 0.00069 -0.00187
O1 -0.00784 -0.02646 -0.01368
O2 0.00495 -0.01497 0.01207
O3 -0.00395 -0.00152 0.00591
O4 0.00051 0.00870 -0.00171
O5 0.00682 0.00870 -0.00015
O6 -0.00049 -0.00224 -0.00552
O7 0.00371 0.00025 -0.00524
O8 0.00272 -0.00334 -0.00163
O9 0.00678 0.00691 0.00819
O10 -0.00470 -0.00445 -0.00137
O11 0.00110 -0.01519 0.00788
O12 -0.00321 -0.01351 0.04174
O13 -0.23588 0.32219 -0.33599
O14 0.00219 0.00365 0.00192
O15 0.00040 -0.00750 -0.00658
O16 -0.01060 0.01825 -0.01396
O17 -0.00696 -0.00264 0.00823
O18 0.00219 0.00352 -0.00204
O19 0.00375 0.00359 0.00318
O20 -0.00414 -0.00726 -0.00488
O21 -0.00242 -0.00582 -0.00556
O22 0.00664 0.00014 0.00591
O23 0.00596 0.01157 0.00982
O24 0.03923 0.01567 0.00075
O25 0.00062 -0.00621 0.00559
O26 -0.00019 0.00034 -0.00080
O27 0.00604 -0.00661 0.00621
O28 0.00234 -0.02373 -0.03388
Na1 -0.00356 -0.00483 0.00790
Cr1 -0.00606 0.01146 -0.00490
Cr2 -0.01743 0.00388 0.00503
Cr3 -0.00482 0.00083 -0.00942
Cr4 0.21337 -0.28958 0.31203
Cr5 0.00355 0.00561 0.01469
Cr6 0.00237 0.00316 0.00984
Cr7 0.00274 0.00022 -0.01589
Cr8 0.00044 0.00391 -0.00259
Cu1 -0.00104 0.00122 0.00323

O13 moved by 0.00030 0.00604 -0.01373
Li1 -0.00119 -0.00308 0.00740
Li2 -0.00028 0.00019 -0.00286
Li3 0.00023 0.00329 0.00339
Li4 0.00104 -0.00029 -0.00196
Li5 0.00326 -0.00424 -0.00273
Li6 0.00057 -0.00123 0.00061
O1 -0.00213 -0.03791 -0.02462
O2 -0.01144 0.01986 -0.01969
O3 0.00223 -0.00084 -0.00790
O4 0.00261 0.00570 -0.00181
O5 0.01054 0.00769 0.00002
O6 -0.00117 -0.00038 -0.00244
O7 -0.00442 0.00000 0.00676
O8 0.00453 -0.00183 -0.00536
O9 0.00442 0.00575 0.00442
O10 -0.00201 -0.00206 -0.00059
O11 0.00114 -0.01263 0.00566
O12 0.00379 0.01513 -0.03811
O13 0.22520 -0.31006 0.33063
O14 -0.00351 0.01430 0.00878
O15 0.00023 -0.00227 -0.00164
O16 -0.01127 0.01536 -0.00968
O17 -0.00600 -0.00194 0.00373
O18 0.00029 0.00335 -0.00125
O19 -0.00828 0.00307 -0.00014
O20 -0.00180 0.00136 -0.00247
O21 -0.00310 0.00425 0.00187
O22 0.00582 -0.00655 -0.01428
O23 0.00394 0.00727 0.00593
O24 -0.03622 -0.01848 -0.00197
O25 0.00053 -0.00584 0.00394
O26 -0.00094 -0.00049 0.00125
O27 0.00281 -0.00333 0.00528
O28 -0.00472 0.03118 0.03722
Na1 0.00710 0.00796 -0.00523
Cr1 0.00308 -0.00633 0.01172
Cr2 0.01480 -0.00556 0.00043
Cr3 0.00087 0.00003 -0.00200
Cr4 -0.19982 0.27255 -0.30885
Cr5 -0.00139 0.01933 0.02306
Cr6 -0.00040 -0.01158 -0.00130
Cr7 -0.00256 0.00611 0.00215
Cr8 0.00197 -0.00760 -0.00909
Cu1 0.00163 0.00080 0.00170

O14 moved by 0.01500 0.00001 0.00003
Li1 -0.00073 0.00062 0.00169
Li2 0.00434 -0.00586 -0.00398
Li3 0.00175 -0.00104 -0.00037
Li4 0.00094 -0.00046 -0.00155
Li5 -0.00156 0.00090 0.00005
Li6 -0.00049 0.00065 -0.00007
O1 -0.00464 -0.03110 -0.01822
O2 -0.00047 0.00526 -0.01169
O3 -0.00019 -0.00083 -0.00262
O4 0.00270 0.00930 -0.00182
O5 0.00986 0.00828 0.00014
O6 -0.00232 -0.00290 -0.00453
O7 -0.00167 0.00028 0.00090
O8 0.00353 -0.00270 -0.00242
O9 0.00575 0.00636 0.00651
O10 -0.01334 0.01311 0.00871
O11 0.00103 -0.01407 0.00665
O12 0.00014 0.00113 0.00137
O13 0.00741 -0.00606 0.00577
O14 -0.06235 0.05796 0.03825
O15 0.00042 -0.00409 -0.00440
O16 -0.01108 0.01692 -0.01182
O17 -0.00638 -0.00212 0.00572
O18 0.00112 0.00195 -0.00089
O19 -0.00567 0.00289 0.00082
O20 -0.00205 -0.00281 -0.00308
O21 0.00038 -0.00121 -0.00383
O22 0.00650 -0.00364 -0.00536
O23 0.00506 0.00974 0.00800
O24 0.00377 0.00067 -0.00109
O25 0.00064 -0.00599 0.00473
O26 -0.00228 -0.01781 -0.01089
O27 0.00295 -0.02185 -0.00309
O28 -0.00069 0.00319 0.00188
Na1 -0.00226 0.00082 0.00068
Cr1 0.00168 -0.00026 0.00807
Cr2 0.00032 -0.00146 0.00389
Cr3 -0.00029 -0.00015 -0.00658
Cr4 -0.00522 0.00202 -0.00778
Cr5 0.00026 0.01159 0.01856
Cr6 -0.00561 -0.00633 0.00503
Cr7 -0.00068 0.00308 -0.00612
Cr8 0.06908 -0.02520 -0.01841
Cu1 0.00032 0.00120 0.00317

O14 moved by -0.01500 -0.00001 -0.00003
Li1 -0.00029 -0.00002 0.00151
Li2 -0.00877 0.00455 0.00211
Li3 0.00199 -0.00066 -0.00003
Li4 -0.00067 -0.00037 0.00034
Li5 0.00148 -0.00080 0.00104
Li6 0.00123 -0.00119 -0.00118
O1 -0.00535 -0.03331 -0.02012
O2 -0.00590 -0.00047 0.00400
O3 -0.00153 -0.00153 0.00059
O4 0.00045 0.00526 -0.00167
O5 0.00750 0.00810 -0.00026
O6 0.00059 0.00021 -0.00348
O7 0.00076 -0.00005 0.00075
O8 0.00372 -0.00246 -0.00457
O9 0.00542 0.00629 0.00607
O10 0.00682 -0.01925 -0.01041
O11 0.00121 -0.01375 0.00690
O12 0.00038 0.00112 0.00096
O13 -0.00020 0.00081 0.00241
O14 0.05962 -0.03598 -0.02502
O15 0.00022 -0.00566 -0.00380
O16 -0.01079 0.01666 -0.01178
O17 -0.00660 -0.00245 0.00627
O18 0.00136 0.00490 -0.00242
O19 0.00114 0.00377 0.00221
O20 -0.00382 -0.00298 -0.00418
O21 -0.00590 -0.00031 0.00011
O22 0.00599 -0.00277 -0.00304
O23 0.00485 0.00912 0.00777
O24 -0.00114 -0.00391 0.00003
O25 0.00050 -0.00607 0.00480
O26 0.00142 0.01792 0.01139
O27 0.00617 0.01209 0.01480
O28 -0.00152 0.00483 0.00272
Na1 0.00495 0.00140 0.00261
Cr1 -0.00462 0.00529 -0.00116
Cr2 -0.00268 -0.00024 0.00152
Cr3 -0.00364 0.00103 -0.00483
Cr4 0.00134 -0.00123 -0.00375
Cr5 0.00191 0.01343 0.01916
Cr6 0.00744 -0.00235 0.00348
Cr7 0.00083 0.00323 -0.00762
Cr8 -0.06617 0.01693 0.00400
Cu1 0.00028 0.00087 0.00175

O14 moved by -0.00011 0.01500 0.00000
Li1 -0.00009 -0.00127 0.00090
Li2 -0.00050 -0.00111 -0.00208
Li3 0.00258 0.00037 0.00044
Li4 -0.00203 -0.00316 0.00132
Li5 0.00392 -0.00056 0.00208
Li6 0.00138 -0.00330 -0.00294
O1 -0.00340 -0.02562 -0.01397
O2 -0.00487 -0.00430 0.00502
O3 -0.00179 -0.00160 0.00101
O4 -0.00008 0.00300 -0.00098
O5 0.00751 0.00805 -0.00004
O6 0.00010 0.00515 -0.00960
O7 0.00349 0.01426 -0.00917
O8 0.00328 -0.00322 -0.00273
O9 0.00556 0.00615 0.00603
O10 0.02950 0.00076 0.00999
O11 0.00111 -0.01405 0.00748
O12 0.00139 0.00163 -0.00067
O13 -0.00297 0.00279 0.00044
O14 0.04895 -0.51349 -0.26714
O15 0.00078 -0.00823 -0.00655
O16 -0.01133 0.01820 -0.01312
O17 -0.00792 -0.00249 0.01089
O18 0.00233 0.00932 -0.00292
O19 0.00367 0.00254 0.00463
O20 -0.00289 -0.00157 -0.00277
O21 -0.00128 -0.00249 -0.00534
O22 0.00398 -0.00097 0.00082
O23 0.00492 0.00940 0.00841
O24 0.00276 0.00234 -0.00199
O25 0.00247 -0.00526 0.00445
O26 -0.01858 -0.02102 0.02606
O27 -0.01176 0.02904 -0.00431
O28 -0.00216 0.00764 0.00398
Na1 -0.00128 0.00182 0.00021
Cr1 -0.00388 0.01169 -0.00445
Cr2 -0.00729 -0.02038 0.01625
Cr3 -0.00660 0.00270 -0.00752
Cr4 -0.00053 -0.00563 -0.00219
Cr5 0.00224 0.00758 0.01328
Cr6 -0.00769 0.00374 0.00265
Cr7 0.00203 0.00244 -0.01141
Cr8 -0.03332 0.48917 0.24141
Cu1 -0.00176 -0.00007 0.00413

O14 moved by 0.00011 -0.01500 0.00000
Li1 -0.00093 0.00185 0.00228
Li2 -0.00321 -0.00100 -0.00042
Li3 0.00115 -0.00206 -0.00085
Li4 0.00224 0.00231 -0.00247
Li5 -0.00391 0.00070 -0.00095
Li6 -0.00059 0.00272 0.00163
O1 -0.00658 -0.03872 -0.02433
O2 -0.00165 0.00902 -0.01235
O3 0.00004 -0.00078 -0.00296
O4 0.00320 0.01150 -0.00250
O5 0.00986 0.00833 -0.00008
O6 -0.00174 -0.00775 0.00177
O7 -0.00440 -0.01430 0.01088
O8 0.00395 -0.00195 -0.00422
O9 0.00562 0.00652 0.00657
O10 -0.03541 -0.00732 -0.01179
O11 0.00114 -0.01375 0.00607
O12 -0.00088 0.00061 0.00300
O13 0.01008 -0.00791 0.00770
O14 -0.04778 0.50263 0.25632
O15 -0.00016 -0.00158 -0.00164
O16 -0.01056 0.01541 -0.01053
O17 -0.00506 -0.00210 0.00113
O18 0.00013 -0.00243 -0.00035
O19 -0.00808 0.00411 -0.00151
O20 -0.00301 -0.00423 -0.00451
O21 -0.00414 0.00091 0.00151
O22 0.00851 -0.00544 -0.00922
O23 0.00502 0.00944 0.00739
O24 -0.00023 -0.00556 0.00091
O25 -0.00132 -0.00681 0.00511
O26 0.01691 0.01973 -0.02469
O27 0.02003 -0.03782 0.01543
O28 -0.00007 0.00042 0.00064
Na1 0.00390 0.00036 0.00303
Cr1 0.00095 -0.00653 0.01104
Cr2 0.00501 0.01859 -0.01104
Cr3 0.00259 -0.00181 -0.00397
Cr4 -0.00329 0.00633 -0.00930
Cr5 -0.00005 0.01736 0.02443
Cr6 0.00947 -0.01224 0.00595
Cr7 -0.00189 0.00387 -0.00234
Cr8 0.03287 -0.46284 -0.23140
Cu1 0.00226 0.00220 0.00062

O14 moved by -0.00030 -0.00604 0.01373
Li1 -0.00036 -0.00021 0.00072
Li2 -0.00225 -0.00139 0.00183
Li3 0.00158 -0.00022 -0.00146
Li4 -0.00076 -0.00030 0.00070
Li5 0.00109 0.00016 0.00145
Li6 0.00092 -0.00092 -0.00193
O1 -0.00439 -0.03026 -0.01798
O2 -0.00775 0.00047 0.00298
O3 -0.00177 -0.00167 0.00147
O4 0.00212 0.00769 -0.00152
O5 0.00850 0.00809 0.00000
O6 -0.00217 -0.00674 0.00065
O7 -0.00003 -0.00269 0.00053
O8 0.00349 -0.00280 -0.00334
O9 0.00587 0.00683 0.00678
O10 0.00157 -0.00024 -0.00283
O11 0.00111 -0.01373 0.00702
O12 0.00022 0.00109 0.00158
O13 0.00336 -0.00210 0.00315
O14 0.01085 -0.02572 -0.09585
O15 -0.00036 -0.00623 -0.00302
O16 -0.01118 0.01749 -0.01275
O17 -0.00667 -0.00264 0.00660
O18 0.00115 0.00308 -0.00167
O19 0.00142 0.00288 0.00447
O20 -0.00302 -0.00254 -0.00306
O21 -0.00255 -0.00116 -0.00314
O22 0.00578 -0.00273 -0.00332
O23 0.00514 0.00954 0.00855
O24 -0.00056 -0.00238 -0.00072
O25 0.00087 -0.00602 0.00501
O26 -0.00164 0.02695 0.01123
O27 -0.00234 -0.01760 -0.02584
O28 -0.00124 0.00418 0.00223
Na1 0.00054 0.00071 0.00214
Cr1 -0.00104 0.00561 -0.00427
Cr2 0.00085 0.00393 0.00324
Cr3 -0.00520 0.00148 -0.00783
Cr4 -0.00111 0.00021 -0.00527
Cr5 0.00132 0.01088 0.01777
Cr6 -0.00067 -0.00480 0.00513
Cr7 0.00041 0.00294 -0.00819
Cr8 -0.00172 0.01993 0.10786
Cu1 0.00058 0.00095 0.00088

O14 moved by 0.00030 0.00604 -0.01373
Li1 -0.00066 0.00082 0.00250
Li2 -0.00239 0.00051 -0.00340
Li3 0.00215 -0.00148 0.00108
Li4 0.00102 -0.00054 -0.00190
Li5 -0.00114 -0.00006 -0.00037
Li6 -0.00016 0.00038 0.00068
O1 -0.00559 -0.03415 -0.02036
O2 0.00147 0.00426 -0.01058
O3 0.00006 -0.00069 -0.00351
O4 0.00104 0.00689 -0.00199
O5 0.00885 0.00829 -0.00012
O6 0.00043 0.00394 -0.00845
O7 -0.00089 0.00280 0.00113
O8 0.00375 -0.00236 -0.00366
O9 0.00530 0.00580 0.00580
O10 -0.00844 -0.00626 0.00082
O11 0.00113 -0.01408 0.00652
O12 0.00030 0.00115 0.00073
O13 0.00377 -0.00308 0.00503
O14 -0.01212 0.04593 0.10880
O15 0.00103 -0.00352 -0.00525
O16 -0.01069 0.01610 -0.01086
O17 -0.00631 -0.00193 0.00539
O18 0.00133 0.00377 -0.00164
O19 -0.00597 0.00380 -0.00151
O20 -0.00289 -0.00328 -0.00424
O21 -0.00296 -0.00037 -0.00057
O22 0.00671 -0.00368 -0.00508
O23 0.00478 0.00933 0.00722
O24 0.00315 -0.00084 -0.00036
O25 0.00027 -0.00603 0.00452
O26 0.00039 -0.02654 -0.01050
O27 0.01100 0.00793 0.03749
O28 -0.00098 0.00386 0.00239
Na1 0.00214 0.00151 0.00111
Cr1 -0.00199 -0.00053 0.01127
Cr2 -0.00316 -0.00564 0.00215
Cr3 0.00130 -0.00061 -0.00355
Cr4 -0.00275 0.00055 -0.00623
Cr5 0.00086 0.01413 0.01995
Cr6 0.00260 -0.00388 0.00345
Cr7 -0.00027 0.00337 -0.00554
Cr8 0.00449 -0.02667 -0.12237
Cu1 0.00002 0.00112 0.00402

O15 moved by 0.01500 0.00001 0.00003
Li1 -0.00147 0.00130 0.00212
Li2 -0.00144 -0.00041 -0.00181
Li3 0.00228 -0.00163 0.00052
Li4 0.00698 -0.00556 -0.00345
Li5 -0.00268 0.00007 -0.00006
Li6 0.00022 -0.00008 -0.00059
O1 -0.00482 -0.03277 -0.01951
O2 -0.00580 -0.01257 -0.01174
O3 -0.00346 -0.01884 -0.01132
O4 0.00150 0.00746 -0.00184
O5 0.01102 0.00984 -0.00050
O6 -0.00103 -0.00138 -0.00437
O7 -0.00023 -0.00046 -0.00025
O8 0.00662 -0.00318 -0.00558
O9 0.00657 0.00666 0.00694
O10 -0.00571 -0.00363 -0.00138
O11 0.00099 -0.01551 0.00737
O12 0.00055 0.00118 0.00054
O13 0.00346 -0.00259 0.00414
O14 -0.00057 0.00944 0.00479
O15 -0.06076 0.03436 0.02266
O16 -0.00643 0.01319 -0.01008
O17 -0.00668 -0.00216 0.00654
O18 0.00122 0.00335 -0.00173
O19 -0.01155 0.02075 0.01190
O20 -0.00282 -0.00298 -0.00361
O21 -0.00290 -0.00082 -0.00065
O22 0.00475 -0.00426 -0.00372
O23 0.00352 0.00802 0.00762
O24 0.00260 -0.00140 -0.00027
O25 0.00094 -0.00560 0.00485
O26 -0.00001 -0.00002 -0.00113
O27 0.00672 -0.00201 -0.00152
O28 -0.00079 0.00489 0.00309
Na1 0.00007 0.00177 0.00118
Cr1 0.06611 -0.01316 -0.00674
Cr2 -0.00188 -0.00051 0.00349
Cr3 -0.00875 -0.00003 -0.00498
Cr4 -0.00273 -0.00070 -0.00601
Cr5 -0.00212 0.01462 0.01662
Cr6 0.00232 -0.00472 0.00345
Cr7 0.00190 0.00310 -0.00606
Cr8 0.00401 -0.00454 -0.00074
Cu1 0.00022 0.00153 0.00181

O15 moved by -0.01500 -0.00001 -0.00003
Li1 0.00047 -0.00074 0.00106
Li2 -0.00310 -0.00066 0.00011
Li3 0.00144 -0.00004 -0.00095
Li4 -0.00691 0.00510 0.00247
Li5 0.00262 0.00003 0.00113
Li6 0.00055 -0.00048 -0.00067
O1 -0.00516 -0.03157 -0.01878
O2 -0.00095 0.01726 0.00395
O3 0.00142 0.01611 0.00933
O4 0.00164 0.00710 -0.00166
O5 0.00632 0.00657 0.00035
O6 -0.00069 -0.00127 -0.00361
O7 -0.00069 0.00069 0.00190
O8 0.00064 -0.00200 -0.00141
O9 0.00455 0.00594 0.00561
O10 -0.00098 -0.00285 -0.00058
O11 0.00125 -0.01225 0.00617
O12 -0.00003 0.00107 0.00181
O13 0.00364 -0.00255 0.00399
O14 -0.00078 0.00852 0.00589
O15 0.06274 -0.04834 -0.03352
O16 -0.01556 0.02048 -0.01356
O17 -0.00630 -0.00242 0.00544
O18 0.00126 0.00351 -0.00156
O19 0.00696 -0.01446 -0.00910
O20 -0.00309 -0.00285 -0.00369
O21 -0.00261 -0.00073 -0.00308
O22 0.00774 -0.00216 -0.00464
O23 0.00640 0.01084 0.00815
O24 -0.00002 -0.00180 -0.00082
O25 0.00020 -0.00644 0.00468
O26 -0.00112 -0.00014 0.00159
O27 0.00203 -0.00794 0.01317
O28 -0.00143 0.00319 0.00156
Na1 0.00263 0.00044 0.00207
Cr1 -0.06942 0.02288 0.01646
Cr2 -0.00042 -0.00129 0.00192
Cr3 0.00485 0.00096 -0.00640
Cr4 -0.00109 0.00142 -0.00551
Cr5 0.00433 0.01031 0.02111
Cr6 -0.00042 -0.00392 0.00514
Cr7 -0.00171 0.00312 -0.00768
Cr8 -0.00161 0.00086 -0.01097
Cu1 0.00038 0.00049 0.00313

O15 moved by -0.00011 0.01500 0.00000
Li1 0.00100 -0.00462 -0.00205
Li2 -0.00467 -0.00487 0.00162
Li3 0.00051 0.00358 -0.00440
Li4 0.00114 0.00114 -0.00048
Li5 -0.00122 0.00116 0.00024
Li6 0.00048 -0.00181 -0.00168
O1 -0.00509 -0.02886 -0.01784
O2 -0.01712 0.04033 -0.01589
O3 -0.02200 -0.02575 0.03270
O4 0.00159 0.00593 -0.00125
O5 0.01391 0.01092 -0.00090
O6 0.00011 -0.00061 -0.00228
O7 -0.00261 0.00236 0.00547
O8 0.00502 -0.00454 -0.00723
O9 0.00569 0.00772 0.00671
O10 -0.00182 -0.00442 0.00099
O11 0.00251 -0.00564 0.00412
O12 -0.00136 0.00097 0.00601
O13 0.00286 -0.00031 0.00222
O14 0.00012 0.00569 0.00241
O15 0.04202 -0.49849 -0.26096
O16 -0.01769 0.02147 -0.01518
O17 -0.00586 -0.00189 0.00371
O18 0.00108 0.00258 -0.00044
O19 0.04230 0.00709 0.01664
O20 -0.00256 -0.00210 -0.00318
O21 -0.00262 -0.00155 -0.00257
O22 0.00870 0.01088 -0.01184
O23 0.00550 0.01378 0.00109
O24 0.00076 -0.00172 -0.00051
O25 0.00014 -0.00767 0.00523
O26 -0.00121 0.00025 0.00094
O27 0.00310 -0.01061 0.01266
O28 -0.00077 0.00855 0.00573
Na1 0.00446 0.00037 0.00370
Cr1 -0.03366 0.46065 0.23053
Cr2 0.00005 -0.00141 -0.00221
Cr3 -0.01608 0.00907 -0.00766
Cr4 0.00008 -0.00387 -0.00992
Cr5 -0.00003 0.00553 0.02262
Cr6 -0.00159 -0.00259 0.00353
Cr7 -0.00720 -0.01393 0.00646
Cr8 0.00075 0.00713 -0.01104
Cu1 0.00122 0.00012 0.00417

O15 moved by 0.00011 -0.01500 0.00000
Li1 -0.00206 0.00527 0.00531
Li2 0.00021 0.00384 -0.00338
Li3 0.00324 -0.00533 0.00409
Li4 -0.00172 -0.00102 -0.00001
Li5 0.00120 -0.00104 0.00085
Li6 0.00029 0.00127 0.00044
O1 -0.00488 -0.03551 -0.02047
O2 0.01114 -0.03685 0.00871
O3 0.02095 0.02454 -0.03547
O4 0.00157 0.00869 -0.00228
O5 0.00355 0.00548 0.00079
O6 -0.00185 -0.00205 -0.00573
O7 0.00168 -0.00214 -0.00382
O8 0.00215 -0.00058 0.00038
O9 0.00550 0.00491 0.00586
O10 -0.00492 -0.00206 -0.00301
O11 -0.00026 -0.02217 0.00940
O12 0.00191 0.00127 -0.00376
O13 0.00427 -0.00486 0.00596
O14 -0.00146 0.01232 0.00824
O15 -0.04349 0.51706 0.27458
O16 -0.00415 0.01205 -0.00840
O17 -0.00713 -0.00269 0.00827
O18 0.00140 0.00428 -0.00286
O19 -0.04749 -0.00028 -0.01370
O20 -0.00336 -0.00375 -0.00415
O21 -0.00288 0.00002 -0.00120
O22 0.00373 -0.01703 0.00341
O23 0.00433 0.00504 0.01456
O24 0.00186 -0.00147 -0.00058
O25 0.00103 -0.00433 0.00428
O26 0.00010 -0.00041 -0.00053
O27 0.00579 0.00074 -0.00135
O28 -0.00145 -0.00056 -0.00114
Na1 -0.00182 0.00181 -0.00048
Cr1 0.03311 -0.48500 -0.24564
Cr2 -0.00236 -0.00037 0.00763
Cr3 0.01219 -0.00833 -0.00382
Cr4 -0.00397 0.00464 -0.00154
Cr5 0.00216 0.01951 0.01504
Cr6 0.00354 -0.00609 0.00516
Cr7 0.00732 0.02024 -0.02007
Cr8 0.00161 -0.01093 -0.00035
Cu1 -0.00063 0.00190 0.00077

O15 moved by -0.00030 -0.00604 0.01373
Li1 0.00017 -0.00035 0.00023
Li2 -0.00307 -0.00065 0.00048
Li3 0.00229 -0.00059 -0.00167
Li4 0.00066 -0.00179 0.00164
Li5 -0.00040 -0.00026 0.00102
Li6 0.00032 -0.00065 -0.00143
O1 -0.00502 -0.03206 -0.01922
O2 -0.00940 -0.01052 -0.03758
O3 -0.00005 0.02508 0.00814
O4 0.00140 0.00625 -0.00105
O5 0.00607 0.00776 -0.00034
O6 -0.00059 -0.00124 -0.00342
O7 -0.00095 0.00062 0.00169
O8 0.00402 -0.00297 -0.00479
O9 0.00546 0.00632 0.00654
O10 -0.00146 -0.00395 0.00205
O11 0.00098 -0.01442 0.00697
O12 0.00006 0.00103 0.00183
O13 0.00320 -0.00177 0.00310
O14 -0.00129 0.00805 0.00668
O15 0.01077 -0.04720 -0.11289
O16 -0.01104 0.01732 -0.01274
O17 -0.00642 -0.00240 0.00645
O18 0.00126 0.00365 -0.00152
O19 0.00493 0.00768 0.00066
O20 -0.00257 -0.00209 -0.00271
O21 -0.00288 -0.00099 -0.00176
O22 0.00692 -0.00558 -0.00478
O23 0.00397 0.00375 0.01245
O24 0.00155 -0.00170 -0.00042
O25 0.00105 -0.00536 0.00491
O26 -0.00131 0.00010 0.00207
O27 0.00036 -0.00702 0.01203
O28 -0.00090 0.00559 0.00320
Na1 0.00203 0.00140 0.00235
Cr1 -0.00789 0.03230 0.12907
Cr2 -0.00104 -0.00114 0.00152
Cr3 -0.00496 0.00062 -0.00490
Cr4 -0.00168 -0.00126 -0.00638
Cr5 0.00219 0.01224 0.01927
Cr6 -0.00147 -0.00329 0.00196
Cr7 0.00239 0.00741 -0.00593
Cr8 0.00298 0.00120 -0.01418
Cu1 -0.00068 0.00089 0.00137

O15 moved by 0.00030 0.00604 -0.01373
Li1 -0.00118 0.00093 0.00296
Li2 -0.00145 -0.00040 -0.00218
Li3 0.00143 -0.00108 0.00124
Li4 -0.00027 0.00081 -0.00296
Li5 0.00035 0.00036 0.00007
Li6 0.00044 0.00008 0.00016
O1 -0.00496 -0.03229 -0.01908
O2 0.00310 0.01504 0.02991
O3 -0.00161 -0.02808 -0.01027
O4 0.00175 0.00830 -0.00244
O5 0.01132 0.00865 0.00021
O6 -0.00113 -0.00142 -0.00456
O7 0.00002 -0.00040 -0.00004
O8 0.00322 -0.00220 -0.00220
O9 0.00571 0.00632 0.00603
O10 -0.00521 -0.00255 -0.00391
O11 0.00127 -0.01336 0.00657
O12 0.00046 0.00121 0.00051
O13 0.00392 -0.00338 0.00505
O14 -0.00010 0.00990 0.00406
O15 -0.01030 0.03551 0.10239
O16 -0.01084 0.01628 -0.01088
O17 -0.00657 -0.00218 0.00556
O18 0.00122 0.00321 -0.00177
O19 -0.00911 -0.00101 0.00250
O20 -0.00333 -0.00372 -0.00458
O21 -0.00263 -0.00055 -0.00197
O22 0.00555 -0.00074 -0.00361
O23 0.00594 0.01523 0.00312
O24 0.00105 -0.00150 -0.00066
O25 0.00010 -0.00669 0.00462
O26 0.00018 -0.00025 -0.00160
O27 0.00832 -0.00288 -0.00047
O28 -0.00132 0.00249 0.00144
Na1 0.00064 0.00081 0.00091
Cr1 0.00460 -0.02452 -0.11947
Cr2 -0.00126 -0.00066 0.00387
Cr3 0.00093 0.00031 -0.00654
Cr4 -0.00216 0.00198 -0.00514
Cr5 -0.00001 0.01274 0.01842
Cr6 0.00332 -0.00535 0.00660
Cr7 -0.00223 -0.00116 -0.00781
Cr8 -0.00047 -0.00492 0.00236
Cu1 0.00128 0.00113 0.00356

O16 moved by 0.01500 0.00001 0.00003
Li1 -0.00068 0.00062 0.00182
Li2 -0.00269 -0.00066 -0.00118
Li3 0.00168 -0.00105 0.00007
Li4 0.01274 -0.00005 0.00423
Li5 0.00795 0.00539 -0.00550
Li6 0.00037 0.00060 -0.00191
O1 -0.01198 -0.04410 -0.03327
O2 -0.00276 0.00100 -0.00271
O3 -0.00013 -0.00079 -0.00245
O4 0.00175 0.00709 -0.00155
O5 0.03373 -0.00485 0.01407
O6 -0.00018 -0.00254 -0.00523
O7 -0.00133 0.00235 0.00813
O8 0.00281 -0.00111 -0.00425
O9 0.00519 0.00485 0.00634
O10 -0.00183 -0.00313 -0.00056
O11 0.00197 -0.01361 0.00663
O12 0.00072 0.00122 0.00021
O13 0.00409 -0.00288 0.00433
O14 -0.00083 0.00861 0.00491
O15 0.00493 -0.01169 -0.00710
O16 -0.19518 0.17878 -0.14479
O17 -0.02936 0.01077 0.01486
O18 0.00129 0.00321 -0.00175
O19 -0.00607 0.00270 0.00030
O20 -0.00267 -0.00268 -0.00319
O21 -0.00280 -0.00076 -0.00188
O22 0.02066 0.00083 -0.01380
O23 0.00306 0.00918 0.00774
O24 0.00032 -0.00157 -0.00105
O25 -0.00038 -0.00679 0.00346
O26 -0.00167 -0.00028 0.00365
O27 0.00666 -0.01337 0.01460
O28 0.00021 0.00324 -0.00052
Na1 0.00031 0.00232 0.00208
Cr1 -0.00113 0.00878 0.00720
Cr2 0.00169 -0.00125 -0.00119
Cr3 0.00225 0.00646 -0.00292
Cr4 -0.00240 0.00146 -0.00441
Cr5 0.16570 -0.15106 0.13709
Cr6 -0.00005 -0.00421 0.00356
Cr7 -0.01497 0.00535 0.00117
Cr8 -0.00076 0.00221 -0.01043
Cu1 -0.00031 0.00140 0.00519

O16 moved by -0.01500 -0.00001 -0.00003
Li1 -0.00036 -0.00003 0.00141
Li2 -0.00182 -0.00038 -0.00055
Li3 0.00204 -0.00064 -0.00043
Li4 -0.01070 -0.00083 -0.00432
Li5 -0.00801 -0.00557 0.00686
Li6 0.00040 -0.00113 0.00064
O1 0.00208 -0.02046 -0.00492
O2 -0.00367 0.00370 -0.00475
O3 -0.00158 -0.00157 0.00043
O4 0.00141 0.00749 -0.00197
O5 -0.01700 0.02155 -0.01463
O6 -0.00155 -0.00011 -0.00276
O7 0.00039 -0.00212 -0.00641
O8 0.00442 -0.00407 -0.00273
O9 0.00599 0.00778 0.00623
O10 -0.00488 -0.00336 -0.00140
O11 0.00026 -0.01414 0.00687
O12 -0.00018 0.00103 0.00209
O13 0.00304 -0.00229 0.00384
O14 -0.00054 0.00939 0.00580
O15 -0.00421 0.00179 -0.00116
O16 0.17078 -0.15003 0.12371
O17 0.01654 -0.01571 -0.00309
O18 0.00119 0.00365 -0.00155
O19 0.00153 0.00395 0.00274
O20 -0.00322 -0.00315 -0.00411
O21 -0.00271 -0.00079 -0.00185
O22 -0.00799 -0.00712 0.00537
O23 0.00683 0.00962 0.00799
O24 0.00229 -0.00163 -0.00005
O25 0.00146 -0.00522 0.00611
O26 0.00053 0.00012 -0.00320
O27 0.00209 0.00352 -0.00319
O28 -0.00244 0.00479 0.00515
Na1 0.00233 -0.00009 0.00118
Cr1 -0.00183 -0.00358 -0.00031
Cr2 -0.00398 -0.00054 0.00658
Cr3 -0.00612 -0.00559 -0.00848
Cr4 -0.00148 -0.00069 -0.00707
Cr5 -0.16265 0.18122 -0.10284
Cr6 0.00194 -0.00446 0.00504
Cr7 0.01522 0.00098 -0.01484
Cr8 0.00321 -0.00597 -0.00125
Cu1 0.00093 0.00068 -0.00018

O16 moved by -0.00011 0.01500 0.00000
Li1 -0.00118 -0.00100 0.00181
Li2 -0.00293 -0.00143 -0.00157
Li3 0.00138 0.00003 0.00001
Li4 0.01057 0.00246 0.00512
Li5 -0.00343 -0.00367 0.00605
Li6 0.00060 -0.00324 0.00227
O1 -0.01941 0.00802 -0.02179
O2 -0.00399 0.00455 -0.00493
O3 -0.00102 -0.00151 0.00040
O4 0.00165 0.00781 -0.00241
O5 -0.01707 -0.00560 -0.00018
O6 -0.00164 0.00103 -0.00162
O7 0.00030 -0.00086 -0.00263
O8 0.00625 0.01644 0.00825
O9 0.00813 0.01235 0.00849
O10 -0.00518 -0.00347 -0.00156
O11 0.00100 -0.01220 0.00597
O12 0.00058 0.00112 0.00079
O13 0.00409 -0.00333 0.00536
O14 -0.00055 0.01039 0.00673
O15 -0.00337 -0.00015 -0.00154
O16 0.16126 -0.36186 0.21223
O17 0.00887 -0.00192 -0.02183
O18 0.00073 0.00287 -0.00085
O19 -0.00235 0.00488 0.00193
O20 -0.00412 -0.00347 -0.00564
O21 -0.00137 0.00003 -0.00428
O22 0.00634 -0.00409 -0.00082
O23 0.00587 0.00745 0.00828
O24 -0.00202 -0.00203 -0.00094
O25 0.00155 -0.00116 0.01004
O26 0.00143 -0.00002 -0.00545
O27 -0.00390 0.00898 -0.01129
O28 0.00172 -0.00104 -0.00203
Na1 0.00299 -0.00150 0.00018
Cr1 -0.00013 -0.00293 0.00063
Cr2 -0.00089 -0.00133 0.00413
Cr3 -0.00199 -0.01452 -0.01832
Cr4 -0.00170 0.00619 -0.00411
Cr5 -0.16573 0.35053 -0.17711
Cr6 0.00148 -0.00403 0.00793
Cr7 0.01044 0.00074 -0.00664
Cr8 0.00454 -0.00959 0.00185
Cu1 0.00216 0.00010 -0.00092

O16 moved by 0.00011 -0.01500 0.00000
Li1 0.00016 0.00158 0.00143
Li2 -0.00157 0.00042 -0.00017
Li3 0.00235 -0.00172 -0.00037
Li4 -0.01024 -0.00344 -0.00629
Li5 0.00305 0.00335 -0.00448
Li6 0.00015 0.00264 -0.00347
O1 0.00883 -0.07086 -0.01656
O2 -0.00246 0.00018 -0.00254
O3 -0.00070 -0.00086 -0.00242
O4 0.00149 0.00675 -0.00110
O5 0.03375 0.02154 0.00018
O6 -0.00010 -0.00368 -0.00637
O7 -0.00122 0.00104 0.00416
O8 0.00074 -0.02192 -0.01530
O9 0.00306 0.00032 0.00406
O10 -0.00155 -0.00302 -0.00041
O11 0.00125 -0.01558 0.00755
O12 -0.00003 0.00113 0.00147
O13 0.00304 -0.00186 0.00283
O14 -0.00081 0.00760 0.00398
O15 0.00400 -0.00961 -0.00667
O16 -0.17028 0.38101 -0.22102
O17 -0.02127 -0.00304 0.03310
O18 0.00176 0.00403 -0.00247
O19 -0.00210 0.00177 0.00112
O20 -0.00181 -0.00236 -0.00170
O21 -0.00413 -0.00157 0.00056
O22 0.00595 -0.00235 -0.00739
O23 0.00405 0.01139 0.00747
O24 0.00465 -0.00118 -0.00015
O25 -0.00047 -0.01085 -0.00064
O26 -0.00256 -0.00015 0.00589
O27 0.01271 -0.01883 0.02282
O28 -0.00385 0.00902 0.00652
Na1 -0.00030 0.00369 0.00302
Cr1 -0.00287 0.00801 0.00621
Cr2 -0.00147 -0.00045 0.00140
Cr3 -0.00191 0.01531 0.00700
Cr4 -0.00222 -0.00535 -0.00731
Cr5 0.15604 -0.31081 0.20010
Cr6 0.00045 -0.00462 0.00069
Cr7 -0.00995 0.00542 -0.00717
Cr8 -0.00206 0.00581 -0.01349
Cu1 -0.00161 0.00209 0.00595

O16 moved by -0.00030 -0.00604 0.01373
Li1 -0.00018 0.00162 0.00058
Li2 -0.00161 -0.00010 0.00036
Li3 0.00238 -0.00191 -0.00116
Li4 -0.00401 -0.00127 -0.00012
Li5 0.00292 0.00595 -0.00199
Li6 0.00035 0.00251 -0.00456
O1 -0.00908 -0.05459 -0.05101
O2 -0.00253 0.00074 -0.00310
O3 -0.00063 -0.00081 -0.00209
O4 0.00152 0.00666 -0.00079
O5 0.04220 0.01706 0.00122
O6 0.00033 -0.00315 -0.00592
O7 -0.00094 0.00304 0.01061
O8 0.00417 -0.01529 -0.01516
O9 0.00420 0.00197 0.00478
O10 -0.00087 -0.00299 -0.00029
O11 0.00154 -0.01551 0.00774
O12 -0.00073 0.00097 0.00353
O13 0.00244 -0.00108 0.00194
O14 -0.00074 0.00726 0.00334
O15 0.00328 -0.00971 -0.00733
O16 -0.18900 0.34972 -0.30624
O17 -0.00828 -0.01933 0.03930
O18 0.00177 0.00373 -0.00215
O19 -0.00393 0.00213 0.00074
O20 -0.00158 -0.00214 -0.00113
O21 -0.00440 -0.00184 0.00082
O22 0.00939 -0.00210 -0.01049
O23 0.00463 0.01094 0.00807
O24 0.00655 -0.00100 0.00054
O25 -0.00049 -0.00266 0.00486
O26 -0.00322 0.00002 0.00699
O27 0.01631 -0.02672 0.02887
O28 -0.00818 0.01250 0.01213
Na1 -0.00054 0.00345 0.00371
Cr1 -0.00170 0.00780 0.00688
Cr2 -0.00108 -0.00118 -0.00405
Cr3 -0.00293 0.00866 0.00835
Cr4 -0.00115 -0.01032 -0.01106
Cr5 0.16124 -0.28604 0.29028
Cr6 0.00021 -0.00441 -0.00011
Cr7 -0.01364 0.00652 -0.00577
Cr8 -0.00316 0.00811 -0.01557
Cu1 -0.00083 0.00279 0.00448

O16 moved by 0.00030 0.00604 -0.01373
Li1 -0.00084 -0.00103 0.00263
Li2 -0.00291 -0.00093 -0.00207
Li3 0.00137 0.00022 0.00077
Li4 0.00483 0.00043 -0.00084
Li5 -0.00359 -0.00659 0.00385
Li6 0.00041 -0.00313 0.00336
O1 -0.00043 -0.00935 0.01394
O2 -0.00393 0.00402 -0.00440
O3 -0.00109 -0.00156 0.00009
O4 0.00162 0.00789 -0.00270
O5 -0.02548 -0.00107 -0.00128
O6 -0.00204 0.00056 -0.00202
O7 0.00002 -0.00282 -0.00890
O8 0.00310 0.01023 0.00810
O9 0.00700 0.01076 0.00783
O10 -0.00585 -0.00349 -0.00167
O11 0.00071 -0.01229 0.00579
O12 0.00125 0.00127 -0.00117
O13 0.00467 -0.00409 0.00623
O14 -0.00061 0.01074 0.00735
O15 -0.00268 -0.00003 -0.00089
O16 0.18152 -0.33655 0.29419
O17 -0.00453 0.01522 -0.02876
O18 0.00072 0.00317 -0.00117
O19 -0.00058 0.00455 0.00230
O20 -0.00435 -0.00368 -0.00619
O21 -0.00112 0.00030 -0.00453
O22 0.00287 -0.00437 0.00223
O23 0.00525 0.00789 0.00767
O24 -0.00383 -0.00222 -0.00159
O25 0.00162 -0.00924 0.00469
O26 0.00206 -0.00019 -0.00649
O27 -0.00737 0.01656 -0.01710
O28 0.00592 -0.00443 -0.00750
Na1 0.00324 -0.00129 -0.00048
Cr1 -0.00124 -0.00276 -0.00002
Cr2 -0.00132 -0.00064 0.00938
Cr3 -0.00105 -0.00811 -0.01969
Cr4 -0.00274 0.01105 -0.00048
Cr5 -0.17352 0.33193 -0.26547
Cr6 0.00172 -0.00423 0.00869
Cr7 0.01413 -0.00030 -0.00800
Cr8 0.00565 -0.01188 0.00388
Cu1 0.00138 -0.00053 0.00045

O17 moved by 0.01500 0.00001 0.00003
Li1 -0.00113 0.00012 0.00143
Li2 -0.00228 -0.00036 -0.00105
Li3 0.00166 -0.00060 -0.00006
Li4 0.00208 -0.00004 0.00005
Li5 -0.00059 -0.00137 0.00184
Li6 0.00500 -0.00516 0.00453
O1 -0.01198 -0.04841 -0.02362
O2 -0.00279 0.00251 -0.00370
O3 -0.00065 -0.00114 -0.00090
O4 0.00167 0.00710 -0.00182
O5 0.04204 0.01065 -0.01025
O6 -0.00296 0.00432 0.00035
O7 -0.00044 0.00001 0.00013
O8 0.00349 -0.00222 -0.00202
O9 0.00500 0.00490 0.00727
O10 -0.00135 -0.00328 -0.00058
O11 0.00405 -0.01458 0.00724
O12 0.00050 0.00123 0.00077
O13 0.00383 -0.00242 0.00365
O14 -0.00057 0.00759 0.00454
O15 0.00013 -0.00428 -0.00376
O16 -0.03372 0.03150 -0.00788
O17 -0.17743 -0.01260 0.20520
O18 0.00119 0.00539 -0.00268
O19 -0.00342 0.00387 0.00177
O20 -0.00171 -0.00310 -0.00149
O21 -0.00252 -0.00079 -0.00242
O22 0.01150 -0.00510 -0.00185
O23 0.02370 0.00741 0.01306
O24 0.00109 -0.00173 -0.00092
O25 -0.00190 -0.00720 0.00548
O26 0.00082 0.00030 -0.01439
O27 0.00333 -0.00301 0.00396
O28 -0.00059 0.00345 0.00139
Na1 0.00026 0.00240 0.00263
Cr1 -0.00183 0.00177 0.00284
Cr2 -0.00266 -0.00441 0.00191
Cr3 -0.00027 -0.00097 -0.00762
Cr4 -0.00244 0.00080 -0.00420
Cr5 0.16143 0.02884 -0.16701
Cr6 -0.00078 -0.00451 0.00411
Cr7 -0.02452 0.00646 -0.01570
Cr8 -0.00028 -0.00287 -0.00186
Cu1 0.00596 -0.00050 0.00160

O17 moved by -0.01500 -0.00001 -0.00003
Li1 0.00009 0.00046 0.00180
Li2 -0.00222 -0.00069 -0.00070
Li3 0.00206 -0.00108 -0.00029
Li4 -0.00183 -0.00078 -0.00128
Li5 0.00055 0.00147 -0.00076
Li6 -0.00415 0.00455 -0.00576
O1 0.00210 -0.01568 -0.01481
O2 -0.00365 0.00223 -0.00378
O3 -0.00107 -0.00123 -0.00110
O4 0.00151 0.00748 -0.00169
O5 -0.02530 0.00563 0.01056
O6 0.00120 -0.00703 -0.00840
O7 -0.00050 0.00021 0.00157
O8 0.00375 -0.00294 -0.00498
O9 0.00618 0.00770 0.00528
O10 -0.00536 -0.00322 -0.00139
O11 -0.00171 -0.01313 0.00626
O12 0.00003 0.00101 0.00153
O13 0.00330 -0.00275 0.00453
O14 -0.00079 0.01043 0.00618
O15 0.00051 -0.00554 -0.00447
O16 0.01216 0.00179 -0.01594
O17 0.16483 0.00957 -0.20049
O18 0.00128 0.00147 -0.00062
O19 -0.00110 0.00279 0.00127
O20 -0.00419 -0.00271 -0.00582
O21 -0.00299 -0.00075 -0.00130
O22 0.00097 -0.00131 -0.00635
O23 -0.01342 0.01117 0.00268
O24 0.00155 -0.00147 -0.00015
O25 0.00301 -0.00473 0.00403
O26 -0.00207 -0.00050 0.01495
O27 0.00549 -0.00690 0.00752
O28 -0.00163 0.00460 0.00324
Na1 0.00240 -0.00019 0.00061
Cr1 -0.00113 0.00335 0.00401
Cr2 0.00034 0.00262 0.00347
Cr3 -0.00364 0.00183 -0.00373
Cr4 -0.00144 -0.00007 -0.00731
Cr5 -0.16019 -0.00466 0.21217
Cr6 0.00265 -0.00416 0.00445
Cr7 0.02467 -0.00018 0.00191
Cr8 0.00274 -0.00088 -0.00984
Cu1 -0.00502 0.00222 0.00296

O17 moved by -0.00011 0.01500 0.00000
Li1 -0.00017 -0.00015 0.00142
Li2 -0.00224 -0.00039 -0.00040
Li3 0.00155 -0.00084 -0.00072
Li4 0.00078 -0.00063 0.00012
Li5 -0.00032 -0.00085 0.00163
Li6 -0.00008 0.00977 -0.00652
O1 -0.02331 -0.05444 0.00238
O2 -0.00314 0.00235 -0.00384
O3 -0.00088 -0.00094 -0.00084
O4 0.00144 0.00609 -0.00089
O5 0.02157 0.00598 -0.00064
O6 -0.00022 -0.00762 -0.00786
O7 0.00002 -0.00026 -0.00103
O8 0.00358 -0.00262 -0.00314
O9 0.00595 0.01565 0.01011
O10 -0.00402 -0.00314 -0.00124
O11 0.00205 -0.01639 0.00850
O12 0.00049 0.00122 0.00077
O13 0.00362 -0.00252 0.00373
O14 -0.00051 0.00882 0.00489
O15 0.00045 -0.00448 -0.00405
O16 0.00241 0.01743 -0.02998
O17 -0.01759 -0.11946 0.05667
O18 0.00185 0.00565 -0.00325
O19 -0.00218 0.00347 0.00179
O20 -0.00639 -0.00396 -0.00713
O21 -0.00232 -0.00081 -0.00281
O22 0.00822 -0.00383 -0.00485
O23 -0.00253 0.00949 0.00666
O24 -0.00031 -0.00126 -0.00100
O25 0.00435 0.01381 0.00139
O26 0.00014 -0.00446 0.00244
O27 0.00380 -0.00410 0.00480
O28 -0.00083 0.00373 0.00160
Na1 0.00080 0.00182 0.00236
Cr1 -0.00201 0.00187 0.00317
Cr2 0.00071 -0.00052 0.00666
Cr3 -0.00448 -0.00819 -0.00664
Cr4 -0.00147 0.00087 -0.00460
Cr5 0.02740 0.09777 -0.04029
Cr6 0.00243 -0.00177 0.00599
Cr7 -0.00796 0.00939 -0.00908
Cr8 0.00039 -0.00284 -0.00312
Cu1 -0.01108 0.03129 0.01687

O17 moved by 0.00011 -0.01500 0.00000
Li1 -0.00084 0.00075 0.00180
Li2 -0.00227 -0.00063 -0.00132
Li3 0.00218 -0.00086 0.00034
Li4 -0.00050 -0.00022 -0.00129
Li5 0.00027 0.00091 -0.00052
Li6 0.00077 -0.00961 0.00441
O1 0.01325 -0.00988 -0.04030
O2 -0.00329 0.00236 -0.00363
O3 -0.00084 -0.00142 -0.00117
O4 0.00171 0.00846 -0.00261
O5 -0.00390 0.01047 0.00064
O6 -0.00149 0.00503 -0.00012
O7 -0.00094 0.00048 0.00266
O8 0.00362 -0.00252 -0.00377
O9 0.00519 -0.00286 0.00251
O10 -0.00270 -0.00335 -0.00072
O11 0.00022 -0.01146 0.00507
O12 0.00004 0.00103 0.00153
O13 0.00350 -0.00265 0.00443
O14 -0.00084 0.00918 0.00582
O15 0.00018 -0.00527 -0.00416
O16 -0.02446 0.01633 0.00666
O17 0.00200 0.11488 -0.03994
O18 0.00064 0.00128 -0.00009
O19 -0.00221 0.00319 0.00129
O20 0.00045 -0.00189 -0.00021
O21 -0.00318 -0.00073 -0.00093
O22 0.00423 -0.00259 -0.00349
O23 0.01259 0.00938 0.00913
O24 0.00293 -0.00193 -0.00009
O25 -0.00334 -0.02640 0.00817
O26 -0.00131 0.00436 -0.00198
O27 0.00501 -0.00577 0.00664
O28 -0.00139 0.00431 0.00301
Na1 0.00185 0.00042 0.00089
Cr1 -0.00104 0.00321 0.00365
Cr2 -0.00305 -0.00133 -0.00123
Cr3 0.00049 0.00904 -0.00487
Cr4 -0.00240 -0.00013 -0.00688
Cr5 -0.02360 -0.07173 0.07483
Cr6 -0.00051 -0.00687 0.00262
Cr7 0.00797 -0.00299 -0.00476
Cr8 0.00206 -0.00092 -0.00854
Cu1 0.01291 -0.03104 -0.01347

O17 moved by -0.00030 -0.00604 0.01373
Li1 -0.00155 0.00111 0.00264
Li2 -0.00254 -0.00200 -0.00263
Li3 0.00135 -0.00117 0.00114
Li4 -0.00401 0.00076 -0.00476
Li5 0.00155 0.00505 -0.00393
Li6 0.00101 -0.00283 0.00232
O1 -0.00409 0.00703 -0.00409
O2 -0.00419 0.00314 -0.00375
O3 -0.00080 -0.00134 -0.00116
O4 0.00275 0.00983 -0.00333
O5 -0.03865 0.00746 -0.01731
O6 -0.00071 -0.00636 -0.01019
O7 -0.00125 0.00063 0.00441
O8 0.00485 -0.00385 -0.00801
O9 0.00538 0.00002 0.00172
O10 -0.00335 -0.00374 -0.00094
O11 -0.00080 -0.00900 0.00357
O12 -0.00037 0.00087 0.00267
O13 0.00319 -0.00308 0.00628
O14 -0.00101 0.01357 0.00812
O15 0.00078 -0.00716 -0.00462
O16 -0.00758 -0.00933 0.01927
O17 0.19635 0.09070 -0.44240
O18 0.00026 -0.00181 0.00132
O19 -0.00465 0.00364 0.00011
O20 0.00523 -0.00241 0.00397
O21 -0.00432 -0.00055 0.00150
O22 0.00743 -0.00228 -0.00629
O23 -0.00279 0.00793 0.00333
O24 0.00289 -0.00105 0.00090
O25 0.00161 -0.00661 0.00264
O26 -0.01270 -0.00066 0.03435
O27 0.00750 -0.01034 0.01056
O28 -0.00258 0.00513 0.00518
Na1 0.00372 -0.00303 -0.00130
Cr1 0.00049 0.00446 0.00478
Cr2 0.00097 0.00368 0.00012
Cr3 -0.00037 0.00535 0.00191
Cr4 -0.00139 -0.00055 -0.01107
Cr5 -0.18046 -0.06111 0.41544
Cr6 -0.00212 -0.00954 -0.00100
Cr7 0.02335 -0.00531 0.00587
Cr8 0.00312 -0.00044 -0.01715
Cu1 0.00846 -0.01477 -0.00018

O17 moved by 0.00030 0.00604 -0.01373
Li1 0.00051 -0.00050 0.00056
Li2 -0.00198 0.00097 0.00092
Li3 0.00238 -0.00053 -0.00153
Li4 0.00416 -0.00163 0.00354
Li5 -0.00153 -0.00486 0.00498
Li6 -0.00041 0.00397 -0.00507
O1 -0.00564 -0.07009 -0.03401
O2 -0.00227 0.00161 -0.00375
O3 -0.00092 -0.00102 -0.00086
O4 0.00040 0.00471 -0.00014
O5 0.05531 0.00888 0.01656
O6 -0.00097 0.00355 0.00215
O7 0.00031 -0.00041 -0.00271
O8 0.00242 -0.00132 0.00093
O9 0.00580 0.01253 0.01082
O10 -0.00333 -0.00274 -0.00101
O11 0.00302 -0.01878 0.00994
O12 0.00089 0.00137 -0.00033
O13 0.00391 -0.00209 0.00191
O14 -0.00034 0.00442 0.00258
O15 -0.00013 -0.00265 -0.00363
O16 -0.01421 0.04196 -0.04166
O17 -0.19245 -0.09530 0.43056
O18 0.00223 0.00869 -0.00463
O19 0.00012 0.00303 0.00291
O20 -0.01116 -0.00338 -0.01125
O21 -0.00119 -0.00099 -0.00520
O22 0.00495 -0.00412 -0.00208
O23 0.01241 0.01085 0.01234
O24 -0.00021 -0.00214 -0.00195
O25 -0.00045 -0.00508 0.00681
O26 0.01172 0.00043 -0.03440
O27 0.00133 0.00042 0.00092
O28 0.00033 0.00296 -0.00051
Na1 -0.00101 0.00518 0.00452
Cr1 -0.00345 0.00067 0.00213
Cr2 -0.00330 -0.00544 0.00525
Cr3 -0.00357 -0.00455 -0.01308
Cr4 -0.00246 0.00125 -0.00051
Cr5 0.16576 0.08412 -0.35201
Cr6 0.00401 0.00089 0.00951
Cr7 -0.02278 0.01165 -0.01950
Cr8 -0.00067 -0.00330 0.00541
Cu1 -0.00760 0.01681 0.00458

O18 moved by 0.01500 0.00001 0.00003
Li1 -0.00273 0.00015 0.00153
Li2 -0.00325 -0.00120 -0.00056
Li3 0.00033 -0.00147 -0.00049
Li4 0.00051 0.00013 -0.00007
Li5 0.00009 0.00002 -0.00001
Li6 0.00716 0.00557 -0.00386
O1 -0.00514 -0.03184 -0.01901
O2 -0.00305 0.00235 -0.00364
O3 -0.00083 -0.00115 -0.00033
O4 0.00194 0.00817 -0.00222
O5 0.00959 0.00804 0.00011
O6 -0.00075 0.01449 -0.01352
O7 -0.00181 0.01543 -0.00925
O8 0.00407 -0.00279 -0.00454
O9 0.00749 0.00315 -0.00218
O10 -0.00059 -0.00467 -0.00088
O11 0.00149 -0.01440 0.00720
O12 0.00317 0.00130 -0.00053
O13 0.00455 -0.00302 0.00492
O14 -0.00080 0.01010 0.00574
O15 0.00030 -0.00505 -0.00416
O16 -0.01088 0.01629 -0.01146
O17 -0.00654 -0.00169 0.00520
O18 -0.06026 -0.05415 0.03651
O19 -0.00400 0.00371 0.00120
O20 0.00103 0.00065 -0.00217
O21 -0.00289 -0.00080 -0.00158
O22 0.00639 -0.00324 -0.00437
O23 0.00496 0.00928 0.00785
O24 -0.00782 -0.01851 0.00933
O25 0.00064 -0.00618 0.00347
O26 -0.00154 0.00073 -0.00048
O27 0.00262 -0.00336 0.00490
O28 0.00090 0.00205 0.00273
Na1 0.00129 0.00102 0.00143
Cr1 -0.00065 0.00285 0.00279
Cr2 0.06370 0.03308 -0.01678
Cr3 0.00098 0.00354 -0.00046
Cr4 -0.00940 0.00339 -0.00540
Cr5 0.00047 0.01265 0.01879
Cr6 -0.00248 -0.00640 0.00202
Cr7 -0.00066 0.00374 -0.00710
Cr8 0.00229 -0.00195 -0.00446
Cu1 0.00006 -0.00003 0.00378

O18 moved by -0.01500 -0.00001 -0.00003
Li1 0.00170 0.00046 0.00165
Li2 -0.00123 0.00018 -0.00118
Li3 0.00344 -0.00023 0.00011
Li4 -0.00026 -0.00099 -0.00115
Li5 -0.00013 0.00008 0.00112
Li6 -0.00644 -0.00638 0.00274
O1 -0.00484 -0.03253 -0.01930
O2 -0.00339 0.00238 -0.00384
O3 -0.00090 -0.00121 -0.00166
O4 0.00120 0.00638 -0.00127
O5 0.00776 0.00834 -0.00023
O6 -0.00127 -0.01694 0.00533
O7 0.00059 -0.01483 0.01091
O8 0.00317 -0.00236 -0.00242
O9 0.00364 0.00956 0.01495
O10 -0.00615 -0.00185 -0.00111
O11 0.00076 -0.01344 0.00637
O12 -0.00265 0.00098 0.00284
O13 0.00252 -0.00211 0.00320
O14 -0.00056 0.00789 0.00497
O15 0.00033 -0.00473 -0.00407
O16 -0.01099 0.01731 -0.01216
O17 -0.00645 -0.00290 0.00682
O18 0.06436 0.06489 -0.04218
O19 -0.00046 0.00295 0.00187
O20 -0.00704 -0.00657 -0.00515
O21 -0.00261 -0.00073 -0.00215
O22 0.00608 -0.00316 -0.00400
O23 0.00494 0.00956 0.00791
O24 0.01022 0.01569 -0.01067
O25 0.00050 -0.00585 0.00605
O26 0.00042 -0.00087 0.00093
O27 0.00621 -0.00655 0.00658
O28 -0.00314 0.00600 0.00185
Na1 0.00137 0.00119 0.00183
Cr1 -0.00234 0.00224 0.00405
Cr2 -0.06679 -0.03942 0.02473
Cr3 -0.00497 -0.00274 -0.01102
Cr4 0.00566 -0.00269 -0.00602
Cr5 0.00172 0.01233 0.01891
Cr6 0.00442 -0.00221 0.00661
Cr7 0.00082 0.00259 -0.00667
Cr8 0.00017 -0.00174 -0.00720
Cu1 0.00055 0.00203 0.00111

O18 moved by -0.00011 0.01500 0.00000
Li1 0.00016 0.00120 0.00267
Li2 -0.00388 -0.00425 0.00172
Li3 -0.00196 -0.00145 -0.00177
Li4 0.00073 0.00378 0.00203
Li5 -0.00076 0.00117 -0.00090
Li6 -0.00018 0.00144 -0.00055
O1 -0.00509 -0.03230 -0.01979
O2 -0.00329 0.00271 -0.00379
O3 -0.00080 -0.00207 -0.00054
O4 0.00246 0.01168 -0.00361
O5 0.00925 0.00806 -0.00025
O6 0.01839 0.02805 0.00680
O7 0.01969 -0.02760 -0.03164
O8 0.00415 -0.00273 -0.00391
O9 0.00698 -0.00132 -0.00315
O10 -0.00539 -0.00099 0.00037
O11 0.00030 -0.00865 0.00250
O12 -0.00115 -0.00127 0.00539
O13 0.00413 -0.00221 0.00433
O14 -0.00215 0.01487 0.00751
O15 0.00024 -0.00576 -0.00427
O16 -0.01117 0.01622 -0.01178
O17 -0.00452 -0.00011 0.00126
O18 -0.05976 -0.52814 0.27265
O19 -0.00267 0.00220 -0.00038
O20 0.00373 0.00194 -0.00091
O21 -0.00371 -0.00054 0.00006
O22 0.00745 -0.00354 -0.00740
O23 0.00623 0.01121 0.00953
O24 -0.03037 0.00124 -0.01074
O25 -0.00018 -0.00794 0.00664
O26 -0.00289 0.01076 0.00443
O27 0.00153 0.00198 0.01072
O28 0.00146 -0.00094 0.00189
Na1 0.00146 -0.00032 0.00216
Cr1 0.00045 0.00411 0.00393
Cr2 0.04196 0.50537 -0.24459
Cr3 -0.00197 0.01063 0.00121
Cr4 0.00481 0.01264 -0.00722
Cr5 -0.00068 0.01248 0.02218
Cr6 0.00036 -0.01130 0.00129
Cr7 -0.00134 -0.00138 -0.00288
Cr8 0.00790 -0.01793 -0.01492
Cu1 0.00004 -0.00100 0.00374

O18 moved by 0.00011 -0.01500 0.00000
Li1 -0.00118 -0.00061 0.00053
Li2 -0.00067 0.00316 -0.00338
Li3 0.00566 -0.00022 0.00135
Li4 -0.00047 -0.00455 -0.00314
Li5 0.00073 -0.00107 0.00202
Li6 0.00011 -0.00312 0.00019
O1 -0.00489 -0.03208 -0.01854
O2 -0.00315 0.00205 -0.00372
O3 -0.00093 -0.00031 -0.00147
O4 0.00070 0.00290 0.00010
O5 0.00813 0.00833 0.00013
O6 -0.01966 -0.02955 -0.01434
O7 -0.02002 0.02655 0.03246
O8 0.00311 -0.00244 -0.00312
O9 0.00427 0.01395 0.01556
O10 -0.00125 -0.00551 -0.00233
O11 0.00194 -0.01913 0.01103
O12 0.00161 0.00347 -0.00296
O13 0.00299 -0.00294 0.00382
O14 0.00082 0.00315 0.00318
O15 0.00040 -0.00406 -0.00399
O16 -0.01073 0.01738 -0.01187
O17 -0.00846 -0.00450 0.01071
O18 0.05856 0.50560 -0.25452
O19 -0.00185 0.00445 0.00337
O20 -0.00964 -0.00772 -0.00636
O21 -0.00179 -0.00099 -0.00379
O22 0.00506 -0.00287 -0.00106
O23 0.00370 0.00767 0.00627
O24 0.03222 -0.00445 0.00950
O25 0.00133 -0.00410 0.00283
O26 0.00173 -0.01113 -0.00397
O27 0.00723 -0.01189 0.00064
O28 -0.00363 0.00893 0.00272
Na1 0.00120 0.00252 0.00113
Cr1 -0.00338 0.00102 0.00300
Cr2 -0.04019 -0.47640 0.22825
Cr3 -0.00205 -0.00970 -0.01234
Cr4 -0.00859 -0.01169 -0.00435
Cr5 0.00286 0.01250 0.01557
Cr6 0.00151 0.00261 0.00728
Cr7 0.00145 0.00767 -0.01083
Cr8 -0.00549 0.01418 0.00333
Cu1 0.00063 0.00296 0.00110

O18 moved by -0.00030 -0.00604 0.01373
Li1 -0.00124 0.00005 0.00083
Li2 -0.00047 0.00243 -0.00347
Li3 0.00544 -0.00083 0.00133
Li4 0.00019 -0.00355 -0.00323
Li5 0.00006 -0.00124 0.00096
Li6 0.00011 -0.00256 0.00253
O1 -0.00494 -0.03281 -0.01902
O2 -0.00307 0.00172 -0.00329
O3 -0.00113 -0.00025 -0.00097
O4 0.00083 0.00408 -0.00040
O5 0.00831 0.00844 0.00018
O6 -0.02130 -0.00737 -0.03634
O7 -0.01595 -0.00552 0.03203
O8 0.00250 -0.00227 -0.00170
O9 -0.00009 0.01525 0.02199
O10 -0.00413 -0.00487 -0.00258
O11 0.00210 -0.01984 0.01135
O12 0.00148 0.00337 -0.00305
O13 0.00270 -0.00250 0.00365
O14 0.00061 0.00548 0.00398
O15 0.00027 -0.00343 -0.00344
O16 -0.01095 0.01778 -0.01200
O17 -0.00822 -0.00466 0.01022
O18 0.06119 0.43963 -0.30640
O19 -0.00100 0.00496 0.00552
O20 -0.00880 -0.00762 -0.00677
O21 -0.00187 -0.00091 -0.00328
O22 0.00544 -0.00283 -0.00204
O23 0.00334 0.00745 0.00574
O24 0.02639 -0.00524 0.00444
O25 0.00049 -0.00408 0.00547
O26 0.00168 -0.00783 -0.00294
O27 0.00501 -0.00601 0.00554
O28 -0.00184 0.00625 0.00238
Na1 0.00112 0.00233 0.00090
Cr1 -0.00465 0.00038 0.00113
Cr2 -0.03889 -0.40515 0.29743
Cr3 -0.00030 -0.01139 -0.01968
Cr4 -0.00654 -0.00753 -0.00230
Cr5 0.00293 0.01249 0.01634
Cr6 0.00257 0.00124 0.00767
Cr7 0.00124 0.00837 -0.01037
Cr8 -0.00206 0.00693 0.00215
Cu1 0.00141 0.00166 -0.00049

O18 moved by 0.00030 0.00604 -0.01373
Li1 0.00020 0.00055 0.00241
Li2 -0.00406 -0.00351 0.00178
Li3 -0.00178 -0.00088 -0.00171
Li4 0.00007 0.00274 0.00202
Li5 -0.00011 0.00132 0.00009
Li6 -0.00017 0.00069 -0.00306
O1 -0.00504 -0.03155 -0.01929
O2 -0.00335 0.00300 -0.00418
O3 -0.00059 -0.00213 -0.00103
O4 0.00233 0.01052 -0.00312
O5 0.00908 0.00795 -0.00030
O6 0.02003 0.00480 0.02964
O7 0.01548 0.00608 -0.03139
O8 0.00473 -0.00288 -0.00524
O9 0.01113 -0.00261 -0.00938
O10 -0.00262 -0.00158 0.00062
O11 0.00015 -0.00796 0.00217
O12 -0.00097 -0.00115 0.00539
O13 0.00444 -0.00267 0.00452
O14 -0.00199 0.01259 0.00676
O15 0.00036 -0.00634 -0.00477
O16 -0.01093 0.01581 -0.01161
O17 -0.00475 0.00003 0.00175
O18 -0.06165 -0.46203 0.31597
O19 -0.00344 0.00172 -0.00240
O20 0.00292 0.00183 -0.00054
O21 -0.00363 -0.00062 -0.00043
O22 0.00704 -0.00358 -0.00635
O23 0.00660 0.01143 0.01006
O24 -0.02437 0.00207 -0.00553
O25 0.00063 -0.00792 0.00403
O26 -0.00281 0.00772 0.00335
O27 0.00373 -0.00369 0.00594
O28 -0.00032 0.00171 0.00223
Na1 0.00153 -0.00012 0.00234
Cr1 0.00162 0.00472 0.00569
Cr2 0.04012 0.43343 -0.30599
Cr3 -0.00359 0.01221 0.00824
Cr4 0.00265 0.00847 -0.00924
Cr5 -0.00075 0.01249 0.02135
Cr6 -0.00065 -0.00996 0.00094
Cr7 -0.00112 -0.00207 -0.00338
Cr8 0.00460 -0.01099 -0.01377
Cu1 -0.00079 0.00035 0.00542

O19 moved by 0.01500 0.00001 0.00003
Li1 -0.01331 0.00582 0.00457
Li2 0.00321 0.00721 -0.00983
Li3 0.00153 -0.00814 0.00919
Li4 0.00808 -0.00858 -0.00636
Li5 -0.00209 0.00442 0.00521
Li6 0.00314 -0.00477 -0.00554
O1 -0.00332 -0.02916 -0.02086
O2 0.02796 -0.03185 0.03131
O3 0.04162 0.01123 -0.04547
O4 0.00284 0.00873 -0.00261
O5 0.02261 0.00883 0.00147
O6 -0.00479 -0.00207 -0.00630
O7 -0.00317 0.00029 0.00695
O8 0.03801 -0.01377 -0.03729
O9 0.03870 0.03106 0.02935
O10 -0.00399 -0.00413 0.00011
O11 0.00276 -0.02200 0.00780
O12 0.00359 0.00087 -0.00374
O13 0.00643 -0.00681 0.00888
O14 -0.00411 0.01482 0.01183
O15 -0.00950 0.04068 0.02352
O16 -0.01474 0.01668 -0.01381
O17 -0.00761 -0.00227 0.00335
O18 -0.00051 0.00297 -0.00048
O19 -0.52233 -0.00183 -0.11805
O20 -0.00054 -0.00038 -0.00079
O21 -0.00171 -0.00027 -0.00099
O22 0.00720 -0.00357 -0.00987
O23 0.00312 0.01275 0.00637
O24 0.00917 -0.00124 0.00165
O25 -0.00213 -0.02949 0.02062
O26 -0.00231 0.00210 0.00110
O27 0.00185 -0.00779 0.00858
O28 0.00029 0.00382 0.00237
Na1 -0.00866 -0.00062 0.00151
Cr1 0.20906 0.05934 0.05475
Cr2 -0.00083 0.00368 -0.00171
Cr3 0.19215 -0.05773 0.04057
Cr4 -0.01015 -0.00025 -0.00785
Cr5 -0.00623 0.00960 0.02279
Cr6 -0.00099 -0.00635 0.00095
Cr7 -0.00888 0.00656 -0.00345
Cr8 0.00587 -0.00418 -0.01556
Cu1 0.00268 -0.00423 0.00576

O19 moved by -0.01500 -0.00001 -0.00003
Li1 0.01242 -0.00507 -0.00124
Li2 -0.00753 -0.00822 0.00811
Li3 0.00231 0.00636 -0.00946
Li4 -0.00772 0.00765 0.00510
Li5 0.00197 -0.00443 -0.00423
Li6 -0.00256 0.00423 0.00427
O1 -0.00655 -0.03514 -0.01741
O2 -0.03363 0.03548 -0.03770
O3 -0.04236 -0.01327 0.04219
O4 0.00030 0.00585 -0.00090
O5 -0.00518 0.00761 -0.00158
O6 0.00308 -0.00057 -0.00171
O7 0.00220 -0.00007 -0.00524
O8 -0.03151 0.00905 0.03155
O9 -0.02835 -0.01938 -0.01773
O10 -0.00293 -0.00237 -0.00211
O11 -0.00062 -0.00575 0.00571
O12 -0.00305 0.00138 0.00592
O13 0.00069 0.00162 -0.00068
O14 0.00273 0.00311 -0.00125
O15 0.00913 -0.04904 -0.03087
O16 -0.00715 0.01698 -0.00985
O17 -0.00530 -0.00228 0.00861
O18 0.00303 0.00383 -0.00271
O19 0.51782 -0.00646 0.12033
O20 -0.00537 -0.00548 -0.00655
O21 -0.00382 -0.00126 -0.00262
O22 0.00523 -0.00280 0.00145
O23 0.00678 0.00610 0.00937
O24 -0.00631 -0.00196 -0.00270
O25 0.00423 0.01924 -0.01227
O26 0.00119 -0.00228 -0.00049
O27 0.00700 -0.00217 0.00296
O28 -0.00249 0.00425 0.00226
Na1 0.01119 0.00294 0.00165
Cr1 -0.19136 -0.04753 -0.04200
Cr2 -0.00163 -0.00536 0.00701
Cr3 -0.21683 0.06524 -0.05698
Cr4 0.00613 0.00093 -0.00360
Cr5 0.00826 0.01519 0.01491
Cr6 0.00303 -0.00234 0.00759
Cr7 0.00913 -0.00035 -0.01018
Cr8 -0.00328 0.00062 0.00380
Cu1 -0.00237 0.00592 -0.00071

O19 moved by -0.00011 0.01500 0.00000
Li1 0.00083 0.00101 0.00213
Li2 -0.00033 -0.00040 -0.00001
Li3 0.00205 -0.00132 0.00038
Li4 0.00055 -0.00133 -0.00098
Li5 -0.00021 -0.00049 0.00000
Li6 -0.00175 -0.00035 -0.00160
O1 -0.00279 -0.02783 -0.01803
O2 -0.01552 -0.01569 0.00007
O3 0.00375 -0.00380 -0.00479
O4 0.00148 0.00733 -0.00175
O5 0.00875 0.00844 -0.00005
O6 -0.00111 -0.00153 -0.00423
O7 -0.00059 0.00018 0.00070
O8 -0.00221 -0.00435 0.00023
O9 0.01734 -0.01152 0.00310
O10 -0.00404 -0.00325 -0.00099
O11 -0.00060 -0.01086 0.00580
O12 0.00035 0.00112 0.00057
O13 0.00362 -0.00278 0.00423
O14 -0.00109 0.00817 0.00445
O15 0.01815 -0.00135 0.00260
O16 -0.01154 0.01834 -0.01245
O17 -0.00595 -0.00215 0.00643
O18 0.00163 0.00232 -0.00037
O19 0.00417 -0.12234 -0.00145
O20 -0.00305 -0.00312 -0.00380
O21 -0.00282 -0.00078 -0.00141
O22 0.00556 -0.00315 -0.00451
O23 0.00543 0.01106 0.00838
O24 0.00209 -0.00156 -0.00052
O25 -0.01629 -0.00120 -0.00207
O26 -0.00046 -0.00012 0.00084
O27 0.00465 -0.00535 0.00618
O28 -0.00102 0.00410 0.00231
Na1 0.00004 0.00160 0.00148
Cr1 0.08404 0.08174 0.02436
Cr2 -0.00136 0.00049 0.00265
Cr3 -0.09338 0.07899 -0.02487
Cr4 -0.00249 0.00017 -0.00542
Cr5 0.00046 0.00800 0.01738
Cr6 0.00144 -0.00447 0.00399
Cr7 0.00059 -0.00092 -0.00601
Cr8 0.00146 -0.00063 -0.00624
Cu1 0.00013 -0.00043 0.00330

O19 moved by 0.00011 -0.01500 0.00000
Li1 -0.00186 -0.00043 0.00108
Li2 -0.00420 -0.00064 -0.00172
Li3 0.00168 -0.00036 -0.00077
Li4 -0.00031 0.00050 -0.00022
Li5 0.00018 0.00060 0.00109
Li6 0.00254 -0.00019 0.00037
O1 -0.00723 -0.03658 -0.02028
O2 0.00893 0.02041 -0.00757
O3 -0.00553 0.00136 0.00281
O4 0.00167 0.00724 -0.00176
O5 0.00860 0.00794 -0.00007
O6 -0.00061 -0.00112 -0.00375
O7 -0.00033 0.00004 0.00095
O8 0.00945 -0.00088 -0.00718
O9 -0.00600 0.02405 0.00947
O10 -0.00267 -0.00324 -0.00098
O11 0.00287 -0.01696 0.00774
O12 0.00018 0.00112 0.00176
O13 0.00350 -0.00239 0.00393
O14 -0.00027 0.00984 0.00626
O15 -0.01717 -0.00833 -0.01062
O16 -0.01034 0.01524 -0.01116
O17 -0.00705 -0.00244 0.00558
O18 0.00085 0.00456 -0.00293
O19 -0.00818 0.13099 0.00457
O20 -0.00287 -0.00271 -0.00352
O21 -0.00269 -0.00076 -0.00232
O22 0.00693 -0.00326 -0.00387
O23 0.00450 0.00780 0.00739
O24 0.00050 -0.00164 -0.00057
O25 0.01709 -0.01069 0.01138
O26 -0.00066 -0.00003 -0.00040
O27 0.00417 -0.00455 0.00529
O28 -0.00121 0.00395 0.00231
Na1 0.00264 0.00061 0.00177
Cr1 -0.08596 -0.07770 -0.01726
Cr2 -0.00095 -0.00229 0.00275
Cr3 0.08796 -0.07895 0.01311
Cr4 -0.00135 0.00057 -0.00608
Cr5 0.00174 0.01701 0.02032
Cr6 0.00046 -0.00419 0.00462
Cr7 -0.00046 0.00724 -0.00775
Cr8 0.00097 -0.00313 -0.00541
Cu1 0.00044 0.00242 0.00166

O19 moved by -0.00030 -0.00604 0.01373
Li1 -0.00314 0.00126 0.00196
Li2 -0.00278 0.00200 -0.00353
Li3 0.00212 -0.00212 0.00146
Li4 0.00153 -0.00252 -0.00187
Li5 -0.00010 0.00105 0.00163
Li6 0.00080 -0.00213 -0.00175
O1 -0.00655 -0.03597 -0.02067
O2 0.01710 0.00737 -0.00025
O3 -0.01002 -0.00177 -0.02188
O4 0.00186 0.00731 -0.00175
O5 0.01052 0.00832 -0.00008
O6 -0.00184 -0.00153 -0.00433
O7 -0.00136 0.00025 0.00297
O8 -0.00295 0.00057 -0.02404
O9 0.01555 0.01380 0.00987
O10 -0.00251 -0.00329 -0.00047
O11 0.00134 -0.01509 0.00681
O12 0.00081 0.00102 0.00032
O13 0.00418 -0.00352 0.00509
O14 -0.00107 0.01202 0.00980
O15 0.00302 0.00662 -0.00202
O16 -0.01172 0.01653 -0.01214
O17 -0.00646 -0.00212 0.00459
O18 0.00081 0.00218 0.00099
O19 -0.10034 0.05105 -0.07778
O20 -0.00236 -0.00215 -0.00289
O21 -0.00267 -0.00062 -0.00172
O22 0.00720 -0.00329 -0.00584
O23 0.00421 0.00907 0.00738
O24 0.00322 -0.00159 0.00018
O25 0.01886 -0.01667 0.01009
O26 -0.00135 0.00054 0.00083
O27 0.00372 -0.00535 0.00632
O28 -0.00086 0.00415 0.00248
Na1 0.00056 0.00070 0.00138
Cr1 0.00037 -0.02054 0.05026
Cr2 -0.00060 0.00159 -0.00088
Cr3 0.06268 -0.03881 0.05368
Cr4 -0.00366 0.00018 -0.00667
Cr5 0.00026 0.01509 0.02227
Cr6 0.00013 -0.00454 0.00320
Cr7 -0.00154 0.00423 -0.00489
Cr8 0.00217 -0.00492 -0.01034
Cu1 0.00082 0.00164 0.00223

O19 moved by 0.00030 0.00604 -0.01373
Li1 0.00215 -0.00068 0.00124
Li2 -0.00176 -0.00304 0.00182
Li3 0.00161 0.00044 -0.00187
Li4 -0.00130 0.00169 0.00069
Li5 0.00008 -0.00095 -0.00054
Li6 -0.00004 0.00158 0.00050
O1 -0.00346 -0.02842 -0.01764
O2 -0.02325 -0.00242 -0.00734
O3 0.00832 -0.00063 0.01992
O4 0.00129 0.00726 -0.00176
O5 0.00680 0.00806 -0.00005
O6 0.00012 -0.00114 -0.00366
O7 0.00044 -0.00004 -0.00133
O8 0.01025 -0.00572 0.01723
O9 -0.00446 -0.00122 0.00272
O10 -0.00418 -0.00320 -0.00149
O11 0.00090 -0.01269 0.00673
O12 -0.00029 0.00123 0.00201
O13 0.00293 -0.00163 0.00306
O14 -0.00027 0.00600 0.00095
O15 -0.00238 -0.01642 -0.00631
O16 -0.01015 0.01705 -0.01147
O17 -0.00653 -0.00246 0.00740
O18 0.00167 0.00469 -0.00432
O19 0.09837 -0.04372 0.08067
O20 -0.00356 -0.00368 -0.00441
O21 -0.00284 -0.00092 -0.00201
O22 0.00529 -0.00311 -0.00253
O23 0.00571 0.00978 0.00840
O24 -0.00064 -0.00160 -0.00127
O25 -0.01825 0.00500 -0.00070
O26 0.00022 -0.00070 -0.00038
O27 0.00510 -0.00455 0.00514
O28 -0.00137 0.00389 0.00214
Na1 0.00214 0.00151 0.00187
Cr1 -0.00515 0.02477 -0.04379
Cr2 -0.00171 -0.00339 0.00631
Cr3 -0.06710 0.03949 -0.06446
Cr4 -0.00017 0.00056 -0.00482
Cr5 0.00194 0.00990 0.01542
Cr6 0.00177 -0.00412 0.00540
Cr7 0.00171 0.00205 -0.00887
Cr8 0.00026 0.00114 -0.00134
Cu1 -0.00027 0.00034 0.00272

O20 moved by 0.01500 0.00001 0.00003
Li1 0.00624 -0.00517 -0.00223
Li2 -0.00240 -0.00099 -0.00104
Li3 0.00004 -0.00319 0.00085
Li4 -0.00035 -0.00005 -0.00097
Li5 0.00112 0.00254 -0.00116
Li6 0.01940 0.00140 0.00574
O1 -0.00503 -0.03125 -0.01848
O2 -0.00286 0.00199 -0.00302
O3 -0.00080 -0.00103 -0.00131
O4 0.00129 0.02544 -0.01360
O5 0.00461 0.00797 -0.00083
O6 0.00039 0.00005 -0.00310
O7 0.00021 -0.00031 -0.00018
O8 0.00235 -0.00229 -0.00048
O9 0.00757 0.01543 0.01411
O10 0.02744 0.00638 0.01685
O11 0.00471 -0.01207 -0.00001
O12 -0.00066 0.00127 0.00131
O13 0.00276 -0.00033 0.00376
O14 0.00021 0.00904 0.00532
O15 0.00046 -0.00449 -0.00352
O16 -0.01066 0.01563 -0.01079
O17 -0.00526 -0.00572 0.01354
O18 0.00531 0.01021 -0.00504
O19 0.00019 0.00326 0.00221
O20 -0.19543 -0.16124 -0.15527
O21 -0.03347 -0.01726 0.00728
O22 0.00681 -0.00336 -0.00523
O23 0.00563 0.00893 0.00704
O24 -0.00086 -0.00103 -0.00108
O25 0.00025 -0.00559 0.00403
O26 0.01005 -0.00334 -0.00783
O27 0.00355 -0.00506 0.00597
O28 -0.00249 0.00477 0.00132
Na1 0.00166 -0.00043 -0.00035
Cr1 -0.00316 0.00219 0.00242
Cr2 -0.00191 -0.00658 0.00579
Cr3 -0.00397 -0.00398 -0.00955
Cr4 0.00148 -0.00442 -0.00467
Cr5 0.00528 0.01407 0.01325
Cr6 0.16476 0.15007 0.13996
Cr7 0.00208 0.00123 -0.00325
Cr8 -0.01540 -0.00588 0.00002
Cu1 -0.00117 0.00321 0.00221

O20 moved by -0.01500 -0.00001 -0.00003
Li1 -0.00725 0.00603 0.00564
Li2 -0.00212 -0.00004 -0.00067
Li3 0.00365 0.00146 -0.00121
Li4 0.00058 -0.00079 -0.00022
Li5 -0.00113 -0.00243 0.00226
Li6 -0.01622 -0.00155 -0.00596
O1 -0.00495 -0.03309 -0.01982
O2 -0.00357 0.00274 -0.00446
O3 -0.00091 -0.00134 -0.00070
O4 0.00193 -0.01072 0.01004
O5 0.01269 0.00841 0.00068
O6 -0.00209 -0.00269 -0.00487
O7 -0.00112 0.00052 0.00181
O8 0.00488 -0.00287 -0.00649
O9 0.00352 -0.00287 -0.00161
O10 -0.03458 -0.01307 -0.01924
O11 -0.00252 -0.01568 0.01361
O12 0.00117 0.00098 0.00102
O13 0.00436 -0.00482 0.00440
O14 -0.00156 0.00890 0.00536
O15 0.00019 -0.00530 -0.00472
O16 -0.01121 0.01795 -0.01282
O17 -0.00773 0.00111 -0.00145
O18 -0.00277 -0.00324 0.00171
O19 -0.00465 0.00340 0.00085
O20 0.18624 0.15954 0.15099
O21 0.02822 0.01604 -0.01114
O22 0.00568 -0.00305 -0.00315
O23 0.00430 0.00992 0.00872
O24 0.00340 -0.00217 -0.00001
O25 0.00089 -0.00646 0.00550
O26 -0.01103 0.00310 0.00824
O27 0.00526 -0.00480 0.00547
O28 0.00023 0.00325 0.00332
Na1 0.00101 0.00263 0.00358
Cr1 0.00015 0.00293 0.00443
Cr2 -0.00038 0.00470 -0.00035
Cr3 0.00003 0.00489 -0.00187
Cr4 -0.00526 0.00518 -0.00683
Cr5 -0.00302 0.01093 0.02441
Cr6 -0.16199 -0.16363 -0.13510
Cr7 -0.00194 0.00501 -0.01043
Cr8 0.01785 0.00213 -0.01166
Cu1 0.00176 -0.00115 0.00272

O20 moved by -0.00011 0.01500 0.00000
Li1 0.00205 -0.00231 -0.00221
Li2 -0.00165 -0.00192 -0.00162
Li3 -0.00080 -0.00524 0.00230
Li4 0.00032 0.00066 -0.00166
Li5 0.00053 0.00435 -0.00222
Li6 -0.00540 0.00198 -0.00232
O1 -0.00486 -0.03193 -0.01881
O2 -0.00242 0.00178 -0.00201
O3 -0.00197 -0.00017 0.00075
O4 0.01837 0.04317 0.00222
O5 0.00973 0.00783 0.00010
O6 0.00103 0.00051 -0.00353
O7 -0.00033 -0.00036 0.00020
O8 0.00135 -0.00216 0.00189
O9 0.01431 0.02235 0.02257
O10 0.02856 -0.02084 0.00147
O11 -0.00179 -0.01983 0.01125
O12 -0.00072 0.01219 -0.00611
O13 0.00079 0.00277 0.00166
O14 -0.00060 0.01032 0.00634
O15 0.00025 -0.00407 -0.00287
O16 -0.01071 0.01626 -0.01123
O17 -0.00670 -0.00328 0.00598
O18 0.00483 0.00823 -0.00457
O19 0.00029 0.00315 0.00233
O20 -0.15613 -0.31581 -0.23415
O21 -0.02073 -0.00504 0.02713
O22 0.00588 -0.00309 -0.00318
O23 0.00498 0.00743 0.00539
O24 0.00340 0.00015 -0.00018
O25 0.00006 -0.00454 0.00285
O26 -0.00067 -0.00205 -0.00211
O27 0.00414 -0.00677 0.00692
O28 -0.00232 0.00691 -0.00100
Na1 0.00154 -0.00197 -0.00166
Cr1 -0.00252 0.00231 -0.00011
Cr2 -0.00354 -0.00567 0.00490
Cr3 -0.00486 -0.00804 -0.01186
Cr4 -0.00185 -0.01101 0.00187
Cr5 0.00066 0.01334 0.01745
Cr6 0.13880 0.28505 0.20004
Cr7 0.00069 0.00955 -0.00775
Cr8 -0.01221 -0.00644 -0.00775
Cu1 0.00019 0.00227 0.00333

O20 moved by 0.00011 -0.01500 0.00000
Li1 -0.00346 0.00345 0.00587
Li2 -0.00284 0.00089 -0.00007
Li3 0.00455 0.00357 -0.00273
Li4 -0.00007 -0.00152 0.00048
Li5 -0.00058 -0.00428 0.00334
Li6 0.00620 -0.00250 0.00106
O1 -0.00512 -0.03246 -0.01951
O2 -0.00402 0.00296 -0.00549
O3 0.00024 -0.00219 -0.00273
O4 -0.01595 -0.02973 -0.00609
O5 0.00763 0.00856 -0.00024
O6 -0.00277 -0.00318 -0.00447
O7 -0.00059 0.00058 0.00144
O8 0.00589 -0.00300 -0.00889
O9 -0.00310 -0.00970 -0.00986
O10 -0.03564 0.01470 -0.00330
O11 0.00413 -0.00792 0.00214
O12 0.00115 -0.00978 0.00835
O13 0.00633 -0.00794 0.00647
O14 -0.00075 0.00766 0.00435
O15 0.00038 -0.00571 -0.00536
O16 -0.01118 0.01736 -0.01241
O17 -0.00630 -0.00126 0.00594
O18 -0.00234 -0.00139 0.00128
O19 -0.00477 0.00351 0.00072
O20 0.16064 0.31914 0.24031
O21 0.01574 0.00379 -0.03122
O22 0.00661 -0.00332 -0.00525
O23 0.00494 0.01146 0.01040
O24 -0.00073 -0.00334 -0.00089
O25 0.00109 -0.00749 0.00666
O26 -0.00060 0.00190 0.00268
O27 0.00470 -0.00312 0.00453
O28 0.00008 0.00110 0.00556
Na1 0.00111 0.00422 0.00495
Cr1 -0.00045 0.00279 0.00697
Cr2 0.00121 0.00391 0.00051
Cr3 0.00093 0.00894 0.00049
Cr4 -0.00202 0.01181 -0.01329
Cr5 0.00152 0.01162 0.02036
Cr6 -0.14646 -0.30330 -0.20479
Cr7 -0.00061 -0.00335 -0.00589
Cr8 0.01482 0.00281 -0.00396
Cu1 0.00041 -0.00025 0.00159

O20 moved by -0.00030 -0.00604 0.01373
Li1 0.00081 -0.00339 0.00293
Li2 -0.00258 -0.00111 -0.00212
Li3 0.00015 -0.00219 0.00170
Li4 0.00000 0.00022 -0.00193
Li5 0.00092 0.00129 -0.00219
Li6 0.00188 -0.00155 0.00254
O1 -0.00505 -0.03119 -0.01820
O2 -0.00284 0.00209 -0.00269
O3 -0.00103 -0.00077 -0.00096
O4 -0.00944 0.01060 -0.04065
O5 0.00864 0.00805 0.00032
O6 -0.00039 -0.00067 -0.00375
O7 -0.00032 0.00011 0.00081
O8 0.00248 -0.00248 -0.00113
O9 0.00977 0.01636 0.01280
O10 0.01745 -0.00122 0.00473
O11 -0.00557 -0.01830 0.01497
O12 0.00141 0.00084 -0.00011
O13 0.00418 -0.00249 0.00485
O14 -0.00023 0.00926 0.00591
O15 0.00037 -0.00479 -0.00349
O16 -0.01061 0.01523 -0.01031
O17 -0.00443 -0.00498 0.01215
O18 0.00107 0.00384 -0.00238
O19 -0.00066 0.00330 0.00196
O20 -0.07409 -0.08856 -0.17614
O21 0.00410 0.01553 0.01681
O22 0.00554 -0.00294 -0.00163
O23 0.00461 0.00736 0.00554
O24 -0.00168 -0.00140 -0.00115
O25 0.00039 -0.00559 0.00373
O26 0.00209 -0.00071 -0.00345
O27 0.00445 -0.00541 0.00650
O28 -0.00101 -0.00245 0.00464
Na1 0.00177 0.00024 -0.00040
Cr1 -0.00241 0.00233 0.00207
Cr2 0.00008 -0.00205 0.00334
Cr3 -0.00335 -0.00311 -0.00845
Cr4 -0.00192 0.00335 -0.00303
Cr5 0.00225 0.01413 0.01272
Cr6 0.05834 0.06474 0.17574
Cr7 0.00238 0.00998 -0.01074
Cr8 -0.00749 -0.00390 -0.00477
Cu1 -0.00007 0.00242 0.00289

O20 moved by 0.00030 0.00604 -0.01373
Li1 -0.00180 0.00398 0.00026
Li2 -0.00193 0.00006 0.00039
Li3 0.00357 0.00050 -0.00206
Li4 0.00024 -0.00105 0.00072
Li5 -0.00094 -0.00116 0.00324
Li6 -0.00117 0.00103 -0.00388
O1 -0.00493 -0.03316 -0.02009
O2 -0.00360 0.00264 -0.00479
O3 -0.00070 -0.00160 -0.00104
O4 0.01264 0.00372 0.03728
O5 0.00871 0.00833 -0.00044
O6 -0.00133 -0.00199 -0.00424
O7 -0.00060 0.00011 0.00084
O8 0.00474 -0.00268 -0.00582
O9 0.00141 -0.00365 -0.00023
O10 -0.02405 -0.00538 -0.00665
O11 0.00769 -0.00950 -0.00135
O12 -0.00091 0.00141 0.00243
O13 0.00293 -0.00266 0.00332
O14 -0.00112 0.00874 0.00480
O15 0.00026 -0.00500 -0.00473
O16 -0.01125 0.01833 -0.01328
O17 -0.00849 0.00036 -0.00003
O18 0.00141 0.00301 -0.00091
O19 -0.00379 0.00337 0.00110
O20 0.06870 0.08467 0.16779
O21 -0.00986 -0.01759 -0.02078
O22 0.00694 -0.00346 -0.00672
O23 0.00529 0.01148 0.01020
O24 0.00427 -0.00179 0.00006
O25 0.00076 -0.00647 0.00580
O26 -0.00325 0.00056 0.00389
O27 0.00434 -0.00449 0.00496
O28 -0.00121 0.01058 -0.00013
Na1 0.00089 0.00194 0.00362
Cr1 -0.00058 0.00278 0.00477
Cr2 -0.00237 0.00027 0.00207
Cr3 -0.00061 0.00400 -0.00299
Cr4 -0.00190 -0.00256 -0.00852
Cr5 -0.00005 0.01088 0.02490
Cr6 -0.05670 -0.07465 -0.16587
Cr7 -0.00221 -0.00365 -0.00303
Cr8 0.00986 0.00010 -0.00690
Cu1 0.00067 -0.00038 0.00205

O21 moved by 0.01500 0.00001 0.00003
Li1 -0.00139 0.00256 0.00320
Li2 -0.00252 -0.00034 -0.00092
Li3 0.00001 -0.00348 0.00130
Li4 -0.00024 -0.00071 -0.00056
Li5 0.00038 -0.00446 0.00462
Li6 0.00322 -0.00045 0.00003
O1 -0.00482 -0.03405 -0.02049
O2 -0.00377 0.00262 -0.00377
O3 -0.00047 -0.00098 -0.00200
O4 0.00082 0.03104 -0.01100
O5 0.00687 0.00818 -0.00103
O6 0.00009 -0.00104 -0.00378
O7 -0.00038 -0.00004 0.00107
O8 0.00619 -0.00306 -0.01329
O9 0.00408 0.00362 0.00419
O10 0.03965 -0.00753 -0.00573
O11 0.00180 -0.01307 0.00543
O12 -0.00096 0.00110 0.00407
O13 0.00259 -0.00193 0.00468
O14 0.00250 0.01041 0.00626
O15 0.00019 -0.00477 -0.00420
O16 -0.01098 0.01817 -0.01299
O17 -0.00626 -0.00186 0.00451
O18 0.00110 0.00248 -0.00111
O19 -0.00116 0.00328 0.00163
O20 -0.03350 -0.02111 -0.00481
O21 -0.23753 0.02021 0.25710
O22 0.00665 -0.00340 -0.00519
O23 0.00569 0.00896 0.00679
O24 0.00157 -0.00312 0.00040
O25 0.00060 -0.00513 0.00423
O26 0.00639 0.00129 0.00289
O27 0.02064 -0.00457 0.00992
O28 -0.00335 0.00736 0.00440
Na1 0.00152 0.00385 0.00418
Cr1 -0.00211 0.00220 0.00446
Cr2 -0.00285 0.00020 0.00132
Cr3 -0.00394 0.00231 0.00024
Cr4 0.00158 -0.00137 -0.01031
Cr5 0.00239 0.01284 0.02189
Cr6 0.22906 -0.02489 -0.23904
Cr7 0.00012 0.00288 -0.00366
Cr8 -0.02926 -0.00627 -0.01645
Cu1 -0.00022 0.00207 0.00149

O21 moved by -0.01500 -0.00001 -0.00003
Li1 0.00037 -0.00196 0.00001
Li2 -0.00201 -0.00069 -0.00079
Li3 0.00371 0.00177 -0.00169
Li4 0.00047 -0.00013 -0.00062
Li5 -0.00031 0.00476 -0.00369
Li6 -0.00246 -0.00011 -0.00131
O1 -0.00516 -0.03030 -0.01781
O2 -0.00263 0.00211 -0.00370
O3 -0.00125 -0.00139 0.00000
O4 0.00242 -0.01673 0.00745
O5 0.01047 0.00820 0.00091
O6 -0.00181 -0.00163 -0.00421
O7 -0.00054 0.00025 0.00057
O8 0.00100 -0.00210 0.00637
O9 0.00709 0.00903 0.00840
O10 -0.04699 0.00123 0.00415
O11 0.00045 -0.01472 0.00810
O12 0.00149 0.00115 -0.00178
O13 0.00453 -0.00318 0.00346
O14 -0.00377 0.00752 0.00441
O15 0.00047 -0.00501 -0.00402
O16 -0.01089 0.01541 -0.01063
O17 -0.00674 -0.00272 0.00752
O18 0.00138 0.00440 -0.00219
O19 -0.00327 0.00339 0.00144
O20 0.02815 0.01571 -0.00263
O21 0.23562 -0.02359 -0.27358
O22 0.00584 -0.00301 -0.00319
O23 0.00423 0.00989 0.00897
O24 0.00097 -0.00008 -0.00150
O25 0.00055 -0.00693 0.00531
O26 -0.00747 -0.00144 -0.00228
O27 -0.01155 -0.00516 0.00152
O28 0.00112 0.00055 0.00019
Na1 0.00116 -0.00150 -0.00081
Cr1 -0.00092 0.00291 0.00236
Cr2 0.00057 -0.00201 0.00410
Cr3 -0.00002 -0.00142 -0.01169
Cr4 -0.00539 0.00214 -0.00111
Cr5 -0.00019 0.01215 0.01578
Cr6 -0.23119 0.01728 0.26012
Cr7 0.00004 0.00343 -0.01010
Cr8 0.03162 0.00257 0.00476
Cu1 0.00081 -0.00003 0.00342

O21 moved by -0.00011 0.01500 0.00000
Li1 -0.00057 0.00027 0.00136
Li2 -0.00236 -0.00102 -0.00089
Li3 0.00237 -0.00061 -0.00077
Li4 0.00020 -0.00043 -0.00037
Li5 0.00208 0.00803 -0.00289
Li6 0.00032 -0.00010 -0.00069
O1 -0.00531 -0.03050 -0.01799
O2 -0.00159 0.00138 -0.00189
O3 -0.00117 -0.00126 -0.00038
O4 0.02093 -0.01650 -0.02418
O5 0.00902 0.00827 0.00002
O6 -0.00109 -0.00141 -0.00413
O7 -0.00058 0.00029 0.00093
O8 0.00372 -0.00362 -0.00343
O9 0.00571 0.00636 0.00639
O10 -0.01141 -0.00580 0.00302
O11 0.00088 -0.01409 0.00723
O12 -0.00045 0.00001 0.00245
O13 0.00209 0.00244 0.00078
O14 -0.00114 0.00730 0.00417
O15 0.00027 -0.00568 -0.00470
O16 -0.01092 0.01759 -0.01262
O17 -0.00652 -0.00233 0.00623
O18 0.00120 0.00365 -0.00170
O19 -0.00175 0.00333 0.00170
O20 -0.01953 -0.00746 0.01222
O21 0.01981 -0.10710 -0.06534
O22 0.00616 -0.00316 -0.00406
O23 0.00496 0.00938 0.00788
O24 0.00268 -0.00013 -0.00069
O25 0.00059 -0.00611 0.00492
O26 -0.00337 -0.00066 0.00044
O27 0.00803 -0.00594 0.00617
O28 -0.00250 0.02044 0.00481
Na1 -0.00011 0.02299 0.02273
Cr1 -0.00223 0.00445 0.00244
Cr2 -0.00057 -0.00153 0.00284
Cr3 -0.00204 0.00058 -0.00649
Cr4 0.00034 -0.00849 -0.00759
Cr5 0.00100 0.01083 0.01844
Cr6 -0.02344 0.08885 0.05296
Cr7 0.00009 0.00346 -0.00723
Cr8 0.00566 0.00319 -0.00481
Cu1 0.00051 0.00086 0.00272

O21 moved by 0.00011 -0.01500 0.00000
Li1 -0.00047 0.00038 0.00187
Li2 -0.00213 -0.00001 -0.00082
Li3 0.00134 -0.00113 0.00040
Li4 0.00005 -0.00040 -0.00083
Li5 -0.00182 -0.00755 0.00351
Li6 0.00049 -0.00043 -0.00054
O1 -0.00466 -0.03389 -0.02033
O2 -0.00487 0.00337 -0.00562
O3 -0.00055 -0.00111 -0.00163
O4 -0.01796 0.03106 0.02109
O5 0.00831 0.00812 -0.00015
O6 -0.00062 -0.00125 -0.00386
O7 -0.00034 -0.00008 0.00071
O8 0.00354 -0.00155 -0.00358
O9 0.00544 0.00624 0.00616
O10 0.00504 -0.00079 -0.00480
O11 0.00137 -0.01370 0.00628
O12 0.00093 0.00221 -0.00006
O13 0.00502 -0.00767 0.00740
O14 -0.00020 0.01073 0.00656
O15 0.00036 -0.00410 -0.00352
O16 -0.01095 0.01601 -0.01100
O17 -0.00647 -0.00224 0.00576
O18 0.00127 0.00318 -0.00157
O19 -0.00272 0.00333 0.00135
O20 0.01336 0.00135 -0.01926
O21 -0.02781 0.10725 0.06621
O22 0.00632 -0.00324 -0.00434
O23 0.00496 0.00948 0.00788
O24 -0.00001 -0.00309 -0.00037
O25 0.00056 -0.00595 0.00461
O26 0.00224 0.00051 0.00001
O27 0.00087 -0.00399 0.00532
O28 0.00025 -0.01203 -0.00021
Na1 0.00286 -0.02174 -0.02088
Cr1 -0.00074 0.00064 0.00443
Cr2 -0.00178 -0.00022 0.00255
Cr3 -0.00192 0.00034 -0.00489
Cr4 -0.00418 0.00924 -0.00401
Cr5 0.00120 0.01417 0.01929
Cr6 0.02767 -0.09843 -0.04791
Cr7 0.00006 0.00283 -0.00648
Cr8 -0.00342 -0.00704 -0.00695
Cu1 0.00008 0.00117 0.00221

O21 moved by -0.00030 -0.00604 0.01373
Li1 0.00100 -0.00477 -0.00152
Li2 -0.00317 -0.00121 -0.00061
Li3 0.00449 0.00440 -0.00277
Li4 -0.00020 0.00006 -0.00008
Li5 0.00548 0.00463 -0.00096
Li6 -0.00428 -0.00165 -0.00351
O1 -0.00548 -0.02936 -0.01728
O2 0.00072 0.00142 0.00016
O3 -0.00190 -0.00172 0.00173
O4 -0.01743 -0.01741 0.02678
O5 0.01155 0.00787 0.00162
O6 -0.00219 -0.00210 -0.00400
O7 -0.00025 0.00024 0.00043
O8 -0.00464 -0.00091 0.01738
O9 0.00843 0.01143 0.00991
O10 -0.03918 0.00258 -0.02700
O11 -0.00033 -0.01534 0.00952
O12 0.00291 0.00183 -0.00470
O13 0.00447 -0.00187 0.00285
O14 -0.00237 0.00649 0.00309
O15 0.00145 -0.00520 -0.00402
O16 -0.01096 0.01424 -0.00976
O17 -0.00701 -0.00315 0.00890
O18 0.00152 0.00513 -0.00228
O19 -0.00170 0.00376 0.00181
O20 0.01290 0.02639 0.02098
O21 0.24472 -0.01940 -0.41927
O22 0.00551 -0.00285 -0.00184
O23 0.00371 0.01022 0.01040
O24 -0.00217 -0.00210 -0.00211
O25 0.00068 -0.00810 0.00616
O26 0.00135 0.00094 -0.00239
O27 -0.00793 -0.00219 -0.00045
O28 0.00070 -0.01115 -0.00300
Na1 0.00117 0.00605 0.00699
Cr1 -0.00396 0.00458 -0.00172
Cr2 0.00093 -0.00203 0.00445
Cr3 0.00076 -0.00257 -0.01729
Cr4 -0.00419 0.00729 0.00537
Cr5 -0.00054 0.01257 0.01339
Cr6 -0.21721 -0.00183 0.37838
Cr7 -0.00029 0.00379 -0.01332
Cr8 0.02237 0.00073 0.00737
Cu1 0.00051 0.00029 0.00223

O21 moved by 0.00030 0.00604 -0.01373
Li1 -0.00200 0.00532 0.00471
Li2 -0.00134 0.00016 -0.00112
Li3 -0.00073 -0.00603 0.00238
Li4 0.00045 -0.00090 -0.00112
Li5 -0.00501 -0.00360 0.00131
Li6 0.00500 0.00110 0.00226
O1 -0.00450 -0.03498 -0.02100
O2 -0.00714 0.00328 -0.00760
O3 0.00017 -0.00065 -0.00372
O4 0.01985 0.03130 -0.02940
O5 0.00583 0.00852 -0.00173
O6 0.00045 -0.00057 -0.00401
O7 -0.00067 -0.00002 0.00121
O8 0.01195 -0.00427 -0.02455
O9 0.00275 0.00122 0.00268
O10 0.03199 -0.00902 0.02444
O11 0.00256 -0.01248 0.00404
O12 -0.00236 0.00042 0.00696
O13 0.00263 -0.00318 0.00526
O14 0.00099 0.01147 0.00759
O15 -0.00082 -0.00459 -0.00421
O16 -0.01092 0.01937 -0.01387
O17 -0.00598 -0.00143 0.00311
O18 0.00096 0.00175 -0.00102
O19 -0.00275 0.00290 0.00125
O20 -0.01846 -0.03153 -0.02790
O21 -0.23448 0.01236 0.39817
O22 0.00696 -0.00355 -0.00652
O23 0.00619 0.00866 0.00540
O24 0.00474 -0.00104 0.00101
O25 0.00047 -0.00393 0.00336
O26 -0.00260 -0.00115 0.00291
O27 0.01662 -0.00771 0.01192
O28 -0.00292 0.01916 0.00765
Na1 0.00152 -0.00422 -0.00395
Cr1 0.00097 0.00057 0.00854
Cr2 -0.00319 0.00022 0.00099
Cr3 -0.00472 0.00346 0.00588
Cr4 0.00033 -0.00658 -0.01674
Cr5 0.00272 0.01238 0.02429
Cr6 0.20352 -0.00206 -0.35197
Cr7 0.00045 0.00250 -0.00050
Cr8 -0.01959 -0.00437 -0.01909
Cu1 0.00009 0.00177 0.00272

O22 moved by 0.01500 0.00001 0.00003
Li1 -0.00202 -0.00156 0.00272
Li2 0.00138 0.00468 0.00599
Li3 0.00130 0.00077 0.00107
Li4 0.00106 -0.00440 0.00283
Li5 -0.00035 -0.00028 0.00057
Li6 -0.00001 -0.00041 -0.00088
O1 0.00007 -0.02923 -0.01710
O2 -0.00424 0.00269 -0.00248
O3 -0.00168 -0.00116 0.00133
O4 0.00206 0.00777 -0.00264
O5 0.04519 0.00353 -0.00905
O6 -0.00237 -0.00297 -0.00533
O7 0.00346 -0.00007 -0.01296
O8 0.00361 -0.00256 -0.00308
O9 0.00618 0.00628 0.00624
O10 -0.00475 -0.00329 -0.00177
O11 -0.00302 0.00624 -0.00042
O12 0.00063 0.00124 0.00038
O13 0.00318 -0.00197 0.00480
O14 -0.00041 0.00674 0.00386
O15 -0.00117 -0.00238 -0.00230
O16 0.00324 0.01702 -0.00781
O17 -0.00125 -0.00026 0.00829
O18 0.00139 0.00462 -0.00199
O19 -0.00123 0.00266 0.00230
O20 -0.00240 -0.00326 -0.00455
O21 -0.00235 -0.00084 -0.00267
O22 -0.19829 0.02578 0.23910
O23 -0.02057 -0.00834 0.01070
O24 0.00226 -0.00164 -0.00036
O25 0.00073 -0.00650 0.00504
O26 -0.00030 -0.00041 -0.00022
O27 0.00435 -0.00350 0.00473
O28 -0.00121 0.00402 0.00218
Na1 0.00092 0.00116 0.00140
Cr1 -0.00003 0.00198 -0.00093
Cr2 -0.00386 0.00023 0.00907
Cr3 -0.00358 0.00164 -0.00690
Cr4 -0.00228 0.00022 -0.00473
Cr5 -0.02798 0.00903 0.00837
Cr6 0.00101 -0.00456 0.00677
Cr7 0.20014 -0.02780 -0.23749
Cr8 0.00200 -0.00120 -0.00332
Cu1 0.00118 0.00030 0.00125

O22 moved by -0.01500 -0.00001 -0.00003
Li1 0.00100 0.00217 0.00050
Li2 -0.00595 -0.00577 -0.00775
Li3 0.00242 -0.00247 -0.00145
Li4 -0.00093 0.00334 -0.00388
Li5 0.00033 0.00039 0.00051
Li6 0.00078 -0.00015 -0.00036
O1 -0.01019 -0.03507 -0.02118
O2 -0.00219 0.00196 -0.00497
O3 -0.00005 -0.00122 -0.00331
O4 0.00108 0.00680 -0.00086
O5 -0.02725 0.01265 0.00852
O6 0.00064 0.00030 -0.00266
O7 -0.00431 0.00028 0.01454
O8 0.00363 -0.00260 -0.00390
O9 0.00499 0.00637 0.00633
O10 -0.00194 -0.00320 -0.00019
O11 0.00515 -0.03384 0.01402
O12 -0.00009 0.00101 0.00192
O13 0.00391 -0.00317 0.00335
O14 -0.00093 0.01125 0.00684
O15 0.00183 -0.00732 -0.00590
O16 -0.02538 0.01641 -0.01580
O17 -0.01178 -0.00432 0.00356
O18 0.00108 0.00224 -0.00130
O19 -0.00318 0.00401 0.00077
O20 -0.00353 -0.00255 -0.00274
O21 -0.00316 -0.00069 -0.00105
O22 0.20907 -0.03015 -0.23749
O23 0.03003 0.02683 0.00516
O24 0.00030 -0.00156 -0.00074
O25 0.00040 -0.00557 0.00450
O26 -0.00083 0.00026 0.00064
O27 0.00447 -0.00640 0.00673
O28 -0.00103 0.00403 0.00244
Na1 0.00176 0.00105 0.00184
Cr1 -0.00301 0.00314 0.00770
Cr2 0.00155 -0.00203 -0.00363
Cr3 -0.00039 -0.00073 -0.00452
Cr4 -0.00151 0.00052 -0.00672
Cr5 0.03029 0.01590 0.02938
Cr6 0.00089 -0.00410 0.00182
Cr7 -0.19790 0.03282 0.21391
Cr8 0.00042 -0.00256 -0.00833
Cu1 -0.00053 0.00174 0.00375

O22 moved by -0.00011 0.01500 0.00000
Li1 0.00025 0.00125 0.00100
Li2 -0.00269 0.00891 0.00547
Li3 0.00199 -0.00146 -0.00063
Li4 0.00258 0.00872 -0.00387
Li5 0.00005 0.00000 0.00083
Li6 0.00047 -0.00008 -0.00065
O1 -0.00638 -0.03493 -0.02082
O2 -0.00344 0.01425 -0.00840
O3 -0.00100 -0.00207 -0.00095
O4 0.00121 0.00706 -0.00114
O5 -0.00322 0.00640 0.00200
O6 -0.00045 -0.00122 -0.00384
O7 -0.00059 -0.00147 0.00165
O8 0.00350 -0.00235 -0.00334
O9 0.00528 0.00607 0.00612
O10 -0.00274 -0.00314 -0.00067
O11 0.01947 -0.03887 -0.01276
O12 -0.00016 0.00096 0.00196
O13 0.00607 -0.00375 0.00730
O14 -0.00113 0.01128 0.00688
O15 -0.00074 0.00892 -0.00066
O16 -0.00710 0.01596 -0.01089
O17 -0.00841 -0.00295 0.00666
O18 0.00120 0.00308 -0.00139
O19 -0.00269 0.00339 0.00143
O20 -0.00312 -0.00279 -0.00331
O21 -0.00296 -0.00073 -0.00145
O22 0.03685 -0.10658 -0.07529
O23 -0.01021 0.00817 0.02487
O24 0.00173 -0.00153 -0.00046
O25 0.00036 -0.00598 0.00480
O26 -0.00064 -0.00026 0.00078
O27 0.00434 -0.00404 0.00497
O28 -0.00103 0.00284 0.00148
Na1 0.00098 0.00056 0.00146
Cr1 0.00200 -0.00747 0.00369
Cr2 -0.00106 -0.00075 0.00164
Cr3 -0.00094 -0.00008 -0.00553
Cr4 -0.00305 0.00275 -0.00691
Cr5 0.00676 0.01930 0.01986
Cr6 0.00102 -0.00405 0.00332
Cr7 -0.03329 0.09956 0.05975
Cr8 0.00118 -0.00400 -0.00675
Cu1 -0.00030 0.00109 0.00178

O22 moved by 0.00011 -0.01500 0.00000
Li1 -0.00127 -0.00062 0.00221
Li2 -0.00186 -0.00945 -0.00643
Li3 0.00175 -0.00027 0.00023
Li4 -0.00272 -0.01008 0.00322
Li5 -0.00009 0.00010 0.00027
Li6 0.00030 -0.00046 -0.00061
O1 -0.00363 -0.02948 -0.01751
O2 -0.00293 -0.00929 0.00088
O3 -0.00068 -0.00028 -0.00113
O4 0.00193 0.00750 -0.00236
O5 0.02023 0.01006 -0.00228
O6 -0.00126 -0.00144 -0.00415
O7 -0.00035 0.00170 0.00002
O8 0.00374 -0.00282 -0.00364
O9 0.00589 0.00656 0.00646
O10 -0.00395 -0.00335 -0.00128
O11 -0.01716 0.01116 0.02589
O12 0.00069 0.00128 0.00036
O13 0.00108 -0.00144 0.00091
O14 -0.00024 0.00677 0.00387
O15 0.00138 -0.01894 -0.00756
O16 -0.01485 0.01766 -0.01274
O17 -0.00455 -0.00165 0.00533
O18 0.00128 0.00377 -0.00191
O19 -0.00190 0.00327 0.00160
O20 -0.00280 -0.00303 -0.00398
O21 -0.00256 -0.00081 -0.00226
O22 -0.02242 0.09856 0.06341
O23 0.02031 0.01090 -0.00951
O24 0.00090 -0.00166 -0.00062
O25 0.00078 -0.00607 0.00473
O26 -0.00050 0.00011 -0.00033
O27 0.00447 -0.00587 0.00652
O28 -0.00118 0.00520 0.00313
Na1 0.00167 0.00165 0.00178
Cr1 -0.00493 0.01259 0.00327
Cr2 -0.00124 -0.00105 0.00373
Cr3 -0.00294 0.00095 -0.00586
Cr4 -0.00083 -0.00199 -0.00460
Cr5 -0.00441 0.00576 0.01791
Cr6 0.00088 -0.00460 0.00524
Cr7 0.03178 -0.09207 -0.07039
Cr8 0.00125 0.00022 -0.00497
Cu1 0.00092 0.00096 0.00318

O22 moved by -0.00030 -0.00604 0.01373
Li1 0.00182 0.00470 -0.00038
Li2 -0.00129 -0.00634 -0.00369
Li3 0.00302 -0.00496 -0.00284
Li4 0.00488 0.00220 -0.00062
Li5 -0.00051 0.00076 0.00106
Li6 0.00043 0.00054 -0.00148
O1 -0.00752 -0.03498 -0.02157
O2 -0.00293 0.00421 -0.00588
O3 0.00142 -0.00051 -0.00628
O4 0.00047 0.00653 0.00023
O5 -0.01995 0.01218 -0.01979
O6 0.00218 0.00106 -0.00251
O7 -0.01268 0.00145 0.02863
O8 0.00409 -0.00265 -0.00418
O9 0.00485 0.00585 0.00643
O10 -0.00118 -0.00358 0.00046
O11 -0.01445 -0.03336 0.03551
O12 -0.00103 0.00066 0.00389
O13 0.01055 -0.00378 0.01228
O14 -0.00157 0.01272 0.00764
O15 0.00122 -0.01752 -0.00921
O16 -0.02153 0.02008 -0.01753
O17 -0.00373 -0.00268 0.00334
O18 0.00108 0.00063 -0.00087
O19 -0.00724 0.00298 -0.00036
O20 -0.00385 -0.00202 -0.00085
O21 -0.00360 -0.00067 0.00035
O22 0.21101 -0.02131 -0.39674
O23 0.02036 0.03711 0.02350
O24 0.00394 -0.00095 -0.00010
O25 0.00031 -0.00529 0.00472
O26 -0.00124 0.00070 0.00126
O27 0.00450 -0.00768 0.00757
O28 -0.00015 0.00339 0.00196
Na1 0.00047 0.00018 0.00190
Cr1 -0.00119 0.00742 0.01462
Cr2 0.00193 -0.00168 -0.00944
Cr3 0.00057 -0.00111 -0.00395
Cr4 -0.00699 0.00323 -0.01201
Cr5 0.01787 0.01291 0.03030
Cr6 0.00062 -0.00409 -0.00148
Cr7 -0.18366 0.01451 0.34351
Cr8 0.00049 -0.00230 -0.01061
Cu1 -0.00182 0.00145 0.00321

O22 moved by 0.00030 0.00604 -0.01373
Li1 -0.00288 -0.00416 0.00359
Li2 -0.00323 0.00563 0.00234
Li3 0.00069 0.00331 0.00247
Li4 -0.00520 -0.00404 0.00014
Li5 0.00048 -0.00065 0.00005
Li6 0.00033 -0.00109 0.00020
O1 -0.00241 -0.02933 -0.01671
O2 -0.00350 0.00029 -0.00152
O3 -0.00318 -0.00186 0.00436
O4 0.00269 0.00805 -0.00375
O5 0.03777 0.00416 0.02021
O6 -0.00388 -0.00371 -0.00548
O7 0.01165 -0.00122 -0.02675
O8 0.00314 -0.00251 -0.00280
O9 0.00633 0.00680 0.00616
O10 -0.00556 -0.00291 -0.00244
O11 0.01737 0.00612 -0.02307
O12 0.00156 0.00158 -0.00158
O13 -0.00344 -0.00133 -0.00417
O14 0.00022 0.00525 0.00303
O15 -0.00057 0.00775 0.00094
O16 -0.00022 0.01353 -0.00608
O17 -0.00917 -0.00189 0.00864
O18 0.00139 0.00621 -0.00242
O19 0.00285 0.00366 0.00344
O20 -0.00204 -0.00382 -0.00649
O21 -0.00190 -0.00088 -0.00411
O22 -0.21250 0.02137 0.40595
O23 -0.01095 -0.01894 -0.00807
O24 -0.00135 -0.00224 -0.00100
O25 0.00081 -0.00679 0.00483
O26 0.00010 -0.00085 -0.00083
O27 0.00432 -0.00223 0.00391
O28 -0.00207 0.00466 0.00265
Na1 0.00220 0.00204 0.00137
Cr1 -0.00185 -0.00220 -0.00793
Cr2 -0.00426 -0.00010 0.01486
Cr3 -0.00460 0.00203 -0.00751
Cr4 0.00316 -0.00251 0.00056
Cr5 -0.01604 0.01198 0.00741
Cr6 0.00129 -0.00456 0.01015
Cr7 0.19788 -0.01374 -0.37531
Cr8 0.00195 -0.00142 -0.00104
Cu1 0.00254 0.00058 0.00180

O23 moved by 0.01500 0.00001 0.00003
Li1 -0.00200 -0.00157 0.00225
Li2 -0.00210 -0.00173 -0.00286
Li3 0.00707 -0.00378 -0.00283
Li4 0.00129 0.00162 -0.00150
Li5 -0.00042 -0.00001 0.00042
Li6 -0.00027 -0.00065 -0.00048
O1 -0.00450 -0.03219 -0.01974
O2 -0.00357 0.00445 -0.00395
O3 -0.00182 -0.00206 -0.00043
O4 0.00422 0.00928 -0.00748
O5 0.03573 0.01931 0.01461
O6 -0.00135 0.01055 0.00701
O7 -0.00167 0.00023 0.00414
O8 0.00413 -0.00292 -0.00394
O9 0.00610 0.00741 0.00707
O10 -0.00687 -0.00334 -0.00216
O11 -0.00182 -0.00159 -0.00409
O12 0.00046 0.00130 0.00037
O13 0.00405 -0.00314 0.00496
O14 -0.00058 0.00897 0.00554
O15 -0.00111 -0.00431 -0.00498
O16 -0.01281 0.01767 -0.01178
O17 0.01191 -0.00956 -0.00513
O18 0.00125 0.00471 -0.00288
O19 -0.00406 0.00378 0.00087
O20 -0.00229 -0.00290 -0.00402
O21 -0.00202 -0.00077 -0.00319
O22 -0.01925 -0.01878 0.00581
O23 -0.17186 -0.13793 -0.11533
O24 0.00451 -0.00190 0.00023
O25 0.00697 -0.00052 0.00343
O26 0.00235 -0.00261 0.00824
O27 0.00448 -0.00561 0.00626
O28 -0.00103 0.00460 0.00277
Na1 0.00117 0.00098 0.00150
Cr1 0.00143 -0.00185 0.00457
Cr2 -0.00293 -0.00382 -0.00017
Cr3 -0.00173 -0.00335 -0.00358
Cr4 -0.00382 -0.00007 -0.00619
Cr5 -0.01277 0.00842 0.02728
Cr6 0.00181 -0.00703 0.00782
Cr7 0.14846 0.15083 0.09722
Cr8 0.00477 -0.00026 -0.00801
Cu1 0.01046 0.00015 0.00233

O23 moved by -0.01500 -0.00001 -0.00003
Li1 0.00096 0.00216 0.00097
Li2 -0.00241 0.00068 0.00111
Li3 -0.00334 0.00187 0.00230
Li4 -0.00105 -0.00243 0.00026
Li5 0.00039 0.00013 0.00065
Li6 0.00104 0.00009 -0.00075
O1 -0.00545 -0.03213 -0.01853
O2 -0.00288 0.00031 -0.00354
O3 0.00011 -0.00030 -0.00159
O4 -0.00104 0.00524 0.00394
O5 -0.01755 -0.00262 -0.01424
O6 -0.00024 -0.01324 -0.01502
O7 0.00073 0.00000 -0.00244
O8 0.00311 -0.00224 -0.00306
O9 0.00508 0.00524 0.00550
O10 0.00017 -0.00315 0.00021
O11 0.00404 -0.02607 0.01738
O12 0.00007 0.00095 0.00195
O13 0.00307 -0.00203 0.00322
O14 -0.00079 0.00906 0.00519
O15 0.00177 -0.00544 -0.00328
O16 -0.00904 0.01587 -0.01180
O17 -0.02527 0.00530 0.01721
O18 0.00123 0.00217 -0.00043
O19 -0.00041 0.00288 0.00219
O20 -0.00362 -0.00294 -0.00331
O21 -0.00348 -0.00078 -0.00052
O22 0.03139 0.01206 -0.01384
O23 0.18533 0.15253 0.12942
O24 -0.00188 -0.00128 -0.00131
O25 -0.00604 -0.01169 0.00613
O26 -0.00356 0.00250 -0.00793
O27 0.00435 -0.00430 0.00522
O28 -0.00120 0.00346 0.00187
Na1 0.00150 0.00122 0.00173
Cr1 -0.00443 0.00691 0.00228
Cr2 0.00060 0.00199 0.00555
Cr3 -0.00223 0.00424 -0.00783
Cr4 -0.00005 0.00080 -0.00534
Cr5 0.01468 0.01657 0.01039
Cr6 0.00011 -0.00155 0.00075
Cr7 -0.14872 -0.13999 -0.10780
Cr8 -0.00233 -0.00350 -0.00372
Cu1 -0.01272 0.00146 0.00089

O23 moved by -0.00011 0.01500 0.00000
Li1 -0.00328 -0.00386 0.00378
Li2 -0.00210 -0.00431 -0.00472
Li3 0.00535 -0.00524 -0.00604
Li4 0.00053 0.00399 -0.00254
Li5 0.00017 0.00106 -0.00025
Li6 0.00094 -0.00120 0.00064
O1 -0.00508 -0.03132 -0.01900
O2 -0.00540 0.00900 -0.00648
O3 -0.00249 0.01077 -0.00796
O4 -0.00141 0.00189 0.00228
O5 0.03864 -0.00649 0.00231
O6 0.00664 0.01238 0.01248
O7 -0.00258 0.00059 0.00594
O8 0.00360 -0.00295 -0.00420
O9 0.00688 0.00852 0.00706
O10 -0.00235 -0.00354 -0.00084
O11 0.01544 0.02370 0.00789
O12 -0.00079 0.00204 0.00300
O13 0.00488 -0.00306 0.00625
O14 -0.00037 0.00900 0.00548
O15 -0.00106 -0.00051 -0.00844
O16 -0.01115 0.01481 -0.01100
O17 -0.00841 -0.00221 0.00438
O18 0.00110 0.00519 -0.00304
O19 0.00107 0.00497 0.00194
O20 -0.00345 -0.00495 -0.00681
O21 -0.00323 -0.00082 -0.00101
O22 -0.01145 -0.00472 0.02556
O23 -0.14420 -0.32252 -0.19438
O24 0.00279 -0.00173 -0.00014
O25 0.00523 -0.00266 0.00306
O26 0.00071 -0.00024 -0.00022
O27 0.00469 -0.00553 0.00615
O28 -0.00124 0.00430 0.00297
Na1 0.00168 -0.00008 0.00097
Cr1 -0.00238 -0.01090 0.01135
Cr2 -0.00315 -0.00707 -0.00283
Cr3 -0.00476 -0.00287 -0.00453
Cr4 -0.00263 0.00080 -0.00886
Cr5 -0.00937 0.00972 0.01816
Cr6 0.00197 0.00209 0.00468
Cr7 0.14919 0.30537 0.17145
Cr8 0.00028 -0.00120 -0.00584
Cu1 -0.01944 -0.00021 -0.00861

O23 moved by 0.00011 -0.01500 0.00000
Li1 0.00222 0.00443 -0.00051
Li2 -0.00240 0.00323 0.00296
Li3 -0.00135 0.00309 0.00526
Li4 -0.00028 -0.00479 0.00133
Li5 -0.00020 -0.00095 0.00132
Li6 -0.00018 0.00066 -0.00188
O1 -0.00490 -0.03302 -0.01929
O2 -0.00106 -0.00426 -0.00098
O3 0.00092 -0.01333 0.00603
O4 0.00446 0.01261 -0.00563
O5 -0.02077 0.02246 -0.00253
O6 -0.00842 -0.01502 -0.02061
O7 0.00164 -0.00037 -0.00425
O8 0.00364 -0.00221 -0.00276
O9 0.00431 0.00413 0.00551
O10 -0.00435 -0.00296 -0.00110
O11 -0.01245 -0.05026 0.00581
O12 0.00133 0.00021 -0.00070
O13 0.00226 -0.00211 0.00194
O14 -0.00099 0.00903 0.00525
O15 0.00174 -0.00922 0.00032
O16 -0.01073 0.01876 -0.01259
O17 -0.00440 -0.00240 0.00745
O18 0.00138 0.00166 -0.00026
O19 -0.00560 0.00166 0.00111
O20 -0.00247 -0.00091 -0.00052
O21 -0.00229 -0.00072 -0.00267
O22 0.02346 -0.00195 -0.03346
O23 0.14260 0.32916 0.19683
O24 -0.00015 -0.00146 -0.00094
O25 -0.00415 -0.00942 0.00649
O26 -0.00185 0.00006 0.00074
O27 0.00414 -0.00439 0.00534
O28 -0.00098 0.00375 0.00166
Na1 0.00097 0.00228 0.00226
Cr1 -0.00062 0.01596 -0.00459
Cr2 0.00081 0.00527 0.00820
Cr3 0.00085 0.00375 -0.00689
Cr4 -0.00125 -0.00006 -0.00265
Cr5 0.01131 0.01514 0.01963
Cr6 -0.00001 -0.01062 0.00383
Cr7 -0.13863 -0.28631 -0.17206
Cr8 0.00217 -0.00255 -0.00595
Cu1 0.02021 0.00199 0.01354

O23 moved by -0.00030 -0.00604 0.01373
Li1 -0.00167 -0.00026 0.00300
Li2 -0.00184 -0.00090 -0.00268
Li3 0.00266 -0.00400 0.00130
Li4 0.00112 -0.00001 -0.00262
Li5 -0.00013 0.00035 -0.00050
Li6 0.00042 -0.00008 0.00034
O1 -0.00475 -0.03191 -0.01894
O2 -0.00261 0.00186 -0.00306
O3 0.00080 -0.00231 -0.00242
O4 -0.00431 0.00330 0.00525
O5 0.02234 0.01124 0.00231
O6 0.00234 0.00948 0.00466
O7 -0.00122 0.00025 0.00236
O8 0.00364 -0.00273 -0.00307
O9 0.00562 0.00621 0.00604
O10 -0.00190 -0.00344 -0.00059
O11 -0.01196 -0.01869 -0.02757
O12 0.00016 0.00148 0.00101
O13 0.00390 -0.00284 0.00494
O14 -0.00070 0.00947 0.00617
O15 0.00068 -0.01290 -0.00030
O16 -0.01091 0.01793 -0.01176
O17 -0.00134 -0.00327 0.00201
O18 0.00126 0.00419 -0.00255
O19 -0.00491 0.00310 0.00103
O20 -0.00353 -0.00439 -0.00572
O21 -0.00358 -0.00076 0.00029
O22 0.01646 0.01371 0.00655
O23 -0.04438 -0.03575 -0.11954
O24 0.00253 -0.00163 -0.00026
O25 0.00012 -0.00702 0.00526
O26 0.00134 -0.00405 0.00840
O27 0.00469 -0.00605 0.00697
O28 -0.00107 0.00399 0.00266
Na1 0.00110 0.00087 0.00072
Cr1 -0.00173 0.00681 0.00671
Cr2 -0.00228 -0.00342 0.00081
Cr3 0.00003 0.00042 -0.00540
Cr4 -0.00260 0.00017 -0.00649
Cr5 -0.00465 0.01064 0.02077
Cr6 0.00235 0.00185 0.00125
Cr7 0.03363 0.03908 0.12081
Cr8 0.00204 -0.00068 -0.01074
Cu1 0.00281 0.00068 0.00261

O23 moved by 0.00030 0.00604 -0.01373
Li1 0.00066 0.00087 0.00019
Li2 -0.00267 -0.00011 0.00099
Li3 0.00104 0.00230 -0.00167
Li4 -0.00089 -0.00086 0.00147
Li5 0.00010 -0.00025 0.00161
Li6 0.00035 -0.00047 -0.00162
O1 -0.00523 -0.03246 -0.01936
O2 -0.00382 0.00286 -0.00443
O3 -0.00249 -0.00009 0.00041
O4 0.00759 0.01128 -0.00885
O5 -0.00518 0.00523 -0.00248
O6 -0.00411 -0.01226 -0.01269
O7 0.00032 -0.00003 -0.00077
O8 0.00360 -0.00243 -0.00391
O9 0.00555 0.00643 0.00654
O10 -0.00482 -0.00305 -0.00137
O11 0.01418 -0.00888 0.04117
O12 0.00037 0.00076 0.00131
O13 0.00321 -0.00232 0.00321
O14 -0.00066 0.00852 0.00452
O15 -0.00003 0.00297 -0.00776
O16 -0.01093 0.01564 -0.01185
O17 -0.01162 -0.00135 0.01002
O18 0.00121 0.00267 -0.00073
O19 0.00044 0.00356 0.00203
O20 -0.00237 -0.00142 -0.00155
O21 -0.00192 -0.00078 -0.00405
O22 -0.00371 -0.01962 -0.01479
O23 0.05500 0.05484 0.13690
O24 0.00005 -0.00157 -0.00083
O25 0.00104 -0.00500 0.00425
O26 -0.00255 0.00398 -0.00814
O27 0.00412 -0.00381 0.00447
O28 -0.00116 0.00405 0.00195
Na1 0.00156 0.00135 0.00254
Cr1 -0.00130 -0.00171 0.00019
Cr2 -0.00002 0.00163 0.00463
Cr3 -0.00400 0.00047 -0.00601
Cr4 -0.00124 0.00058 -0.00499
Cr5 0.00690 0.01441 0.01692
Cr6 -0.00047 -0.01055 0.00736
Cr7 -0.03422 -0.03351 -0.13642
Cr8 0.00038 -0.00310 -0.00084
Cu1 -0.00234 0.00124 0.00243

O24 moved by 0.01500 0.00001 0.00003
Li1 -0.00091 -0.00636 0.01079
Li2 -0.01559 -0.00160 -0.00322
Li3 -0.00953 0.00469 0.00372
Li4 -0.00244 0.00365 0.00228
Li5 0.00731 -0.00691 -0.00600
Li6 0.00518 0.00370 -0.00234
O1 -0.00694 -0.02802 -0.01402
O2 -0.00029 -0.00180 0.00066
O3 0.00221 -0.00141 -0.00641
O4 0.00402 -0.00083 -0.00259
O5 0.00928 0.00716 0.00129
O6 0.02992 0.01161 0.01117
O7 0.03204 -0.01384 -0.02759
O8 0.00164 -0.00148 0.00162
O9 0.00163 0.00431 0.00310
O10 0.01269 -0.00208 0.00246
O11 0.00250 -0.01088 0.00418
O12 0.03277 0.01270 -0.04011
O13 0.04123 -0.02564 0.03535
O14 0.00173 0.01052 0.00403
O15 0.00162 -0.00543 -0.00405
O16 -0.01196 0.01350 -0.00768
O17 -0.00668 -0.00396 0.00690
O18 -0.00822 -0.02850 0.01247
O19 0.00541 0.00418 0.00416
O20 -0.00509 -0.00089 -0.00605
O21 -0.00240 0.00053 -0.00505
O22 0.00724 -0.00279 -0.00118
O23 0.00816 0.01093 0.00998
O24 -0.46005 -0.01463 -0.08985
O25 -0.00137 -0.00501 0.00602
O26 -0.00043 0.00030 -0.00425
O27 0.00136 -0.00399 0.00366
O28 -0.01662 0.04459 0.02480
Na1 0.00617 0.00719 -0.00584
Cr1 -0.00941 0.00346 0.00191
Cr2 0.18802 -0.05558 0.04433
Cr3 -0.00133 0.00304 -0.00924
Cr4 0.17489 0.06624 0.02981
Cr5 0.00275 0.01201 0.00952
Cr6 -0.00822 -0.00050 0.00635
Cr7 -0.00235 0.00078 -0.00965
Cr8 -0.00793 -0.00473 -0.00244
Cu1 -0.00205 0.00174 0.00701

O24 moved by -0.01500 -0.00001 -0.00003
Li1 -0.00019 0.00705 -0.00770
Li2 0.01119 0.00044 0.00163
Li3 0.01317 -0.00653 -0.00422
Li4 0.00276 -0.00441 -0.00335
Li5 -0.00743 0.00710 0.00718
Li6 -0.00435 -0.00414 0.00100
O1 -0.00303 -0.03627 -0.02416
O2 -0.00615 0.00655 -0.00817
O3 -0.00395 -0.00096 0.00452
O4 -0.00079 0.01533 -0.00086
O5 0.00824 0.00923 -0.00139
O6 -0.03069 -0.01316 -0.01790
O7 -0.03217 0.01380 0.02819
O8 0.00563 -0.00370 -0.00863
O9 0.00958 0.00840 0.00957
O10 -0.01947 -0.00447 -0.00444
O11 -0.00025 -0.01697 0.00940
O12 -0.03297 -0.01078 0.04367
O13 -0.03522 0.02115 -0.02824
O14 -0.00318 0.00749 0.00665
O15 -0.00100 -0.00435 -0.00418
O16 -0.00998 0.02019 -0.01604
O17 -0.00622 -0.00072 0.00494
O18 0.00983 0.03426 -0.01502
O19 -0.01008 0.00248 -0.00114
O20 -0.00084 -0.00499 -0.00126
O21 -0.00301 -0.00216 0.00131
O22 0.00529 -0.00363 -0.00738
O23 0.00178 0.00794 0.00582
O24 0.46320 0.02849 0.08879
O25 0.00249 -0.00690 0.00334
O26 -0.00082 -0.00051 0.00476
O27 0.00749 -0.00602 0.00785
O28 0.01552 -0.03776 -0.02098
Na1 -0.00372 -0.00489 0.00894
Cr1 0.00655 0.00168 0.00491
Cr2 -0.17341 0.04661 -0.03509
Cr3 -0.00257 -0.00239 -0.00212
Cr4 -0.19640 -0.07421 -0.04523
Cr5 -0.00067 0.01274 0.02828
Cr6 0.01006 -0.00797 0.00221
Cr7 0.00240 0.00559 -0.00401
Cr8 0.01053 0.00116 -0.00929
Cu1 0.00282 0.00020 -0.00218

O24 moved by -0.00011 0.01500 0.00000
Li1 -0.00043 -0.00085 0.00245
Li2 -0.00444 0.00008 -0.00135
Li3 0.00223 0.00039 0.00011
Li4 -0.00020 -0.00062 -0.00061
Li5 0.00085 -0.00162 -0.00002
Li6 0.00023 -0.00087 -0.00063
O1 -0.00527 -0.03371 -0.02082
O2 -0.00317 0.00213 -0.00356
O3 -0.00065 -0.00127 -0.00151
O4 -0.00046 0.01043 -0.00230
O5 0.00815 0.00813 0.00009
O6 0.00832 -0.01415 -0.00566
O7 -0.00339 -0.00137 0.00289
O8 0.00356 -0.00248 -0.00408
O9 0.00511 0.00641 0.00630
O10 -0.00415 -0.00263 -0.00143
O11 0.00109 -0.01383 0.00688
O12 0.00632 0.00047 -0.00647
O13 -0.00314 -0.02394 0.01281
O14 0.00160 0.01297 0.00632
O15 0.00051 -0.00501 -0.00427
O16 -0.01090 0.01640 -0.01137
O17 -0.00662 -0.00194 0.00674
O18 -0.01563 0.00629 -0.00481
O19 -0.00194 0.00337 0.00154
O20 -0.00237 -0.00117 -0.00263
O21 -0.00430 0.00071 -0.00180
O22 0.00619 -0.00314 -0.00348
O23 0.00462 0.00929 0.00778
O24 -0.01608 -0.17131 -0.00424
O25 0.00147 -0.00688 0.00607
O26 0.00037 -0.00025 0.00132
O27 0.00396 -0.00413 0.00531
O28 0.01598 0.01528 0.01021
Na1 0.00457 -0.00008 0.00552
Cr1 -0.00186 0.00253 0.00377
Cr2 -0.09547 0.08565 -0.01991
Cr3 -0.00172 0.00182 -0.00593
Cr4 0.10395 0.10759 0.01291
Cr5 0.00170 0.01426 0.01874
Cr6 0.00244 -0.00915 0.00460
Cr7 0.00038 0.00308 -0.00773
Cr8 0.00023 -0.00670 -0.00709
Cu1 -0.00166 -0.00017 -0.00065

O24 moved by 0.00011 -0.01500 0.00000
Li1 -0.00060 0.00144 0.00075
Li2 -0.00007 -0.00110 -0.00037
Li3 0.00151 -0.00208 -0.00050
Li4 0.00045 -0.00023 -0.00058
Li5 -0.00089 0.00172 0.00114
Li6 0.00053 0.00032 -0.00065
O1 -0.00471 -0.03067 -0.01749
O2 -0.00328 0.00262 -0.00394
O3 -0.00107 -0.00110 -0.00050
O4 0.00358 0.00416 -0.00119
O5 0.00920 0.00826 -0.00021
O6 -0.01019 0.01167 -0.00221
O7 0.00243 0.00166 -0.00125
O8 0.00369 -0.00268 -0.00292
O9 0.00605 0.00625 0.00627
O10 -0.00259 -0.00386 -0.00054
O11 0.00115 -0.01398 0.00666
O12 -0.00578 0.00184 0.00882
O13 0.01044 0.01898 -0.00474
O14 -0.00293 0.00505 0.00440
O15 0.00013 -0.00478 -0.00396
O16 -0.01097 0.01720 -0.01226
O17 -0.00636 -0.00264 0.00527
O18 0.01844 0.00039 0.00173
O19 -0.00254 0.00329 0.00151
O20 -0.00353 -0.00464 -0.00465
O21 -0.00125 -0.00221 -0.00191
O22 0.00629 -0.00327 -0.00490
O23 0.00529 0.00958 0.00800
O24 0.02004 0.16753 0.00341
O25 -0.00034 -0.00520 0.00347
O26 -0.00147 0.00013 -0.00087
O27 0.00487 -0.00577 0.00615
O28 -0.01858 -0.00762 -0.00591
Na1 -0.00190 0.00230 -0.00223
Cr1 -0.00111 0.00258 0.00310
Cr2 0.09571 -0.08690 0.02577
Cr3 -0.00223 -0.00093 -0.00546
Cr4 -0.11165 -0.10680 -0.02502
Cr5 0.00049 0.01072 0.01896
Cr6 -0.00049 0.00047 0.00396
Cr7 -0.00023 0.00322 -0.00603
Cr8 0.00220 0.00292 -0.00457
Cu1 0.00225 0.00216 0.00547

O24 moved by -0.00030 -0.00604 0.01373
Li1 -0.00039 -0.00046 0.00285
Li2 -0.00330 -0.00125 -0.00102
Li3 -0.00001 -0.00028 0.00019
Li4 0.00003 0.00058 0.00003
Li5 0.00084 -0.00112 -0.00058
Li6 0.00124 0.00138 -0.00121
O1 -0.00544 -0.02887 -0.01437
O2 -0.00267 0.00166 -0.00298
O3 -0.00046 -0.00124 -0.00168
O4 0.00191 0.00701 -0.00213
O5 0.01014 0.00809 0.00049
O6 0.00745 0.00252 -0.00152
O7 -0.00824 0.00407 -0.01774
O8 0.00289 -0.00238 -0.00144
O9 0.00492 0.00589 0.00593
O10 -0.00127 -0.00328 -0.00063
O11 0.00140 -0.01349 0.00633
O12 -0.01074 -0.00281 -0.01547
O13 0.02172 0.00912 0.00276
O14 -0.00214 0.00605 0.00422
O15 0.00046 -0.00480 -0.00392
O16 -0.01138 0.01666 -0.01118
O17 -0.00679 -0.00281 0.00692
O18 0.01767 -0.00641 0.00052
O19 -0.00053 0.00333 0.00225
O20 -0.00363 -0.00333 -0.00448
O21 -0.00129 -0.00151 -0.00340
O22 0.00641 -0.00316 -0.00405
O23 0.00572 0.00983 0.00835
O24 -0.06374 0.06248 -0.07365
O25 0.00046 -0.00659 0.00789
O26 -0.00070 -0.00047 -0.00065
O27 0.00407 -0.00525 0.00562
O28 0.00060 0.01164 0.00130
Na1 -0.00089 0.00509 -0.00321
Cr1 -0.00287 0.00264 0.00254
Cr2 0.06346 -0.04694 0.06214
Cr3 -0.00163 0.00258 -0.00922
Cr4 -0.02206 -0.03530 0.04051
Cr5 0.00092 0.00920 0.01451
Cr6 -0.00130 -0.00343 0.00647
Cr7 -0.00108 0.00294 -0.00739
Cr8 0.00049 0.00102 -0.00365
Cu1 -0.00030 0.00138 0.00375

O24 moved by 0.00030 0.00604 -0.01373
Li1 -0.00063 0.00103 0.00039
Li2 -0.00125 0.00022 -0.00071
Li3 0.00371 -0.00138 -0.00056
Li4 0.00020 -0.00142 -0.00123
Li5 -0.00084 0.00120 0.00165
Li6 -0.00047 -0.00192 -0.00006
O1 -0.00454 -0.03553 -0.02401
O2 -0.00376 0.00307 -0.00449
O3 -0.00126 -0.00113 -0.00035
O4 0.00124 0.00753 -0.00138
O5 0.00719 0.00829 -0.00061
O6 -0.00906 -0.00516 -0.00645
O7 0.00728 -0.00384 0.01922
O8 0.00435 -0.00278 -0.00553
O9 0.00624 0.00675 0.00663
O10 -0.00540 -0.00320 -0.00132
O11 0.00084 -0.01431 0.00720
O12 0.01116 0.00504 0.01763
O13 -0.01475 -0.01445 0.00554
O14 0.00081 0.01197 0.00649
O15 0.00018 -0.00499 -0.00432
O16 -0.01049 0.01692 -0.01241
O17 -0.00619 -0.00177 0.00508
O18 -0.01477 0.01293 -0.00376
O19 -0.00391 0.00333 0.00082
O20 -0.00228 -0.00248 -0.00282
O21 -0.00424 0.00000 -0.00031
O22 0.00607 -0.00324 -0.00431
O23 0.00420 0.00903 0.00743
O24 0.06360 -0.06669 0.07313
O25 0.00069 -0.00546 0.00169
O26 -0.00043 0.00032 0.00109
O27 0.00474 -0.00465 0.00583
O28 -0.00281 -0.00350 0.00345
Na1 0.00360 -0.00290 0.00648
Cr1 -0.00014 0.00247 0.00431
Cr2 -0.06500 0.04532 -0.05730
Cr3 -0.00233 -0.00166 -0.00221
Cr4 0.01991 0.03724 -0.05200
Cr5 0.00127 0.01584 0.02320
Cr6 0.00320 -0.00523 0.00210
Cr7 0.00124 0.00336 -0.00637
Cr8 0.00191 -0.00480 -0.00802
Cu1 0.00090 0.00064 0.00117

O25 moved by 0.01500 0.00001 0.00003
Li1 -0.00170 -0.00019 0.00137
Li2 -0.00228 -0.00092 -0.00094
Li3 -0.00064 -0.00132 -0.00079
Li4 0.00005 -0.00011 -0.00076
Li5 0.00013 0.00063 0.00068
Li6 0.00081 0.00039 -0.00097
O1 -0.00528 -0.03093 -0.01816
O2 -0.00204 0.00135 -0.00248
O3 0.00251 -0.00058 -0.00374
O4 0.00195 0.00627 -0.00087
O5 0.00824 0.00657 -0.00081
O6 0.00595 -0.00628 -0.01720
O7 -0.00012 -0.00017 -0.00147
O8 0.00018 0.01264 -0.01130
O9 0.00370 0.01827 -0.00377
O10 -0.00389 -0.00352 -0.00110
O11 0.00116 -0.01401 0.00695
O12 0.00021 0.00120 0.00238
O13 0.00367 -0.00251 0.00416
O14 -0.00061 0.01091 0.00652
O15 0.00069 -0.00534 -0.00378
O16 -0.01185 0.01777 -0.01253
O17 -0.00897 0.00154 0.00875
O18 0.00129 0.00264 -0.00200
O19 -0.00533 -0.01359 0.01452
O20 -0.00327 -0.00342 -0.00407
O21 -0.00272 -0.00076 -0.00176
O22 0.00640 -0.00341 -0.00455
O23 0.01156 0.01423 0.00963
O24 -0.00067 -0.00069 -0.00032
O25 -0.07725 -0.05243 0.04050
O26 0.00023 -0.00254 0.00651
O27 0.00496 -0.00632 0.00690
O28 -0.00119 0.00380 0.00226
Na1 0.00097 0.00049 0.00168
Cr1 -0.01061 0.00281 0.00320
Cr2 0.00293 -0.00008 0.00657
Cr3 0.05945 0.01205 -0.01370
Cr4 -0.00071 0.00082 -0.00675
Cr5 0.00312 0.01511 0.01974
Cr6 0.00123 -0.00332 0.00410
Cr7 -0.00104 0.00198 -0.00832
Cr8 0.00203 -0.00204 -0.00939
Cu1 0.01667 0.02297 -0.01488

O25 moved by -0.01500 -0.00001 -0.00003
Li1 0.00062 0.00078 0.00181
Li2 -0.00223 -0.00014 -0.00077
Li3 0.00439 -0.00037 0.00041
Li4 0.00019 -0.00071 -0.00042
Li5 -0.00016 -0.00049 0.00047
Li6 -0.00001 -0.00097 -0.00032
O1 -0.00470 -0.03338 -0.02012
O2 -0.00438 0.00339 -0.00500
O3 -0.00426 -0.00182 0.00177
O4 0.00119 0.00834 -0.00266
O5 0.00907 0.00984 0.00071
O6 -0.00749 0.00351 0.00887
O7 -0.00079 0.00039 0.00305
O8 0.00730 -0.01813 0.00426
O9 0.00776 -0.00564 0.01668
O10 -0.00282 -0.00297 -0.00086
O11 0.00108 -0.01377 0.00659
O12 0.00032 0.00103 -0.00003
O13 0.00344 -0.00264 0.00399
O14 -0.00074 0.00712 0.00419
O15 -0.00005 -0.00446 -0.00445
O16 -0.01000 0.01574 -0.01108
O17 -0.00404 -0.00613 0.00326
O18 0.00116 0.00415 -0.00121
O19 0.00101 0.01985 -0.01118
O20 -0.00263 -0.00238 -0.00320
O21 -0.00277 -0.00079 -0.00200
O22 0.00607 -0.00300 -0.00383
O23 -0.00144 0.00476 0.00619
O24 0.00319 -0.00248 -0.00078
O25 0.07653 0.03573 -0.02764
O26 -0.00144 0.00229 -0.00589
O27 0.00385 -0.00358 0.00457
O28 -0.00103 0.00422 0.00235
Na1 0.00168 0.00169 0.00160
Cr1 0.00759 0.00230 0.00362
Cr2 -0.00514 -0.00168 -0.00116
Cr3 -0.06320 -0.00712 -0.00051
Cr4 -0.00309 -0.00005 -0.00474
Cr5 -0.00098 0.00984 0.01789
Cr6 0.00066 -0.00539 0.00451
Cr7 0.00120 0.00428 -0.00546
Cr8 0.00042 -0.00175 -0.00234
Cu1 -0.01536 -0.01943 0.01886

O25 moved by -0.00011 0.01500 0.00000
Li1 -0.00347 -0.00009 0.00046
Li2 -0.00214 -0.00151 -0.00080
Li3 0.00360 -0.00035 0.00063
Li4 -0.00048 0.00042 -0.00145
Li5 0.00081 0.00295 0.00265
Li6 0.00133 -0.00225 -0.00121
O1 -0.00560 -0.02689 -0.01702
O2 -0.00243 0.00149 -0.00283
O3 -0.00155 -0.00285 0.00066
O4 0.00075 0.01129 -0.00462
O5 0.00333 0.01076 0.00050
O6 0.00128 -0.00467 -0.00960
O7 -0.00035 -0.00026 0.00035
O8 0.02052 -0.02498 -0.02756
O9 0.01894 0.03322 0.00647
O10 -0.00587 -0.00345 -0.00184
O11 0.00127 -0.01213 0.00610
O12 0.00023 0.00041 0.00142
O13 0.00339 -0.00231 0.00403
O14 -0.00064 0.00979 0.00573
O15 0.00071 -0.00648 -0.00407
O16 -0.01172 0.02168 -0.00608
O17 -0.00764 0.01800 0.01390
O18 0.00108 0.00156 -0.00042
O19 -0.02592 0.00804 -0.00877
O20 -0.00254 -0.00146 -0.00254
O21 -0.00187 -0.00084 -0.00410
O22 0.00577 -0.00316 -0.00337
O23 0.01050 0.01278 0.00836
O24 0.00235 -0.00243 -0.00146
O25 -0.04293 -0.42446 0.23824
O26 0.00361 0.00013 0.00280
O27 0.00451 -0.00639 0.00648
O28 -0.00106 0.00329 0.00211
Na1 0.00081 -0.00130 0.00310
Cr1 0.00423 0.00850 0.00355
Cr2 -0.00199 0.00285 0.00438
Cr3 0.01393 0.37587 -0.20243
Cr4 -0.00083 0.00154 -0.00512
Cr5 0.00585 -0.00078 0.00939
Cr6 0.00138 -0.00840 0.00723
Cr7 0.00356 0.00023 -0.00738
Cr8 0.00285 -0.00067 -0.00731
Cu1 0.00239 0.01329 -0.00856

O25 moved by 0.00011 -0.01500 0.00000
Li1 0.00254 0.00071 0.00287
Li2 -0.00234 0.00053 -0.00100
Li3 0.00014 -0.00136 -0.00096
Li4 0.00076 -0.00132 0.00019
Li5 -0.00088 -0.00297 -0.00171
Li6 -0.00064 0.00175 0.00006
O1 -0.00440 -0.03759 -0.02132
O2 -0.00396 0.00310 -0.00454
O3 -0.00007 0.00054 -0.00287
O4 0.00239 0.00322 0.00113
O5 0.01397 0.00566 -0.00060
O6 -0.00318 0.00207 0.00189
O7 -0.00062 0.00047 0.00142
O8 -0.01390 0.02108 0.02145
O9 -0.00824 -0.02190 0.00580
O10 -0.00096 -0.00304 -0.00015
O11 0.00095 -0.01577 0.00747
O12 0.00032 0.00186 0.00084
O13 0.00375 -0.00290 0.00418
O14 -0.00072 0.00826 0.00505
O15 -0.00012 -0.00315 -0.00407
O16 -0.01013 0.01202 -0.01749
O17 -0.00515 -0.02214 -0.00199
O18 0.00141 0.00540 -0.00292
O19 0.02273 -0.00134 0.01213
O20 -0.00341 -0.00443 -0.00483
O21 -0.00368 -0.00069 0.00049
O22 0.00671 -0.00325 -0.00503
O23 -0.00057 0.00600 0.00734
O24 0.00043 -0.00075 0.00047
O25 0.04431 0.43332 -0.24689
O26 -0.00468 -0.00019 -0.00241
O27 0.00436 -0.00358 0.00508
O28 -0.00117 0.00482 0.00256
Na1 0.00186 0.00361 0.00004
Cr1 -0.00763 -0.00358 0.00320
Cr2 -0.00034 -0.00479 0.00069
Cr3 -0.02037 -0.39886 0.21035
Cr4 -0.00316 -0.00087 -0.00645
Cr5 -0.00365 0.02566 0.02835
Cr6 0.00065 -0.00023 0.00134
Cr7 -0.00335 0.00623 -0.00631
Cr8 -0.00035 -0.00302 -0.00452
Cu1 0.00036 -0.00856 0.01165

O25 moved by -0.00030 -0.00604 0.01373
Li1 0.00328 0.00053 0.00360
Li2 -0.00227 0.00073 -0.00181
Li3 0.00010 -0.00094 -0.00021
Li4 0.00044 -0.00160 -0.00090
Li5 -0.00045 -0.00260 -0.00266
Li6 -0.00122 0.00139 0.00143
O1 -0.00457 -0.03615 -0.02094
O2 -0.00404 0.00280 -0.00386
O3 -0.00030 0.00063 -0.00335
O4 0.00254 0.00242 0.00137
O5 0.01083 0.00670 -0.00067
O6 -0.01076 0.00410 0.01052
O7 -0.00119 0.00091 0.00310
O8 -0.00967 -0.00937 0.02692
O9 -0.01360 -0.00854 -0.02605
O10 -0.00143 -0.00296 -0.00024
O11 0.00092 -0.01557 0.00729
O12 0.00023 0.00198 0.00079
O13 0.00407 -0.00331 0.00469
O14 -0.00074 0.00836 0.00532
O15 0.00020 -0.00369 -0.00373
O16 -0.01180 0.01965 -0.01194
O17 -0.00525 -0.01363 -0.00071
O18 0.00015 0.00601 -0.00073
O19 0.02332 -0.00425 0.00859
O20 -0.00381 -0.00528 -0.00595
O21 -0.00363 -0.00060 0.00056
O22 0.00668 -0.00319 -0.00457
O23 0.00132 0.00634 0.00740
O24 0.00225 -0.00010 0.00346
O25 0.05134 0.40295 -0.31847
O26 -0.00498 -0.00224 -0.00140
O27 0.00452 -0.00383 0.00570
O28 -0.00132 0.00539 0.00308
Na1 0.00197 0.00355 -0.00064
Cr1 -0.00779 -0.00210 0.00313
Cr2 0.00105 -0.00641 -0.00681
Cr3 -0.02154 -0.36231 0.29557
Cr4 -0.00542 -0.00196 -0.00803
Cr5 -0.00014 0.01839 0.02806
Cr6 0.00107 0.00062 0.00166
Cr7 -0.00211 0.00542 -0.00628
Cr8 0.00020 -0.00300 -0.00566
Cu1 0.00152 -0.00525 0.01336

O25 moved by 0.00030 0.00604 -0.01373
Li1 -0.00416 0.00012 -0.00031
Li2 -0.00221 -0.00171 0.00004
Li3 0.00365 -0.00079 -0.00016
Li4 -0.00015 0.00071 -0.00030
Li5 0.00039 0.00258 0.00367
Li6 0.00190 -0.00185 -0.00261
O1 -0.00539 -0.02842 -0.01744
O2 -0.00236 0.00182 -0.00353
O3 -0.00135 -0.00294 0.00117
O4 0.00059 0.01211 -0.00484
O5 0.00663 0.00965 0.00055
O6 0.00920 -0.00661 -0.01840
O7 0.00025 -0.00069 -0.00138
O8 0.01638 0.00405 -0.03259
O9 0.02411 0.02067 0.03700
O10 -0.00541 -0.00353 -0.00175
O11 0.00130 -0.01237 0.00631
O12 0.00031 0.00030 0.00145
O13 0.00305 -0.00187 0.00349
O14 -0.00064 0.00967 0.00543
O15 0.00040 -0.00592 -0.00440
O16 -0.01004 0.01382 -0.01178
O17 -0.00771 0.00889 0.01268
O18 0.00238 0.00096 -0.00265
O19 -0.02650 0.01085 -0.00537
O20 -0.00214 -0.00062 -0.00142
O21 -0.00191 -0.00094 -0.00419
O22 0.00581 -0.00323 -0.00385
O23 0.00855 0.01245 0.00833
O24 0.00049 -0.00314 -0.00461
O25 -0.05009 -0.38881 0.31296
O26 0.00388 0.00229 0.00173
O27 0.00433 -0.00610 0.00581
O28 -0.00090 0.00267 0.00155
Na1 0.00069 -0.00124 0.00380
Cr1 0.00443 0.00699 0.00364
Cr2 -0.00361 0.00450 0.01218
Cr3 0.01514 0.33484 -0.28983
Cr4 0.00149 0.00267 -0.00347
Cr5 0.00217 0.00704 0.00979
Cr6 0.00097 -0.00925 0.00690
Cr7 0.00226 0.00107 -0.00744
Cr8 0.00232 -0.00070 -0.00608
Cu1 0.00146 0.01002 -0.01007

O26 moved by 0.01500 0.00001 0.00003
Li1 -0.00088 0.00052 0.00160
Li2 -0.00356 0.00144 0.00029
Li3 0.00157 -0.00088 -0.00030
Li4 -0.00049 -0.00232 0.00093
Li5 0.00222 0.00012 0.00168
Li6 0.00047 0.00489 0.00375
O1 -0.00503 -0.03342 -0.01985
O2 -0.00274 0.00270 -0.00470
O3 -0.00047 -0.00109 -0.00175
O4 0.00388 0.00673 -0.00135
O5 0.01056 0.00825 0.00021
O6 -0.00177 -0.00516 -0.00401
O7 -0.00138 0.00016 0.00335
O8 0.00401 -0.00287 -0.00478
O9 0.00577 0.00523 0.00581
O10 0.03176 0.00122 -0.00974
O11 0.00107 -0.01413 0.00656
O12 0.00045 0.00121 0.00124
O13 0.00421 -0.00290 0.00436
O14 -0.00260 -0.00873 -0.00349
O15 0.00086 -0.00553 -0.00519
O16 -0.01202 0.01876 -0.01383
O17 -0.00500 -0.00155 -0.00697
O18 0.00027 0.00109 -0.00022
O19 -0.00394 0.00342 0.00068
O20 0.00746 -0.00283 -0.00050
O21 0.00416 -0.00352 -0.00082
O22 0.00650 -0.00327 -0.00494
O23 0.00792 0.01072 0.01067
O24 0.00149 -0.00067 -0.00029
O25 0.00138 -0.00188 0.00177
O26 -0.18442 -0.02608 0.20974
O27 -0.02270 0.01027 0.00804
O28 -0.00140 0.00505 0.00283
Na1 0.00113 0.00134 0.00135
Cr1 -0.00127 0.00292 0.00596
Cr2 0.00136 0.00124 -0.00017
Cr3 -0.00173 -0.00003 -0.00360
Cr4 -0.00326 -0.00093 -0.00678
Cr5 -0.00096 0.01163 0.02360
Cr6 -0.02336 -0.00017 -0.00319
Cr7 -0.00163 0.00213 -0.00704
Cr8 0.17699 0.03033 -0.20635
Cu1 0.00508 -0.01341 0.01545

O26 moved by -0.01500 -0.00001 -0.00003
Li1 -0.00013 0.00008 0.00162
Li2 -0.00092 -0.00252 -0.00203
Li3 0.00217 -0.00082 -0.00009
Li4 0.00074 0.00151 -0.00214
Li5 -0.00227 -0.00002 -0.00059
Li6 0.00016 -0.00529 -0.00489
O1 -0.00494 -0.03094 -0.01845
O2 -0.00370 0.00201 -0.00274
O3 -0.00126 -0.00128 -0.00024
O4 -0.00081 0.00780 -0.00214
O5 0.00679 0.00813 -0.00033
O6 0.00002 0.00258 -0.00398
O7 0.00048 0.00008 -0.00174
O8 0.00323 -0.00229 -0.00217
O9 0.00540 0.00739 0.00676
O10 -0.03811 -0.00747 0.00730
O11 0.00115 -0.01366 0.00694
O12 0.00007 0.00103 0.00108
O13 0.00290 -0.00225 0.00380
O14 0.00111 0.02673 0.01430
O15 -0.00025 -0.00424 -0.00302
O16 -0.00983 0.01481 -0.00977
O17 -0.00788 -0.00302 0.01888
O18 0.00223 0.00569 -0.00304
O19 -0.00044 0.00324 0.00240
O20 -0.01357 -0.00290 -0.00681
O21 -0.00971 0.00200 -0.00302
O22 0.00597 -0.00314 -0.00343
O23 0.00200 0.00812 0.00512
O24 0.00112 -0.00253 -0.00081
O25 -0.00031 -0.01020 0.00777
O26 0.18214 0.02366 -0.20053
O27 0.03110 -0.01993 0.00368
O28 -0.00082 0.00300 0.00179
Na1 0.00152 0.00088 0.00190
Cr1 -0.00176 0.00219 0.00083
Cr2 -0.00372 -0.00305 0.00557
Cr3 -0.00227 0.00095 -0.00785
Cr4 -0.00058 0.00167 -0.00471
Cr5 0.00312 0.01335 0.01409
Cr6 0.02544 -0.00845 0.01183
Cr7 0.00180 0.00415 -0.00668
Cr8 -0.17276 -0.03287 0.18627
Cu1 -0.00464 0.01582 -0.01073

O26 moved by -0.00011 0.01500 0.00000
Li1 -0.00054 0.00038 0.00209
Li2 -0.00228 -0.00034 -0.00145
Li3 0.00185 -0.00127 0.00067
Li4 0.00036 -0.00033 -0.00142
Li5 -0.00021 0.00012 -0.00039
Li6 0.00096 0.00346 -0.00032
O1 -0.00493 -0.03208 -0.01902
O2 -0.00290 0.00183 -0.00315
O3 -0.00071 -0.00115 -0.00139
O4 0.00192 0.00689 -0.00139
O5 0.00907 0.00807 -0.00007
O6 -0.00337 0.01425 0.00029
O7 -0.00022 -0.00105 0.00069
O8 0.00323 -0.00220 -0.00206
O9 0.00551 0.00598 0.00584
O10 0.00064 -0.00522 -0.00648
O11 0.00149 -0.01447 0.00682
O12 0.00044 0.00134 0.00067
O13 0.00374 -0.00269 0.00448
O14 -0.01850 -0.01146 0.02507
O15 0.00037 -0.00456 -0.00378
O16 -0.01113 0.01685 -0.01166
O17 -0.00607 -0.00671 0.00352
O18 0.00204 0.01450 -0.00533
O19 -0.00005 0.00330 0.00224
O20 -0.00626 -0.00490 -0.00530
O21 -0.00140 -0.00133 -0.00099
O22 0.00591 -0.00339 -0.00344
O23 0.00238 0.00925 0.00337
O24 0.00170 -0.00179 -0.00104
O25 -0.00188 -0.00596 0.00239
O26 -0.02352 -0.11523 0.08063
O27 0.01997 -0.01070 -0.00920
O28 -0.00112 0.00417 0.00251
Na1 0.00122 0.00111 0.00077
Cr1 -0.00279 0.00246 0.00244
Cr2 -0.00579 -0.00613 0.00405
Cr3 -0.00319 0.00097 -0.00686
Cr4 -0.00305 -0.00055 -0.00597
Cr5 0.00143 0.01205 0.01861
Cr6 0.00044 -0.00078 0.00437
Cr7 0.00023 0.00518 -0.00707
Cr8 0.02984 0.09329 -0.05947
Cu1 0.00513 0.02881 -0.01429

O26 moved by 0.00011 -0.01500 0.00000
Li1 -0.00048 0.00022 0.00110
Li2 -0.00223 -0.00070 -0.00024
Li3 0.00188 -0.00042 -0.00108
Li4 -0.00010 -0.00049 0.00024
Li5 0.00016 -0.00002 0.00149
Li6 -0.00043 -0.00368 -0.00066
O1 -0.00505 -0.03230 -0.01930
O2 -0.00354 0.00292 -0.00435
O3 -0.00102 -0.00122 -0.00060
O4 0.00121 0.00765 -0.00211
O5 0.00829 0.00832 -0.00005
O6 0.00180 -0.01734 -0.00834
O7 -0.00067 0.00123 0.00091
O8 0.00401 -0.00297 -0.00494
O9 0.00566 0.00670 0.00678
O10 -0.00731 -0.00134 0.00444
O11 0.00075 -0.01335 0.00674
O12 0.00009 0.00090 0.00164
O13 0.00337 -0.00247 0.00367
O14 0.01724 0.02929 -0.01469
O15 0.00027 -0.00523 -0.00447
O16 -0.01075 0.01674 -0.01197
O17 -0.00687 0.00213 0.00838
O18 0.00043 -0.00744 0.00202
O19 -0.00446 0.00336 0.00080
O20 0.00033 -0.00090 -0.00198
O21 -0.00403 -0.00022 -0.00281
O22 0.00658 -0.00302 -0.00496
O23 0.00752 0.00960 0.01243
O24 0.00088 -0.00141 -0.00004
O25 0.00296 -0.00619 0.00726
O26 0.02359 0.11819 -0.08459
O27 -0.01092 0.00077 0.02024
O28 -0.00109 0.00387 0.00211
Na1 0.00144 0.00111 0.00251
Cr1 -0.00017 0.00265 0.00444
Cr2 0.00352 0.00429 0.00144
Cr3 -0.00072 -0.00009 -0.00458
Cr4 -0.00078 0.00131 -0.00551
Cr5 0.00075 0.01293 0.01911
Cr6 0.00141 -0.00788 0.00426
Cr7 -0.00007 0.00115 -0.00667
Cr8 -0.02896 -0.09809 0.05024
Cu1 -0.00450 -0.02855 0.02170

O26 moved by -0.00030 -0.00604 0.01373
Li1 -0.00098 -0.00011 0.00173
Li2 -0.00018 -0.00497 -0.00254
Li3 0.00113 -0.00019 -0.00053
Li4 0.00092 0.00397 -0.00315
Li5 -0.00342 0.00157 -0.00217
Li6 0.00643 -0.00871 -0.00335
O1 -0.00493 -0.02872 -0.01729
O2 -0.00433 0.00205 -0.00171
O3 -0.00163 -0.00149 0.00122
O4 0.00024 0.01026 -0.00398
O5 0.00576 0.00801 -0.00056
O6 0.00204 -0.01193 -0.00745
O7 0.00137 0.00163 -0.00385
O8 0.00355 -0.00281 -0.00272
O9 0.00561 0.00895 0.00800
O10 -0.03436 -0.00649 -0.01595
O11 0.00189 -0.01301 0.00650
O12 0.00011 0.00086 0.00171
O13 0.00247 -0.00148 0.00334
O14 -0.00372 0.03987 0.01820
O15 -0.00093 -0.00439 -0.00219
O16 -0.00773 0.01163 -0.00736
O17 -0.02024 0.00147 0.04240
O18 0.00028 0.00279 -0.00162
O19 -0.00251 0.00391 0.00208
O20 -0.00905 -0.00426 -0.00777
O21 -0.00096 -0.00029 -0.00482
O22 0.00600 -0.00263 -0.00328
O23 0.01336 0.00904 0.01794
O24 -0.00291 -0.00058 -0.00085
O25 0.00719 -0.00379 0.00547
O26 0.19277 0.12491 -0.42480
O27 0.00852 -0.02638 0.03483
O28 -0.00060 0.00182 0.00142
Na1 0.00111 -0.00019 0.00130
Cr1 -0.00030 0.00256 -0.00109
Cr2 0.00225 -0.00510 0.00700
Cr3 -0.00215 -0.00311 -0.00636
Cr4 0.00136 0.00301 -0.00419
Cr5 0.00346 0.01533 0.00906
Cr6 0.01618 -0.00943 0.01562
Cr7 -0.00074 -0.00093 -0.00895
Cr8 -0.17268 -0.08968 0.34218
Cu1 -0.00970 -0.02299 0.01851

O26 moved by 0.00030 0.00604 -0.01373
Li1 -0.00004 0.00069 0.00143
Li2 -0.00442 0.00413 0.00094
Li3 0.00266 -0.00149 0.00011
Li4 -0.00074 -0.00499 0.00210
Li5 0.00352 -0.00150 0.00340
Li6 -0.00588 0.00832 0.00234
O1 -0.00505 -0.03570 -0.02107
O2 -0.00210 0.00276 -0.00590
O3 -0.00008 -0.00087 -0.00328
O4 0.00290 0.00413 0.00058
O5 0.01158 0.00838 0.00044
O6 -0.00372 0.00942 -0.00051
O7 -0.00238 -0.00140 0.00572
O8 0.00373 -0.00240 -0.00447
O9 0.00559 0.00376 0.00465
O10 0.02914 0.00014 0.01497
O11 0.00034 -0.01484 0.00708
O12 0.00041 0.00139 0.00062
O13 0.00469 -0.00373 0.00484
O14 0.00231 -0.02364 -0.00784
O15 0.00163 -0.00548 -0.00617
O16 -0.01420 0.02209 -0.01640
O17 0.00713 -0.00589 -0.02999
O18 0.00218 0.00384 -0.00157
O19 -0.00226 0.00275 0.00087
O20 0.00346 -0.00138 0.00067
O21 -0.00432 -0.00129 0.00097
O22 0.00653 -0.00379 -0.00522
O23 -0.00335 0.00974 -0.00209
O24 0.00567 -0.00263 -0.00017
O25 -0.00606 -0.00835 0.00412
O26 -0.21175 -0.12428 0.44549
O27 0.00009 0.01784 -0.02477
O28 -0.00163 0.00630 0.00323
Na1 0.00156 0.00244 0.00200
Cr1 -0.00257 0.00259 0.00824
Cr2 -0.00457 0.00330 -0.00205
Cr3 -0.00168 0.00387 -0.00486
Cr4 -0.00532 -0.00232 -0.00737
Cr5 -0.00133 0.00958 0.02886
Cr6 -0.01521 0.00100 -0.00729
Cr7 0.00091 0.00732 -0.00467
Cr8 0.19237 0.08996 -0.37921
Cu1 0.01025 0.02027 -0.00873

O27 moved by 0.01500 0.00001 0.00003
Li1 -0.00086 0.00006 0.00167
Li2 -0.00384 0.00143 -0.00015
Li3 0.00169 -0.00044 -0.00013
Li4 0.00765 0.00584 -0.00617
Li5 0.01179 -0.00027 0.00476
Li6 0.00147 -0.00216 -0.00080
O1 -0.00524 -0.03285 -0.01957
O2 -0.00266 0.00263 -0.00420
O3 -0.00029 -0.00110 -0.00204
O4 0.00268 0.00733 -0.00199
O5 0.01107 0.00817 0.00052
O6 -0.00200 -0.00325 -0.00406
O7 -0.00135 -0.00050 -0.00004
O8 0.00314 -0.00030 0.00443
O9 0.00583 0.00688 0.00652
O10 0.02824 -0.01406 0.01559
O11 0.00128 -0.01403 0.00705
O12 0.00105 0.00143 -0.00013
O13 0.00469 -0.00402 0.00522
O14 -0.00231 -0.00685 -0.00905
O15 0.00267 -0.00619 -0.00899
O16 -0.00861 0.00846 -0.00242
O17 -0.00758 -0.00291 0.00909
O18 -0.00053 0.00058 -0.00226
O19 -0.00480 0.00355 0.00082
O20 -0.00379 -0.00316 -0.00370
O21 0.01326 0.00287 -0.01329
O22 0.00618 -0.00327 -0.00413
O23 0.00501 0.00970 0.00833
O24 -0.00172 -0.00208 -0.00118
O25 0.00112 -0.00596 0.00492
O26 -0.02765 0.01528 0.01112
O27 -0.20087 0.17877 -0.14368
O28 0.00376 -0.00228 -0.00082
Na1 0.00036 0.00035 0.00143
Cr1 -0.00056 0.00389 0.00598
Cr2 0.00272 0.00445 0.00380
Cr3 0.00137 -0.00120 -0.01054
Cr4 -0.00279 0.00658 -0.00276
Cr5 -0.00117 0.01715 0.01377
Cr6 -0.01595 -0.00097 0.01170
Cr7 -0.00141 0.00332 -0.00780
Cr8 0.17912 -0.18129 0.13054
Cu1 -0.00021 0.00043 0.00261

O27 moved by -0.01500 -0.00001 -0.00003
Li1 -0.00015 0.00053 0.00152
Li2 -0.00064 -0.00248 -0.00158
Li3 0.00206 -0.00124 -0.00027
Li4 -0.00741 -0.00640 0.00475
Li5 -0.01383 0.00060 -0.00473
Li6 -0.00073 0.00159 -0.00050
O1 -0.00474 -0.03152 -0.01874
O2 -0.00379 0.00212 -0.00330
O3 -0.00145 -0.00127 0.00006
O4 0.00047 0.00715 -0.00147
O5 0.00628 0.00822 -0.00064
O6 0.00027 0.00058 -0.00394
O7 0.00044 0.00072 0.00168
O8 0.00412 -0.00488 -0.01150
O9 0.00535 0.00578 0.00608
O10 -0.03433 0.00738 -0.01709
O11 0.00095 -0.01379 0.00652
O12 -0.00054 0.00081 0.00245
O13 0.00241 -0.00112 0.00291
O14 0.00088 0.02493 0.01970
O15 -0.00202 -0.00356 0.00073
O16 -0.01319 0.02507 -0.02113
O17 -0.00540 -0.00168 0.00292
O18 0.00305 0.00627 -0.00107
O19 0.00035 0.00311 0.00225
O20 -0.00208 -0.00259 -0.00354
O21 -0.01898 -0.00452 0.00960
O22 0.00630 -0.00313 -0.00425
O23 0.00489 0.00915 0.00745
O24 0.00441 -0.00112 0.00011
O25 0.00001 -0.00611 0.00462
O26 0.02618 -0.01517 -0.01037
O27 0.21170 -0.18259 0.15137
O28 -0.00607 0.01044 0.00548
Na1 0.00230 0.00188 0.00184
Cr1 -0.00241 0.00116 0.00084
Cr2 -0.00511 -0.00621 0.00160
Cr3 -0.00537 0.00210 -0.00086
Cr4 -0.00108 -0.00594 -0.00876
Cr5 0.00334 0.00785 0.02392
Cr6 0.01777 -0.00770 -0.00317
Cr7 0.00158 0.00300 -0.00598
Cr8 -0.17664 0.17090 -0.13774
Cu1 0.00081 0.00169 0.00224

O27 moved by -0.00011 0.01500 0.00000
Li1 -0.00081 0.00121 0.00211
Li2 -0.00007 -0.00394 -0.00283
Li3 0.00154 -0.00205 0.00039
Li4 -0.00299 -0.00405 0.00442
Li5 0.00846 0.00236 0.00451
Li6 0.00018 0.00275 0.00038
O1 -0.00467 -0.03024 -0.01782
O2 -0.00294 0.00066 -0.00148
O3 -0.00048 -0.00103 -0.00212
O4 0.00136 0.00888 -0.00249
O5 0.00574 0.00823 -0.00086
O6 0.00246 0.00255 -0.00339
O7 -0.00082 0.01160 0.01007
O8 0.00415 -0.00394 -0.00629
O9 0.00542 0.00639 0.00634
O10 -0.02613 -0.02118 -0.00088
O11 0.00115 -0.01362 0.00627
O12 0.00002 0.00092 0.00206
O13 0.00222 -0.00056 0.00313
O14 -0.01734 0.04182 0.00584
O15 0.00323 -0.01050 -0.00868
O16 -0.01938 0.03068 -0.02965
O17 -0.00453 -0.00144 0.00052
O18 0.00285 0.01038 0.00021
O19 -0.00502 0.00291 0.00086
O20 -0.00308 -0.00474 -0.00495
O21 -0.00249 -0.00175 0.00073
O22 0.00770 -0.00227 -0.00674
O23 0.00431 0.00885 0.00640
O24 0.00233 -0.00077 -0.00048
O25 -0.00079 -0.00744 0.00536
O26 0.01450 -0.00576 -0.02586
O27 0.18014 -0.34281 0.21765
O28 -0.00546 0.00905 0.00524
Na1 0.00084 0.00051 0.00074
Cr1 -0.00143 0.00881 0.00523
Cr2 -0.00233 -0.01142 -0.00423
Cr3 -0.00093 0.00111 -0.00346
Cr4 -0.00078 -0.00583 -0.00832
Cr5 0.00485 0.00363 0.02705
Cr6 0.01100 -0.00745 0.00586
Cr7 0.00110 0.00340 -0.00336
Cr8 -0.16381 0.31305 -0.19124
Cu1 0.00068 0.00306 0.00378

O27 moved by 0.00011 -0.01500 0.00000
Li1 -0.00022 -0.00062 0.00108
Li2 -0.00447 0.00293 0.00116
Li3 0.00218 0.00037 -0.00079
Li4 0.00359 0.00371 -0.00608
Li5 -0.00856 -0.00216 -0.00343
Li6 0.00060 -0.00333 -0.00165
O1 -0.00530 -0.03410 -0.02047
O2 -0.00350 0.00411 -0.00602
O3 -0.00126 -0.00134 0.00017
O4 0.00179 0.00569 -0.00101
O5 0.01162 0.00815 0.00074
O6 -0.00417 -0.00519 -0.00456
O7 -0.00001 -0.01120 -0.00832
O8 0.00308 -0.00119 -0.00056
O9 0.00577 0.00629 0.00627
O10 0.01984 0.01513 -0.00120
O11 0.00110 -0.01417 0.00727
O12 0.00051 0.00132 0.00027
O13 0.00491 -0.00461 0.00502
O14 0.01665 -0.02502 0.00500
O15 -0.00269 0.00078 0.00060
O16 -0.00249 0.00286 0.00596
O17 -0.00846 -0.00314 0.01149
O18 -0.00034 -0.00355 -0.00344
O19 0.00055 0.00376 0.00221
O20 -0.00284 -0.00109 -0.00234
O21 -0.00284 0.00025 -0.00461
O22 0.00479 -0.00413 -0.00166
O23 0.00562 0.01001 0.00939
O24 0.00026 -0.00243 -0.00061
O25 0.00195 -0.00461 0.00418
O26 -0.01619 0.00572 0.02688
O27 -0.18419 0.34510 -0.22003
O28 0.00323 -0.00102 -0.00063
Na1 0.00180 0.00167 0.00252
Cr1 -0.00150 -0.00382 0.00152
Cr2 -0.00003 0.00971 0.00954
Cr3 -0.00301 -0.00026 -0.00808
Cr4 -0.00308 0.00659 -0.00317
Cr5 -0.00270 0.02137 0.01061
Cr6 -0.00932 -0.00109 0.00280
Cr7 -0.00096 0.00291 -0.01039
Cr8 0.17835 -0.32939 0.19333
Cu1 -0.00009 -0.00095 0.00104

O27 moved by -0.00030 -0.00604 0.01373
Li1 -0.00029 -0.00097 0.00013
Li2 -0.00509 0.00292 0.00202
Li3 0.00190 0.00057 -0.00174
Li4 0.00362 0.00619 -0.00352
Li5 -0.00421 -0.00041 0.00113
Li6 0.00129 -0.00335 -0.00349
O1 -0.00534 -0.03443 -0.02096
O2 -0.00384 0.00543 -0.00749
O3 -0.00196 -0.00154 0.00236
O4 0.00212 0.00549 -0.00063
O5 0.01268 0.00808 0.00095
O6 -0.00273 -0.00478 -0.00451
O7 0.00109 -0.00879 -0.00790
O8 0.00367 0.00034 0.00530
O9 0.00618 0.00746 0.00715
O10 0.03106 0.00876 0.00224
O11 0.00113 -0.01411 0.00754
O12 0.00052 0.00138 0.00072
O13 0.00484 -0.00420 0.00456
O14 -0.00211 -0.01342 -0.03095
O15 -0.00765 0.00378 0.00678
O16 0.00048 -0.00405 0.01133
O17 -0.00889 -0.00347 0.01252
O18 -0.00015 0.00520 -0.00056
O19 0.00148 0.00393 0.00264
O20 -0.00265 -0.00109 -0.00187
O21 0.00078 -0.00001 -0.00866
O22 0.00475 -0.00429 -0.00169
O23 0.00571 0.01003 0.00991
O24 -0.00096 -0.00233 -0.00087
O25 0.00219 -0.00479 0.00477
O26 -0.00423 -0.01192 0.03516
O27 -0.20684 0.33844 -0.30856
O28 0.00238 -0.00072 -0.00103
Na1 0.00136 0.00082 0.00305
Cr1 -0.00021 -0.00871 -0.00197
Cr2 -0.00073 0.00472 0.01154
Cr3 -0.00220 -0.00168 -0.01317
Cr4 -0.00224 0.00618 -0.00299
Cr5 -0.00373 0.02351 0.00856
Cr6 -0.01387 -0.00043 0.00426
Cr7 -0.00147 0.00316 -0.01095
Cr8 0.19285 -0.31706 0.28822
Cu1 -0.00071 0.00016 0.00070

O27 moved by 0.00030 0.00604 -0.01373
Li1 -0.00074 0.00158 0.00310
Li2 0.00053 -0.00389 -0.00372
Li3 0.00183 -0.00226 0.00137
Li4 -0.00282 -0.00625 0.00166
Li5 0.00362 0.00056 -0.00023
Li6 -0.00051 0.00276 0.00229
O1 -0.00464 -0.02991 -0.01732
O2 -0.00258 -0.00069 0.00001
O3 0.00025 -0.00082 -0.00440
O4 0.00103 0.00912 -0.00289
O5 0.00463 0.00830 -0.00108
O6 0.00099 0.00208 -0.00349
O7 -0.00202 0.00895 0.00959
O8 0.00355 -0.00551 -0.01227
O9 0.00499 0.00517 0.00542
O10 -0.03741 -0.01489 -0.00426
O11 0.00112 -0.01368 0.00598
O12 0.00001 0.00087 0.00158
O13 0.00230 -0.00099 0.00362
O14 0.00039 0.03092 0.04042
O15 0.00833 -0.01355 -0.01498
O16 -0.02247 0.03786 -0.03522
O17 -0.00408 -0.00110 -0.00057
O18 0.00260 0.00146 -0.00273
O19 -0.00602 0.00275 0.00039
O20 -0.00324 -0.00476 -0.00545
O21 -0.00605 -0.00148 0.00479
O22 0.00775 -0.00211 -0.00672
O23 0.00423 0.00883 0.00588
O24 0.00357 -0.00088 -0.00020
O25 -0.00102 -0.00723 0.00475
O26 0.00296 0.01108 -0.03342
O27 0.20011 -0.32887 0.30822
O28 -0.00455 0.00870 0.00564
Na1 0.00130 0.00138 0.00018
Cr1 -0.00275 0.01378 0.00885
Cr2 -0.00154 -0.00627 -0.00623
Cr3 -0.00171 0.00255 0.00179
Cr4 -0.00164 -0.00536 -0.00849
Cr5 0.00589 0.00149 0.02913
Cr6 0.01558 -0.00817 0.00443
Cr7 0.00163 0.00312 -0.00277
Cr8 -0.17472 0.29341 -0.28672
Cu1 0.00130 0.00197 0.00406

O28 moved by 0.01500 0.00001 0.00003
Li1 0.00010 -0.00080 0.00286
Li2 -0.00432 0.00016 -0.00162
Li3 0.00063 0.00060 0.00071
Li4 -0.00230 -0.00037 -0.00094
Li5 0.00699 -0.00519 -0.00326
Li6 0.00026 -0.00032 -0.00116
O1 -0.00479 -0.03181 -0.01978
O2 -0.00311 0.00212 -0.00343
O3 -0.00046 -0.00114 -0.00201
O4 0.00125 0.00481 -0.00115
O5 0.00612 0.00810 -0.00065
O6 0.00021 -0.00044 -0.00263
O7 0.00166 0.00048 -0.00023
O8 0.00393 -0.00327 -0.00497
O9 0.00529 0.00641 0.00609
O10 -0.00118 -0.00136 -0.00134
O11 0.00110 -0.01359 0.00662
O12 0.00177 -0.01317 -0.01169
O13 0.00591 -0.02394 -0.00141
O14 -0.00026 0.00795 0.00476
O15 0.00064 -0.00455 -0.00373
O16 -0.00960 0.01960 -0.01830
O17 -0.00597 -0.00200 0.00455
O18 0.00327 0.00599 -0.00129
O19 -0.00084 0.00344 0.00188
O20 -0.00432 -0.00413 -0.00411
O21 -0.00498 -0.00212 -0.00057
O22 0.00615 -0.00312 -0.00311
O23 0.00504 0.00930 0.00788
O24 -0.01465 0.01575 0.00862
O25 0.00049 -0.00597 0.00457
O26 -0.00086 -0.00009 0.00078
O27 0.00937 -0.00931 0.00774
O28 -0.07816 0.10193 0.05875
Na1 0.00243 0.00134 0.00083
Cr1 -0.00266 0.00216 0.00345
Cr2 -0.00678 -0.00581 0.00281
Cr3 -0.00279 0.00070 -0.00479
Cr4 0.07868 -0.06879 -0.04530
Cr5 0.00352 0.00927 0.02444
Cr6 0.00331 -0.00322 0.00401
Cr7 0.00161 0.00265 -0.00754
Cr8 -0.00214 0.00085 -0.00834
Cu1 0.00037 0.00090 0.00202

O28 moved by -0.01500 -0.00001 -0.00003
Li1 -0.00112 0.00138 0.00040
Li2 -0.00023 -0.00119 -0.00010
Li3 0.00308 -0.00227 -0.00107
Li4 0.00254 -0.00046 -0.00023
Li5 -0.00688 0.00494 0.00410
Li6 0.00051 -0.00023 -0.00012
O1 -0.00519 -0.03254 -0.01852
O2 -0.00332 0.00259 -0.00404
O3 -0.00126 -0.00123 -0.00001
O4 0.00190 0.00974 -0.00236
O5 0.01120 0.00828 0.00052
O6 -0.00189 -0.00218 -0.00531
O7 -0.00255 -0.00024 0.00186
O8 0.00331 -0.00190 -0.00202
O9 0.00587 0.00623 0.00648
O10 -0.00553 -0.00516 -0.00060
O11 0.00114 -0.01421 0.00691
O12 -0.00099 0.01581 0.01401
O13 0.00149 0.01908 0.00987
O14 -0.00109 0.01002 0.00593
O15 0.00000 -0.00526 -0.00452
O16 -0.01225 0.01403 -0.00545
O17 -0.00701 -0.00257 0.00744
O18 -0.00077 0.00089 -0.00197
O19 -0.00362 0.00323 0.00118
O20 -0.00160 -0.00170 -0.00319
O21 -0.00053 0.00062 -0.00317
O22 0.00634 -0.00327 -0.00526
O23 0.00487 0.00956 0.00789
O24 0.01739 -0.01863 -0.00953
O25 0.00065 -0.00608 0.00497
O26 -0.00028 -0.00006 -0.00031
O27 -0.00043 -0.00070 0.00375
O28 0.07354 -0.09106 -0.05236
Na1 0.00025 0.00090 0.00241
Cr1 -0.00035 0.00297 0.00342
Cr2 0.00438 0.00396 0.00254
Cr3 -0.00118 0.00021 -0.00663
Cr4 -0.08099 0.06605 0.03189
Cr5 -0.00129 0.01565 0.01332
Cr6 -0.00143 -0.00539 0.00457
Cr7 -0.00144 0.00363 -0.00621
Cr8 0.00454 -0.00455 -0.00338
Cu1 0.00024 0.00112 0.00289

O28 moved by -0.00011 0.01500 0.00000
Li1 -0.00198 0.00471 -0.00224
Li2 0.00265 -0.00190 0.00161
Li3 0.00325 -0.00571 -0.00336
Li4 -0.00066 0.00069 -0.00147
Li5 0.00020 0.00225 0.00133
Li6 0.00170 0.00080 0.00059
O1 -0.00491 -0.03399 -0.02024
O2 -0.00389 0.00465 -0.00555
O3 -0.00235 -0.00133 0.00339
O4 0.00372 0.01640 -0.00508
O5 0.01120 0.00698 0.00189
O6 -0.00064 -0.00199 -0.00604
O7 -0.00037 -0.00270 -0.00133
O8 0.00139 -0.00022 0.00188
O9 0.00653 0.00650 0.00704
O10 0.00451 -0.00044 -0.00075
O11 0.00130 -0.01452 0.00669
O12 -0.01870 -0.02605 0.03602
O13 -0.01871 0.03117 -0.01208
O14 -0.00152 0.01263 0.00711
O15 0.00115 -0.00031 -0.00039
O16 -0.01176 0.01173 -0.00468
O17 -0.00708 -0.00259 0.00707
O18 -0.00078 -0.00157 -0.00139
O19 -0.00248 0.00340 0.00169
O20 -0.00215 0.00001 -0.00941
O21 0.00070 0.01532 -0.01119
O22 0.00624 -0.00438 -0.00540
O23 0.00552 0.00972 0.00800
O24 0.04299 0.01002 0.01382
O25 0.00036 -0.00679 0.00592
O26 0.00046 0.00009 -0.00212
O27 -0.00200 0.00010 0.00261
O28 0.10035 -0.54128 -0.26352
Na1 -0.00058 -0.00252 0.00333
Cr1 -0.00004 -0.00189 -0.00072
Cr2 -0.01218 0.01197 0.00113
Cr3 -0.00056 -0.00006 -0.01037
Cr4 -0.08680 0.50488 0.23106
Cr5 0.00019 0.01992 0.01238
Cr6 -0.00948 -0.02020 0.01905
Cr7 -0.00326 0.00485 -0.00689
Cr8 -0.00095 -0.00940 -0.00314
Cu1 -0.00064 0.00106 0.00377

O28 moved by 0.00011 -0.01500 0.00000
Li1 0.00093 -0.00405 0.00537
Li2 -0.00709 0.00088 -0.00328
Li3 0.00052 0.00396 0.00291
Li4 0.00090 -0.00154 0.00028
Li5 0.00063 -0.00312 -0.00111
Li6 -0.00093 -0.00135 -0.00186
O1 -0.00509 -0.03037 -0.01802
O2 -0.00255 0.00010 -0.00196
O3 0.00060 -0.00104 -0.00532
O4 -0.00059 -0.00181 0.00160
O5 0.00621 0.00939 -0.00194
O6 -0.00107 -0.00064 -0.00190
O7 -0.00051 0.00288 0.00289
O8 0.00586 -0.00494 -0.00887
O9 0.00467 0.00615 0.00556
O10 -0.01136 -0.00607 -0.00123
O11 0.00094 -0.01333 0.00688
O12 0.01868 0.02701 -0.03279
O13 0.02515 -0.03535 0.01969
O14 0.00014 0.00540 0.00361
O15 -0.00052 -0.00943 -0.00781
O16 -0.01017 0.02184 -0.01881
O17 -0.00591 -0.00200 0.00496
O18 0.00320 0.00837 -0.00191
O19 -0.00203 0.00326 0.00136
O20 -0.00369 -0.00582 0.00222
O21 -0.00614 -0.01721 0.00750
O22 0.00624 -0.00203 -0.00297
O23 0.00439 0.00916 0.00779
O24 -0.03953 -0.01323 -0.01473
O25 0.00079 -0.00526 0.00362
O26 -0.00161 -0.00024 0.00260
O27 0.01079 -0.00994 0.00883
O28 -0.09579 0.51933 0.24733
Na1 0.00319 0.00474 -0.00005
Cr1 -0.00289 0.00697 0.00754
Cr2 0.00972 -0.01350 0.00433
Cr3 -0.00340 0.00094 -0.00106
Cr4 0.07578 -0.47274 -0.22144
Cr5 0.00203 0.00510 0.02510
Cr6 0.01143 0.01151 -0.01055
Cr7 0.00335 0.00148 -0.00694
Cr8 0.00346 0.00558 -0.00852
Cu1 0.00123 0.00096 0.00112

O28 moved by -0.00030 -0.00604 0.01373
Li1 -0.00004 0.00037 0.00033
Li2 -0.00122 -0.00063 -0.00015
Li3 0.00247 -0.00128 -0.00137
Li4 0.00002 -0.00062 -0.00024
Li5 -0.00085 0.00044 0.00389
Li6 -0.00010 0.00018 -0.00175
O1 -0.00565 -0.03235 -0.01774
O2 -0.00346 0.00309 -0.00454
O3 -0.00106 -0.00130 -0.00038
O4 0.00132 0.00667 -0.00140
O5 0.01086 0.00750 0.00237
O6 -0.00115 -0.00176 -0.00420
O7 -0.00065 -0.00027 0.00001
O8 0.00305 -0.00191 -0.00234
O9 0.00591 0.00663 0.00691
O10 -0.00660 -0.00392 -0.00150
O11 0.00104 -0.01455 0.00729
O12 -0.00164 0.03057 0.00815
O13 0.00043 -0.01867 -0.02654
O14 -0.00074 0.00909 0.00524
O15 0.00067 -0.00360 -0.00335
O16 -0.01321 0.01484 -0.00653
O17 -0.00712 -0.00282 0.00814
O18 0.00241 0.00500 -0.00184
O19 -0.00212 0.00330 0.00163
O20 -0.00415 -0.00712 -0.00017
O21 -0.00214 -0.00504 -0.00240
O22 0.00613 -0.00348 -0.00441
O23 0.00514 0.00992 0.00847
O24 0.00586 0.00082 -0.00383
O25 0.00062 -0.00593 0.00498
O26 -0.00050 0.00005 0.00035
O27 0.00400 -0.00421 0.00472
O28 0.01250 -0.01666 -0.08766
Na1 0.00078 0.00162 0.00241
Cr1 -0.00135 0.00119 0.00279
Cr2 -0.00192 -0.00224 0.00432
Cr3 -0.00187 0.00003 -0.00709
Cr4 -0.01117 0.00895 0.10289
Cr5 0.00161 0.01528 0.01128
Cr6 0.00356 -0.00031 0.00459
Cr7 -0.00249 0.00410 -0.00877
Cr8 0.00266 -0.00204 -0.00489
Cu1 0.00014 0.00109 0.00233

O28 moved by 0.00030 0.00604 -0.01373
Li1 -0.00098 0.00021 0.00292
Li2 -0.00331 -0.00040 -0.00158
Li3 0.00125 -0.00039 0.00100
Li4 0.00023 -0.00022 -0.00096
Li5 0.00069 -0.00022 -0.00264
Li6 0.00086 -0.00073 0.00050
O1 -0.00430 -0.03199 -0.02060
O2 -0.00298 0.00164 -0.00293
O3 -0.00066 -0.00107 -0.00165
O4 0.00183 0.00788 -0.00211
O5 0.00643 0.00890 -0.00256
O6 -0.00057 -0.00088 -0.00377
O7 -0.00027 0.00051 0.00163
O8 0.00420 -0.00326 -0.00465
O9 0.00525 0.00601 0.00566
O10 -0.00016 -0.00259 -0.00046
O11 0.00121 -0.01324 0.00624
O12 0.00203 -0.02769 -0.00571
O13 0.00650 0.01373 0.03494
O14 -0.00061 0.00890 0.00546
O15 -0.00004 -0.00622 -0.00490
O16 -0.00858 0.01876 -0.01719
O17 -0.00586 -0.00174 0.00384
O18 0.00009 0.00188 -0.00145
O19 -0.00235 0.00336 0.00143
O20 -0.00177 0.00120 -0.00696
O21 -0.00336 0.00337 -0.00132
O22 0.00636 -0.00292 -0.00397
O23 0.00477 0.00893 0.00729
O24 -0.00354 -0.00409 0.00268
O25 0.00053 -0.00613 0.00455
O26 -0.00063 -0.00020 0.00010
O27 0.00484 -0.00570 0.00676
O28 -0.01492 0.02753 0.09439
Na1 0.00189 0.00060 0.00083
Cr1 -0.00165 0.00395 0.00408
Cr2 -0.00034 0.00039 0.00111
Cr3 -0.00210 0.00087 -0.00431
Cr4 0.00811 -0.01170 -0.11706
Cr5 0.00055 0.00967 0.02655
Cr6 -0.00163 -0.00829 0.00397
Cr7 0.00269 0.00218 -0.00495
Cr8 -0.00022 -0.00170 -0.00679
Cu1 0.00047 0.00094 0.00259

Na1 moved by 0.01500 0.00001 0.00003
Li1 -0.00102 0.00105 0.00187
Li2 0.00318 0.00110 -0.00127
Li3 0.00214 -0.00160 0.00014
Li4 0.00150 -0.00097 -0.00092
Li5 -0.00196 0.00195 0.00100
Li6 0.00014 0.00007 -0.00099
O1 0.00983 -0.04519 -0.02968
O2 0.01301 0.00649 -0.00029
O3 0.00056 -0.00087 -0.00406
O4 0.00192 0.00833 -0.00151
O5 0.01327 0.00826 0.00057
O6 -0.00133 -0.00173 -0.00472
O7 -0.00093 0.00027 0.00043
O8 0.00543 0.00273 -0.00332
O9 0.00638 0.00640 0.00715
O10 -0.00638 -0.00343 -0.00136
O11 0.00083 -0.01504 0.00692
O12 -0.00037 0.00100 0.00240
O13 0.01623 0.00251 0.00110
O14 -0.00429 0.00633 0.00321
O15 -0.00097 -0.00177 -0.00200
O16 -0.01194 0.01842 -0.01317
O17 -0.00756 -0.00282 0.00832
O18 0.00120 0.00356 -0.00182
O19 -0.01213 0.00196 -0.00014
O20 -0.00263 -0.00270 -0.00307
O21 -0.00257 -0.00230 -0.00273
O22 0.00582 -0.00354 -0.00529
O23 0.00479 0.00978 0.00778
O24 0.00626 0.00168 -0.00145
O25 0.00022 -0.00655 0.00523
O26 -0.00075 -0.00019 -0.00009
O27 0.00343 -0.00545 0.00553
O28 -0.00002 0.00215 0.00091
Na1 -0.04994 0.00667 0.02454
Cr1 0.01067 -0.00615 0.01258
Cr2 -0.00103 -0.00111 0.00397
Cr3 0.00437 0.00156 -0.01299
Cr4 -0.01077 0.00469 -0.01081
Cr5 -0.00096 0.00396 0.01331
Cr6 0.00152 -0.00739 0.00136
Cr7 -0.00142 0.00490 -0.00605
Cr8 0.00571 0.00193 -0.00327
Cu1 0.00052 0.00106 0.00270

Na1 moved by -0.01500 -0.00001 -0.00003
Li1 0.00001 -0.00045 0.00134
Li2 -0.00776 -0.00221 -0.00043
Li3 0.00159 -0.00009 -0.00053
Li4 -0.00126 0.00014 -0.00028
Li5 0.00190 -0.00186 0.00008
Li6 0.00061 -0.00062 -0.00026
O1 -0.01953 -0.01997 -0.00922
O2 -0.02118 -0.00150 -0.00809
O3 -0.00230 -0.00151 0.00209
O4 0.00122 0.00621 -0.00199
O5 0.00403 0.00812 -0.00070
O6 -0.00039 -0.00093 -0.00327
O7 0.00002 -0.00005 0.00118
O8 0.00178 -0.00786 -0.00376
O9 0.00479 0.00624 0.00542
O10 -0.00041 -0.00307 -0.00063
O11 0.00141 -0.01276 0.00662
O12 0.00090 0.00125 -0.00008
O13 -0.00940 -0.00820 0.00745
O14 0.00291 0.01157 0.00741
O15 0.00160 -0.00803 -0.00622
O16 -0.00992 0.01515 -0.01044
O17 -0.00542 -0.00175 0.00368
O18 0.00128 0.00330 -0.00147
O19 0.00771 0.00469 0.00323
O20 -0.00327 -0.00311 -0.00421
O21 -0.00295 0.00055 -0.00114
O22 0.00665 -0.00285 -0.00307
O23 0.00512 0.00908 0.00799
O24 -0.00361 -0.00487 0.00037
O25 0.00093 -0.00549 0.00430
O26 -0.00036 0.00003 0.00051
O27 0.00538 -0.00447 0.00594
O28 -0.00221 0.00590 0.00372
Na1 0.05455 -0.00330 -0.01981
Cr1 -0.01370 0.01132 -0.00581
Cr2 -0.00130 -0.00069 0.00147
Cr3 -0.00842 -0.00062 0.00158
Cr4 0.00691 -0.00390 -0.00075
Cr5 0.00315 0.02107 0.02439
Cr6 0.00049 -0.00128 0.00718
Cr7 0.00160 0.00139 -0.00772
Cr8 -0.00325 -0.00557 -0.00829
Cu1 0.00007 0.00097 0.00224

Na1 moved by -0.00011 0.01500 0.00000
Li1 -0.00125 0.00071 0.00102
Li2 -0.00060 -0.00177 -0.00095
Li3 0.00149 -0.00159 -0.00064
Li4 -0.00042 0.00083 -0.00079
Li5 0.00161 0.00754 0.00113
Li6 0.00128 -0.00060 -0.00009
O1 -0.02306 -0.01873 -0.00793
O2 -0.00531 0.00354 -0.00453
O3 -0.00081 -0.00135 0.00045
O4 0.00240 0.01108 -0.00348
O5 0.00509 0.00741 -0.00180
O6 -0.00023 -0.00054 -0.00345
O7 -0.00056 -0.00024 0.00157
O8 0.00476 0.01467 -0.00533
O9 0.00724 0.00922 0.00773
O10 0.00164 -0.00389 0.00026
O11 0.00117 -0.01293 0.00585
O12 -0.00146 0.00057 0.00527
O13 0.01472 0.00481 0.00103
O14 -0.00094 0.00976 0.00526
O15 0.00099 -0.00562 -0.00409
O16 -0.00973 0.01419 -0.01031
O17 -0.00519 -0.00158 0.00185
O18 0.00115 0.00201 -0.00093
O19 -0.00396 0.00383 0.00127
O20 -0.00448 -0.00602 -0.00598
O21 -0.00018 0.02216 0.01437
O22 0.00630 -0.00374 -0.00543
O23 0.00484 0.00825 0.00710
O24 0.00728 -0.00277 0.00343
O25 -0.00002 -0.00848 0.00627
O26 -0.00033 -0.00007 -0.00121
O27 0.00364 -0.00552 0.00515
O28 -0.00089 0.00040 0.00127
Na1 0.00634 -0.08708 -0.01683
Cr1 -0.00404 0.00396 0.00062
Cr2 -0.00557 0.00122 0.00004
Cr3 0.00381 -0.00127 -0.01802
Cr4 -0.00279 0.01178 -0.01938
Cr5 -0.00033 0.02498 0.02919
Cr6 -0.00608 -0.00122 0.01553
Cr7 0.00254 0.00400 -0.00316
Cr8 -0.00040 -0.00281 -0.00439
Cu1 0.00029 0.00090 0.00303

Na1 moved by 0.00011 -0.01500 0.00000
Li1 0.00023 -0.00010 0.00220
Li2 -0.00391 0.00075 -0.00076
Li3 0.00224 -0.00011 0.00026
Li4 0.00066 -0.00167 -0.00040
Li5 -0.00158 -0.00729 -0.00002
Li6 -0.00052 0.00005 -0.00117
O1 0.01409 -0.04648 -0.03133
O2 -0.00104 0.00118 -0.00293
O3 -0.00090 -0.00102 -0.00247
O4 0.00076 0.00348 -0.00002
O5 0.01223 0.00898 0.00169
O6 -0.00150 -0.00213 -0.00455
O7 -0.00036 0.00046 0.00006
O8 0.00290 -0.01890 -0.00245
O9 0.00393 0.00344 0.00484
O10 -0.00834 -0.00260 -0.00222
O11 0.00108 -0.01488 0.00769
O12 0.00200 0.00167 -0.00295
O13 -0.00814 -0.01051 0.00767
O14 -0.00041 0.00826 0.00547
O15 -0.00035 -0.00413 -0.00411
O16 -0.01215 0.01938 -0.01329
O17 -0.00781 -0.00300 0.01017
O18 0.00133 0.00485 -0.00236
O19 -0.00054 0.00284 0.00178
O20 -0.00143 0.00020 -0.00131
O21 -0.00544 -0.02264 -0.01667
O22 0.00618 -0.00266 -0.00294
O23 0.00508 0.01062 0.00867
O24 -0.00471 -0.00043 -0.00456
O25 0.00117 -0.00357 0.00324
O26 -0.00080 -0.00008 0.00165
O27 0.00515 -0.00437 0.00630
O28 -0.00132 0.00763 0.00331
Na1 -0.00459 0.08869 0.01976
Cr1 0.00107 0.00106 0.00624
Cr2 0.00328 -0.00301 0.00538
Cr3 -0.00774 0.00214 0.00662
Cr4 -0.00119 -0.01111 0.00807
Cr5 0.00261 0.00000 0.00842
Cr6 0.00798 -0.00742 -0.00695
Cr7 -0.00240 0.00229 -0.01062
Cr8 0.00283 -0.00100 -0.00728
Cu1 0.00030 0.00113 0.00190

Na1 moved by -0.00030 -0.00604 0.01373
Li1 -0.00006 0.00063 0.00493
Li2 -0.00341 -0.00018 -0.00309
Li3 0.00132 -0.00106 0.00218
Li4 0.00029 -0.00112 -0.00199
Li5 -0.00015 -0.00246 -0.00242
Li6 0.00052 0.00028 0.00126
O1 -0.01107 -0.02665 -0.01569
O2 0.00428 0.00266 -0.00017
O3 -0.00043 -0.00082 -0.00411
O4 0.00214 0.00706 -0.00316
O5 0.00740 0.00810 -0.00022
O6 -0.00148 -0.00139 -0.00453
O7 -0.00047 0.00076 0.00070
O8 0.00208 -0.01864 0.00054
O9 0.00539 0.00544 0.00330
O10 0.00026 -0.00343 -0.00001
O11 0.00083 -0.01494 0.00640
O12 0.00225 0.00171 -0.00318
O13 -0.00965 -0.01100 0.01002
O14 -0.00137 0.00746 0.00538
O15 -0.00033 -0.00275 -0.00261
O16 -0.01099 0.01649 -0.01083
O17 -0.00607 -0.00188 0.00502
O18 0.00109 0.00447 -0.00245
O19 -0.00141 0.00303 0.00136
O20 -0.00413 -0.00469 -0.00610
O21 -0.00161 0.01034 0.00623
O22 0.00603 -0.00313 -0.00347
O23 0.00491 0.00931 0.00703
O24 -0.00803 0.00234 -0.00562
O25 0.00086 -0.00362 0.00253
O26 -0.00091 -0.00088 0.00010
O27 0.00455 -0.00552 0.00704
O28 -0.00195 0.00708 0.00421
Na1 0.02110 0.01941 -0.04861
Cr1 0.00279 -0.00257 0.00761
Cr2 0.00613 -0.00447 0.00557
Cr3 -0.01008 -0.00384 0.00951
Cr4 -0.00066 -0.01395 0.00646
Cr5 0.00135 0.01580 0.01973
Cr6 -0.00358 0.00102 0.01134
Cr7 0.00134 0.00422 -0.00638
Cr8 0.00011 -0.00021 -0.00652
Cu1 0.00079 0.00155 0.00268

Na1 moved by 0.00030 0.00604 -0.01373
Li1 -0.00097 -0.00003 -0.00173
Li2 -0.00109 -0.00085 0.00136
Li3 0.00240 -0.00063 -0.00256
Li4 -0.00005 0.00027 0.00079
Li5 0.00012 0.00254 0.00352
Li6 0.00025 -0.00084 -0.00252
O1 0.00101 -0.03773 -0.02246
O2 -0.01104 0.00212 -0.00736
O3 -0.00126 -0.00155 0.00208
O4 0.00102 0.00744 -0.00035
O5 0.00992 0.00828 0.00008
O6 -0.00025 -0.00127 -0.00346
O7 -0.00046 -0.00053 0.00095
O8 0.00570 0.01471 -0.00836
O9 0.00573 0.00715 0.00931
O10 -0.00698 -0.00306 -0.00195
O11 0.00142 -0.01285 0.00713
O12 -0.00171 0.00054 0.00551
O13 0.01607 0.00501 -0.00136
O14 0.00002 0.01055 0.00535
O15 0.00097 -0.00703 -0.00561
O16 -0.01088 0.01707 -0.01276
O17 -0.00692 -0.00269 0.00696
O18 0.00138 0.00240 -0.00084
O19 -0.00311 0.00363 0.00168
O20 -0.00177 -0.00111 -0.00118
O21 -0.00396 -0.01162 -0.00991
O22 0.00646 -0.00328 -0.00491
O23 0.00500 0.00955 0.00874
O24 0.01056 -0.00545 0.00447
O25 0.00029 -0.00842 0.00698
O26 -0.00023 0.00072 0.00035
O27 0.00427 -0.00438 0.00443
O28 -0.00027 0.00099 0.00041
Na1 -0.01776 -0.01794 0.05203
Cr1 -0.00581 0.00765 -0.00071
Cr2 -0.00837 0.00265 -0.00016
Cr3 0.00628 0.00492 -0.02098
Cr4 -0.00336 0.01442 -0.01787
Cr5 0.00086 0.00927 0.01803
Cr6 0.00552 -0.00959 -0.00283
Cr7 -0.00118 0.00206 -0.00735
Cr8 0.00233 -0.00356 -0.00517
Cu1 -0.00019 0.00047 0.00226

Cr1 moved by 0.01500 0.00001 0.00003
Li1 0.01043 -0.00864 -0.00703
Li2 -0.00973 -0.00616 0.00545
Li3 0.00054 0.00807 -0.01202
Li4 -0.00132 -0.00099 -0.00001
Li5 0.00376 -0.00187 -0.00135
Li6 0.00090 0.00255 0.00321
O1 -0.00753 -0.03366 -0.01824
O2 0.15472 -0.15850 0.11066
O3 0.20542 0.03073 -0.21979
O4 0.00075 0.00508 -0.00049
O5 -0.00073 0.00713 -0.00148
O6 0.00326 -0.00071 -0.00107
O7 0.00111 0.00057 -0.00219
O8 -0.02397 0.00328 0.01560
O9 -0.01265 -0.00487 -0.00358
O10 0.00153 -0.00297 0.00026
O11 0.00312 -0.00484 0.00502
O12 -0.00352 0.00100 0.00820
O13 0.00171 0.00082 0.00055
O14 0.00245 0.00662 0.00489
O15 0.06752 -0.03821 -0.02427
O16 -0.01062 0.01817 -0.01146
O17 -0.00684 -0.00278 0.00791
O18 0.00208 0.00534 -0.00419
O19 0.18710 0.08571 0.04375
O20 -0.00460 -0.00396 -0.00514
O21 -0.00333 -0.00152 -0.00491
O22 0.00772 0.00026 -0.00231
O23 0.00789 0.00861 0.00732
O24 -0.00663 -0.00203 -0.00239
O25 -0.00842 0.00001 0.00037
O26 -0.00032 -0.00138 0.00092
O27 0.00531 -0.00493 0.00718
O28 -0.00226 0.00542 0.00306
Na1 0.01351 -0.00140 0.00555
Cr1 -0.71988 0.10627 0.07235
Cr2 -0.00046 -0.00655 0.00541
Cr3 0.13025 -0.02057 0.00962
Cr4 0.00625 0.00033 -0.00682
Cr5 0.00942 0.01426 0.01758
Cr6 -0.00142 -0.00120 0.00695
Cr7 0.00075 -0.00395 -0.00629
Cr8 -0.00286 -0.00134 -0.00852
Cu1 -0.00042 0.00280 0.00176

Cr1 moved by -0.01500 -0.00001 -0.00003
Li1 -0.01157 0.00924 0.01015
Li2 0.00533 0.00517 -0.00728
Li3 0.00311 -0.00981 0.01163
Li4 0.00169 0.00000 -0.00130
Li5 -0.00381 0.00200 0.00249
Li6 -0.00015 -0.00314 -0.00453
O1 -0.00241 -0.03060 -0.02005
O2 -0.16244 0.15610 -0.11450
O3 -0.20436 -0.03226 0.20468
O4 0.00241 0.00949 -0.00302
O5 0.01832 0.00924 0.00139
O6 -0.00503 -0.00195 -0.00695
O7 -0.00207 -0.00035 0.00392
O8 0.03064 -0.00837 -0.02202
O9 0.02381 0.01740 0.01608
O10 -0.00825 -0.00353 -0.00220
O11 -0.00088 -0.02289 0.00850
O12 0.00410 0.00125 -0.00593
O13 0.00543 -0.00598 0.00764
O14 -0.00387 0.01141 0.00584
O15 -0.06804 0.02590 0.01408
O16 -0.01134 0.01544 -0.01219
O17 -0.00614 -0.00179 0.00405
O18 0.00039 0.00150 0.00095
O19 -0.21328 -0.08766 -0.04748
O20 -0.00129 -0.00185 -0.00215
O21 -0.00216 -0.00003 0.00117
O22 0.00477 -0.00667 -0.00620
O23 0.00202 0.01032 0.00840
O24 0.00934 -0.00116 0.00133
O25 0.00976 -0.01172 0.00897
O26 -0.00082 0.00124 -0.00041
O27 0.00345 -0.00503 0.00436
O28 0.00006 0.00260 0.00155
Na1 -0.01087 0.00354 -0.00222
Cr1 0.73988 -0.08378 -0.04658
Cr2 -0.00185 0.00484 -0.00009
Cr3 -0.13525 0.02146 -0.02179
Cr4 -0.01018 0.00040 -0.00468
Cr5 -0.00735 0.01060 0.02014
Cr6 0.00329 -0.00746 0.00163
Cr7 -0.00077 0.01018 -0.00731
Cr8 0.00538 -0.00237 -0.00331
Cu1 0.00098 -0.00091 0.00323

Cr1 moved by -0.00011 0.01500 0.00000
Li1 -0.00075 -0.00262 0.00469
Li2 0.00270 0.01237 -0.01134
Li3 0.00424 0.00163 -0.00609
Li4 -0.01154 0.01606 0.00927
Li5 0.00205 -0.00128 0.00137
Li6 0.00054 0.00104 0.00087
O1 -0.00462 -0.03823 -0.02214
O2 -0.16736 0.33972 -0.20427
O3 0.02949 0.09807 -0.05750
O4 0.00140 0.00695 -0.00115
O5 0.00562 0.00410 0.00079
O6 0.00072 -0.00059 -0.00203
O7 0.00040 -0.00186 -0.00079
O8 -0.00125 0.00304 0.00144
O9 0.00259 0.00339 0.00385
O10 -0.00489 -0.00171 -0.00396
O11 0.00082 -0.03158 0.01016
O12 -0.00144 0.00114 0.00401
O13 0.00739 -0.00976 0.01063
O14 -0.00347 0.01805 0.01258
O15 -0.02015 0.48337 0.24646
O16 -0.00469 0.01134 -0.00827
O17 -0.00727 -0.00297 0.00778
O18 0.00155 0.00498 -0.00334
O19 0.04811 0.08301 0.01275
O20 -0.00332 -0.00316 -0.00400
O21 -0.00311 0.00113 0.00117
O22 0.00563 -0.01326 -0.00326
O23 0.00055 -0.00413 0.00662
O24 0.00225 -0.00161 -0.00043
O25 0.00094 0.00006 0.00246
O26 -0.00019 -0.00017 0.00018
O27 0.00580 0.00142 -0.00383
O28 -0.00150 -0.00046 -0.00119
Na1 -0.00738 0.00254 -0.00353
Cr1 0.09570 -1.01862 -0.00337
Cr2 -0.00348 -0.00301 0.00372
Cr3 0.01939 -0.01082 0.00016
Cr4 -0.00418 0.00796 -0.00836
Cr5 0.00238 0.02306 0.01665
Cr6 0.00463 -0.00625 0.00282
Cr7 0.00664 0.04236 -0.01167
Cr8 0.00136 -0.01725 0.00066
Cu1 -0.00232 0.00254 -0.00054

Cr1 moved by 0.00011 -0.01500 0.00000
Li1 -0.00024 0.00348 -0.00142
Li2 -0.00733 -0.01360 0.01001
Li3 -0.00042 -0.00359 0.00587
Li4 0.01148 -0.01661 -0.01018
Li5 -0.00207 0.00132 -0.00030
Li6 0.00020 -0.00153 -0.00210
O1 -0.00538 -0.02615 -0.01614
O2 0.17316 -0.35039 0.21395
O3 -0.03055 -0.10043 0.05592
O4 0.00174 0.00766 -0.00236
O5 0.01142 0.01226 -0.00092
O6 -0.00250 -0.00209 -0.00606
O7 -0.00125 0.00205 0.00228
O8 0.00833 -0.00814 -0.00804
O9 0.00855 0.00900 0.00864
O10 -0.00183 -0.00477 0.00200
O11 0.00131 0.00403 0.00351
O12 0.00206 0.00110 -0.00198
O13 -0.00040 0.00476 -0.00267
O14 0.00217 -0.00016 -0.00200
O15 0.01859 -0.46248 -0.23112
O16 -0.01705 0.02220 -0.01531
O17 -0.00569 -0.00162 0.00429
O18 0.00094 0.00192 -0.00001
O19 -0.05550 -0.07594 -0.00987
O20 -0.00261 -0.00269 -0.00330
O21 -0.00240 -0.00268 -0.00491
O22 0.00679 0.00686 -0.00490
O23 0.00932 0.02278 0.00933
O24 0.00035 -0.00158 -0.00067
O25 0.00030 -0.01194 0.00701
O26 -0.00092 -0.00001 0.00029
O27 0.00306 -0.01123 0.01515
O28 -0.00073 0.00843 0.00575
Na1 0.01025 -0.00027 0.00686
Cr1 -0.10700 1.00837 -0.03177
Cr2 0.00116 0.00124 0.00190
Cr3 -0.02270 0.01130 -0.01155
Cr4 0.00033 -0.00729 -0.00284
Cr5 -0.00007 0.00198 0.02095
Cr6 -0.00269 -0.00243 0.00580
Cr7 -0.00616 -0.03610 -0.00222
Cr8 0.00110 0.01348 -0.01224
Cu1 0.00285 -0.00050 0.00541

Cr1 moved by -0.00030 -0.00604 0.01373
Li1 -0.01005 0.01523 0.01206
Li2 -0.00783 -0.01801 0.01138
Li3 -0.00030 -0.01319 0.01937
Li4 -0.00131 0.00353 0.00015
Li5 0.00023 0.00138 -0.00021
Li6 0.00084 0.00142 0.00074
O1 -0.00600 -0.02812 -0.01623
O2 0.17970 -0.32952 0.30927
O3 -0.21670 -0.10124 0.38287
O4 0.00232 0.01226 -0.00522
O5 0.01149 0.00922 0.00158
O6 -0.00555 -0.00287 -0.01122
O7 0.00144 -0.00011 -0.00348
O8 -0.00114 -0.00330 0.00606
O9 0.01305 0.00708 0.00916
O10 -0.00683 -0.00396 -0.00345
O11 0.00216 -0.01638 0.01096
O12 0.00660 0.00193 -0.01278
O13 -0.00199 0.00646 -0.00432
O14 0.00475 -0.00184 -0.00860
O15 -0.00396 0.02344 0.11970
O16 -0.01004 0.01648 -0.01084
O17 -0.00669 -0.00223 0.00645
O18 0.00054 0.00321 -0.00304
O19 0.01613 -0.01128 0.05223
O20 -0.00370 -0.00605 -0.00629
O21 -0.00164 -0.00244 -0.00854
O22 0.00247 0.00105 0.00669
O23 0.00768 0.02198 0.01485
O24 -0.00033 -0.00129 -0.00135
O25 0.00046 -0.00827 0.00545
O26 0.00165 -0.00094 -0.00478
O27 0.00621 -0.00583 0.00499
O28 -0.00092 0.00207 0.00144
Na1 0.01316 -0.00191 0.00687
Cr1 0.01075 0.43271 -0.90947
Cr2 0.00136 0.00201 0.01141
Cr3 0.00552 -0.00211 -0.01254
Cr4 -0.00177 -0.00472 0.00768
Cr5 -0.00089 0.00785 0.01477
Cr6 0.00158 -0.00469 0.01485
Cr7 -0.00176 -0.00973 -0.02543
Cr8 -0.00343 0.01100 0.01205
Cu1 0.00273 -0.00025 0.00474

Cr1 moved by 0.00030 0.00604 -0.01373
Li1 0.00932 -0.01494 -0.00895
Li2 0.00311 0.01658 -0.01285
Li3 0.00405 0.01191 -0.02025
Li4 0.00175 -0.00458 -0.00148
Li5 -0.00028 -0.00132 0.00119
Li6 -0.00009 -0.00192 -0.00190
O1 -0.00400 -0.03624 -0.02204
O2 -0.16976 0.31015 -0.30199
O3 0.23600 0.10157 -0.41106
O4 0.00080 0.00222 0.00176
O5 0.00576 0.00720 -0.00175
O6 0.00399 0.00027 0.00339
O7 -0.00236 0.00038 0.00513
O8 0.00809 -0.00184 -0.01271
O9 -0.00225 0.00539 0.00321
O10 0.00017 -0.00255 0.00152
O11 0.00009 -0.01127 0.00255
O12 -0.00624 0.00033 0.01545
O13 0.00900 -0.01143 0.01230
O14 -0.00589 0.01950 0.01882
O15 0.00596 -0.03284 -0.12862
O16 -0.01192 0.01723 -0.01282
O17 -0.00626 -0.00235 0.00552
O18 0.00197 0.00368 -0.00028
O19 -0.02118 0.01791 -0.04956
O20 -0.00224 0.00020 -0.00105
O21 -0.00390 0.00086 0.00478
O22 0.01001 -0.00721 -0.01508
O23 0.00222 -0.00349 0.00075
O24 0.00281 -0.00191 0.00023
O25 0.00069 -0.00350 0.00381
O26 -0.00276 0.00073 0.00522
O27 0.00263 -0.00416 0.00663
O28 -0.00132 0.00612 0.00329
Na1 -0.01020 0.00412 -0.00362
Cr1 -0.05340 -0.40576 0.92898
Cr2 -0.00371 -0.00396 -0.00607
Cr3 -0.00791 0.00230 0.00154
Cr4 -0.00185 0.00534 -0.01931
Cr5 0.00316 0.01704 0.02297
Cr6 0.00032 -0.00387 -0.00621
Cr7 0.00209 0.01599 0.01195
Cr8 0.00571 -0.01424 -0.02355
Cu1 -0.00222 0.00235 0.00018

Cr2 moved by 0.01500 0.00001 0.00003
Li1 0.00194 0.00323 -0.00233
Li2 0.00864 0.00513 -0.00695
Li3 0.01597 0.00076 0.00318
Li4 0.00047 -0.00747 -0.00889
Li5 -0.00334 0.00342 0.00393
Li6 0.00068 0.00282 -0.00275
O1 -0.00366 -0.03487 -0.02303
O2 -0.00510 0.00437 -0.00581
O3 -0.00254 -0.00046 -0.00118
O4 -0.00144 0.00952 -0.00118
O5 0.00571 0.00876 -0.00124
O6 0.16456 0.14085 0.11189
O7 0.18227 -0.03332 -0.21654
O8 0.00380 -0.00287 -0.00506
O9 0.00700 0.00896 0.01088
O10 -0.01297 -0.00276 -0.00334
O11 0.00046 -0.01599 0.00826
O12 -0.02517 -0.00432 0.02244
O13 -0.01485 0.00909 -0.00886
O14 0.00083 0.00281 0.00489
O15 -0.00041 -0.00370 -0.00348
O16 -0.00814 0.01714 -0.01151
O17 -0.00797 -0.00044 0.00908
O18 0.06617 0.04629 -0.02571
O19 -0.00181 0.00314 0.00207
O20 -0.00376 -0.00531 -0.00340
O21 -0.00445 -0.00019 0.00060
O22 0.00357 -0.00314 -0.00088
O23 0.00322 0.00742 0.00575
O24 0.17284 -0.09154 0.02985
O25 0.00458 -0.00674 0.00699
O26 0.00197 -0.00468 0.00192
O27 0.00833 -0.00614 0.00576
O28 -0.00656 -0.00700 -0.00352
Na1 0.00145 -0.00328 0.00755
Cr1 -0.00085 0.00023 0.00521
Cr2 -0.67023 -0.09569 0.08535
Cr3 -0.00340 0.00037 -0.01282
Cr4 0.11625 0.02677 0.00496
Cr5 0.00123 0.01577 0.02111
Cr6 0.01033 -0.00575 0.00354
Cr7 0.00415 0.00464 -0.00801
Cr8 0.00088 0.00384 -0.00462
Cu1 -0.01067 0.01031 0.00591

Cr2 moved by -0.01500 -0.00001 -0.00003
Li1 -0.00297 -0.00266 0.00561
Li2 -0.01328 -0.00618 0.00515
Li3 -0.01220 -0.00237 -0.00343
Li4 -0.00030 0.00664 0.00768
Li5 0.00336 -0.00336 -0.00286
Li6 0.00016 -0.00319 0.00136
O1 -0.00634 -0.02949 -0.01523
O2 -0.00130 0.00033 -0.00164
O3 0.00084 -0.00190 -0.00089
O4 0.00462 0.00489 -0.00229
O5 0.01167 0.00762 0.00114
O6 -0.16539 -0.13520 -0.11465
O7 -0.18202 0.03309 0.20738
O8 0.00344 -0.00229 -0.00185
O9 0.00412 0.00372 0.00175
O10 0.00643 -0.00372 0.00141
O11 0.00179 -0.01181 0.00528
O12 0.02523 0.00658 -0.01971
O13 0.02187 -0.01413 0.01693
O14 -0.00218 0.01508 0.00581
O15 0.00106 -0.00607 -0.00474
O16 -0.01380 0.01651 -0.01214
O17 -0.00495 -0.00420 0.00284
O18 -0.06430 -0.03676 0.02084
O19 -0.00259 0.00354 0.00103
O20 -0.00223 -0.00055 -0.00395
O21 -0.00102 -0.00137 -0.00435
O22 0.00896 -0.00328 -0.00754
O23 0.00676 0.01144 0.01007
O24 -0.18871 0.09722 -0.03583
O25 -0.00349 -0.00516 0.00246
O26 -0.00311 0.00459 -0.00158
O27 0.00049 -0.00385 0.00567
O28 0.00457 0.01496 0.00810
Na1 0.00119 0.00557 -0.00440
Cr1 -0.00224 0.00487 0.00164
Cr2 0.68663 0.07495 -0.06712
Cr3 -0.00054 0.00036 0.00134
Cr4 -0.12139 -0.02628 -0.01709
Cr5 0.00096 0.00913 0.01659
Cr6 -0.00851 -0.00276 0.00506
Cr7 -0.00402 0.00168 -0.00572
Cr8 0.00144 -0.00742 -0.00699
Cu1 0.01127 -0.00875 -0.00114

Cr2 moved by -0.00011 0.01500 0.00000
Li1 -0.00138 -0.00163 0.00212
Li2 -0.00316 -0.00269 -0.00398
Li3 0.01380 0.00153 0.00725
Li4 -0.00250 0.00135 0.00337
Li5 0.00238 0.00007 0.00098
Li6 0.01031 0.01545 -0.01037
O1 -0.00528 -0.02972 -0.01617
O2 -0.00266 0.00202 -0.00307
O3 -0.00028 0.00098 -0.00648
O4 -0.00061 -0.00083 0.00100
O5 0.00579 0.00808 -0.00030
O6 0.15406 0.24868 0.14559
O7 -0.03729 0.09629 0.07620
O8 0.00278 -0.00213 -0.00187
O9 0.00343 0.01219 0.01416
O10 0.00135 -0.00640 -0.00094
O11 0.00205 -0.01747 0.00963
O12 0.00552 0.00748 -0.00773
O13 0.00869 -0.00637 0.00768
O14 -0.00134 -0.01051 0.00209
O15 0.00071 -0.00544 -0.00461
O16 -0.01137 0.01641 -0.01241
O17 -0.00995 -0.00191 0.01093
O18 0.03504 0.47819 -0.23113
O19 0.00220 0.00475 0.00495
O20 -0.00854 -0.00773 -0.00715
O21 -0.00163 -0.00143 -0.00334
O22 0.00747 -0.00305 -0.00520
O23 0.00209 0.00324 0.00235
O24 -0.05310 0.08515 -0.01471
O25 0.00134 -0.00219 0.00050
O26 0.00156 -0.00521 -0.00655
O27 0.00971 -0.01544 0.00731
O28 -0.00589 0.01658 0.00630
Na1 0.00110 0.00320 -0.00135
Cr1 -0.00713 0.00042 0.00560
Cr2 -0.08273 -0.93443 0.00511
Cr3 -0.00256 -0.01128 -0.01305
Cr4 -0.02514 -0.02228 -0.00855
Cr5 0.00421 0.01161 0.01402
Cr6 -0.00075 0.00659 0.00605
Cr7 0.00206 0.00855 -0.00575
Cr8 -0.00766 0.03516 0.00249
Cu1 -0.00674 0.02414 0.02903

Cr2 moved by 0.00011 -0.01500 0.00000
Li1 0.00034 0.00232 0.00100
Li2 -0.00137 0.00132 0.00247
Li3 -0.00992 -0.00336 -0.00763
Li4 0.00283 -0.00183 -0.00431
Li5 -0.00251 0.00015 0.00017
Li6 -0.00978 -0.01625 0.00934
O1 -0.00471 -0.03480 -0.02232
O2 -0.00381 0.00276 -0.00445
O3 -0.00148 -0.00335 0.00456
O4 0.00372 0.01550 -0.00452
O5 0.01165 0.00832 0.00018
O6 -0.14546 -0.24049 -0.14057
O7 0.03711 -0.09591 -0.07485
O8 0.00449 -0.00305 -0.00516
O9 0.00780 0.00044 -0.00163
O10 -0.00837 -0.00010 -0.00107
O11 0.00018 -0.01031 0.00390
O12 -0.00520 -0.00530 0.01050
O13 -0.00164 0.00145 0.00033
O14 -0.00014 0.02839 0.00880
O15 -0.00008 -0.00439 -0.00364
O16 -0.01063 0.01731 -0.01142
O17 -0.00292 -0.00263 0.00084
O18 -0.03663 -0.50351 0.25139
O19 -0.00684 0.00190 -0.00193
O20 0.00271 0.00190 -0.00011
O21 -0.00387 -0.00012 -0.00033
O22 0.00517 -0.00336 -0.00362
O23 0.00784 0.01559 0.01340
O24 0.05161 -0.08801 0.01325
O25 -0.00021 -0.00986 0.00905
O26 -0.00273 0.00512 0.00712
O27 -0.00091 0.00560 0.00431
O28 0.00384 -0.00898 -0.00187
Na1 0.00152 -0.00108 0.00468
Cr1 0.00428 0.00473 0.00125
Cr2 0.07687 0.95343 -0.03639
Cr3 -0.00130 0.01218 0.00165
Cr4 0.02216 0.02368 -0.00292
Cr5 -0.00204 0.01331 0.02412
Cr6 0.00280 -0.01532 0.00251
Cr7 -0.00200 -0.00220 -0.00773
Cr8 0.01038 -0.03887 -0.01429
Cu1 0.00722 -0.02233 -0.02405

Cr2 moved by -0.00030 -0.00604 0.01373
Li1 0.00018 0.00051 0.00098
Li2 -0.01246 -0.01271 0.01303
Li3 0.00769 0.00029 0.00157
Li4 -0.00153 0.01158 0.01364
Li5 -0.00022 0.00382 0.00200
Li6 -0.00906 -0.01788 0.00908
O1 -0.00606 -0.03491 -0.02379
O2 -0.00412 0.00591 -0.00661
O3 -0.00061 -0.00128 -0.00360
O4 0.00065 0.00875 -0.00157
O5 0.00719 0.00805 -0.00089
O6 0.04467 0.03221 0.12140
O7 -0.18129 0.02465 0.36025
O8 0.00595 -0.00354 -0.00947
O9 0.00908 0.00256 -0.00203
O10 -0.00196 -0.00157 0.00109
O11 0.00041 -0.00859 0.00345
O12 -0.00864 -0.00309 0.01563
O13 0.00971 -0.00081 0.00537
O14 0.00055 0.02915 0.01269
O15 0.00089 -0.00920 -0.00706
O16 -0.01436 0.01819 -0.01784
O17 -0.00574 0.00112 0.00286
O18 -0.03544 -0.42769 0.30933
O19 -0.00806 0.00267 -0.00362
O20 0.00218 0.00115 -0.00061
O21 -0.00443 -0.00040 0.00045
O22 0.01159 -0.00417 -0.01623
O23 0.00359 0.00698 0.00605
O24 0.05289 -0.05492 0.05563
O25 0.00370 -0.00589 -0.00227
O26 -0.00412 0.00337 0.00791
O27 0.00319 -0.00693 0.01126
O28 0.00116 -0.00251 0.00165
Na1 0.00252 -0.00210 0.00455
Cr1 0.00334 0.00434 0.01168
Cr2 0.11297 0.41955 -0.89155
Cr3 -0.00591 0.00235 0.01612
Cr4 0.01617 0.01632 -0.01366
Cr5 0.00317 0.01279 0.02924
Cr6 0.00008 -0.00757 -0.00109
Cr7 -0.00161 0.00178 0.00378
Cr8 0.00429 -0.02158 -0.02615
Cu1 -0.00224 0.00926 0.00736

Cr2 moved by 0.00030 0.00604 -0.01373
Li1 -0.00119 0.00013 0.00217
Li2 0.00833 0.01198 -0.01494
Li3 -0.00415 -0.00202 -0.00215
Li4 0.00182 -0.01269 -0.01503
Li5 0.00012 -0.00367 -0.00084
Li6 0.00957 0.01699 -0.01020
O1 -0.00386 -0.02940 -0.01446
O2 -0.00233 -0.00118 -0.00088
O3 -0.00115 -0.00113 0.00168
O4 0.00253 0.00596 -0.00197
O5 0.01022 0.00834 0.00077
O6 -0.04479 -0.03312 -0.12832
O7 0.19450 -0.03181 -0.37869
O8 0.00132 -0.00162 0.00246
O9 0.00215 0.00998 0.01444
O10 -0.00488 -0.00490 -0.00308
O11 0.00181 -0.01917 0.01005
O12 0.00907 0.00524 -0.01303
O13 -0.00299 -0.00412 0.00248
O14 -0.00199 -0.01178 -0.00216
O15 -0.00028 -0.00057 -0.00115
O16 -0.00744 0.01540 -0.00572
O17 -0.00720 -0.00572 0.00906
O18 0.03478 0.40227 -0.29808
O19 0.00356 0.00396 0.00660
O20 -0.00799 -0.00689 -0.00661
O21 -0.00106 -0.00115 -0.00417
O22 0.00073 -0.00221 0.00814
O23 0.00640 0.01205 0.00989
O24 -0.05343 0.05172 -0.05698
O25 -0.00259 -0.00626 0.01173
O26 0.00300 -0.00336 -0.00748
O27 0.00564 -0.00286 0.00019
O28 -0.00325 0.01020 0.00274
Na1 0.00008 0.00429 -0.00124
Cr1 -0.00622 0.00080 -0.00483
Cr2 -0.12525 -0.38298 0.90206
Cr3 0.00185 -0.00140 -0.02721
Cr4 -0.01935 -0.01511 0.00248
Cr5 -0.00112 0.01215 0.00842
Cr6 0.00186 -0.00126 0.00965
Cr7 0.00177 0.00440 -0.01769
Cr8 -0.00179 0.01803 0.01476
Cu1 0.00314 -0.00748 -0.00284

Cr3 moved by 0.01500 0.00001 0.00003
Li1 0.01568 0.00263 0.00549
Li2 -0.00310 -0.00474 0.00488
Li3 0.00518 0.00272 -0.00433
Li4 -0.00330 0.00351 0.00274
Li5 -0.00026 -0.00724 -0.00791
Li6 -0.00646 0.00412 0.00403
O1 -0.00262 -0.03638 -0.01876
O2 -0.01941 0.01643 -0.01824
O3 -0.03156 -0.00763 0.02376
O4 0.00062 0.00505 -0.00051
O5 0.00066 0.00896 -0.00118
O6 0.00155 -0.00204 -0.00193
O7 0.00007 0.00011 -0.00109
O8 0.19359 -0.04623 -0.21142
O9 0.17577 0.17676 0.11319
O10 -0.00653 -0.00258 -0.00240
O11 -0.00177 -0.01122 0.00675
O12 -0.00163 0.00211 -0.00034
O13 0.00172 -0.00070 0.00173
O14 0.00103 0.00441 -0.00022
O15 -0.00653 -0.01903 -0.01369
O16 -0.00673 0.01678 -0.01271
O17 -0.00480 -0.00474 0.00676
O18 0.00425 0.00350 0.00023
O19 0.21336 -0.09056 0.04084
O20 -0.00498 -0.00584 -0.00649
O21 -0.00473 -0.00084 0.00106
O22 0.00463 -0.00220 -0.00096
O23 0.00524 0.00662 0.00886
O24 0.00189 -0.00134 -0.00005
O25 0.06250 0.01078 -0.00538
O26 -0.00028 -0.00134 -0.00050
O27 0.00780 -0.00390 0.00602
O28 -0.00192 0.00543 0.00303
Na1 0.00777 0.00690 -0.00456
Cr1 0.13174 0.02458 0.02377
Cr2 -0.00261 -0.00156 -0.00178
Cr3 -0.74039 -0.08049 0.05220
Cr4 -0.00147 -0.00187 -0.00285
Cr5 0.00111 0.01781 0.01826
Cr6 0.00557 -0.00210 0.00474
Cr7 0.00890 0.00185 -0.00837
Cr8 -0.00025 0.00232 -0.00064
Cu1 0.00065 0.01119 -0.00202

Cr3 moved by -0.01500 -0.00001 -0.00003
Li1 -0.01670 -0.00213 -0.00241
Li2 -0.00141 0.00364 -0.00652
Li3 -0.00144 -0.00437 0.00386
Li4 0.00348 -0.00429 -0.00390
Li5 0.00031 0.00729 0.00900
Li6 0.00713 -0.00463 -0.00519
O1 -0.00735 -0.02792 -0.01949
O2 0.01297 -0.01174 0.01076
O3 0.03052 0.00529 -0.02623
O4 0.00252 0.00949 -0.00298
O5 0.01640 0.00741 0.00103
O6 -0.00315 -0.00068 -0.00616
O7 -0.00097 0.00010 0.00266
O8 -0.18745 0.04232 0.21590
O9 -0.16409 -0.17288 -0.10485
O10 -0.00025 -0.00391 0.00040
O11 0.00398 -0.01646 0.00677
O12 0.00212 0.00012 0.00272
O13 0.00537 -0.00443 0.00640
O14 -0.00235 0.01357 0.01085
O15 0.00701 0.00934 0.00550
O16 -0.01512 0.01686 -0.01088
O17 -0.00816 0.00022 0.00534
O18 -0.00172 0.00333 -0.00349
O19 -0.19570 0.08805 -0.03184
O20 -0.00097 0.00002 -0.00082
O21 -0.00082 -0.00069 -0.00473
O22 0.00783 -0.00418 -0.00741
O23 0.00474 0.01224 0.00692
O24 0.00066 -0.00186 -0.00106
O25 -0.06012 -0.02435 0.01610
O26 -0.00083 0.00112 0.00110
O27 0.00109 -0.00604 0.00550
O28 -0.00031 0.00262 0.00159
Na1 -0.00501 -0.00470 0.00789
Cr1 -0.13368 -0.01944 -0.01602
Cr2 0.00026 -0.00024 0.00727
Cr3 0.71218 0.09999 -0.07888
Cr4 -0.00230 0.00263 -0.00865
Cr5 0.00124 0.00712 0.01932
Cr6 -0.00360 -0.00656 0.00385
Cr7 -0.00855 0.00436 -0.00535
Cr8 0.00268 -0.00600 -0.01104
Cu1 -0.00050 -0.00965 0.00721

Cr3 moved by -0.00011 0.01500 0.00000
Li1 0.01324 0.00327 0.00936
Li2 -0.00199 0.00109 -0.00277
Li3 -0.00005 -0.00258 -0.00040
Li4 0.00188 -0.00057 -0.00002
Li5 -0.00199 0.00345 0.00655
Li6 -0.00417 0.01269 0.01060
O1 -0.00496 -0.05144 -0.02305
O2 -0.00070 -0.00089 -0.00085
O3 0.00346 0.00511 -0.00539
O4 0.00215 0.00283 0.00147
O5 0.01133 0.00440 -0.00059
O6 -0.00236 -0.00035 0.00136
O7 -0.00061 0.00002 0.00125
O8 -0.04347 0.10268 0.08211
O9 0.17695 0.34040 0.18447
O10 -0.00579 -0.00326 -0.00145
O11 -0.00071 -0.02178 0.01058
O12 0.00054 0.00367 -0.00475
O13 0.00385 -0.00275 0.00450
O14 -0.00129 0.01132 0.00755
O15 -0.00020 0.00408 0.00002
O16 -0.00490 0.00179 -0.00914
O17 -0.00792 -0.01091 0.00753
O18 0.00434 0.01358 -0.00996
O19 -0.06359 0.08256 -0.00826
O20 -0.00729 -0.01132 -0.01125
O21 -0.00091 -0.00064 -0.00495
O22 0.00743 -0.00372 -0.00615
O23 0.00117 0.00614 0.00630
O24 0.00406 -0.00020 0.00245
O25 0.01063 0.39406 -0.21605
O26 -0.00109 0.00049 -0.00333
O27 0.00276 -0.00430 0.00373
O28 -0.00085 0.00354 0.00164
Na1 0.00235 -0.00053 -0.00385
Cr1 -0.02381 -0.00892 -0.00456
Cr2 -0.00115 -0.01259 -0.00039
Cr3 -0.08118 -0.95181 -0.02726
Cr4 -0.00692 -0.00253 -0.00285
Cr5 -0.00329 0.05475 0.02158
Cr6 0.00348 0.00338 0.00818
Cr7 -0.00147 0.01248 -0.00693
Cr8 0.00333 -0.00457 -0.00505
Cu1 0.01967 0.02790 -0.01201

Cr3 moved by 0.00011 -0.01500 0.00000
Li1 -0.01461 -0.00257 -0.00626
Li2 -0.00246 -0.00203 0.00098
Li3 0.00378 0.00080 0.00009
Li4 -0.00153 -0.00039 -0.00120
Li5 0.00185 -0.00361 -0.00562
Li6 0.00503 -0.01344 -0.01222
O1 -0.00494 -0.01261 -0.01538
O2 -0.00564 0.00524 -0.00641
O3 -0.00490 -0.00744 0.00289
O4 0.00101 0.01170 -0.00495
O5 0.00639 0.01197 0.00050
O6 0.00059 -0.00230 -0.00932
O7 -0.00035 0.00019 0.00044
O8 0.04956 -0.10817 -0.08870
O9 -0.17911 -0.34391 -0.18742
O10 -0.00092 -0.00324 -0.00050
O11 0.00302 -0.00604 0.00294
O12 0.00002 -0.00144 0.00706
O13 0.00329 -0.00246 0.00370
O14 -0.00008 0.00674 0.00324
O15 0.00073 -0.01352 -0.00808
O16 -0.01692 0.03154 -0.01466
O17 -0.00511 0.00630 0.00437
O18 -0.00191 -0.00680 0.00676
O19 0.06222 -0.07577 0.01145
O20 0.00151 0.00568 0.00418
O21 -0.00468 -0.00090 0.00148
O22 0.00504 -0.00269 -0.00229
O23 0.00875 0.01278 0.00948
O24 -0.00135 -0.00299 -0.00352
O25 -0.00776 -0.38056 0.20433
O26 -0.00012 -0.00058 0.00384
O27 0.00610 -0.00564 0.00784
O28 -0.00136 0.00455 0.00300
Na1 0.00025 0.00295 0.00707
Cr1 0.02008 0.01382 0.01130
Cr2 -0.00121 0.01086 0.00576
Cr3 0.08741 0.94383 0.05321
Cr4 0.00298 0.00323 -0.00870
Cr5 0.00513 -0.02978 0.01611
Cr6 -0.00157 -0.01213 0.00013
Cr7 0.00140 -0.00616 -0.00679
Cr8 -0.00086 0.00084 -0.00685
Cu1 -0.01878 -0.02583 0.01670

Cr3 moved by -0.00030 -0.00604 0.01373
Li1 0.00488 0.00157 0.00352
Li2 -0.00207 -0.00350 0.00177
Li3 0.00382 -0.00057 -0.00067
Li4 -0.00029 0.00303 0.00093
Li5 0.00007 0.01092 0.01512
Li6 -0.00056 0.00559 0.00200
O1 -0.00354 -0.01686 -0.01258
O2 0.00173 0.00400 -0.00327
O3 -0.00995 -0.00500 0.01205
O4 0.00106 0.01266 -0.00500
O5 0.01096 0.00966 0.00226
O6 0.00333 -0.00069 -0.00923
O7 0.00166 -0.00085 -0.00398
O8 -0.19366 0.04420 0.36938
O9 0.03139 0.02950 0.11642
O10 -0.00433 -0.00362 -0.00161
O11 0.00044 -0.01286 0.00662
O12 0.00044 0.00101 -0.00198
O13 0.00253 0.00029 0.00153
O14 -0.00130 0.00656 0.00175
O15 0.00126 -0.00966 -0.00533
O16 -0.01094 0.01115 -0.00392
O17 -0.00774 0.00033 0.01240
O18 0.00476 0.00562 -0.00943
O19 0.06457 -0.04339 0.05725
O20 -0.00469 -0.00522 -0.00590
O21 0.00208 -0.00152 -0.01252
O22 0.00470 -0.00288 -0.00167
O23 0.00842 0.01191 0.00931
O24 -0.00299 -0.00238 -0.00539
O25 -0.00988 -0.33582 0.29006
O26 0.00155 -0.00130 0.00053
O27 0.00055 -0.00317 -0.00013
O28 -0.00034 -0.00006 -0.00067
Na1 -0.00606 -0.00977 0.01417
Cr1 0.01828 0.01198 0.00161
Cr2 -0.00762 -0.00294 0.02247
Cr3 0.11513 0.32739 -0.88207
Cr4 0.00189 0.00258 0.00250
Cr5 -0.00121 -0.00340 -0.00193
Cr6 -0.00123 -0.00592 0.01426
Cr7 -0.00043 0.00197 -0.01118
Cr8 0.00361 -0.00173 0.00238
Cu1 -0.02030 -0.02882 0.01818

Cr3 moved by 0.00030 0.00604 -0.01373
Li1 -0.00565 -0.00090 -0.00006
Li2 -0.00238 0.00253 -0.00360
Li3 -0.00010 -0.00118 0.00040
Li4 0.00061 -0.00394 -0.00221
Li5 -0.00014 -0.01059 -0.01388
Li6 0.00122 -0.00596 -0.00302
O1 -0.00640 -0.04716 -0.02559
O2 -0.00791 0.00033 -0.00386
O3 0.00835 0.00274 -0.01438
O4 0.00211 0.00185 0.00153
O5 0.00651 0.00671 -0.00236
O6 -0.00514 -0.00195 0.00133
O7 -0.00263 0.00106 0.00574
O8 0.18730 -0.04089 -0.35796
O9 -0.02104 -0.01649 -0.10373
O10 -0.00248 -0.00288 -0.00037
O11 0.00177 -0.01513 0.00698
O12 0.00014 0.00129 0.00415
O13 0.00462 -0.00548 0.00668
O14 -0.00012 0.01146 0.00899
O15 -0.00072 0.00028 -0.00263
O16 -0.01099 0.02232 -0.01971
O17 -0.00522 -0.00507 -0.00048
O18 -0.00228 0.00135 0.00615
O19 -0.06570 0.05035 -0.05409
O20 -0.00132 -0.00085 -0.00164
O21 -0.00746 -0.00003 0.00857
O22 0.00778 -0.00353 -0.00672
O23 0.00149 0.00692 0.00642
O24 0.00572 -0.00078 0.00439
O25 0.01284 0.35469 -0.29855
O26 -0.00272 0.00113 -0.00008
O27 0.00819 -0.00675 0.01156
O28 -0.00187 0.00811 0.00530
Na1 0.00843 0.01175 -0.01075
Cr1 -0.02204 -0.00709 0.00478
Cr2 0.00536 0.00114 -0.01731
Cr3 -0.10935 -0.36687 0.86984
Cr4 -0.00592 -0.00192 -0.01400
Cr5 0.00329 0.02832 0.03952
Cr6 0.00316 -0.00258 -0.00550
Cr7 0.00054 0.00451 -0.00259
Cr8 -0.00102 -0.00202 -0.01409
Cu1 0.02114 0.03122 -0.01317

Cr4 moved by 0.01500 0.00001 0.00003
Li1 -0.00185 0.00857 -0.00973
Li2 0.01406 -0.00436 0.00550
Li3 0.01215 -0.00970 -0.00944
Li4 0.00456 -0.00205 -0.00119
Li5 0.00002 -0.00297 0.00019
Li6 -0.00164 -0.00229 0.00088
O1 -0.00364 -0.03317 -0.01810
O2 -0.00578 0.00666 -0.00797
O3 -0.00420 -0.00126 0.00571
O4 0.00398 0.01776 -0.00221
O5 0.01354 0.00833 0.00100
O6 -0.01694 -0.00633 -0.00917
O7 -0.02372 0.00713 0.01630
O8 0.00451 -0.00257 -0.00535
O9 0.00995 0.00813 0.00994
O10 -0.01259 -0.00497 -0.00325
O11 0.00022 -0.01705 0.00915
O12 0.18965 0.03513 -0.19710
O13 0.21712 -0.16930 0.15512
O14 -0.00398 0.01032 0.00676
O15 -0.00052 -0.00287 -0.00298
O16 -0.01139 0.01710 -0.01090
O17 -0.00698 -0.00183 0.00673
O18 -0.00638 0.01002 -0.00387
O19 -0.01043 0.00270 -0.00085
O20 0.00041 -0.00285 -0.00352
O21 0.00074 0.00149 -0.00321
O22 0.00587 -0.00430 -0.01023
O23 0.00306 0.00872 0.00678
O24 0.19623 0.11317 0.03095
O25 0.00178 -0.00483 0.00149
O26 -0.00193 -0.00124 0.00337
O27 0.00360 -0.00384 0.00592
O28 0.07871 -0.07490 -0.04092
Na1 -0.00756 0.00024 0.00251
Cr1 0.00676 0.00037 0.00270
Cr2 0.11815 -0.02381 0.01488
Cr3 -0.00157 -0.00455 -0.00356
Cr4 -0.77267 0.11934 0.04332
Cr5 -0.00194 0.01234 0.01660
Cr6 -0.00089 -0.01326 0.00760
Cr7 -0.00263 0.00691 -0.00347
Cr8 0.01088 -0.00143 -0.00783
Cu1 0.00326 0.00132 0.00144

Cr4 moved by -0.01500 -0.00001 -0.00003
Li1 0.00090 -0.00791 0.01291
Li2 -0.01858 0.00342 -0.00731
Li3 -0.00828 0.00796 0.00913
Li4 -0.00430 0.00117 -0.00004
Li5 -0.00014 0.00322 0.00101
Li6 0.00236 0.00173 -0.00214
O1 -0.00630 -0.03119 -0.02020
O2 -0.00067 -0.00195 0.00048
O3 0.00242 -0.00113 -0.00763
O4 -0.00085 -0.00329 -0.00129
O5 0.00383 0.00807 -0.00114
O6 0.01524 0.00395 0.00140
O7 0.02323 -0.00692 -0.01503
O8 0.00276 -0.00261 -0.00168
O9 0.00127 0.00455 0.00270
O10 0.00565 -0.00151 0.00124
O11 0.00201 -0.01078 0.00441
O12 -0.19113 -0.03340 0.21077
O13 -0.21264 0.17460 -0.15490
O14 0.00259 0.00760 0.00393
O15 0.00113 -0.00688 -0.00523
O16 -0.01047 0.01657 -0.01281
O17 -0.00598 -0.00276 0.00520
O18 0.00868 -0.00328 0.00066
O19 0.00586 0.00395 0.00387
O20 -0.00632 -0.00307 -0.00376
O21 -0.00622 -0.00306 -0.00048
O22 0.00661 -0.00208 0.00187
O23 0.00683 0.01013 0.00898
O24 -0.17503 -0.10564 -0.02760
O25 -0.00061 -0.00718 0.00796
O26 0.00077 0.00106 -0.00287
O27 0.00528 -0.00611 0.00559
O28 -0.08099 0.08472 0.04641
Na1 0.01012 0.00200 0.00071
Cr1 -0.00967 0.00475 0.00414
Cr2 -0.11957 0.02184 -0.00906
Cr3 -0.00240 0.00534 -0.00779
Cr4 0.75364 -0.14105 -0.06391
Cr5 0.00408 0.01254 0.02125
Cr6 0.00295 0.00473 0.00095
Cr7 0.00283 -0.00059 -0.01029
Cr8 -0.00832 -0.00220 -0.00388
Cu1 -0.00260 0.00070 0.00347

Cr4 moved by -0.00011 0.01500 0.00000
Li1 0.00151 0.00398 -0.00534
Li2 -0.01281 0.00210 -0.00695
Li3 0.00240 -0.00475 0.00230
Li4 0.00189 -0.00194 0.00069
Li5 -0.01184 0.01736 0.01171
Li6 -0.00160 0.00021 -0.00240
O1 -0.00567 -0.02759 -0.01615
O2 -0.00024 -0.00422 0.00174
O3 -0.00286 -0.00112 0.00289
O4 0.00043 -0.01145 0.00120
O5 0.00579 0.00982 -0.00287
O6 -0.00478 -0.00257 -0.00360
O7 -0.00358 0.00680 0.00425
O8 0.00483 -0.00477 -0.00621
O9 0.00777 0.00799 0.00948
O10 -0.00881 -0.00806 -0.00081
O11 0.00080 -0.01526 0.00801
O12 0.03105 0.10131 -0.06703
O13 -0.18440 0.27710 -0.19387
O14 0.00099 0.00304 0.00257
O15 -0.00072 -0.00913 -0.00775
O16 -0.00987 0.02255 -0.02088
O17 -0.00605 -0.00180 0.00521
O18 0.00426 0.01543 -0.00491
O19 -0.00278 0.00313 0.00123
O20 -0.00776 -0.01431 -0.00564
O21 -0.00451 -0.00961 0.00172
O22 0.00609 -0.00082 0.00002
O23 0.00454 0.00986 0.00784
O24 0.07262 0.10570 0.00869
O25 0.00100 -0.00484 0.00283
O26 -0.00186 -0.00102 0.00266
O27 0.01063 -0.01112 0.00946
O28 -0.06635 0.47649 0.21604
Na1 0.00574 0.01265 -0.00889
Cr1 -0.00156 0.01021 0.00117
Cr2 0.02419 -0.02328 0.01033
Cr3 -0.00422 -0.00244 -0.00468
Cr4 0.13418 -0.97190 0.03840
Cr5 0.00161 0.00144 0.02711
Cr6 0.01009 0.03303 -0.00354
Cr7 0.00460 0.00128 -0.00908
Cr8 0.00378 0.00920 -0.00808
Cu1 0.00143 0.00133 0.00115

Cr4 moved by 0.00011 -0.01500 0.00000
Li1 -0.00263 -0.00308 0.00837
Li2 0.00812 -0.00320 0.00512
Li3 0.00134 0.00279 -0.00276
Li4 -0.00165 0.00115 -0.00186
Li5 0.01208 -0.01750 -0.01090
Li6 0.00244 -0.00068 0.00116
O1 -0.00430 -0.03676 -0.02217
O2 -0.00614 0.00886 -0.00910
O3 0.00104 -0.00124 -0.00462
O4 0.00282 0.02579 -0.00486
O5 0.01159 0.00655 0.00276
O6 0.00316 0.00016 -0.00421
O7 0.00283 -0.00661 -0.00293
O8 0.00236 -0.00037 -0.00063
O9 0.00346 0.00468 0.00319
O10 0.00241 0.00161 -0.00111
O11 0.00145 -0.01259 0.00555
O12 -0.03089 -0.09932 0.06945
O13 0.18076 -0.27443 0.18888
O14 -0.00232 0.01499 0.00814
O15 0.00136 -0.00058 -0.00041
O16 -0.01205 0.01099 -0.00265
O17 -0.00692 -0.00280 0.00674
O18 -0.00192 -0.00885 0.00168
O19 -0.00173 0.00353 0.00183
O20 0.00187 0.00858 -0.00182
O21 -0.00095 0.00818 -0.00558
O22 0.00641 -0.00558 -0.00842
O23 0.00538 0.00900 0.00792
O24 -0.06472 -0.10811 -0.00941
O25 0.00014 -0.00724 0.00676
O26 0.00072 0.00085 -0.00224
O27 -0.00190 0.00123 0.00200
O28 0.07151 -0.50131 -0.23391
Na1 -0.00299 -0.01031 0.01183
Cr1 -0.00137 -0.00507 0.00544
Cr2 -0.02716 0.02197 -0.00496
Cr3 0.00028 0.00328 -0.00693
Cr4 -0.13925 0.99678 -0.01365
Cr5 0.00053 0.02359 0.01061
Cr6 -0.00844 -0.04166 0.01223
Cr7 -0.00450 0.00507 -0.00466
Cr8 -0.00148 -0.01301 -0.00358
Cu1 -0.00082 0.00064 0.00372

Cr4 moved by -0.00030 -0.00604 0.01373
Li1 -0.00271 -0.01329 0.02236
Li2 0.01281 -0.00480 0.00820
Li3 -0.00907 0.01514 0.01102
Li4 0.00069 0.00123 -0.00066
Li5 -0.00066 0.00312 0.00130
Li6 0.00219 -0.00328 0.00122
O1 -0.00172 -0.03865 -0.02847
O2 -0.00802 0.01175 -0.01158
O3 0.00583 -0.00046 -0.01581
O4 0.00252 0.00437 0.00238
O5 0.00626 0.00766 -0.00252
O6 0.00898 -0.00084 -0.00152
O7 -0.00626 -0.00141 0.00952
O8 0.00538 -0.00266 -0.00757
O9 -0.00037 0.00324 -0.00191
O10 0.00180 -0.00172 0.00124
O11 0.00189 -0.00859 0.00304
O12 -0.22627 -0.11538 0.43621
O13 0.20855 -0.26808 0.30980
O14 -0.00309 0.01459 0.00828
O15 0.00054 -0.00713 -0.00503
O16 -0.01014 0.01596 -0.01282
O17 -0.00522 -0.00145 0.00153
O18 0.00042 -0.00305 0.00272
O19 -0.00370 0.00372 0.00089
O20 -0.00011 0.00881 0.00303
O21 -0.00636 0.00099 0.00697
O22 0.00725 -0.00516 -0.01241
O23 0.00481 0.00644 0.00593
O24 0.00380 -0.02951 0.05008
O25 -0.00056 -0.00593 0.00360
O26 -0.00097 0.00012 0.00062
O27 0.00468 -0.00486 0.00602
O28 -0.01185 0.01596 0.11339
Na1 -0.00472 -0.01588 0.01219
Cr1 -0.00276 -0.00293 0.01674
Cr2 -0.00482 0.00660 -0.00972
Cr3 0.00157 0.00449 0.00335
Cr4 0.03285 0.40962 -0.94938
Cr5 -0.00102 0.02044 0.03207
Cr6 -0.00129 -0.01547 -0.01197
Cr7 0.00037 0.00298 0.00428
Cr8 -0.00175 -0.00821 -0.00995
Cu1 0.00020 0.00152 0.00336

Cr4 moved by 0.00030 0.00604 -0.01373
Li1 0.00166 0.01345 -0.01863
Li2 -0.01773 0.00381 -0.00995
Li3 0.01250 -0.01648 -0.01128
Li4 -0.00046 -0.00204 -0.00046
Li5 0.00044 -0.00283 -0.00005
Li6 -0.00136 0.00272 -0.00252
O1 -0.00836 -0.02550 -0.00959
O2 0.00170 -0.00722 0.00427
O3 -0.00737 -0.00192 0.01340
O4 0.00062 0.01002 -0.00585
O5 0.01105 0.00873 0.00239
O6 -0.01031 -0.00183 -0.00640
O7 0.00564 0.00160 -0.00814
O8 0.00188 -0.00254 0.00056
O9 0.01135 0.00931 0.01427
O10 -0.00841 -0.00479 -0.00315
O11 0.00038 -0.01909 0.01043
O12 0.20573 0.11363 -0.40488
O13 -0.22082 0.28232 -0.31655
O14 0.00179 0.00336 0.00237
O15 0.00010 -0.00280 -0.00331
O16 -0.01173 0.01767 -0.01088
O17 -0.00776 -0.00314 0.01051
O18 0.00200 0.00964 -0.00585
O19 -0.00061 0.00295 0.00221
O20 -0.00577 -0.01429 -0.01015
O21 0.00082 -0.00273 -0.01061
O22 0.00526 -0.00120 0.00416
O23 0.00515 0.01244 0.00988
O24 -0.00083 0.02633 -0.05075
O25 0.00166 -0.00611 0.00594
O26 -0.00017 -0.00024 -0.00021
O27 0.00419 -0.00510 0.00546
O28 0.00815 -0.00765 -0.10780
Na1 0.00760 0.01851 -0.00916
Cr1 -0.00047 0.00819 -0.00973
Cr2 0.00108 -0.00764 0.01488
Cr3 -0.00549 -0.00343 -0.01464
Cr4 0.00633 -0.42541 0.92228
Cr5 0.00326 0.00426 0.00550
Cr6 0.00311 0.00682 0.02022
Cr7 -0.00021 0.00320 -0.01812
Cr8 0.00407 0.00451 -0.00169
Cu1 0.00031 0.00052 0.00162

Cr5 moved by 0.01500 0.00001 0.00003
Li1 -0.00309 -0.00290 0.00390
Li2 0.00140 -0.00296 -0.00271
Li3 0.00191 0.00227 0.00389
Li4 0.01549 -0.00254 0.00615
Li5 -0.00718 -0.00433 0.00653
Li6 -0.00099 0.00758 -0.00914
O1 0.06400 -0.00503 -0.00023
O2 -0.00392 0.00450 -0.00361
O3 -0.00225 -0.00264 0.00173
O4 0.00295 0.01076 -0.00580
O5 0.21296 0.08078 0.02230
O6 -0.00262 -0.00485 -0.00711
O7 -0.00136 -0.00077 -0.00236
O8 0.00518 0.00182 0.00073
O9 0.00895 0.00679 0.00686
O10 -0.00691 -0.00369 -0.00216
O11 -0.00679 -0.00327 0.00078
O12 0.00050 0.00112 0.00054
O13 0.00523 -0.00299 0.00662
O14 -0.00150 0.01011 0.00607
O15 -0.00289 -0.00594 -0.00346
O16 0.15269 -0.14664 0.10675
O17 0.15481 0.02445 -0.17226
O18 0.00062 0.00168 -0.00044
O19 -0.00935 0.00263 0.00018
O20 0.00116 -0.00331 -0.00250
O21 -0.00147 -0.00086 -0.00364
O22 -0.02333 0.00216 0.01635
O23 -0.00875 -0.00111 -0.00340
O24 0.00302 -0.00099 -0.00041
O25 0.00256 -0.00128 0.00565
O26 -0.00259 0.00027 0.00286
O27 0.00216 -0.00117 0.00208
O28 0.00128 0.00312 0.00253
Na1 -0.00071 -0.00035 0.00120
Cr1 0.00682 0.00378 0.00194
Cr2 -0.00107 0.00220 0.00642
Cr3 -0.00209 -0.00378 -0.00997
Cr4 -0.00491 0.00090 -0.00791
Cr5 -0.70216 0.08017 0.02816
Cr6 -0.00071 -0.00842 0.00833
Cr7 0.13550 -0.01962 0.00804
Cr8 0.00531 -0.00395 -0.00498
Cu1 0.01210 -0.01369 -0.01449

Cr5 moved by -0.01500 -0.00001 -0.00003
Li1 0.00211 0.00355 -0.00071
Li2 -0.00592 0.00198 0.00105
Li3 0.00181 -0.00401 -0.00434
Li4 -0.01522 0.00162 -0.00720
Li5 0.00724 0.00446 -0.00551
Li6 0.00168 -0.00817 0.00791
O1 -0.07672 -0.06197 -0.03986
O2 -0.00254 0.00022 -0.00389
O3 0.00055 0.00029 -0.00376
O4 0.00018 0.00374 0.00239
O5 -0.22009 -0.07204 -0.02697
O6 0.00094 0.00226 -0.00082
O7 0.00046 0.00098 0.00402
O8 0.00202 -0.00700 -0.00784
O9 0.00222 0.00592 0.00566
O10 0.00023 -0.00279 0.00021
O11 0.00921 -0.02442 0.01267
O12 0.00002 0.00113 0.00180
O13 0.00183 -0.00219 0.00152
O14 0.00015 0.00786 0.00462
O15 0.00355 -0.00371 -0.00473
O16 -0.17563 0.17267 -0.12595
O17 -0.16669 -0.02884 0.17385
O18 0.00187 0.00521 -0.00287
O19 0.00511 0.00403 0.00293
O20 -0.00712 -0.00251 -0.00481
O21 -0.00407 -0.00067 -0.00003
O22 0.03508 -0.00860 -0.02420
O23 0.01862 0.01977 0.01899
O24 -0.00036 -0.00223 -0.00063
O25 -0.00154 -0.01076 0.00388
O26 0.00149 -0.00037 -0.00253
O27 0.00668 -0.00870 0.00939
O28 -0.00355 0.00493 0.00209
Na1 0.00343 0.00256 0.00203
Cr1 -0.00996 0.00120 0.00488
Cr2 -0.00134 -0.00403 -0.00106
Cr3 -0.00200 0.00454 -0.00128
Cr4 0.00111 -0.00015 -0.00363
Cr5 0.73351 -0.03798 0.02229
Cr6 0.00266 -0.00016 0.00015
Cr7 -0.13663 0.02623 -0.02265
Cr8 -0.00289 0.00021 -0.00669
Cu1 -0.01154 0.01596 0.01965

Cr5 moved by -0.00011 0.01500 0.00000
Li1 -0.00192 0.00092 0.00063
Li2 0.00179 -0.00153 0.00053
Li3 0.00215 0.00029 0.00149
Li4 -0.01398 0.00044 -0.00934
Li5 0.00511 0.01302 -0.01205
Li6 0.00267 0.00137 -0.00627
O1 0.04144 0.48050 0.24000
O2 0.00038 -0.00216 -0.00084
O3 -0.00194 -0.00211 0.00015
O4 0.00191 0.00910 -0.00353
O5 0.04385 0.07642 0.00255
O6 -0.00087 -0.00367 -0.00621
O7 -0.00088 0.00299 0.00451
O8 0.00457 -0.01290 -0.00605
O9 -0.00068 -0.01093 0.00387
O10 -0.00222 -0.00327 -0.00082
O11 0.00145 -0.00722 0.00454
O12 0.00048 0.00117 0.00074
O13 0.00415 0.00116 -0.00178
O14 -0.00159 0.00407 0.00138
O15 0.00248 -0.01190 -0.00742
O16 -0.17198 0.33984 -0.20063
O17 0.00964 0.08241 -0.03439
O18 0.00140 0.00348 -0.00169
O19 -0.00516 -0.00120 0.00229
O20 -0.00145 -0.00205 -0.00155
O21 -0.00238 -0.00245 -0.00254
O22 0.00289 0.00354 -0.00073
O23 0.00093 0.00652 0.00447
O24 0.00100 0.00016 -0.00339
O25 0.00317 -0.01914 0.00527
O26 -0.00138 -0.00055 0.00302
O27 0.00903 -0.01378 0.01395
O28 -0.00433 0.01143 0.00855
Na1 -0.00733 0.01363 0.01058
Cr1 0.00038 0.01313 0.00309
Cr2 0.00215 -0.00175 0.00271
Cr3 0.00347 0.04271 -0.00432
Cr4 -0.00204 -0.01075 -0.00179
Cr5 0.05856 -0.99359 -0.01469
Cr6 -0.00121 -0.00671 0.00470
Cr7 0.02003 -0.00598 -0.00061
Cr8 -0.00175 0.00663 -0.00820
Cu1 -0.00201 -0.00131 0.00982

Cr5 moved by 0.00011 -0.01500 0.00000
Li1 0.00078 -0.00045 0.00260
Li2 -0.00627 0.00040 -0.00233
Li3 0.00157 -0.00188 -0.00181
Li4 0.01442 -0.00114 0.00818
Li5 -0.00522 -0.01300 0.01342
Li6 -0.00182 -0.00226 0.00516
O1 -0.04735 -0.51239 -0.25408
O2 -0.00678 0.00693 -0.00664
O3 0.00022 -0.00027 -0.00208
O4 0.00126 0.00550 -0.00004
O5 -0.02930 -0.05954 -0.00264
O6 -0.00088 0.00103 -0.00179
O7 -0.00011 -0.00277 -0.00270
O8 0.00265 0.00782 -0.00078
O9 0.01185 0.02339 0.00887
O10 -0.00460 -0.00322 -0.00119
O11 0.00087 -0.02023 0.00886
O12 0.00007 0.00108 0.00156
O13 0.00301 -0.00631 0.00994
O14 0.00022 0.01388 0.00928
O15 -0.00190 0.00202 -0.00083
O16 0.16276 -0.32138 0.19372
O17 -0.02154 -0.08692 0.04643
O18 0.00108 0.00347 -0.00167
O19 0.00032 0.00784 0.00071
O20 -0.00453 -0.00380 -0.00591
O21 -0.00305 0.00089 -0.00132
O22 0.00936 -0.00987 -0.00724
O23 0.00887 0.01185 0.01101
O24 0.00175 -0.00337 0.00232
O25 -0.00209 0.00734 0.00437
O26 0.00031 0.00036 -0.00279
O27 -0.00029 0.00395 -0.00260
O28 0.00212 -0.00337 -0.00393
Na1 0.00980 -0.01125 -0.00712
Cr1 -0.00314 -0.00795 0.00376
Cr2 -0.00450 -0.00005 0.00264
Cr3 -0.00715 -0.04196 -0.00717
Cr4 -0.00189 0.01141 -0.00976
Cr5 -0.07195 1.00049 0.00978
Cr6 0.00316 -0.00193 0.00417
Cr7 -0.01867 0.01196 -0.01279
Cr8 0.00425 -0.01042 -0.00329
Cu1 0.00228 0.00411 -0.00429

Cr5 moved by -0.00030 -0.00604 0.01373
Li1 0.00063 -0.00273 0.00286
Li2 -0.00217 0.00066 -0.00026
Li3 0.00188 0.00074 -0.00003
Li4 0.01820 -0.00323 0.01088
Li5 -0.00560 -0.01880 0.01562
Li6 -0.00107 -0.01297 0.01565
O1 0.00129 -0.01073 0.09236
O2 -0.00254 0.00256 -0.00364
O3 -0.00124 -0.00132 0.00012
O4 0.00047 0.00608 -0.00224
O5 0.02922 -0.01143 0.04728
O6 -0.00246 0.00484 0.00165
O7 0.00130 -0.00172 -0.01027
O8 0.00003 0.00506 0.00945
O9 0.00880 0.01619 0.01230
O10 -0.00569 -0.00286 -0.00191
O11 0.00209 -0.01646 0.00865
O12 0.00241 0.00162 -0.00359
O13 0.00546 -0.00324 0.00269
O14 -0.00056 0.00592 0.00365
O15 -0.00258 0.00140 -0.00088
O16 0.17034 -0.29573 0.27608
O17 -0.18141 -0.09003 0.36875
O18 0.00112 0.00645 -0.00282
O19 0.00255 0.00387 0.00412
O20 -0.00866 -0.00461 -0.01128
O21 -0.00011 -0.00045 -0.00711
O22 -0.00157 -0.00523 0.00581
O23 0.01446 0.01000 0.01115
O24 -0.00717 -0.00250 -0.00400
O25 0.00030 -0.00938 0.00989
O26 0.00410 -0.00009 -0.01073
O27 -0.00213 0.00614 -0.00473
O28 0.00535 -0.00485 -0.01046
Na1 -0.00022 0.00553 0.00290
Cr1 -0.00351 -0.00372 -0.00141
Cr2 -0.00044 -0.00520 0.01104
Cr3 -0.00444 -0.01406 -0.02575
Cr4 -0.00406 0.01255 0.00931
Cr5 -0.02295 0.41244 -0.84126
Cr6 0.00390 -0.00110 0.01370
Cr7 -0.00281 0.00484 -0.01789
Cr8 0.00341 -0.00693 0.00716
Cu1 -0.01400 0.02252 0.01718

Cr5 moved by 0.00030 0.00604 -0.01373
Li1 -0.00174 0.00330 0.00043
Li2 -0.00238 -0.00174 -0.00159
Li3 0.00182 -0.00239 -0.00025
Li4 -0.01754 0.00240 -0.01203
Li5 0.00536 0.01852 -0.01424
Li6 0.00187 0.01287 -0.01734
O1 -0.00983 -0.05437 -0.13248
O2 -0.00393 0.00224 -0.00384
O3 -0.00046 -0.00106 -0.00213
O4 0.00273 0.00856 -0.00132
O5 -0.01216 0.02771 -0.04766
O6 0.00075 -0.00752 -0.00969
O7 -0.00226 0.00189 0.01189
O8 0.00719 -0.00995 -0.01635
O9 0.00235 -0.00380 0.00014
O10 -0.00104 -0.00365 -0.00006
O11 0.00016 -0.01101 0.00466
O12 -0.00185 0.00062 0.00585
O13 0.00170 -0.00199 0.00560
O14 -0.00080 0.01223 0.00718
O15 0.00315 -0.01116 -0.00730
O16 -0.17627 0.30680 -0.28669
O17 0.18710 0.08723 -0.38410
O18 0.00133 0.00032 -0.00042
O19 -0.00718 0.00285 -0.00114
O20 0.00296 -0.00118 0.00415
O21 -0.00540 -0.00106 0.00342
O22 0.01376 -0.00124 -0.01384
O23 -0.00482 0.00860 0.00435
O24 0.00976 -0.00073 0.00291
O25 0.00082 -0.00247 -0.00038
O26 -0.00542 -0.00005 0.01152
O27 0.01079 -0.01581 0.01596
O28 -0.00736 0.01263 0.01471
Na1 0.00297 -0.00346 0.00020
Cr1 0.00062 0.00878 0.00824
Cr2 -0.00187 0.00347 -0.00563
Cr3 0.00074 0.01481 0.01446
Cr4 0.00007 -0.01141 -0.02068
Cr5 -0.01192 -0.36530 0.89552
Cr6 -0.00211 -0.00770 -0.00519
Cr7 0.00439 0.00098 0.00447
Cr8 -0.00080 0.00300 -0.01896
Cu1 0.01474 -0.02078 -0.01235

Cr6 moved by 0.01500 0.00001 0.00003
Li1 -0.00735 0.00632 0.00785
Li2 -0.00467 0.00203 0.00081
Li3 0.00127 0.00108 -0.00012
Li4 0.00006 -0.00329 0.00344
Li5 0.01135 0.00841 -0.00826
Li6 0.01659 0.00441 0.00508
O1 -0.00571 -0.03033 -0.01779
O2 0.00019 0.00166 -0.00216
O3 0.00029 -0.00146 -0.00244
O4 0.07257 0.05796 -0.02886
O5 0.01137 0.00791 0.00033
O6 -0.00178 -0.00250 -0.00321
O7 -0.00160 0.00166 0.00254
O8 0.00038 -0.00186 0.00333
O9 0.00285 0.00105 0.00182
O10 0.17996 -0.09528 0.04002
O11 0.00451 -0.01194 0.00645
O12 0.00328 -0.00222 0.00152
O13 0.00727 -0.00417 0.00499
O14 -0.00711 0.00030 -0.00038
O15 0.00168 -0.00743 -0.00779
O16 -0.01193 0.01731 -0.01244
O17 -0.00820 -0.00082 0.00322
O18 -0.00221 0.00278 -0.00022
O19 -0.00426 0.00380 0.00080
O20 0.16014 0.14508 0.12904
O21 0.22953 -0.02463 -0.24380
O22 0.00630 -0.00313 -0.00452
O23 0.00578 0.01045 0.00991
O24 -0.00772 -0.00020 -0.00257
O25 0.00087 -0.00565 0.00498
O26 -0.02529 -0.00081 0.01681
O27 -0.01245 0.00514 -0.00632
O28 0.00128 -0.00646 0.00062
Na1 0.00182 -0.00590 -0.00640
Cr1 -0.00382 0.00617 0.00565
Cr2 0.00821 -0.00252 0.00119
Cr3 0.00260 0.00299 -0.00686
Cr4 -0.00395 0.00970 -0.00410
Cr5 -0.00062 0.01028 0.02116
Cr6 -0.74645 -0.11400 0.08226
Cr7 -0.00332 0.00133 -0.01031
Cr8 0.12470 0.01978 0.01176
Cu1 0.00356 -0.00300 0.00296

Cr6 moved by -0.01500 -0.00001 -0.00003
Li1 0.00643 -0.00578 -0.00475
Li2 0.00020 -0.00310 -0.00254
Li3 0.00255 -0.00264 -0.00039
Li4 0.00018 0.00249 -0.00470
Li5 -0.01150 -0.00830 0.00929
Li6 -0.01583 -0.00485 -0.00624
O1 -0.00426 -0.03404 -0.02053
O2 -0.00666 0.00309 -0.00534
O3 -0.00204 -0.00092 0.00050
O4 -0.07001 -0.04100 0.02370
O5 0.00605 0.00848 -0.00041
O6 -0.00001 -0.00019 -0.00482
O7 0.00070 -0.00147 -0.00091
O8 0.00689 -0.00332 -0.01034
O9 0.00837 0.01162 0.01081
O10 -0.20673 0.09794 -0.04854
O11 -0.00232 -0.01586 0.00707
O12 -0.00277 0.00447 0.00071
O13 -0.00016 -0.00107 0.00313
O14 0.00590 0.01755 0.01105
O15 -0.00107 -0.00232 -0.00036
O16 -0.00994 0.01628 -0.01118
O17 -0.00478 -0.00374 0.00873
O18 0.00471 0.00400 -0.00306
O19 -0.00023 0.00285 0.00226
O20 -0.16662 -0.14366 -0.13153
O21 -0.23065 0.02280 0.22514
O22 0.00617 -0.00327 -0.00382
O23 0.00407 0.00844 0.00591
O24 0.01054 -0.00299 0.00151
O25 0.00029 -0.00639 0.00454
O26 0.02359 0.00050 -0.01586
O27 0.02120 -0.01493 0.01776
O28 -0.00348 0.01438 0.00399
Na1 0.00076 0.00810 0.00964
Cr1 0.00090 -0.00111 0.00113
Cr2 -0.01063 0.00086 0.00423
Cr3 -0.00657 -0.00215 -0.00455
Cr4 -0.00008 -0.00884 -0.00728
Cr5 0.00274 0.01468 0.01656
Cr6 0.76677 0.08701 -0.05471
Cr7 0.00352 0.00493 -0.00354
Cr8 -0.12324 -0.02362 -0.02426
Cu1 -0.00299 0.00507 0.00200

Cr6 moved by -0.00011 0.01500 0.00000
Li1 -0.00441 0.01184 0.01117
Li2 -0.00074 -0.00005 0.00028
Li3 0.01316 0.01694 -0.01050
Li4 0.00016 0.00074 -0.00215
Li5 -0.00077 -0.00281 -0.00045
Li6 0.01263 0.00212 0.00530
O1 -0.00491 -0.03263 -0.01966
O2 -0.00461 0.00319 -0.00569
O3 -0.00194 -0.00343 0.00119
O4 0.03537 0.49970 -0.20252
O5 0.01163 0.00947 0.00241
O6 -0.00696 -0.00626 -0.00718
O7 0.00053 -0.00082 -0.00047
O8 0.00511 -0.00271 -0.00591
O9 0.00187 -0.00136 0.00045
O10 -0.07129 0.08585 -0.01729
O11 0.00375 -0.00558 -0.00035
O12 0.00092 -0.00866 0.00045
O13 0.00919 -0.01570 0.00651
O14 -0.00256 0.01691 0.00831
O15 -0.00010 -0.00315 -0.00224
O16 -0.01081 0.01709 -0.01177
O17 -0.00666 0.00026 0.00145
O18 -0.00086 -0.00353 0.00136
O19 -0.00423 0.00317 0.00118
O20 0.15710 0.29629 0.21259
O21 -0.02570 0.09266 0.04111
O22 0.00601 -0.00293 -0.00381
O23 0.00222 0.01571 0.01729
O24 0.00492 -0.00637 -0.00158
O25 0.00160 -0.01007 0.00836
O26 0.00368 0.00350 -0.00375
O27 0.00788 -0.00807 0.00868
O28 -0.00008 -0.01186 -0.00018
Na1 -0.00171 0.00433 0.00877
Cr1 0.00165 0.00063 0.00230
Cr2 -0.00264 0.01001 0.00402
Cr3 0.00021 0.00823 -0.00394
Cr4 -0.01079 0.03765 -0.00184
Cr5 -0.00300 0.01010 0.02129
Cr6 -0.09435 -0.99480 -0.03974
Cr7 -0.00136 -0.01205 -0.01254
Cr8 -0.01915 -0.01404 -0.01251
Cu1 -0.00001 0.00049 0.00156

Cr6 moved by 0.00011 -0.01500 0.00000
Li1 0.00332 -0.01110 -0.00764
Li2 -0.00385 -0.00090 -0.00202
Li3 -0.00976 -0.01897 0.01044
Li4 0.00005 -0.00164 0.00098
Li5 0.00075 0.00266 0.00162
Li6 -0.01162 -0.00274 -0.00648
O1 -0.00508 -0.03176 -0.01865
O2 -0.00187 0.00156 -0.00186
O3 0.00029 0.00110 -0.00335
O4 -0.03668 -0.52134 0.22102
O5 0.00567 0.00690 -0.00254
O6 0.00534 0.00365 -0.00076
O7 -0.00144 0.00106 0.00214
O8 0.00220 -0.00247 -0.00131
O9 0.00920 0.01386 0.01197
O10 0.06082 -0.09254 0.01489
O11 -0.00146 -0.02215 0.01380
O12 -0.00045 0.01090 0.00205
O13 -0.00207 0.01067 0.00178
O14 0.00134 0.00084 0.00231
O15 0.00074 -0.00667 -0.00606
O16 -0.01108 0.01651 -0.01185
O17 -0.00635 -0.00482 0.01056
O18 0.00328 0.01040 -0.00463
O19 -0.00025 0.00349 0.00186
O20 -0.15313 -0.29220 -0.20462
O21 0.02016 -0.09463 -0.04371
O22 0.00648 -0.00347 -0.00456
O23 0.00775 0.00306 -0.00168
O24 -0.00270 0.00321 0.00047
O25 -0.00046 -0.00191 0.00111
O26 -0.00495 -0.00368 0.00455
O27 0.00092 -0.00161 0.00269
O28 -0.00225 0.01969 0.00496
Na1 0.00444 -0.00192 -0.00551
Cr1 -0.00466 0.00446 0.00475
Cr2 0.00052 -0.01191 0.00134
Cr3 -0.00417 -0.00728 -0.00724
Cr4 0.00725 -0.03678 -0.00984
Cr5 0.00524 0.01491 0.01642
Cr6 0.09425 1.01294 0.00957
Cr7 0.00155 0.01839 -0.00113
Cr8 0.02207 0.01067 0.00083
Cu1 0.00059 0.00156 0.00332

Cr6 moved by -0.00030 -0.00604 0.01373
Li1 -0.00238 0.00833 0.00526
Li2 -0.00247 0.00277 0.00076
Li3 -0.00733 -0.01771 0.00815
Li4 0.00035 -0.00355 0.00252
Li5 -0.00833 -0.01130 0.01425
Li6 0.00845 0.00168 0.00193
O1 -0.00471 -0.03571 -0.02167
O2 -0.00646 0.00379 -0.00917
O3 0.00193 0.00054 -0.00694
O4 -0.03467 -0.41025 0.27330
O5 0.00173 0.00794 -0.00510
O6 0.00405 0.00162 -0.00161
O7 -0.00179 0.00096 0.00276
O8 0.00798 -0.00360 -0.01445
O9 0.00296 0.00208 0.00306
O10 0.05947 -0.06015 0.06186
O11 0.00422 -0.01158 -0.00059
O12 -0.00365 0.00390 0.01237
O13 0.00195 -0.00062 0.00722
O14 0.00100 0.00430 0.00437
O15 -0.00029 -0.00629 -0.00746
O16 -0.01165 0.01997 -0.01476
O17 -0.00655 -0.00184 0.00336
O18 0.00006 0.00355 -0.00081
O19 -0.00439 0.00308 0.00038
O20 0.05746 0.06294 0.16547
O21 -0.21984 0.00385 0.35675
O22 0.00862 -0.00417 -0.01049
O23 0.00933 0.00724 0.00115
O24 0.00181 0.00060 0.00226
O25 -0.00004 -0.00168 0.00185
O26 -0.00868 -0.00155 0.01294
O27 0.01004 -0.00232 0.00539
O28 -0.00191 0.02385 0.00956
Na1 -0.00011 0.01016 0.01040
Cr1 -0.00035 0.00189 0.01384
Cr2 -0.00140 -0.00372 -0.00247
Cr3 -0.00258 0.00088 0.00508
Cr4 0.00482 -0.02186 -0.02644
Cr5 0.00657 0.01380 0.02744
Cr6 0.11446 0.39624 -0.89951
Cr7 -0.00340 0.00222 0.01435
Cr8 0.02539 0.01004 -0.00895
Cu1 0.00032 -0.00031 0.00238

Cr6 moved by 0.00030 0.00604 -0.01373
Li1 0.00144 -0.00789 -0.00221
Li2 -0.00209 -0.00377 -0.00242
Li3 0.01085 0.01576 -0.00844
Li4 -0.00015 0.00269 -0.00366
Li5 0.00862 0.01169 -0.01336
Li6 -0.00790 -0.00229 -0.00334
O1 -0.00528 -0.02863 -0.01662
O2 0.00010 0.00094 0.00175
O3 -0.00364 -0.00287 0.00492
O4 0.03493 0.39473 -0.26592
O5 0.01556 0.00841 0.00492
O6 -0.00570 -0.00424 -0.00633
O7 0.00088 -0.00075 -0.00112
O8 -0.00087 -0.00153 0.00774
O9 0.00829 0.01075 0.00967
O10 -0.07022 0.05385 -0.06436
O11 -0.00197 -0.01628 0.01406
O12 0.00422 -0.00154 -0.01016
O13 0.00519 -0.00455 0.00095
O14 -0.00229 0.01339 0.00614
O15 0.00097 -0.00348 -0.00076
O16 -0.01023 0.01360 -0.00885
O17 -0.00645 -0.00280 0.00873
O18 0.00244 0.00344 -0.00254
O19 -0.00001 0.00359 0.00269
O20 -0.06086 -0.06584 -0.17153
O21 0.23074 -0.01106 -0.37939
O22 0.00388 -0.00223 0.00209
O23 0.00065 0.01155 0.01448
O24 0.00068 -0.00381 -0.00338
O25 0.00118 -0.01033 0.00765
O26 0.00746 0.00131 -0.01226
O27 -0.00154 -0.00736 0.00584
O28 -0.00037 -0.01642 -0.00510
Na1 0.00282 -0.00819 -0.00730
Cr1 -0.00275 0.00321 -0.00703
Cr2 -0.00086 0.00179 0.00789
Cr3 -0.00138 -0.00014 -0.01666
Cr4 -0.00869 0.02291 0.01524
Cr5 -0.00428 0.01123 0.01022
Cr6 -0.12493 -0.37195 0.91561
Cr7 0.00349 0.00414 -0.02786
Cr8 -0.02220 -0.01342 -0.00245
Cu1 0.00023 0.00238 0.00251

Cr7 moved by 0.01500 0.00001 0.00003
Li1 -0.00144 0.00182 0.00138
Li2 -0.00175 -0.00857 -0.01059
Li3 -0.00370 0.00349 0.00498
Li4 0.01082 0.00711 -0.00770
Li5 -0.00004 -0.00293 0.00506
Li6 0.00344 0.00247 -0.00298
O1 -0.01448 -0.04294 -0.02501
O2 -0.00033 0.00232 -0.00385
O3 0.00168 -0.00431 -0.00017
O4 0.00444 0.00886 -0.00174
O5 0.20167 -0.07170 0.04119
O6 -0.00235 -0.00462 -0.00730
O7 -0.00380 0.00034 0.00595
O8 0.00220 -0.00069 -0.00040
O9 0.00471 0.00358 0.00614
O10 -0.00052 -0.00358 -0.00017
O11 0.06642 -0.00028 0.00134
O12 0.00107 0.00091 0.00027
O13 0.00790 -0.00305 0.00689
O14 -0.00145 0.01096 0.00657
O15 0.00213 -0.01210 -0.00471
O16 -0.02594 0.02679 -0.02280
O17 -0.03083 -0.01044 0.02687
O18 0.00050 0.00206 -0.00102
O19 -0.01139 0.00378 -0.00027
O20 -0.00089 -0.00227 -0.00083
O21 -0.00270 -0.00076 -0.00230
O22 0.20414 -0.03376 -0.21473
O23 0.15363 0.15102 0.11016
O24 -0.00100 -0.00131 -0.00172
O25 -0.00059 -0.00255 0.00386
O26 -0.00230 0.00008 -0.00068
O27 0.00291 -0.00393 0.00446
O28 0.00043 0.00072 -0.00196
Na1 -0.00020 0.00359 0.00406
Cr1 -0.00063 0.00894 0.00406
Cr2 0.00292 0.00118 0.00186
Cr3 0.00683 -0.00100 -0.00664
Cr4 -0.00474 0.00491 -0.00346
Cr5 0.13756 0.03293 0.02713
Cr6 -0.00248 -0.00582 -0.00010
Cr7 -0.71902 -0.06333 0.05035
Cr8 0.00010 -0.00451 -0.00486
Cu1 0.01703 0.00658 0.01343

Cr7 moved by -0.01500 -0.00001 -0.00003
Li1 0.00027 -0.00139 0.00197
Li2 -0.00266 0.00749 0.00883
Li3 0.00734 -0.00510 -0.00521
Li4 -0.01044 -0.00794 0.00654
Li5 0.00002 0.00300 -0.00393
Li6 -0.00267 -0.00300 0.00169
O1 0.00438 -0.02126 -0.01318
O2 -0.00612 0.00252 -0.00359
O3 -0.00338 0.00192 -0.00173
O4 -0.00122 0.00570 -0.00177
O5 -0.16263 0.08011 -0.03542
O6 0.00057 0.00195 -0.00075
O7 0.00279 -0.00012 -0.00417
O8 0.00503 -0.00446 -0.00658
O9 0.00653 0.00911 0.00649
O10 -0.00630 -0.00292 -0.00185
O11 -0.06260 -0.03027 0.01413
O12 -0.00051 0.00135 0.00195
O13 -0.00071 -0.00216 0.00135
O14 0.00007 0.00707 0.00416
O15 -0.00150 0.00238 -0.00348
O16 0.00420 0.00662 -0.00069
O17 0.01845 0.00584 -0.01531
O18 0.00198 0.00485 -0.00233
O19 0.00661 0.00287 0.00326
O20 -0.00491 -0.00361 -0.00653
O21 -0.00279 -0.00078 -0.00148
O22 -0.19383 0.02803 0.21904
O23 -0.14351 -0.13990 -0.09895
O24 0.00376 -0.00188 0.00067
O25 0.00167 -0.00944 0.00564
O26 0.00113 -0.00021 0.00109
O27 0.00590 -0.00598 0.00702
O28 -0.00264 0.00730 0.00652
Na1 0.00282 -0.00134 -0.00080
Cr1 -0.00213 -0.00392 0.00268
Cr2 -0.00525 -0.00295 0.00352
Cr3 -0.01062 0.00174 -0.00473
Cr4 0.00072 -0.00414 -0.00800
Cr5 -0.13451 -0.00774 0.01120
Cr6 0.00435 -0.00282 0.00882
Cr7 0.69593 0.08728 -0.08083
Cr8 0.00245 0.00077 -0.00684
Cu1 -0.01609 -0.00456 -0.00842

Cr7 moved by -0.00011 0.01500 0.00000
Li1 0.01161 0.01744 -0.00868
Li2 -0.00499 0.00207 0.00466
Li3 -0.00190 0.01040 0.00928
Li4 -0.00013 -0.00359 -0.00269
Li5 0.00006 0.00131 -0.00118
Li6 -0.00206 -0.00130 -0.00164
O1 -0.00395 -0.02451 -0.01611
O2 0.00308 -0.01285 -0.00084
O3 -0.00023 -0.01089 -0.00172
O4 0.00469 0.01588 -0.00864
O5 -0.03936 0.07907 -0.01111
O6 -0.00426 -0.00591 -0.00833
O7 0.00115 0.00017 -0.00178
O8 0.00480 -0.00360 -0.00517
O9 -0.00029 -0.00002 0.00285
O10 -0.00004 -0.00192 0.00226
O11 0.00401 0.48695 -0.24487
O12 -0.00089 -0.00122 0.00346
O13 0.00183 -0.00153 0.00135
O14 -0.00074 0.00829 0.00480
O15 0.00037 -0.02184 -0.00702
O16 -0.00867 0.01426 -0.00890
O17 -0.00287 0.00402 -0.00090
O18 0.00182 -0.00111 0.00209
O19 0.00144 -0.00073 0.00105
O20 -0.00492 0.00355 0.00663
O21 -0.00304 -0.00045 -0.00102
O22 -0.02604 0.09257 0.05392
O23 0.14313 0.29855 0.17301
O24 -0.00104 -0.00168 -0.00084
O25 -0.00058 -0.00909 0.00581
O26 -0.00156 0.00196 -0.00346
O27 0.00459 -0.00473 0.00589
O28 -0.00162 0.00575 0.00415
Na1 0.00312 0.00191 0.00321
Cr1 -0.00876 0.04166 0.00649
Cr2 0.00029 0.00444 0.00353
Cr3 -0.00339 0.00979 -0.00299
Cr4 0.00183 -0.00152 -0.00674
Cr5 -0.02321 0.00302 0.01647
Cr6 -0.00081 -0.01956 -0.00348
Cr7 -0.06524 -0.97474 0.02340
Cr8 -0.00241 -0.00363 -0.00558
Cu1 0.02516 0.00339 0.01940

Cr7 moved by 0.00011 -0.01500 0.00000
Li1 -0.01235 -0.01658 0.01163
Li2 0.00040 -0.00343 -0.00657
Li3 0.00569 -0.01222 -0.00995
Li4 0.00037 0.00305 0.00135
Li5 -0.00006 -0.00112 0.00222
Li6 0.00282 0.00067 0.00043
O1 -0.00613 -0.03962 -0.02213
O2 -0.00945 0.01742 -0.00680
O3 -0.00146 0.00853 -0.00043
O4 -0.00156 -0.00138 0.00521
O5 0.05993 -0.06239 0.01112
O6 0.00264 0.00335 0.00046
O7 -0.00220 0.00007 0.00380
O8 0.00245 -0.00159 -0.00189
O9 0.01139 0.01267 0.00971
O10 -0.00667 -0.00456 -0.00423
O11 -0.00089 -0.48277 0.23445
O12 0.00135 0.00343 -0.00099
O13 0.00537 -0.00367 0.00695
O14 -0.00061 0.00976 0.00592
O15 0.00038 0.01223 -0.00138
O16 -0.01324 0.01905 -0.01457
O17 -0.00988 -0.00853 0.01233
O18 0.00066 0.00792 -0.00535
O19 -0.00560 0.00738 0.00205
O20 -0.00107 -0.00931 -0.01380
O21 -0.00248 -0.00109 -0.00271
O22 0.03787 -0.09904 -0.06267
O23 -0.14461 -0.29310 -0.17247
O24 0.00373 -0.00150 -0.00021
O25 0.00170 -0.00302 0.00373
O26 0.00042 -0.00206 0.00381
O27 0.00425 -0.00521 0.00560
O28 -0.00061 0.00234 0.00053
Na1 -0.00040 0.00021 0.00004
Cr1 0.00546 -0.03659 0.00046
Cr2 -0.00260 -0.00630 0.00158
Cr3 -0.00072 -0.00885 -0.00836
Cr4 -0.00572 0.00228 -0.00500
Cr5 0.02457 0.02159 0.02139
Cr6 0.00269 0.01088 0.01203
Cr7 0.07381 0.96245 0.00310
Cr8 0.00483 -0.00013 -0.00610
Cu1 -0.02449 -0.00121 -0.01432

Cr7 moved by -0.00030 -0.00604 0.01373
Li1 -0.01101 -0.01723 0.00990
Li2 -0.00342 0.01120 0.01387
Li3 0.00111 0.00560 0.00240
Li4 -0.01024 -0.01292 0.01345
Li5 0.00035 -0.00312 0.00347
Li6 0.00191 -0.00027 -0.00090
O1 -0.00321 -0.03576 -0.01920
O2 -0.00496 0.00155 0.00110
O3 -0.00492 0.00200 0.01026
O4 0.00429 0.00758 -0.00684
O5 0.06084 -0.03380 0.05575
O6 -0.00315 -0.00351 -0.00579
O7 0.00469 -0.00099 -0.01127
O8 0.00211 -0.00145 -0.00114
O9 0.01067 0.01107 0.00942
O10 -0.01247 -0.00354 -0.00691
O11 -0.00378 -0.41240 0.30922
O12 0.00332 0.00307 -0.00509
O13 -0.00107 -0.00087 -0.00313
O14 0.00007 0.00509 0.00241
O15 0.00104 0.01457 0.00342
O16 -0.00403 0.01767 -0.01115
O17 -0.01539 -0.00661 0.01967
O18 0.00083 0.00887 -0.00502
O19 -0.00028 0.00577 0.00421
O20 0.00102 -0.00630 -0.01187
O21 0.00030 -0.00122 -0.00866
O22 -0.20028 0.02058 0.36732
O23 0.03617 0.04424 0.13577
O24 -0.00034 -0.00237 -0.00133
O25 -0.00028 -0.00545 0.00471
O26 -0.00030 -0.00107 -0.00056
O27 0.00355 -0.00185 0.00301
O28 -0.00157 0.00342 -0.00024
Na1 0.00144 0.00412 0.00292
Cr1 0.00181 -0.01775 -0.01854
Cr2 -0.00290 -0.00214 0.01353
Cr3 -0.00305 -0.00325 -0.01114
Cr4 -0.00018 -0.00097 0.00497
Cr5 0.02128 0.02137 0.01117
Cr6 -0.00137 -0.00347 0.02610
Cr7 0.11274 0.38467 -0.90691
Cr8 0.00722 0.00018 0.00240
Cu1 0.01139 0.00572 0.00523

Cr7 moved by 0.00030 0.00604 -0.01373
Li1 0.01028 0.01819 -0.00681
Li2 -0.00115 -0.01196 -0.01535
Li3 0.00253 -0.00716 -0.00263
Li4 0.01011 0.01176 -0.01442
Li5 -0.00033 0.00326 -0.00244
Li6 -0.00116 -0.00031 -0.00031
O1 -0.00677 -0.02831 -0.01893
O2 -0.00149 0.00309 -0.00858
O3 0.00317 -0.00450 -0.01219
O4 -0.00114 0.00705 0.00336
O5 -0.04065 0.05050 -0.05573
O6 0.00137 0.00067 -0.00236
O7 -0.00543 0.00119 0.01254
O8 0.00511 -0.00372 -0.00584
O9 0.00041 0.00149 0.00308
O10 0.00589 -0.00292 0.00506
O11 0.00641 0.41756 -0.31098
O12 -0.00281 -0.00087 0.00745
O13 0.00806 -0.00426 0.01114
O14 -0.00141 0.01288 0.00828
O15 -0.00033 -0.02377 -0.01148
O16 -0.01753 0.01562 -0.01219
O17 0.00245 0.00214 -0.00791
O18 0.00166 -0.00210 0.00181
O19 -0.00400 0.00088 -0.00110
O20 -0.00703 0.00056 0.00478
O21 -0.00584 -0.00032 0.00498
O22 0.19795 -0.02006 -0.35656
O23 -0.02803 -0.02660 -0.12059
O24 0.00278 -0.00084 0.00021
O25 0.00137 -0.00672 0.00485
O26 -0.00085 0.00092 0.00093
O27 0.00528 -0.00803 0.00846
O28 -0.00070 0.00460 0.00485
Na1 0.00127 -0.00193 0.00029
Cr1 -0.00489 0.02267 0.02508
Cr2 0.00060 0.00048 -0.00794
Cr3 -0.00098 0.00433 -0.00030
Cr4 -0.00347 0.00172 -0.01639
Cr5 -0.01983 0.00348 0.02631
Cr6 0.00331 -0.00530 -0.01781
Cr7 -0.09900 -0.41775 0.88945
Cr8 -0.00495 -0.00400 -0.01410
Cu1 -0.01026 -0.00362 0.00007

Cr8 moved by 0.01500 0.00001 0.00003
Li1 -0.00098 0.00430 0.00684
Li2 -0.00296 -0.00251 -0.00154
Li3 -0.00133 -0.00457 0.00296
Li4 -0.00730 -0.00532 0.00484
Li5 0.01629 -0.00207 0.00436
Li6 0.01133 -0.00563 -0.00649
O1 -0.00531 -0.03031 -0.01795
O2 -0.00186 0.00117 -0.00099
O3 -0.00052 -0.00112 -0.00198
O4 -0.00452 0.01991 -0.00932
O5 0.00481 0.00769 -0.00138
O6 0.00308 0.00138 -0.00222
O7 0.00168 0.00373 0.00181
O8 0.00225 -0.00314 -0.00536
O9 0.00326 0.00336 0.00343
O10 0.21082 0.09940 0.04032
O11 0.00285 -0.00957 0.00136
O12 -0.00160 -0.00048 0.00423
O13 0.00288 -0.00030 0.00428
O14 0.06743 -0.02153 -0.00943
O15 0.00316 -0.00529 -0.00234
O16 -0.01294 0.02008 -0.01524
O17 -0.00801 -0.00314 0.00765
O18 0.00228 0.01007 -0.00230
O19 0.00226 0.00361 0.00275
O20 -0.01951 -0.01652 -0.01948
O21 -0.03292 0.00355 0.02209
O22 0.00705 -0.00324 -0.00503
O23 0.00855 0.00851 0.00849
O24 -0.00799 -0.00267 -0.00199
O25 0.00137 -0.00440 0.00432
O26 0.17315 0.03008 -0.17541
O27 0.18217 -0.17029 0.13322
O28 -0.00446 0.00173 0.00281
Na1 0.00583 -0.00050 -0.00022
Cr1 -0.00562 0.00261 -0.00150
Cr2 -0.00135 -0.00982 0.00192
Cr3 -0.00339 0.00250 -0.00226
Cr4 0.00771 0.00315 -0.00756
Cr5 0.00519 0.00952 0.01998
Cr6 0.12541 -0.02411 0.02474
Cr7 -0.00114 -0.00051 -0.00178
Cr8 -0.72493 0.07851 0.00338
Cu1 -0.00224 0.01221 -0.01403

Cr8 moved by -0.01500 -0.00001 -0.00003
Li1 -0.00005 -0.00364 -0.00357
Li2 -0.00166 0.00167 -0.00005
Li3 0.00501 0.00283 -0.00332
Li4 0.00746 0.00443 -0.00594
Li5 -0.01632 0.00226 -0.00337
Li6 -0.01042 0.00505 0.00528
O1 -0.00468 -0.03406 -0.02037
O2 -0.00450 0.00363 -0.00658
O3 -0.00118 -0.00125 -0.00009
O4 0.00748 -0.00543 0.00582
O5 0.01255 0.00869 0.00125
O6 -0.00478 -0.00408 -0.00570
O7 -0.00262 -0.00349 -0.00001
O8 0.00498 -0.00201 -0.00161
O9 0.00789 0.00928 0.00915
O10 -0.19656 -0.09627 -0.03636
O11 -0.00058 -0.01818 0.01208
O12 0.00210 0.00270 -0.00188
O13 0.00431 -0.00490 0.00393
O14 -0.06782 0.04199 0.02184
O15 -0.00246 -0.00447 -0.00585
O16 -0.00896 0.01350 -0.00840
O17 -0.00500 -0.00147 0.00435
O18 0.00017 -0.00327 -0.00099
O19 -0.00686 0.00306 0.00024
O20 0.01364 0.01076 0.01220
O21 0.02811 -0.00511 -0.02628
O22 0.00546 -0.00318 -0.00342
O23 0.00145 0.01034 0.00734
O24 0.01045 -0.00054 0.00088
O25 -0.00023 -0.00762 0.00519
O26 -0.17652 -0.03124 0.18724
O27 -0.17356 0.16929 -0.12707
O28 0.00222 0.00619 0.00178
Na1 -0.00315 0.00267 0.00341
Cr1 0.00262 0.00242 0.00849
Cr2 -0.00083 0.00812 0.00330
Cr3 -0.00046 -0.00167 -0.00911
Cr4 -0.01149 -0.00226 -0.00396
Cr5 -0.00300 0.01545 0.01777
Cr6 -0.12260 0.01538 -0.01533
Cr7 0.00122 0.00676 -0.01186
Cr8 0.70623 -0.10250 -0.02903
Cu1 0.00291 -0.00982 0.01861

Cr8 moved by -0.00011 0.01500 0.00000
Li1 -0.00060 0.00203 0.00362
Li2 -0.01279 0.01694 0.00942
Li3 0.00013 -0.00076 -0.00106
Li4 0.00440 0.01192 -0.01200
Li5 -0.01276 0.00223 -0.00687
Li6 0.00153 -0.00347 0.00136
O1 -0.00631 -0.03770 -0.02336
O2 -0.00158 0.00904 -0.01380
O3 -0.00024 -0.00092 -0.00213
O4 0.00375 0.01714 -0.00514
O5 0.01037 0.00808 0.00009
O6 -0.00692 -0.01139 -0.00323
O7 -0.00088 -0.01024 0.00195
O8 0.00336 -0.00018 0.00126
O9 0.00523 0.00573 0.00539
O10 0.06263 0.08406 0.01109
O11 0.00152 -0.01224 0.00473
O12 -0.00117 0.00000 0.00282
O13 0.00950 -0.00839 0.00792
O14 -0.02184 0.46940 0.22819
O15 -0.00245 0.00416 0.00315
O16 -0.00679 0.00904 -0.00407
O17 -0.00752 -0.00325 0.00725
O18 0.00118 -0.01278 0.00104
O19 -0.00465 0.00456 -0.00130
O20 -0.00678 -0.00731 -0.00774
O21 -0.00683 0.00428 0.00268
O22 0.00689 -0.00529 -0.00551
O23 0.00656 0.01012 0.00958
O24 -0.00147 -0.00640 0.00046
O25 0.00044 -0.00487 0.00403
O26 0.02937 0.09552 -0.05344
O27 -0.17917 0.32269 -0.19955
O28 0.00166 -0.00341 -0.00111
Na1 0.00502 0.00027 0.00318
Cr1 -0.00096 -0.01278 0.01046
Cr2 0.00432 0.03619 -0.00244
Cr3 0.00218 -0.00226 -0.00666
Cr4 -0.00166 0.01143 -0.00775
Cr5 -0.00103 0.02104 0.01699
Cr6 0.02141 -0.01621 0.01201
Cr7 -0.00254 0.00142 -0.00557
Cr8 0.10176 -0.99128 0.02318
Cu1 0.00370 0.00384 -0.00914

Cr8 moved by 0.00011 -0.01500 0.00000
Li1 -0.00039 -0.00151 -0.00046
Li2 0.00855 -0.01829 -0.01142
Li3 0.00369 -0.00083 0.00067
Li4 -0.00407 -0.01259 0.01047
Li5 0.01245 -0.00222 0.00786
Li6 -0.00080 0.00270 -0.00272
O1 -0.00365 -0.02658 -0.01488
O2 -0.00492 -0.00438 0.00647
O3 -0.00151 -0.00145 0.00014
O4 -0.00074 -0.00296 0.00177
O5 0.00700 0.00830 -0.00019
O6 0.00524 0.00894 -0.00488
O7 0.00005 0.01047 -0.00054
O8 0.00390 -0.00499 -0.00825
O9 0.00597 0.00697 0.00722
O10 -0.06579 -0.09050 -0.01271
O11 0.00071 -0.01561 0.00889
O12 0.00170 0.00225 -0.00057
O13 -0.00248 0.00326 0.00020
O14 0.02300 -0.48275 -0.24079
O15 0.00304 -0.01388 -0.01131
O16 -0.01499 0.02443 -0.01939
O17 -0.00555 -0.00133 0.00504
O18 0.00139 0.01943 -0.00443
O19 0.00020 0.00209 0.00436
O20 0.00096 0.00179 0.00066
O21 0.00159 -0.00582 -0.00682
O22 0.00553 -0.00109 -0.00274
O23 0.00337 0.00873 0.00627
O24 0.00429 0.00325 -0.00153
O25 0.00075 -0.00720 0.00551
O26 -0.03133 -0.09584 0.05444
O27 0.17561 -0.31964 0.19559
O28 -0.00382 0.01150 0.00573
Na1 -0.00240 0.00200 0.00009
Cr1 -0.00205 0.01794 -0.00369
Cr2 -0.00690 -0.03806 0.00799
Cr3 -0.00618 0.00313 -0.00476
Cr4 -0.00228 -0.01074 -0.00366
Cr5 0.00319 0.00398 0.02047
Cr6 -0.02018 0.00790 -0.00355
Cr7 0.00272 0.00490 -0.00839
Cr8 -0.09167 1.00562 0.00427
Cu1 -0.00323 -0.00132 0.01358

Cr8 moved by -0.00030 -0.00604 0.01373
Li1 -0.00035 0.00228 0.00291
Li2 -0.00308 0.00390 -0.00009
Li3 0.00303 -0.00421 0.00230
Li4 -0.00414 -0.01817 0.01179
Li5 0.01640 -0.00356 0.00930
Li6 -0.00904 0.01247 0.00940
O1 -0.00520 -0.03444 -0.02039
O2 -0.00122 0.00068 -0.00421
O3 0.00164 -0.00033 -0.00751
O4 0.00096 0.00546 0.00007
O5 0.00655 0.00876 -0.00096
O6 0.00244 0.00603 -0.00076
O7 -0.00468 0.00390 0.01233
O8 0.00456 -0.00456 -0.01184
O9 0.00506 0.00376 0.00478
O10 0.00878 -0.02015 0.04595
O11 0.00010 -0.01407 0.00526
O12 -0.00019 0.00113 0.00159
O13 0.00413 -0.00273 0.00478
O14 -0.00475 0.03427 0.12187
O15 0.00597 -0.01324 -0.01716
O16 -0.01668 0.02672 -0.02147
O17 -0.00232 0.00062 -0.00474
O18 0.00252 0.00137 0.00157
O19 -0.01023 0.00239 -0.00226
O20 0.00452 -0.00232 -0.00096
O21 -0.00990 -0.00198 0.00889
O22 0.00826 -0.00317 -0.00873
O23 0.00224 0.00921 0.00221
O24 0.00592 -0.00080 0.00089
O25 -0.00266 -0.00786 0.00466
O26 -0.20704 -0.09266 0.37356
O27 0.18571 -0.29455 0.28868
O28 -0.00438 0.00954 0.00563
Na1 0.00204 0.00286 0.00108
Cr1 -0.00397 0.01439 0.02098
Cr2 -0.00240 -0.00786 -0.01234
Cr3 0.00112 0.00230 0.00329
Cr4 -0.00415 -0.00622 -0.00996
Cr5 0.00254 0.00697 0.03167
Cr6 0.00547 -0.00469 -0.00508
Cr7 0.00207 0.00424 0.00084
Cr8 0.01492 0.39745 -0.88244
Cu1 -0.00061 -0.02308 0.03463

Cr8 moved by 0.00030 0.00604 -0.01373
Li1 -0.00064 -0.00175 0.00015
Li2 -0.00162 -0.00469 -0.00142
Li3 0.00079 0.00257 -0.00280
Li4 0.00456 0.01767 -0.01317
Li5 -0.01680 0.00364 -0.00814
Li6 0.00951 -0.01282 -0.01061
O1 -0.00479 -0.03011 -0.01806
O2 -0.00526 0.00419 -0.00349
O3 -0.00340 -0.00204 0.00558
O4 0.00213 0.00863 -0.00326
O5 0.01089 0.00763 0.00086
O6 -0.00412 -0.00858 -0.00719
O7 0.00373 -0.00398 -0.01061
O8 0.00274 -0.00058 0.00485
O9 0.00617 0.00897 0.00789
O10 -0.01518 0.01375 -0.04747
O11 0.00209 -0.01382 0.00835
O12 0.00071 0.00114 0.00071
O13 0.00306 -0.00253 0.00339
O14 0.00195 -0.01638 -0.11008
O15 -0.00553 0.00371 0.00935
O16 -0.00508 0.00670 -0.00197
O17 -0.01052 -0.00521 0.01643
O18 -0.00002 0.00541 -0.00490
O19 0.00572 0.00428 0.00530
O20 -0.01005 -0.00321 -0.00595
O21 0.00476 0.00047 -0.01301
O22 0.00424 -0.00327 0.00028
O23 0.00759 0.00965 0.01351
O24 -0.00308 -0.00247 -0.00190
O25 0.00371 -0.00425 0.00491
O26 0.18624 0.08883 -0.34637
O27 -0.19428 0.30650 -0.29065
O28 0.00221 -0.00146 -0.00105
Na1 0.00065 -0.00059 0.00231
Cr1 0.00113 -0.00975 -0.01423
Cr2 -0.00010 0.00622 0.01754
Cr3 -0.00506 -0.00149 -0.01475
Cr4 0.00013 0.00697 -0.00153
Cr5 -0.00050 0.01818 0.00614
Cr6 -0.00509 -0.00333 0.01314
Cr7 -0.00188 0.00218 -0.01455
Cr8 0.02705 -0.41990 0.85581
Cu1 0.00120 0.02491 -0.02934

Cu1 moved by 0.01500 0.00001 0.00003
Li1 0.00048 0.00084 0.00083
Li2 -0.00238 -0.00036 -0.00003
Li3 0.00859 -0.00487 -0.00220
Li4 -0.00023 -0.00060 0.00061
Li5 -0.00014 0.00006 0.00097
Li6 -0.00029 -0.00218 -0.00038
O1 -0.00530 -0.03347 -0.01954
O2 -0.00365 0.00321 -0.00478
O3 -0.00172 -0.00022 -0.00160
O4 -0.00155 0.00740 -0.00138
O5 0.00445 0.00838 -0.00057
O6 0.02978 -0.00994 -0.00806
O7 0.00015 0.00100 -0.00038
O8 0.00298 -0.00295 -0.00305
O9 0.00482 0.00646 0.00678
O10 -0.00352 -0.00312 -0.00042
O11 0.00039 -0.01548 0.00647
O12 -0.00066 0.00085 0.00255
O13 0.00282 -0.00169 0.00304
O14 -0.00065 0.00706 0.00480
O15 0.00024 -0.00398 -0.00478
O16 -0.01153 0.01860 -0.01217
O17 -0.00120 -0.01381 0.00999
O18 0.00100 0.00313 -0.00061
O19 0.00031 0.00319 0.00213
O20 -0.00443 -0.00305 -0.00417
O21 -0.00327 -0.00056 -0.00154
O22 0.00704 -0.00380 -0.00671
O23 0.01804 -0.01021 0.00311
O24 -0.00108 -0.00358 -0.00210
O25 0.01602 -0.00585 0.00622
O26 0.00420 0.00455 -0.00831
O27 0.00393 -0.00461 0.00482
O28 -0.00105 0.00312 0.00175
Na1 0.00156 0.00110 0.00214
Cr1 -0.00221 -0.00005 0.00499
Cr2 -0.01204 -0.00768 -0.00343
Cr3 -0.00131 0.01977 -0.02002
Cr4 0.00097 0.00148 -0.00528
Cr5 0.01296 0.01048 0.00248
Cr6 0.00425 -0.00456 0.00429
Cr7 0.01666 0.02815 0.01639
Cr8 -0.00147 0.00150 -0.00525
Cu1 -0.08201 0.00630 0.03239

Cu1 moved by -0.01500 -0.00001 -0.00003
Li1 -0.00154 -0.00027 0.00243
Li2 -0.00212 -0.00072 -0.00177
Li3 -0.00476 0.00310 0.00183
Li4 0.00047 -0.00020 -0.00189
Li5 0.00011 0.00006 0.00006
Li6 0.00109 0.00160 -0.00082
O1 -0.00471 -0.03073 -0.01865
O2 -0.00281 0.00156 -0.00270
O3 0.00000 -0.00213 -0.00043
O4 0.00470 0.00710 -0.00209
O5 0.01300 0.00798 0.00044
O6 -0.03104 0.00564 -0.00120
O7 -0.00110 -0.00082 0.00212
O8 0.00420 -0.00217 -0.00386
O9 0.00632 0.00622 0.00581
O10 -0.00324 -0.00337 -0.00157
O11 0.00190 -0.01211 0.00690
O12 0.00120 0.00141 -0.00027
O13 0.00432 -0.00351 0.00519
O14 -0.00070 0.01107 0.00596
O15 0.00040 -0.00584 -0.00345
O16 -0.01030 0.01485 -0.01139
O17 -0.01218 0.00997 0.00270
O18 0.00149 0.00372 -0.00273
O19 -0.00474 0.00346 0.00095
O20 -0.00150 -0.00282 -0.00319
O21 -0.00225 -0.00098 -0.00216
O22 0.00533 -0.00259 -0.00146
O23 -0.00520 0.02930 0.01430
O24 0.00376 0.00039 0.00104
O25 -0.01599 -0.00809 0.00441
O26 -0.00556 -0.00514 0.00900
O27 0.00495 -0.00537 0.00670
O28 -0.00119 0.00499 0.00293
Na1 0.00111 0.00109 0.00106
Cr1 -0.00080 0.00513 0.00189
Cr2 0.00985 0.00631 0.00904
Cr3 -0.00248 -0.01868 0.00832
Cr4 -0.00488 -0.00080 -0.00630
Cr5 -0.01066 0.01458 0.03506
Cr6 -0.00230 -0.00400 0.00429
Cr7 -0.01639 -0.02179 -0.02998
Cr8 0.00372 -0.00535 -0.00624
Cu1 0.08049 -0.00206 -0.03032

Cu1 moved by -0.00011 0.01500 0.00000
Li1 -0.00075 0.00044 0.00108
Li2 -0.00256 -0.00049 -0.00004
Li3 -0.00179 -0.00095 -0.00071
Li4 -0.00010 -0.00039 -0.00026
Li5 0.00019 0.00026 0.00085
Li6 -0.00218 0.00561 -0.00200
O1 -0.00449 -0.03204 -0.01972
O2 -0.00369 0.00339 -0.00466
O3 -0.00119 -0.00188 0.00130
O4 0.00160 0.00768 -0.00170
O5 0.00966 0.00763 -0.00048
O6 -0.02339 0.00912 -0.00309
O7 -0.00082 -0.00066 0.00185
O8 0.00341 -0.00399 -0.00470
O9 0.00486 0.00698 0.00913
O10 0.00061 -0.00335 0.00118
O11 0.00036 -0.01255 0.00495
O12 0.00093 0.00088 0.00022
O13 0.00382 -0.00279 0.00426
O14 -0.00048 0.00784 0.00478
O15 0.00085 -0.00579 -0.00462
O16 -0.01056 0.01574 -0.01041
O17 -0.00866 0.03004 0.00338
O18 0.00025 0.00145 -0.00185
O19 -0.00721 0.00186 0.00150
O20 -0.00075 -0.00162 -0.00149
O21 -0.00169 -0.00092 -0.00272
O22 0.00553 -0.00313 -0.00370
O23 0.00407 0.00849 0.00710
O24 0.00214 -0.00275 -0.00063
O25 0.02040 0.00371 0.00274
O26 -0.01533 0.02951 -0.01253
O27 0.00377 -0.00288 0.00562
O28 -0.00123 0.00412 0.00244
Na1 0.00138 0.00101 0.00215
Cr1 0.00033 0.00410 0.00274
Cr2 0.00840 0.02258 0.02234
Cr3 0.00839 0.02727 -0.02628
Cr4 -0.00167 0.00067 -0.00507
Cr5 -0.01374 0.00975 0.04107
Cr6 -0.00318 -0.00487 0.00246
Cr7 0.00565 0.00522 -0.00079
Cr8 0.01221 0.00072 -0.03071
Cu1 0.00663 -0.13502 0.01503

Cu1 moved by 0.00011 -0.01500 0.00000
Li1 -0.00023 0.00016 0.00215
Li2 -0.00196 -0.00051 -0.00168
Li3 0.00560 -0.00072 0.00035
Li4 0.00031 -0.00049 -0.00093
Li5 -0.00020 -0.00019 0.00022
Li6 0.00284 -0.00605 0.00074
O1 -0.00552 -0.03227 -0.01857
O2 -0.00274 0.00133 -0.00282
O3 -0.00054 -0.00047 -0.00337
O4 0.00152 0.00682 -0.00178
O5 0.00726 0.00878 0.00028
O6 0.02313 -0.01396 -0.00697
O7 -0.00008 0.00080 -0.00021
O8 0.00377 -0.00114 -0.00215
O9 0.00624 0.00561 0.00329
O10 -0.00705 -0.00311 -0.00305
O11 0.00185 -0.01530 0.00864
O12 -0.00040 0.00138 0.00205
O13 0.00332 -0.00242 0.00394
O14 -0.00083 0.01007 0.00594
O15 -0.00020 -0.00400 -0.00362
O16 -0.01128 0.01775 -0.01318
O17 -0.00579 -0.03243 0.01057
O18 0.00230 0.00541 -0.00146
O19 0.00298 0.00478 0.00160
O20 -0.00512 -0.00416 -0.00577
O21 -0.00380 -0.00062 -0.00102
O22 0.00698 -0.00325 -0.00472
O23 0.00558 0.01042 0.00863
O24 0.00056 -0.00047 -0.00048
O25 -0.02179 -0.01841 0.00877
O26 0.01399 -0.02756 0.01002
O27 0.00503 -0.00688 0.00584
O28 -0.00101 0.00400 0.00223
Na1 0.00130 0.00123 0.00108
Cr1 -0.00339 0.00099 0.00417
Cr2 -0.01072 -0.02411 -0.01694
Cr3 -0.01247 -0.02633 0.01495
Cr4 -0.00224 0.00000 -0.00648
Cr5 0.01615 0.01536 -0.00334
Cr6 0.00493 -0.00374 0.00607
Cr7 -0.00522 0.00090 -0.01297
Cr8 -0.00993 -0.00457 0.01890
Cu1 -0.00314 0.13735 -0.00893

Cu1 moved by -0.00030 -0.00604 0.01373
Li1 -0.00023 0.00012 0.00152
Li2 -0.00238 0.00025 -0.00061
Li3 0.00229 -0.00054 -0.00194
Li4 0.00014 -0.00105 0.00028
Li5 0.00029 -0.00083 0.00109
Li6 0.00181 -0.00376 -0.00294
O1 -0.00427 -0.03233 -0.01868
O2 -0.00276 0.00182 -0.00360
O3 -0.00045 -0.00044 -0.00270
O4 0.00136 0.00708 -0.00147
O5 0.00986 0.00719 -0.00065
O6 -0.00784 -0.00892 0.00090
O7 -0.00059 -0.00183 0.00120
O8 0.00362 -0.00076 -0.00250
O9 0.00588 0.00459 0.00347
O10 -0.00304 -0.00272 -0.00221
O11 0.00079 -0.01592 0.00771
O12 0.00080 0.00136 0.00013
O13 0.00384 -0.00325 0.00454
O14 -0.00011 0.01094 0.00468
O15 -0.00049 -0.00300 -0.00434
O16 -0.00858 0.01401 -0.01168
O17 -0.00684 -0.00057 0.01132
O18 0.00286 0.00545 -0.00399
O19 0.00278 0.00469 0.00170
O20 -0.00401 -0.00260 -0.00371
O21 -0.00404 -0.00049 -0.00170
O22 0.00537 -0.00386 -0.00395
O23 0.00566 0.00019 0.00394
O24 0.00531 -0.00386 -0.00029
O25 -0.02493 -0.02129 0.01383
O26 0.01712 -0.02576 0.00925
O27 0.00476 -0.00438 0.00458
O28 -0.00148 0.00527 0.00270
Na1 0.00153 0.00169 0.00184
Cr1 -0.00291 -0.00078 0.00480
Cr2 -0.00145 0.01433 0.01086
Cr3 -0.01044 -0.02394 0.01266
Cr4 -0.00307 -0.00100 -0.00573
Cr5 -0.00878 0.02014 0.02737
Cr6 0.00284 -0.00487 0.00457
Cr7 0.00754 0.01721 -0.00026
Cr8 -0.01816 -0.01343 0.03115
Cu1 0.03036 0.06585 -0.09310

Cu1 moved by 0.00030 0.00604 -0.01373
Li1 -0.00078 0.00047 0.00169
Li2 -0.00215 -0.00122 -0.00110
Li3 0.00144 -0.00112 0.00156
Li4 0.00008 0.00015 -0.00144
Li5 -0.00028 0.00089 0.00003
Li6 -0.00108 0.00321 0.00171
O1 -0.00574 -0.03203 -0.01959
O2 -0.00368 0.00294 -0.00392
O3 -0.00127 -0.00192 0.00066
O4 0.00178 0.00743 -0.00200
O5 0.00737 0.00921 0.00052
O6 0.00608 0.00557 -0.00947
O7 -0.00034 0.00201 0.00060
O8 0.00355 -0.00436 -0.00443
O9 0.00524 0.00803 0.00906
O10 -0.00328 -0.00372 0.00040
O11 0.00143 -0.01192 0.00587
O12 -0.00026 0.00090 0.00213
O13 0.00331 -0.00197 0.00367
O14 -0.00127 0.00672 0.00588
O15 0.00114 -0.00678 -0.00392
O16 -0.01324 0.01954 -0.01197
O17 -0.00645 -0.00371 0.00118
O18 -0.00042 0.00141 0.00068
O19 -0.00712 0.00196 0.00137
O20 -0.00185 -0.00317 -0.00354
O21 -0.00145 -0.00106 -0.00204
O22 0.00711 -0.00254 -0.00445
O23 0.00430 0.01878 0.01177
O24 -0.00258 0.00067 -0.00074
O25 0.02368 0.00638 -0.00307
O26 -0.01843 0.03028 -0.01357
O27 0.00389 -0.00526 0.00669
O28 -0.00076 0.00286 0.00197
Na1 0.00115 0.00055 0.00141
Cr1 -0.00010 0.00580 0.00217
Cr2 -0.00062 -0.01583 -0.00535
Cr3 0.00643 0.02485 -0.02416
Cr4 -0.00086 0.00169 -0.00580
Cr5 0.01106 0.00510 0.01006
Cr6 -0.00115 -0.00373 0.00393
Cr7 -0.00726 -0.01091 -0.01352
Cr8 0.02058 0.00988 -0.04286
Cu1 -0.02723 -0.06604 0.10195
```

### The modes' shifts

Each relaxed mode's eigenvector was applied to the two cells' dynamical matrices, which gives its frequency in each to first order and keeps the modes paired. The bulk modulus from the two cells is 0.7550/0.02400 = 31.5 GPa. For the highest mode the slope is (1051.55 − 1047.73)/0.7550 = 5.06 cm⁻¹ per GPa, and its Grüneisen parameter, the modulus times the slope over the frequency, is 31.5 × 5.06/1050.1 = 0.15. An error bar is half the difference between the slopes from squeezing and from stretching, so it holds both the noise and the curvature.

| cm⁻¹ | Symmetry | Squeezed | Stretched | Slope (cm⁻¹ per GPa) | Grüneisen parameter | Kinetic energy and motion |
| --- | --- | --- | --- | --- | --- | --- |
| 40.62 | A | 40.80 | 43.12 | -3.07 ± 3.36 | -2.38 | O 58%, Cr 31% |
| 42.94 | A | 43.11 | 45.97 | -3.79 ± 4.02 | -2.78 | O 63%, Cr 31% |
| 53.57 | A | 53.71 | 55.75 | -2.71 ± 2.90 | -1.59 | O 61%, Cr 32% |
| 55.92 | A | 56.18 | 57.46 | -1.69 ± 2.30 | -0.95 | O 67%, Cr 28% |
| 58.17 | A | 59.26 | 59.71 | -0.59 ± 3.48 | -0.32 | O 74%, Cr 20%; bends Cr₂O₇ groups |
| 60.91 | A | 61.80 | 61.32 | 0.63 ± 1.77 | 0.33 | O 64%, Cr 30% |
| 63.42 | A | 63.36 | 64.13 | -1.02 ± 0.82 | -0.51 | O 54%, Cr 38%; shifts Cr₂O₇ groups |
| 66.42 | A | 66.52 | 67.50 | -1.30 ± 1.48 | -0.62 | O 70%, Cr 28% |
| 67.40 | A | 67.88 | 68.02 | -0.18 ± 1.45 | -0.08 | O 68%, Cr 26% |
| 77.09 | A | 78.19 | 77.66 | 0.71 ± 2.27 | 0.29 | O 74%, Cr 22% |
| 82.65 | A | 83.42 | 83.65 | -0.31 ± 2.33 | -0.12 | O 84%; bends Cr₂O₇ groups |
| 89.44 | A | 91.32 | 89.65 | 2.21 ± 2.94 | 0.78 | O 83%; bends Cr₂O₇ groups |
| 97.67 | A | 98.76 | 97.02 | 2.31 ± 0.73 | 0.74 | O 56%, Cr 31% |
| 101.16 | A | 102.03 | 101.14 | 1.19 ± 1.22 | 0.37 | O 69%, Cr 24% |
| 108.10 | A | 109.43 | 107.24 | 2.90 ± 0.81 | 0.85 | O 52%, Cu 22%, Cr 20% |
| 109.91 | A | 110.03 | 110.31 | -0.37 ± 0.67 | -0.11 | O 71%, Cr 17% |
| 114.98 | A | 115.23 | 115.32 | -0.12 ± 0.77 | -0.03 | O 68%, Cr 19% |
| 115.38 | A | 116.80 | 114.41 | 3.16 ± 0.81 | 0.86 | O 57%, Cr 27% |
| 118.90 | A | 120.01 | 118.91 | 1.46 ± 1.60 | 0.39 | O 69%; turns Cr₂O₇ groups |
| 125.54 | A | 125.46 | 126.08 | -0.82 ± 0.58 | -0.21 | O 63%, Cr 20%, Cu 15%; turns Cr₂O₇ groups |
| 128.12 | A | 128.92 | 127.84 | 1.43 ± 0.80 | 0.35 | O 65%, Cr 28% |
| 131.91 | A | 132.45 | 131.86 | 0.78 ± 0.70 | 0.19 | O 52%, Na 23%, Cr 20% |
| 134.93 | A | 135.65 | 134.46 | 1.58 ± 0.43 | 0.37 | O 71%, Cr 20%; turns Cr₂O₇ groups |
| 136.07 | A | 137.44 | 135.01 | 3.21 ± 0.62 | 0.74 | O 56%, Cr 20% |
| 141.39 | A | 142.76 | 140.64 | 2.80 ± 1.01 | 0.62 | O 64%, Cr 20% |
| 141.95 | A | 142.25 | 142.22 | 0.04 ± 0.79 | 0.01 | O 62%, Cr 19% |
| 143.81 | A | 144.81 | 143.26 | 2.05 ± 0.74 | 0.45 | O 60%, Cr 30% |
| 151.16 | A | 151.67 | 150.97 | 0.93 ± 0.50 | 0.19 | O 62%, Cr 25% |
| 154.81 | A | 155.18 | 154.72 | 0.61 ± 0.42 | 0.12 | O 74%, Cr 16%; bends Cr₂O₇ groups |
| 159.19 | A | 160.57 | 158.33 | 2.96 ± 0.89 | 0.59 | O 70%, Cr 19% |
| 160.74 | A | 161.64 | 160.21 | 1.89 ± 0.64 | 0.37 | O 73%, Cr 20% |
| 176.38 | A | 177.92 | 175.25 | 3.54 ± 0.78 | 0.63 | O 62%, Cr 22% |
| 178.21 | A | 179.04 | 177.65 | 1.84 ± 0.48 | 0.32 | O 66%, Cr 20% |
| 179.80 | A | 181.02 | 179.00 | 2.68 ± 0.72 | 0.47 | O 69% |
| 199.96 | A | 200.08 | 200.00 | 0.11 ± 0.23 | 0.02 | O 53%, Cr 29% |
| 214.01 | A | 214.87 | 213.62 | 1.65 ± 0.74 | 0.24 | O 57%, Cr 18%; bends Cr₂O₇ groups |
| 218.98 | A | 220.38 | 217.77 | 3.45 ± 0.47 | 0.50 | O 53%, Li 19%, Cr 16% |
| 222.46 | A | 222.85 | 222.28 | 0.75 ± 0.32 | 0.11 | O 51%, Cr 15% |
| 228.83 | A | 229.45 | 228.52 | 1.23 ± 0.50 | 0.17 | O 77%, Cr 16%; bends Cr₂O₇ groups |
| 233.21 | A | 236.18 | 230.68 | 7.29 ± 1.08 | 0.98 | O 66%, Li 22%; bends Cr₂O₇ groups |
| 236.47 | A | 238.52 | 234.90 | 4.79 ± 0.95 | 0.64 | O 62%, Li 22%; bends Cr₂O₇ groups |
| 238.83 | A | 239.94 | 238.10 | 2.43 ± 0.66 | 0.32 | O 69%; bends Cr₂O₇ groups |
| 244.21 | A | 244.97 | 243.91 | 1.41 ± 0.70 | 0.18 | O 68%, Cr 18%; bends Cr₂O₇ groups |
| 245.22 | A | 247.71 | 243.05 | 6.17 ± 0.82 | 0.79 | O 44%, Li 31% |
| 248.29 | A | 250.70 | 246.70 | 5.30 ± 1.43 | 0.67 | O 61%, Li 17%; bends Cr₂O₇ groups |
| 258.16 | A | 259.69 | 256.95 | 3.64 ± 0.66 | 0.44 | O 59%, Li 25%, Cr 15%; bends Cr₂O₇ groups |
| 259.74 | A | 262.95 | 256.73 | 8.23 ± 0.82 | 1.00 | O 56%, Li 27% |
| 267.03 | A | 270.49 | 263.82 | 8.83 ± 0.93 | 1.04 | O 53%, Li 40% |
| 275.67 | A | 277.53 | 273.72 | 5.05 ± 0.21 | 0.58 | O 41%, Li 40% |
| 279.24 | A | 280.53 | 278.31 | 2.95 ± 0.66 | 0.33 | O 58%, Li 21%; bends Cr₂O₇ groups |
| 280.95 | A | 282.34 | 279.65 | 3.56 ± 0.35 | 0.40 | O 50%, Li 28% |
| 284.63 | A | 286.90 | 282.34 | 6.03 ± 0.36 | 0.67 | Li 45%, O 32% |
| 289.53 | A | 291.23 | 287.88 | 4.44 ± 0.36 | 0.48 | Li 43%, O 43% |
| 299.07 | A | 301.36 | 296.46 | 6.50 ± 0.02 | 0.68 | Li 62%, O 27% |
| 304.37 | A | 307.14 | 301.29 | 7.75 ± 0.10 | 0.80 | Li 51%, O 27%, Na 16% |
| 307.90 | A | 310.64 | 304.88 | 7.63 ± 0.13 | 0.78 | Li 67%, O 27% |
| 314.17 | A | 318.20 | 309.95 | 10.93 ± 0.47 | 1.09 | Li 53%, O 28% |
| 324.86 | A | 325.59 | 324.16 | 1.89 ± 0.18 | 0.18 | O 58%, Li 37%; bends Cr₂O₇ groups |
| 330.75 | A | 333.02 | 328.54 | 5.94 ± 0.47 | 0.57 | O 47%, Li 44% |
| 335.03 | A | 334.98 | 335.19 | -0.28 ± 0.13 | -0.03 | O 80%; bends Cr₂O₇ groups |
| 335.57 | A | 336.13 | 335.10 | 1.37 ± 0.22 | 0.13 | O 86%; bends Cr₂O₇ groups |
| 339.74 | A | 339.82 | 339.83 | -0.02 ± 0.24 | 0.00 | O 62%, Li 25%; bends Cr₂O₇ groups |
| 341.35 | A | 342.76 | 340.14 | 3.46 ± 0.51 | 0.32 | O 67%, Li 25%; bends Cr₂O₇ groups |
| 341.90 | A | 342.98 | 341.03 | 2.58 ± 0.43 | 0.24 | O 61%, Li 25%; bends Cr₂O₇ groups |
| 346.56 | A | 345.98 | 347.45 | -1.95 ± 0.31 | -0.18 | O 58%, Li 33%; bends Cr₂O₇ groups |
| 351.80 | A | 352.98 | 350.68 | 3.04 ± 0.28 | 0.27 | O 56%, Li 35%; bends Cr₂O₇ groups |
| 354.09 | A | 356.47 | 351.94 | 6.01 ± 0.69 | 0.53 | O 51%, Li 41%; bends Cr₂O₇ groups |
| 360.49 | A | 362.42 | 358.72 | 4.90 ± 0.52 | 0.43 | O 55%, Li 30%; bends Cr₂O₇ groups |
| 363.31 | A | 363.30 | 363.41 | -0.15 ± 0.14 | -0.01 | O 67%, Li 23%; bends Cr₂O₇ groups |
| 364.35 | A | 366.08 | 363.00 | 4.08 ± 0.79 | 0.35 | O 61%, Li 27%; bends Cr₂O₇ groups |
| 368.32 | A | 370.40 | 366.37 | 5.34 ± 0.53 | 0.46 | O 64%, Li 27%; bends Cr₂O₇ groups |
| 371.12 | A | 371.50 | 370.94 | 0.74 ± 0.32 | 0.06 | O 78%; bends Cr₂O₇ groups |
| 374.56 | A | 375.72 | 373.55 | 2.88 ± 0.39 | 0.24 | O 67%, Li 18%, Cr 15%; bends Cr₂O₇ groups |
| 376.17 | A | 379.57 | 372.96 | 8.75 ± 0.83 | 0.73 | O 53%, Li 39%; bends Cr₂O₇ groups |
| 378.62 | A | 379.73 | 377.80 | 2.55 ± 0.55 | 0.21 | O 76%; bends Cr₂O₇ groups |
| 382.23 | A | 383.30 | 381.29 | 2.66 ± 0.36 | 0.22 | O 64%, Li 27%; bends Cr₂O₇ groups |
| 382.97 | A | 386.66 | 379.34 | 9.70 ± 0.72 | 0.80 | O 50%, Li 41%; bends Cr₂O₇ groups |
| 385.30 | A | 386.69 | 384.11 | 3.42 ± 0.50 | 0.28 | O 69%, Li 18%; bends Cr₂O₇ groups |
| 386.34 | A | 388.47 | 384.45 | 5.33 ± 0.66 | 0.43 | O 71%, Li 19%; bends Cr₂O₇ groups |
| 388.69 | A | 390.94 | 386.78 | 5.51 ± 0.81 | 0.45 | O 56%, Li 32%; bends Cr₂O₇ groups |
| 389.11 | A | 389.98 | 388.38 | 2.12 ± 0.34 | 0.17 | O 68%, Li 19%; bends Cr₂O₇ groups |
| 392.82 | A | 394.07 | 391.79 | 3.03 ± 0.50 | 0.24 | O 69%, Li 17%; bends Cr₂O₇ groups |
| 397.61 | A | 399.89 | 395.57 | 5.71 ± 0.69 | 0.45 | O 71%, Li 16%; bends Cr₂O₇ groups |
| 398.22 | A | 400.00 | 396.69 | 4.39 ± 0.62 | 0.35 | O 74%; bends Cr₂O₇ groups |
| 400.27 | A | 401.95 | 398.63 | 4.39 ± 0.34 | 0.35 | O 68%, Li 23%; bends Cr₂O₇ groups |
| 402.44 | A | 405.05 | 399.97 | 6.73 ± 0.62 | 0.53 | O 62%, Li 25%; bends Cr₂O₇ groups |
| 405.98 | A | 408.21 | 404.00 | 5.57 ± 0.70 | 0.43 | O 75%; bends Cr₂O₇ groups |
| 407.98 | A | 411.27 | 404.75 | 8.64 ± 0.64 | 0.67 | O 57%, Li 33%; bends Cr₂O₇ groups |
| 414.74 | A | 417.80 | 411.89 | 7.82 ± 0.79 | 0.59 | O 62%, Li 25%; bends Cr₂O₇ groups |
| 417.63 | A | 421.94 | 413.51 | 11.16 ± 0.99 | 0.84 | O 63%, Li 26%; bends Cr₂O₇ groups |
| 422.08 | A | 428.18 | 416.20 | 15.87 ± 1.31 | 1.18 | O 60%, Li 33%; bends Cr₂O₇ groups |
| 425.58 | A | 430.57 | 420.63 | 13.17 ± 0.91 | 0.97 | O 62%, Li 28%; bends Cr₂O₇ groups |
| 427.88 | A | 431.83 | 424.04 | 10.32 ± 0.83 | 0.76 | O 75%; bends Cr₂O₇ groups |
| 434.20 | A | 439.48 | 428.99 | 13.90 ± 1.00 | 1.01 | O 66%, Li 24%; bends Cr₂O₇ groups |
| 436.55 | A | 443.07 | 430.07 | 17.22 ± 1.18 | 1.24 | O 53%, Li 39%; bends Cr₂O₇ groups |
| 439.18 | A | 446.61 | 431.94 | 19.42 ± 1.52 | 1.39 | O 57%, Li 37%; bends Cr₂O₇ groups |
| 448.13 | A | 454.97 | 441.50 | 17.84 ± 1.43 | 1.25 | O 48%, Li 46% |
| 531.29 | A | 528.80 | 533.49 | -6.22 ± 0.78 | -0.37 | Cr 56%, O 41%; stretches Cr–O symmetrically |
| 546.53 | A | 543.99 | 548.87 | -6.46 ± 0.69 | -0.37 | Cr 53%, O 44%; stretches Cr–O symmetrically |
| 561.23 | A | 560.18 | 562.20 | -2.68 ± 0.28 | -0.15 | O 50%, Cr 49%; stretches Cr–O symmetrically |
| 573.21 | A | 573.39 | 573.04 | 0.46 ± 0.05 | 0.03 | O 55%, Cr 44%; stretches Cr–O symmetrically |
| 780.70 | A | 784.05 | 777.03 | 9.29 ± 0.19 | 0.37 | O 79%, Cr 21%; stretches Cr–O out of phase |
| 807.21 | A | 811.32 | 800.78 | 13.96 ± 2.18 | 0.54 | O 78%, Cr 21%; stretches Cr–O out of phase |
| 827.44 | A | 832.19 | 822.19 | 13.25 ± 0.18 | 0.50 | O 78%, Cr 21%; stretches Cr–O out of phase |
| 836.13 | A | 839.61 | 831.45 | 10.81 ± 0.90 | 0.41 | O 78%, Cr 21%; stretches Cr–O out of phase |
| 880.14 | A | 882.69 | 877.05 | 7.46 ± 0.25 | 0.27 | O 80%, Cr 20%; stretches Cr–O |
| 898.51 | A | 901.32 | 895.15 | 8.17 ± 0.20 | 0.29 | O 79%, Cr 21%; stretches Cr–O |
| 923.11 | A | 924.35 | 920.17 | 5.54 ± 1.91 | 0.19 | O 86%; stretches Cr–O |
| 924.85 | A | 925.83 | 922.82 | 3.98 ± 1.14 | 0.14 | O 89%; stretches Cr–O |
| 936.99 | A | 938.76 | 934.15 | 6.11 ± 1.03 | 0.21 | O 80%, Cr 19%; stretches Cr–O |
| 938.99 | A | 941.58 | 935.68 | 7.81 ± 0.46 | 0.26 | O 79%, Cr 21%; stretches Cr–O |
| 946.92 | A | 948.78 | 944.77 | 5.31 ± 0.05 | 0.18 | O 78%, Cr 21%; stretches Cr–O |
| 951.90 | A | 952.87 | 949.31 | 4.71 ± 1.85 | 0.16 | O 72%, Cr 28%; stretches Cr–O |
| 959.88 | A | 960.95 | 957.73 | 4.27 ± 1.17 | 0.14 | O 78%, Cr 22%; stretches Cr–O |
| 964.66 | A | 966.57 | 962.10 | 5.92 ± 0.49 | 0.19 | O 77%, Cr 23%; stretches Cr–O |
| 967.03 | A | 969.14 | 964.25 | 6.48 ± 0.48 | 0.21 | O 72%, Cr 28%; stretches Cr–O out of phase |
| 972.67 | A | 974.04 | 970.91 | 4.15 ± 0.26 | 0.13 | O 82%, Cr 18%; stretches Cr–O |
| 975.40 | A | 977.07 | 973.14 | 5.20 ± 0.46 | 0.17 | O 74%, Cr 25%; stretches Cr–O |
| 979.95 | A | 981.60 | 977.61 | 5.28 ± 0.60 | 0.17 | O 84%, Cr 16%; stretches Cr–O |
| 987.66 | A | 988.24 | 986.29 | 2.59 ± 0.89 | 0.08 | O 70%, Cr 29%; stretches Cr–O out of phase |
| 990.38 | A | 990.91 | 988.88 | 2.68 ± 1.13 | 0.09 | O 75%, Cr 25%; stretches Cr–O |
| 995.66 | A | 996.08 | 994.52 | 2.06 ± 0.83 | 0.07 | O 73%, Cr 27%; stretches Cr–O out of phase |
| 1001.69 | A | 1002.53 | 999.79 | 3.64 ± 1.18 | 0.11 | O 72%, Cr 28%; stretches Cr–O out of phase |
| 1006.40 | A | 1006.94 | 1004.64 | 3.04 ± 1.43 | 0.10 | O 71%, Cr 29%; stretches Cr–O out of phase |
| 1008.30 | A | 1009.55 | 1006.45 | 4.10 ± 0.54 | 0.13 | O 71%, Cr 29%; stretches Cr–O out of phase |
| 1014.64 | A | 1013.43 | 1013.25 | 0.24 ± 3.47 | 0.01 | O 71%, Cr 29%; stretches Cr–O out of phase |
| 1034.94 | A | 1033.98 | 1033.81 | 0.22 ± 2.78 | 0.01 | O 71%, Cr 29%; stretches Cr–O out of phase |
| 1045.41 | A | 1045.60 | 1043.80 | 2.38 ± 1.75 | 0.07 | O 69%, Cr 31%; stretches Cr–O out of phase |
| 1050.06 | A | 1051.55 | 1047.73 | 5.06 ± 0.79 | 0.15 | O 70%, Cr 30%; stretches Cr–O out of phase |

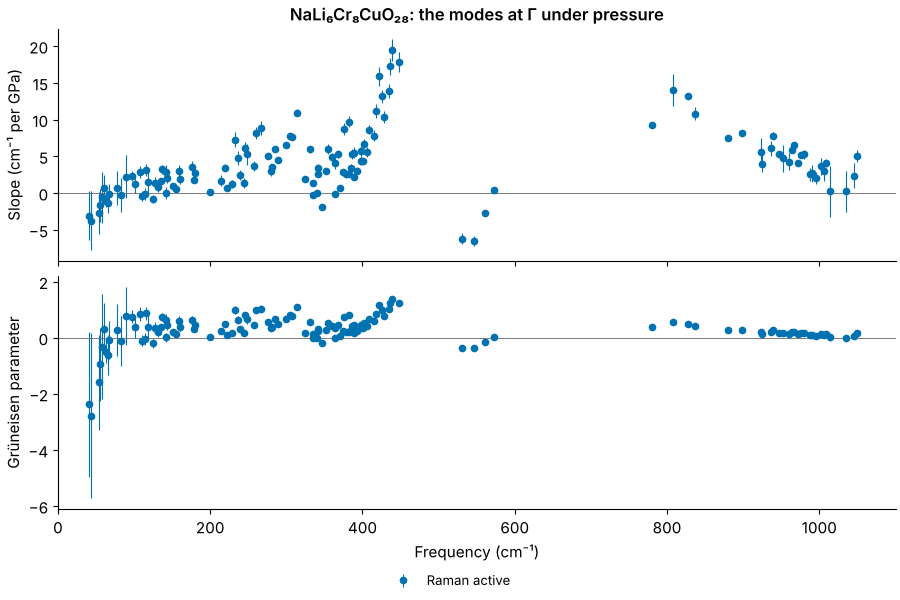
The slope with pressure (top) and the Grüneisen parameter (bottom) of each mode at Γ of polymorph S64 of NaLi6Cr8CuO28. An error bar is half the difference between the slopes from squeezing and from stretching.

The error bars are numerical, and rounded up. They leave out the functional's own error, which is usually the larger, and all effects of temperature.


```
Our DFT code, r²SCAN+rVV10, the forces in the squeezed cell: 44 atoms (P1 at rest), 4×4×3 k-points, 500 eV, 6 s (median of 265 runs) on one NVIDIA GB200 GPU
Our DFT code, r²SCAN+rVV10, the forces in the stretched cell: 44 atoms (P1 at rest), 4×4×3 k-points, 500 eV, 6 s (median of 265 runs) on one NVIDIA GB200 GPU
```

## Thermal expansion and heat capacity of polymorph S64

The phonons here are calculated in the learned interatomic potential that was used for the structure search.

A harmonic crystal doesn't expand. A real one does because its frequencies change with strain, so that straining it can lower the phonons' free energy at the cost of some elastic energy. Two routes are taken. The first expands to first order about the static structure, which gives every direction. The second finds the least of the free energy over several volumes, which also gives the bulk modulus against temperature, but it keeps the static shape of the cell at each volume. Neither includes the change of frequency that the phonons' own amplitudes bring.

### Polymorph S64

The structure (P1, 44 atoms) was taken from DFT and relaxed again in the learned potential, since phonons need a structure at rest in the forces that are used. Its volume went from 12.800 to 13.173 Å³ per atom, a change of 2.9%, and the furthest that an atom moved within the cell was 0.310 Å. The conventional cell is then a = 7.469, b = 8.319 and c = 10.182 Å, with α = 113.6°, β = 91.2° and γ = 89.8°.

The force constants come from moving each of the 44 atoms of the primitive cell by ±0.02 Å along three axes, in a supercell of 3080 atoms whose shortest repeat is 36.5 Å. On a mesh of 8×8×6 wave vectors, which avoids Γ, the frequencies reach 30.84 THz and average 11.90 THz. The lowest is 0.25 THz, so none is imaginary.

The mesh's modes are spread as follows, per atom of the crystal. Each mode is divided among the elements by their shares of its kinetic energy.

| Frequency (THz) | All | Li | O | Na | Cr | Cu |
| --- | --- | --- | --- | --- | --- | --- |
| 0.00 to 1.03 | 0.0330 | 0.0007 | 0.0181 | 0.0026 | 0.0101 | 0.0015 |
| 1.03 to 2.06 | 0.1892 | 0.0035 | 0.1171 | 0.0036 | 0.0569 | 0.0080 |
| 2.06 to 3.08 | 0.2209 | 0.0034 | 0.1389 | 0.0044 | 0.0579 | 0.0164 |
| 3.08 to 4.11 | 0.1957 | 0.0044 | 0.1230 | 0.0158 | 0.0429 | 0.0096 |
| 4.11 to 5.14 | 0.1576 | 0.0051 | 0.1117 | 0.0049 | 0.0306 | 0.0052 |
| 5.14 to 6.17 | 0.0901 | 0.0059 | 0.0582 | 0.0038 | 0.0144 | 0.0079 |
| 6.17 to 7.20 | 0.1977 | 0.0341 | 0.1226 | 0.0074 | 0.0292 | 0.0044 |
| 7.20 to 8.22 | 0.1660 | 0.0489 | 0.0841 | 0.0078 | 0.0174 | 0.0079 |
| 8.22 to 9.25 | 0.1072 | 0.0603 | 0.0266 | 0.0121 | 0.0066 | 0.0015 |
| 9.25 to 10.28 | 0.1899 | 0.0556 | 0.1179 | 0.0016 | 0.0132 | 0.0014 |
| 10.28 to 11.31 | 0.3248 | 0.0840 | 0.1987 | 0.0013 | 0.0400 | 0.0008 |
| 11.31 to 12.34 | 0.2682 | 0.0643 | 0.1717 | 0.0012 | 0.0303 | 0.0008 |
| 12.34 to 13.36 | 0.1098 | 0.0328 | 0.0667 | 0.0015 | 0.0078 | 0.0010 |
| 13.36 to 14.39 | 0.0227 | 0.0029 | 0.0173 | 0.0000 | 0.0009 | 0.0016 |
| 15.42 to 16.45 | 0.0455 | 0.0004 | 0.0276 | 0.0000 | 0.0174 | 0.0000 |
| 16.45 to 17.47 | 0.0455 | 0.0004 | 0.0250 | 0.0000 | 0.0199 | 0.0000 |
| 20.56 to 21.59 | 0.0227 | 0.0003 | 0.0170 | 0.0000 | 0.0055 | 0.0000 |
| 21.59 to 22.61 | 0.0028 | 0.0000 | 0.0022 | 0.0000 | 0.0006 | 0.0000 |
| 22.61 to 23.64 | 0.0394 | 0.0005 | 0.0304 | 0.0000 | 0.0085 | 0.0000 |
| 23.64 to 24.67 | 0.0410 | 0.0006 | 0.0315 | 0.0000 | 0.0088 | 0.0000 |
| 24.67 to 25.70 | 0.0077 | 0.0001 | 0.0060 | 0.0000 | 0.0016 | 0.0000 |
| 25.70 to 26.73 | 0.0227 | 0.0001 | 0.0187 | 0.0000 | 0.0040 | 0.0000 |
| 26.73 to 27.75 | 0.1104 | 0.0002 | 0.0944 | 0.0000 | 0.0157 | 0.0000 |
| 27.75 to 28.78 | 0.1535 | 0.0003 | 0.1177 | 0.0000 | 0.0355 | 0.0000 |
| 28.78 to 29.81 | 0.1432 | 0.0003 | 0.1008 | 0.0000 | 0.0422 | 0.0000 |
| 29.81 to 30.84 | 0.0928 | 0.0001 | 0.0651 | 0.0000 | 0.0276 | 0.0000 |

#### Heat capacity and entropy

With x = hν/kT, a mode adds k·x²eˣ/(eˣ − 1)² to the heat capacity, k[x/(eˣ − 1) − ln(1 − e⁻ˣ)] to the entropy, and hν/2 + kT ln(1 − e⁻ˣ) to the free energy. These are averaged over the mesh, and given per atom. The mean square frequency is 222.61 THz², which corresponds to a Debye temperature of (h/k)·√(5⟨ν²⟩/3) = 924 K.

| T (K) | Free energy (meV) | Energy (meV) | Entropy (k) | Cv (k) | Cv (J/(g K)) |
| --- | --- | --- | --- | --- | --- |
| 0 | 73.81 | 73.81 | 0.0000 | 0.0000 | 0.0000 |
| 30 | 73.73 | 74.02 | 0.1106 | 0.2354 | 0.0868 |
| 40 | 73.60 | 74.27 | 0.1955 | 0.3598 | 0.1327 |
| 50 | 73.39 | 74.64 | 0.2886 | 0.4783 | 0.1764 |
| 75 | 72.51 | 75.97 | 0.5363 | 0.7605 | 0.2804 |
| 100 | 71.08 | 77.90 | 0.7923 | 1.0285 | 0.3792 |
| 125 | 69.09 | 80.38 | 1.0481 | 1.2679 | 0.4675 |
| 150 | 66.56 | 83.34 | 1.2978 | 1.4715 | 0.5426 |
| 200 | 59.95 | 90.40 | 1.7669 | 1.7867 | 0.6588 |
| 250 | 51.40 | 98.62 | 2.1916 | 2.0180 | 0.7441 |
| 300 | 41.12 | 107.71 | 2.5759 | 2.1953 | 0.8095 |
| 350 | 29.26 | 117.48 | 2.9251 | 2.3340 | 0.8606 |
| 400 | 15.95 | 127.78 | 3.2442 | 2.4435 | 0.9010 |
| 450 | 1.34 | 138.50 | 3.5372 | 2.5305 | 0.9331 |
| 500 | −14.49 | 149.56 | 3.8076 | 2.6002 | 0.9588 |
| 600 | −49.44 | 172.44 | 4.2913 | 2.7024 | 0.9965 |
| 700 | −88.28 | 196.04 | 4.7134 | 2.7714 | 1.0219 |
| 800 | −130.53 | 220.15 | 5.0868 | 2.8197 | 1.0397 |
| 900 | −175.84 | 244.60 | 5.4211 | 2.8545 | 1.0526 |
| 1000 | −223.87 | 269.32 | 5.7232 | 2.8803 | 1.0621 |

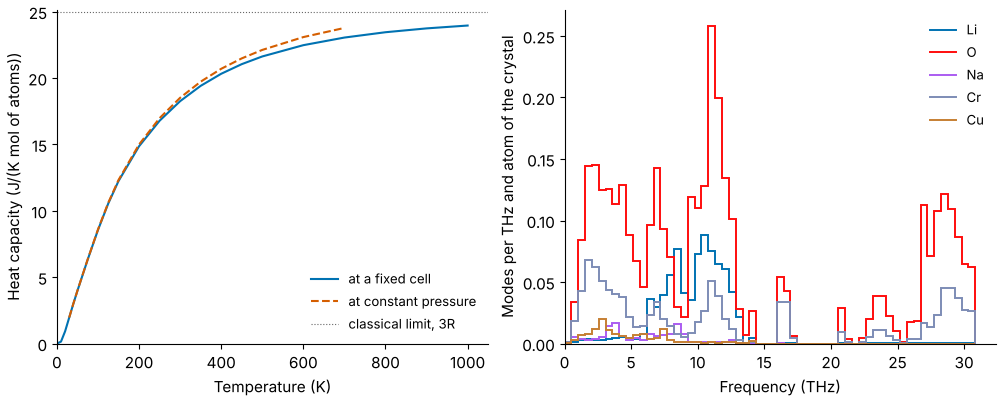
The lattice's heat capacity in S64 (left), and the density of the phonons from which it comes, divided among the elements by their shares of each mode's kinetic energy (right). The curve at constant pressure ends before the strain from warming passes 1.7% in the mean or 3% in one direction.

#### Stiffness

The cell was strained by ±0.6% in each of the six Voigt directions, with shears as engineering strains, and its atoms were relaxed each time. x, y and z are the Cartesian axes in which the conventional cell's unit vectors are a = (1.000, 0.003, −0.003), b = (0.000, 1.000, 0.001), c = (−0.018, −0.401, 0.916). Stresses are in GPa, and positive in tension.

| Strain | xx | yy | zz | yz | xz | xy | Energy (meV/atom) | Largest shift (Å) |
| --- | --- | --- | --- | --- | --- | --- | --- | --- |
| +xx | 0.248 | 0.097 | 0.108 | 0.014 | −0.024 | −0.005 | 0.061 | 0.038 |
| −xx | −0.255 | −0.094 | −0.105 | −0.014 | 0.025 | 0.006 | 0.062 | 0.039 |
| +yy | 0.094 | 0.422 | 0.208 | 0.008 | −0.029 | 0.006 | 0.105 | 0.020 |
| −yy | −0.096 | −0.438 | −0.218 | −0.011 | 0.035 | −0.005 | 0.107 | 0.024 |
| +zz | 0.106 | 0.208 | 0.456 | 0.011 | −0.105 | −0.004 | 0.113 | 0.033 |
| −zz | −0.107 | −0.217 | −0.464 | −0.011 | 0.110 | 0.005 | 0.114 | 0.037 |
| +yz | 0.013 | 0.005 | 0.009 | 0.161 | 0.004 | −0.029 | 0.040 | 0.021 |
| −yz | −0.015 | −0.013 | −0.013 | −0.163 | −0.003 | 0.031 | 0.040 | 0.022 |
| +xz | −0.023 | −0.031 | −0.108 | 0.004 | 0.116 | 0.000 | 0.029 | 0.030 |
| −xz | 0.026 | 0.033 | 0.107 | −0.004 | −0.115 | −0.001 | 0.028 | 0.030 |
| +xy | −0.006 | 0.005 | −0.005 | −0.031 | 0.001 | 0.069 | 0.017 | 0.020 |
| −xy | 0.006 | −0.005 | 0.004 | 0.029 | 0.000 | −0.069 | 0.017 | 0.019 |

Each column of the stiffness is the difference between two such stresses over 0.012. So C₁₁ = (0.248 − (−0.255))/0.012 = 41.9 GPa. Making the matrix symmetric and giving it the relaxed structure's symmetry changes no entry by more than 0.1 GPa.

| C (GPa) | xx | yy | zz | yz | xz | xy |
| --- | --- | --- | --- | --- | --- | --- |
| xx | 41.9 | 15.9 | 17.7 | 2.3 | −4.1 | −0.9 |
| yy | 15.9 | 71.6 | 35.4 | 1.5 | −5.3 | 0.9 |
| zz | 17.7 | 35.4 | 76.7 | 1.8 | −17.9 | −0.8 |
| yz | 2.3 | 1.5 | 1.8 | 27.0 | 0.6 | −4.9 |
| xz | −4.1 | −5.3 | −17.9 | 0.6 | 19.2 | 0.0 |
| xy | −0.9 | 0.9 | −0.8 | −4.9 | 0.0 | 11.6 |

Its least eigenvalue is 10.1 GPa, so it resists every strain. Its inverse is the compliance S, and one over the sum of S's upper left nine entries is the static bulk modulus under even pressure, 28.9 GPa.

#### Grüneisen parameters

The force constants were calculated again in each of the twelve strained cells. A mode with eigenvector e and angular frequency ω then has γᵢ = −⟨e|∂D/∂εᵢ|e⟩/(2ω²) = −∂ln ω/∂εᵢ, where D is the dynamical matrix, and its volume parameter is the mean of γ along x, y and z. The optical modes at Γ are these. Modes within 0.005 THz share their mean. No separate long-range electric term is added to the phonons, so the splitting of longitudinal from transverse optical modes is missing at Γ and rough near it.

| Mode | THz | Mostly | γ xx | γ yy | γ zz | γ volume |
| --- | --- | --- | --- | --- | --- | --- |
| 4 | 1.00 | O 47% | −4.28 | −10.11 | −10.77 | −8.39 |
| 5 | 1.24 | O 67% | −4.75 | −2.20 | −6.65 | −4.53 |
| 6 | 1.47 | O 60% | −2.74 | −1.22 | −5.09 | −3.02 |
| 7 | 1.55 | O 62% | −2.38 | −0.87 | −4.46 | −2.57 |
| 8 | 1.76 | O 59% | −0.09 | −0.66 | −1.44 | −0.73 |
| 9 | 1.81 | O 65% | −1.37 | 0.59 | −1.00 | −0.59 |
| 10 | 1.94 | O 68% | −0.57 | 0.24 | −2.80 | −1.04 |
| 11 | 1.97 | O 75% | −1.56 | −0.49 | −3.17 | −1.74 |
| 12 | 2.08 | O 76% | −1.21 | −0.17 | −2.20 | −1.20 |
| 13 | 2.16 | O 69% | −0.62 | 0.88 | −0.97 | −0.24 |
| 14 | 2.35 | O 79% | −1.50 | −0.49 | −1.68 | −1.22 |
| 15 | 2.50 | O 69% | −0.47 | 0.94 | −0.44 | 0.01 |
| 16 | 2.70 | O 63% | 0.47 | 2.41 | −0.06 | 0.94 |
| 17 | 2.80 | O 57% | 0.93 | 0.91 | 0.67 | 0.83 |
| 18 | 2.92 | O 66% | 0.34 | 0.24 | −0.19 | 0.13 |
| 19 | 3.03 | O 65% | 1.09 | 2.38 | 1.26 | 1.57 |
| 20 | 3.26 | O 59% | −0.62 | 0.02 | 0.32 | −0.09 |
| 21 | 3.36 | O 72% | −0.66 | 1.67 | −0.45 | 0.19 |
| 22 | 3.46 | O 73% | 0.17 | 2.07 | 0.35 | 0.86 |
| 23 | 3.57 | O 72% | −0.66 | 1.61 | 0.11 | 0.35 |
| 24 | 3.60 | O 42% | −0.90 | −0.92 | −0.84 | −0.88 |
| 25 | 3.74 | O 63% | 0.44 | 1.69 | 1.20 | 1.11 |
| 26 | 3.85 | O 62% | 0.48 | 1.41 | 0.70 | 0.86 |
| 27 | 3.92 | O 66% | −0.05 | 2.28 | 0.74 | 0.99 |
| 28 | 4.06 | O 55% | −0.16 | 1.34 | 0.75 | 0.64 |
| 29 | 4.14 | O 74% | 0.48 | 2.39 | 0.67 | 1.18 |
| 30 | 4.24 | O 72% | −0.03 | 2.01 | 1.22 | 1.07 |
| 31 | 4.37 | O 66% | 0.30 | 1.71 | 1.16 | 1.05 |
| 32 | 4.51 | O 70% | 0.29 | 1.85 | 1.22 | 1.12 |
| 33 | 4.62 | O 71% | 0.37 | 1.42 | 1.52 | 1.10 |
| 34 | 4.63 | O 76% | −0.04 | 1.65 | 0.53 | 0.71 |
| 35 | 4.99 | O 65% | 0.90 | 1.63 | 1.34 | 1.29 |
| 36 | 5.16 | O 68% | 0.07 | 1.73 | 0.89 | 0.90 |
| 37 | 5.28 | O 74% | 0.05 | 1.60 | 0.47 | 0.71 |
| 38 | 5.78 | O 54% | −0.30 | 1.90 | 0.72 | 0.78 |
| 39 | 6.17 | O 48% | −0.13 | 0.94 | 0.21 | 0.34 |
| 40 | 6.42 | O 54% | 0.07 | 1.28 | 0.48 | 0.61 |
| 41 | 6.47 | O 58% | 0.35 | 1.03 | 0.28 | 0.55 |
| 42 | 6.63 | O 63% | −0.02 | 0.25 | −0.01 | 0.07 |
| 43 | 6.65 | O 53% | 1.14 | 2.79 | 1.60 | 1.84 |
| 44 | 6.76 | O 54% | 0.66 | 1.97 | 1.12 | 1.25 |
| 45 | 6.85 | O 74% | 0.03 | 0.00 | −0.06 | −0.01 |
| 46 | 6.99 | O 77% | 0.18 | 0.13 | −0.33 | −0.01 |
| 47 | 7.09 | O 65% | 0.19 | 0.53 | 0.98 | 0.57 |
| 48 | 7.24 | O 75% | 0.38 | 0.27 | 0.28 | 0.31 |
| 49 | 7.37 | O 56% | 0.18 | 0.72 | 0.42 | 0.44 |
| 50 | 7.43 | O 52% | 0.52 | 1.56 | 0.86 | 0.98 |
| 51 | 7.47 | O 46% | 0.79 | 1.79 | 1.61 | 1.40 |
| 52 | 7.77 | O 55% | 0.57 | 0.82 | 0.82 | 0.74 |
| 53 | 7.82 | O 56% | 0.26 | 0.64 | 1.27 | 0.72 |
| 54 | 8.04 | Li 43% | 0.31 | 2.12 | 2.58 | 1.67 |
| 55 | 8.17 | O 52% | 0.68 | 1.35 | 1.76 | 1.26 |
| 56 | 8.34 | Li 65% | 0.67 | 3.47 | 2.42 | 2.19 |
| 57 | 8.46 | Li 51% | 0.24 | 1.79 | 1.03 | 1.02 |
| 58 | 8.52 | Li 51% | 0.56 | 2.76 | 2.56 | 1.96 |
| 59 | 8.76 | Li 73% | 0.22 | 3.15 | 2.17 | 1.85 |
| 60 | 8.94 | Li 35% | 0.70 | 2.66 | 2.12 | 1.83 |
| 61 | 9.51 | O 88% | 0.25 | 0.16 | −0.05 | 0.12 |
| 62 | 9.62 | O 60% | 0.31 | 1.07 | 0.78 | 0.72 |
| 63 | 9.68 | O 68% | 0.50 | 0.51 | 0.47 | 0.50 |
| 64 | 9.76 | Li 44% | 0.55 | 1.25 | 0.91 | 0.90 |
| 65 | 9.82 | O 83% | 0.42 | 0.30 | 0.24 | 0.32 |
| 66 | 9.90 | O 61% | 0.39 | 0.67 | 0.62 | 0.56 |
| 67 | 9.96 | O 56% | 0.05 | 0.84 | 0.27 | 0.39 |
| 68 | 10.10 | Li 45% | 1.16 | 1.79 | 1.74 | 1.56 |
| 69 | 10.25 | Li 47% | 0.55 | 1.12 | 0.78 | 0.82 |
| 70 | 10.44 | O 56% | 0.31 | 0.87 | 0.67 | 0.62 |
| 71 | 10.49 | O 53% | 0.38 | 0.81 | 0.35 | 0.51 |
| 72 | 10.57 | Li 50% | 0.65 | 1.11 | 0.91 | 0.89 |
| 73 | 10.60 | O 51% | 0.69 | 1.14 | 0.90 | 0.91 |
| 74 | 10.82 | O 75% | 0.06 | 0.43 | 0.09 | 0.19 |
| 75 | 10.83 | O 73% | 0.15 | 0.64 | 0.32 | 0.37 |
| 76 | 10.95 | O 55% | 0.64 | 1.25 | 0.93 | 0.94 |
| 77 | 11.01 | O 61% | 0.38 | 0.90 | 0.71 | 0.67 |
| 78 | 11.08 | O 63% | 0.39 | 0.88 | 0.82 | 0.69 |
| 79 | 11.10 | O 55% | 0.57 | 1.20 | 0.78 | 0.85 |
| 80 | 11.13 | O 74% | 0.09 | 0.70 | 0.45 | 0.41 |
| 81 | 11.22 | O 71% | 0.15 | 0.82 | 0.48 | 0.48 |
| 82 | 11.26 | O 67% | 0.27 | 0.85 | 0.72 | 0.61 |
| 83 | 11.33 | O 70% | 0.19 | 0.60 | 0.30 | 0.36 |
| 84 | 11.36 | O 65% | 0.25 | 0.78 | 0.44 | 0.49 |
| 85 | 11.43 | O 73% | 0.10 | 0.49 | 0.20 | 0.27 |
| 86 | 11.50 | O 58% | 0.49 | 1.35 | 0.93 | 0.92 |
| 87 | 11.61 | O 69% | 0.38 | 0.75 | 0.56 | 0.57 |
| 88 | 11.66 | O 57% | 0.62 | 1.07 | 1.08 | 0.93 |
| 89 | 11.70 | O 71% | 0.44 | 0.90 | 0.90 | 0.74 |
| 90 | 11.73 | O 62% | 0.49 | 0.96 | 0.64 | 0.70 |
| 91 | 11.82 | O 52% | 0.57 | 0.96 | 0.65 | 0.73 |
| 92 | 12.03 | O 68% | 0.80 | 1.29 | 1.58 | 1.22 |
| 93 | 12.15 | O 61% | 0.94 | 1.56 | 1.57 | 1.36 |
| 94 | 12.16 | O 45% | 0.94 | 1.56 | 1.57 | 1.36 |
| 95 | 12.32 | O 68% | 0.54 | 1.34 | 1.09 | 0.99 |
| 96 | 12.46 | O 70% | 0.73 | 1.21 | 1.61 | 1.18 |
| 97 | 12.53 | O 64% | 0.86 | 1.48 | 2.00 | 1.45 |
| 98 | 12.63 | O 79% | 0.21 | 1.28 | 0.96 | 0.82 |
| 99 | 12.90 | O 52% | 0.62 | 1.74 | 1.60 | 1.32 |
| 100 | 13.83 | O 77% | 0.03 | 1.62 | 0.72 | 0.79 |
| 101 | 16.07 | O 71% | 0.10 | 0.64 | 0.05 | 0.26 |
| 102 | 16.34 | O 52% | −0.37 | 0.29 | −0.44 | −0.17 |
| 103 | 16.64 | O 53% | −0.56 | 0.32 | −0.43 | −0.22 |
| 104 | 16.98 | O 56% | −0.01 | 0.53 | 0.13 | 0.22 |
| 105 | 20.88 | O 74% | 0.45 | 0.53 | 0.36 | 0.45 |
| 106 | 22.40 | O 77% | 0.55 | −0.02 | 0.40 | 0.31 |
| 107 | 23.04 | O 79% | 0.51 | −0.11 | 0.40 | 0.27 |
| 108 | 23.49 | O 77% | 0.43 | −0.01 | 0.30 | 0.24 |
| 109 | 24.15 | O 79% | 0.41 | 0.12 | 0.46 | 0.33 |
| 110 | 26.18 | O 81% | 0.33 | 0.17 | 0.56 | 0.35 |
| 111 | 26.97 | O 77% | 0.35 | 0.27 | 0.57 | 0.40 |
| 112 | 27.04 | O 90% | 0.27 | 0.24 | 0.59 | 0.36 |
| 113 | 27.16 | O 93% | 0.09 | 0.27 | 0.34 | 0.24 |
| 114 | 27.39 | O 83% | 0.16 | 0.28 | 0.43 | 0.29 |
| 115 | 27.64 | O 84% | 0.14 | 0.30 | 0.37 | 0.27 |
| 116 | 27.95 | O 85% | 0.09 | 0.30 | 0.40 | 0.26 |
| 117 | 28.02 | O 84% | 0.22 | 0.36 | 0.41 | 0.33 |
| 118 | 28.24 | O 75% | 0.06 | 0.25 | 0.18 | 0.17 |
| 119 | 28.38 | O 69% | 0.14 | 0.28 | 0.27 | 0.23 |
| 120 | 28.47 | O 76% | 0.21 | 0.37 | 0.32 | 0.30 |
| 121 | 28.54 | O 74% | 0.18 | 0.32 | 0.22 | 0.24 |
| 122 | 28.61 | O 71% | 0.07 | 0.28 | 0.22 | 0.19 |
| 123 | 28.78 | O 70% | 0.15 | 0.29 | 0.28 | 0.24 |
| 124 | 28.98 | O 74% | 0.10 | 0.28 | 0.27 | 0.22 |
| 125 | 29.04 | O 70% | 0.15 | 0.27 | 0.32 | 0.25 |
| 126 | 29.24 | O 71% | 0.06 | 0.28 | 0.18 | 0.17 |
| 127 | 29.39 | O 70% | 0.11 | 0.30 | 0.32 | 0.24 |
| 128 | 29.57 | O 69% | 0.12 | 0.30 | 0.26 | 0.23 |
| 129 | 29.86 | O 70% | 0.04 | 0.28 | 0.21 | 0.18 |
| 130 | 30.27 | O 70% | 0.09 | 0.33 | 0.24 | 0.22 |
| 131 | 30.47 | O 70% | 0.18 | 0.34 | 0.27 | 0.26 |
| 132 | 30.63 | O 70% | 0.06 | 0.28 | 0.22 | 0.19 |

Over the whole mesh, with the branches numbered by frequency at each wave vector:

| Branch | Range (THz) | Mean γ | Its standard deviation | Heat capacity at 300 K (k) | Mostly |
| --- | --- | --- | --- | --- | --- |
| 1 | 0.25 to 1.07 | −9.95 | 5.85 | 0.998 | O 56% |
| 2 | 0.35 to 1.25 | −5.16 | 3.10 | 0.998 | O 58% |
| 3 | 0.48 to 1.48 | −2.90 | 1.75 | 0.997 | O 58% |
| 4 | 1.00 to 1.62 | −2.45 | 1.51 | 0.996 | O 60% |
| 5 | 1.22 to 1.69 | −1.66 | 1.12 | 0.995 | O 61% |
| 6 | 1.45 to 1.78 | −1.22 | 0.96 | 0.994 | O 62% |
| 7 | 1.56 to 1.85 | −0.87 | 0.64 | 0.994 | O 62% |
| 8 | 1.66 to 2.03 | −0.59 | 0.55 | 0.993 | O 63% |
| 9 | 1.79 to 2.11 | −0.56 | 0.54 | 0.992 | O 64% |
| 10 | 1.87 to 2.17 | −0.55 | 0.70 | 0.991 | O 66% |
| 11 | 1.98 to 2.28 | −0.27 | 0.66 | 0.990 | O 65% |
| 12 | 2.08 to 2.35 | −0.04 | 0.47 | 0.990 | O 65% |
| 13 | 2.17 to 2.44 | 0.08 | 0.47 | 0.989 | O 65% |
| 14 | 2.26 to 2.53 | 0.20 | 0.44 | 0.988 | O 65% |
| 15 | 2.38 to 2.62 | 0.40 | 0.37 | 0.987 | O 63% |
| 16 | 2.53 to 2.74 | 0.47 | 0.37 | 0.985 | O 61% |
| 17 | 2.64 to 2.85 | 0.53 | 0.36 | 0.984 | O 60% |
| 18 | 2.72 to 2.97 | 0.53 | 0.34 | 0.983 | O 61% |
| 19 | 2.85 to 3.07 | 0.42 | 0.39 | 0.981 | O 63% |
| 20 | 2.99 to 3.21 | 0.52 | 0.29 | 0.980 | O 63% |
| 21 | 3.08 to 3.39 | 0.53 | 0.23 | 0.978 | O 64% |
| 22 | 3.20 to 3.47 | 0.52 | 0.30 | 0.977 | O 63% |
| 23 | 3.29 to 3.57 | 0.35 | 0.34 | 0.975 | O 64% |
| 24 | 3.46 to 3.63 | 0.25 | 0.46 | 0.974 | O 62% |
| 25 | 3.55 to 3.73 | 0.21 | 0.46 | 0.972 | O 58% |
| 26 | 3.66 to 3.89 | 0.62 | 0.48 | 0.970 | O 61% |
| 27 | 3.81 to 3.99 | 0.66 | 0.30 | 0.968 | O 63% |
| 28 | 3.93 to 4.14 | 1.01 | 0.24 | 0.966 | O 66% |
| 29 | 4.05 to 4.34 | 1.03 | 0.23 | 0.964 | O 69% |
| 30 | 4.16 to 4.44 | 1.00 | 0.15 | 0.962 | O 71% |
| 31 | 4.30 to 4.52 | 1.02 | 0.16 | 0.960 | O 70% |
| 32 | 4.43 to 4.62 | 1.03 | 0.15 | 0.957 | O 70% |
| 33 | 4.50 to 4.76 | 1.04 | 0.20 | 0.955 | O 70% |
| 34 | 4.64 to 4.90 | 1.15 | 0.19 | 0.953 | O 72% |
| 35 | 4.80 to 5.15 | 1.04 | 0.18 | 0.949 | O 74% |
| 36 | 5.09 to 5.38 | 0.86 | 0.16 | 0.944 | O 71% |
| 37 | 5.28 to 5.56 | 0.73 | 0.13 | 0.940 | O 69% |
| 38 | 5.52 to 5.86 | 0.96 | 0.16 | 0.933 | O 66% |
| 39 | 5.94 to 6.16 | 0.44 | 0.11 | 0.925 | O 52% |
| 40 | 6.21 to 6.50 | 0.43 | 0.33 | 0.918 | O 59% |
| 41 | 6.35 to 6.60 | 1.07 | 0.63 | 0.915 | O 54% |
| 42 | 6.45 to 6.69 | 0.90 | 0.68 | 0.913 | O 57% |
| 43 | 6.55 to 6.76 | 0.85 | 0.63 | 0.911 | O 59% |
| 44 | 6.64 to 6.83 | 0.67 | 0.50 | 0.909 | O 63% |
| 45 | 6.71 to 6.91 | 0.45 | 0.39 | 0.906 | O 64% |
| 46 | 6.83 to 7.04 | 0.23 | 0.21 | 0.903 | O 68% |
| 47 | 6.93 to 7.17 | 0.18 | 0.14 | 0.900 | O 69% |
| 48 | 7.09 to 7.25 | 0.15 | 0.13 | 0.897 | O 67% |
| 49 | 7.21 to 7.40 | 0.33 | 0.14 | 0.893 | O 61% |
| 50 | 7.36 to 7.54 | 0.60 | 0.17 | 0.890 | O 56% |
| 51 | 7.49 to 7.67 | 1.04 | 0.29 | 0.886 | O 49% |
| 52 | 7.61 to 7.82 | 1.31 | 0.33 | 0.882 | O 43% |
| 53 | 7.72 to 7.92 | 1.19 | 0.59 | 0.880 | O 47% |
| 54 | 7.82 to 8.09 | 1.27 | 0.39 | 0.876 | O 43% |
| 55 | 7.94 to 8.19 | 1.24 | 0.27 | 0.872 | O 49% |
| 56 | 8.26 to 8.47 | 2.14 | 0.16 | 0.864 | Li 73% |
| 57 | 8.35 to 8.58 | 1.51 | 0.16 | 0.860 | Li 61% |
| 58 | 8.56 to 8.77 | 1.91 | 0.15 | 0.854 | Li 40% |
| 59 | 8.72 to 8.97 | 2.01 | 0.25 | 0.849 | Li 59% |
| 60 | 8.94 to 9.39 | 1.14 | 0.37 | 0.839 | Li 41% |
| 61 | 9.36 to 9.57 | 0.28 | 0.10 | 0.829 | O 79% |
| 62 | 9.48 to 9.69 | 0.27 | 0.19 | 0.825 | O 78% |
| 63 | 9.61 to 9.75 | 0.58 | 0.34 | 0.822 | O 69% |
| 64 | 9.69 to 9.82 | 0.79 | 0.32 | 0.819 | O 61% |
| 65 | 9.78 to 9.88 | 0.73 | 0.31 | 0.817 | O 64% |
| 66 | 9.87 to 10.01 | 0.87 | 0.35 | 0.813 | O 57% |
| 67 | 9.96 to 10.11 | 1.03 | 0.33 | 0.810 | O 50% |
| 68 | 10.09 to 10.33 | 1.05 | 0.27 | 0.805 | O 45% |
| 69 | 10.22 to 10.40 | 0.90 | 0.17 | 0.801 | Li 45% |
| 70 | 10.36 to 10.51 | 0.74 | 0.18 | 0.796 | O 50% |
| 71 | 10.47 to 10.62 | 0.69 | 0.19 | 0.793 | O 52% |
| 72 | 10.54 to 10.69 | 0.66 | 0.16 | 0.790 | O 53% |
| 73 | 10.60 to 10.78 | 0.56 | 0.19 | 0.788 | O 57% |
| 74 | 10.72 to 10.83 | 0.46 | 0.17 | 0.785 | O 63% |
| 75 | 10.81 to 10.91 | 0.35 | 0.13 | 0.782 | O 67% |
| 76 | 10.87 to 10.96 | 0.39 | 0.16 | 0.780 | O 66% |
| 77 | 10.93 to 11.03 | 0.39 | 0.11 | 0.778 | O 68% |
| 78 | 10.98 to 11.09 | 0.47 | 0.14 | 0.777 | O 66% |
| 79 | 11.03 to 11.14 | 0.53 | 0.15 | 0.775 | O 66% |
| 80 | 11.07 to 11.18 | 0.52 | 0.15 | 0.773 | O 66% |
| 81 | 11.12 to 11.24 | 0.54 | 0.14 | 0.771 | O 66% |
| 82 | 11.19 to 11.32 | 0.49 | 0.14 | 0.769 | O 67% |
| 83 | 11.24 to 11.40 | 0.55 | 0.12 | 0.766 | O 67% |
| 84 | 11.31 to 11.48 | 0.56 | 0.10 | 0.764 | O 68% |
| 85 | 11.36 to 11.53 | 0.57 | 0.15 | 0.761 | O 68% |
| 86 | 11.48 to 11.62 | 0.66 | 0.18 | 0.759 | O 67% |
| 87 | 11.54 to 11.66 | 0.70 | 0.15 | 0.756 | O 66% |
| 88 | 11.60 to 11.73 | 0.76 | 0.11 | 0.754 | O 63% |
| 89 | 11.69 to 11.83 | 0.82 | 0.11 | 0.751 | O 62% |
| 90 | 11.74 to 11.91 | 0.85 | 0.13 | 0.748 | O 62% |
| 91 | 11.81 to 11.98 | 0.93 | 0.14 | 0.745 | O 59% |
| 92 | 11.94 to 12.07 | 1.08 | 0.17 | 0.742 | O 62% |
| 93 | 12.03 to 12.20 | 1.11 | 0.15 | 0.738 | O 64% |
| 94 | 12.17 to 12.36 | 1.07 | 0.14 | 0.733 | O 61% |
| 95 | 12.26 to 12.43 | 1.12 | 0.14 | 0.729 | O 63% |
| 96 | 12.42 to 12.56 | 1.27 | 0.18 | 0.725 | O 65% |
| 97 | 12.51 to 12.71 | 1.29 | 0.19 | 0.720 | O 63% |
| 98 | 12.65 to 12.90 | 1.27 | 0.17 | 0.713 | O 61% |
| 99 | 12.81 to 13.21 | 1.34 | 0.11 | 0.706 | O 52% |
| 100 | 13.81 to 14.07 | 0.76 | 0.04 | 0.671 | O 76% |
| 101 | 16.07 to 16.24 | 0.18 | 0.10 | 0.590 | O 66% |
| 102 | 16.27 to 16.40 | −0.12 | 0.09 | 0.583 | O 55% |
| 103 | 16.46 to 16.64 | −0.25 | 0.03 | 0.575 | O 54% |
| 104 | 16.86 to 17.00 | 0.20 | 0.01 | 0.561 | O 56% |
| 105 | 20.66 to 21.23 | 0.45 | 0.01 | 0.425 | O 75% |
| 106 | 22.54 to 23.44 | 0.19 | 0.03 | 0.358 | O 77% |
| 107 | 22.86 to 24.10 | 0.33 | 0.03 | 0.344 | O 76% |
| 108 | 23.17 to 24.96 | 0.32 | 0.04 | 0.333 | O 77% |
| 109 | 23.80 to 25.45 | 0.33 | 0.01 | 0.319 | O 78% |
| 110 | 26.18 to 26.24 | 0.35 | 0.00 | 0.274 | O 82% |
| 111 | 26.96 to 27.04 | 0.38 | 0.02 | 0.255 | O 85% |
| 112 | 27.03 to 27.13 | 0.33 | 0.04 | 0.253 | O 88% |
| 113 | 27.13 to 27.30 | 0.29 | 0.04 | 0.251 | O 88% |
| 114 | 27.39 to 27.56 | 0.28 | 0.01 | 0.244 | O 82% |
| 115 | 27.64 to 27.78 | 0.28 | 0.02 | 0.239 | O 85% |
| 116 | 27.83 to 27.95 | 0.28 | 0.01 | 0.235 | O 87% |
| 117 | 28.00 to 28.13 | 0.30 | 0.01 | 0.232 | O 83% |
| 118 | 28.17 to 28.31 | 0.25 | 0.03 | 0.228 | O 74% |
| 119 | 28.28 to 28.42 | 0.24 | 0.01 | 0.225 | O 73% |
| 120 | 28.42 to 28.61 | 0.22 | 0.03 | 0.222 | O 72% |
| 121 | 28.52 to 28.75 | 0.23 | 0.03 | 0.220 | O 72% |
| 122 | 28.61 to 28.88 | 0.23 | 0.02 | 0.217 | O 72% |
| 123 | 28.78 to 29.00 | 0.24 | 0.03 | 0.214 | O 71% |
| 124 | 28.85 to 29.14 | 0.23 | 0.02 | 0.211 | O 71% |
| 125 | 29.03 to 29.41 | 0.22 | 0.03 | 0.208 | O 70% |
| 126 | 29.16 to 29.46 | 0.19 | 0.02 | 0.205 | O 70% |
| 127 | 29.41 to 29.66 | 0.22 | 0.02 | 0.202 | O 70% |
| 128 | 29.56 to 29.88 | 0.22 | 0.01 | 0.198 | O 70% |
| 129 | 29.81 to 30.13 | 0.22 | 0.02 | 0.193 | O 70% |
| 130 | 30.10 to 30.42 | 0.23 | 0.02 | 0.188 | O 70% |
| 131 | 30.27 to 30.60 | 0.22 | 0.02 | 0.185 | O 70% |
| 132 | 30.50 to 30.84 | 0.20 | 0.01 | 0.180 | O 70% |

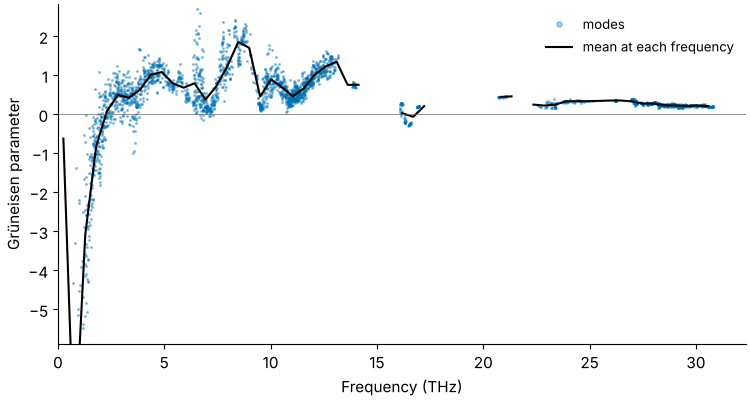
The volume Grüneisen parameters of 2,500 modes of S64 picked at random from the mesh, of which 22 lie outside the plot. A positive one softens as the crystal swells. Modes with a negative one hold 14.4% of the heat capacity at 300 K.

#### Expansion to first order

Warming at a fixed cell builds up a thermal pressure, positive in compression, whose slope with temperature is Σ c·γᵢ/V over the modes, where c is a mode's heat capacity. Letting the cell yield turns that into α = S·Σ c·γ/V. At 300 K, Cv = 2.1953 k per atom and V = 13.173 Å³ per atom, so Cv/V = 2.3008 MPa/K.

| Direction | γ, weighted by heat capacity | Thermal pressure's slope (MPa/K) | α (10⁻⁶/K) |
| --- | --- | --- | --- |
| xx | 0.033 | 0.075 | −8.86 |
| yy | 0.845 | 1.945 | 36.13 |
| zz | 0.167 | 0.385 | −20.58 |
| yz | 0.202 | 0.466 | 12.61 |
| xz | −0.275 | −0.632 | −44.24 |
| xy | −0.161 | −0.371 | −31.34 |

The first three add up to a volume coefficient of 6.7×10⁻⁶/K, and the shears are engineering strains. The tensor's principal values are −37.9, 0.8, 43.8×10⁻⁶/K. Zero-point motion alone swells the static cell by 0.99% in volume. The heat capacity at constant pressure adds T·V·α·C·α, which is 0.0307 k per atom at 300 K.

| T (K) | γ = αBV/Cv | α along a (10⁻⁶/K) | along b | along c | α volume | Volume over the static one (%) | Cp (J/(K mol of atoms)) |
| --- | --- | --- | --- | --- | --- | --- | --- |
| 30 | −1.707 | −6.63 | 4.07 | −9.61 | −14.58 | 0.971 | 1.960 |
| 40 | −1.208 | −7.83 | 6.89 | −11.92 | −15.76 | 0.956 | 2.997 |
| 50 | −0.916 | −8.69 | 9.60 | −13.56 | −15.89 | 0.940 | 3.985 |
| 75 | −0.511 | −9.95 | 15.57 | −15.90 | −14.10 | 0.902 | 6.342 |
| 100 | −0.292 | −10.34 | 20.51 | −16.79 | −10.88 | 0.870 | 8.586 |
| 125 | −0.161 | −10.33 | 24.48 | −17.00 | −7.40 | 0.848 | 10.598 |
| 150 | −0.079 | −10.15 | 27.58 | −16.91 | −4.23 | 0.833 | 12.316 |
| 200 | 0.011 | −9.68 | 31.83 | −16.49 | 0.73 | 0.825 | 14.991 |
| 250 | 0.057 | −9.22 | 34.44 | −16.03 | 4.20 | 0.838 | 16.973 |
| 300 | 0.084 | −8.82 | 36.13 | −15.61 | 6.69 | 0.865 | 18.507 |
| 350 | 0.101 | −8.49 | 37.27 | −15.26 | 8.51 | 0.904 | 19.721 |
| 400 | 0.112 | −8.22 | 38.07 | −14.97 | 9.89 | 0.950 | 20.691 |
| 450 | 0.119 | −8.01 | 38.66 | −14.73 | 10.95 | 1.002 | 21.474 |
| 500 | 0.125 | −7.83 | 39.10 | −14.54 | 11.77 | 1.059 | 22.112 |
| 600 | 0.132 | −7.57 | 39.71 | −14.26 | 12.94 | 1.183 | 23.079 |
| 700 | 0.136 | −7.40 | 40.10 | −14.06 | 13.71 | 1.316 | 23.767 |

Under 30 K the mesh is too coarse for the few modes that count. By 800 K the strain from warming has passed 1.7% in the mean or 3% in one direction, and a theory of first order gives no value.

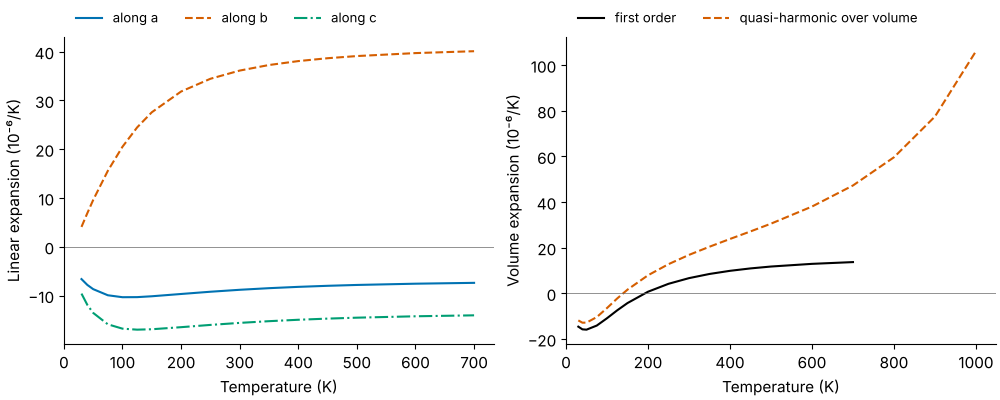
The coefficients of thermal expansion of S64, along the conventional cell's axes to first order (left) and of its volume (right). The first-order curves end before the strain from warming passes 1.7% in the mean or 3% in one direction. The quasi-harmonic curve ends where its least free energy leaves the volumes in the fit, or at 1,000 K.

#### The quasi-harmonic approximation over volume

At each of these volumes the cell's shape and the atoms were relaxed in the static potential, and the phonons were calculated again. Energies are in meV per atom, the static one being measured from the static minimum.

| Change (%) | Volume (Å³/atom) | Static energy | Static pressure (GPa) | Lowest mode (THz) | Mean (THz) | Phonons' free energy at 0 K | 300 K | 600 K | 900 K | In the fit |
| --- | --- | --- | --- | --- | --- | --- | --- | --- | --- | --- |
| −3.5 | 12.712 | 1.47 | 1.027 | 0.62i | 12.017 | 74.55 | 42.06 | −47.79 | −173.32 | no |
| −2.0 | 12.910 | 0.48 | 0.584 | 0.15 | 11.971 | 74.26 | 41.50 | −48.93 | −175.15 | yes |
| −1.0 | 13.042 | 0.12 | 0.289 | 0.24 | 11.935 | 74.04 | 41.31 | −49.19 | −175.50 | yes |
| 0.0 | 13.173 | 0.00 | 0.000 | 0.24 | 11.899 | 73.81 | 41.12 | −49.44 | −175.84 | yes |
| 1.0 | 13.305 | 0.12 | −0.290 | 0.24 | 11.860 | 73.57 | 40.90 | −49.75 | −176.25 | yes |
| 2.0 | 13.437 | 0.48 | −0.581 | 0.23 | 11.817 | 73.31 | 40.62 | −50.15 | −176.82 | yes |
| 3.5 | 13.634 | 1.46 | −1.011 | 0.24 | 11.749 | 72.88 | 40.10 | −50.98 | −178.00 | yes |
| 5.0 | 13.832 | 2.96 | −1.425 | 0.24 | 11.677 | 72.44 | 39.48 | −52.02 | −179.48 | yes |
| 7.0 | 14.096 | 5.74 | −1.942 | 0.24 | 11.580 | 71.84 | 38.56 | −53.58 | −181.74 | yes |
| 9.5 | 14.425 | 10.33 | −2.512 | 0.22 | 11.462 | 71.10 | 37.23 | −55.93 | −185.16 | yes |

Modes that are imaginary or under 0.1 THz are left out of the sums, and take their entropy with them. So the fit uses the longest run of volumes round the static one in which a real lowest mode keeps a third of its frequency, the share that is left out changes by under 0.05%, the cell relaxed, and the results lie on smooth curves.

The static energy is fitted by a third-order Birch–Murnaghan curve, which gives the calculated pressures within 0.04 GPa, and the phonons' free energy by a parabola, which misses it at 300 K by at most 0.032 meV per atom. Their sum F is least at the equilibrium volume. There B = V·∂²F/∂V², α = (∂s/∂V)/B with s the entropy, and Cp = Cv + T·V·B·α².

| T (K) | Volume (Å³/atom) | B (GPa) | α volume (10⁻⁶/K) | The same to first order | Cp (J/(K mol of atoms)) |
| --- | --- | --- | --- | --- | --- |
| 0 | 13.3110 | 28.5 | 0.0 | 0.0 | 0.000 |
| 50 | 13.3053 | 28.3 | −12.8 | −15.9 | 3.977 |
| 75 | 13.3016 | 28.0 | −10.4 | −14.1 | 6.345 |
| 100 | 13.2985 | 27.8 | −6.4 | −10.9 | 8.588 |
| 125 | 13.2974 | 27.4 | −2.2 | −7.4 | 10.586 |
| 150 | 13.2970 | 27.1 | 1.6 | −4.2 | 12.280 |
| 200 | 13.3004 | 26.3 | 7.9 | 0.7 | 14.900 |
| 250 | 13.3072 | 25.5 | 12.8 | 4.2 | 16.826 |
| 300 | 13.3175 | 24.7 | 16.9 | 6.7 | 18.305 |
| 350 | 13.3296 | 23.8 | 20.5 | 8.5 | 19.467 |
| 400 | 13.3447 | 23.0 | 23.9 | 9.9 | 20.390 |
| 450 | 13.3614 | 22.1 | 27.2 | 10.9 | 21.129 |
| 500 | 13.3807 | 21.2 | 30.6 | 11.8 | 21.728 |
| 600 | 13.4265 | 19.4 | 38.0 | 12.9 | 22.633 |
| 700 | 13.4837 | 17.6 | 47.3 | 13.7 | 23.292 |
| 800 | 13.5557 | 15.7 | 59.6 | none | 23.834 |
| 900 | 13.6481 | 13.7 | 77.5 | none | 24.366 |
| 1000 | 13.7723 | 11.5 | 106.1 | none | 25.046 |

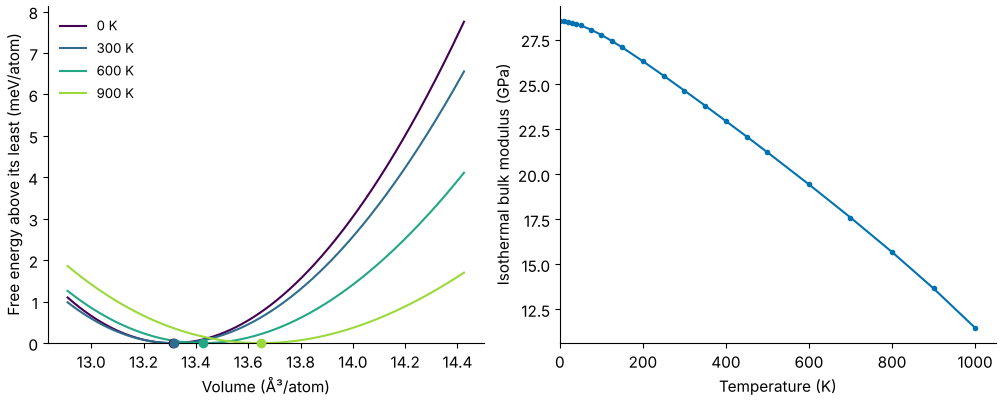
The fitted quasi-harmonic free energy of S64 against volume, each curve measured from its own lowest value, with a dot on each minimum that lies inside the range (left). The bulk modulus is the curvature at the minimum (right).

#### Error bars

The first-order calculation was repeated with a supercell of 1232 atoms, a mesh of 6×6×4 and strains of ±1.0%. Its lowest mode is 0.35 THz. At 300 K the two runs give the following.

| Run | α along a (10⁻⁶/K) | along b | along c | α volume | γ = αBV/Cv | Static B (GPa) | Cp (J/(K mol of atoms)) | Entropy (J/(K mol of atoms)) |
| --- | --- | --- | --- | --- | --- | --- | --- | --- |
| Main | −8.82 | 36.13 | −15.61 | 6.69 | 0.08 | 28.90 | 18.51 | 21.42 |
| Repeated | −8.87 | 36.02 | −15.49 | 7.21 | 0.09 | 28.93 | 18.51 | 21.42 |

The fit over volume was repeated without an outer volume.

| Fit | B (GPa) | α volume (10⁻⁶/K) |
| --- | --- | --- |
| All volumes | 24.66 | 16.87 |
| Without the smallest | 25.04 | 15.95 |
| Without the largest | 24.03 | 17.29 |

The potential was tested against r²SCAN+rVV10 in a cell of 44 atoms of S64, at rest and with every atom moved at random by about 0.06 Å along each axis, one way and then the opposite way. The part of the forces that changes sign is harmonic, and the part that keeps its sign is anharmonic.

| Part | DFT's rms force (eV/Å) | The potential's over DFT's, by least squares | Rms miss |
| --- | --- | --- | --- |
| Harmonic | 2.3278 | 0.98 | 4% |
| Anharmonic | 0.6761 | 0.97 | 12% |

Scaling each set of constants to match DFT gives a further row. The expansion goes as the cubic constants over the square of the harmonic ones, γ as their plain ratio, B as the harmonic ones, and the entropy as −1.5R times their logarithm.

| Value | Source | Arithmetic | Change |
| --- | --- | --- | --- |
| Volume expansion, first order (10⁻⁶/K) | supercell, mesh and strain | 7.21 − 6.69 | 0.52 |
| Volume expansion, first order (10⁻⁶/K) | the two theories | 16.87 − 6.69 | 10.18 |
| Volume expansion, first order (10⁻⁶/K) | the potential against DFT | 6.69 × (0.98²/0.97 − 1) | −0.07 |
| Volume expansion, quasi-harmonic over volume (10⁻⁶/K) | the two theories | 6.69 − 16.87 | −10.18 |
| Volume expansion, quasi-harmonic over volume (10⁻⁶/K) | the fit's range | 15.95 − 16.87 | −0.92 |
| Volume expansion, quasi-harmonic over volume (10⁻⁶/K) | the potential against DFT | 16.87 × (0.98²/0.97 − 1) | −0.17 |
| Grüneisen parameter, αBV/Cv | supercell, mesh and strain | 0.09 − 0.08 | 0.01 |
| Grüneisen parameter, αBV/Cv | the two theories | 10.18 × 0.0126, which is BV/Cv in 10⁶ K | 0.13 |
| Grüneisen parameter, αBV/Cv | the potential against DFT | 0.08 × (0.98/0.97 − 1) | 0.00 |
| Cp (J/(K mol of atoms)) | supercell, mesh and strain | 18.51 − 18.51 | 0.00 |
| Cp (J/(K mol of atoms)) | the expansion's bar | 2 × 10.19/82.50 × 0.25, which is Cp − Cv; 82.50 is the sum of the principal expansions without their signs | 0.06 |
| Vibrational entropy (J/(K mol of atoms)) | supercell, mesh and strain | 21.42 − 21.42 | 0.00 |
| Vibrational entropy (J/(K mol of atoms)) | the potential against DFT | 1.5R × ln 0.98 | −0.25 |
| Static bulk modulus (GPa) | supercell, mesh and strain | 28.93 − 28.90 | 0.03 |
| Static bulk modulus (GPa) | the potential against DFT | 28.90 × (1/0.98 − 1) | 0.59 |
| Bulk modulus, quasi-harmonic over volume (GPa) | the fit's range | 24.03 − 24.66 | −0.63 |
| Bulk modulus, quasi-harmonic over volume (GPa) | the potential against DFT | 24.66 × (1/0.98 − 1) | 0.50 |

A value's bar is the root of the sum of the squares of its changes, and at least one in the last place that is printed.

### The polymorph's values

| At 300 K | Value | Error bar | The bar covers |
| --- | --- | --- | --- |
| Volume expansion, first order (10⁻⁶/K) | 6.7 | ±10.2 | supercell, mesh and strain; the two theories; the potential against DFT |
| Volume expansion, quasi-harmonic over volume (10⁻⁶/K) | 16.9 | ±10.2 | the two theories; the fit's range; the potential against DFT |
| Grüneisen parameter, αBV/Cv | 0.08 | ±0.13 | supercell, mesh and strain; the two theories; the potential against DFT |
| Cp (J/(K mol of atoms)) | 18.51 | ±0.06 | supercell, mesh and strain; the expansion's bar |
| Vibrational entropy (J/(K mol of atoms)) | 21.42 | ±0.25 | supercell, mesh and strain; the potential against DFT |
| Static bulk modulus (GPa) | 28.9 | ±0.6 | supercell, mesh and strain; the potential against DFT |
| Bulk modulus, quasi-harmonic over volume (GPa) | 24.7 | ±0.8 | the fit's range; the potential against DFT |
| Cp (J/(g K)) | 0.821 | ±0.003 | supercell, mesh and strain; the expansion's bar |
| Debye temperature of the hot limit, from the mean square frequency (K) | 924 | not calculated | nothing |

The linear expansion of S64 at 300 K, to first order and in 10⁻⁶/K, is:

| Run | Along a | Along b | Along c | Least principal value | Middle | Greatest |
| --- | --- | --- | --- | --- | --- | --- |
| Main | −8.8 | 36.1 | −15.6 | −37.9 | 0.8 | 43.8 |
| Repeated with other settings | −8.9 | 36.0 | −15.5 | −37.0 | 0.7 | 43.5 |

As a test, six supercells were drawn from the harmonic phonons' own distribution of displacements, with zero-point motion. This is the rms force that the harmonic constants miss in them, as a share of the whole, at the first of 100, 300 and 600 K where it passes 40%. The test's supercell is smaller than the phonons', and has harmonic constants of its own. A large share need not shift an element's mean frequency much.

| T (K) | All atoms of S64 | Li | O | Na | Cr | Cu |
| --- | --- | --- | --- | --- | --- | --- |
| 300 | 38% | 51% | 43% | 69% | 28% | 47% |
| 600 | 55% | 66% | 64% | 73% | 39% | 73% |

No bar covers anharmonicity beyond the quasi-harmonic level or the functional's error. The test against DFT enters only as overall ratios of the forces in a fixed cell, and strains nothing, so the potential's error can be far over these bars, most of all in the bulk modulus. Even at 100 K the two routes give −10.9 and −6.4 × 10⁻⁶/K for S64, so their difference may be partly numerical. For these phonons DFT's structure of S64 was relaxed afresh in the learned potential, which changed it by 2.9% in volume and up to 0.31 Å in an atom's place. The phonons are those of the result, which can differ from the search's structure too. In S64 55% of the rms force at 600 K isn't harmonic, so its values at that temperature and above are rough. For Na in S64 69% of the rms force isn't harmonic at 300 K, so that element's motion is rough from there. No separate long-range electric term is added to the phonons, so the splitting of longitudinal from transverse optical modes is missing at Γ and rough near it. Values above room temperature assume that the phase survives.

## Optical properties of NaLi6Cr8CuO28 in polymorph S64

It is one ordered structure, in space group P1.

#### Set-up

The cell has 44 atoms, and these vectors in Å, which fix the axes x, y and z and all fractional coordinates: a₁ = (7.3586, -0.0210, -0.0393); a₂ = (-0.0433, 8.2821, 0.0016); a₃ = (-0.1766, -4.0647, 9.2419). The ground state is that of r²SCAN+rVV10 in VASP, at 600 eV on a 3×3×2 mesh, with 316 valence electrons.

```
       N       E                     dE             d eps       ncg     rms          rms(c)
DAV:   1    -0.438326359062E+03   -0.43833E+03   -0.44432E+01  7368   0.653E+01    0.749E+01
DAV:   2    -0.647878274365E+03   -0.20955E+03   -0.55918E+02  7536   0.308E+02    0.572E+02
DAV:   3    -0.645900463157E+03    0.19778E+01   -0.32100E+02  7768   0.100E+02    0.402E+02
DAV:   4    -0.505808301798E+03    0.14009E+03   -0.27430E+02  7416   0.125E+02    0.176E+02
DAV:   5    -0.460496869376E+03    0.45311E+02   -0.19323E+02  7024   0.142E+02    0.957E+01
DAV:   6    -0.435677344524E+03    0.24820E+02   -0.31418E+01  7552   0.510E+01    0.403E+01
DAV:   7    -0.429580319361E+03    0.60970E+01   -0.82434E+00  7456   0.260E+01    0.251E+01
DAV:   8    -0.426082218521E+03    0.34981E+01   -0.22981E+00  7432   0.126E+01    0.182E+01
DAV:   9    -0.423024958582E+03    0.30573E+01   -0.15296E+00  7464   0.118E+01    0.140E+01
DAV:  10    -0.420893623625E+03    0.21313E+01   -0.11191E+00  7664   0.831E+00    0.115E+01
DAV:  11    -0.418860142472E+03    0.20335E+01   -0.10333E+00  7352   0.131E+01    0.944E+00
DAV:  12    -0.418083944113E+03    0.77620E+00   -0.85760E-01  7336   0.961E+00    0.901E+00
DAV:  13    -0.417720651901E+03    0.36329E+00   -0.53940E-01  7424   0.710E+00    0.773E+00
DAV:  14    -0.417304448354E+03    0.41620E+00   -0.17858E-01  7656   0.532E+00    0.591E+00
DAV:  15    -0.416807280962E+03    0.49717E+00   -0.42891E-01  6960   0.978E+00    0.438E+00
DAV:  16    -0.416845221499E+03   -0.37941E-01   -0.38340E-01  7736   0.308E+00    0.376E+00
DAV:  17    -0.416808446089E+03    0.36775E-01   -0.57893E-02  7512   0.196E+00    0.386E+00
DAV:  18    -0.416989889925E+03   -0.18144E+00   -0.24389E-01  6440   0.476E+00    0.402E+00
DAV:  19    -0.416759594480E+03    0.23030E+00   -0.19740E-01  7200   0.776E+00    0.181E+00
DAV:  20    -0.416763887979E+03   -0.42935E-02   -0.12051E-01  7920   0.171E+00    0.173E+00
DAV:  21    -0.416765171656E+03   -0.12837E-02   -0.14326E-02  7096   0.101E+00    0.165E+00
DAV:  22    -0.416764226048E+03    0.94561E-03   -0.10856E-03  6920   0.292E-01    0.168E+00
DAV:  23    -0.416762698393E+03    0.15277E-02   -0.30073E-03  7336   0.627E-01    0.149E+00
DAV:  24    -0.416763796864E+03   -0.10985E-02   -0.43531E-03  7488   0.595E-01    0.131E+00
DAV:  25    -0.416763322295E+03    0.47457E-03   -0.14051E-03  6976   0.412E-01    0.117E+00
DAV:  26    -0.416763309710E+03    0.12585E-04   -0.11793E-03  7288   0.302E-01    0.940E-01
DAV:  27    -0.416763131873E+03    0.17784E-03   -0.42228E-04  6632   0.148E-01    0.809E-01
DAV:  28    -0.416762863478E+03    0.26839E-03   -0.35598E-05  3152   0.879E-02    0.745E-01
DAV:  29    -0.416762523250E+03    0.34023E-03   -0.18257E-03  6624   0.340E-01    0.650E-01
DAV:  30    -0.416762425902E+03    0.97348E-04   -0.42512E-04  6440   0.149E-01    0.508E-01
DAV:  31    -0.416762313758E+03    0.11214E-03   -0.67754E-05  2880   0.906E-02    0.441E-01
DAV:  32    -0.416762236212E+03    0.77546E-04   -0.82707E-05  3584   0.744E-02    0.324E-01
DAV:  33    -0.416762180038E+03    0.56174E-04   -0.57704E-05  3120   0.947E-02    0.215E-01
DAV:  34    -0.416762150517E+03    0.29521E-04   -0.21459E-04  5416   0.987E-02    0.166E-01
DAV:  35    -0.416762140723E+03    0.97941E-05   -0.86902E-05  3736   0.633E-02
   1 F= -.41676214E+03 E0= -.41676214E+03  d E =-.184535E-11
```

Its density was then held while many empty bands were found on other meshes. ε₂ is the sum of the squared dipoles of all the vertical transitions at each energy, integrated by tetrahedra, and ε₁ follows from it by the Kramers–Kronig relation. This treats electrons and holes as independent, so it has no excitons, no local fields and no transitions that need a phonon. These are the optical run's main settings.

```
ENCUT = 600
NBANDS = 324
ISMEAR = -5
SIGMA = 0.03
METAGGA = R2SCAN
LUSE_VDW = True
BPARAM = 11.95
CPARAM = 0.0093
ICHARG = 11
LOPTICS = True
OMEGAMAX = 120
NEDOS = 12001
CSHIFT = 1e-06
```

#### Convergence

On the 3×2×2 mesh VASP's real part begins with the static tensor:

```
  frequency dependent      REAL DIELECTRIC FUNCTION (independent particle, no local field effects) density-density
     E(ev)        X           Y           Z          XY          YZ          ZX
    0.000000    5.180822    6.376291    6.695353    0.376767    0.218587   -0.374336
```

On the 4×3×3 mesh VASP's real part begins with the static tensor:

```
  frequency dependent      REAL DIELECTRIC FUNCTION (independent particle, no local field effects) density-density
     E(ev)        X           Y           Z          XY          YZ          ZX
    0.000000    5.187311    6.361583    6.686994    0.377667    0.225101   -0.374151
```

| Mesh | Distinct points | Bands | Complete to (eV) | Least direct gap (eV) | ε₁(0) along x | Along y | Along z | Mean |
| --- | --- | --- | --- | --- | --- | --- | --- | --- |
| 3×2×2 | 8 | 336 | 24.75 | 0.955 | 5.181 | 6.376 | 6.695 | 6.084 |
| 4×3×3 | 19 | 336 | 24.78 | 0.943 | 5.187 | 6.362 | 6.687 | 6.079 |

A run is complete up to its top band's lowest level, measured from the valence top. VASP rounds the number of bands up to suit its processors, so two meshes can have unlike numbers. The finer mesh is the one used from here on. As a check, the static limit was also summed directly from the dipoles at the mesh's points, as ε = 1 + (8π e²/V) Σ w r²/ΔE, where r² is the squared dipole as a mean over x, y and z, with e² = 14.400 eV Å, V = 563.22 Å³ and w each point's weight with its spins. That gives 6.069, against 6.079 from VASP. Up to 22 eV, where both runs are complete, this sum is 5.960 on the coarser mesh and 5.949 on the finer. The table shows how this sum and the oscillator strengths build up with the transitions' energy.

| Up to (eV) | ε₁(0) so far | Electrons' worth of strength |
| --- | --- | --- |
| 1 | 1.027 | 0.01 |
| 2 | 2.127 | 0.87 |
| 3 | 2.469 | 1.75 |
| 4 | 3.384 | 6.31 |
| 5 | 3.983 | 11.15 |
| 6 | 4.433 | 16.73 |
| 7 | 4.823 | 23.48 |
| 8 | 5.133 | 30.54 |
| 10 | 5.458 | 40.74 |
| 12 | 5.544 | 45.01 |
| 14 | 5.638 | 51.46 |
| 16 | 5.733 | 60.22 |
| 18 | 5.819 | 70.37 |
| 20 | 5.889 | 80.67 |
| 22 | 5.949 | 91.35 |
| 24 | 5.988 | 99.80 |
| 26 | 6.016 | 106.96 |
| 28 | 6.034 | 112.34 |
| 30 | 6.043 | 115.14 |
| all | 6.069 | 139.19 |

A complete set of bands would give about the cell's 316 electrons, so 177 are missing, all in transitions above 24.78 eV. One electron's strength at the energy ΔE adds (4π e² ħ²/mV)/ΔE² = 2.45 eV²/ΔE² to the static permittivity. So the permittivity here is too low, by at most 177 × 2.45/24.78² = 0.70, and by less as far as those transitions lie higher.

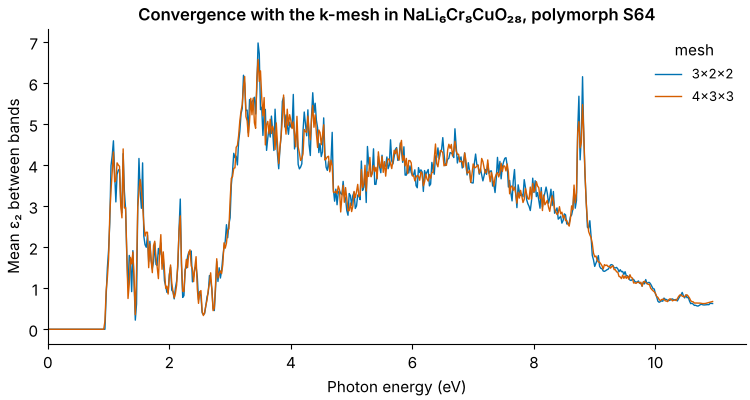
The mean ε₂ of transitions between bands on each k-mesh, as calculated, with no shift and no further smoothing.

#### The gap

The band edges were sought on the finer mesh and in a further run at the held density, at Γ and at the band edges' own points. These are VASP's levels in eV round the gap, where the edges and the least direct gap lie.

```
 k-point     1 :       0.5000    0.3333    0.0000
  band No.  band energies     occupation
    157       1.0386      2.00000
    158       1.5546      2.00000
    159       2.4975      0.00000
    160       2.5555      0.00000
 k-point    14 :       0.5000    0.3333    0.3333
  band No.  band energies     occupation
    157       1.0396      2.00000
    158       1.5423      2.00000
    159       2.4873      0.00000
    160       2.5582      0.00000
```

So r²SCAN+rVV10 has the valence top at (0.5, 0.333, 0) and the conduction bottom at (0.5, 0.333, 0.333), and its gap is 2.4873 − 1.5546 = 0.933 eV. The least direct gap is 0.943 eV, at (0.5, 0.333, 0).

A semilocal functional tends to make gaps too narrow, so the levels were calculated again in the hybrid HSE06. A gap needs fewer k-points than a spectrum does. It was run at 500 eV on a 3×2×2 mesh, with the band edges' own points added at no weight where the mesh lacks them. r²SCAN was run first with the same settings and no rVV10, to give the starting orbitals and a gap to compare with.

```
 k-point     4 :       0.3333    0.5000    0.0000
  band No.  band energies     occupation
    157       1.0492      2.00000
    158       1.5693      2.00000
    159       2.5304      0.00000
    160       2.5982      0.00000
 k-point    10 :       0.3333    0.3333    0.3333
  band No.  band energies     occupation
    157       1.0568      2.00000
    158       1.5467      2.00000
    159       2.5274      0.00000
    160       2.6122      0.00000
```

Its gap is 2.5274 − 1.5693 = 0.958 eV, and its least direct gap among these few points 0.961 eV. The hybrid then took these settings and cycles.

```
ENCUT = 500
NBANDS = 192
GGA = PE
LHFCALC = True
HFSCREEN = 0.20787
PRECFOCK = Fast
```

```
       N       E                     dE             d eps       ncg     rms          rms(c)
DAV:   1    -0.409003296709E+03   -0.40900E+03   -0.57154E+00  6664   0.356E+01    0.736E+00
DAV:   2    -0.408192077188E+03    0.81122E+00   -0.28602E+00  6304   0.286E+01    0.452E+00
DAV:   3    -0.408439449542E+03   -0.24737E+00   -0.64395E-01  7088   0.619E+00    0.427E+00
DAV:   4    -0.408356403988E+03    0.83046E-01   -0.18255E-01  6648   0.825E+00    0.222E+00
DAV:   5    -0.408367667747E+03   -0.11264E-01   -0.10064E-01  6488   0.370E+00    0.158E+00
DAV:   6    -0.408366798271E+03    0.86948E-03   -0.34984E-02  6304   0.276E+00    0.130E+00
DAV:   7    -0.408365421915E+03    0.13764E-02   -0.15648E-02  5392   0.169E+00    0.781E-01
DAV:   8    -0.408365757533E+03   -0.33562E-03   -0.22477E-03  3408   0.658E-01
   1 F= -.40836576E+03 E0= -.40836576E+03  d E =-.365045E-49
```

These are its levels at every point that was run.

```
 k-point     1 :       0.0000    0.0000    0.0000
  band No.  band energies     occupation
    157       0.4266      2.00000
    158       1.2172      2.00000
    159       3.0340      0.00000
    160       3.0769      0.00000
 k-point     2 :       0.3333    0.0000    0.0000
  band No.  band energies     occupation
    157       0.4324      2.00000
    158       1.2134      2.00000
    159       2.9715      0.00000
    160       3.0157      0.00000
 k-point     3 :       0.0000    0.5000    0.0000
  band No.  band energies     occupation
    157       0.4383      2.00000
    158       1.2408      2.00000
    159       3.0258      0.00000
    160       3.0838      0.00000
 k-point     4 :       0.3333    0.5000    0.0000
  band No.  band energies     occupation
    157       0.4266      2.00000
    158       1.2445      2.00000
    159       2.9073      0.00000
    160       2.9962      0.00000
 k-point     5 :       0.0000    0.0000    0.5000
  band No.  band energies     occupation
    157       0.4304      2.00000
    158       1.1856      2.00000
    159       3.0298      0.00000
    160       3.1278      0.00000
 k-point     6 :       0.3333    0.0000    0.5000
  band No.  band energies     occupation
    157       0.4339      2.00000
    158       1.1909      2.00000
    159       2.9375      0.00000
    160       3.0530      0.00000
 k-point     7 :       0.0000    0.5000    0.5000
  band No.  band energies     occupation
    157       0.4431      2.00000
    158       1.2312      2.00000
    159       3.0037      0.00000
    160       3.1358      0.00000
 k-point     8 :       0.3333    0.5000    0.5000
  band No.  band energies     occupation
    157       0.4306      2.00000
    158       1.2364      2.00000
    159       2.9069      0.00000
    160       3.0078      0.00000
 k-point     9 :      -0.3333    0.3333    0.0000
  band No.  band energies     occupation
    157       0.4245      2.00000
    158       1.2366      2.00000
    159       2.9149      0.00000
    160       3.0051      0.00000
 k-point    10 :       0.3333    0.3333    0.3333
  band No.  band energies     occupation
    157       0.4344      2.00000
    158       1.2227      2.00000
    159       2.9037      0.00000
    160       3.0180      0.00000
```

The valence top lies at (0.333, 0.5, 0) and the conduction bottom at (0.333, 0.333, 0.333), so the gap is 2.9037 − 1.2445 = 1.659 eV. Among these points the least direct gap is 1.663 eV, at (0.333, 0.5, 0). At the same settings the hybrid thus changes the gap by +0.701 eV. Those settings, with no rVV10, a lower cutoff and fewer points, take the gap from r²SCAN+rVV10's 0.933 to 0.958 eV, which no error bar here covers. Against the gap of the spectrum's own bands, HSE06's lies 1.6592 − 0.9327 = 0.7265 eV higher. Moving all their empty levels up by that puts their least direct gap at 0.943 + 0.727 = 1.67 eV.

For an error bar both were run again on a 2×2×2 mesh. First r²SCAN, then HSE06:

```
 k-point     4 :       0.5000    0.5000    0.0000
  band No.  band energies     occupation
    157       1.0458      2.00000
    158       1.5713      2.00000
    159       2.4968      0.00000
    160       2.5700      0.00000
```

```
 k-point     4 :       0.5000    0.5000    0.0000
  band No.  band energies     occupation
    157       0.4227      2.00000
    158       1.2459      2.00000
    159       2.8737      0.00000
    160       2.9680      0.00000
```

Here the gaps are 2.4968 − 1.5713 = 0.925 eV and 2.8737 − 1.2459 = 1.628 eV, so the hybrid's change is +0.702 eV. HSE06's gaps on the two meshes differ by |1.6592 − 1.6278| = 0.0314 eV.

Spin–orbit coupling was left out, since no p, d or f shell of arsenic or a heavier element makes up 5% of either band edge.

#### Which transitions are allowed

A transition's oscillator strength along an axis is f = ΔE |r|² / (ħ²/2m), with r the dipole between its two states, read from VASP's file WAVEDER. It is added up over degenerate levels, for one spin. ħ²/2m is 3.810 eV Å². Here and below, physical constants are CODATA's. V1 is the highest filled band and C1 the lowest empty one. Here a transition counts as allowed if f reaches 0.05 along some axis, as forbidden if it stays under 0.001, and as weak in between. These are the lowest at the points of the further run, among those from at most the 11 highest filled bands to at most the 7 lowest empty ones, with r²SCAN+rVV10's own energies.

At (0.5, 0.333, 0):

| ΔE (eV) | From | To | r² along x, y, z (Å²) | f along x | f along y | f along z | Kind |
| --- | --- | --- | --- | --- | --- | --- | --- |
| 0.943 | V1 (Cu d 59%, O p 19% and Cr d 19%) | C1 (Cr d 71% and O p 24%) | 0.2657, 0.1705, 0.0491 | 0.0658 | 0.0422 | 0.0121 | allowed |
| 1.001 | V1 (Cu d 59%, O p 19% and Cr d 19%) | C2 (Cr d 72% and O p 25%) | 0.0095, 0.3050, 0.1081 | 0.0025 | 0.0801 | 0.0284 | allowed |
| 1.066 | V1 (Cu d 59%, O p 19% and Cr d 19%) | C3 (Cr d 71% and O p 25%) | 0.0163, 0.0914, 0.0563 | 0.0046 | 0.0256 | 0.0158 | weak |
| 1.103 | V1 (Cu d 59%, O p 19% and Cr d 19%) | C4 (Cr d 70% and O p 26%) | 0.0081, 0.1006, 0.4105 | 0.0024 | 0.0291 | 0.1189 | allowed |
| 1.221 | V1 (Cu d 59%, O p 19% and Cr d 19%) | C5 (Cr d 67% and O p 29%) | 0.0070, 0.0639, 0.0711 | 0.0022 | 0.0205 | 0.0228 | weak |
| 1.243 | V1 (Cu d 59%, O p 19% and Cr d 19%) | C6 (Cr d 67% and O p 28%) | 0.0063, 0.0716, 0.0943 | 0.0021 | 0.0234 | 0.0308 | weak |
| 1.339 | V1 (Cu d 59%, O p 19% and Cr d 19%) | C7 (Cr d 66% and O p 31%) | 0.0081, 0.0016, 0.1640 | 0.0028 | 0.0006 | 0.0576 | allowed |
| 1.459 | V2 (Cu d 72% and O p 17%) | C1 (Cr d 71% and O p 24%) | 0.1876, 0.0669, 0.1410 | 0.0718 | 0.0256 | 0.0540 | allowed |
| 1.517 | V2 (Cu d 72% and O p 17%) | C2 (Cr d 72% and O p 25%) | 0.0132, 0.0653, 0.0534 | 0.0053 | 0.0260 | 0.0213 | weak |
| 1.582 | V2 (Cu d 72% and O p 17%) | C3 (Cr d 71% and O p 25%) | 0.0569, 0.0052, 0.0003 | 0.0236 | 0.0022 | 0.0001 | weak |
| 1.619 | V2 (Cu d 72% and O p 17%) | C4 (Cr d 70% and O p 26%) | 0.0181, 0.0067, 0.0216 | 0.0077 | 0.0029 | 0.0092 | weak |
| 1.716 | V3 (Cu d 77% and O p 17%) | C1 (Cr d 71% and O p 24%) | 0.0014, 0.0015, 0.0020 | 0.0006 | 0.0007 | 0.0009 | forbidden |

At (-0.333, 0.333, 0):

| ΔE (eV) | From | To | r² along x, y, z (Å²) | f along x | f along y | f along z | Kind |
| --- | --- | --- | --- | --- | --- | --- | --- |
| 0.968 | V1 (Cu d 58%, O p 19% and Cr d 19%) | C1 (Cr d 71% and O p 24%) | 0.2289, 0.2192, 0.1062 | 0.0582 | 0.0557 | 0.0270 | allowed |
| 1.036 | V1 (Cu d 58%, O p 19% and Cr d 19%) | C2 (Cr d 71% and O p 25%) | 0.0016, 0.2944, 0.1261 | 0.0004 | 0.0801 | 0.0343 | allowed |
| 1.089 | V1 (Cu d 58%, O p 19% and Cr d 19%) | C3 (Cr d 71% and O p 26%) | 0.0121, 0.0793, 0.0796 | 0.0035 | 0.0227 | 0.0228 | weak |
| 1.136 | V1 (Cu d 58%, O p 19% and Cr d 19%) | C4 (Cr d 69% and O p 26%) | 0.0050, 0.0246, 0.3347 | 0.0015 | 0.0073 | 0.0998 | allowed |
| 1.239 | V1 (Cu d 58%, O p 19% and Cr d 19%) | C5 (Cr d 67% and O p 30%) | 0.0160, 0.0768, 0.0614 | 0.0052 | 0.0250 | 0.0200 | weak |
| 1.268 | V1 (Cu d 58%, O p 19% and Cr d 19%) | C6 (Cr d 67% and O p 28%) | 0.0003, 0.0846, 0.1427 | 0.0001 | 0.0282 | 0.0475 | weak |
| 1.341 | V1 (Cu d 58%, O p 19% and Cr d 19%) | C7 (Cr d 66% and O p 30%) | 0.0225, 0.0042, 0.1340 | 0.0079 | 0.0015 | 0.0471 | weak |
| 1.485 | V2 (Cu d 72% and O p 17%) | C1 (Cr d 71% and O p 24%) | 0.1434, 0.0659, 0.1509 | 0.0559 | 0.0257 | 0.0588 | allowed |
| 1.553 | V2 (Cu d 72% and O p 17%) | C2 (Cr d 71% and O p 25%) | 0.0179, 0.0696, 0.0698 | 0.0073 | 0.0284 | 0.0284 | weak |
| 1.605 | V2 (Cu d 72% and O p 17%) | C3 (Cr d 71% and O p 26%) | 0.0492, 0.0014, 0.0034 | 0.0208 | 0.0006 | 0.0014 | weak |
| 1.652 | V2 (Cu d 72% and O p 17%) | C4 (Cr d 69% and O p 26%) | 0.0136, 0.0019, 0.0156 | 0.0059 | 0.0008 | 0.0068 | weak |
| 1.740 | V3 (Cu d 77% and O p 17%) | C1 (Cr d 71% and O p 24%) | 0.0030, 0.0027, 0.0006 | 0.0014 | 0.0013 | 0.0003 | weak |

At (0.333, 0.333, 0.333):

| ΔE (eV) | From | To | r² along x, y, z (Å²) | f along x | f along y | f along z | Kind |
| --- | --- | --- | --- | --- | --- | --- | --- |
| 0.974 | V1 (Cu d 58%, Cr d 20% and O p 18%) | C1 (Cr d 72% and O p 23%) | 0.1497, 0.0338, 0.0968 | 0.0383 | 0.0086 | 0.0248 | weak |
| 1.059 | V1 (Cu d 58%, Cr d 20% and O p 18%) | C2 (Cr d 71% and O p 25%) | 0.0062, 0.2890, 0.0019 | 0.0017 | 0.0804 | 0.0005 | allowed |
| 1.134 | V1 (Cu d 58%, Cr d 20% and O p 18%) | C3 (Cr d 70% and O p 26%) | 0.0067, 0.0655, 0.0034 | 0.0020 | 0.0195 | 0.0010 | weak |
| 1.150 | V1 (Cu d 58%, Cr d 20% and O p 18%) | C4 (Cr d 69% and O p 27%) | 0.0381, 0.0972, 0.2631 | 0.0115 | 0.0294 | 0.0794 | allowed |
| 1.240 | V1 (Cu d 58%, Cr d 20% and O p 18%) | C5 (Cr d 68% and O p 28%) | 0.0385, 0.0290, 0.3177 | 0.0125 | 0.0094 | 0.1033 | allowed |
| 1.283 | V1 (Cu d 58%, Cr d 20% and O p 18%) | C6 (Cr d 67% and O p 29%) | 0.0028, 0.0700, 0.0526 | 0.0010 | 0.0236 | 0.0177 | weak |
| 1.372 | V1 (Cu d 58%, Cr d 20% and O p 18%) | C7 (Cr d 66% and O p 30%) | 0.0254, 0.0492, 0.0689 | 0.0092 | 0.0177 | 0.0248 | weak |
| 1.464 | V2 (Cu d 71% and O p 18%) | C1 (Cr d 72% and O p 23%) | 0.1409, 0.1239, 0.0835 | 0.0542 | 0.0476 | 0.0321 | allowed |
| 1.549 | V2 (Cu d 71% and O p 18%) | C2 (Cr d 71% and O p 25%) | 0.0359, 0.0299, 0.0635 | 0.0146 | 0.0122 | 0.0258 | weak |
| 1.624 | V2 (Cu d 71% and O p 18%) | C3 (Cr d 70% and O p 26%) | 0.0239, 0.0045, 0.0174 | 0.0102 | 0.0019 | 0.0074 | weak |
| 1.640 | V2 (Cu d 71% and O p 18%) | C4 (Cr d 69% and O p 27%) | 0.0848, 0.0093, 0.0012 | 0.0365 | 0.0040 | 0.0005 | weak |
| 1.727 | V3 (Cu d 76% and O p 17%) | C1 (Cr d 72% and O p 23%) | 0.0017, 0.0177, 0.0004 | 0.0008 | 0.0080 | 0.0002 | weak |

At Γ:

| ΔE (eV) | From | To | r² along x, y, z (Å²) | f along x | f along y | f along z | Kind |
| --- | --- | --- | --- | --- | --- | --- | --- |
| 1.092 | V1 (Cu d 59%, O p 19% and Cr d 19%) | C1 (Cr d 71% and O p 26%) | 0.1038, 0.0108, 0.6145 | 0.0298 | 0.0031 | 0.1762 | allowed |
| 1.138 | V1 (Cu d 59%, O p 19% and Cr d 19%) | C2 (Cr d 70% and O p 26%) | 0.0992, 0.2099, 0.1037 | 0.0296 | 0.0627 | 0.0310 | allowed |
| 1.200 | V1 (Cu d 59%, O p 19% and Cr d 19%) | C3 (Cr d 69% and O p 28%) | 0.0000, 0.1955, 0.0576 | 0.0000 | 0.0616 | 0.0181 | allowed |
| 1.243 | V1 (Cu d 59%, O p 19% and Cr d 19%) | C4 (Cr d 67% and O p 30%) | 0.0002, 0.0003, 0.4302 | 0.0001 | 0.0001 | 0.1404 | allowed |
| 1.295 | V1 (Cu d 59%, O p 19% and Cr d 19%) | C5 (Cr d 66% and O p 29%) | 0.0008, 0.0293, 0.0112 | 0.0003 | 0.0100 | 0.0038 | weak |
| 1.328 | V1 (Cu d 59%, O p 19% and Cr d 19%) | C6 (Cr d 67% and O p 29%) | 0.0014, 0.0948, 0.0045 | 0.0005 | 0.0330 | 0.0015 | weak |
| 1.359 | V1 (Cu d 59%, O p 19% and Cr d 19%) | C7 (Cr d 67% and O p 30%) | 0.0196, 0.1907, 0.0985 | 0.0070 | 0.0680 | 0.0351 | allowed |
| 1.591 | V2 (Cu d 71% and O p 18%) | C1 (Cr d 71% and O p 26%) | 0.0248, 0.0537, 0.1027 | 0.0103 | 0.0224 | 0.0429 | weak |
| 1.637 | V2 (Cu d 71% and O p 18%) | C2 (Cr d 70% and O p 26%) | 0.0343, 0.0771, 0.1010 | 0.0147 | 0.0331 | 0.0434 | weak |
| 1.699 | V2 (Cu d 71% and O p 18%) | C3 (Cr d 69% and O p 28%) | 0.0282, 0.0005, 0.0903 | 0.0126 | 0.0002 | 0.0403 | weak |
| 1.742 | V2 (Cu d 71% and O p 18%) | C4 (Cr d 67% and O p 30%) | 0.0101, 0.0307, 0.0004 | 0.0046 | 0.0140 | 0.0002 | weak |
| 1.794 | V2 (Cu d 71% and O p 18%) | C5 (Cr d 66% and O p 29%) | 0.0469, 0.0001, 0.0129 | 0.0221 | 0.0001 | 0.0061 | weak |

The lowest transition, at (0.5, 0.333, 0), goes from Cu d 59%, O p 19% and Cr d 19% to Cr d 71% and O p 24%. It is allowed, with f = 0.066 along x.

#### The spectrum

These are rows of VASP's imaginary part, every 0.1 eV and then every 0.5, on the 4×3×3 mesh, from just under the gap, before any shift.

```
  frequency dependent IMAGINARY DIELECTRIC FUNCTION (independent particle, no local field effects) density-density
     E(ev)      X         Y         Z        XY        YZ        ZX
    0.700000    0.000000    0.000000    0.000000    0.000000    0.000000    0.000000
    0.800000    0.000000    0.000000    0.000000    0.000000    0.000000    0.000000
    0.900000    0.000000    0.000000    0.000000    0.000000    0.000000    0.000000
    1.000000    2.264438    0.889346    1.545823    1.109068    0.480498    0.749311
    1.100000    1.358513    4.149857    5.092036    0.893807    0.693267   -0.892013
    1.200000    0.354752    3.019397    5.375303   -0.068438    1.763752   -0.909132
    1.300000    0.328739    2.719251    2.012474    0.250496    0.983086   -0.251618
    1.400000    0.641806    4.328111    1.365147    0.698761    0.218074   -0.224634
    1.500000    2.635039    4.765991    2.640482    0.855814    2.472982    0.918981
    1.600000    1.545499    2.376121    2.655023    0.820960    0.053692    0.059288
    1.700000    0.925911    2.007525    1.466820    0.556837   -0.597419   -0.146940
    1.800000    1.513377    1.999189    1.499466    0.730101   -0.565747    0.005164
    1.900000    1.949424    2.015002    2.253129    1.040210   -1.061166    0.301338
    2.000000    0.859289    1.229140    1.998995    0.628111   -0.225770   -0.240896
    2.100000    0.925193    0.732684    0.961981    0.138358   -0.045599    0.009552
    2.200000    1.120223    1.245638    2.488256    0.213154    0.584592    0.159636
    2.300000    0.758140    1.717994    1.727215    0.312067   -0.319792   -0.237303
    2.400000    1.128818    0.858975    0.994940   -0.433088    0.483638   -0.744950
    2.500000    0.633032    1.330438    0.556930    0.711150   -0.508510   -0.248703
    2.600000    0.254640    0.560388    0.965830    0.015182   -0.294294   -0.068900
    2.700000    0.345919    0.855725    1.766965    0.377032   -0.242759   -0.053029
    2.800000    0.460459    1.621418    1.377943   -0.226747    0.230530   -0.313117
    2.900000    2.314677    2.074141    2.310300    0.496858    0.475820    0.003019
    3.000000    2.524067    4.221865    2.704783   -0.343239   -0.469117   -0.705443
    3.100000    4.620782    4.794031    3.945591   -0.096581   -0.691820   -1.897931
    3.200000    6.797686    4.766660    4.618350   -0.062583    0.167819   -2.138863
    3.300000    5.636955    3.814307    4.388057   -0.442718    0.177815   -1.719168
    3.400000    6.468148    3.865602    4.502333   -0.510214    0.184406   -0.604693
    3.500000    8.782674    4.557011    5.735860    0.297425    0.279508   -1.438235
    3.600000    6.793924    3.881286    4.520266    0.328453    0.515394    0.006039
    3.700000    5.582314    4.453887    4.267418    0.455768   -0.415353    1.109139
    3.800000    4.458891    4.000011    3.621570   -0.313444   -0.293808    1.203871
    3.900000    4.464408    5.615454    5.116830   -0.030487   -0.639082    0.444398
    4.000000    4.041977    6.519870    4.337522    0.052591    0.049684    0.601848
    4.100000    3.724322    7.043913    4.914595   -0.010086   -0.801588    0.141951
    4.200000    2.560204    4.917866    4.920284   -0.012327    0.020193   -0.305136
    4.300000    3.478227    5.597211    5.407359    0.071423    0.193906    0.835226
    4.400000    3.656756    4.522159    7.965825    0.017183    0.240434    0.294700
    4.500000    3.126964    3.717066    6.158084    0.323547   -0.288655    0.661766
    4.600000    2.804108    3.580681    6.562403    0.349194   -0.255624   -0.099178
    4.700000    2.077660    3.355122    4.414382    0.172671    0.055945   -0.159477
    4.800000    2.567613    4.044815    3.836297   -0.149071   -0.099662   -0.162727
    4.900000    2.636079    4.489438    3.743084   -0.042464    0.461187   -0.223056
    5.000000    2.226999    3.646815    2.638156   -0.169672    0.185217   -0.454648
    5.100000    2.233294    4.482857    3.756312   -0.066318   -0.058271   -0.996208
    5.200000    2.159154    4.708966    3.520929   -0.241330   -0.096607   -0.539485
    5.300000    2.950924    6.529717    3.515089   -0.157183   -0.384771   -0.229687
    5.400000    3.312144    5.547430    3.279577   -0.192279   -0.134140   -0.037939
    5.500000    3.589570    5.109380    4.086689   -0.239658   -0.428556    0.073894
    5.600000    3.411764    4.612147    4.511888    0.149008   -0.044057   -0.391324
    5.700000    4.297064    4.305634    4.739460    0.149398   -0.151992   -0.591266
    5.800000    4.587415    4.039498    4.770229   -0.024026   -0.282837   -0.559524
    5.900000    4.211872    4.348999    4.249627   -0.156122    0.244138   -0.283691
    6.000000    3.251513    4.205182    3.535507   -0.137844    0.221281   -0.080091
    6.100000    3.457482    4.010182    3.906694    0.057551    0.241386   -0.374504
    6.200000    3.065030    3.864374    3.852058   -0.151450    0.217951   -0.265617
    6.300000    2.251407    4.110516    4.054990    0.007733    0.333309   -0.376541
    6.400000    2.669153    4.278592    4.939247   -0.329586    0.223329   -0.363598
    6.500000    3.124230    4.766660    5.110823   -0.071241    0.275501   -0.292675
    6.600000    3.348299    4.681183    5.349562   -0.029302    0.074622   -0.508601
    6.700000    3.632004    4.667104    5.624076   -0.216164    0.013196   -0.196005
    6.800000    2.498247    4.400161    5.340022   -0.217247   -0.015325   -0.381191
    6.900000    2.272905    3.954817    5.254040   -0.085876   -0.072807   -0.618918
    7.000000    2.324005    4.375545    5.456296   -0.145414    0.290069   -0.418365
    7.100000    2.142247    4.573774    4.710795   -0.064361    0.243112   -0.580442
    7.200000    2.209757    4.851879    4.345254   -0.125903   -0.208183   -0.346663
    7.300000    1.749370    5.240206    4.631611   -0.154248   -0.320684   -0.555709
    7.400000    1.603087    4.995844    5.038504   -0.194412   -0.323992   -0.209822
    7.500000    1.535015    5.230006    5.257012   -0.338867    0.252714   -0.413019
    7.600000    1.391304    4.130679    4.058555   -0.001057    0.204738   -0.423541
    7.700000    1.853564    4.314394    3.725016   -0.153453    0.175621   -0.408598
    7.800000    1.974417    4.026506    3.701903    0.121580   -0.085979   -0.495924
    7.900000    2.386539    3.498222    3.638044    0.020549   -0.105302   -0.334555
    8.000000    3.479031    2.794899    3.409366    0.036996    0.049639   -0.120388
    8.100000    3.449059    3.036661    2.709443   -0.059621    0.093758   -0.135846
    8.200000    3.655227    3.081683    2.802214   -0.097720    0.175984   -0.129173
    8.300000    3.721756    3.356795    2.998811    0.075392    0.180600   -0.183052
    8.400000    1.829369    3.631146    3.205610   -0.068792    0.190023   -0.531915
    8.500000    1.843543    3.511567    3.100984   -0.002729   -0.065379   -0.238720
    8.600000    1.744707    3.346347    2.748639   -0.128903    0.051823   -0.339396
    8.700000    2.503985    3.404372    2.830405   -0.027377    0.080898   -0.141754
    8.800000    9.864100    2.872439    3.841373   -0.165737   -0.006407    1.799315
    8.900000    1.839046    2.341001    2.893187   -0.005020    0.058070   -0.056105
    9.000000    1.249279    2.033276    1.929023   -0.029434    0.020967   -0.073819
    9.100000    1.252013    1.740022    1.759220    0.012359    0.033773   -0.115758
    9.200000    1.244545    1.709852    1.801779   -0.065588   -0.112361   -0.082546
    9.300000    1.207282    1.705520    1.775118   -0.068884   -0.224343    0.022452
    9.400000    1.112275    1.197524    1.456775   -0.052393   -0.083514    0.062667
    9.500000    1.296701    1.255978    1.480495   -0.065570   -0.050606    0.035087
    9.600000    1.114229    1.369019    1.284737    0.002455    0.009273   -0.034396
    9.700000    1.205303    1.031230    1.190401   -0.006995   -0.060163    0.035547
    9.800000    1.363947    1.050412    1.229193    0.020183   -0.009282    0.019857
    9.900000    1.290740    1.024809    0.983697    0.029640    0.009102    0.155380
   10.000000    1.003898    0.866329    0.833057    0.005325   -0.071935    0.135186
   10.100000    0.777034    0.859176    0.559817    0.046555   -0.085481    0.039686
   10.200000    0.756144    0.632772    0.588242   -0.011017   -0.060143    0.092930
   10.300000    0.781236    0.658534    0.630167    0.003478   -0.048132    0.043924
   10.400000    0.879564    1.031960    0.646887    0.033883    0.021647    0.088533
   10.500000    0.877614    0.966845    0.630277    0.069320   -0.055420    0.033902
   10.600000    0.821629    0.585664    0.575465   -0.001608   -0.034976    0.058542
   10.700000    0.795985    0.555559    0.561509   -0.024820   -0.021026    0.084187
   10.800000    0.772117    0.569946    0.538826   -0.016674   -0.005732    0.075096
   10.900000    0.785235    0.604018    0.580416   -0.021027   -0.000705    0.079883
   11.000000    0.790471    0.674624    0.600452   -0.020084    0.000167    0.074732
   11.500000    0.879817    0.787937    0.729236   -0.008675    0.005170    0.014015
   12.000000    0.825152    0.891162    0.819996   -0.024842   -0.019389    0.017954
   12.500000    1.070763    1.052897    0.919999   -0.031294    0.040878    0.064738
   13.000000    0.988711    0.838527    0.833374   -0.035556   -0.007866    0.094273
   13.500000    1.055885    0.872560    0.925587   -0.016153   -0.010246    0.075274
   14.000000    0.992531    0.871098    1.027598   -0.001907   -0.017670    0.065117
   14.500000    1.126089    0.996823    1.065833    0.002668   -0.007867   -0.002031
   15.000000    1.179987    1.119338    1.104142    0.028273    0.002965   -0.089558
   15.500000    1.202375    1.209761    1.125176   -0.029869   -0.004820   -0.049308
   16.000000    1.227729    1.216549    1.111101   -0.030374    0.052163    0.017414
   16.500000    1.136005    1.287814    1.037585   -0.002992   -0.030324   -0.066805
   17.000000    1.203173    1.384221    1.043505    0.009919    0.017893   -0.131832
   17.500000    1.178643    1.212136    0.967558   -0.005714    0.017312   -0.058157
   18.000000    1.180316    1.270701    1.031692   -0.035460   -0.026243    0.000610
   18.500000    1.022923    1.001753    1.043247   -0.015028   -0.042523    0.015293
   19.000000    1.043298    0.978988    1.074988   -0.030816    0.007140    0.031625
   19.500000    0.908789    0.882011    0.892513    0.007764   -0.016131    0.003830
   20.000000    1.343409    1.073288    1.093848    0.033438   -0.034651    0.048173
   20.500000    1.389082    1.176595    1.197150   -0.043988    0.007554    0.126408
   21.000000    0.836253    0.923704    1.012780    0.005137    0.029106   -0.029005
   21.500000    0.923963    0.802721    0.811084    0.010127    0.009015    0.056242
   22.000000    0.768694    0.810637    0.872318    0.023012   -0.022800   -0.119670
   22.500000    0.742525    0.817270    0.841167    0.011647    0.029362   -0.058076
   23.000000    0.716810    0.666542    0.689533    0.019460   -0.008837   -0.021010
   23.500000    0.729056    0.683311    0.630774    0.005397   -0.014356   -0.003817
   24.000000    0.651163    0.592362    0.593901    0.002852   -0.000523   -0.010841
```

Every transition under 30 eV was moved up by the 0.727 eV that brings the gap to HSE06's, with its dipole kept, and ε₁ was found again. That takes the mean static permittivity from 6.08 to 5.19, with principal values from 4.38 to 5.71.

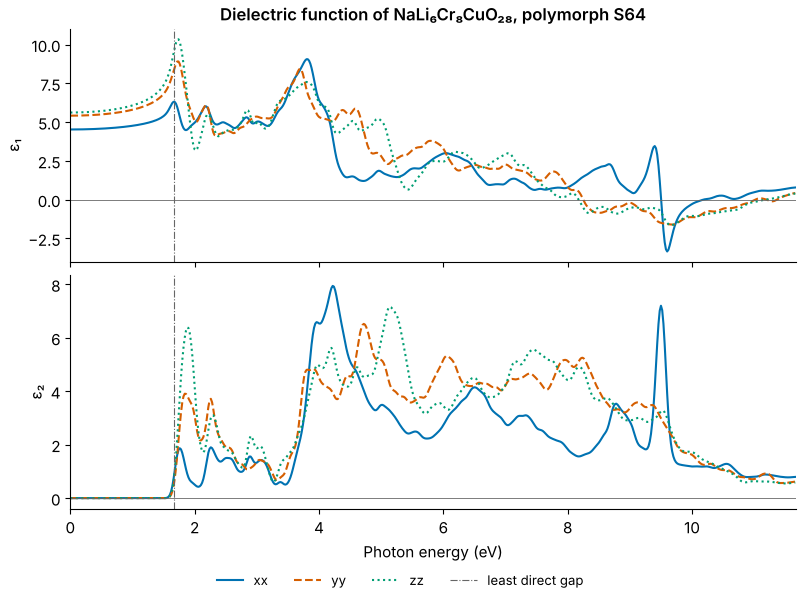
The real (top) and imaginary (bottom) diagonal parts of the dielectric tensor from independent transitions in r²SCAN+rVV10, moved up by 0.73 eV to HSE06's gap, smoothed by 0.05 eV.

The table gives the tensor that results, in the axes above, each value as a mean over 0.02 eV. The complex index is n + ik = √ε, the absorption coefficient is α = 4πk/λ, and the reflectance face on is |(√ε − 1)/(√ε + 1)|². In the table n, k and α are those of the mean of the tensor's diagonal, and R is the mean over its three principal polarisations.

| Energy (eV) | ε₁ xx | ε₁ yy | ε₁ zz | ε₁ xy | ε₁ xz | ε₁ yz | ε₂ xx | ε₂ yy | ε₂ zz | ε₂ xy | ε₂ xz | ε₂ yz | n | k | α (1/µm) | R (%) |
| --- | --- | --- | --- | --- | --- | --- | --- | --- | --- | --- | --- | --- | --- | --- | --- | --- |
| 0.0 | 4.52 | 5.41 | 5.62 | 0.25 | -0.29 | 0.13 | 0.00 | 0.00 | 0.00 | 0.00 | 0.00 | 0.00 | 2.277 | 0.000 | 0.00 | 15.1 |
| 0.5 | 4.58 | 5.50 | 5.71 | 0.26 | -0.30 | 0.14 | 0.00 | 0.00 | 0.00 | 0.00 | 0.00 | 0.00 | 2.294 | 0.000 | 0.00 | 15.4 |
| 0.7 | 4.63 | 5.58 | 5.81 | 0.28 | -0.31 | 0.16 | 0.00 | 0.00 | 0.00 | 0.00 | 0.00 | 0.00 | 2.311 | 0.000 | 0.00 | 15.6 |
| 0.8 | 4.67 | 5.64 | 5.88 | 0.29 | -0.31 | 0.17 | 0.00 | 0.00 | 0.00 | 0.00 | 0.00 | 0.00 | 2.323 | 0.000 | 0.00 | 15.8 |
| 0.9 | 4.71 | 5.71 | 5.97 | 0.30 | -0.32 | 0.18 | 0.00 | 0.00 | 0.00 | 0.00 | 0.00 | 0.00 | 2.337 | 0.000 | 0.00 | 16.0 |
| 1.0 | 4.76 | 5.79 | 6.07 | 0.32 | -0.33 | 0.19 | 0.00 | 0.00 | 0.00 | 0.00 | 0.00 | 0.00 | 2.354 | 0.000 | 0.00 | 16.2 |
| 1.1 | 4.83 | 5.90 | 6.20 | 0.34 | -0.34 | 0.21 | 0.00 | 0.00 | 0.00 | 0.00 | 0.00 | 0.00 | 2.376 | 0.000 | 0.00 | 16.5 |
| 1.2 | 4.91 | 6.03 | 6.37 | 0.37 | -0.35 | 0.24 | 0.00 | 0.00 | 0.00 | 0.00 | 0.00 | 0.00 | 2.402 | 0.000 | 0.00 | 16.9 |
| 1.3 | 5.01 | 6.21 | 6.59 | 0.41 | -0.37 | 0.27 | 0.00 | 0.00 | 0.00 | 0.00 | 0.00 | 0.00 | 2.436 | 0.000 | 0.00 | 17.3 |
| 1.4 | 5.15 | 6.44 | 6.88 | 0.47 | -0.39 | 0.32 | 0.00 | 0.00 | 0.00 | 0.00 | 0.00 | 0.00 | 2.481 | 0.000 | 0.00 | 18.0 |
| 1.5 | 5.36 | 6.78 | 7.34 | 0.57 | -0.42 | 0.40 | 0.00 | 0.00 | 0.00 | 0.00 | 0.00 | 0.00 | 2.548 | 0.000 | 0.00 | 18.9 |
| 1.6 | 5.80 | 7.40 | 8.16 | 0.78 | -0.44 | 0.54 | 0.00 | 0.00 | 0.00 | 0.00 | 0.00 | 0.00 | 2.668 | 0.000 | 0.00 | 20.4 |
| 1.7 | 6.68 | 8.92 | 10.37 | 1.23 | -0.48 | 0.84 | 1.77 | 0.71 | 0.97 | 0.92 | 0.48 | 0.30 | 2.948 | 0.195 | 3.36 | 24.2 |
| 1.8 | 4.51 | 8.17 | 9.23 | -0.07 | -1.53 | 1.30 | 1.95 | 4.31 | 6.25 | 1.34 | -0.65 | 0.63 | 2.803 | 0.744 | 13.58 | 24.2 |
| 1.9 | 4.48 | 5.80 | 5.42 | 0.02 | -0.13 | 0.12 | 0.54 | 3.57 | 7.83 | -0.19 | -1.40 | 2.76 | 2.430 | 0.819 | 15.78 | 22.2 |
| 2.0 | 4.78 | 4.86 | 1.85 | 0.06 | 0.65 | -0.32 | 0.51 | 4.10 | 4.28 | 0.35 | -0.60 | 2.04 | 2.082 | 0.712 | 14.43 | 19.2 |
| 2.1 | 5.52 | 6.50 | 3.66 | 0.73 | 0.47 | -0.50 | 0.50 | 2.37 | 2.07 | 0.00 | -0.44 | 0.62 | 2.314 | 0.355 | 7.56 | 17.2 |
| 2.2 | 6.77 | 7.74 | 6.28 | 0.91 | 0.53 | 0.53 | 1.92 | 2.74 | 2.73 | 0.92 | 0.77 | 1.97 | 2.673 | 0.460 | 10.27 | 22.0 |
| 2.3 | 4.82 | 3.57 | 4.40 | 0.05 | -0.74 | -1.89 | 1.75 | 3.10 | 3.30 | 1.26 | 0.34 | 0.45 | 2.159 | 0.630 | 14.68 | 18.6 |
| 2.4 | 4.82 | 4.69 | 3.76 | 0.20 | -0.64 | -1.80 | 1.36 | 2.73 | 1.58 | 0.83 | 0.05 | -0.29 | 2.149 | 0.440 | 10.71 | 15.0 |
| 2.5 | 4.70 | 4.36 | 4.04 | -0.20 | -0.29 | -0.32 | 1.93 | 1.71 | 2.00 | 0.90 | 0.10 | -0.65 | 2.135 | 0.440 | 11.15 | 15.1 |
| 2.6 | 4.57 | 4.10 | 4.49 | -0.53 | -0.09 | -0.14 | 1.60 | 1.81 | 1.80 | 1.20 | -0.17 | -0.84 | 2.134 | 0.407 | 10.72 | 15.3 |
| 2.7 | 4.77 | 4.61 | 4.98 | -0.43 | -0.34 | 0.26 | 0.79 | 0.89 | 1.09 | 0.51 | -0.14 | -0.24 | 2.198 | 0.209 | 5.73 | 14.5 |
| 2.8 | 5.26 | 4.39 | 5.42 | -0.81 | -0.41 | 0.33 | 0.68 | 1.09 | 0.68 | 0.40 | 0.04 | -0.12 | 2.249 | 0.182 | 5.17 | 15.1 |
| 2.9 | 4.62 | 5.24 | 5.29 | -0.50 | 0.19 | 0.17 | 2.34 | 1.35 | 4.26 | 0.32 | -0.38 | 0.20 | 2.318 | 0.571 | 16.79 | 18.6 |
| 3.0 | 5.07 | 5.64 | 5.36 | -0.41 | -0.38 | -0.39 | 1.53 | 1.53 | 1.78 | 0.39 | -0.09 | -0.02 | 2.340 | 0.344 | 10.47 | 17.0 |
| 3.1 | 4.85 | 5.13 | 4.34 | -0.55 | -0.94 | 0.29 | 1.24 | 1.19 | 2.05 | -0.03 | -0.53 | 0.27 | 2.210 | 0.338 | 10.62 | 15.0 |
| 3.2 | 4.61 | 5.18 | 4.51 | -0.20 | 0.11 | -0.29 | 0.79 | 0.78 | 0.66 | 0.48 | -0.22 | -0.07 | 2.190 | 0.170 | 5.52 | 14.2 |
| 3.3 | 5.38 | 5.68 | 6.11 | -0.53 | -0.08 | 0.02 | 0.35 | 0.37 | 0.42 | 0.11 | -0.04 | -0.01 | 2.394 | 0.079 | 2.66 | 16.9 |
| 3.4 | 5.67 | 6.40 | 6.50 | -0.57 | -0.87 | -0.36 | 0.80 | 1.08 | 2.00 | 0.69 | 0.61 | 0.62 | 2.501 | 0.258 | 8.90 | 19.2 |
| 3.5 | 6.82 | 7.63 | 6.81 | -0.62 | -0.89 | -0.22 | 0.68 | 1.55 | 2.31 | 0.08 | -0.30 | -0.12 | 2.677 | 0.283 | 10.04 | 21.2 |
| 3.6 | 8.05 | 7.59 | 7.22 | -0.21 | -0.63 | -0.33 | 1.27 | 1.53 | 1.72 | 0.00 | -0.47 | 0.29 | 2.774 | 0.272 | 9.92 | 22.5 |
| 3.7 | 8.35 | 9.06 | 7.27 | -0.49 | -1.09 | -0.70 | 2.18 | 2.66 | 2.47 | -0.29 | -0.65 | -0.26 | 2.899 | 0.420 | 15.75 | 24.4 |
| 3.8 | 9.39 | 6.60 | 7.74 | -0.18 | -1.31 | -0.03 | 3.65 | 4.69 | 3.46 | -0.07 | -1.45 | -0.63 | 2.893 | 0.679 | 26.17 | 25.9 |
| 3.9 | 8.34 | 6.19 | 7.50 | -0.61 | -0.35 | 0.58 | 6.43 | 4.97 | 4.33 | 0.13 | -2.00 | -0.18 | 2.861 | 0.917 | 36.24 | 27.3 |
| 4.0 | 5.98 | 5.02 | 5.72 | -0.18 | 0.62 | 0.14 | 6.26 | 4.31 | 4.78 | -0.55 | -1.68 | 0.11 | 2.563 | 0.998 | 40.47 | 25.3 |
| 4.1 | 5.65 | 5.10 | 5.81 | 0.01 | 1.20 | 0.01 | 7.37 | 4.29 | 4.84 | -0.65 | -0.92 | 0.22 | 2.580 | 1.066 | 44.31 | 26.2 |
| 4.2 | 4.65 | 5.06 | 4.75 | 0.36 | 1.18 | -0.19 | 8.03 | 4.08 | 6.54 | 0.09 | -1.56 | 0.44 | 2.518 | 1.234 | 52.52 | 27.8 |
| 4.3 | 1.82 | 5.37 | 4.18 | 0.33 | 1.99 | -0.30 | 6.74 | 3.48 | 4.39 | 0.07 | -0.09 | 0.27 | 2.232 | 1.091 | 47.54 | 25.6 |
| 4.4 | 1.34 | 5.92 | 4.61 | -0.18 | 1.30 | -0.72 | 6.15 | 4.51 | 4.00 | 0.41 | 0.88 | -0.41 | 2.263 | 1.079 | 48.14 | 24.9 |
| 4.5 | 1.31 | 5.09 | 4.69 | -0.25 | 0.45 | -0.45 | 5.28 | 4.63 | 4.12 | -0.39 | 0.97 | -0.35 | 2.198 | 1.064 | 48.53 | 23.7 |
| 4.6 | 1.38 | 6.17 | 4.84 | -0.09 | -0.07 | -0.05 | 5.18 | 5.65 | 5.75 | 0.12 | 0.58 | -0.95 | 2.349 | 1.176 | 54.85 | 26.5 |
| 4.7 | 1.27 | 4.73 | 4.48 | -0.03 | -0.09 | 0.46 | 4.20 | 6.81 | 4.43 | 0.17 | 0.43 | -0.32 | 2.204 | 1.168 | 55.63 | 24.8 |
| 4.8 | 1.37 | 3.40 | 4.70 | -0.24 | -0.29 | -0.14 | 3.29 | 5.80 | 4.55 | -0.03 | 0.25 | -0.69 | 2.084 | 1.090 | 53.01 | 22.5 |
| 4.9 | 1.49 | 3.16 | 5.28 | 0.23 | -0.22 | 0.40 | 3.06 | 4.83 | 4.55 | -0.37 | 0.15 | -0.08 | 2.076 | 0.999 | 49.60 | 21.2 |
| 5.0 | 1.83 | 3.12 | 4.78 | 0.20 | 0.29 | 0.31 | 3.83 | 5.21 | 6.16 | 0.12 | 0.51 | 0.19 | 2.152 | 1.177 | 59.67 | 24.0 |
| 5.1 | 1.69 | 1.97 | 4.18 | -0.15 | -0.24 | -0.02 | 3.31 | 4.62 | 7.35 | 0.31 | 0.07 | 0.28 | 2.042 | 1.248 | 64.50 | 23.9 |
| 5.2 | 1.53 | 2.77 | 2.50 | 0.00 | -0.29 | -0.03 | 3.10 | 4.25 | 7.10 | 0.47 | 0.50 | -0.38 | 1.948 | 1.236 | 65.13 | 22.9 |
| 5.3 | 1.50 | 2.82 | 1.11 | -0.08 | -0.83 | 0.06 | 2.59 | 3.48 | 6.36 | 0.27 | 0.09 | -0.09 | 1.779 | 1.165 | 62.58 | 21.3 |
| 5.4 | 1.62 | 2.64 | 0.53 | -0.46 | -0.59 | 0.32 | 2.50 | 3.90 | 5.72 | 0.22 | -0.16 | -0.28 | 1.723 | 1.171 | 64.10 | 21.6 |
| 5.5 | 2.04 | 3.34 | 0.91 | -0.45 | -0.50 | 0.32 | 2.53 | 3.72 | 4.05 | 0.04 | -0.28 | -0.06 | 1.749 | 0.981 | 54.67 | 18.8 |
| 5.6 | 1.93 | 3.52 | 1.44 | -0.12 | -0.56 | 0.11 | 2.45 | 3.71 | 3.53 | -0.11 | -0.23 | 0.32 | 1.769 | 0.913 | 51.79 | 17.1 |
| 5.7 | 2.31 | 3.55 | 1.93 | -0.25 | -0.62 | -0.07 | 2.29 | 3.57 | 3.19 | -0.03 | -0.48 | 0.17 | 1.813 | 0.832 | 48.07 | 15.8 |
| 5.8 | 2.52 | 3.83 | 2.56 | -0.36 | -0.47 | -0.22 | 2.20 | 4.30 | 3.41 | 0.12 | -0.92 | 0.03 | 1.926 | 0.858 | 50.42 | 16.7 |
| 5.9 | 2.67 | 3.62 | 2.45 | -0.19 | 0.18 | -0.17 | 2.46 | 4.94 | 3.39 | -0.35 | -0.67 | 0.04 | 1.942 | 0.926 | 55.36 | 18.1 |
| 6.0 | 3.05 | 3.69 | 2.36 | 0.02 | 0.18 | -0.14 | 2.71 | 5.11 | 3.46 | 0.09 | -0.34 | -0.18 | 1.983 | 0.948 | 57.67 | 18.9 |
| 6.1 | 2.90 | 2.60 | 2.72 | -0.42 | 0.16 | -0.01 | 3.26 | 5.13 | 3.28 | -0.06 | -0.13 | -0.20 | 1.937 | 1.005 | 62.14 | 19.5 |
| 6.2 | 2.72 | 1.92 | 3.16 | -0.17 | -0.15 | 0.02 | 3.22 | 4.86 | 3.81 | -0.32 | 0.07 | -0.37 | 1.915 | 1.035 | 65.02 | 20.1 |
| 6.3 | 2.59 | 2.14 | 3.20 | 0.08 | -0.62 | 0.18 | 3.76 | 4.15 | 3.91 | 0.08 | -0.07 | -0.13 | 1.922 | 1.025 | 65.42 | 20.1 |
| 6.4 | 2.71 | 2.15 | 2.92 | 0.12 | -0.46 | 0.01 | 3.71 | 4.12 | 4.33 | 0.18 | -0.69 | -0.06 | 1.924 | 1.054 | 68.34 | 20.3 |
| 6.5 | 2.03 | 2.22 | 2.48 | -0.46 | 0.21 | 0.28 | 4.03 | 4.04 | 4.36 | 0.08 | -0.70 | -0.33 | 1.865 | 1.111 | 73.20 | 21.1 |
| 6.6 | 1.54 | 1.95 | 1.95 | -0.15 | 0.18 | 0.33 | 3.89 | 4.32 | 3.98 | -0.29 | -0.21 | 0.05 | 1.769 | 1.148 | 76.82 | 21.3 |
| 6.7 | 0.84 | 2.01 | 2.08 | -0.04 | 0.00 | 0.12 | 3.82 | 4.46 | 3.94 | -0.30 | -0.14 | 0.21 | 1.738 | 1.173 | 79.64 | 21.9 |
| 6.8 | 1.09 | 2.01 | 2.49 | -0.02 | -0.24 | 0.28 | 3.31 | 3.98 | 3.92 | -0.12 | -0.30 | -0.07 | 1.738 | 1.075 | 74.09 | 20.0 |
| 6.9 | 1.00 | 1.73 | 2.67 | 0.08 | 0.00 | 0.19 | 3.08 | 3.88 | 3.82 | -0.12 | -0.38 | 0.26 | 1.706 | 1.053 | 73.67 | 19.3 |
| 7.0 | 0.91 | 2.45 | 2.88 | -0.05 | -0.08 | -0.04 | 2.71 | 4.36 | 4.08 | -0.02 | -0.24 | 0.36 | 1.781 | 1.044 | 74.10 | 19.6 |
| 7.1 | 1.35 | 1.93 | 3.00 | -0.25 | -0.04 | 0.00 | 3.09 | 4.63 | 5.50 | -0.26 | -0.45 | 0.13 | 1.868 | 1.180 | 84.89 | 22.1 |
| 7.2 | 1.33 | 2.01 | 2.04 | 0.07 | 0.04 | -0.05 | 3.44 | 4.45 | 5.16 | -0.05 | -0.10 | 0.08 | 1.803 | 1.206 | 88.04 | 22.4 |
| 7.3 | 1.30 | 1.92 | 2.51 | -0.02 | -0.27 | -0.17 | 2.99 | 4.59 | 5.17 | -0.04 | -0.41 | 0.03 | 1.812 | 1.172 | 86.71 | 21.7 |
| 7.4 | 0.93 | 1.55 | 1.85 | -0.10 | 0.10 | -0.11 | 2.71 | 4.80 | 5.46 | 0.01 | -0.52 | 0.04 | 1.732 | 1.248 | 93.58 | 22.7 |
| 7.5 | 0.64 | 1.26 | 1.11 | -0.21 | -0.03 | -0.17 | 2.47 | 4.42 | 5.53 | -0.05 | -0.48 | 0.02 | 1.622 | 1.276 | 97.02 | 23.2 |
| 7.6 | 0.62 | 1.10 | 0.81 | -0.06 | -0.04 | 0.12 | 2.74 | 4.20 | 5.60 | -0.10 | -0.52 | -0.12 | 1.599 | 1.308 | 100.77 | 23.9 |
| 7.7 | 0.77 | 1.80 | 0.84 | -0.01 | 0.03 | 0.08 | 2.24 | 3.97 | 4.93 | -0.18 | -0.38 | 0.14 | 1.585 | 1.172 | 91.49 | 20.9 |
| 7.8 | 0.70 | 1.85 | 0.15 | 0.06 | -0.02 | -0.20 | 2.17 | 4.70 | 5.13 | -0.16 | -0.57 | 0.24 | 1.581 | 1.264 | 99.96 | 23.0 |
| 7.9 | 0.78 | 1.23 | -0.04 | -0.13 | 0.14 | -0.22 | 2.14 | 5.27 | 4.54 | -0.04 | -0.45 | -0.20 | 1.533 | 1.300 | 104.07 | 23.7 |
| 8.0 | 0.72 | 0.71 | 0.20 | -0.01 | 0.22 | -0.12 | 1.80 | 5.06 | 4.13 | -0.09 | -0.60 | -0.23 | 1.458 | 1.256 | 101.87 | 22.3 |
| 8.1 | 0.96 | 0.72 | 0.61 | -0.08 | 0.29 | 0.00 | 1.64 | 4.80 | 4.82 | 0.03 | -0.42 | -0.35 | 1.515 | 1.238 | 101.65 | 21.5 |
| 8.2 | 1.35 | 0.45 | -0.18 | -0.17 | 0.12 | 0.45 | 1.50 | 5.39 | 4.85 | -0.01 | -0.57 | -0.21 | 1.498 | 1.306 | 108.55 | 23.0 |
| 8.3 | 1.53 | -0.73 | -0.99 | 0.00 | 0.25 | 0.02 | 1.71 | 5.26 | 4.71 | -0.09 | -0.51 | 0.23 | 1.384 | 1.406 | 118.25 | 26.4 |
| 8.4 | 1.97 | -0.90 | -0.74 | -0.03 | 0.44 | 0.03 | 1.75 | 4.72 | 3.85 | -0.20 | -0.52 | 0.05 | 1.333 | 1.291 | 109.92 | 25.5 |
| 8.5 | 1.98 | -0.73 | -0.47 | 0.30 | 0.37 | -0.06 | 1.95 | 4.25 | 3.77 | -0.05 | -0.34 | -0.02 | 1.342 | 1.239 | 106.78 | 24.5 |
| 8.6 | 1.88 | -0.68 | -0.44 | -0.02 | 0.49 | -0.05 | 2.51 | 3.60 | 3.92 | -0.01 | -0.42 | 0.07 | 1.343 | 1.245 | 108.49 | 25.0 |
| 8.7 | 2.58 | -0.81 | -0.78 | 0.06 | 0.51 | 0.11 | 3.36 | 3.19 | 3.74 | -0.04 | -0.31 | -0.04 | 1.374 | 1.249 | 110.13 | 27.2 |
| 8.8 | 1.22 | -0.49 | -1.05 | 0.00 | 0.41 | 0.14 | 3.68 | 3.34 | 3.38 | -0.15 | -0.20 | 0.26 | 1.296 | 1.337 | 119.26 | 28.1 |
| 8.9 | 1.03 | -0.44 | -0.85 | 0.03 | 0.43 | -0.06 | 3.33 | 3.10 | 2.90 | -0.05 | -0.23 | 0.21 | 1.231 | 1.264 | 114.05 | 26.4 |
| 9.0 | 0.96 | -0.14 | -0.58 | -0.05 | 0.43 | 0.05 | 2.77 | 3.27 | 2.98 | 0.06 | -0.27 | 0.12 | 1.242 | 1.211 | 110.43 | 24.1 |
| 9.1 | 0.39 | -0.41 | -0.41 | -0.01 | 0.37 | -0.12 | 1.98 | 3.43 | 3.05 | -0.04 | -0.47 | 0.14 | 1.158 | 1.217 | 112.24 | 23.8 |
| 9.2 | 1.08 | -0.85 | -0.56 | 0.03 | 0.73 | -0.18 | 1.91 | 3.37 | 3.00 | -0.10 | -0.35 | 0.03 | 1.152 | 1.198 | 111.69 | 24.5 |
| 9.3 | 2.04 | -0.70 | -0.54 | -0.06 | 0.72 | -0.09 | 1.55 | 3.38 | 2.66 | -0.15 | -0.36 | -0.02 | 1.185 | 1.067 | 100.61 | 23.0 |
| 9.4 | 3.67 | -1.30 | -0.69 | 0.05 | 1.26 | -0.03 | 3.11 | 3.63 | 2.93 | -0.02 | 0.01 | 0.04 | 1.384 | 1.164 | 110.92 | 29.2 |
| 9.5 | 0.77 | -1.56 | -0.59 | -0.07 | 0.77 | -0.18 | 7.28 | 2.99 | 3.26 | -0.15 | 1.08 | 0.07 | 1.428 | 1.580 | 152.16 | 35.4 |
| 9.6 | -4.20 | -1.65 | -1.57 | 0.11 | -0.68 | -0.02 | 2.72 | 2.65 | 3.03 | -0.03 | 0.26 | -0.09 | 0.794 | 1.762 | 171.43 | 48.2 |
| 9.7 | -1.91 | -1.74 | -1.68 | -0.04 | -0.11 | -0.05 | 1.33 | 2.23 | 2.25 | 0.01 | -0.06 | -0.02 | 0.652 | 1.483 | 145.84 | 48.2 |
| 9.8 | -0.91 | -1.40 | -1.39 | 0.02 | 0.08 | -0.07 | 1.27 | 1.83 | 1.81 | -0.02 | -0.13 | -0.03 | 0.639 | 1.282 | 127.30 | 40.9 |
| 9.9 | -0.51 | -1.16 | -1.05 | -0.02 | 0.19 | -0.20 | 1.21 | 1.71 | 1.76 | -0.03 | -0.10 | -0.08 | 0.670 | 1.165 | 116.87 | 34.9 |
| 10.0 | -0.26 | -1.09 | -1.00 | 0.00 | 0.26 | -0.09 | 1.13 | 1.69 | 1.72 | -0.05 | -0.02 | -0.20 | 0.679 | 1.116 | 113.11 | 32.6 |
| 10.1 | -0.13 | -1.11 | -1.09 | 0.00 | 0.25 | 0.10 | 1.20 | 1.41 | 1.57 | -0.07 | 0.08 | -0.11 | 0.640 | 1.090 | 111.53 | 33.4 |
| 10.2 | 0.06 | -0.84 | -0.95 | 0.07 | 0.20 | 0.02 | 1.17 | 1.23 | 1.40 | -0.08 | 0.00 | 0.01 | 0.638 | 0.993 | 102.64 | 30.4 |
| 10.3 | 0.05 | -0.67 | -0.85 | 0.09 | 0.15 | -0.05 | 1.11 | 1.38 | 1.39 | -0.04 | -0.02 | 0.01 | 0.669 | 0.968 | 101.04 | 27.8 |
| 10.4 | 0.26 | -0.75 | -0.83 | 0.04 | 0.18 | -0.03 | 1.11 | 1.12 | 1.14 | 0.03 | 0.03 | 0.00 | 0.620 | 0.907 | 95.56 | 29.1 |
| 10.5 | 0.28 | -0.61 | -0.76 | 0.08 | 0.19 | 0.02 | 1.19 | 1.00 | 1.04 | 0.00 | 0.06 | -0.02 | 0.624 | 0.866 | 92.18 | 28.5 |
| 10.6 | 0.12 | -0.58 | -0.70 | 0.04 | 0.24 | -0.03 | 1.26 | 1.10 | 0.95 | 0.09 | 0.11 | 0.02 | 0.625 | 0.881 | 94.68 | 29.1 |
| 10.7 | 0.04 | -0.50 | -0.67 | 0.01 | 0.16 | -0.07 | 1.03 | 0.88 | 0.86 | -0.01 | 0.10 | -0.05 | 0.556 | 0.828 | 89.85 | 30.0 |
| 10.8 | 0.14 | -0.26 | -0.51 | 0.05 | 0.12 | -0.02 | 0.82 | 0.73 | 0.57 | 0.03 | 0.04 | -0.07 | 0.513 | 0.688 | 75.35 | 28.2 |
| 10.9 | 0.36 | -0.26 | -0.24 | -0.04 | 0.16 | -0.02 | 0.78 | 0.69 | 0.60 | 0.03 | 0.10 | -0.04 | 0.569 | 0.607 | 67.01 | 22.7 |
| 11.0 | 0.46 | -0.05 | -0.17 | 0.02 | 0.10 | 0.05 | 0.80 | 0.67 | 0.64 | -0.01 | 0.05 | -0.08 | 0.628 | 0.561 | 62.51 | 17.6 |
| 11.1 | 0.60 | 0.17 | -0.04 | 0.04 | 0.13 | 0.05 | 0.85 | 0.87 | 0.62 | 0.02 | 0.09 | -0.01 | 0.729 | 0.535 | 60.24 | 13.4 |
| 11.2 | 0.56 | 0.04 | 0.03 | 0.01 | 0.10 | -0.04 | 0.88 | 0.89 | 0.60 | 0.04 | 0.05 | -0.02 | 0.717 | 0.553 | 62.73 | 13.7 |
| 11.3 | 0.58 | -0.20 | 0.06 | -0.05 | 0.11 | 0.02 | 0.86 | 0.70 | 0.59 | 0.01 | 0.06 | -0.04 | 0.662 | 0.542 | 62.08 | 16.4 |
| 11.4 | 0.63 | 0.10 | 0.16 | -0.04 | 0.11 | 0.03 | 0.80 | 0.55 | 0.57 | -0.02 | 0.08 | -0.02 | 0.708 | 0.452 | 52.27 | 11.5 |
| 11.5 | 0.69 | 0.25 | 0.26 | -0.02 | 0.09 | 0.03 | 0.77 | 0.57 | 0.54 | -0.02 | 0.07 | -0.01 | 0.755 | 0.416 | 48.45 | 8.5 |
| 11.6 | 0.76 | 0.38 | 0.37 | -0.01 | 0.08 | 0.02 | 0.78 | 0.59 | 0.57 | -0.02 | 0.08 | 0.00 | 0.813 | 0.397 | 46.72 | 6.4 |
| 12.0 | 0.93 | 0.55 | 0.57 | 0.01 | 0.04 | 0.00 | 0.81 | 0.73 | 0.64 | 0.00 | 0.03 | -0.02 | 0.917 | 0.397 | 48.24 | 4.6 |
| 12.5 | 0.95 | 0.76 | 0.76 | 0.02 | 0.07 | -0.02 | 0.90 | 0.82 | 0.78 | -0.05 | -0.02 | 0.02 | 0.999 | 0.418 | 52.92 | 4.3 |
| 13.0 | 1.11 | 0.80 | 0.81 | -0.01 | 0.10 | 0.07 | 0.86 | 1.01 | 0.97 | 0.00 | 0.04 | -0.01 | 1.052 | 0.449 | 59.11 | 4.8 |
| 13.5 | 1.02 | 0.69 | 0.80 | -0.02 | 0.06 | -0.03 | 1.03 | 0.98 | 0.85 | 0.00 | 0.04 | 0.01 | 1.027 | 0.464 | 63.46 | 5.1 |
| 14.0 | 1.10 | 0.82 | 0.96 | 0.02 | 0.02 | -0.01 | 1.00 | 0.87 | 0.87 | -0.03 | 0.06 | -0.02 | 1.069 | 0.426 | 60.52 | 4.3 |
| 14.5 | 1.07 | 0.94 | 1.03 | -0.01 | -0.03 | 0.03 | 1.12 | 0.95 | 1.06 | -0.01 | 0.10 | 0.01 | 1.111 | 0.469 | 68.96 | 5.0 |
| 15.0 | 1.12 | 1.03 | 0.88 | 0.02 | -0.10 | 0.01 | 1.04 | 0.98 | 1.07 | 0.02 | -0.01 | 0.00 | 1.108 | 0.465 | 70.64 | 5.0 |
| 15.5 | 1.10 | 1.01 | 0.86 | 0.02 | -0.02 | -0.02 | 1.15 | 1.06 | 1.08 | -0.01 | -0.07 | 0.02 | 1.110 | 0.493 | 77.48 | 5.5 |
| 16.0 | 1.05 | 0.92 | 0.84 | 0.01 | 0.02 | -0.02 | 1.19 | 1.11 | 1.19 | -0.01 | -0.06 | 0.04 | 1.102 | 0.527 | 85.45 | 6.2 |
| 16.5 | 0.93 | 0.92 | 0.71 | 0.00 | 0.04 | -0.01 | 1.20 | 1.11 | 1.26 | 0.02 | 0.00 | 0.01 | 1.077 | 0.553 | 92.46 | 6.8 |
| 17.0 | 0.90 | 0.92 | 0.63 | 0.04 | -0.02 | -0.02 | 1.11 | 1.17 | 1.09 | 0.02 | -0.01 | -0.03 | 1.050 | 0.536 | 92.38 | 6.6 |
| 17.5 | 0.89 | 0.81 | 0.70 | 0.02 | 0.01 | -0.02 | 1.18 | 1.36 | 1.01 | 0.01 | -0.11 | -0.02 | 1.056 | 0.562 | 99.70 | 7.0 |
| 18.0 | 0.83 | 0.63 | 0.70 | -0.05 | 0.06 | -0.02 | 1.24 | 1.27 | 1.03 | 0.01 | -0.07 | 0.00 | 1.026 | 0.575 | 104.97 | 7.5 |
| 18.5 | 0.73 | 0.57 | 0.68 | -0.02 | 0.09 | -0.01 | 1.21 | 1.14 | 1.03 | -0.03 | -0.05 | 0.02 | 0.992 | 0.569 | 106.63 | 7.6 |
| 19.0 | 0.63 | 0.43 | 0.72 | 0.01 | 0.09 | 0.01 | 1.05 | 1.09 | 1.09 | -0.02 | 0.02 | 0.02 | 0.956 | 0.565 | 108.72 | 7.9 |
| 19.5 | 0.68 | 0.50 | 0.61 | 0.05 | 0.04 | 0.01 | 1.09 | 0.99 | 0.99 | 0.00 | 0.05 | -0.05 | 0.943 | 0.542 | 107.15 | 7.4 |
| 20.0 | 0.74 | 0.54 | 0.61 | 0.03 | 0.01 | 0.01 | 0.96 | 0.92 | 0.99 | 0.01 | 0.03 | 0.00 | 0.942 | 0.508 | 102.92 | 6.6 |
| 20.5 | 0.95 | 0.70 | 0.75 | -0.02 | 0.05 | 0.01 | 1.46 | 1.06 | 1.11 | -0.02 | 0.05 | -0.01 | 1.061 | 0.570 | 118.50 | 7.3 |
| 21.0 | 0.35 | 0.49 | 0.55 | -0.02 | 0.04 | 0.03 | 1.30 | 1.01 | 1.00 | 0.03 | -0.03 | 0.03 | 0.911 | 0.605 | 128.78 | 9.3 |
| 21.5 | 0.23 | 0.31 | 0.40 | 0.05 | -0.12 | 0.01 | 1.04 | 0.97 | 1.00 | 0.05 | 0.06 | 0.01 | 0.826 | 0.610 | 132.87 | 11.0 |
| 22.0 | 0.35 | 0.40 | 0.32 | 0.00 | 0.00 | -0.01 | 0.90 | 0.88 | 0.91 | 0.01 | 0.00 | -0.01 | 0.813 | 0.552 | 123.06 | 9.5 |
| 22.5 | 0.30 | 0.40 | 0.35 | -0.01 | -0.09 | 0.00 | 0.77 | 0.82 | 0.88 | 0.02 | -0.05 | 0.00 | 0.788 | 0.521 | 118.89 | 9.3 |
| 23.0 | 0.37 | 0.34 | 0.39 | 0.02 | 0.03 | 0.00 | 0.75 | 0.79 | 0.83 | 0.00 | -0.06 | 0.03 | 0.785 | 0.501 | 116.78 | 8.6 |
| 23.5 | 0.32 | 0.21 | 0.24 | 0.00 | 0.03 | 0.01 | 0.73 | 0.68 | 0.72 | 0.03 | -0.04 | -0.02 | 0.711 | 0.499 | 118.93 | 10.5 |
| 24.0 | 0.33 | 0.34 | 0.35 | -0.01 | 0.04 | -0.01 | 0.69 | 0.64 | 0.62 | 0.01 | -0.01 | 0.01 | 0.733 | 0.445 | 108.14 | 8.4 |
| 24.5 | 0.35 | 0.27 | 0.35 | 0.00 | 0.05 | 0.00 | 0.66 | 0.63 | 0.65 | -0.01 | -0.02 | 0.01 | 0.722 | 0.446 | 110.78 | 8.8 |
| 25.0 | 0.32 | 0.32 | 0.39 | -0.01 | 0.05 | 0.01 | 0.61 | 0.59 | 0.59 | 0.01 | 0.00 | 0.00 | 0.718 | 0.417 | 105.68 | 8.2 |

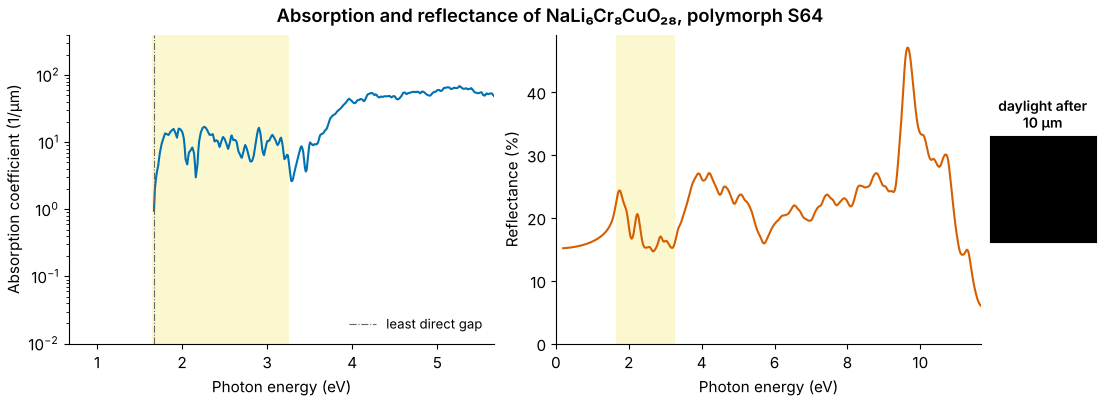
The absorption coefficient of the mean permittivity (left), and the reflectance face on as a mean over polarisations, smoothed by 0.05 eV (middle), moved up by 0.73 eV to HSE06's gap. Yellow marks the visible range. The square is the colour of daylight after 10 µm of the crystal, with no loss to reflection.

Daylight that has passed 10 µm of the crystal has the CIELAB coordinates L* 0, a* 0, b* 0, which is black. With no shift it has L* 0, a* 0, b* 0, which is black. Daylight and the eye are the CIE's standards, D65 and the observer of 1931.

These are the most prominent peaks of the mean ε₂ between bands below 12 eV, after smoothing by 0.1 eV. The shares are those of the transitions within 0.25 eV of each, by the shells on which they start and end.

| Energy (eV) | ε₂ | Largest shares |
| --- | --- | --- |
| 1.88 | 3.23 | Cu d → Cr d 40%, Cu d → O p 16% and Cr d → Cr d 13% |
| 4.18 | 5.53 | O p → Cr d 59% and O p → O p 24% |
| 6.50 | 4.20 | O p → Cr d 54% and O p → O p 27% |
| 7.38 | 4.29 | O p → Cr d 49%, O p → O p 24% and Cr d → Cr d 9% |
| 9.48 | 3.81 | O p → Cr d 36%, O p → O p 20% and Cr d → Cr d 19% |

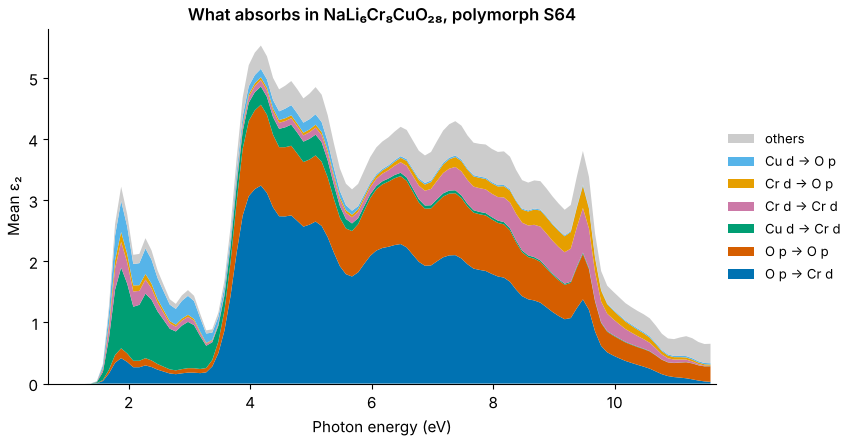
The mean ε₂, moved up by 0.73 eV to HSE06's gap, smoothed by 0.1 eV and split by the shells on which its transitions start and end. The shares are those at the coarser mesh's points, by the states' weights in the atoms' spheres.

#### Energy loss and films

A fast electron loses energy in proportion to −Im(1/ε), which peaks at a plasmon, where ε₁ passes through zero. A peak at which ε₁ stays far from zero comes from transitions between bands, and the main plasmon can lie above the range shown. Local fields, which are left out, move such peaks, and transitions above 30 eV count here only by their static part.

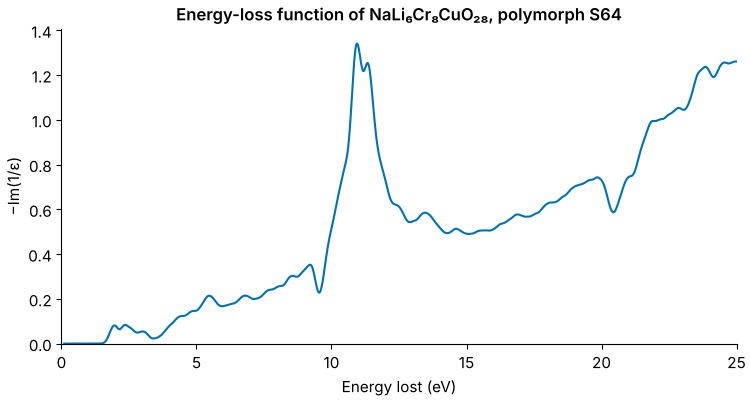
The loss function of the mean permittivity, as fast electrons would see it at small angles, moved up by 0.73 eV to HSE06's gap, smoothed by 0.1 eV.

| Peak (eV) | −Im(1/ε) | ε₁ there | ε₂ there |
| --- | --- | --- | --- |
| 10.94 | 1.34 | 0.05 | 0.71 |
| 19.84 | 0.74 | 0.60 | 0.96 |

A free-standing film of thickness d passes the share |(1 − r²) e^(iδ) / (1 − r² e^(2iδ))|² of the light, with r = (√ε − 1)/(√ε + 1) and δ = 2π √ε d/λ. The table gives it in %, for the mean permittivity.

| Wavelength (nm) | 50 nm | 200 nm | 1000 nm |
| --- | --- | --- | --- |
| 193 | 2.2 | 0.0 | 0.0 |
| 248 | 3.9 | 0.0 | 0.0 |
| 355 | 42.3 | 12.4 | 0.0 |
| 405 | 33.3 | 5.3 | 0.0 |
| 486 | 39.1 | 13.1 | 0.0 |
| 589 | 39.4 | 14.3 | 0.0 |
| 656 | 25.4 | 3.0 | 0.0 |
| 1064 | 70.9 | 91.4 | 50.7 |
| 1550 | 84.4 | 55.2 | 100.0 |
| 2500 | 93.5 | 58.1 | 82.5 |

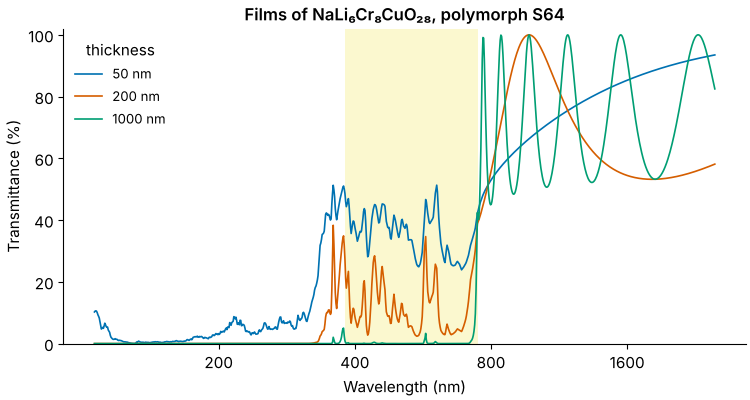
The transmittance of free-standing films of fine grains, with their interference fringes, moved up by 0.73 eV to HSE06's gap. Yellow marks the visible range.

#### Refractive index

Under the gap the principal indices are the roots of the tensor's eigenvalues, and the birefringence is the greatest less the least. The lattice's part, which lowers the index in the infrared, is left out.

| Wavelength (nm) | Least | Middle | Greatest | Mean | Birefringence |
| --- | --- | --- | --- | --- | --- |
| 1064 | 2.162 | 2.460 | 2.538 | 2.387 | 0.376 |
| 1550 | 2.121 | 2.387 | 2.447 | 2.318 | 0.326 |
| 2500 | 2.103 | 2.355 | 2.410 | 2.290 | 0.307 |
| 5000 | 2.095 | 2.342 | 2.394 | 2.277 | 0.299 |

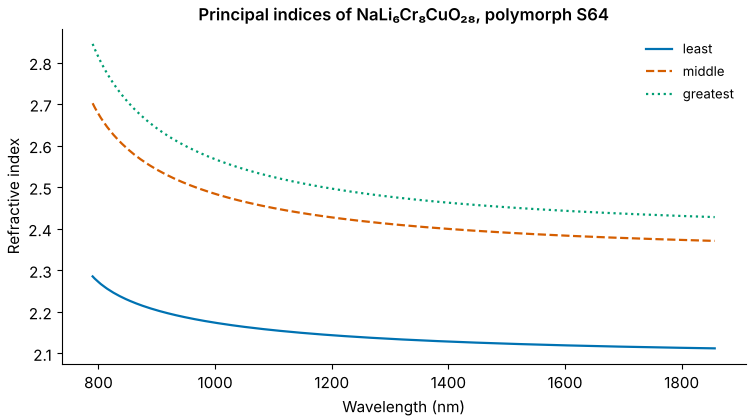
The three principal refractive indices where the crystal doesn't absorb by direct transitions, moved up by 0.73 eV to HSE06's gap. The lattice's part is left out.

Up to 1.25 eV the mean permittivity fits Sellmeier's form n² = 3.8517 + 1.3347 λ²/(λ² − 0.32450), with λ in µm, and misses by 7.5e-04 as a root mean square. From it come the group index, n − λ dn/dλ, and the dispersion of the group velocity, λ³/(2πc²) d²n/dλ². The lattice's part, which turns the dispersion negative in the infrared, is left out.

| Wavelength (nm) | Index | Group index | Dispersion (fs²/mm) |
| --- | --- | --- | --- |
| 1064 | 2.392 | 2.706 | 2650 |
| 1550 | 2.323 | 2.426 | 1019 |
| 2500 | 2.293 | 2.327 | 477 |

#### Excitons

The gap is indirect, so this is the exciton between the two band edges, and not the one that light makes directly. The band structure's run gave the edges' curvatures along x, y and z, as inverse masses in units of the free electron's: 0.016, 0.110, 0.058 for holes and 0.283, 0.105, 0.136 for electrons. Their means are 0.061 and 0.175, so the reduced mass is μ = 1/(0.061 + 0.175) = 4.237. With the electronic permittivity ε = 5.19, the hydrogen model binds an exciton by 13.606 eV × μ/ε² = 2144 meV, at a radius of 0.529 Å × ε/μ = 0.6 Å. That radius is under 8 Å, the least at which the model is trusted here, so the number only says that the exciton is tightly bound.

#### As a solar absorber

A film of thickness d with a mirror behind it absorbs the share 1 − exp(−2αd) of each energy in the standard spectrum AM1.5G (ASTM G173, 1000 W/m²), which gives its short-circuit current J. Its dark current is taken as the emission of a perfect absorber with its gap of 1.6592 eV, without spin–orbit coupling, at 300 K: J₀ = 2πq (kT)³ (x² + 2x + 2) exp(−x)/(h³c²) = 1.56e-22 mA/cm², with q the electron's charge and x the gap over kT. So a weak edge lowers the current, and isn't allowed to raise the open-circuit voltage, V = kT ln(J/J₀ + 1)/q. The efficiency is the greatest power on the diode's curve, J × V × the fill factor, over the sunlight's. All the sunlight above the gap would give 23.7 mA/cm² and 29.7%, which is Shockley and Queisser's limit. Defects, reflection and transport are left out.

| Thickness (nm) | J (mA/cm²) | Share of the light above the gap (%) | V (V) | Fill factor | Efficiency (%) |
| --- | --- | --- | --- | --- | --- |
| 50 | 14.30 | 60 | 1.367 | 0.907 | 17.7 |
| 100 | 19.24 | 81 | 1.375 | 0.908 | 24.0 |
| 200 | 22.11 | 93 | 1.378 | 0.908 | 27.7 |
| 500 | 23.22 | 98 | 1.379 | 0.908 | 29.1 |
| 1000 | 23.36 | 98 | 1.380 | 0.908 | 29.3 |
| 2000 | 23.39 | 99 | 1.380 | 0.908 | 29.3 |
| 5000 | 23.39 | 99 | 1.380 | 0.908 | 29.3 |

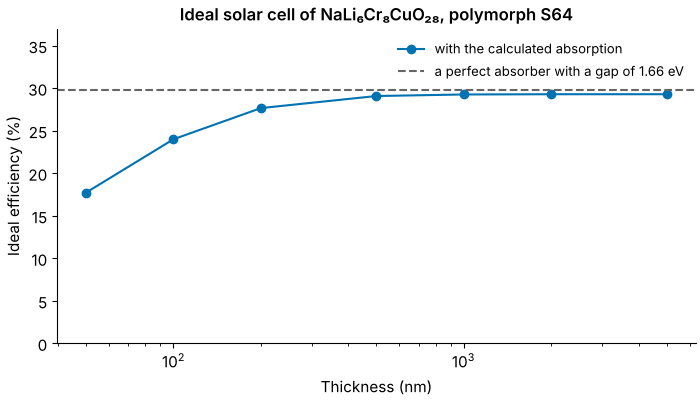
An ideal solar cell's efficiency against the film's thickness, with two passes of the light and a perfect absorber's dark current.

#### Error bars

Each value was found again from the coarser mesh's spectrum, and with the gap raised by its own error bar. Its error bar is the root of the sum of the two changes' squares. That covers the sampling of the Brillouin zone alone. The last column has each value with r²SCAN+rVV10's own gap, and so shows how much it hangs on the functional. Neither covers excitons, local fields or the lattice's motion.

|  | Finer mesh | Coarser mesh | Gap raised by its error bar | ± | With no shift |
| --- | --- | --- | --- | --- | --- |
| Mean electronic permittivity after the shift | 5.185 | 5.188 | 5.156 | 0.029 | 6.079 |
| Least principal permittivity | 4.380 | 4.379 | 4.360 | 0.020 | 4.972 |
| Greatest principal permittivity | 5.710 | 5.711 | 5.674 | 0.035 | 6.824 |
| Mean index at 1064 nm | 2.3866 | 2.3878 | 2.3750 | 0.0116 | – |
| Birefringence at 1064 nm without local fields | 0.3761 | 0.3781 | 0.3689 | 0.0075 | – |
| Energy at which absorption first reaches 1 per µm (eV) | 1.670 | 1.673 | 1.707 | 0.037 | 0.953 |
| Absorption 0.5 eV above the least direct gap (1/µm) | 3.69 | 2.25 | 2.30 | 2.00 | 1.46 |
| Absorption 1 eV above the least direct gap (1/µm) | 7.02 | 6.56 | 6.56 | 0.65 | 4.57 |
| Ideal solar efficiency of a 500 nm film (%) | 29.08 | 28.99 | 28.45 | 0.63 | 29.77 |
| Ideal solar efficiency of a 2 µm film (%) | 29.29 | 29.29 | 28.71 | 0.58 | 30.47 |
| Solar limit of a perfect absorber with the same gap (%) | 29.74 | 29.74 | 29.14 | 0.60 | 30.73 |
| Reflectance at 589 nm (%) | 17.01 | 15.61 | 16.84 | 1.41 | 17.43 |

The error bar of HSE06's gaps is the 0.0314 eV between its two meshes, and covers the mesh alone.

#### Limits

The shift rests on HSE06. Another hybrid can give another gap, which the error bars don't cover.

The exciton's radius is too small for the hydrogen model, so its binding is only a rough size.

Local fields differ between the axes, so they can change the birefringence by far more than its error bar here. A self-consistent response to a field includes them, and this spectrum doesn't.



Further known sources of error: the limited number of empty bands.

## Carrier masses and polarons of NaLi6Cr8CuO28 (S64)

The bands are VASP's, in r²SCAN, with a Hubbard U where the polymorph has one.

The values are those of state S64, which stands for the polymorph.

### The bands

The cell, in Å, is the one relaxed in r²SCAN+rVV10, with 44 atoms. Tensors below are in its Cartesian frame, directions in square brackets are the nearest short multiples of its vectors, within 8°, and k-points are fractions of its reciprocal vectors.

```
    7.3586    -0.0210    -0.0393
   -0.0433     8.2821     0.0016
   -0.1766    -4.0647     9.2419
```

The density was found in r²SCAN without spin–orbit coupling, in VASP, with plane waves to 500 eV on a 4×4×3 mesh. rVV10, which serves the forces, is left out.

VASP printed these iterations, with the energy, its change and the residuals:

```
       N       E                     dE             d eps       ncg     rms          rms(c)
DAV:   1    -0.441888936101E+03   -0.44189E+03   -0.30588E+01 18632   0.426E+01    0.749E+01
DAV:   2    -0.659726273155E+03   -0.21784E+03   -0.65814E+02 19216   0.299E+02    0.567E+02
DAV:   3    -0.660851539099E+03   -0.11253E+01   -0.31825E+02 20064   0.945E+01    0.371E+02
DAV:   4    -0.552723000015E+03    0.10813E+03   -0.27670E+02 19136   0.140E+02    0.196E+02
DAV:   5    -0.478023788482E+03    0.74699E+02   -0.22553E+02 18096   0.151E+02    0.114E+02
DAV:   6    -0.446399878540E+03    0.31624E+02   -0.41935E+01 19432   0.463E+01    0.423E+01
DAV:   7    -0.440824458151E+03    0.55754E+01   -0.83438E+00 19304   0.285E+01    0.284E+01
DAV:   8    -0.436580003361E+03    0.42445E+01   -0.26358E+00 19680   0.144E+01    0.197E+01
DAV:   9    -0.434022883619E+03    0.25571E+01   -0.12267E+00 19536   0.916E+00    0.151E+01
DAV:  10    -0.431116590601E+03    0.29063E+01   -0.14937E+00 19888   0.934E+00    0.112E+01
DAV:  11    -0.428740648323E+03    0.23759E+01   -0.14855E+00 18216   0.151E+01    0.878E+00
DAV:  12    -0.428327297153E+03    0.41335E+00   -0.10659E+00 19256   0.677E+00    0.846E+00
DAV:  13    -0.428149530652E+03    0.17777E+00   -0.39864E-01 19840   0.494E+00    0.696E+00
DAV:  14    -0.427053357308E+03    0.10962E+01   -0.66834E-01 15664   0.163E+01    0.526E+00
DAV:  15    -0.427004690225E+03    0.48667E-01   -0.57581E-01 19488   0.321E+00    0.472E+00
DAV:  16    -0.427051150929E+03   -0.46461E-01   -0.59710E-02 16792   0.229E+00    0.440E+00
DAV:  17    -0.427005744311E+03    0.45407E-01   -0.21430E-02 19560   0.163E+00    0.422E+00
DAV:  18    -0.426789613652E+03    0.21613E+00   -0.27326E-01 18096   0.869E+00    0.339E+00
DAV:  19    -0.426787903885E+03    0.17098E-02   -0.16366E-01 19952   0.228E+00    0.248E+00
DAV:  20    -0.426789396655E+03   -0.14928E-02   -0.12758E-02 18600   0.101E+00    0.201E+00
DAV:  21    -0.426786883351E+03    0.25133E-02   -0.69985E-03 19488   0.102E+00    0.178E+00
DAV:  22    -0.426784487170E+03    0.23962E-02   -0.44797E-03 17864   0.987E-01    0.130E+00
DAV:  23    -0.426783715163E+03    0.77201E-03   -0.36214E-03 16568   0.523E-01    0.107E+00
DAV:  24    -0.426784510289E+03   -0.79513E-03   -0.23264E-03 16176   0.429E-01    0.800E-01
DAV:  25    -0.426783699127E+03    0.81116E-03   -0.38546E-03 13520   0.572E-01    0.811E-01
DAV:  26    -0.426783798786E+03   -0.99658E-04   -0.53085E-04  9928   0.175E-01    0.708E-01
DAV:  27    -0.426783707184E+03    0.91602E-04   -0.10836E-03  9760   0.304E-01    0.552E-01
DAV:  28    -0.426783718754E+03   -0.11571E-04   -0.25173E-04  7480   0.122E-01    0.476E-01
DAV:  29    -0.426783575668E+03    0.14309E-03   -0.86223E-05  6464   0.116E-01    0.431E-01
DAV:  30    -0.426783484428E+03    0.91240E-04   -0.14443E-04  6624   0.112E-01    0.395E-01
DAV:  31    -0.426783456652E+03    0.27776E-04   -0.63152E-05  6232   0.739E-02    0.360E-01
DAV:  32    -0.426783431517E+03    0.25136E-04   -0.46888E-05  5824   0.830E-02    0.337E-01
DAV:  33    -0.426783413021E+03    0.18496E-04   -0.44265E-05  6008   0.633E-02    0.312E-01
DAV:  34    -0.426783388980E+03    0.24041E-04   -0.37866E-05  5848   0.694E-02    0.280E-01
DAV:  35    -0.426783318899E+03    0.70081E-04   -0.26450E-05  5824   0.108E-01    0.193E-01
DAV:  36    -0.426783303979E+03    0.14920E-04   -0.10451E-04  6520   0.703E-02    0.156E-01
DAV:  37    -0.426783288939E+03    0.15039E-04   -0.55664E-05  5896   0.872E-02    0.137E-01
DAV:  38    -0.426783283317E+03    0.56219E-05   -0.52622E-05  5824   0.614E-02
   1 F= -.42678328E+03 E0= -.42678328E+03  d E =-.972623E-22
```

Transport needs the bands' slopes within a few kT of each edge, which a uniform mesh smooths over where a valley is narrow. So the levels were found on a 6×6×6 mesh. No band bends sharply enough near an edge to need a finer spacing there. The mesh has 112 distinct k-points. 5 valence and 17 conduction bands come within 1.2 eV of the edges, and BoltzTraP2 fitted each by a Fourier series that reaches 102 Å in real space.

These are the levels in eV that VASP returned at those k-points, beginning with the nearest to either edge. V1 is the highest valence level and C1 the lowest conduction level.

| k | V3 | V2 | V1 | C1 | C2 | C3 |
| --- | --- | --- | --- | --- | --- | --- |
| (0.5, 0.5, 0) | 0.7933 | 1.0496 | 1.5743 | 2.4979 | 2.5716 | 2.6309 |
| (0.5, 0.5, 0.167) | 0.7942 | 1.0501 | 1.5723 | 2.4983 | 2.5612 | 2.6471 |
| (0.333, 0.5, 0) | 0.7950 | 1.0529 | 1.5720 | 2.5310 | 2.5994 | 2.6585 |
| (0.5, 0.5, 0.333) | 0.7959 | 1.0512 | 1.5686 | 2.5002 | 2.5601 | 2.6331 |
| (0.333, 0.5, −0.167) | 0.7945 | 1.0522 | 1.5710 | 2.5359 | 2.5873 | 2.6708 |
| (0.5, 0.5, 0.5) | 0.7968 | 1.0519 | 1.5669 | 2.5015 | 2.5716 | 2.6095 |
| (0.333, 0.5, 0.167) | 0.7962 | 1.0552 | 1.5690 | 2.5244 | 2.5980 | 2.6704 |
| (0.167, 0.5, 0) | 0.7982 | 1.0596 | 1.5678 | 2.6047 | 2.6589 | 2.7131 |
| (0.5, 0.333, 0.333) | 0.7950 | 1.0529 | 1.5543 | 2.5041 | 2.5746 | 2.6536 |
| (0.333, 0.5, −0.333) | 0.7953 | 1.0538 | 1.5671 | 2.5371 | 2.5909 | 2.6522 |
| (0.5, 0.333, −0.167) | 0.7946 | 1.0532 | 1.5671 | 2.5161 | 2.5617 | 2.6368 |
| (0.167, 0.5, −0.167) | 0.7968 | 1.0592 | 1.5666 | 2.6039 | 2.6621 | 2.7219 |
| (0.333, −0.333, 0.167) | 0.7953 | 1.0531 | 1.5666 | 2.5351 | 2.5992 | 2.6713 |
| (0.5, 0.333, 0) | 0.7933 | 1.0520 | 1.5665 | 2.5137 | 2.5734 | 2.6347 |
| (0, 0.5, 0) | 0.7996 | 1.0629 | 1.5658 | 2.6510 | 2.6810 | 2.7419 |
| (0.333, 0.333, −0.167) | 0.7953 | 1.0581 | 1.5657 | 2.5521 | 2.5906 | 2.6605 |
| (0.333, 0.5, 0.333) | 0.7970 | 1.0568 | 1.5653 | 2.5221 | 2.5975 | 2.6752 |
| (0.333, −0.333, 0) | 0.7933 | 1.0505 | 1.5653 | 2.5376 | 2.6077 | 2.6566 |
| (0.333, 0.333, 0) | 0.7960 | 1.0576 | 1.5651 | 2.5520 | 2.5967 | 2.6671 |
| (0.167, −0.333, 0.167) | 0.7969 | 1.0576 | 1.5649 | 2.5973 | 2.6647 | 2.7275 |
| (0.167, 0.5, 0.167) | 0.7985 | 1.0623 | 1.5648 | 2.5949 | 2.6624 | 2.7220 |
| (0.5, 0.333, 0.167) | 0.7935 | 1.0518 | 1.5601 | 2.5072 | 2.5828 | 2.6398 |
| (0.333, 0.5, 0.5) | 0.7965 | 1.0562 | 1.5643 | 2.5295 | 2.6053 | 2.6417 |
| (0.167, 0.333, −0.167) | 0.7967 | 1.0627 | 1.5637 | 2.6092 | 2.6622 | 2.7255 |
| (0.5, 0.333, 0.5) | 0.7962 | 1.0543 | 1.5551 | 2.5082 | 2.5806 | 2.6199 |
| (0, 0.5, 0.167) | 0.7986 | 1.0642 | 1.5636 | 2.6375 | 2.7046 | 2.7467 |
| (0, 0.333, −0.167) | 0.7975 | 1.0623 | 1.5634 | 2.6298 | 2.7105 | 2.7574 |
| (0.167, −0.333, 0) | 0.7961 | 1.0545 | 1.5629 | 2.6094 | 2.6605 | 2.7111 |
| (0.167, 0.333, 0) | 0.7985 | 1.0617 | 1.5627 | 2.6133 | 2.6593 | 2.7259 |
| (0.167, 0.5, −0.333) | 0.7956 | 1.0617 | 1.5621 | 2.6032 | 2.6677 | 2.7145 |
| (0, 0.333, 0) | 0.7985 | 1.0601 | 1.5617 | 2.6453 | 2.6884 | 2.7462 |
| (0.333, −0.333, 0.333) | 0.7963 | 1.0541 | 1.5617 | 2.5388 | 2.6041 | 2.6588 |
| (0.5, 0.333, −0.333) | 0.7960 | 1.0544 | 1.5615 | 2.5139 | 2.5738 | 2.6174 |
| (0.167, 0.5, 0.333) | 0.7973 | 1.0647 | 1.5606 | 2.5864 | 2.6697 | 2.7406 |
| (0.333, −0.333, −0.167) | 0.7924 | 1.0490 | 1.5591 | 2.5371 | 2.6091 | 2.6657 |
| (0.167, 0.5, 0.5) | 0.7958 | 1.0645 | 1.5590 | 2.5937 | 2.6735 | 2.7222 |
| (0, 0.5, 0.333) | 0.7965 | 1.0670 | 1.5589 | 2.6294 | 2.7241 | 2.7589 |
| (0.167, −0.333, 0.333) | 0.7959 | 1.0594 | 1.5585 | 2.5973 | 2.6711 | 2.7436 |
| (0.333, 0.333, −0.333) | 0.7953 | 1.0600 | 1.5582 | 2.5403 | 2.6122 | 2.6408 |
| (0.333, 0.333, 0.167) | 0.7967 | 1.0588 | 1.5568 | 2.5401 | 2.6138 | 2.6646 |
| (0, 0.5, 0.5) | 0.7954 | 1.0685 | 1.5563 | 2.6289 | 2.7201 | 2.7725 |
| (0.333, −0.333, 0.5) | 0.7953 | 1.0526 | 1.5554 | 2.5453 | 2.6060 | 2.6456 |
| (0, 0.333, −0.333) | 0.7952 | 1.0645 | 1.5549 | 2.6289 | 2.7117 | 2.7769 |
| (0.167, −0.333, −0.167) | 0.7943 | 1.0529 | 1.5549 | 2.6077 | 2.6752 | 2.7065 |
| (0.167, 0.333, −0.333) | 0.7949 | 1.0650 | 1.5548 | 2.6003 | 2.6762 | 2.7149 |
| (0.333, −0.333, −0.333) | 0.7934 | 1.0500 | 1.5542 | 2.5412 | 2.5997 | 2.6701 |
| (0.167, 0.333, 0.167) | 0.7985 | 1.0628 | 1.5530 | 2.6089 | 2.6666 | 2.7209 |
| (0, 0.167, 0) | 0.7966 | 1.0538 | 1.5529 | 2.6419 | 2.6923 | 2.7520 |
| (0.167, −0.167, 0) | 0.7947 | 1.0510 | 1.5525 | 2.6255 | 2.6599 | 2.7226 |
| (0.167, −0.167, 0.167) | 0.7958 | 1.0536 | 1.5525 | 2.6140 | 2.6729 | 2.7284 |
| (0.167, 0.167, 0) | 0.7971 | 1.0587 | 1.5523 | 2.6308 | 2.6609 | 2.7275 |
| (0, 0.333, 0.167) | 0.7972 | 1.0599 | 1.5520 | 2.6516 | 2.6889 | 2.7426 |
| (0.333, −0.167, 0.167) | 0.7954 | 1.0550 | 1.5519 | 2.5648 | 2.6180 | 2.6615 |
| (0.333, −0.167, 0) | 0.7931 | 1.0529 | 1.5518 | 2.5666 | 2.6140 | 2.6613 |
| (0.333, 0.167, 0) | 0.7958 | 1.0605 | 1.5515 | 2.5855 | 2.6036 | 2.6637 |
| (0.5, 0.167, 0) | 0.7938 | 1.0575 | 1.5512 | 2.5493 | 2.5799 | 2.6332 |
| (0, 0.167, −0.167) | 0.7954 | 1.0555 | 1.5507 | 2.6353 | 2.6969 | 2.7649 |
| (0.167, −0.333, 0.5) | 0.7942 | 1.0578 | 1.5503 | 2.6082 | 2.6765 | 2.7130 |
| (0.333, 0.333, 0.5) | 0.7960 | 1.0612 | 1.5502 | 2.5286 | 2.6164 | 2.6579 |
| (0.5, 0.167, −0.167) | 0.7947 | 1.0587 | 1.5499 | 2.5449 | 2.5833 | 2.6271 |
| (0.333, 0.333, 0.333) | 0.7967 | 1.0605 | 1.5494 | 2.5283 | 2.6120 | 2.6881 |
| (0.167, 0.167, −0.167) | 0.7946 | 1.0594 | 1.5488 | 2.6216 | 2.6682 | 2.7255 |
| (0.167, −0.333, −0.333) | 0.7934 | 1.0545 | 1.5488 | 2.6089 | 2.6753 | 2.7153 |
| (0.333, 0.167, −0.167) | 0.7943 | 1.0611 | 1.5485 | 2.5702 | 2.6140 | 2.6566 |
| (0.5, 0.167, 0.5) | 0.7950 | 1.0588 | 1.5327 | 2.5236 | 2.5986 | 2.6476 |
| (0, 0, 0) | 0.7958 | 1.0505 | 1.5480 | 2.6443 | 2.6878 | 2.7526 |
| (0.5, 0.167, 0.333) | 0.7940 | 1.0575 | 1.5340 | 2.5240 | 2.6021 | 2.6592 |
| (0.167, 0, 0) | 0.7953 | 1.0531 | 1.5470 | 2.6394 | 2.6613 | 2.7184 |
| (0, 0.333, 0.5) | 0.7939 | 1.0644 | 1.5453 | 2.6315 | 2.7238 | 2.7579 |
| (0.167, 0.333, 0.5) | 0.7948 | 1.0661 | 1.5453 | 2.5897 | 2.6814 | 2.7314 |
| (0.333, 0, 0) | 0.7946 | 1.0582 | 1.5449 | 2.5913 | 2.6202 | 2.6542 |
| (0.167, 0.333, 0.333) | 0.7967 | 1.0650 | 1.5444 | 2.5932 | 2.6787 | 2.7324 |
| (0, 0.333, 0.333) | 0.7950 | 1.0619 | 1.5440 | 2.6377 | 2.7219 | 2.7475 |
| (0.5, 0, 0) | 0.7943 | 1.0606 | 1.5437 | 2.5689 | 2.5890 | 2.6259 |
| (0.5, 0.167, 0.167) | 0.7934 | 1.0569 | 1.5433 | 2.5374 | 2.6072 | 2.6276 |
| (0.333, 0.167, 0.167) | 0.7966 | 1.0609 | 1.5427 | 2.5759 | 2.6270 | 2.6642 |
| (0.333, −0.167, 0.333) | 0.7957 | 1.0558 | 1.5425 | 2.5706 | 2.6243 | 2.6479 |
| (0.333, −0.167, −0.167) | 0.7912 | 1.0514 | 1.5424 | 2.5588 | 2.6356 | 2.6526 |
| (0.167, 0.167, 0.167) | 0.7973 | 1.0594 | 1.5414 | 2.6385 | 2.6630 | 2.7229 |
| (0.167, 0, 0.167) | 0.7962 | 1.0548 | 1.5408 | 2.6405 | 2.6699 | 2.7202 |
| (0.167, −0.167, −0.167) | 0.7922 | 1.0497 | 1.5408 | 2.6216 | 2.6809 | 2.7074 |
| (0.5, 0.167, −0.333) | 0.7952 | 1.0595 | 1.5406 | 2.5346 | 2.6050 | 2.6148 |
| (0, 0.167, 0.167) | 0.7952 | 1.0537 | 1.5403 | 2.6655 | 2.6751 | 2.7495 |
| (0.167, −0.167, 0.333) | 0.7945 | 1.0549 | 1.5403 | 2.6216 | 2.6806 | 2.7206 |
| (0.333, 0, 0.167) | 0.7961 | 1.0593 | 1.5402 | 2.5954 | 2.6270 | 2.6542 |
| (0.5, 0, 0.5) | 0.7943 | 1.0610 | 1.5220 | 2.5324 | 2.6066 | 2.6753 |
| (0, 0, 0.167) | 0.7944 | 1.0513 | 1.5393 | 2.6545 | 2.6803 | 2.7617 |
| (0.5, 0, 0.167) | 0.7942 | 1.0607 | 1.5383 | 2.5609 | 2.6003 | 2.6259 |
| (0.167, 0, −0.167) | 0.7925 | 1.0527 | 1.5375 | 2.6316 | 2.6710 | 2.7242 |
| (0.333, 0, −0.167) | 0.7923 | 1.0576 | 1.5371 | 2.5776 | 2.6293 | 2.6588 |
| (0.333, 0.167, −0.333) | 0.7935 | 1.0621 | 1.5368 | 2.5511 | 2.6385 | 2.6511 |
| (0, 0.167, −0.333) | 0.7928 | 1.0571 | 1.5362 | 2.6391 | 2.7036 | 2.7687 |
| (0.167, 0.167, −0.333) | 0.7923 | 1.0607 | 1.5346 | 2.6060 | 2.6922 | 2.7196 |
| (0.333, −0.167, 0.5) | 0.7938 | 1.0543 | 1.5332 | 2.5633 | 2.6223 | 2.6627 |
| (0.333, −0.167, −0.333) | 0.7915 | 1.0521 | 1.5332 | 2.5537 | 2.6263 | 2.6811 |
| (0.333, 0.167, 0.333) | 0.7959 | 1.0618 | 1.5310 | 2.5544 | 2.6390 | 2.6785 |
| (0.5, 0, 0.333) | 0.7943 | 1.0609 | 1.5275 | 2.5413 | 2.6145 | 2.6397 |
| (0.167, −0.167, −0.333) | 0.7908 | 1.0508 | 1.5291 | 2.6162 | 2.6949 | 2.7154 |
| (0.167, −0.167, 0.5) | 0.7920 | 1.0535 | 1.5288 | 2.6238 | 2.6914 | 2.7093 |
| (0.333, 0.167, 0.5) | 0.7943 | 1.0624 | 1.5282 | 2.5437 | 2.6336 | 2.6847 |
| (0.333, 0, 0.333) | 0.7955 | 1.0598 | 1.5277 | 2.5822 | 2.6418 | 2.6589 |
| (0.167, 0.167, 0.333) | 0.7950 | 1.0607 | 1.5272 | 2.6186 | 2.6909 | 2.7221 |
| (0, 0.167, 0.333) | 0.7925 | 1.0552 | 1.5260 | 2.6516 | 2.7093 | 2.7447 |
| (0.167, 0, 0.333) | 0.7941 | 1.0560 | 1.5251 | 2.6421 | 2.6850 | 2.7130 |
| (0.333, 0, −0.333) | 0.7917 | 1.0580 | 1.5249 | 2.5603 | 2.6424 | 2.6751 |
| (0, 0.167, 0.5) | 0.7913 | 1.0569 | 1.5241 | 2.6422 | 2.7303 | 2.7422 |
| (0.167, 0.167, 0.5) | 0.7925 | 1.0613 | 1.5240 | 2.6028 | 2.6986 | 2.7336 |
| (0, 0, 0.333) | 0.7916 | 1.0528 | 1.5222 | 2.6544 | 2.7027 | 2.7501 |
| (0.167, 0, −0.333) | 0.7904 | 1.0538 | 1.5222 | 2.6162 | 2.7098 | 2.7143 |
| (0.333, 0, 0.5) | 0.7933 | 1.0591 | 1.5201 | 2.5623 | 2.6387 | 2.6930 |
| (0.167, 0, 0.5) | 0.7912 | 1.0554 | 1.5160 | 2.6224 | 2.7072 | 2.7258 |
| (0, 0, 0.5) | 0.7902 | 1.0536 | 1.5139 | 2.6516 | 2.7234 | 2.7473 |

BoltzTraP2 returned 1.5743 eV for the valence band's top and 2.4975 eV for the conduction band's bottom. Their difference is a gap of 0.923 eV, against 0.967 eV in the run that relaxed the cell, which had rVV10 and other settings. A semilocal gap is too narrow, and a hybrid functional widens it by mixing in exact exchange. In separate runs in our DFT code, the dielectric-dependent hybrid of r²SCAN made this state's gap 1.351 eV wider than r²SCAN did, so for transport the two sides were moved that much further apart. That matters only for carriers that heat excites across it, and leaves the masses as they are.

A series can swing between its points, so 32 further k-points beside the edges were calculated and kept out of the fit:

| k | V1 calculated | V1 fitted | C1 calculated | C1 fitted |
| --- | --- | --- | --- | --- |
| (0.338, 0.488, −0.007) | 1.5721 | 1.5721 | 2.5301 | 2.5301 |
| (0.307, 0.491, 0.019) | 1.5711 | 1.5711 | 2.5410 | 2.5409 |
| (0.317, −0.468, −0.047) | 1.5712 | 1.5712 | 2.5374 | 2.5375 |
| (0.265, −0.441, 0.038) | 1.5696 | 1.5696 | 2.5568 | 2.5574 |
| (0.338, 0.488, 0.159) | 1.5688 | 1.5689 | 2.5233 | 2.5233 |
| (0.307, 0.491, 0.185) | 1.5674 | 1.5674 | 2.5330 | 2.5332 |
| (0.317, −0.468, 0.12) | 1.5703 | 1.5703 | 2.5318 | 2.5319 |
| (0.265, −0.441, 0.205) | 1.5679 | 1.5679 | 2.5493 | 2.5500 |
| (0.338, 0.488, −0.174) | 1.5713 | 1.5712 | 2.5350 | 2.5350 |
| (0.307, 0.491, −0.148) | 1.5709 | 1.5709 | 2.5461 | 2.5460 |
| (0.317, −0.468, −0.214) | 1.5685 | 1.5685 | 2.5418 | 2.5418 |
| (0.265, −0.441, −0.129) | 1.5676 | 1.5675 | 2.5608 | 2.5607 |
| (−0.495, 0.322, 0.326) | 1.5531 | 1.5530 | 2.5053 | 2.5053 |
| (0.474, 0.325, 0.352) | 1.5524 | 1.5524 | 2.5045 | 2.5045 |
| (0.484, 0.365, 0.286) | 1.5589 | 1.5589 | 2.5013 | 2.5013 |
| (0.432, 0.392, 0.371) | 1.5592 | 1.5592 | 2.5027 | 2.5027 |
| (−0.495, 0.488, −0.007) | 1.5743 | 1.5743 | 2.4980 | 2.4980 |
| (0.474, 0.491, 0.019) | 1.5741 | 1.5741 | 2.4987 | 2.4987 |
| (0.484, −0.468, −0.047) | 1.5735 | 1.5735 | 2.4985 | 2.4985 |
| (0.432, −0.441, 0.038) | 1.5730 | 1.5730 | 2.5042 | 2.5039 |
| (−0.495, 0.488, 0.159) | 1.5722 | 1.5721 | 2.4982 | 2.4982 |
| (0.474, 0.491, 0.185) | 1.5714 | 1.5713 | 2.4979 | 2.4978 |
| (0.484, −0.468, 0.12) | 1.5734 | 1.5734 | 2.4991 | 2.4990 |
| (0.432, −0.441, 0.205) | 1.5713 | 1.5712 | 2.5038 | 2.5036 |
| (−0.495, 0.488, 0.326) | 1.5684 | 1.5684 | 2.5000 | 2.5000 |
| (0.474, 0.491, 0.352) | 1.5678 | 1.5677 | 2.4996 | 2.4996 |
| (0.484, −0.468, 0.286) | 1.5701 | 1.5700 | 2.5006 | 2.5006 |
| (0.432, −0.441, 0.371) | 1.5675 | 1.5674 | 2.5063 | 2.5063 |
| (−0.495, 0.488, 0.493) | 1.5668 | 1.5668 | 2.5016 | 2.5016 |
| (0.474, 0.491, −0.481) | 1.5668 | 1.5668 | 2.5024 | 2.5024 |
| (0.484, −0.468, 0.453) | 1.5669 | 1.5669 | 2.5022 | 2.5022 |
| (0.432, −0.441, −0.462) | 1.5652 | 1.5651 | 2.5092 | 2.5091 |

Over all the bands, weighted by how near each level is to its edge, the root mean square miss is 0.4 meV. The series doesn't overshoot the calculated edges.

### Valleys and band edges

A valley is a minimum of a band's distance from the gap. Minima with a barrier of under 15 meV between them count as one valley, which is placed at a point of symmetry if it holds one, and its depth is that of its lowest point. These lie within 0.3 eV of their edge. Copies are those that symmetry makes, less any that are joined in that way, and more copies or bands hold more carriers at the same energy.

| Carriers | k | Depth (eV) | Copies | Bands |
| --- | --- | --- | --- | --- |
| holes | (0.5, 0.5, 0) | 0.000 | 1 | 1 |
| electrons | (0.5, 0.5, 0) | 0.000 | 1 | 1 |
| electrons | (0.479, 0.458, −0.229) | 0.059 | 2 | 1 |
| electrons | (0.5, 0.5, 0.5) | 0.112 | 1 | 1 |
| electrons | (0.5, 0.5, 0) | 0.167 | 1 | 1 |
| electrons | (0.5, 0, 0.5) | 0.249 | 1 | 1 |
| electrons | (0.5, 0, 0) | 0.271 | 1 | 1 |

The highest valence band is 0.06 eV wide among the calculated points, and the lowest conduction band 0.17 eV.

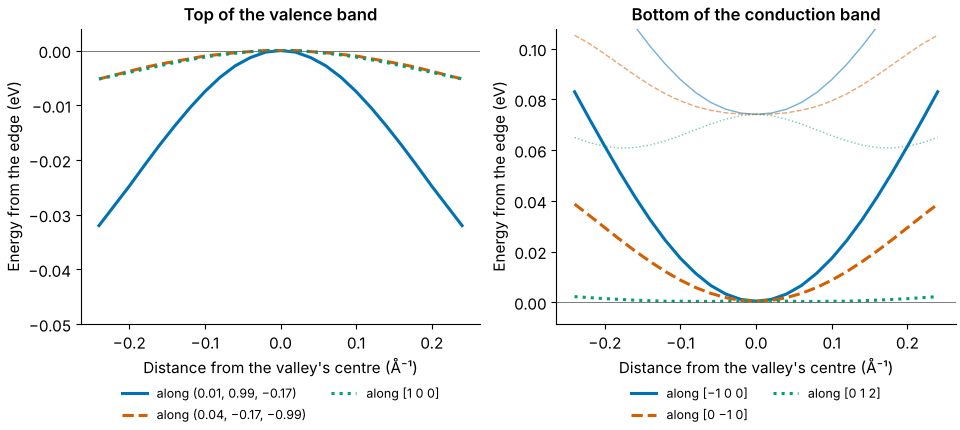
The interpolated bands of NaLi6Cr8CuO28 (S64) near each edge, in r²SCAN, along the three principal axes of that side's conductivity. Thick lines are the band at the edge, and thin ones any of the next three that come into view. The two panels have their own scales.

The band at the holes' edge, in eV from that edge, through k = (0.5, 0.5, 0):

| Distance (Å⁻¹) | Along (0.01, 0.99, −0.17) | Along (0.04, −0.17, −0.99) | Along [1 0 0] |
| --- | --- | --- | --- |
| −0.24 | −0.0320 | −0.0052 | −0.0052 |
| −0.22 | −0.0284 | −0.0045 | −0.0046 |
| −0.20 | −0.0248 | −0.0038 | −0.0040 |
| −0.18 | −0.0210 | −0.0031 | −0.0034 |
| −0.16 | −0.0173 | −0.0025 | −0.0028 |
| −0.14 | −0.0138 | −0.0020 | −0.0022 |
| −0.12 | −0.0105 | −0.0015 | −0.0017 |
| −0.10 | −0.0075 | −0.0010 | −0.0012 |
| −0.08 | −0.0049 | −0.0007 | −0.0008 |
| −0.06 | −0.0028 | −0.0004 | −0.0005 |
| −0.04 | −0.0013 | −0.0002 | −0.0002 |
| −0.02 | −0.0003 | 0.0000 | 0.0000 |
| 0.00 | 0.0000 | 0.0000 | 0.0000 |
| 0.02 | −0.0003 | 0.0000 | 0.0000 |
| 0.04 | −0.0013 | −0.0002 | −0.0002 |
| 0.06 | −0.0028 | −0.0004 | −0.0005 |
| 0.08 | −0.0049 | −0.0007 | −0.0008 |
| 0.10 | −0.0075 | −0.0010 | −0.0012 |
| 0.12 | −0.0105 | −0.0015 | −0.0017 |
| 0.14 | −0.0138 | −0.0020 | −0.0022 |
| 0.16 | −0.0173 | −0.0025 | −0.0028 |
| 0.18 | −0.0210 | −0.0031 | −0.0034 |
| 0.20 | −0.0248 | −0.0038 | −0.0040 |
| 0.22 | −0.0284 | −0.0045 | −0.0046 |
| 0.24 | −0.0320 | −0.0052 | −0.0052 |

Its rise is its mean move away from the gap at ±0.04 Å⁻¹, and a parabola has m/mₑ = 3.81 eV Å² × k² over that rise. These masses are the fitted series' at this one point, and the next section's average over all the warm carriers.

| Along | Rise (meV) | Mass (mₑ) |
| --- | --- | --- |
| (0.01, 0.99, −0.17) | 1.30 | 4.7 |
| (0.04, −0.17, −0.99) | 0.20 | flat |
| [1 0 0] | 0.20 | flat |

The band at the electrons' edge, in eV from that edge, through k = (0.5, 0.5, 0):

| Distance (Å⁻¹) | Along [−1 0 0] | Along [0 −1 0] | Along [0 1 2] |
| --- | --- | --- | --- |
| −0.24 | 0.0830 | 0.0387 | 0.0022 |
| −0.22 | 0.0721 | 0.0341 | 0.0018 |
| −0.20 | 0.0615 | 0.0294 | 0.0014 |
| −0.18 | 0.0512 | 0.0247 | 0.0011 |
| −0.16 | 0.0415 | 0.0202 | 0.0008 |
| −0.14 | 0.0325 | 0.0160 | 0.0006 |
| −0.12 | 0.0244 | 0.0121 | 0.0004 |
| −0.10 | 0.0173 | 0.0087 | 0.0004 |
| −0.08 | 0.0114 | 0.0058 | 0.0003 |
| −0.06 | 0.0066 | 0.0035 | 0.0003 |
| −0.04 | 0.0032 | 0.0018 | 0.0004 |
| −0.02 | 0.0011 | 0.0007 | 0.0004 |
| 0.00 | 0.0004 | 0.0004 | 0.0004 |
| 0.02 | 0.0011 | 0.0007 | 0.0004 |
| 0.04 | 0.0032 | 0.0018 | 0.0004 |
| 0.06 | 0.0066 | 0.0035 | 0.0003 |
| 0.08 | 0.0114 | 0.0058 | 0.0003 |
| 0.10 | 0.0173 | 0.0087 | 0.0004 |
| 0.12 | 0.0244 | 0.0121 | 0.0004 |
| 0.14 | 0.0325 | 0.0160 | 0.0006 |
| 0.16 | 0.0415 | 0.0202 | 0.0008 |
| 0.18 | 0.0512 | 0.0247 | 0.0011 |
| 0.20 | 0.0615 | 0.0294 | 0.0014 |
| 0.22 | 0.0721 | 0.0341 | 0.0018 |
| 0.24 | 0.0830 | 0.0387 | 0.0022 |

Its rises and masses are found in the same way.

| Along | Rise (meV) | Mass (mₑ) |
| --- | --- | --- |
| [−1 0 0] | 2.80 | 2.2 |
| [0 −1 0] | 1.40 | 4.4 |
| [0 1 2] | 0.00 | flat |

### Effective masses

The mass that counts for conduction averages over every valley and band that the carriers occupy. With one time τ between collisions, σ = ne²τ/m, so the calculated σ/τ and n give the tensor 1/m without any knowledge of τ.

For holes at 300 K, BoltzTraP2 returned these densities and conductivities, with σ/τ in 10¹⁶ S/(m s):

| Fermi level into the band (eV) | Holes per cm³ | xx | xy | xz | yy | yz | zz |
| --- | --- | --- | --- | --- | --- | --- | --- |
| −0.300 | 1.39×10¹⁶ | 0.0001 | 0.0000 | 0.0000 | 0.0020 | −0.0002 | 0.0007 |
| −0.280 | 3.02×10¹⁶ | 0.0002 | 0.0000 | −0.0001 | 0.0043 | −0.0005 | 0.0016 |
| −0.260 | 6.54×10¹⁶ | 0.0004 | 0.0001 | −0.0001 | 0.0094 | −0.0010 | 0.0035 |
| −0.240 | 1.42×10¹⁷ | 0.0008 | 0.0002 | −0.0003 | 0.0203 | −0.0022 | 0.0076 |
| −0.220 | 3.07×10¹⁷ | 0.0018 | 0.0004 | −0.0006 | 0.0441 | −0.0048 | 0.0164 |
| −0.200 | 6.66×10¹⁷ | 0.0039 | 0.0009 | −0.0013 | 0.0955 | −0.0103 | 0.0355 |
| −0.180 | 1.44×10¹⁸ | 0.0085 | 0.0020 | −0.0028 | 0.2070 | −0.0224 | 0.0769 |
| −0.160 | 3.13×10¹⁸ | 0.0183 | 0.0044 | −0.0060 | 0.4482 | −0.0484 | 0.1666 |
| −0.140 | 6.77×10¹⁸ | 0.0396 | 0.0095 | −0.0130 | 0.9694 | −0.1047 | 0.3604 |
| −0.120 | 1.46×10¹⁹ | 0.0854 | 0.0205 | −0.0281 | 2.0912 | −0.2258 | 0.7781 |
| −0.100 | 3.15×10¹⁹ | 0.1829 | 0.0437 | −0.0604 | 4.4864 | −0.4835 | 1.6721 |
| −0.080 | 6.75×10¹⁹ | 0.3863 | 0.0917 | −0.1288 | 9.5117 | −1.0216 | 3.5577 |

Between those rows, the 1.0×10¹⁷ holes per cm³ of a net doping of 10¹⁷ have this σ/τ, in the same unit:

```
    0.000587     0.000141    -0.000192
    0.000141     0.014345    -0.001551
   -0.000192    -0.001551     0.005330
```

Dividing by ne²/mₑ = 0.2818, also in that unit, gives 1/m in 1/mₑ:

```
    0.00208     0.00050    -0.00068
    0.00050     0.05091    -0.00550
   -0.00068    -0.00550     0.01891
```

Its principal masses are 19 along (0.01, 0.99, −0.17), over 30 along (−0.04, 0.17, 0.99) and over 30 along [1 0 0]. The conductivity mass of grains side by side is their harmonic mean, 41.7 mₑ, which says only that the band is flat and its carriers are localised. The Fermi level lies 0.249 eV from the edge, inside the gap, where one parabolic band of free electrons would hold 1.64×10¹⁵ per cm³. The density-of-states mass is therefore (1.00×10¹⁷/1.64×10¹⁵)^(2/3) = 15.5 mₑ.

With four different tenths of the k-points left out of the fit, though never the two at the edges, the conductivity mass is 41.78, 41.77, 41.75 and 41.77. Its largest change, 0.056 mₑ, is taken as the error from the sampling.

For electrons at 300 K, BoltzTraP2 returned these densities and conductivities, with σ/τ in 10¹⁶ S/(m s):

| Fermi level into the band (eV) | Electrons per cm³ | xx | xy | xz | yy | yz | zz |
| --- | --- | --- | --- | --- | --- | --- | --- |
| −0.274 | 1.29×10¹⁶ | 0.0120 | 0.0001 | 0.0003 | 0.0031 | 0.0001 | 0.0009 |
| −0.254 | 2.80×10¹⁶ | 0.0259 | 0.0002 | 0.0006 | 0.0067 | 0.0003 | 0.0020 |
| −0.234 | 6.06×10¹⁶ | 0.0562 | 0.0005 | 0.0013 | 0.0146 | 0.0005 | 0.0043 |
| −0.214 | 1.31×10¹⁷ | 0.1217 | 0.0012 | 0.0027 | 0.0316 | 0.0012 | 0.0094 |
| −0.194 | 2.85×10¹⁷ | 0.2639 | 0.0025 | 0.0059 | 0.0686 | 0.0025 | 0.0203 |
| −0.174 | 6.17×10¹⁷ | 0.5718 | 0.0055 | 0.0128 | 0.1486 | 0.0055 | 0.0440 |
| −0.154 | 1.34×10¹⁸ | 1.2387 | 0.0119 | 0.0277 | 0.3218 | 0.0120 | 0.0954 |
| −0.134 | 2.89×10¹⁸ | 2.6811 | 0.0257 | 0.0599 | 0.6962 | 0.0259 | 0.2066 |
| −0.114 | 6.26×10¹⁸ | 5.7939 | 0.0555 | 0.1294 | 1.5029 | 0.0558 | 0.4467 |
| −0.094 | 1.35×10¹⁹ | 12.4765 | 0.1189 | 0.2783 | 3.2291 | 0.1196 | 0.9634 |
| −0.074 | 2.89×10¹⁹ | 26.6673 | 0.2517 | 0.5929 | 6.8685 | 0.2533 | 2.0659 |
| −0.054 | 6.11×10¹⁹ | 56.1320 | 0.5195 | 1.2400 | 14.3114 | 0.5230 | 4.3777 |

Between those rows, the 1.0×10¹⁷ electrons per cm³ of a net doping of 10¹⁷ have this σ/τ, in the same unit:

```
    0.092670     0.000891     0.002073
    0.000891     0.024085     0.000895
    0.002073     0.000895     0.007136
```

Dividing by ne²/mₑ = 0.2818, also in that unit, gives 1/m in 1/mₑ:

```
    0.32886     0.00316     0.00736
    0.00316     0.08547     0.00318
    0.00736     0.00318     0.02532
```

Its principal masses are 3.0 along [1 0 0], 12 along [0 1 0] and over 30 along [0 1 2]. The conductivity mass of grains side by side is their harmonic mean, 6.82 mₑ. The Fermi level lies 0.221 eV from the edge, inside the gap, where one parabolic band of free electrons would hold 4.81×10¹⁵ per cm³. The density-of-states mass is therefore (1.00×10¹⁷/4.81×10¹⁵)^(2/3) = 7.57 mₑ.

With four different tenths of the k-points left out of the fit, though never the two at the edges, the conductivity mass is 6.819, 6.822, 6.815 and 6.843. Its largest change, 0.020 mₑ, is taken as the error from the sampling. BoltzTraP2's four fits and sums, for both carriers, took 20 s on 4 CPUs (AMD EPYC).

Hotter carriers reach further from the edge, where a band is no longer a parabola and other valleys begin:

| Carriers | T (K) | Lightest | Middle | Heaviest | Conductivity mass | Density-of-states mass |
| --- | --- | --- | --- | --- | --- | --- |
| holes | 300 | 19.3 | over 30 | over 30 | over 30 | 15.5 |
| holes | 600 | over 30 | over 30 | over 30 | over 30 | 10.0 |
| holes | 900 | over 30 | over 30 | over 30 | over 30 | 7.36 |
| electrons | 300 | 3.04 | 11.7 | over 30 | 6.82 | 7.57 |
| electrons | 600 | 4.54 | 25.1 | over 30 | 10.6 | 7.48 |
| electrons | 900 | 6.56 | over 30 | over 30 | 15.3 | 7.51 |

### Polarons

A carrier in a polar crystal polarises the ions round it, and drags that cloud along. The coupling comes from the gap between the electronic permittivity ε∞ and the static one ε₀, which were calculated with the infrared response:

```
    4.388     0.275    -0.049
    0.275     4.082     0.090
   -0.049     0.090     4.211
```

```
    7.793     0.335     0.153
    0.335     6.879     0.191
    0.153     0.191     8.697
```

For long waves along x, y and z the longitudinal modes are the zeros of ε(ω), and each contributes a part of 1/ε∞ − 1/ε₀, here divided by three for the mean over the directions. The strongest are:

| Wave along | Energy (meV) | Frequency (THz) | Part of 1/ε∞ − 1/ε₀ |
| --- | --- | --- | --- |
| x | 113.3 | 27.39 | 0.0078 |
| z | 55.4 | 13.41 | 0.0075 |
| z | 128.8 | 31.13 | 0.0075 |
| y | 57.5 | 13.91 | 0.0070 |
| y | 130.6 | 31.58 | 0.0057 |
| x | 121.3 | 29.33 | 0.0027 |
| x | 126.3 | 30.53 | 0.0027 |
| y | 40.1 | 9.69 | 0.0026 |
| x | 114.8 | 27.77 | 0.0022 |
| z | 46.3 | 11.20 | 0.0020 |
| z | 52.7 | 12.73 | 0.0018 |
| z | 55.6 | 13.44 | 0.0018 |
| z | 35.5 | 8.58 | 0.0015 |
| y | 129.4 | 31.28 | 0.0014 |
| x | 118.1 | 28.57 | 0.0011 |
| x | 52.0 | 12.58 | 0.0011 |
| x | 111.2 | 26.88 | 0.0010 |
| y | 52.0 | 12.59 | 0.0009 |
| y | 128.0 | 30.95 | 0.0009 |
| z | 129.7 | 31.36 | 0.0009 |
| x | 52.5 | 12.70 | 0.0009 |
| y | 50.9 | 12.30 | 0.0009 |
| y | 130.1 | 31.46 | 0.0009 |
| z | 50.7 | 12.26 | 0.0008 |
| y | 49.5 | 11.97 | 0.0008 |
| z | 50.4 | 12.18 | 0.0008 |
| z | 5.4 | 1.30 | 0.0008 |
| z | 49.0 | 11.84 | 0.0008 |
| y | 40.3 | 9.75 | 0.0008 |
| y | 49.0 | 11.85 | 0.0008 |

All of them add up to 0.1072. They are replaced by the one phonon that a slow carrier would absorb as often, which is 51.0 meV at 300 K.

The holes have a mass over 30, so they are localised already, and the models of a polaron and a hydrogen-like dopant don't apply to them.

For electrons, with their conductivity mass at 300 K, Fröhlich's coupling is α = (1/ε∞ − 1/ε₀) √(m Ry/ħω) = 0.1072 × √(6.82 × 13.606/0.0510) = 4.58. Feynman's model ties the carrier by a spring to a second particle that stands for the cloud, and chooses its two frequencies v and w, in units of ω, to make the energy least. At 0 K they are 3.86 and 2.24, which binds the polaron by 251 meV. At 300 K the free energy is least for 6.03 and 2.75. The length √(ħ/mω) is 4.7 Å, so the radius is 4.7 × √(3v/(2(v² − w²))) = 2.6 Å. That is under 5 Å, no more than a few bonds, so the continuum fails: its binding isn't to be believed, and its mass and mobility aren't given. Such a carrier is likely to trap itself on one site and move by hopping.

| Carriers | T (K) | Phonon (meV) | α | v | w | Radius (Å) |
| --- | --- | --- | --- | --- | --- | --- |
| electrons | 300 | 51.0 | 4.58 | 6.03 | 2.75 | 2.6 |
| electrons | 600 | 56.2 | 4.36 | 8.66 | 4.93 | 2.3 |
| electrons | 900 | 57.3 | 4.32 | 11.65 | 7.41 | 2.1 |

The model takes one round, parabolic band, with its mass at 300 K in every row, and one phonon, and leaves out the short-range pull of the lattice, which can trap a carrier even where the radius is large.

### The undoped crystal, and its dopants

A band holds carriers as N = 2(m kT/2πħ²)^(3/2) levels at its edge would, with m the density-of-states mass above. Heat then excites nᵢ = √(N_c N_v) exp(−E_g/2kT) of each kind. The gap is 0.923 + 1.351 = 2.274 eV, with the correction from the dielectric-dependent hybrid of r²SCAN, and is kept at its value for atoms at rest. Hybrids differ in how much exact exchange they mix in, and so in the gap. In the calculation of this polymorph's optics, HSE06 widens it by 1.659 − 0.933 = 0.726 eV. That would multiply nᵢ at 300 K by exp((1.351 − 0.726) eV/2kT), which is about 1.8×10⁵, and shows how uncertain nᵢ is.

| T (K) | N_c (per cm³) | N_v (per cm³) | E_g/2kT | nᵢ (per cm³) | Fermi level above the valence top (eV) |
| --- | --- | --- | --- | --- | --- |
| 300 | 5.22×10²⁰ | 1.53×10²¹ | 43.99 | 70.4 | 1.151 |
| 600 | 1.45×10²¹ | 2.25×10²¹ | 21.99 | 5.08×10¹¹ | 1.148 |
| 900 | 2.68×10²¹ | 2.60×10²¹ | 14.66 | 1.13×10¹⁵ | 1.136 |

A singly charged donor that kept the band's shape would hold one of its electrons as a hydrogen atom does. With the mean static permittivity of 7.790, it is bound by 13.606 eV × 6.82/7.790² = 1530 meV, at a radius of 0.529 Å × 7.790/6.82 = 0.60 Å. That is under 5 Å, too small for this picture, so the real level depends on the dopant and is likely to be deep.

### Limits

A mass's error bar is its largest change when a tenth of the k-points is left out of the fit. That covers the sampling alone, and not the functional or the model. No Boltzmann mobility is given for holes. The holes' conductivity mass is over 3 electron masses, so they would go only about an atomic spacing between collisions, and band transport doesn't describe them. No Boltzmann mobility is given for electrons. The electrons' conductivity mass is over 3 electron masses, so they would go only about an atomic spacing between collisions, and band transport doesn't describe them. Whether the crystal can be doped is a question for its defects.

## The gap against temperature of NaLi6Cr8CuO28 in polymorph S64

Structure: S64 (P1), 44 atoms

Atoms move even at 0 K, and that moves the band edges. The shift is found here by freezing the motion. In a supercell every phonon is given its root mean square amplitude at a temperature, with a random sign, and DFT gives the levels of that one arrangement. Each pattern of signs is calculated forward and reversed, which cancels every term that is odd in the displacements, and several patterns show how much is left of the cross terms between modes. The same signs serve at every temperature. Freezing the atoms is sound between levels that lie far more than a phonon's energy apart, and is rough for closer ones.

The levels are from VASP with r²SCAN+rVV10 at a cutoff of 500 eV. The density is summed at the one wave vector (¼, ¼, ¼) of the supercell, which can split degenerate levels a little, and the wave vectors of the band edges are added with no weight. The weighted point alone sets the Fermi level, so the occupations that VASP prints at the others mean nothing, and the edges are found by counting bands. Only differences from the same supercell at rest are used. A single edge's shift is measured from the cell's mean electrostatic potential, and only the gap's is free of that reference.

### The supercells and their phonons

A displaced supercell samples only the phonons whose waves fit it, so it should be wide in every direction. Among the multiples of the cell of its size, the roundest was taken, and a smaller one to show how much the size matters.

| Supercell | Atoms | Rows, in the cell's vectors | Lengths (Å) | Volume (Å³) |
| --- | --- | --- | --- | --- |
| Main | 132 | 1 −1 0; 1 1 1; −1 0 1 | 11.12, 12.38, 12.62 | 1690 |
| Small | 44 | 1 0 0; 0 1 0; 0 0 1 | 7.36, 8.28, 10.10 | 563 |

The phonons come from PET-MAD, a potential learned from r²SCAN, which is the one meant here unless another is named, by displacements of 0.02 Å at DFT's lattice. Its atoms were first relaxed, and moved by at most 0.095 Å. The modes are then laid on DFT's own positions. The main supercell has 393 modes besides the translations, all real. Their frequencies in THz are:

```
0.89 0.89 1.15 1.23 1.23 1.36 1.36 1.37 1.51 1.51 1.52 1.64 1.64 1.66 1.70 1.71
1.71 1.77 1.86 1.86 1.89 2.01 2.01 2.04 2.08 2.13 2.13 2.23 2.23 2.31 2.31 2.38
2.39 2.39 2.43 2.43 2.49 2.52 2.52 2.64 2.64 2.72 2.80 2.80 2.94 2.94 2.94 2.98
2.98 3.07 3.13 3.13 3.25 3.27 3.27 3.35 3.43 3.43 3.43 3.52 3.54 3.54 3.57 3.59
3.59 3.71 3.71 3.78 3.85 3.85 3.89 3.91 3.91 3.94 4.04 4.06 4.13 4.13 4.21 4.21
4.24 4.27 4.32 4.37 4.37 4.41 4.41 4.51 4.55 4.55 4.66 4.70 4.70 4.72 4.82 4.87
4.87 5.04 5.04 5.23 5.23 5.29 5.32 5.32 5.34 5.40 5.57 5.57 5.80 5.80 5.89 6.34
6.43 6.43 6.51 6.51 6.54 6.57 6.62 6.62 6.70 6.76 6.76 6.81 6.81 6.92 6.94 6.94
7.02 7.04 7.04 7.09 7.09 7.10 7.14 7.14 7.22 7.34 7.34 7.38 7.46 7.49 7.49 7.60
7.60 7.62 7.74 7.91 7.91 7.93 8.01 8.01 8.12 8.17 8.17 8.19 8.29 8.32 8.32 8.44
8.50 8.50 8.59 8.73 8.73 8.82 8.82 8.82 9.04 9.04 9.05 9.27 9.27 9.28 9.39 9.39
9.45 9.56 9.58 9.58 9.67 9.67 9.67 9.84 9.84 9.84 9.88 9.95 9.95 9.99 10.02 10.02
10.03 10.07 10.14 10.14 10.23 10.24 10.24 10.29 10.37 10.37 10.40 10.40 10.46 10.50 10.50 10.56
10.56 10.57 10.65 10.65 10.66 10.69 10.69 10.72 10.77 10.77 10.83 10.83 10.83 10.91 10.96 10.96
10.99 11.03 11.03 11.10 11.12 11.15 11.15 11.18 11.18 11.23 11.27 11.27 11.30 11.31 11.31 11.34
11.37 11.39 11.39 11.46 11.46 11.47 11.51 11.54 11.54 11.61 11.61 11.62 11.69 11.71 11.71 11.72
11.77 11.77 11.83 11.84 11.84 11.89 11.93 11.95 11.95 12.03 12.03 12.09 12.15 12.15 12.21 12.33
12.33 12.37 12.40 12.40 12.40 12.47 12.47 12.58 12.61 12.61 12.69 12.79 12.79 12.91 12.96 12.96
12.97 13.00 13.00 13.11 13.16 13.16 13.38 13.38 13.40 15.46 15.46 15.65 15.84 15.84 16.02 16.56
16.56 16.62 16.93 16.93 17.05 22.91 23.48 23.48 23.94 24.17 24.53 24.53 24.74 24.74 24.80 25.19
25.19 25.68 25.68 25.73 25.86 26.14 26.14 26.77 26.77 26.77 27.19 27.20 27.20 27.39 27.40 27.40
27.69 27.80 27.80 27.94 27.96 27.96 28.13 28.17 28.17 28.26 28.31 28.31 28.38 28.42 28.42 28.50
28.50 28.57 28.62 28.62 28.63 28.79 28.80 28.89 28.89 28.96 28.96 29.20 29.21 29.21 29.28 29.32
29.32 29.43 29.52 29.52 29.62 29.62 29.67 29.76 29.80 29.98 29.98 30.04 30.06 30.06 30.25 30.25
30.52 30.52 30.58 30.63 30.63 30.81 30.93 31.03 31.03
```

A mode of angular frequency ω has the mean square amplitude σ² = (ħ/2ω) coth(ħω/2kT), in coordinates weighted by the square root of the mass. Summed over the modes, that gives each element's root mean square displacement along one axis, in pm:

| T (K) | Li | O | Na | Cr | Cu |
| --- | --- | --- | --- | --- | --- |
| 0 | 8.9 | 7.1 | 6.9 | 4.3 | 4.6 |
| 75 | 9.3 | 8.6 | 8.5 | 5.5 | 5.7 |
| 150 | 10.3 | 10.9 | 10.8 | 7.1 | 7.4 |
| 300 | 12.8 | 14.8 | 14.8 | 9.8 | 10.2 |
| 600 | 17.3 | 20.7 | 20.7 | 13.7 | 14.3 |

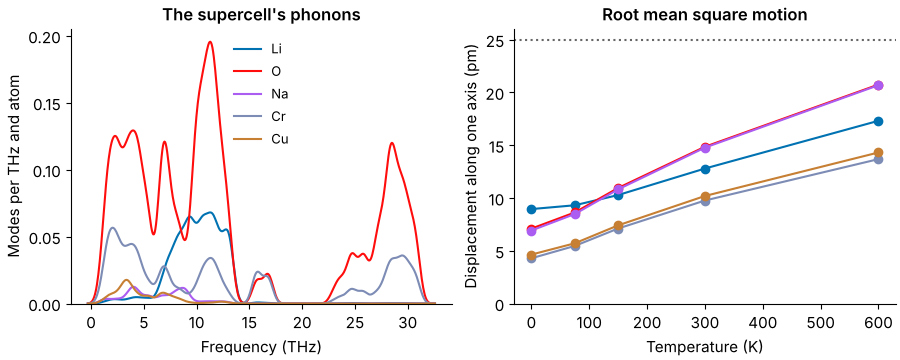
The phonons from which the supercell of 132 atoms is displaced, divided among the elements by their shares of each mode's kinetic energy (left), and each element's harmonic motion (right). Temperatures at which any element passes the dotted line aren't used.

Harmonic motion is taken as a guide only up to 25 pm, and the supercells are displaced as at 0, 300 and 600 K.

### The main supercell, of 132 atoms

At rest its 948 electrons fill 474 bands. VASP's settings, its cycles and its levels round the gap were:

```
ENCUT = 500
EDIFF = 3.96e-05
NBANDS = 593
ISMEAR = 0
SIGMA = 0.02
METAGGA = R2SCAN
LUSE_VDW = True
BPARAM = 11.95
CPARAM = 0.0093
ISYM = -1
```

```
       N       E                     dE             d eps       ncg     rms          rms(c)
DAV:   1    -0.125278218734E+04   -0.12528E+04   -0.19660E+01  6410   0.331E+01    0.157E+01
DAV:   2    -0.126068713253E+04   -0.79049E+01   -0.20916E+01  6220   0.582E+01    0.347E+01
DAV:   3    -0.125062912521E+04    0.10058E+02   -0.89127E+00  5570   0.434E+01    0.129E+01
DAV:   4    -0.124986977995E+04    0.75935E+00   -0.18223E+00  6150   0.970E+00    0.565E+00
DAV:   5    -0.124974828272E+04    0.12150E+00   -0.92205E-01  6600   0.585E+00    0.304E+00
DAV:   6    -0.124975155187E+04   -0.32692E-02   -0.38488E-01  6660   0.404E+00    0.292E+00
DAV:   7    -0.124972609349E+04    0.25458E-01   -0.12316E-01  6260   0.276E+00    0.142E+00
DAV:   8    -0.124972942879E+04   -0.33353E-02   -0.54466E-02  6300   0.239E+00    0.131E+00
DAV:   9    -0.124972042860E+04    0.90002E-02   -0.33597E-02  5890   0.134E+00    0.568E-01
DAV:  10    -0.124972077362E+04   -0.34502E-03   -0.85663E-03  5550   0.950E-01    0.459E-01
DAV:  11    -0.124972070093E+04    0.72686E-04   -0.39800E-03  5660   0.547E-01    0.344E-01
DAV:  12    -0.124972033146E+04    0.36948E-03   -0.13973E-03  5240   0.350E-01    0.214E-01
DAV:  13    -0.124972008272E+04    0.24874E-03   -0.76544E-04  5620   0.193E-01    0.111E-01
DAV:  14    -0.124972001864E+04    0.64080E-04   -0.27934E-04  4290   0.177E-01    0.688E-02
DAV:  15    -0.124971993750E+04    0.81140E-04   -0.78170E-05  3040   0.851E-02    0.271E-02
DAV:  16    -0.124971992797E+04    0.95248E-05   -0.49558E-05  2680   0.611E-02
   1 F= -.12497199E+04 E0= -.12497199E+04  d E =-.311755E-39
```

```
 k-point     1 :       0.2500    0.2500    0.2500
  band No.  band energies     occupation
    469       1.0399      2.00000
    470       1.0406      2.00000
    471       1.0456      2.00000
    472       1.5236      2.00000
    473       1.5243      2.00000
    474       1.5556      2.00000
    475       2.5222      0.00000
    476       2.5532      0.00000
    477       2.6067      0.00000
    478       2.6093      0.00000
    479       2.6151      0.00000
    480       2.6237      0.00000
 k-point     3 :       0.0000   -0.0001    0.0000
  band No.  band energies     occupation
    469       1.0347      2.00000
    470       1.0446      2.00000
    471       1.0451      2.00000
    472       1.5336      2.00000
    473       1.5347      2.00000
    474       1.5352      2.00000
    475       2.5144      0.00000
    476       2.5147      0.00000
    477       2.5992      0.00000
    478       2.5995      0.00000
    479       2.6317      0.00000
    480       2.6749      0.00000
```
The first 10 conduction levels, from the gap outwards: 2.5144 2.5147 2.5992 2.5995 2.6317 2.6749 2.6753 2.6764 2.6895 2.6896

In the supercell's zone the valence edge lies at (0.25, 0.25, 0.25), and the conduction edge at Γ. The gap at rest is 2.5144 − 1.5556 = 0.9588 eV, the energy is −1249.7199 eV, and the root mean square force 0.013 eV/Å.

Vibrations mix levels that are closer than a phonon's energy, which here reaches 128 meV. So each edge is followed as the mean of a group of levels, cut off at the widest spacing that starts within 100 meV of the edge and ends beyond 35 meV. That is the mean of 3 levels within 0.032 eV for the valence edge, at 1.5345 eV, and the mean of 2 levels within 0.000 eV for the conduction edge, at 2.5145 eV. Their separation at rest is 0.9800 eV, and its change is taken as the gap's shift.

#### Main supercell at 0 K

Pattern 1, forward: 40 cycles, energy −1244.3869 eV, root mean square force 1.163 eV/Å.

```
 k-point     1 :       0.2500    0.2500    0.2500
  band No.  band energies     occupation
    469       0.9992      2.00000
    470       1.0088      2.00000
    471       1.1066      2.00000
    472       1.3990      2.00000
    473       1.4452      2.00000
    474       1.5200      2.00000
    475       2.4190      0.00000
    476       2.4455      0.00000
    477       2.4802      0.00000
    478       2.4888      0.00000
    479       2.5070      0.00000
    480       2.5195      0.00000
 k-point     3 :       0.0000   -0.0001    0.0000
  band No.  band energies     occupation
    469       1.0008      2.00000
    470       1.0059      2.00000
    471       1.1064      2.00000
    472       1.3999      2.00000
    473       1.4442      2.00000
    474       1.5186      2.00000
    475       2.4172      0.00000
    476       2.4382      0.00000
    477       2.4771      0.00000
    478       2.4777      0.00000
    479       2.5004      0.00000
    480       2.5184      0.00000
```
The first 10 conduction levels, from the gap outwards: 2.4172 2.4382 2.4771 2.4777 2.5004 2.5184 2.5715 2.5952 2.6319 2.6849

Pattern 1, reversed: 46 cycles, energy −1244.6331 eV, root mean square force 1.103 eV/Å.

```
 k-point     1 :       0.2500    0.2500    0.2500
  band No.  band energies     occupation
    469       0.9602      2.00000
    470       1.0262      2.00000
    471       1.0406      2.00000
    472       1.5257      2.00000
    473       1.5928      2.00000
    474       1.6273      2.00000
    475       2.4503      0.00000
    476       2.4797      0.00000
    477       2.5073      0.00000
    478       2.5303      0.00000
    479       2.5478      0.00000
    480       2.5728      0.00000
 k-point     3 :       0.0000   -0.0001    0.0000
  band No.  band energies     occupation
    469       0.9601      2.00000
    470       1.0247      2.00000
    471       1.0409      2.00000
    472       1.5287      2.00000
    473       1.5994      2.00000
    474       1.6183      2.00000
    475       2.4312      0.00000
    476       2.4600      0.00000
    477       2.5079      0.00000
    478       2.5322      0.00000
    479       2.5469      0.00000
    480       2.5727      0.00000
```
The first 10 conduction levels, from the gap outwards: 2.4312 2.4600 2.5079 2.5322 2.5469 2.5727 2.6135 2.6200 2.6421 2.6494

Pattern 2, forward: 41 cycles, energy −1244.6887 eV, root mean square force 1.046 eV/Å.

```
 k-point     1 :       0.2500    0.2500    0.2500
  band No.  band energies     occupation
    469       0.9994      2.00000
    470       1.0795      2.00000
    471       1.2150      2.00000
    472       1.3595      2.00000
    473       1.5066      2.00000
    474       1.6637      2.00000
    475       2.3597      0.00000
    476       2.4430      0.00000
    477       2.4764      0.00000
    478       2.5248      0.00000
    479       2.5500      0.00000
    480       2.5601      0.00000
 k-point     3 :       0.0000   -0.0001    0.0000
  band No.  band energies     occupation
    469       1.0015      2.00000
    470       1.0786      2.00000
    471       1.2141      2.00000
    472       1.3606      2.00000
    473       1.5074      2.00000
    474       1.6619      2.00000
    475       2.3401      0.00000
    476       2.4417      0.00000
    477       2.4711      0.00000
    478       2.5310      0.00000
    479       2.5411      0.00000
    480       2.5662      0.00000
```
The first 10 conduction levels, from the gap outwards: 2.3401 2.4417 2.4711 2.5310 2.5411 2.5662 2.5839 2.6158 2.6198 2.6546

Pattern 2, reversed: 39 cycles, energy −1244.3552 eV, root mean square force 1.158 eV/Å.

```
 k-point     1 :       0.2500    0.2500    0.2500
  band No.  band energies     occupation
    469       0.9326      2.00000
    470       0.9765      2.00000
    471       1.1889      2.00000
    472       1.3429      2.00000
    473       1.5606      2.00000
    474       1.7324      2.00000
    475       2.3061      0.00000
    476       2.3759      0.00000
    477       2.4348      0.00000
    478       2.4830      0.00000
    479       2.4978      0.00000
    480       2.5304      0.00000
 k-point     3 :       0.0000   -0.0001    0.0000
  band No.  band energies     occupation
    469       0.9334      2.00000
    470       0.9760      2.00000
    471       1.1885      2.00000
    472       1.3426      2.00000
    473       1.5618      2.00000
    474       1.7314      2.00000
    475       2.3031      0.00000
    476       2.3668      0.00000
    477       2.4385      0.00000
    478       2.4675      0.00000
    479       2.5082      0.00000
    480       2.5199      0.00000
```
The first 10 conduction levels, from the gap outwards: 2.3031 2.3668 2.4385 2.4675 2.5082 2.5199 2.5754 2.5909 2.6379 2.6571

Pattern 3, forward: 36 cycles, energy −1244.4880 eV, root mean square force 1.140 eV/Å.

```
 k-point     1 :       0.2500    0.2500    0.2500
  band No.  band energies     occupation
    469       1.0242      2.00000
    470       1.0448      2.00000
    471       1.3108      2.00000
    472       1.3405      2.00000
    473       1.5564      2.00000
    474       1.5841      2.00000
    475       2.4153      0.00000
    476       2.4541      0.00000
    477       2.4936      0.00000
    478       2.5240      0.00000
    479       2.5713      0.00000
    480       2.5923      0.00000
 k-point     3 :       0.0000   -0.0001    0.0000
  band No.  band energies     occupation
    469       1.0289      2.00000
    470       1.0438      2.00000
    471       1.3112      2.00000
    472       1.3390      2.00000
    473       1.5613      2.00000
    474       1.5770      2.00000
    475       2.3979      0.00000
    476       2.4380      0.00000
    477       2.4885      0.00000
    478       2.5299      0.00000
    479       2.5697      0.00000
    480       2.5938      0.00000
```
The first 10 conduction levels, from the gap outwards: 2.3979 2.4380 2.4885 2.5299 2.5697 2.5938 2.6225 2.6405 2.6744 2.7063

Pattern 3, reversed: 44 cycles, energy −1244.5772 eV, root mean square force 1.073 eV/Å.

```
 k-point     1 :       0.2500    0.2500    0.2500
  band No.  band energies     occupation
    469       0.7772      2.00000
    470       0.8784      2.00000
    471       1.0329      2.00000
    472       1.4566      2.00000
    473       1.5234      2.00000
    474       1.6154      2.00000
    475       2.3846      0.00000
    476       2.4264      0.00000
    477       2.4585      0.00000
    478       2.4783      0.00000
    479       2.5029      0.00000
    480       2.5616      0.00000
 k-point     3 :       0.0000   -0.0001    0.0000
  band No.  band energies     occupation
    469       0.7780      2.00000
    470       0.8777      2.00000
    471       1.0322      2.00000
    472       1.4577      2.00000
    473       1.5254      2.00000
    474       1.6121      2.00000
    475       2.3750      0.00000
    476       2.4188      0.00000
    477       2.4571      0.00000
    478       2.4703      0.00000
    479       2.5122      0.00000
    480       2.5526      0.00000
```
The first 10 conduction levels, from the gap outwards: 2.3750 2.4188 2.4571 2.4703 2.5122 2.5526 2.5748 2.5892 2.6094 2.6157

| Pattern | Separation, forward (eV) | Reversed (eV) | Their mean (eV) | Less that at rest (meV) | Valence edge's shift (meV) | Conduction edge's shift (meV) |
| --- | --- | --- | --- | --- | --- | --- |
| 1 | 0.9730 | 0.8637 | 0.9183 | −61.7 | −16.2 | −77.9 |
| 2 | 0.8810 | 0.7896 | 0.8353 | −144.7 | −6.9 | −151.6 |
| 3 | 0.9243 | 0.8651 | 0.8947 | −85.4 | −21.8 | −107.1 |

The mean shift of the gap is −97.3 meV, with a standard error of 24.7 meV over the 3 patterns.

#### Main supercell at 300 K

Pattern 1, forward: 37 cycles, energy −1241.7342 eV, root mean square force 1.204 eV/Å.

```
 k-point     1 :       0.2500    0.2500    0.2500
  band No.  band energies     occupation
    469       0.9403      2.00000
    470       0.9629      2.00000
    471       1.1185      2.00000
    472       1.3594      2.00000
    473       1.4119      2.00000
    474       1.5500      2.00000
    475       2.3598      0.00000
    476       2.3815      0.00000
    477       2.4070      0.00000
    478       2.4433      0.00000
    479       2.4638      0.00000
    480       2.4838      0.00000
 k-point     3 :       0.0000   -0.0001    0.0000
  band No.  band energies     occupation
    469       0.9404      2.00000
    470       0.9620      2.00000
    471       1.1185      2.00000
    472       1.3587      2.00000
    473       1.4098      2.00000
    474       1.5496      2.00000
    475       2.3639      0.00000
    476       2.3886      0.00000
    477       2.3918      0.00000
    478       2.4240      0.00000
    479       2.4750      0.00000
    480       2.4865      0.00000
```
The first 10 conduction levels, from the gap outwards: 2.3639 2.3886 2.3918 2.4240 2.4750 2.4865 2.4980 2.5412 2.5796 2.6252

Pattern 1, reversed: 41 cycles, energy −1242.0768 eV, root mean square force 1.127 eV/Å.

```
 k-point     1 :       0.2500    0.2500    0.2500
  band No.  band energies     occupation
    469       0.8685      2.00000
    470       0.9549      2.00000
    471       1.0431      2.00000
    472       1.4799      2.00000
    473       1.5775      2.00000
    474       1.6174      2.00000
    475       2.4179      0.00000
    476       2.4376      0.00000
    477       2.4719      0.00000
    478       2.4944      0.00000
    479       2.5071      0.00000
    480       2.5415      0.00000
 k-point     3 :       0.0000   -0.0001    0.0000
  band No.  band energies     occupation
    469       0.8693      2.00000
    470       0.9547      2.00000
    471       1.0423      2.00000
    472       1.4819      2.00000
    473       1.5826      2.00000
    474       1.6112      2.00000
    475       2.3964      0.00000
    476       2.4242      0.00000
    477       2.4750      0.00000
    478       2.4978      0.00000
    479       2.5160      0.00000
    480       2.5443      0.00000
```
The first 10 conduction levels, from the gap outwards: 2.3964 2.4242 2.4750 2.4978 2.5160 2.5443 2.5604 2.5779 2.5955 2.6015

Pattern 2, forward: 58 cycles, energy −1242.0818 eV, root mean square force 1.072 eV/Å.

```
 k-point     1 :       0.2500    0.2500    0.2500
  band No.  band energies     occupation
    469       1.0042      2.00000
    470       1.0706      2.00000
    471       1.1767      2.00000
    472       1.3670      2.00000
    473       1.4913      2.00000
    474       1.6119      2.00000
    475       2.3460      0.00000
    476       2.3710      0.00000
    477       2.4123      0.00000
    478       2.4386      0.00000
    479       2.4647      0.00000
    480       2.5137      0.00000
 k-point     3 :       0.0000   -0.0001    0.0000
  band No.  band energies     occupation
    469       1.0054      2.00000
    470       1.0701      2.00000
    471       1.1772      2.00000
    472       1.3682      2.00000
    473       1.4925      2.00000
    474       1.6108      2.00000
    475       2.3266      0.00000
    476       2.3667      0.00000
    477       2.4076      0.00000
    478       2.4437      0.00000
    479       2.4639      0.00000
    480       2.5154      0.00000
```
The first 10 conduction levels, from the gap outwards: 2.3266 2.3667 2.4076 2.4437 2.4639 2.5154 2.5253 2.5730 2.5986 2.6186

Pattern 2, reversed: 41 cycles, energy −1241.5815 eV, root mean square force 1.214 eV/Å.

```
 k-point     1 :       0.2500    0.2500    0.2500
  band No.  band energies     occupation
    469       0.8752      2.00000
    470       0.9239      2.00000
    471       1.1709      2.00000
    472       1.3578      2.00000
    473       1.5529      2.00000
    474       1.7533      2.00000
    475       2.2531      0.00000
    476       2.3462      0.00000
    477       2.4122      0.00000
    478       2.4255      0.00000
    479       2.4655      0.00000
    480       2.5029      0.00000
 k-point     3 :       0.0000   -0.0001    0.0000
  band No.  band energies     occupation
    469       0.8745      2.00000
    470       0.9248      2.00000
    471       1.1705      2.00000
    472       1.3577      2.00000
    473       1.5542      2.00000
    474       1.7529      2.00000
    475       2.2506      0.00000
    476       2.3401      0.00000
    477       2.4088      0.00000
    478       2.4207      0.00000
    479       2.4678      0.00000
    480       2.4958      0.00000
```
The first 10 conduction levels, from the gap outwards: 2.2506 2.3401 2.4088 2.4207 2.4678 2.4958 2.5214 2.5564 2.5771 2.5892

Pattern 3, forward: 37 cycles, energy −1241.6106 eV, root mean square force 1.192 eV/Å.

```
 k-point     1 :       0.2500    0.2500    0.2500
  band No.  band energies     occupation
    469       1.0104      2.00000
    470       1.0824      2.00000
    471       1.1314      2.00000
    472       1.3593      2.00000
    473       1.5664      2.00000
    474       1.5995      2.00000
    475       2.3755      0.00000
    476       2.3885      0.00000
    477       2.4539      0.00000
    478       2.4837      0.00000
    479       2.5164      0.00000
    480       2.5414      0.00000
 k-point     3 :       0.0000   -0.0001    0.0000
  band No.  band energies     occupation
    469       1.0098      2.00000
    470       1.0833      2.00000
    471       1.1313      2.00000
    472       1.3564      2.00000
    473       1.5684      2.00000
    474       1.5953      2.00000
    475       2.3575      0.00000
    476       2.3758      0.00000
    477       2.4500      0.00000
    478       2.4831      0.00000
    479       2.5150      0.00000
    480       2.5421      0.00000
```
The first 10 conduction levels, from the gap outwards: 2.3575 2.3758 2.4500 2.4831 2.5150 2.5421 2.5898 2.6025 2.6156 2.6450

Pattern 3, reversed: 38 cycles, energy −1241.7621 eV, root mean square force 1.130 eV/Å.

```
 k-point     1 :       0.2500    0.2500    0.2500
  band No.  band energies     occupation
    469       0.7225      2.00000
    470       0.8169      2.00000
    471       0.9879      2.00000
    472       1.3707      2.00000
    473       1.5536      2.00000
    474       1.6416      2.00000
    475       2.3391      0.00000
    476       2.3663      0.00000
    477       2.4090      0.00000
    478       2.4360      0.00000
    479       2.4457      0.00000
    480       2.4919      0.00000
 k-point     3 :       0.0000   -0.0001    0.0000
  band No.  band energies     occupation
    469       0.7241      2.00000
    470       0.8162      2.00000
    471       0.9874      2.00000
    472       1.3715      2.00000
    473       1.5563      2.00000
    474       1.6362      2.00000
    475       2.3320      0.00000
    476       2.3669      0.00000
    477       2.3977      0.00000
    478       2.4327      0.00000
    479       2.4452      0.00000
    480       2.4977      0.00000
```
The first 10 conduction levels, from the gap outwards: 2.3320 2.3669 2.3977 2.4327 2.4452 2.4977 2.5278 2.5602 2.5642 2.5842

| Pattern | Separation, forward (eV) | Reversed (eV) | Their mean (eV) | Less that at rest (meV) | Valence edge's shift (meV) | Conduction edge's shift (meV) |
| --- | --- | --- | --- | --- | --- | --- |
| 1 | 0.9358 | 0.8520 | 0.8939 | −86.1 | −35.2 | −121.3 |
| 2 | 0.8566 | 0.7407 | 0.7986 | −181.4 | −12.1 | −193.6 |
| 3 | 0.8582 | 0.8275 | 0.8429 | −137.2 | −19.3 | −156.5 |

The mean shift of the gap is −134.9 meV, with a standard error of 27.5 meV over the 3 patterns.

#### Main supercell at 600 K

Pattern 1, forward: 36 cycles, energy −1236.1344 eV, root mean square force 1.395 eV/Å.

```
 k-point     1 :       0.2500    0.2500    0.2500
  band No.  band energies     occupation
    469       0.8616      2.00000
    470       0.9332      2.00000
    471       1.0789      2.00000
    472       1.2788      2.00000
    473       1.3605      2.00000
    474       1.5449      2.00000
    475       2.2323      0.00000
    476       2.2947      0.00000
    477       2.3173      0.00000
    478       2.3436      0.00000
    479       2.3607      0.00000
    480       2.4212      0.00000
 k-point     3 :       0.0000   -0.0001    0.0000
  band No.  band energies     occupation
    469       0.8616      2.00000
    470       0.9327      2.00000
    471       1.0792      2.00000
    472       1.2771      2.00000
    473       1.3572      2.00000
    474       1.5446      2.00000
    475       2.2359      0.00000
    476       2.2969      0.00000
    477       2.3101      0.00000
    478       2.3352      0.00000
    479       2.3658      0.00000
    480       2.4127      0.00000
```
The first 10 conduction levels, from the gap outwards: 2.2359 2.2969 2.3101 2.3352 2.3658 2.4127 2.4592 2.4733 2.4961 2.5294

Pattern 1, reversed: 46 cycles, energy −1236.6566 eV, root mean square force 1.305 eV/Å.

```
 k-point     1 :       0.2500    0.2500    0.2500
  band No.  band energies     occupation
    469       0.8514      2.00000
    470       0.8732      2.00000
    471       1.0499      2.00000
    472       1.4192      2.00000
    473       1.5674      2.00000
    474       1.6041      2.00000
    475       2.3565      0.00000
    476       2.3870      0.00000
    477       2.4107      0.00000
    478       2.4375      0.00000
    479       2.4552      0.00000
    480       2.4752      0.00000
 k-point     3 :       0.0000   -0.0001    0.0000
  band No.  band energies     occupation
    469       0.8515      2.00000
    470       0.8742      2.00000
    471       1.0492      2.00000
    472       1.4210      2.00000
    473       1.5730      2.00000
    474       1.5979      2.00000
    475       2.3403      0.00000
    476       2.3733      0.00000
    477       2.4175      0.00000
    478       2.4412      0.00000
    479       2.4716      0.00000
    480       2.4856      0.00000
```
The first 10 conduction levels, from the gap outwards: 2.3403 2.3733 2.4175 2.4412 2.4716 2.4856 2.4975 2.5078 2.5314 2.5494

Pattern 2, forward: 46 cycles, energy −1236.5275 eV, root mean square force 1.271 eV/Å.

```
 k-point     1 :       0.2500    0.2500    0.2500
  band No.  band energies     occupation
    469       1.0066      2.00000
    470       1.0238      2.00000
    471       1.1631      2.00000
    472       1.3760      2.00000
    473       1.4982      2.00000
    474       1.5700      2.00000
    475       2.2022      0.00000
    476       2.2796      0.00000
    477       2.3318      0.00000
    478       2.3423      0.00000
    479       2.3731      0.00000
    480       2.4415      0.00000
 k-point     3 :       0.0000   -0.0001    0.0000
  band No.  band energies     occupation
    469       1.0068      2.00000
    470       1.0240      2.00000
    471       1.1644      2.00000
    472       1.3772      2.00000
    473       1.4997      2.00000
    474       1.5692      2.00000
    475       2.1948      0.00000
    476       2.2737      0.00000
    477       2.3254      0.00000
    478       2.3513      0.00000
    479       2.3610      0.00000
    480       2.4421      0.00000
```
The first 10 conduction levels, from the gap outwards: 2.1948 2.2737 2.3254 2.3513 2.3610 2.4421 2.4511 2.4990 2.5414 2.5417

Pattern 2, reversed: 45 cycles, energy −1235.6760 eV, root mean square force 1.434 eV/Å.

```
 k-point     1 :       0.2500    0.2500    0.2500
  band No.  band energies     occupation
    469       0.8121      2.00000
    470       0.9150      2.00000
    471       1.1491      2.00000
    472       1.3450      2.00000
    473       1.5326      2.00000
    474       1.7719      2.00000
    475       2.1518      0.00000
    476       2.2759      0.00000
    477       2.3349      0.00000
    478       2.3614      0.00000
    479       2.3757      0.00000
    480       2.4541      0.00000
 k-point     3 :       0.0000   -0.0001    0.0000
  band No.  band energies     occupation
    469       0.8087      2.00000
    470       0.9158      2.00000
    471       1.1488      2.00000
    472       1.3451      2.00000
    473       1.5333      2.00000
    474       1.7724      2.00000
    475       2.1501      0.00000
    476       2.2718      0.00000
    477       2.3314      0.00000
    478       2.3563      0.00000
    479       2.3734      0.00000
    480       2.4402      0.00000
```
The first 10 conduction levels, from the gap outwards: 2.1501 2.2718 2.3314 2.3563 2.3734 2.4402 2.4851 2.5026 2.5149 2.5246

Pattern 3, forward: 42 cycles, energy −1235.2296 eV, root mean square force 1.447 eV/Å.

```
 k-point     1 :       0.2500    0.2500    0.2500
  band No.  band energies     occupation
    469       0.8836      2.00000
    470       0.9784      2.00000
    471       1.1363      2.00000
    472       1.3785      2.00000
    473       1.5574      2.00000
    474       1.5874      2.00000
    475       2.2936      0.00000
    476       2.3175      0.00000
    477       2.3866      0.00000
    478       2.4176      0.00000
    479       2.4308      0.00000
    480       2.4679      0.00000
 k-point     3 :       0.0000   -0.0001    0.0000
  band No.  band energies     occupation
    469       0.8837      2.00000
    470       0.9774      2.00000
    471       1.1370      2.00000
    472       1.3749      2.00000
    473       1.5590      2.00000
    474       1.5827      2.00000
    475       2.2795      0.00000
    476       2.3106      0.00000
    477       2.3759      0.00000
    478       2.4042      0.00000
    479       2.4485      0.00000
    480       2.4552      0.00000
```
The first 10 conduction levels, from the gap outwards: 2.2795 2.3106 2.3759 2.4042 2.4485 2.4552 2.5224 2.5308 2.5493 2.5670

Pattern 3, reversed: 40 cycles, energy −1235.6951 eV, root mean square force 1.346 eV/Å.

```
 k-point     1 :       0.2500    0.2500    0.2500
  band No.  band energies     occupation
    469       0.7100      2.00000
    470       0.7537      2.00000
    471       0.9466      2.00000
    472       1.2912      2.00000
    473       1.5431      2.00000
    474       1.6561      2.00000
    475       2.2165      0.00000
    476       2.2827      0.00000
    477       2.3118      0.00000
    478       2.3543      0.00000
    479       2.3790      0.00000
    480       2.4208      0.00000
 k-point     3 :       0.0000   -0.0001    0.0000
  band No.  band energies     occupation
    469       0.7111      2.00000
    470       0.7534      2.00000
    471       0.9463      2.00000
    472       1.2918      2.00000
    473       1.5457      2.00000
    474       1.6486      2.00000
    475       2.2136      0.00000
    476       2.2825      0.00000
    477       2.3081      0.00000
    478       2.3434      0.00000
    479       2.3718      0.00000
    480       2.4330      0.00000
```
The first 10 conduction levels, from the gap outwards: 2.2136 2.2825 2.3081 2.3434 2.3718 2.4330 2.4678 2.4860 2.5171 2.5242

| Pattern | Separation, forward (eV) | Reversed (eV) | Their mean (eV) | Less that at rest (meV) | Valence edge's shift (meV) | Conduction edge's shift (meV) |
| --- | --- | --- | --- | --- | --- | --- |
| 1 | 0.8717 | 0.8266 | 0.8491 | −130.9 | −72.0 | −202.9 |
| 2 | 0.7528 | 0.6611 | 0.7070 | −273.1 | −18.9 | −291.9 |
| 3 | 0.7873 | 0.7513 | 0.7693 | −210.8 | −32.2 | −243.0 |

The mean shift of the gap is −204.9 meV, with a standard error of 41.1 meV over the 3 patterns.

### The small supercell, of 44 atoms

At rest its 316 electrons fill 158 bands. VASP's settings, its cycles and its levels round the gap were:

```
ENCUT = 500
EDIFF = 1.3199999999999999e-05
NBANDS = 198
ISMEAR = 0
SIGMA = 0.02
METAGGA = R2SCAN
LUSE_VDW = True
BPARAM = 11.95
CPARAM = 0.0093
ISYM = -1
```

```
       N       E                     dE             d eps       ncg     rms          rms(c)
DAV:   1    -0.425639810485E+03   -0.42564E+03   -0.36988E+01  2310   0.401E+01    0.648E+01
DAV:   2    -0.608211418531E+03   -0.18257E+03   -0.18274E+03  2280   0.264E+02    0.471E+02
DAV:   3    -0.591259589173E+03    0.16952E+02   -0.17705E+02  2295   0.544E+01    0.327E+02
DAV:   4    -0.464792147105E+03    0.12647E+03   -0.12083E+02  2340   0.970E+01    0.114E+02
DAV:   5    -0.445344237420E+03    0.19448E+02   -0.95631E+01  2385   0.665E+01    0.570E+01
DAV:   6    -0.431737062914E+03    0.13607E+02   -0.90397E+00  2160   0.338E+01    0.284E+01
DAV:   7    -0.426680285077E+03    0.50568E+01   -0.46889E+00  2370   0.109E+01    0.181E+01
DAV:   8    -0.422896513711E+03    0.37838E+01   -0.19506E+00  2325   0.105E+01    0.135E+01
DAV:   9    -0.421026743542E+03    0.18698E+01   -0.75711E-01  2295   0.812E+00    0.112E+01
DAV:  10    -0.418796129434E+03    0.22306E+01   -0.10725E+00  2340   0.112E+01    0.892E+00
DAV:  11    -0.417341487545E+03    0.14546E+01   -0.11249E+00  2085   0.152E+01    0.705E+00
DAV:  12    -0.417046654194E+03    0.29483E+00   -0.90738E-01  2310   0.651E+00    0.567E+00
DAV:  13    -0.417180302302E+03   -0.13365E+00   -0.28480E-01  2205   0.464E+00    0.541E+00
DAV:  14    -0.416566161414E+03    0.61414E+00   -0.14005E+00  1845   0.151E+01    0.370E+00
DAV:  15    -0.416600811314E+03   -0.34650E-01   -0.35974E-01  2340   0.182E+00    0.334E+00
DAV:  16    -0.416602671920E+03   -0.18606E-02   -0.22755E-02  2265   0.964E-01    0.346E+00
DAV:  17    -0.416680970396E+03   -0.78298E-01   -0.36210E-01  2115   0.366E+00    0.293E+00
DAV:  18    -0.416578435237E+03    0.10254E+00   -0.23949E-01  2445   0.436E+00    0.136E+00
DAV:  19    -0.416593469641E+03   -0.15034E-01   -0.10414E-01  2385   0.195E+00    0.186E+00
DAV:  20    -0.416589729319E+03    0.37403E-02   -0.11669E-02  2250   0.693E-01    0.169E+00
DAV:  21    -0.416579124046E+03    0.10605E-01   -0.17757E-02  2340   0.683E-01    0.110E+00
DAV:  22    -0.416579658008E+03   -0.53396E-03   -0.22392E-02  2355   0.812E-01    0.724E-01
DAV:  23    -0.416578676562E+03    0.98145E-03   -0.58925E-03  2220   0.548E-01    0.607E-01
DAV:  24    -0.416579416097E+03   -0.73954E-03   -0.22514E-03  2295   0.331E-01    0.450E-01
DAV:  25    -0.416578938702E+03    0.47740E-03   -0.10661E-03  2160   0.274E-01    0.329E-01
DAV:  26    -0.416578881515E+03    0.57187E-04   -0.31021E-04  2160   0.104E-01    0.287E-01
DAV:  27    -0.416578891549E+03   -0.10034E-04   -0.34853E-04  1095   0.113E-01    0.269E-01
DAV:  28    -0.416578916360E+03   -0.24811E-04   -0.49654E-05   945   0.638E-02    0.202E-01
DAV:  29    -0.416578969594E+03   -0.53234E-04   -0.13502E-04  1365   0.829E-02    0.167E-01
DAV:  30    -0.416578969058E+03    0.53593E-06   -0.11292E-05   855   0.393E-02
   1 F= -.41657897E+03 E0= -.41657897E+03  d E =-.737400E-25
```

```
 k-point     2 :      -0.3333    0.3333    0.0000
  band No.  band energies     occupation
    153      -0.2095      2.00000
    154       0.4423      2.00000
    155       0.5305      2.00000
    156       0.7878      2.00000
    157       1.0418      2.00000
    158       1.5528      2.00000
    159       2.5243      0.00000
    160       2.5935      0.00000
    161       2.6435      0.00000
    162       2.6936      0.00000
    163       2.7947      0.00000
    164       2.8259      0.00000
 k-point     3 :       0.3333    0.3333    0.3333
  band No.  band energies     occupation
    153      -0.2476      2.00000
    154       0.4424      2.00000
    155       0.5329      2.00000
    156       0.7912      2.00000
    157       1.0518      2.00000
    158       1.5368      2.00000
    159       2.5148      0.00000
    160       2.5983      0.00000
    161       2.6742      0.00000
    162       2.6904      0.00000
    163       2.7806      0.00000
    164       2.8232      0.00000
```

In the supercell's zone the valence edge lies at (−0.333, 0.333, 0), and the conduction edge at (0.333, 0.333, 0.333). The gap at rest is 2.5148 − 1.5528 = 0.9620 eV, the energy is −416.5790 eV, and the root mean square force 0.014 eV/Å.

Vibrations mix levels that are closer than a phonon's energy, which here reaches 128 meV. So each edge is followed as the mean of a group of levels, cut off at the widest spacing that starts within 100 meV of the edge and ends beyond 35 meV. That is one level for the valence edge, at 1.5528 eV, and one level for the conduction edge, at 2.5148 eV. Their separation at rest is 0.9620 eV, and its change is taken as the gap's shift.

#### Small supercell at 300 K

Pattern 1, forward: 18 cycles, energy −413.7615 eV, root mean square force 1.244 eV/Å.

```
 k-point     2 :      -0.3333    0.3333    0.0000
  band No.  band energies     occupation
    153      -0.0433      2.00000
    154       0.3439      2.00000
    155       0.4405      2.00000
    156       0.8780      2.00000
    157       0.9574      2.00000
    158       1.3962      2.00000
    159       2.3982      0.00000
    160       2.4615      0.00000
    161       2.4885      0.00000
    162       2.5863      0.00000
    163       2.6202      0.00000
    164       2.7088      0.00000
 k-point     3 :       0.3333    0.3333    0.3333
  band No.  band energies     occupation
    153      -0.0377      2.00000
    154       0.3432      2.00000
    155       0.4425      2.00000
    156       0.8797      2.00000
    157       0.9630      2.00000
    158       1.3861      2.00000
    159       2.3850      0.00000
    160       2.4671      0.00000
    161       2.5244      0.00000
    162       2.5669      0.00000
    163       2.6338      0.00000
    164       2.6934      0.00000
```

Pattern 1, reversed: 34 cycles, energy −414.1883 eV, root mean square force 1.100 eV/Å.

```
 k-point     2 :      -0.3333    0.3333    0.0000
  band No.  band energies     occupation
    153       0.0497      2.00000
    154       0.4516      2.00000
    155       0.5357      2.00000
    156       0.5956      2.00000
    157       0.9542      2.00000
    158       1.6135      2.00000
    159       2.5044      0.00000
    160       2.6196      0.00000
    161       2.6710      0.00000
    162       2.7223      0.00000
    163       2.8118      0.00000
    164       2.8674      0.00000
 k-point     3 :       0.3333    0.3333    0.3333
  band No.  band energies     occupation
    153       0.0268      2.00000
    154       0.4496      2.00000
    155       0.5411      2.00000
    156       0.5951      2.00000
    157       0.9555      2.00000
    158       1.6033      2.00000
    159       2.4963      0.00000
    160       2.6069      0.00000
    161       2.6846      0.00000
    162       2.7137      0.00000
    163       2.8136      0.00000
    164       2.8704      0.00000
```

Pattern 2, forward: 15 cycles, energy −414.1129 eV, root mean square force 1.096 eV/Å.

```
 k-point     2 :      -0.3333    0.3333    0.0000
  band No.  band energies     occupation
    153      -0.0077      2.00000
    154       0.5026      2.00000
    155       0.5479      2.00000
    156       0.8298      2.00000
    157       1.0507      2.00000
    158       1.5663      2.00000
    159       2.4916      0.00000
    160       2.5514      0.00000
    161       2.6299      0.00000
    162       2.7124      0.00000
    163       2.7524      0.00000
    164       2.7808      0.00000
 k-point     3 :       0.3333    0.3333    0.3333
  band No.  band energies     occupation
    153      -0.0186      2.00000
    154       0.5021      2.00000
    155       0.5496      2.00000
    156       0.8302      2.00000
    157       1.0564      2.00000
    158       1.5552      2.00000
    159       2.4988      0.00000
    160       2.5345      0.00000
    161       2.6461      0.00000
    162       2.7007      0.00000
    163       2.7581      0.00000
    164       2.7941      0.00000
```

Pattern 2, reversed: 14 cycles, energy −414.0860 eV, root mean square force 1.103 eV/Å.

```
 k-point     2 :      -0.3333    0.3333    0.0000
  band No.  band energies     occupation
    153      -0.0152      2.00000
    154       0.3510      2.00000
    155       0.4535      2.00000
    156       0.6430      2.00000
    157       0.9912      2.00000
    158       1.5048      2.00000
    159       2.4271      0.00000
    160       2.5213      0.00000
    161       2.6168      0.00000
    162       2.6472      0.00000
    163       2.7375      0.00000
    164       2.7589      0.00000
 k-point     3 :       0.3333    0.3333    0.3333
  band No.  band energies     occupation
    153      -0.0200      2.00000
    154       0.3523      2.00000
    155       0.4556      2.00000
    156       0.6488      2.00000
    157       1.0020      2.00000
    158       1.4874      2.00000
    159       2.4231      0.00000
    160       2.5418      0.00000
    161       2.6028      0.00000
    162       2.6608      0.00000
    163       2.7179      0.00000
    164       2.7663      0.00000
```

| Pattern | Separation, forward (eV) | Reversed (eV) | Their mean (eV) | Less that at rest (meV) | Valence edge's shift (meV) | Conduction edge's shift (meV) |
| --- | --- | --- | --- | --- | --- | --- |
| 1 | 0.9888 | 0.8828 | 0.9358 | −26.2 | −47.9 | −74.2 |
| 2 | 0.9325 | 0.9183 | 0.9254 | −36.6 | −17.2 | −53.9 |

The mean shift of the gap is −31.4 meV, with a standard error of 5.2 meV over the 2 patterns.

### Wider groups of levels

Displacements also make the edge's levels repel those a little further out. That narrows the gap in the real crystal too, but a supercell holds only a few of those levels, and one that happens to lie close can push far too hard. In a flat band the outermost level is also just that of the site which the displacements favour most. The mean of a wider group, cut off at the widest spacing between 0.15 and 0.35 eV from the edge, has none of these effects among its own levels, real or not, though it keeps those with deeper ones, and may take in other bands that move differently. Its difference from the edge's own shift is counted as an error. In the main supercell the wide groups have 3 and 10 of the valence and conduction levels, whose means lie 1.0920 eV apart at rest. In the small supercell the wide groups have 1 and 6 of the valence and conduction levels, whose means lie 1.1274 eV apart at rest.

| Supercell | T (K) | Pattern | Separation, forward (eV) | Reversed (eV) | Their mean less that at rest (meV) |
| --- | --- | --- | --- | --- | --- |
| Main | 0 | 1 | 1.0765 | 0.9757 | −65.9 |
| Main | 0 | 2 | 1.0266 | 0.9612 | −98.1 |
| Main | 0 | 3 | 1.0725 | 0.9857 | −62.9 |
| Main | 300 | 1 | 1.0369 | 0.9606 | −93.2 |
| Main | 300 | 2 | 0.9939 | 0.9081 | −141.0 |
| Main | 300 | 3 | 1.0092 | 0.9489 | −113.0 |
| Main | 600 | 1 | 0.9967 | 0.9313 | −128.0 |
| Main | 600 | 2 | 0.9167 | 0.8452 | −211.0 |
| Main | 600 | 3 | 0.9366 | 0.8980 | −174.8 |
| Small | 300 | 1 | 1.1489 | 1.0841 | −11.0 |
| Small | 300 | 2 | 1.0891 | 1.1140 | −25.9 |

### The amplitudes against DFT's forces

The displaced supercells also test the amplitudes. DFT's forces F do the work W = −F·u against the displacements u, which for harmonic motion is twice the energy E above rest. So 2E − W/2 is the quadratic part of DFT's energy, which should equal the potential's harmonic energy, and W/2 − E is the quartic part.

| T (K) | Pattern | Potential's harmonic energy (eV) | E, mean of the pair (eV) | W, mean of the pair (eV) | Quadratic part (eV) | Quartic part (eV) |
| --- | --- | --- | --- | --- | --- | --- |
| 0 | 1 | 4.953 | 5.210 | 10.416 | 5.212 | −0.002 |
| 0 | 2 | 4.953 | 5.198 | 10.447 | 5.173 | 0.025 |
| 0 | 3 | 4.953 | 5.187 | 10.458 | 5.146 | 0.042 |
| 300 | 1 | 7.119 | 7.814 | 16.243 | 7.507 | 0.307 |
| 300 | 2 | 7.119 | 7.888 | 16.603 | 7.475 | 0.413 |
| 300 | 3 | 7.119 | 8.034 | 17.255 | 7.439 | 0.594 |
| 600 | 1 | 11.334 | 13.324 | 29.192 | 12.053 | 1.272 |
| 600 | 2 | 11.334 | 13.618 | 30.365 | 12.054 | 1.564 |
| 600 | 3 | 11.334 | 14.258 | 33.009 | 12.011 | 2.247 |

The mean work over twice the potential's mean harmonic energy is r = 1.054 at 0 K, r = 1.173 at 300 K and r = 1.361 at 600 K. A ratio above 1, from either part, means that DFT's own amplitudes would be smaller. Their squares, and with them the shift, go as 1/√r at 0 K and nearer to 1/r when warm.

### Polar waves longer than the supercell

A periodic supercell holds no wave longer than itself, and so misses the long-range field of those longitudinal optical phonons, which binds a free electron and a free hole. That part is added by Fröhlich's model, to lowest order, over a sphere of wave vectors with the volume of the supercell's zone. Its radius is q = (6π²/1690)^(1/3) = 0.3273 Å⁻¹. A phonon of energy ħω and strength s moves an edge of mass m into the gap by s (e²k/π) [(n + 1) arctan(q/k) + (n/2) ln|(q − k)/(q + k)|], where k = √(2mω/ħ), n is its Bose occupation and e² = 14.400 eV Å. The second term, for absorption, works against the first, so this part need not grow on warming. Its singularity at q = k is rounded off over a tenth of k.

The phonons and strengths are the poles of the inverse of the direction-averaged permittivity, from this structure's Born charges, modes at Γ and electronic permittivity, ε∞ = 4.227. Those three are taken from the calculation of the permittivity and Born charges, by perturbation theory and finite displacements. The strengths add up to 0.1064, which is 1/ε∞ less the inverse of the static permittivity. The bands' curvatures are second differences of VASP's r²SCAN levels in the relaxed structure, at each edge and 0.05 Å⁻¹ to either side of it:

| Inverse mass (1/mₑ) | Along x | Along y | Along z |
| --- | --- | --- | --- |
| Holes | 0.016 | 0.110 | 0.058 |
| Electrons | 0.283 | 0.105 | 0.136 |

The masses are the inverses of these, and are capped at 50 electron masses. An inverse mass under 0.1 means that the level moves by under 1 meV over that step, or the wrong way, so it shows little more than that the band is flat there. The formula is averaged over 400 directions d, along each of which the inverse mass is the sum of d²/m over x, y and z.

| Phonon (meV) | Strength s | Hole at 0 K (meV) | Electron at 0 K (meV) | Hole at 300 K (meV) | Electron at 300 K (meV) | Hole at 600 K (meV) | Electron at 600 K (meV) |
| --- | --- | --- | --- | --- | --- | --- | --- |
| 5.05 | 0.0007 | 0.5 | 0.3 | 1.7 | 1.6 | 3.0 | 3.0 |
| 5.35 | 0.0014 | 1.1 | 0.8 | 3.5 | 3.3 | 6.1 | 6.2 |
| 6.65 | 0.0001 | 0.1 | 0.1 | 0.2 | 0.2 | 0.4 | 0.4 |
| 7.22 | 0.0002 | 0.2 | 0.1 | 0.4 | 0.4 | 0.6 | 0.8 |
| 9.56 | 0.0002 | 0.1 | 0.1 | 0.2 | 0.3 | 0.2 | 0.5 |
| 10.26 | 0.0004 | 0.4 | 0.3 | 0.4 | 0.6 | 0.5 | 1.0 |
| 13.41 | 0.0001 | 0.1 | 0.1 | 0.1 | 0.1 | 0.1 | 0.2 |
| 14.32 | 0.0002 | 0.2 | 0.1 | 0.2 | 0.3 | 0.1 | 0.4 |
| 14.76 | 0.0003 | 0.3 | 0.2 | 0.2 | 0.4 | 0.1 | 0.6 |
| 15.90 | 0.0002 | 0.2 | 0.1 | 0.1 | 0.2 | 0.0 | 0.3 |
| 16.38 | 0.0004 | 0.4 | 0.3 | 0.3 | 0.5 | 0.1 | 0.7 |
| 16.74 | 0.0001 | 0.1 | 0.1 | 0.1 | 0.1 | 0.0 | 0.2 |
| 16.89 | 0.0003 | 0.3 | 0.2 | 0.2 | 0.3 | 0.1 | 0.5 |
| 17.54 | 0.0001 | 0.1 | 0.1 | 0.1 | 0.1 | 0.0 | 0.2 |
| 17.63 | 0.0005 | 0.5 | 0.4 | 0.4 | 0.6 | 0.1 | 0.9 |
| 17.85 | 0.0003 | 0.3 | 0.2 | 0.2 | 0.3 | 0.0 | 0.5 |
| 18.75 | 0.0002 | 0.2 | 0.1 | 0.1 | 0.2 | 0.0 | 0.3 |
| 19.95 | 0.0003 | 0.3 | 0.2 | 0.2 | 0.3 | 0.0 | 0.4 |
| 21.88 | 0.0002 | 0.2 | 0.1 | 0.1 | 0.2 | 0.0 | 0.2 |
| 22.12 | 0.0002 | 0.3 | 0.2 | 0.2 | 0.3 | 0.0 | 0.3 |
| 22.31 | 0.0002 | 0.2 | 0.1 | 0.1 | 0.2 | 0.0 | 0.2 |
| 26.55 | 0.0001 | 0.1 | 0.1 | 0.1 | 0.1 | 0.0 | 0.1 |
| 27.17 | 0.0001 | 0.2 | 0.1 | 0.1 | 0.2 | 0.0 | 0.2 |
| 27.66 | 0.0006 | 0.7 | 0.5 | 0.5 | 0.6 | 0.1 | 0.7 |
| 28.99 | 0.0004 | 0.5 | 0.4 | 0.3 | 0.4 | 0.1 | 0.5 |
| 29.38 | 0.0003 | 0.4 | 0.3 | 0.3 | 0.4 | 0.1 | 0.4 |
| 29.70 | 0.0007 | 0.8 | 0.7 | 0.6 | 0.7 | 0.2 | 0.8 |
| 30.50 | 0.0007 | 0.8 | 0.7 | 0.6 | 0.7 | 0.2 | 0.8 |
| 30.82 | 0.0003 | 0.4 | 0.3 | 0.3 | 0.3 | 0.1 | 0.4 |
| 32.03 | 0.0001 | 0.2 | 0.1 | 0.1 | 0.1 | 0.0 | 0.1 |
| 32.22 | 0.0001 | 0.1 | 0.1 | 0.1 | 0.1 | 0.0 | 0.1 |
| 33.43 | 0.0015 | 1.8 | 1.5 | 1.4 | 1.5 | 0.6 | 1.6 |
| 34.44 | 0.0012 | 1.5 | 1.2 | 1.2 | 1.2 | 0.6 | 1.2 |
| 34.66 | 0.0003 | 0.4 | 0.3 | 0.3 | 0.3 | 0.2 | 0.3 |
| 35.00 | 0.0018 | 2.2 | 1.8 | 1.7 | 1.8 | 0.9 | 1.8 |
| 35.94 | 0.0003 | 0.4 | 0.3 | 0.3 | 0.3 | 0.2 | 0.3 |
| 38.71 | 0.0015 | 1.9 | 1.6 | 1.6 | 1.5 | 1.0 | 1.4 |
| 39.20 | 0.0025 | 3.1 | 2.6 | 2.6 | 2.5 | 1.6 | 2.3 |
| 40.54 | 0.0015 | 2.0 | 1.6 | 1.7 | 1.5 | 1.1 | 1.4 |
| 41.12 | 0.0008 | 1.1 | 0.9 | 0.9 | 0.8 | 0.6 | 0.7 |
| 41.69 | 0.0006 | 0.8 | 0.6 | 0.7 | 0.6 | 0.4 | 0.5 |
| 42.17 | 0.0002 | 0.3 | 0.2 | 0.2 | 0.2 | 0.2 | 0.2 |
| 42.57 | 0.0012 | 1.5 | 1.3 | 1.4 | 1.2 | 0.9 | 1.0 |
| 43.03 | 0.0004 | 0.6 | 0.5 | 0.5 | 0.4 | 0.3 | 0.4 |
| 44.40 | 0.0024 | 3.1 | 2.6 | 2.8 | 2.4 | 2.0 | 2.0 |
| 44.76 | 0.0006 | 0.8 | 0.6 | 0.7 | 0.6 | 0.5 | 0.5 |
| 45.12 | 0.0002 | 0.3 | 0.3 | 0.3 | 0.3 | 0.2 | 0.2 |
| 45.31 | 0.0018 | 2.3 | 1.9 | 2.1 | 1.8 | 1.5 | 1.5 |
| 45.68 | 0.0002 | 0.3 | 0.2 | 0.3 | 0.2 | 0.2 | 0.2 |
| 46.70 | 0.0003 | 0.4 | 0.3 | 0.4 | 0.3 | 0.3 | 0.3 |
| 47.61 | 0.0003 | 0.4 | 0.4 | 0.4 | 0.3 | 0.3 | 0.3 |
| 47.89 | 0.0001 | 0.1 | 0.1 | 0.1 | 0.1 | 0.1 | 0.1 |
| 47.98 | 0.0008 | 1.0 | 0.9 | 1.0 | 0.8 | 0.7 | 0.6 |
| 48.34 | 0.0009 | 1.1 | 0.9 | 1.0 | 0.9 | 0.8 | 0.7 |
| 48.88 | 0.0012 | 1.5 | 1.3 | 1.4 | 1.2 | 1.1 | 1.0 |
| 49.33 | 0.0001 | 0.1 | 0.1 | 0.1 | 0.1 | 0.1 | 0.1 |
| 49.41 | 0.0002 | 0.3 | 0.2 | 0.3 | 0.2 | 0.2 | 0.2 |
| 49.67 | 0.0002 | 0.2 | 0.2 | 0.2 | 0.2 | 0.2 | 0.1 |
| 50.08 | 0.0007 | 0.9 | 0.7 | 0.8 | 0.7 | 0.7 | 0.5 |
| 50.45 | 0.0003 | 0.4 | 0.3 | 0.4 | 0.3 | 0.3 | 0.3 |
| 50.96 | 0.0024 | 3.1 | 2.7 | 2.9 | 2.5 | 2.4 | 1.9 |
| 51.62 | 0.0008 | 1.1 | 0.9 | 1.0 | 0.9 | 0.8 | 0.7 |
| 52.09 | 0.0029 | 3.8 | 3.2 | 3.6 | 3.0 | 2.9 | 2.3 |
| 52.48 | 0.0028 | 3.6 | 3.1 | 3.4 | 2.8 | 2.8 | 2.2 |
| 53.09 | 0.0004 | 0.6 | 0.5 | 0.5 | 0.4 | 0.5 | 0.3 |
| 54.05 | 0.0007 | 0.9 | 0.7 | 0.8 | 0.7 | 0.7 | 0.5 |
| 54.27 | 0.0020 | 2.6 | 2.2 | 2.5 | 2.1 | 2.1 | 1.6 |
| 54.51 | 0.0011 | 1.5 | 1.2 | 1.4 | 1.2 | 1.2 | 0.9 |
| 56.38 | 0.0104 | 13.8 | 11.8 | 13.2 | 10.9 | 11.3 | 8.5 |
| 65.91 | 0.0003 | 0.3 | 0.3 | 0.3 | 0.3 | 0.3 | 0.2 |
| 67.81 | 0.0003 | 0.4 | 0.4 | 0.4 | 0.3 | 0.4 | 0.3 |
| 69.62 | 0.0002 | 0.3 | 0.2 | 0.3 | 0.2 | 0.2 | 0.2 |
| 71.10 | 0.0002 | 0.3 | 0.2 | 0.3 | 0.2 | 0.2 | 0.2 |
| 98.42 | 0.0021 | 2.9 | 2.6 | 2.9 | 2.6 | 2.8 | 2.3 |
| 102.04 | 0.0028 | 4.0 | 3.6 | 3.9 | 3.5 | 3.9 | 3.2 |
| 103.30 | 0.0025 | 3.5 | 3.1 | 3.5 | 3.1 | 3.4 | 2.8 |
| 104.45 | 0.0092 | 12.8 | 11.5 | 12.8 | 11.4 | 12.5 | 10.5 |
| 109.17 | 0.0002 | 0.3 | 0.3 | 0.3 | 0.3 | 0.3 | 0.3 |
| 111.51 | 0.0004 | 0.6 | 0.5 | 0.6 | 0.5 | 0.6 | 0.5 |
| 116.59 | 0.0003 | 0.5 | 0.4 | 0.5 | 0.4 | 0.4 | 0.4 |
| 117.67 | 0.0004 | 0.6 | 0.5 | 0.6 | 0.5 | 0.6 | 0.5 |
| 118.18 | 0.0004 | 0.6 | 0.5 | 0.6 | 0.5 | 0.6 | 0.5 |
| 119.17 | 0.0002 | 0.3 | 0.3 | 0.3 | 0.3 | 0.3 | 0.3 |
| 119.78 | 0.0001 | 0.2 | 0.2 | 0.2 | 0.2 | 0.2 | 0.2 |
| 120.07 | 0.0004 | 0.5 | 0.5 | 0.5 | 0.5 | 0.5 | 0.5 |
| 121.98 | 0.0019 | 2.7 | 2.5 | 2.7 | 2.5 | 2.7 | 2.4 |
| 123.05 | 0.0005 | 0.7 | 0.6 | 0.7 | 0.6 | 0.7 | 0.6 |
| 123.76 | 0.0005 | 0.8 | 0.7 | 0.8 | 0.7 | 0.8 | 0.7 |
| 124.74 | 0.0002 | 0.3 | 0.3 | 0.3 | 0.3 | 0.3 | 0.3 |
| 124.84 | 0.0003 | 0.5 | 0.4 | 0.5 | 0.4 | 0.4 | 0.4 |
| 125.54 | 0.0008 | 1.2 | 1.1 | 1.2 | 1.1 | 1.2 | 1.0 |
| 127.85 | 0.0087 | 12.3 | 11.2 | 12.2 | 11.2 | 12.1 | 10.7 |
| 128.88 | 0.0118 | 16.7 | 15.3 | 16.7 | 15.3 | 16.5 | 14.7 |
| 129.75 | 0.0034 | 4.8 | 4.4 | 4.8 | 4.4 | 4.7 | 4.2 |
| 130.22 | 0.0007 | 1.1 | 1.0 | 1.1 | 1.0 | 1.0 | 0.9 |
| Sum | 0.1064 | 141.0 | 122.4 | 136.8 | 125.3 | 122.8 | 121.3 |

Both edges move into the gap, so its shift is minus their sum. A band isn't parabolic over the whole sphere, so the sum is repeated with every mass halved and doubled, and the larger change is its error bar.

| T (K) | Shift of the gap (meV) | With the masses halved | Doubled | Error bar |
| --- | --- | --- | --- | --- |
| 0 | −263.4 | −235.4 | −284.5 | 28.0 |
| 300 | −262.1 | −243.8 | −275.1 | 18.4 |
| 600 | −244.1 | −245.0 | −248.3 | 4.2 |

Fröhlich's coupling constant, the sum of s e²k/2ħω averaged over directions, is 7.00 for holes and 4.05 for electrons with these masses. The carriers' calculation uses its own bands' thermally averaged masses and one effective phonon, so its constants differ.

### Thermal expansion

The gap's change with volume hasn't been calculated, so the shifts are at a fixed lattice.

### Error bars and the sum

The sampling error is the standard error over the patterns. The error from the choice of levels is the difference from the wide groups' mean shifts, of −75.7 meV at 0 K, −115.7 meV at 300 K and −171.3 meV at 600 K. The error from the size is the difference between the two supercells' wide groups at 300 K, |−115.7 − (−18.4)| = 97.3 meV, or that difference's standard error of 15.8 meV if it is more. It includes the smaller supercell's sampling noise and its coarser sum over the electrons' wave vectors, and tests no direction in which the two are equally long. At another temperature it is multiplied by the ratio of the wide groups' shifts, capped at 2. The error from the amplitudes is the shift times |1/√r − 1| at 0 K, and times |1/r − 1| above.

| T (K) | Sampling (meV) | Choice of levels (meV) | Supercell's size, by the wider groups (meV) | Amplitudes (meV) | In quadrature (meV) | DFT's restoring work over the harmonic one |
| --- | --- | --- | --- | --- | --- | --- |
| 0 | 24.7 | 21.6 | 63.6 | 2.5 | 71.6 | 1.05 |
| 300 | 27.5 | 19.2 | 97.3 | 19.9 | 104.8 | 1.17 |
| 600 | 41.1 | 33.7 | 144.0 | 54.4 | 162.8 | 1.36 |

The parts add up as follows, and their bars in quadrature.

| T (K) | In the supercell (meV) | By longer polar waves (meV) | In all (meV) |
| --- | --- | --- | --- |
| 0 | −97 ± 72 | −263 ± 28 | −360 ± 77 |
| 300 | −135 ± 105 | −262 ± 18 | −397 ± 106 |
| 600 | −205 ± 163 | −244 ± 4 | −449 ± 163 |

Between 300 and 600 K the slope is (−449 − (−397))/300 = −0.173 meV/K. The patterns' own slopes in the supercell are −0.149, −0.306 and −0.245 meV/K, with a standard error of 0.045. The errors from the levels, the size and the amplitudes change between those temperatures by 0.048, 0.156 and 0.115 meV/K, and all four in quadrature give ±0.205 meV/K.

If one phonon of energy E did it all, the supercell's shift would be A coth(E/2kT). A least-squares fit to the three temperatures gives A = −100.6 meV and E = 54.7 meV, and misses by at most 6.8 meV. Fitted one at a time, the patterns give 54.3, 61.9 and 46.0 meV, a standard error of 4.6. Fitted in the same way, the wider groups of levels give 51.1. The supercell's mean phonon has 50.4 meV.

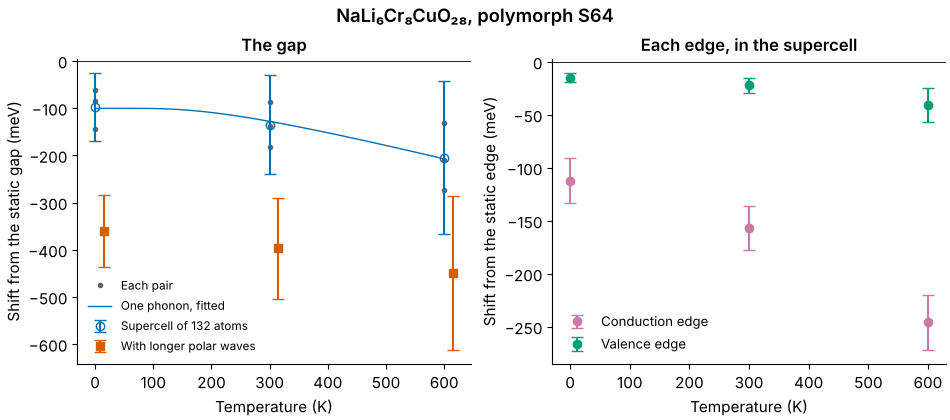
The gap's shift from its value with the atoms at rest, with its error bars (left), and each edge's shift in the main supercell, with its standard error (right). Points of one temperature are set a little apart.

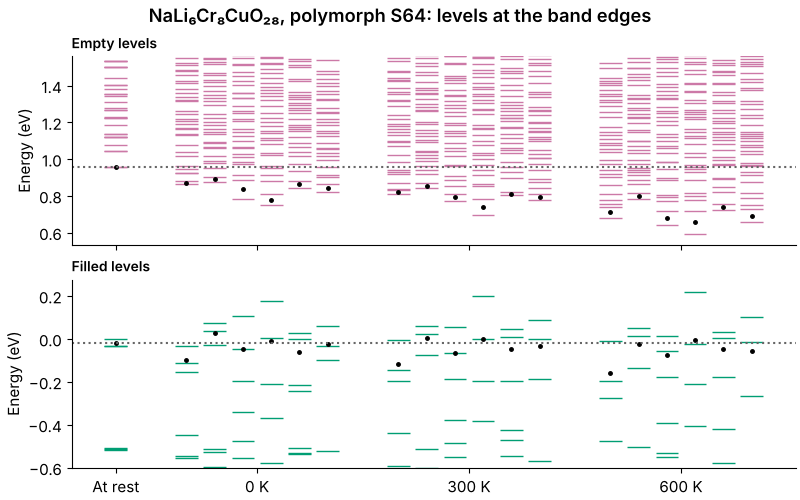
The levels at each band edge's wave vector in the main supercell, at rest and in each displaced arrangement that is used, measured from the highest filled level at rest. Black dots are the means that stand for the edges, and the dotted lines are those at rest.

### Limits

No bar covers the functional's error in the coupling. Self-trapping and spin–orbit coupling are left out. Each edge is followed at one wave vector, and another may pass it.

At 600 K DFT's restoring work is over 1.25 times the harmonic one. The amplitudes' error is then one-sided, towards a smaller shift.

Fröhlich's coupling constant is 7.0 for holes and 4.1 for electrons, from the masses at the very edges and summed over all polar phonons (thermally averaged masses and one effective phonon, as used for mobility, give other values). The longer polar waves are taken only to lowest order, which no bar covers.

The longer polar waves' part is for a free electron and a free hole, and would be smaller for a bound pair. Its bar is from halving and doubling the masses.

Thermal expansion is left out.

### Wall time and hardware

Phonons by finite displacements in PET-MAD, supercells of 132 and 44 atoms: 173 s of wall time on 16 virtual x86-64 CPUs (AMD EPYC), loading included
